# Simulated properties of Ti6Sn2PbBr36, polymorph F1 (part 2 of 4)

The nominal charges in Ti6Sn2PbBr36 are Ti +4, Sn +4, Pb +4 and Br -1. A structure search gave the polymorphs and their orderings their names. “The learned potential” is the interatomic potential of that search. PET-MAD and PET-OMat are open learned potentials, and are named wherever they're used. Our DFT code, like VASP, is a plane-wave DFT code. These logs supplement a report on the compound, whose other calculations supply the inputs that aren't derived here.

F1-10, an ordering of polymorph F1, as relaxed in r²SCAN+rVV10 with no U, in fractional coordinates:
P1; a 11.040, b 13.076, c 13.078, α 79.4, β 65.2, γ 65.2
Ti 0.668 0.000 0.666
Ti 0.833 0.166 0.167
Ti 0.999 0.668 0.333
Ti 0.167 0.833 0.833
Ti 0.334 0.000 0.334
Ti 0.333 0.333 0.000
Sn 0.667 0.665 0.000
Sn 0.000 0.334 0.666
Pb 0.500 0.500 0.499
Br 0.211 0.167 0.672
Br 0.452 0.661 0.164
Br 0.209 0.833 0.993
Br 0.287 0.335 0.842
Br 0.198 0.507 0.333
Br 0.620 0.002 0.508
Br 0.374 0.160 0.335
Br 0.452 0.325 0.501
Br 0.367 0.835 0.674
Br 0.633 0.326 0.165
Br 0.378 0.492 0.997
Br 0.626 0.665 0.829
Br 0.535 0.842 0.337
Br 0.788 0.330 0.833
Br 0.548 0.497 0.675
Br 0.468 0.001 0.827
Br 0.535 0.173 0.998
Br 0.797 0.670 0.493
Br 0.707 0.835 0.003
Br 0.790 0.007 0.168
Br 0.720 0.502 0.324
Br 0.965 0.992 0.833
Br 0.715 0.158 0.662
Br 0.959 0.331 0.496
Br 0.881 0.500 0.003
Br 0.133 0.997 0.492
Br 0.876 0.165 0.327
Br 0.955 0.671 0.174
Br 0.869 0.840 0.664
Br 0.133 0.333 0.161
Br 0.043 0.504 0.668
Br 0.125 0.673 0.834
Br 0.034 0.167 0.009
Br 0.280 0.676 0.498
Br 0.045 0.827 0.330
Br 0.294 0.998 0.174
Ti has 4 Br at 2.32 Å; Sn has 4 Br at 2.46 Å; Pb has 4 Br at 2.55 Å.
By those neighbours, no two Ti share an anion; no two Sn share an anion; no two Pb share an anion. All the bonds between cations and anions together form isolated groups.

F1-1, one ordering of polymorph F1, as relaxed in r²SCAN+rVV10 with no U, in fractional coordinates:
I222; a 11.045, b 16.733, c 16.809, α 90.0, β 90.0, γ 90.0
Ti 8k 0.000 0.667 0.333
Ti 4g 0.500 0.167 0.500
Sn 4i 0.000 0.000 0.167
Pb 2c 0.000 0.000 0.500
Br 8k 0.376 0.248 0.423
Br 8k 0.125 0.748 0.411
Br 8k 0.371 0.585 0.416
Br 8k 0.381 0.912 0.418
Br 8k 0.125 0.252 0.256
Br 8k 0.381 0.088 0.248
Br 8k 0.135 0.089 0.414
Br 8k 0.870 0.915 0.750
Br 8k 0.119 0.412 0.415
Ti has 4 Br at 2.32 Å; Sn has 4 Br at 2.46 Å; Pb has 4 Br at 2.55 Å.
By those neighbours, no two Ti share an anion; no two Sn share an anion; no two Pb share an anion. All the bonds between cations and anions together form isolated groups.

F1-18, an ordering of polymorph F1, as relaxed in r²SCAN+rVV10 with no U, in fractional coordinates:
P1; a 11.035, b 13.073, c 13.088, α 79.3, β 65.1, γ 65.1
Ti 0.666 0.002 0.666
Ti 0.833 0.167 0.167
Ti 0.000 0.333 0.668
Ti 0.335 0.333 0.999
Ti 0.333 0.000 0.334
Ti 0.500 0.499 0.501
Sn 0.999 0.667 0.334
Sn 0.167 0.834 0.833
Pb 0.666 0.668 0.999
Br 0.949 0.670 0.167
Br 0.714 0.159 0.663
Br 0.955 0.003 0.831
Br 0.534 0.842 0.337
Br 0.961 0.331 0.507
Br 0.887 0.494 0.003
Br 0.134 0.334 0.160
Br 0.701 0.500 0.341
Br 0.122 0.665 0.834
Br 0.876 0.166 0.327
Br 0.131 0.998 0.491
Br 0.867 0.840 0.665
Br 0.289 0.335 0.841
Br 0.049 0.833 0.332
Br 0.299 0.659 0.500
Br 0.710 0.844 0.001
Br 0.294 0.000 0.173
Br 0.039 0.494 0.669
Br 0.465 0.003 0.827
Br 0.034 0.168 0.008
Br 0.458 0.340 0.501
Br 0.211 0.833 0.002
Br 0.445 0.663 0.173
Br 0.212 0.497 0.333
Br 0.619 0.005 0.508
Br 0.381 0.492 0.996
Br 0.632 0.327 0.166
Br 0.202 0.176 0.671
Br 0.621 0.665 0.824
Br 0.372 0.161 0.336
Br 0.785 0.668 0.503
Br 0.378 0.836 0.664
Br 0.789 0.007 0.169
Br 0.544 0.498 0.660
Br 0.799 0.330 0.826
Br 0.536 0.173 0.998
Ti has 4 Br at 2.32 Å; Sn has 4 Br at 2.45–2.46 Å; Pb has 4 Br at 2.55–2.56 Å.
By those neighbours, no two Ti share an anion; no two Sn share an anion; no two Pb share an anion. All the bonds between cations and anions together form isolated groups.

F1-24, an ordering of polymorph F1, as relaxed in r²SCAN+rVV10 with no U, in fractional coordinates:
P1; a 11.071, b 13.062, c 13.084, α 79.3, β 65.1, γ 65.1
Ti 0.166 0.833 0.834
Ti 0.001 0.667 0.332
Ti 0.833 0.166 0.166
Ti 0.667 0.666 0.001
Ti 0.667 0.000 0.667
Ti 0.500 0.501 0.499
Sn 0.332 0.002 0.334
Sn 0.332 0.333 0.001
Pb 0.000 0.333 0.665
Br 0.779 0.329 0.838
Br 0.546 0.835 0.338
Br 0.791 0.006 0.168
Br 0.712 0.159 0.664
Br 0.801 0.668 0.493
Br 0.384 0.499 0.998
Br 0.628 0.665 0.840
Br 0.541 0.501 0.659
Br 0.633 0.326 0.166
Br 0.367 0.834 0.675
Br 0.623 0.001 0.508
Br 0.375 0.171 0.336
Br 0.466 0.664 0.159
Br 0.222 0.160 0.669
Br 0.459 0.341 0.500
Br 0.545 0.163 0.999
Br 0.467 0.000 0.827
Br 0.202 0.506 0.331
Br 0.291 0.999 0.164
Br 0.209 0.832 0.993
Br 0.299 0.660 0.498
Br 0.034 0.167 0.007
Br 0.283 0.336 0.834
Br 0.045 0.509 0.668
Br 0.119 0.997 0.500
Br 0.867 0.508 0.004
Br 0.124 0.673 0.835
Br 0.047 0.825 0.329
Br 0.119 0.335 0.169
Br 0.868 0.839 0.666
Br 0.953 0.332 0.490
Br 0.875 0.166 0.327
Br 0.966 0.992 0.833
Br 0.701 0.502 0.340
Br 0.955 0.670 0.174
Br 0.707 0.827 0.002
Ti has 4 Br at 2.32 Å; Sn has 4 Br at 2.45–2.46 Å; Pb has 4 Br at 2.55–2.56 Å.
By those neighbours, no two Ti share an anion; no two Sn share an anion; no two Pb share an anion. All the bonds between cations and anions together form isolated groups.

A calculation below may use another cell or other axes, or relax the structure again.

## Raman spectrum: polymorph F1 of Ti6Sn2PbBr36

Polymorph F1 of Ti6Sn2PbBr36 has several orderings, and each that is calculated stands for those nearest to it. At 300 K, ordering F1-10 (P1) stands for 51%, ordering F1-1 (I222) stands for 25% and ordering F1-18 (P1) stands for 13% of the polymorph. Orderings that stand for the other 11% weren't taken further.

### Ordering F1-10 (P1)

#### The Raman tensors

A vibration scatters light if it changes the polarisability. The modes are from r²SCAN+rVV10. Third-order perturbation theory in r²SCAN, in our DFT code, gives how a shift of each atom changes the cell's polarisability. It also gives an estimate of its own error.

It returned these slopes of the polarisability in Å², for a shift of each atom along each axis, and 0.707 Å² as its estimate of any one's error. They were then made to sum to zero over the atoms, and averaged over the symmetry.

| Atom | Shift | xx | yy | zz | yz | xz | xy |
| --- | --- | --- | --- | --- | --- | --- | --- |
| Ti1 | x | -0.2450 | 3.2666 | 0.2137 | -1.0739 | 0.1531 | 1.1033 |
| Ti1 | y | 1.3159 | 2.4418 | -0.1203 | 1.1194 | -1.4297 | -0.9860 |
| Ti1 | z | -1.4812 | 5.0729 | -2.1136 | -1.0585 | -0.6501 | 0.7822 |
| Ti2 | x | -0.0873 | 0.1087 | -0.1781 | 0.1078 | 0.3153 | -0.3562 |
| Ti2 | y | 1.8763 | 1.3459 | -0.3905 | 0.0853 | 1.2404 | 0.1595 |
| Ti2 | z | 1.4460 | 0.7128 | 1.7591 | -0.5981 | 0.2424 | -1.2520 |
| Ti3 | x | -0.4038 | -0.0029 | 0.2113 | 0.0273 | -3.3049 | 3.0982 |
| Ti3 | y | -5.1245 | -0.5402 | -0.1362 | 1.4515 | -3.3098 | 3.1549 |
| Ti3 | z | 5.0836 | 0.4246 | 0.6582 | -1.9060 | -2.5264 | 3.0923 |
| Ti4 | x | 0.3186 | -0.0703 | -0.1006 | 0.1295 | -0.0259 | 0.1798 |
| Ti4 | y | -2.3164 | -1.2434 | -0.1838 | 0.6930 | 2.0576 | -0.5889 |
| Ti4 | z | -1.1085 | 0.3609 | -1.4261 | -0.1795 | 0.1302 | -1.6150 |
| Ti5 | x | -0.6173 | 4.2109 | 0.1155 | -1.2384 | -0.2135 | -0.8258 |
| Ti5 | y | -0.8967 | -2.5021 | 0.1471 | -0.7884 | -1.3423 | -1.3057 |
| Ti5 | z | 1.1650 | -6.1892 | 2.0300 | 1.4770 | 0.3777 | 0.8540 |
| Ti6 | x | 0.4126 | -0.4252 | -3.0974 | 1.0087 | -0.9543 | -0.0438 |
| Ti6 | y | 1.4384 | 1.7338 | -5.1225 | 0.6875 | -0.8069 | 0.4895 |
| Ti6 | z | -1.0909 | -0.0154 | -1.6476 | -0.3688 | 0.1953 | 1.4313 |
| Br1 | x | 18.6117 | 5.7515 | 4.3956 | -1.9830 | -2.5846 | -2.8425 |
| Br1 | y | -9.6807 | -17.1493 | -4.0487 | 2.0875 | 1.1527 | 3.3156 |
| Br1 | z | -0.9776 | 0.3816 | 2.1088 | -2.6640 | 4.7646 | -2.3113 |
| Br2 | x | -14.6991 | -3.7415 | -4.7479 | 0.2441 | 6.1630 | -0.6162 |
| Br2 | y | -0.6039 | -1.1197 | -0.3706 | 3.0080 | 0.5899 | -3.1384 |
| Br2 | z | 8.2626 | 3.7460 | 15.2397 | -0.8457 | -5.0439 | -0.3867 |
| Br3 | x | 12.2224 | 3.0423 | 2.6635 | -0.6402 | 3.3744 | -0.0169 |
| Br3 | y | -0.4613 | -0.4737 | 0.0293 | 5.9194 | -0.1337 | 2.3517 |
| Br3 | z | 4.5383 | 6.1802 | 14.7372 | -0.6904 | 2.2159 | 0.6058 |
| Br4 | x | -12.9859 | -3.2212 | -1.9201 | -0.1108 | -2.3608 | 0.5224 |
| Br4 | y | 0.3675 | 0.9797 | 0.1081 | -5.2901 | -0.1847 | -2.3727 |
| Br4 | z | -4.1134 | -5.4402 | -12.5724 | 0.3038 | -2.5412 | -0.5803 |
| Br5 | x | 12.0362 | 2.3738 | 3.4684 | -0.1297 | -0.7909 | -3.3759 |
| Br5 | y | -2.8474 | -13.0322 | -6.0205 | -0.9508 | 0.1385 | 1.4286 |
| Br5 | z | 0.2586 | -0.4818 | -1.0655 | -6.2060 | 2.8425 | -0.5280 |
| Br6 | x | -12.9669 | -6.0197 | -1.8901 | 0.7430 | -2.6189 | 0.3305 |
| Br6 | y | -1.0224 | 5.0916 | -0.1267 | -5.8554 | -0.0148 | -2.8221 |
| Br6 | z | -3.7064 | -9.6395 | -11.9881 | 1.1740 | -2.5209 | -0.4520 |
| Br7 | x | 14.0731 | 3.0015 | 3.2983 | 1.3008 | 1.5406 | 6.1081 |
| Br7 | y | 6.1928 | 14.2828 | 5.9131 | 1.4190 | 1.4844 | 3.8197 |
| Br7 | z | 0.3413 | 1.2198 | 0.1536 | 6.6430 | 3.1537 | 0.6152 |
| Br8 | x | -25.7542 | -13.8907 | -11.6728 | 2.9558 | 1.6139 | -12.7019 |
| Br8 | y | -19.6335 | -36.8284 | -12.6046 | 4.8225 | 0.2498 | -9.8948 |
| Br8 | z | 2.6235 | -0.2322 | 0.8035 | -6.4691 | -7.2783 | 2.4956 |
| Br9 | x | 12.6303 | 3.9486 | 1.5058 | -1.1586 | -3.2916 | -0.2527 |
| Br9 | y | 0.2991 | 1.6641 | -0.2380 | -5.7615 | -0.5924 | 3.4813 |
| Br9 | z | -3.3151 | -6.0419 | -12.7855 | 0.6503 | 2.0403 | 0.0701 |
| Br10 | x | -12.0261 | -1.8092 | -3.5766 | 0.8704 | -0.5429 | 3.5388 |
| Br10 | y | 3.3211 | 12.5533 | 6.0800 | -0.0628 | -0.0568 | -2.3536 |
| Br10 | z | -0.7795 | 0.6696 | -1.8324 | 5.8197 | -3.0957 | 0.3392 |
| Br11 | x | 12.5915 | 2.0891 | 6.2956 | -0.5703 | -0.3955 | 2.4956 |
| Br11 | y | 3.6198 | 12.4793 | 9.8560 | -1.0042 | 0.4675 | 2.4581 |
| Br11 | z | 0.9470 | 0.0701 | -5.3311 | 6.2330 | 3.1018 | 0.0872 |
| Br12 | x | -15.8071 | -5.3179 | -7.5502 | -2.1926 | -9.6173 | -2.0612 |
| Br12 | y | -1.0883 | -0.3109 | -3.2365 | -4.7733 | -1.4968 | -4.7540 |
| Br12 | z | -11.4294 | -5.5274 | -19.1763 | -2.1763 | -7.1606 | -2.0801 |
| Br13 | x | 13.1920 | 1.1037 | 3.1933 | -0.1013 | 0.4789 | -3.3681 |
| Br13 | y | -4.4285 | -11.8330 | -4.9717 | 0.5394 | 0.4665 | 2.9324 |
| Br13 | z | 0.3769 | 0.3001 | 1.5152 | -4.7746 | 2.4227 | 0.0467 |
| Br14 | x | -18.3155 | -4.5879 | -5.6071 | 2.0091 | 3.2475 | 2.6549 |
| Br14 | y | 1.0521 | -2.0958 | -0.4242 | 2.3522 | 2.3642 | -4.9483 |
| Br14 | z | 9.7802 | 3.8159 | 17.5643 | -2.1502 | -3.3714 | -1.0061 |
| Br15 | x | 26.5299 | 11.4130 | 15.6274 | -1.7165 | 13.7070 | -0.3263 |
| Br15 | y | -0.8746 | -0.4637 | 1.6819 | 6.9869 | -0.9982 | 7.9154 |
| Br15 | z | 20.4209 | 12.1522 | 38.2858 | -3.9345 | 10.2581 | 0.6350 |
| Br16 | x | -13.4177 | -2.7182 | -2.9675 | 0.6410 | 3.4164 | 0.2721 |
| Br16 | y | -0.4119 | 0.3267 | 0.7555 | 6.1564 | 0.4211 | -2.8237 |
| Br16 | z | 4.8293 | 5.1796 | 14.5023 | 0.3870 | -1.4156 | 0.3297 |
| Br17 | x | 13.6480 | 3.5165 | 2.7434 | -0.7570 | -0.4218 | -3.3602 |
| Br17 | y | -4.6208 | -15.1540 | -5.4868 | 0.0394 | -0.2472 | 1.8974 |
| Br17 | z | 0.2675 | -0.5944 | -0.1663 | -6.3553 | 2.6860 | -0.4540 |
| Br18 | x | -11.6096 | -3.3878 | -2.9493 | -0.1748 | 3.9189 | 0.5799 |
| Br18 | y | -0.3526 | 1.5391 | 0.4644 | 6.2282 | 0.3996 | -2.9887 |
| Br18 | z | 2.7079 | 5.7876 | 13.7568 | 0.9737 | -2.0263 | -0.1820 |
| Br19 | x | 14.0084 | 6.0137 | 4.6202 | -0.2948 | -0.0974 | 6.3202 |
| Br19 | y | 9.0469 | 17.8177 | 4.4944 | 0.2780 | -0.0886 | 4.3335 |
| Br19 | z | -0.7403 | 1.2815 | 0.3101 | 4.3759 | 3.8419 | -0.2329 |
| Br20 | x | -13.3439 | -2.6442 | -3.0959 | 0.3139 | -0.1052 | -3.8601 |
| Br20 | y | -5.1568 | -14.5558 | -6.1943 | 0.2848 | -0.9139 | -2.2379 |
| Br20 | z | 0.5301 | -0.3564 | 0.7901 | -5.9208 | -2.4910 | -0.1781 |
| Br21 | x | 26.5460 | 11.1964 | 12.7840 | -3.2066 | -10.8525 | 2.4085 |
| Br21 | y | 2.6903 | 1.0724 | -1.7031 | -5.3819 | -2.1458 | 7.0295 |
| Br21 | z | -19.4767 | -11.4849 | -39.1572 | 3.9797 | 8.7973 | -1.6681 |
| Br22 | x | -13.7099 | -2.4969 | -3.4297 | 0.9074 | 0.1035 | 3.3995 |
| Br22 | y | 5.2622 | 14.3900 | 6.2088 | -0.6106 | -0.6431 | -1.8277 |
| Br22 | z | -0.5052 | 0.4490 | -0.7073 | 5.6871 | -2.6676 | 0.1020 |
| Br23 | x | 12.6294 | 1.6661 | 3.3057 | -0.3483 | -0.3527 | 2.9118 |
| Br23 | y | 3.9696 | 12.2304 | 5.4186 | -0.4649 | 0.4603 | 2.7145 |
| Br23 | z | -0.3330 | -0.1470 | -1.4100 | 5.3221 | 2.4945 | -0.0384 |
| Br24 | x | -12.2417 | -4.3368 | -5.5709 | -0.1748 | -6.5249 | 0.1131 |
| Br24 | y | 0.2776 | -1.6269 | -0.9007 | -4.4843 | 0.5421 | -4.0775 |
| Br24 | z | -7.3058 | -5.5534 | -16.3421 | -0.6487 | -4.1059 | 0.1501 |
| Br25 | x | 14.4957 | 5.0219 | 7.7243 | -1.0799 | -0.2169 | -6.3009 |
| Br25 | y | -8.0451 | -14.7105 | -8.5002 | 1.5450 | 0.4125 | 4.8790 |
| Br25 | z | -1.3933 | -0.2238 | 6.6345 | -3.3266 | 3.3645 | -0.4648 |
| Br26 | x | -12.8109 | -6.7910 | -1.6264 | 1.0765 | 3.2386 | -0.2173 |
| Br26 | y | 1.0743 | -6.1160 | -0.0594 | 5.8632 | 0.0476 | -2.9876 |
| Br26 | z | 3.8105 | 10.0247 | 11.9751 | -1.4462 | -2.7316 | -0.4254 |
| Br27 | x | 12.4798 | 3.1435 | 1.6732 | -0.4855 | 3.6407 | 0.1823 |
| Br27 | y | -0.5397 | -0.8249 | 0.4215 | 5.8337 | -0.0365 | 2.8735 |
| Br27 | z | 3.6860 | 5.7429 | 12.7806 | -0.1462 | 2.1930 | 0.6387 |
| Br28 | x | -17.0701 | -3.8643 | -2.3771 | 1.6292 | -0.1562 | -2.8084 |
| Br28 | y | -1.3718 | 1.5198 | 0.9069 | -5.0006 | 1.2263 | -3.7871 |
| Br28 | z | -5.1638 | -5.5220 | -14.2892 | 1.3043 | -1.1285 | -1.4649 |
| Br29 | x | 14.1961 | 3.4755 | 3.3468 | 1.1271 | -1.3985 | -5.9879 |
| Br29 | y | -6.0638 | -15.4210 | -5.7271 | -1.8852 | 1.4436 | 3.9790 |
| Br29 | z | -0.0127 | -1.3979 | -0.3090 | -6.5224 | 3.2285 | 0.4979 |
| Br30 | x | -14.5922 | -3.2540 | -3.1707 | -0.6711 | 5.0416 | 1.6238 |
| Br30 | y | 0.3205 | 0.2414 | 1.1549 | 6.6730 | -0.2368 | -2.9107 |
| Br30 | z | 5.7103 | 6.2997 | 14.8674 | 1.3514 | -3.5168 | -1.2455 |
| Br31 | x | 12.2993 | 5.8642 | 4.9374 | 0.1651 | -0.2041 | 6.7814 |
| Br31 | y | 7.4143 | 16.7783 | 5.4377 | 0.3193 | -0.2129 | 4.2318 |
| Br31 | z | -0.4208 | 0.5852 | 1.8615 | 4.2489 | 4.3017 | -0.5679 |
| Br32 | x | -11.7311 | -1.9711 | -3.3578 | 0.3695 | -0.4639 | -3.5603 |
| Br32 | y | -3.4846 | -13.3029 | -6.0575 | 0.2465 | -0.8385 | -2.4106 |
| Br32 | z | 0.2826 | -0.1934 | 0.8262 | -5.9499 | -2.8934 | 0.0173 |
| Br33 | x | 12.9158 | 3.4609 | 2.7555 | -0.7724 | -3.5836 | 0.6417 |
| Br33 | y | 0.7058 | 1.3035 | -0.6394 | -5.9348 | -0.0439 | 2.6290 |
| Br33 | z | -4.9298 | -6.4600 | -14.4211 | 0.3997 | 2.0119 | 0.3463 |
| Br34 | x | -26.9010 | -12.4379 | -12.3363 | 3.1771 | -2.2526 | 10.9020 |
| Br34 | y | 19.5504 | 36.8628 | 12.8367 | -5.0397 | 1.7835 | -8.0272 |
| Br34 | z | -2.2493 | 1.1427 | -1.8372 | 5.5277 | -7.4663 | 2.0826 |
| Br35 | x | 17.8738 | 2.3389 | 3.4561 | -1.2470 | 2.8255 | -0.1419 |
| Br35 | y | 5.5044 | 13.9255 | 5.2869 | -1.2720 | 1.6153 | 1.0737 |
| Br35 | z | 1.3143 | -0.7349 | -1.3145 | 4.6127 | 3.4098 | -1.0425 |
| Br36 | x | -12.9691 | -2.6013 | -3.0966 | 0.2928 | -4.0825 | -0.3284 |
| Br36 | y | 0.1494 | -0.3765 | -0.5518 | -6.2459 | 0.1656 | -2.8940 |
| Br36 | z | -4.8090 | -4.8770 | -14.3596 | 0.1438 | -1.8820 | 0.1186 |
| Sn1 | x | 0.8814 | -2.5220 | -1.9791 | 1.4073 | 1.2762 | 0.9120 |
| Sn1 | y | -1.2997 | -2.2726 | 6.9436 | -1.7125 | -1.5265 | -2.2548 |
| Sn1 | z | 1.9987 | 0.1075 | 3.4474 | 1.3888 | 3.9353 | 2.0701 |
| Sn2 | x | -0.0879 | -2.7483 | 2.4039 | 0.0662 | 3.4243 | -3.5226 |
| Sn2 | y | 5.8103 | 1.4171 | 0.3017 | -2.3229 | -3.3942 | 1.2281 |
| Sn2 | z | -5.5655 | -0.3893 | -1.8456 | 2.5848 | -1.2176 | 3.2943 |
| Pb1 | x | -0.1988 | 4.8529 | -4.4407 | -0.4422 | -0.0655 | -0.2044 |
| Pb1 | y | -0.9341 | -0.0433 | -0.6319 | 0.2030 | 1.9651 | 4.0165 |
| Pb1 | z | 0.5260 | -0.2053 | -0.5099 | -0.2506 | -4.2788 | -2.5264 |

Summing over the atoms with a mode's eigenvector, over the roots of the masses, gives its Raman tensor, in Å²/√amu. A degenerate mode has one for each partner.

| cm⁻¹ | Symmetry | xx | yy | zz | yz | xz | xy |
| --- | --- | --- | --- | --- | --- | --- | --- |
| 26.2 | A | -0.040 | 0.035 | 0.004 | -0.077 | -0.015 | 0.064 |
| 26.6 | A | -0.032 | 0.069 | -0.139 | -0.049 | -0.091 | -0.042 |
| 27.0 | A | 0.051 | 0.009 | -0.012 | 0.020 | 0.212 | -0.194 |
| 28.2 | A | -0.029 | 0.137 | -0.208 | -0.017 | -0.031 | 0.022 |
| 28.5 | A | 0.000 | -0.168 | 0.123 | -0.024 | 0.036 | -0.015 |
| 28.9 | A | 0.063 | 0.001 | -0.036 | -0.006 | -0.116 | 0.021 |
| 29.5 | A | -0.079 | 0.001 | 0.092 | 0.037 | 0.001 | -0.035 |
| 31.4 | A | -0.008 | 0.231 | -0.287 | -0.051 | -0.042 | -0.024 |
| 31.8 | A | 0.035 | -0.045 | 0.038 | 0.056 | 0.115 | 0.004 |
| 32.2 | A | -0.001 | 0.149 | -0.097 | 0.012 | -0.120 | 0.116 |
| 32.6 | A | -0.001 | 0.223 | -0.249 | 0.003 | 0.026 | -0.057 |
| 33.0 | A | 0.067 | -0.074 | 0.078 | 0.120 | 0.100 | -0.070 |
| 33.6 | A | -0.085 | 0.026 | -0.016 | -0.089 | -0.078 | -0.024 |
| 34.8 | A | -0.013 | 0.008 | -0.078 | -0.020 | -0.022 | 0.005 |
| 35.1 | A | 0.082 | 0.239 | -0.219 | -0.002 | 0.098 | -0.003 |
| 35.6 | A | -0.054 | 0.069 | 0.044 | -0.023 | -0.022 | -0.128 |
| 35.7 | A | 0.027 | 0.029 | -0.001 | -0.116 | 0.081 | 0.076 |
| 36.1 | A | -0.014 | -0.132 | 0.159 | -0.018 | 0.120 | -0.005 |
| 36.3 | A | -0.011 | -0.097 | -0.054 | 0.151 | 0.060 | -0.047 |
| 37.2 | A | -0.035 | 0.054 | -0.220 | 0.014 | 0.150 | 0.058 |
| 38.0 | A | -0.290 | -0.066 | 0.190 | 0.119 | -0.186 | 0.051 |
| 38.2 | A | 0.132 | -0.104 | -0.008 | -0.035 | 0.089 | 0.114 |
| 39.7 | A | 0.039 | -0.177 | 0.176 | -0.005 | 0.202 | -0.251 |
| 40.3 | A | -0.152 | 0.142 | 0.065 | -0.019 | 0.075 | 0.001 |
| 40.5 | A | -0.274 | -0.029 | 0.216 | 0.035 | 0.029 | -0.016 |
| 40.8 | A | 0.433 | -0.271 | -0.139 | 0.039 | 0.182 | 0.062 |
| 41.0 | A | 0.072 | -0.184 | 0.112 | 0.010 | 0.002 | -0.033 |
| 41.2 | A | 0.348 | -0.129 | -0.219 | 0.076 | 0.072 | 0.057 |
| 41.8 | A | -0.211 | 0.110 | 0.165 | -0.042 | 0.183 | 0.086 |
| 42.9 | A | -0.060 | 0.066 | 0.074 | 0.028 | 0.160 | 0.218 |
| 43.3 | A | -0.046 | 0.197 | -0.165 | 0.073 | 0.107 | 0.016 |
| 43.7 | A | 0.108 | -0.314 | 0.117 | -0.009 | -0.252 | 0.277 |
| 44.4 | A | 0.093 | 0.080 | -0.382 | -0.015 | 0.060 | -0.174 |
| 45.0 | A | -0.034 | 0.183 | 0.147 | 0.014 | -0.162 | 0.160 |
| 45.4 | A | -0.077 | -0.036 | 0.091 | 0.037 | 0.076 | 0.163 |
| 45.6 | A | 0.001 | 0.005 | 0.011 | 0.001 | -0.028 | 0.088 |
| 46.2 | A | -0.020 | 0.082 | -0.156 | -0.036 | 0.063 | -0.078 |
| 46.8 | A | 0.043 | 0.125 | 0.086 | -0.034 | 0.117 | 0.205 |
| 47.3 | A | -0.012 | -0.414 | 0.551 | 0.033 | 0.010 | 0.095 |
| 48.0 | A | 0.101 | 0.091 | 0.015 | -0.064 | 0.191 | 0.030 |
| 48.3 | A | 0.054 | -0.024 | 0.065 | -0.022 | 0.074 | -0.098 |
| 48.8 | A | 0.014 | 0.095 | -0.067 | 0.004 | -0.013 | 0.139 |
| 49.2 | A | -0.009 | -0.055 | -0.031 | 0.012 | -0.098 | -0.006 |
| 50.2 | A | -0.662 | -0.098 | 0.044 | 0.288 | 0.075 | 0.060 |
| 51.3 | A | -0.106 | 0.036 | -0.081 | 0.131 | 0.204 | -0.134 |
| 51.6 | A | 0.061 | -0.360 | 0.359 | -0.080 | -0.157 | 0.128 |
| 52.1 | A | 0.002 | 0.120 | -0.090 | -0.129 | 0.291 | -0.340 |
| 53.0 | A | -0.043 | -0.290 | 0.282 | 0.038 | 0.302 | -0.229 |
| 53.9 | A | 0.078 | -0.108 | 0.114 | 0.053 | 0.236 | -0.267 |
| 55.4 | A | 0.111 | 0.132 | -0.202 | -0.089 | -0.128 | 0.171 |
| 55.5 | A | -0.115 | 0.125 | -0.227 | 0.117 | -0.096 | -0.049 |
| 62.6 | A | 0.284 | -0.083 | -0.061 | -0.489 | 0.073 | -0.123 |
| 64.5 | A | 0.678 | -0.351 | -0.316 | 0.518 | 0.323 | -0.029 |
| 66.9 | A | 0.366 | 0.084 | -0.450 | 0.038 | -0.850 | 1.027 |
| 67.9 | A | 0.492 | -0.440 | 0.103 | 0.194 | 0.719 | -0.356 |
| 69.9 | A | 0.156 | 0.045 | -0.315 | 0.084 | -0.125 | 0.338 |
| 70.5 | A | 0.100 | 0.468 | -0.751 | -0.171 | -0.092 | -0.817 |
| 71.6 | A | 0.176 | -0.947 | 0.812 | -0.015 | -0.864 | -0.411 |
| 73.4 | A | -0.365 | 0.806 | -0.714 | -0.016 | -0.466 | -0.438 |
| 74.1 | A | 0.379 | 0.816 | -0.801 | 0.074 | -0.218 | 0.436 |
| 74.8 | A | -0.061 | 0.299 | -0.194 | -0.004 | 0.286 | 0.119 |
| 75.9 | A | 0.180 | 0.106 | -0.481 | 0.222 | -0.484 | 0.659 |
| 76.4 | A | -0.185 | -0.012 | 0.436 | -0.435 | -0.530 | 0.299 |
| 77.3 | A | 0.014 | 0.530 | -0.399 | -0.088 | 0.143 | -0.167 |
| 78.4 | A | -0.126 | -0.138 | -0.101 | 0.779 | 0.050 | -0.130 |
| 78.8 | A | -0.447 | 0.141 | 0.132 | -0.029 | 0.172 | 0.057 |
| 79.8 | A | -0.091 | 0.043 | -0.044 | 0.323 | 0.047 | -0.099 |
| 80.0 | A | 0.889 | -0.413 | -0.376 | 0.964 | -0.288 | -0.324 |
| 81.0 | A | -0.144 | 0.095 | 0.073 | -0.313 | 0.545 | -0.586 |
| 81.3 | A | 0.610 | -0.451 | -0.405 | 1.848 | 0.279 | -0.278 |
| 81.9 | A | 0.069 | -0.066 | 0.067 | -0.093 | 0.754 | -0.829 |
| 82.3 | A | -0.954 | 0.486 | 0.649 | -2.068 | 0.564 | 0.188 |
| 84.5 | A | 1.906 | -0.815 | -0.165 | 0.857 | 0.840 | 0.990 |
| 84.6 | A | 0.731 | 0.716 | -1.252 | 0.150 | 0.594 | -0.411 |
| 85.2 | A | 0.462 | -0.488 | 0.231 | 0.356 | 0.170 | 0.599 |
| 85.7 | A | 2.469 | -0.964 | -0.869 | -0.640 | -0.833 | -0.281 |
| 86.3 | A | -2.711 | 1.112 | 1.013 | 0.735 | 0.341 | 0.802 |
| 87.1 | A | -1.174 | 0.461 | 0.549 | 0.595 | 0.148 | -0.139 |
| 87.2 | A | -1.141 | 0.226 | 0.804 | 0.388 | -0.804 | -0.353 |
| 87.5 | A | -2.321 | 1.224 | 0.971 | 0.958 | -0.162 | -0.284 |
| 87.8 | A | 0.209 | -0.247 | -0.004 | -0.097 | 0.453 | -0.419 |
| 88.0 | A | -0.285 | 0.148 | 0.084 | 0.032 | -0.243 | -0.305 |
| 88.6 | A | -0.236 | -0.297 | 0.481 | 0.126 | 0.558 | -0.748 |
| 88.7 | A | 0.029 | -0.212 | 0.123 | -0.128 | -0.437 | -0.027 |
| 89.1 | A | -0.257 | 0.201 | -0.005 | 0.024 | -0.142 | 0.534 |
| 89.3 | A | 0.189 | 0.380 | -0.481 | -0.045 | 0.566 | -0.619 |
| 89.4 | A | -0.269 | -0.344 | 0.492 | 0.052 | 0.535 | -0.365 |
| 89.7 | A | -0.046 | 1.346 | -1.326 | 0.023 | -0.128 | 0.166 |
| 90.0 | A | 0.262 | -0.048 | -0.097 | -0.052 | 0.128 | -0.007 |
| 90.1 | A | 0.124 | 0.487 | -0.609 | 0.027 | -0.123 | 0.095 |
| 90.4 | A | -0.134 | 1.140 | -1.151 | 0.004 | -0.050 | 0.045 |
| 90.7 | A | -0.073 | -0.709 | 0.657 | -0.037 | -0.050 | 0.016 |
| 91.5 | A | 0.015 | 0.415 | -0.412 | -0.009 | 0.002 | -0.053 |
| 92.2 | A | 0.021 | 0.230 | -0.175 | 0.008 | -0.007 | -0.021 |
| 92.3 | A | -0.050 | -0.100 | 0.093 | 0.000 | 0.110 | -0.047 |
| 93.0 | A | -0.110 | -0.108 | 0.041 | -0.035 | 0.064 | 0.010 |
| 185.7 | A | -7.166 | -6.094 | -6.476 | 1.181 | -0.240 | -0.297 |
| 212.3 | A | -4.286 | -3.142 | -3.234 | 0.219 | -0.019 | -0.042 |
| 212.6 | A | -2.468 | -1.720 | -2.071 | -0.100 | -0.187 | -0.105 |
| 220.3 | A | -0.029 | 0.893 | -0.976 | -0.046 | 1.197 | -1.545 |
| 220.8 | A | -0.187 | 1.147 | -1.520 | -0.113 | -1.536 | -0.265 |
| 221.5 | A | 0.091 | 1.525 | -1.283 | -0.055 | 0.611 | 1.242 |
| 230.9 | A | 1.199 | 1.186 | 1.178 | -0.164 | 0.110 | 0.114 |
| 231.0 | A | -0.685 | -0.574 | -0.687 | 0.096 | 0.111 | 0.141 |
| 231.0 | A | 0.761 | 0.603 | 0.679 | -0.012 | 0.014 | -0.031 |
| 231.2 | A | -1.634 | -1.259 | -1.394 | 0.139 | -0.069 | -0.139 |
| 231.4 | A | -5.161 | -4.618 | -4.249 | 0.111 | 0.006 | 0.032 |
| 231.5 | A | 2.567 | 2.159 | 2.454 | -0.037 | -0.137 | -0.104 |
| 266.3 | A | 0.114 | -0.069 | 0.434 | 0.081 | 0.707 | -0.432 |
| 268.7 | A | 0.537 | 0.204 | -0.162 | 0.247 | 0.810 | 0.743 |
| 269.3 | A | 0.648 | 0.537 | -0.563 | -0.483 | -1.178 | -0.464 |
| 270.0 | A | -0.527 | 0.796 | -1.060 | 0.293 | -0.076 | 0.903 |
| 270.6 | A | 0.073 | -0.549 | 0.684 | 0.174 | 0.416 | 0.064 |
| 271.9 | A | 0.105 | -1.034 | 0.411 | 0.097 | -0.228 | -0.019 |
| 377.6 | A | 0.175 | -0.446 | 0.228 | 0.040 | 0.263 | -0.244 |
| 378.0 | A | -0.495 | 0.699 | -0.246 | -0.069 | -0.196 | -0.168 |
| 379.0 | A | -0.263 | 0.068 | 0.234 | -0.034 | -0.013 | 0.099 |
| 380.1 | A | -0.194 | -0.408 | -0.042 | 0.169 | -0.148 | -0.210 |
| 381.0 | A | -0.045 | -0.453 | -0.318 | 0.432 | -0.052 | -0.090 |
| 381.2 | A | 0.353 | -0.011 | -0.457 | -0.098 | 0.066 | -0.565 |
| 382.6 | A | 0.042 | 0.139 | 0.320 | 0.034 | -0.012 | 0.356 |
| 383.8 | A | 0.548 | 0.340 | -0.084 | -0.227 | -0.449 | 0.162 |
| 385.3 | A | 0.344 | 0.782 | -0.202 | -0.083 | 0.212 | -0.159 |
| 386.1 | A | 0.190 | 0.064 | 0.489 | -0.219 | -0.720 | -0.413 |
| 387.6 | A | -0.322 | -0.073 | 0.281 | -0.249 | 0.333 | -0.363 |
| 388.0 | A | 0.166 | 0.161 | 0.197 | 0.359 | -0.210 | -0.628 |
| 389.8 | A | 0.275 | 0.556 | -0.153 | -0.036 | 0.410 | -0.064 |
| 390.5 | A | -0.621 | -0.307 | 0.059 | 0.268 | -0.374 | -0.251 |
| 391.2 | A | -0.184 | -0.558 | 0.789 | -0.027 | 0.063 | 0.314 |
| 392.4 | A | 0.117 | -0.127 | 0.011 | -0.125 | 0.061 | -0.177 |
| 393.1 | A | -0.267 | 0.322 | -0.305 | -0.025 | -0.038 | -0.400 |
| 394.1 | A | -0.644 | 0.563 | -0.443 | 0.064 | -0.089 | -0.066 |

#### The lines of a powder

A powder sees only a tensor's mean a and its anisotropy γ, summed in squares over any partners. The activity, here for each primitive cell, is 45a² + 7γ², and the depolarisation ratio is 3γ²/(45a² + 4γ²), which is 0.75 unless the mode keeps the whole symmetry. For the strongest line, at 186 cm⁻¹ (A), a² = 43.2793 and γ² = 5.5043 Å⁴/amu, so 45a² + 7γ² = 1986.10. A line's area is the activity times (ν₀ − ν)⁴ (n + 1)/ν, where ν₀ is the laser's 18,797 cm⁻¹ and n is the mode's occupation, here 0.696 at 300 K. These modes include polar ones. Light that is sent straight back makes a wave along its own path, whose field mixes those modes and moves some of their scattering to other frequencies. So the waves were found for 300 directions, and each one's scattering was shared among the modes that it is made of, with a weight of 1/(1 + (Δ/15 cm⁻¹)⁴) for its distance Δ from each. That usually lowers a polar line's activity, and mixing can raise it. The depolarisation ratios are those of the plain tensors. For this line the activity that is seen becomes 1986.04. As the share of the light that is sent straight back, this line's is 821 × 10⁻⁹ per cm and steradian.

| cm⁻¹ | Symmetry | a² | γ² | Activity (Å⁴/amu) | Activity seen | Depolarisation | Area (strongest = 100) | Kinetic energy and motion |
| --- | --- | --- | --- | --- | --- | --- | --- | --- |
| 26.2 | A | 0 | 0.0349 | 0.244 | 0.250 | 0.75 | 0.5 | Br 78% |
| 26.6 | A | 0.0011 | 0.0700 | 0.541 | 0.542 | 0.63 | 1.0 | Br 83% |
| 27.0 | A | 0.0003 | 0.252 | 1.78 | 1.77 | 0.74 | 3.1 | Br 69%, Pb 24% |
| 28.2 | A | 0.0011 | 0.0944 | 0.711 | 0.691 | 0.66 | 1.1 | Br 78% |
| 28.5 | A | 0.0002 | 0.0702 | 0.501 | 0.509 | 0.72 | 0.8 | Br 83% |
| 28.9 | A | 0.0001 | 0.0493 | 0.349 | 0.349 | 0.73 | 0.5 | Br 86% |
| 29.5 | A | 0 | 0.0297 | 0.209 | 0.207 | 0.74 | 0.3 | Br 88% |
| 31.4 | A | 0.0005 | 0.217 | 1.54 | 1.55 | 0.73 | 2.0 | Br 83% |
| 31.8 | A | 0.0001 | 0.0556 | 0.393 | 0.382 | 0.74 | 0.5 | Br 83% |
| 32.2 | A | 0.0003 | 0.130 | 0.919 | 0.927 | 0.73 | 1.1 | Br 81% |
| 32.6 | A | 0.0001 | 0.179 | 1.26 | 1.28 | 0.75 | 1.5 | Br 81% |
| 33.0 | A | 0.0006 | 0.109 | 0.791 | 0.784 | 0.71 | 0.9 | Br 85% |
| 33.6 | A | 0.0006 | 0.0534 | 0.402 | 0.400 | 0.66 | 0.5 | Br 83% |
| 34.8 | A | 0.0008 | 0.0088 | 0.0961 | 0.0946 | 0.38 | 0.1 | Br 84% |
| 35.1 | A | 0.0012 | 0.191 | 1.39 | 1.37 | 0.70 | 1.4 | Br 84% |
| 35.6 | A | 0.0004 | 0.0653 | 0.474 | 0.463 | 0.70 | 0.5 | Br 84% |
| 35.7 | A | 0.0003 | 0.0786 | 0.565 | 0.577 | 0.72 | 0.6 | Br 82% |
| 36.1 | A | 0 | 0.109 | 0.763 | 0.771 | 0.75 | 0.8 | Br 86% |
| 36.3 | A | 0.0029 | 0.0916 | 0.772 | 0.771 | 0.55 | 0.8 | Br 88% |
| 37.2 | A | 0.0045 | 0.136 | 1.16 | 1.16 | 0.55 | 1.1 | Br 86% |
| 38.0 | A | 0.0031 | 0.327 | 2.43 | 2.43 | 0.68 | 2.2 | Br 88% |
| 38.2 | A | 0 | 0.109 | 0.762 | 0.754 | 0.75 | 0.7 | Br 91% |
| 39.7 | A | 0.0002 | 0.407 | 2.86 | 2.86 | 0.75 | 2.4 | Br 88% |
| 40.3 | A | 0.0003 | 0.0877 | 0.628 | 0.586 | 0.72 | 0.5 | Br 94% |
| 40.5 | A | 0.0008 | 0.187 | 1.35 | 1.47 | 0.71 | 1.2 | Br 91% |
| 40.8 | A | 0.0001 | 0.536 | 3.76 | 3.65 | 0.75 | 2.9 | Br 86% |
| 41.0 | A | 0 | 0.0806 | 0.564 | 0.564 | 0.75 | 0.4 | Br 93% |
| 41.2 | A | 0 | 0.321 | 2.25 | 2.27 | 0.75 | 1.7 | Br 93% |
| 41.8 | A | 0.0005 | 0.252 | 1.79 | 1.76 | 0.73 | 1.3 | Br 93% |
| 42.9 | A | 0.0007 | 0.238 | 1.70 | 1.72 | 0.73 | 1.2 | Br 89% |
| 43.3 | A | 0 | 0.153 | 1.07 | 1.11 | 0.75 | 0.8 | Br 93% |
| 43.7 | A | 0.0009 | 0.603 | 4.26 | 4.23 | 0.74 | 2.9 | Br 89% |
| 44.4 | A | 0.0049 | 0.322 | 2.47 | 2.49 | 0.64 | 1.7 | Br 90% |
| 45.0 | A | 0.0098 | 0.197 | 1.82 | 1.82 | 0.48 | 1.2 | Br 90% |
| 45.4 | A | 0 | 0.124 | 0.868 | 0.847 | 0.75 | 0.5 | Br 97% |
| 45.6 | A | 0 | 0.0259 | 0.182 | 0.181 | 0.74 | 0.1 | Br 99% |
| 46.2 | A | 0.0010 | 0.0767 | 0.580 | 0.574 | 0.66 | 0.4 | Br 97% |
| 46.8 | A | 0.0072 | 0.176 | 1.55 | 1.56 | 0.51 | 0.9 | Br 92% |
| 47.3 | A | 0.0017 | 0.736 | 5.23 | 5.23 | 0.73 | 3.1 | Br 95% |
| 48.0 | A | 0.0048 | 0.131 | 1.13 | 1.13 | 0.53 | 0.7 | Br 93% |
| 48.3 | A | 0.0010 | 0.0538 | 0.422 | 0.413 | 0.62 | 0.2 | Br 95% |
| 48.8 | A | 0.0002 | 0.0779 | 0.554 | 0.552 | 0.73 | 0.3 | Br 97% |
| 49.2 | A | 0.0010 | 0.0311 | 0.263 | 0.259 | 0.55 | 0.1 | Br 91% |
| 50.2 | A | 0.0569 | 0.694 | 7.42 | 7.45 | 0.39 | 3.9 | Br 97% |
| 51.3 | A | 0.0025 | 0.246 | 1.84 | 1.77 | 0.67 | 0.9 | Br 93% |
| 51.6 | A | 0.0004 | 0.534 | 3.76 | 3.82 | 0.74 | 1.9 | Br 92% |
| 52.1 | A | 0.0001 | 0.683 | 4.79 | 4.72 | 0.75 | 2.3 | Br 95% |
| 53.0 | A | 0.0003 | 0.682 | 4.79 | 4.79 | 0.75 | 2.3 | Br 90% |
| 53.9 | A | 0.0008 | 0.433 | 3.07 | 3.10 | 0.74 | 1.4 | Br 92% |
| 55.4 | A | 0.0002 | 0.265 | 1.87 | 1.85 | 0.74 | 0.8 | Br 97% |
| 55.5 | A | 0.0052 | 0.173 | 1.45 | 1.45 | 0.56 | 0.6 | Br 98% |
| 62.6 | A | 0.0022 | 0.905 | 6.44 | 6.48 | 0.73 | 2.3 | Br 97% |
| 64.5 | A | 0 | 2.14 | 15.0 | 15.2 | 0.75 | 5.0 | Br 98% |
| 66.9 | A | 0 | 5.85 | 41.0 | 39.3 | 0.75 | 12.1 | Br 95% |
| 67.9 | A | 0.0027 | 2.70 | 19.0 | 21.0 | 0.74 | 6.3 | Br 96% |
| 69.9 | A | 0.0014 | 0.593 | 4.22 | 4.28 | 0.73 | 1.2 | Br 97% |
| 70.5 | A | 0.0037 | 3.29 | 23.2 | 23.2 | 0.74 | 6.5 | Br 92% |
| 71.6 | A | 0.0002 | 5.13 | 35.9 | 36.1 | 0.75 | 9.8 | Br 89% |
| 73.4 | A | 0.0083 | 3.13 | 22.3 | 23.9 | 0.73 | 6.2 | Br 93% |
| 74.1 | A | 0.0173 | 2.83 | 20.6 | 21.9 | 0.70 | 5.6 | Br 97% |
| 74.8 | A | 0.0002 | 0.484 | 3.40 | 3.55 | 0.75 | 0.9 | Br 98% |
| 75.9 | A | 0.0042 | 2.55 | 18.0 | 18.1 | 0.74 | 4.4 | Br 97% |
| 76.4 | A | 0.0063 | 1.99 | 14.2 | 15.4 | 0.72 | 3.7 | Br 98% |
| 77.3 | A | 0.0023 | 0.817 | 5.82 | 6.44 | 0.73 | 1.5 | Br 99% |
| 78.4 | A | 0.0148 | 1.88 | 13.8 | 13.7 | 0.69 | 3.2 | Br 99% |
| 78.8 | A | 0.0034 | 0.442 | 3.25 | 3.15 | 0.69 | 0.7 | Br 99% |
| 79.8 | A | 0.0009 | 0.363 | 2.58 | 2.55 | 0.73 | 0.6 | Br 99% |
| 80.0 | A | 0.0011 | 5.00 | 35.1 | 35.1 | 0.75 | 7.8 | Br 99% |
| 81.0 | A | 0.0001 | 2.27 | 15.9 | 15.2 | 0.75 | 3.3 | Br 98% |
| 81.3 | A | 0.0067 | 11.8 | 82.8 | 81.6 | 0.75 | 17.5 | Br 98% |
| 81.9 | A | 0.0005 | 3.81 | 26.7 | 42.2 | 0.75 | 8.9 | Br 85% |
| 82.3 | A | 0.0037 | 16.2 | 114 | 106 | 0.75 | 22.2 | Br 98% |
| 84.5 | A | 0.0953 | 13.3 | 97.5 | 78.7 | 0.69 | 15.7 | Br 88% |
| 84.6 | A | 0.0042 | 5.53 | 38.9 | 43.9 | 0.74 | 8.8 | Br 82% |
| 85.2 | A | 0.0047 | 2.28 | 16.2 | 48.9 | 0.73 | 9.6 | Br 84% |
| 85.7 | A | 0.0449 | 15.0 | 107 | 89.8 | 0.73 | 17.5 | Br 89% |
| 86.3 | A | 0.0382 | 18.1 | 129 | 107 | 0.73 | 20.6 | Br 90% |
| 87.1 | A | 0.0030 | 4.01 | 28.2 | 25.6 | 0.74 | 4.9 | Br 88% |
| 87.2 | A | 0.0014 | 5.76 | 40.4 | 45.7 | 0.75 | 8.6 | Br 88% |
| 87.5 | A | 0.0018 | 14.8 | 104 | 109 | 0.75 | 20.5 | Br 90% |
| 87.8 | A | 0.0002 | 1.33 | 9.30 | 8.44 | 0.75 | 1.6 | Br 88% |
| 88.0 | A | 0.0003 | 0.623 | 4.38 | 5.58 | 0.75 | 1.0 | Br 87% |
| 88.6 | A | 0.0003 | 3.22 | 22.5 | 22.7 | 0.75 | 4.2 | Br 88% |
| 88.7 | A | 0.0004 | 0.713 | 5.01 | 6.81 | 0.75 | 1.2 | Br 88% |
| 89.1 | A | 0.0004 | 1.08 | 7.55 | 7.17 | 0.75 | 1.3 | Br 88% |
| 89.3 | A | 0.0009 | 2.73 | 19.2 | 19.9 | 0.75 | 3.6 | Br 88% |
| 89.4 | A | 0.0016 | 1.91 | 13.4 | 12.5 | 0.74 | 2.3 | Br 88% |
| 89.7 | A | 0.0001 | 5.49 | 38.4 | 34.6 | 0.75 | 6.2 | Br 87% |
| 90.0 | A | 0.0015 | 0.171 | 1.27 | 1.30 | 0.68 | 0.2 | Br 88% |
| 90.1 | A | 0 | 1.01 | 7.06 | 7.82 | 0.75 | 1.4 | Br 89% |
| 90.4 | A | 0.0024 | 3.96 | 27.9 | 30.8 | 0.75 | 5.4 | Br 87% |
| 90.7 | A | 0.0017 | 1.41 | 9.97 | 9.23 | 0.74 | 1.6 | Br 88% |
| 91.5 | A | 0 | 0.521 | 3.65 | 3.84 | 0.75 | 0.7 | Br 89% |
| 92.2 | A | 0.0006 | 0.125 | 0.902 | 1.04 | 0.71 | 0.2 | Br 89% |
| 92.3 | A | 0.0004 | 0.0728 | 0.526 | 0.604 | 0.71 | 0.1 | Br 89% |
| 93.0 | A | 0.0035 | 0.0387 | 0.428 | 0.393 | 0.37 | 0.1 | Br 89% |
| 185.7 | A | 43.3 | 5.50 | 1986 | 1986 | 0.01 | 100.0 | Br 100% |
| 212.3 | A | 12.6 | 1.36 | 578 | 575 | 0.01 | 23.2 | Br 100%; stretches Sn–Br |
| 212.6 | A | 4.35 | 0.588 | 200 | 204 | 0.01 | 8.2 | Br 100%; stretches Sn–Br |
| 220.3 | A | 0.0014 | 14.1 | 98.7 | 98.3 | 0.75 | 3.7 | Br 68%, Pb 32% |
| 220.8 | A | 0.0348 | 12.7 | 90.2 | 95.1 | 0.73 | 3.6 | Br 68%, Pb 32% |
| 221.5 | A | 0.0124 | 11.7 | 82.3 | 80.7 | 0.74 | 3.0 | Br 68%, Pb 32% |
| 230.9 | A | 1.41 | 0.156 | 64.6 | 64.9 | 0.01 | 2.3 | Br 100% |
| 231.0 | A | 0.421 | 0.136 | 19.9 | 19.6 | 0.02 | 0.7 | Br 100% |
| 231.0 | A | 0.463 | 0.0225 | 21.0 | 21.0 | 0.00 | 0.7 | Br 100% |
| 231.2 | A | 2.04 | 0.239 | 93.6 | 93.8 | 0.01 | 3.3 | Br 100% |
| 231.4 | A | 21.9 | 0.671 | 989 | 988 | 0.00 | 34.8 | Br 100% |
| 231.5 | A | 5.73 | 0.226 | 259 | 260 | 0.00 | 9.1 | Br 100% |
| 266.3 | A | 0.0255 | 2.27 | 17.1 | 24.1 | 0.67 | 0.7 | Br 54%, Sn 46%; stretches Sn–Br |
| 268.7 | A | 0.0373 | 4.17 | 30.9 | 22.3 | 0.68 | 0.6 | Br 53%, Sn 47%; stretches Sn–Br |
| 269.3 | A | 0.0430 | 6.86 | 49.9 | 40.2 | 0.70 | 1.1 | Br 53%, Sn 47%; stretches Sn–Br |
| 270.0 | A | 0.0695 | 5.46 | 41.3 | 32.7 | 0.66 | 0.9 | Br 53%, Sn 47%; stretches Sn–Br |
| 270.6 | A | 0.0048 | 1.76 | 12.5 | 17.5 | 0.73 | 0.5 | Br 52%, Sn 48%; stretches Sn–Br |
| 271.9 | A | 0.0299 | 1.93 | 14.8 | 26.0 | 0.64 | 0.7 | Br 52%, Sn 47%; stretches Sn–Br |
| 377.6 | A | 0.0002 | 0.813 | 5.70 | 6.58 | 0.75 | 0.1 | Ti 73%, Br 27%; stretches Ti–Br |
| 378.0 | A | 0.0002 | 1.40 | 9.84 | 6.83 | 0.75 | 0.1 | Ti 73%, Br 27%; stretches Ti–Br |
| 379.0 | A | 0.0002 | 0.225 | 1.58 | 3.08 | 0.74 | 0.1 | Ti 73%, Br 27%; stretches Ti–Br |
| 380.1 | A | 0.0461 | 0.385 | 4.77 | 7.16 | 0.32 | 0.1 | Ti 73%, Br 27%; stretches Ti–Br |
| 381.0 | A | 0.0740 | 0.720 | 8.37 | 8.14 | 0.35 | 0.1 | Ti 73%, Br 27%; stretches Ti–Br |
| 381.2 | A | 0.0014 | 1.49 | 10.5 | 9.06 | 0.74 | 0.1 | Ti 73%, Br 27%; stretches Ti–Br |
| 382.6 | A | 0.0279 | 0.444 | 4.36 | 4.93 | 0.44 | 0.1 | Ti 73%, Br 27%; stretches Ti–Br |
| 383.8 | A | 0.0718 | 1.15 | 11.3 | 9.83 | 0.44 | 0.2 | Ti 73%, Br 27%; stretches Ti–Br |
| 385.3 | A | 0.0946 | 0.961 | 11.0 | 10.9 | 0.36 | 0.2 | Ti 73%, Br 27%; stretches Ti–Br |
| 386.1 | A | 0.0612 | 2.35 | 19.2 | 17.7 | 0.58 | 0.3 | Ti 73%, Br 27%; stretches Ti–Br |
| 387.6 | A | 0.0014 | 1.19 | 8.39 | 9.03 | 0.74 | 0.1 | Ti 73%, Br 26%; stretches Ti–Br |
| 388.0 | A | 0.0305 | 1.70 | 13.3 | 10.1 | 0.62 | 0.2 | Ti 73%, Br 27%; stretches Ti–Br |
| 389.8 | A | 0.0509 | 0.904 | 8.62 | 9.35 | 0.46 | 0.1 | Ti 73%, Br 27%; stretches Ti–Br |
| 390.5 | A | 0.0840 | 1.17 | 12.0 | 13.8 | 0.42 | 0.2 | Ti 74%, Br 26%; stretches Ti–Br |
| 391.2 | A | 0.0002 | 1.76 | 12.3 | 12.3 | 0.75 | 0.2 | Ti 74%, Br 26%; stretches Ti–Br |
| 392.4 | A | 0 | 0.198 | 1.38 | 2.98 | 0.75 | 0.0 | Ti 74%, Br 26%; stretches Ti–Br |
| 393.1 | A | 0.0069 | 0.857 | 6.31 | 5.64 | 0.69 | 0.1 | Ti 74%, Br 26%; stretches Ti–Br |
| 394.1 | A | 0.0306 | 1.30 | 10.5 | 9.48 | 0.59 | 0.1 | Ti 74%, Br 26%; stretches Ti–Br |

The Raman tensors are static ones, which hold for a laser well below the crystal's electronic transitions. On its k-mesh, r²SCAN+rVV10 gives 1.95 eV for both the gap and the smallest direct gap. The r²SCAN run for the field gives a gap of 1.96 eV on its own mesh. The laser's 2.33 eV is above every gap calculated here, so the crystal is likely to absorb the light and scatter it resonantly.

These gaps are only a guide to where absorption starts, since semilocal functionals tend to make gaps too small, a k-mesh can miss the band edges, and excitons are left out. The modes' frequencies and symmetries don't depend on the laser, but the strengths are those of scattering far from resonance, and a spectrum measured with this laser may have different ones.

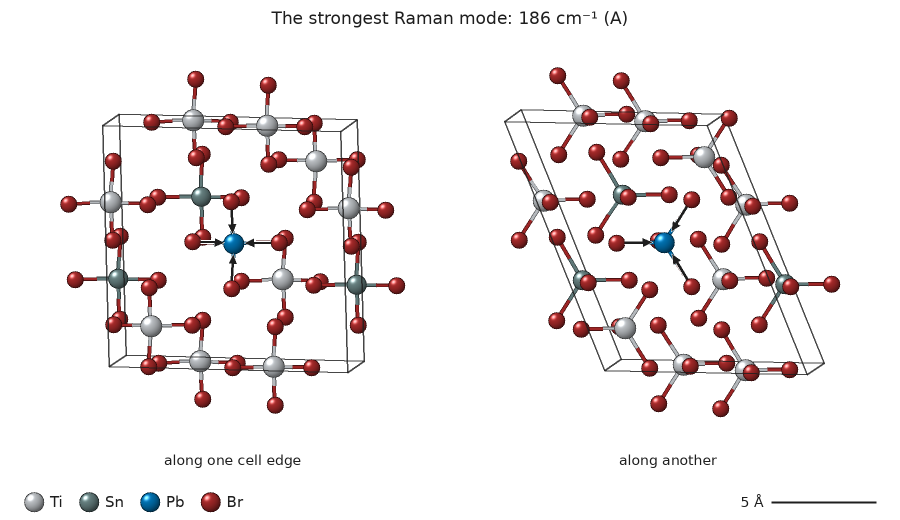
The strongest Raman mode of ordering F1-10 (P1), at 186 cm⁻¹ (A). Its kinetic energy and motion: Br 100%. The arrows give the atoms' displacements, much enlarged and seen along two edges of the cell. Those under 15% of the largest are left out.

With each line a Lorentzian of 6 cm⁻¹, an assumed width, the spectrum's peaks are as follows, in % of the tallest.

| cm⁻¹ | Height |
| --- | --- |
| 42 | 16.6 |
| 51 | 15.0 |
| 86 | 100.0 |
| 186 | 76.5 |
| 212 | 26.7 |
| 221 | 13.9 |
| 231 | 40.1 |
| 270 | 3.3 |
| 387 | 1.0 |

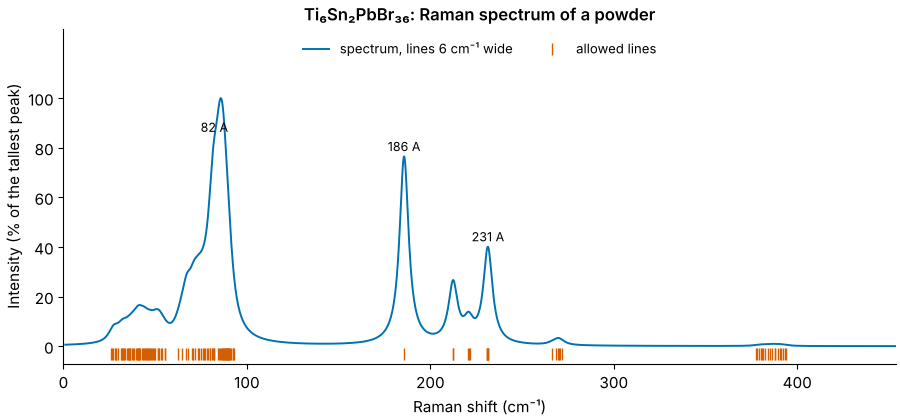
The Stokes Raman spectrum of a powder of ordering F1-10 (P1), for a laser at 532 nm and 300 K, with resonance left out, with an assumed width of 6 cm⁻¹. The ticks mark every real line that symmetry allows.

#### Error bars

The program's estimate of 0.707 Å² is 2% of the largest slope, 39.2 Å². An area goes as a slope's square, so the strongest lines' areas are within about 4%, and weak lines' less well.

The error bars are numerical, and rounded up. They leave out the functional's own error, which is usually the larger, and all effects of temperature.

### Ordering F1-1 (I222)

#### The Raman tensors

A vibration scatters light if it changes the polarisability. The modes are from r²SCAN+rVV10. Third-order perturbation theory in r²SCAN, in our DFT code, gives how a shift of each atom changes the cell's polarisability. It bounds its own error by the change between its k-meshes and by a sum rule.

It returned these slopes of the polarisability in Å², for a shift of each atom along each axis, and 0.602 Å² as its estimate of any one's error. They were then made to sum to zero over the atoms, and averaged over the symmetry.

| Atom | Shift | xx | yy | zz | yz | xz | xy |
| --- | --- | --- | --- | --- | --- | --- | --- |
| Ti1 | x | -0.3779 | 2.6163 | 0.7925 | 2.7510 | 0.6688 | 0.5296 |
| Ti1 | y | 0.6533 | -2.2949 | 1.5319 | -1.6215 | -1.8700 | -0.4617 |
| Ti1 | z | 0.0216 | 2.2111 | 1.6319 | 3.7591 | -0.6522 | 1.5085 |
| Ti2 | x | 0.3779 | -2.6163 | -0.7925 | 2.7510 | 0.6688 | -0.5296 |
| Ti2 | y | -0.6533 | 2.2949 | -1.5319 | -1.6215 | -1.8700 | 0.4617 |
| Ti2 | z | 0.0216 | 2.2111 | 1.6319 | -3.7591 | 0.6522 | 1.5085 |
| Ti3 | x | 0.0000 | 0.0000 | 0.0000 | 0.9585 | 0.0000 | 4.5216 |
| Ti3 | y | -8.1185 | -4.0316 | 1.7411 | 0.0000 | -0.2335 | 0.0000 |
| Ti3 | z | 0.0000 | 0.0000 | 0.0000 | 0.0237 | 0.0000 | 6.0416 |
| Ti4 | x | 0.0000 | 0.0000 | 0.0000 | 0.9585 | 0.0000 | -4.5216 |
| Ti4 | y | 8.1185 | 4.0316 | -1.7411 | 0.0000 | -0.2335 | 0.0000 |
| Ti4 | z | 0.0000 | 0.0000 | 0.0000 | -0.0237 | 0.0000 | 6.0416 |
| Ti5 | x | 0.3779 | -2.6163 | -0.7925 | 2.7510 | -0.6688 | 0.5296 |
| Ti5 | y | 0.6533 | -2.2949 | 1.5319 | 1.6215 | -1.8700 | 0.4617 |
| Ti5 | z | -0.0216 | -2.2111 | -1.6319 | 3.7591 | 0.6522 | 1.5085 |
| Ti6 | x | -0.3779 | 2.6163 | 0.7925 | 2.7510 | -0.6688 | -0.5296 |
| Ti6 | y | -0.6533 | 2.2949 | -1.5319 | 1.6215 | -1.8700 | -0.4617 |
| Ti6 | z | -0.0216 | -2.2111 | -1.6319 | -3.7591 | -0.6522 | 1.5085 |
| Br1 | x | -17.9120 | -5.0550 | -1.8674 | -0.8292 | -1.9716 | -1.9236 |
| Br1 | y | 2.9681 | 11.7399 | 3.7625 | -1.8907 | -0.0689 | -2.4363 |
| Br1 | z | -5.0190 | -3.0696 | -8.6509 | 3.6477 | -2.6484 | -2.7483 |
| Br2 | x | 13.6535 | 3.0510 | 2.0266 | -1.3930 | 2.1386 | 1.9716 |
| Br2 | y | 2.7851 | 10.8772 | 2.9744 | 1.3427 | 0.1796 | 2.8734 |
| Br2 | z | 3.0189 | 2.0248 | 8.5882 | 2.9011 | 2.8292 | -0.3438 |
| Br3 | x | -13.4033 | -5.6487 | -4.1729 | -0.4224 | 3.8231 | 5.0239 |
| Br3 | y | 6.7817 | 12.1257 | 4.3634 | 4.2760 | -0.6029 | -3.9469 |
| Br3 | z | 5.3908 | 6.7643 | 9.3985 | 5.2814 | -3.6373 | -0.0559 |
| Br4 | x | 13.6535 | 3.0510 | 2.0266 | -1.3930 | -2.1386 | -1.9716 |
| Br4 | y | -2.7851 | -10.8772 | -2.9744 | -1.3427 | 0.1796 | 2.8734 |
| Br4 | z | -3.0189 | -2.0248 | -8.5882 | -2.9011 | 2.8292 | -0.3438 |
| Br5 | x | -11.7552 | -2.4689 | -3.4013 | -0.3689 | -3.4602 | 2.1653 |
| Br5 | y | 2.1134 | 10.0989 | 2.2538 | -2.5007 | -0.1677 | -2.1033 |
| Br5 | z | -1.9345 | -2.1059 | -13.0702 | 1.8855 | -2.4681 | -0.8299 |
| Br6 | x | 13.6207 | 5.5012 | 3.1471 | -2.5092 | -2.2746 | -1.7470 |
| Br6 | y | -1.9182 | -14.2772 | -4.7040 | 1.5472 | 0.0599 | 2.8255 |
| Br6 | z | -3.6172 | -2.1161 | -9.1496 | -2.8253 | 3.0573 | -0.5444 |
| Br7 | x | -13.4880 | -2.1310 | -4.4460 | 0.0158 | 5.2232 | -2.6435 |
| Br7 | y | -3.7812 | -10.8029 | -3.1348 | 2.5699 | 1.0270 | -2.2753 |
| Br7 | z | 4.2555 | 2.0899 | 14.0879 | -3.0446 | -4.3586 | -0.1118 |
| Br8 | x | 26.6213 | 14.3606 | 8.7424 | -0.7970 | -6.6707 | 10.0711 |
| Br8 | y | 16.1392 | 24.3624 | 9.2425 | -8.0430 | -1.1996 | 9.1840 |
| Br8 | z | -11.8317 | -16.2368 | -16.6468 | 9.6041 | 6.4008 | -0.3164 |
| Br9 | x | -13.2502 | -5.6428 | -4.0881 | -0.2326 | -3.6218 | -4.8784 |
| Br9 | y | -6.2448 | -11.4815 | -4.2027 | -3.6016 | -0.6055 | -4.5194 |
| Br9 | z | -4.1144 | -5.5442 | -9.1048 | -4.9551 | -3.6169 | 0.0195 |
| Br10 | x | 13.2502 | 5.6428 | 4.0881 | -0.2326 | 3.6218 | -4.8784 |
| Br10 | y | -6.2448 | -11.4815 | -4.2027 | 3.6016 | -0.6055 | 4.5194 |
| Br10 | z | 4.1144 | 5.5442 | 9.1048 | -4.9551 | 3.6169 | 0.0195 |
| Br11 | x | -13.6207 | -5.5012 | -3.1471 | -2.5092 | 2.2746 | -1.7470 |
| Br11 | y | -1.9182 | -14.2772 | -4.7040 | -1.5472 | 0.0599 | -2.8255 |
| Br11 | z | 3.6172 | 2.1161 | 9.1496 | -2.8253 | -3.0573 | -0.5444 |
| Br12 | x | 13.4880 | 2.1310 | 4.4460 | 0.0158 | -5.2232 | -2.6435 |
| Br12 | y | -3.7812 | -10.8029 | -3.1348 | -2.5699 | 1.0270 | 2.2753 |
| Br12 | z | -4.2555 | -2.0899 | -14.0879 | -3.0446 | 4.3586 | -0.1118 |
| Br13 | x | -13.6535 | -3.0510 | -2.0266 | -1.3930 | -2.1386 | 1.9716 |
| Br13 | y | 2.7851 | 10.8772 | 2.9744 | -1.3427 | 0.1796 | -2.8734 |
| Br13 | z | -3.0189 | -2.0248 | -8.5882 | 2.9011 | -2.8292 | -0.3438 |
| Br14 | x | 17.9120 | 5.0550 | 1.8674 | -0.8292 | 1.9716 | -1.9236 |
| Br14 | y | 2.9681 | 11.7399 | 3.7625 | 1.8907 | -0.0689 | 2.4363 |
| Br14 | z | 5.0190 | 3.0696 | 8.6509 | 3.6477 | 2.6484 | -2.7483 |
| Br15 | x | -26.6213 | -14.3606 | -8.7424 | -0.7970 | 6.6707 | 10.0711 |
| Br15 | y | 16.1392 | 24.3624 | 9.2425 | 8.0430 | -1.1996 | -9.1840 |
| Br15 | z | 11.8317 | 16.2368 | 16.6468 | 9.6041 | -6.4008 | -0.3164 |
| Br16 | x | 12.5584 | 3.0804 | 3.0589 | 0.3465 | 3.3500 | 2.0831 |
| Br16 | y | 3.2862 | 11.4076 | 2.3774 | 3.1174 | -0.1103 | 2.1662 |
| Br16 | z | 3.2626 | 2.6547 | 12.5397 | 3.1465 | 2.5790 | -0.5716 |
| Br17 | x | -12.5584 | -3.0804 | -3.0589 | 0.3465 | -3.3500 | 2.0831 |
| Br17 | y | 3.2862 | 11.4076 | 2.3774 | -3.1174 | -0.1103 | -2.1662 |
| Br17 | z | -3.2626 | -2.6547 | -12.5397 | 3.1465 | -2.5790 | -0.5716 |
| Br18 | x | 11.7552 | 2.4689 | 3.4013 | -0.3689 | 3.4602 | 2.1653 |
| Br18 | y | 2.1134 | 10.0989 | 2.2538 | 2.5007 | -0.1677 | 2.1033 |
| Br18 | z | 1.9345 | 2.1059 | 13.0702 | 1.8855 | 2.4681 | -0.8299 |
| Br19 | x | -12.5584 | -3.0804 | -3.0589 | 0.3465 | 3.3500 | -2.0831 |
| Br19 | y | -3.2862 | -11.4076 | -2.3774 | 3.1174 | -0.1103 | -2.1662 |
| Br19 | z | 3.2626 | 2.6547 | 12.5397 | -3.1465 | -2.5790 | -0.5716 |
| Br20 | x | 13.4033 | 5.6487 | 4.1729 | -0.4224 | -3.8231 | 5.0239 |
| Br20 | y | 6.7817 | 12.1257 | 4.3634 | -4.2760 | -0.6029 | 3.9469 |
| Br20 | z | -5.3908 | -6.7643 | -9.3985 | 5.2814 | 3.6373 | -0.0559 |
| Br21 | x | -26.6213 | -14.3606 | -8.7424 | -0.7970 | -6.6707 | -10.0711 |
| Br21 | y | -16.1392 | -24.3624 | -9.2425 | -8.0430 | -1.1996 | -9.1840 |
| Br21 | z | -11.8317 | -16.2368 | -16.6468 | -9.6041 | -6.4008 | -0.3164 |
| Br22 | x | 13.4033 | 5.6487 | 4.1729 | -0.4224 | 3.8231 | -5.0239 |
| Br22 | y | -6.7817 | -12.1257 | -4.3634 | 4.2760 | -0.6029 | 3.9469 |
| Br22 | z | 5.3908 | 6.7643 | 9.3985 | -5.2814 | 3.6373 | -0.0559 |
| Br23 | x | -13.6535 | -3.0510 | -2.0266 | -1.3930 | 2.1386 | -1.9716 |
| Br23 | y | -2.7851 | -10.8772 | -2.9744 | 1.3427 | 0.1796 | -2.8734 |
| Br23 | z | 3.0189 | 2.0248 | 8.5882 | -2.9011 | -2.8292 | -0.3438 |
| Br24 | x | 11.7552 | 2.4689 | 3.4013 | -0.3689 | -3.4602 | -2.1653 |
| Br24 | y | -2.1134 | -10.0989 | -2.2538 | -2.5007 | -0.1677 | 2.1033 |
| Br24 | z | -1.9345 | -2.1059 | -13.0702 | -1.8855 | 2.4681 | -0.8299 |
| Br25 | x | -13.6207 | -5.5012 | -3.1471 | -2.5092 | -2.2746 | 1.7470 |
| Br25 | y | 1.9182 | 14.2772 | 4.7040 | 1.5472 | 0.0599 | -2.8255 |
| Br25 | z | -3.6172 | -2.1161 | -9.1496 | 2.8253 | -3.0573 | -0.5444 |
| Br26 | x | 13.6207 | 5.5012 | 3.1471 | -2.5092 | 2.2746 | 1.7470 |
| Br26 | y | 1.9182 | 14.2772 | 4.7040 | -1.5472 | 0.0599 | 2.8255 |
| Br26 | z | 3.6172 | 2.1161 | 9.1496 | 2.8253 | 3.0573 | -0.5444 |
| Br27 | x | -13.2502 | -5.6428 | -4.0881 | -0.2326 | 3.6218 | 4.8784 |
| Br27 | y | 6.2448 | 11.4815 | 4.2027 | 3.6016 | -0.6055 | -4.5194 |
| Br27 | z | 4.1144 | 5.5442 | 9.1048 | 4.9551 | -3.6169 | 0.0195 |
| Br28 | x | 17.9120 | 5.0550 | 1.8674 | -0.8292 | -1.9716 | 1.9236 |
| Br28 | y | -2.9681 | -11.7399 | -3.7625 | -1.8907 | -0.0689 | 2.4363 |
| Br28 | z | -5.0190 | -3.0696 | -8.6509 | -3.6477 | 2.6484 | -2.7483 |
| Br29 | x | -13.4880 | -2.1310 | -4.4460 | 0.0158 | -5.2232 | 2.6435 |
| Br29 | y | 3.7812 | 10.8029 | 3.1348 | -2.5699 | 1.0270 | -2.2753 |
| Br29 | z | -4.2555 | -2.0899 | -14.0879 | 3.0446 | -4.3586 | -0.1118 |
| Br30 | x | 13.4880 | 2.1310 | 4.4460 | 0.0158 | 5.2232 | 2.6435 |
| Br30 | y | 3.7812 | 10.8029 | 3.1348 | 2.5699 | 1.0270 | 2.2753 |
| Br30 | z | 4.2555 | 2.0899 | 14.0879 | 3.0446 | 4.3586 | -0.1118 |
| Br31 | x | -11.7552 | -2.4689 | -3.4013 | -0.3689 | 3.4602 | -2.1653 |
| Br31 | y | -2.1134 | -10.0989 | -2.2538 | 2.5007 | -0.1677 | -2.1033 |
| Br31 | z | 1.9345 | 2.1059 | 13.0702 | -1.8855 | -2.4681 | -0.8299 |
| Br32 | x | 13.2502 | 5.6428 | 4.0881 | -0.2326 | -3.6218 | 4.8784 |
| Br32 | y | 6.2448 | 11.4815 | 4.2027 | -3.6016 | -0.6055 | 4.5194 |
| Br32 | z | -4.1144 | -5.5442 | -9.1048 | 4.9551 | 3.6169 | 0.0195 |
| Br33 | x | -13.4033 | -5.6487 | -4.1729 | -0.4224 | -3.8231 | -5.0239 |
| Br33 | y | -6.7817 | -12.1257 | -4.3634 | -4.2760 | -0.6029 | -3.9469 |
| Br33 | z | -5.3908 | -6.7643 | -9.3985 | -5.2814 | -3.6373 | -0.0559 |
| Br34 | x | 26.6213 | 14.3606 | 8.7424 | -0.7970 | 6.6707 | -10.0711 |
| Br34 | y | -16.1392 | -24.3624 | -9.2425 | 8.0430 | -1.1996 | 9.1840 |
| Br34 | z | 11.8317 | 16.2368 | 16.6468 | -9.6041 | 6.4008 | -0.3164 |
| Br35 | x | -17.9120 | -5.0550 | -1.8674 | -0.8292 | 1.9716 | 1.9236 |
| Br35 | y | -2.9681 | -11.7399 | -3.7625 | 1.8907 | -0.0689 | -2.4363 |
| Br35 | z | 5.0190 | 3.0696 | 8.6509 | -3.6477 | -2.6484 | -2.7483 |
| Br36 | x | 12.5584 | 3.0804 | 3.0589 | 0.3465 | -3.3500 | -2.0831 |
| Br36 | y | -3.2862 | -11.4076 | -2.3774 | -3.1174 | -0.1103 | 2.1662 |
| Br36 | z | -3.2626 | -2.6547 | -12.5397 | -3.1465 | 2.5790 | -0.5716 |
| Sn1 | x | 0.0000 | 0.0000 | 0.0000 | 3.2459 | 0.0014 | 0.0000 |
| Sn1 | y | 0.0000 | 0.0000 | 0.0000 | 0.9231 | 3.8222 | 0.0000 |
| Sn1 | z | 2.5261 | 1.9959 | 0.8289 | 0.0000 | 0.0000 | 0.5767 |
| Sn2 | x | 0.0000 | 0.0000 | 0.0000 | 3.2459 | -0.0014 | 0.0000 |
| Sn2 | y | 0.0000 | 0.0000 | 0.0000 | -0.9231 | 3.8222 | 0.0000 |
| Sn2 | z | -2.5261 | -1.9959 | -0.8289 | 0.0000 | 0.0000 | 0.5767 |
| Pb1 | x | 0.0000 | 0.0000 | 0.0000 | 5.3467 | 0.0000 | 0.0000 |
| Pb1 | y | 0.0000 | 0.0000 | 0.0000 | 0.0000 | 6.2568 | 0.0000 |
| Pb1 | z | 0.0000 | 0.0000 | 0.0000 | 0.0000 | 0.0000 | 2.7404 |

Summing over the atoms with a mode's eigenvector, over the roots of the masses, gives its Raman tensor, in Å²/√amu. A degenerate mode has one for each partner.

| cm⁻¹ | Symmetry | xx | yy | zz | yz | xz | xy |
| --- | --- | --- | --- | --- | --- | --- | --- |
| 25.4 | B1 | 0.000 | 0.000 | 0.000 | 0.000 | 0.000 | 0.205 |
| 26.3 | B3 | 0.000 | 0.000 | 0.000 | 0.056 | 0.000 | 0.000 |
| 26.4 | B2 | 0.000 | 0.000 | 0.000 | 0.000 | -0.047 | 0.000 |
| 27.3 | A | -0.036 | 0.138 | -0.006 | 0.000 | 0.000 | 0.000 |
| 29.1 | B2 | 0.000 | 0.000 | 0.000 | 0.000 | -0.044 | 0.000 |
| 29.1 | B1 | 0.000 | 0.000 | 0.000 | 0.000 | 0.000 | 0.263 |
| 29.5 | B3 | 0.000 | 0.000 | 0.000 | 0.090 | 0.000 | 0.000 |
| 30.8 | B3 | 0.000 | 0.000 | 0.000 | 0.017 | 0.000 | 0.000 |
| 32.4 | B3 | 0.000 | 0.000 | 0.000 | -0.319 | 0.000 | 0.000 |
| 32.5 | B2 | 0.000 | 0.000 | 0.000 | 0.000 | -0.054 | 0.000 |
| 33.7 | B3 | 0.000 | 0.000 | 0.000 | -0.381 | 0.000 | 0.000 |
| 34.3 | A | -0.029 | 0.129 | -0.119 | 0.000 | 0.000 | 0.000 |
| 34.3 | B1 | 0.000 | 0.000 | 0.000 | 0.000 | 0.000 | -0.094 |
| 35.2 | B1 | 0.000 | 0.000 | 0.000 | 0.000 | 0.000 | -0.077 |
| 35.5 | B3 | 0.000 | 0.000 | 0.000 | -0.186 | 0.000 | 0.000 |
| 35.6 | B2 | 0.000 | 0.000 | 0.000 | 0.000 | -0.027 | 0.000 |
| 35.8 | A | 0.265 | 0.072 | -0.118 | 0.000 | 0.000 | 0.000 |
| 36.4 | B2 | 0.000 | 0.000 | 0.000 | 0.000 | -0.035 | 0.000 |
| 36.6 | B1 | 0.000 | 0.000 | 0.000 | 0.000 | 0.000 | 0.226 |
| 37.8 | B3 | 0.000 | 0.000 | 0.000 | 0.155 | 0.000 | 0.000 |
| 38.4 | A | -0.013 | 0.063 | -0.282 | 0.000 | 0.000 | 0.000 |
| 38.5 | B2 | 0.000 | 0.000 | 0.000 | 0.000 | 0.097 | 0.000 |
| 39.8 | B3 | 0.000 | 0.000 | 0.000 | -0.047 | 0.000 | 0.000 |
| 39.9 | B2 | 0.000 | 0.000 | 0.000 | 0.000 | -0.059 | 0.000 |
| 40.2 | A | -0.500 | 0.288 | 0.285 | 0.000 | 0.000 | 0.000 |
| 40.3 | B1 | 0.000 | 0.000 | 0.000 | 0.000 | 0.000 | -0.588 |
| 40.9 | B1 | 0.000 | 0.000 | 0.000 | 0.000 | 0.000 | 0.173 |
| 42.6 | B2 | 0.000 | 0.000 | 0.000 | 0.000 | -0.265 | 0.000 |
| 42.6 | B1 | 0.000 | 0.000 | 0.000 | 0.000 | 0.000 | -0.099 |
| 43.0 | A | 0.244 | -0.294 | -0.120 | 0.000 | 0.000 | 0.000 |
| 43.3 | B3 | 0.000 | 0.000 | 0.000 | 0.018 | 0.000 | 0.000 |
| 44.8 | B3 | 0.000 | 0.000 | 0.000 | -0.394 | 0.000 | 0.000 |
| 45.7 | A | -0.100 | -0.075 | -0.062 | 0.000 | 0.000 | 0.000 |
| 45.7 | B1 | 0.000 | 0.000 | 0.000 | 0.000 | 0.000 | 0.140 |
| 46.0 | B2 | 0.000 | 0.000 | 0.000 | 0.000 | -0.153 | 0.000 |
| 46.2 | B2 | 0.000 | 0.000 | 0.000 | 0.000 | 0.092 | 0.000 |
| 46.5 | B3 | 0.000 | 0.000 | 0.000 | 0.241 | 0.000 | 0.000 |
| 47.1 | B1 | 0.000 | 0.000 | 0.000 | 0.000 | 0.000 | 0.272 |
| 48.4 | B3 | 0.000 | 0.000 | 0.000 | -0.080 | 0.000 | 0.000 |
| 48.7 | B2 | 0.000 | 0.000 | 0.000 | 0.000 | -0.082 | 0.000 |
| 49.3 | A | 0.758 | 0.653 | -0.431 | 0.000 | 0.000 | 0.000 |
| 49.4 | B3 | 0.000 | 0.000 | 0.000 | 0.163 | 0.000 | 0.000 |
| 50.7 | B1 | 0.000 | 0.000 | 0.000 | 0.000 | 0.000 | -0.249 |
| 50.7 | A | -0.194 | -0.132 | 0.090 | 0.000 | 0.000 | 0.000 |
| 51.3 | B1 | 0.000 | 0.000 | 0.000 | 0.000 | 0.000 | -0.530 |
| 51.6 | A | 0.040 | -0.110 | 0.094 | 0.000 | 0.000 | 0.000 |
| 52.1 | B1 | 0.000 | 0.000 | 0.000 | 0.000 | 0.000 | -0.423 |
| 52.4 | B3 | 0.000 | 0.000 | 0.000 | 0.355 | 0.000 | 0.000 |
| 53.3 | B2 | 0.000 | 0.000 | 0.000 | 0.000 | 0.136 | 0.000 |
| 54.4 | B3 | 0.000 | 0.000 | 0.000 | -0.442 | 0.000 | 0.000 |
| 56.2 | B2 | 0.000 | 0.000 | 0.000 | 0.000 | 0.290 | 0.000 |
| 59.2 | A | -0.410 | -0.256 | 0.515 | 0.000 | 0.000 | 0.000 |
| 61.5 | B1 | 0.000 | 0.000 | 0.000 | 0.000 | 0.000 | -1.074 |
| 65.7 | A | -0.898 | 1.001 | 0.010 | 0.000 | 0.000 | 0.000 |
| 70.0 | B1 | 0.000 | 0.000 | 0.000 | 0.000 | 0.000 | -1.144 |
| 71.1 | B2 | 0.000 | 0.000 | 0.000 | 0.000 | -1.280 | 0.000 |
| 71.4 | B3 | 0.000 | 0.000 | 0.000 | -1.470 | 0.000 | 0.000 |
| 71.6 | B1 | 0.000 | 0.000 | 0.000 | 0.000 | 0.000 | 1.829 |
| 72.2 | A | -0.184 | 1.070 | -0.429 | 0.000 | 0.000 | 0.000 |
| 73.9 | B2 | 0.000 | 0.000 | 0.000 | 0.000 | -0.231 | 0.000 |
| 74.3 | B3 | 0.000 | 0.000 | 0.000 | -0.938 | 0.000 | 0.000 |
| 77.0 | B2 | 0.000 | 0.000 | 0.000 | 0.000 | 0.537 | 0.000 |
| 77.0 | B3 | 0.000 | 0.000 | 0.000 | -0.819 | 0.000 | 0.000 |
| 77.1 | A | -0.594 | -0.496 | 0.665 | 0.000 | 0.000 | 0.000 |
| 78.0 | B2 | 0.000 | 0.000 | 0.000 | 0.000 | -0.089 | 0.000 |
| 79.3 | A | 0.484 | -0.135 | -0.144 | 0.000 | 0.000 | 0.000 |
| 79.6 | B1 | 0.000 | 0.000 | 0.000 | 0.000 | 0.000 | 0.253 |
| 80.3 | A | 0.112 | -0.426 | -0.015 | 0.000 | 0.000 | 0.000 |
| 80.3 | B1 | 0.000 | 0.000 | 0.000 | 0.000 | 0.000 | 0.098 |
| 82.7 | A | 2.042 | -4.086 | 2.225 | 0.000 | 0.000 | 0.000 |
| 82.9 | B2 | 0.000 | 0.000 | 0.000 | 0.000 | -0.132 | 0.000 |
| 84.4 | B3 | 0.000 | 0.000 | 0.000 | 1.253 | 0.000 | 0.000 |
| 84.5 | B1 | 0.000 | 0.000 | 0.000 | 0.000 | 0.000 | -0.582 |
| 84.6 | B2 | 0.000 | 0.000 | 0.000 | 0.000 | -1.568 | 0.000 |
| 85.5 | B2 | 0.000 | 0.000 | 0.000 | 0.000 | -0.133 | 0.000 |
| 85.7 | B3 | 0.000 | 0.000 | 0.000 | -0.139 | 0.000 | 0.000 |
| 85.8 | A | 3.955 | -0.746 | -1.901 | 0.000 | 0.000 | 0.000 |
| 87.0 | A | -0.189 | -0.211 | 0.168 | 0.000 | 0.000 | 0.000 |
| 87.5 | A | 3.091 | 0.038 | -2.821 | 0.000 | 0.000 | 0.000 |
| 88.0 | B1 | 0.000 | 0.000 | 0.000 | 0.000 | 0.000 | -0.264 |
| 88.2 | B2 | 0.000 | 0.000 | 0.000 | 0.000 | 1.407 | 0.000 |
| 88.2 | B3 | 0.000 | 0.000 | 0.000 | -0.116 | 0.000 | 0.000 |
| 88.3 | B1 | 0.000 | 0.000 | 0.000 | 0.000 | 0.000 | -0.118 |
| 88.4 | B2 | 0.000 | 0.000 | 0.000 | 0.000 | -0.210 | 0.000 |
| 88.4 | B1 | 0.000 | 0.000 | 0.000 | 0.000 | 0.000 | 1.829 |
| 89.1 | A | 0.158 | 0.079 | -0.006 | 0.000 | 0.000 | 0.000 |
| 89.2 | B3 | 0.000 | 0.000 | 0.000 | 1.301 | 0.000 | 0.000 |
| 89.3 | B3 | 0.000 | 0.000 | 0.000 | 1.268 | 0.000 | 0.000 |
| 90.1 | B3 | 0.000 | 0.000 | 0.000 | -0.673 | 0.000 | 0.000 |
| 90.3 | B2 | 0.000 | 0.000 | 0.000 | 0.000 | -0.088 | 0.000 |
| 90.3 | B1 | 0.000 | 0.000 | 0.000 | 0.000 | 0.000 | -0.024 |
| 90.4 | A | -0.229 | 0.005 | 0.095 | 0.000 | 0.000 | 0.000 |
| 91.3 | B3 | 0.000 | 0.000 | 0.000 | -0.090 | 0.000 | 0.000 |
| 91.6 | B2 | 0.000 | 0.000 | 0.000 | 0.000 | -0.070 | 0.000 |
| 92.0 | B1 | 0.000 | 0.000 | 0.000 | 0.000 | 0.000 | 0.041 |
| 92.6 | A | 0.099 | 0.076 | 0.056 | 0.000 | 0.000 | 0.000 |
| 186.2 | A | 7.154 | 7.147 | 4.489 | 0.000 | 0.000 | 0.000 |
| 212.4 | A | 4.513 | 4.299 | 3.209 | 0.000 | 0.000 | 0.000 |
| 212.6 | B1 | 0.000 | 0.000 | 0.000 | 0.000 | 0.000 | -0.062 |
| 219.7 | B1 | 0.000 | 0.000 | 0.000 | 0.000 | 0.000 | -2.299 |
| 221.7 | B2 | 0.000 | 0.000 | 0.000 | 0.000 | -1.700 | 0.000 |
| 222.0 | B3 | 0.000 | 0.000 | 0.000 | 2.130 | 0.000 | 0.000 |
| 230.8 | B2 | 0.000 | 0.000 | 0.000 | 0.000 | 0.404 | 0.000 |
| 230.9 | A | 0.602 | 0.346 | 0.230 | 0.000 | 0.000 | 0.000 |
| 231.0 | B1 | 0.000 | 0.000 | 0.000 | 0.000 | 0.000 | 0.045 |
| 231.3 | B2 | 0.000 | 0.000 | 0.000 | 0.000 | 0.156 | 0.000 |
| 231.3 | B3 | 0.000 | 0.000 | 0.000 | -0.251 | 0.000 | 0.000 |
| 231.3 | A | 6.337 | 5.453 | 5.418 | 0.000 | 0.000 | 0.000 |
| 266.3 | B1 | 0.000 | 0.000 | 0.000 | 0.000 | 0.000 | -1.190 |
| 269.8 | B3 | 0.000 | 0.000 | 0.000 | -0.500 | 0.000 | 0.000 |
| 270.0 | B2 | 0.000 | 0.000 | 0.000 | 0.000 | -0.212 | 0.000 |
| 270.3 | B2 | 0.000 | 0.000 | 0.000 | 0.000 | -1.326 | 0.000 |
| 270.5 | A | 0.292 | 0.299 | 0.119 | 0.000 | 0.000 | 0.000 |
| 271.1 | B3 | 0.000 | 0.000 | 0.000 | 1.462 | 0.000 | 0.000 |
| 376.7 | B1 | 0.000 | 0.000 | 0.000 | 0.000 | 0.000 | -0.404 |
| 377.6 | B3 | 0.000 | 0.000 | 0.000 | -0.910 | 0.000 | 0.000 |
| 380.5 | B1 | 0.000 | 0.000 | 0.000 | 0.000 | 0.000 | 1.007 |
| 380.6 | A | 0.811 | -0.811 | -0.272 | 0.000 | 0.000 | 0.000 |
| 380.9 | B3 | 0.000 | 0.000 | 0.000 | 0.375 | 0.000 | 0.000 |
| 380.9 | B2 | 0.000 | 0.000 | 0.000 | 0.000 | -0.163 | 0.000 |
| 381.2 | B2 | 0.000 | 0.000 | 0.000 | 0.000 | -1.422 | 0.000 |
| 386.0 | B3 | 0.000 | 0.000 | 0.000 | -0.613 | 0.000 | 0.000 |
| 386.4 | B1 | 0.000 | 0.000 | 0.000 | 0.000 | 0.000 | 0.526 |
| 386.8 | A | 1.251 | 0.858 | 0.405 | 0.000 | 0.000 | 0.000 |
| 387.9 | B3 | 0.000 | 0.000 | 0.000 | -0.891 | 0.000 | 0.000 |
| 388.0 | B2 | 0.000 | 0.000 | 0.000 | 0.000 | -0.503 | 0.000 |
| 388.9 | B3 | 0.000 | 0.000 | 0.000 | 0.078 | 0.000 | 0.000 |
| 389.1 | B2 | 0.000 | 0.000 | 0.000 | 0.000 | 0.192 | 0.000 |
| 390.6 | A | -0.928 | -1.134 | 0.864 | 0.000 | 0.000 | 0.000 |
| 391.1 | B1 | 0.000 | 0.000 | 0.000 | 0.000 | 0.000 | 0.852 |
| 393.0 | B1 | 0.000 | 0.000 | 0.000 | 0.000 | 0.000 | -0.333 |
| 393.1 | A | 0.726 | 0.014 | -0.392 | 0.000 | 0.000 | 0.000 |

#### The lines of a powder

A powder sees only a tensor's mean a and its anisotropy γ, summed in squares over any partners. The activity, here for each primitive cell, is 45a² + 7γ², and the depolarisation ratio is 3γ²/(45a² + 4γ²), which is 0.75 unless the mode keeps the whole symmetry. For the strongest line, at 186 cm⁻¹ (A), a² = 39.2326 and γ² = 7.0835 Å⁴/amu, so 45a² + 7γ² = 1815.05. A line's area is the activity times (ν₀ − ν)⁴ (n + 1)/ν, where ν₀ is the laser's 18,797 cm⁻¹ and n is the mode's occupation, here 0.693 at 300 K. These modes include polar ones. Light that is sent straight back makes a wave along its own path, whose field mixes those modes and moves some of their scattering to other frequencies. So the waves were found for 300 directions, and each one's scattering was shared among the modes that it is made of, with a weight of 1/(1 + (Δ/15 cm⁻¹)⁴) for its distance Δ from each. That usually lowers a polar line's activity, and mixing can raise it. The depolarisation ratios are those of the plain tensors. For this line the activity that is seen becomes 1815.05. As the share of the light that is sent straight back, this line's is 748 × 10⁻⁹ per cm and steradian.

| cm⁻¹ | Symmetry | a² | γ² | Activity (Å⁴/amu) | Activity seen | Depolarisation | Area (strongest = 100) | Kinetic energy and motion |
| --- | --- | --- | --- | --- | --- | --- | --- | --- |
| 25.4 | B1 | 0 | 0.126 | 0.880 | 0.847 | 0.75 | 1.8 | Br 63%, Pb 30% |
| 26.3 | B3 | 0 | 0.0093 | 0.0652 | 0.0653 | 0.75 | 0.1 | Br 83% |
| 26.4 | B2 | 0 | 0.0066 | 0.0463 | 0.0431 | 0.75 | 0.1 | Br 80% |
| 27.3 | A | 0.0010 | 0.0259 | 0.226 | 0.226 | 0.52 | 0.4 | Br 77%, Sn 20% |
| 29.1 | B2 | 0 | 0.0059 | 0.0412 | 0.246 | 0.75 | 0.4 | Br 82% |
| 29.1 | B1 | 0 | 0.208 | 1.45 | 1.22 | 0.75 | 2.0 | Br 86% |
| 29.5 | B3 | 0 | 0.0245 | 0.172 | 0.162 | 0.75 | 0.3 | Br 76% |
| 30.8 | B3 | 0 | 0.0008 | 0.0058 | 0.0072 | 0.75 | 0.0 | Br 87% |
| 32.4 | B3 | 0 | 0.306 | 2.14 | 2.14 | 0.75 | 2.9 | Br 80% |
| 32.5 | B2 | 0 | 0.0089 | 0.0622 | 0.0642 | 0.75 | 0.1 | Br 80% |
| 33.7 | B3 | 0 | 0.434 | 3.04 | 3.06 | 0.75 | 3.8 | Br 89% |
| 34.3 | A | 0 | 0.0474 | 0.334 | 0.334 | 0.74 | 0.4 | Br 86% |
| 34.3 | B1 | 0 | 0.0267 | 0.187 | 0.186 | 0.75 | 0.2 | Br 87% |
| 35.2 | B1 | 0 | 0.0180 | 0.126 | 0.125 | 0.75 | 0.1 | Br 87% |
| 35.5 | B3 | 0 | 0.104 | 0.728 | 0.747 | 0.75 | 0.8 | Br 86% |
| 35.6 | B2 | 0 | 0.0023 | 0.0158 | 0.0171 | 0.75 | 0.0 | Br 87% |
| 35.8 | A | 0.0053 | 0.110 | 1.01 | 1.01 | 0.49 | 1.1 | Br 89% |
| 36.4 | B2 | 0 | 0.0038 | 0.0264 | 0.116 | 0.75 | 0.1 | Br 74% |
| 36.6 | B1 | 0 | 0.153 | 1.07 | 1.04 | 0.75 | 1.1 | Br 88% |
| 37.8 | B3 | 0 | 0.0721 | 0.505 | 0.501 | 0.75 | 0.5 | Br 88% |
| 38.4 | A | 0.0060 | 0.0985 | 0.958 | 0.958 | 0.45 | 0.9 | Br 90% |
| 38.5 | B2 | 0 | 0.0282 | 0.197 | 0.197 | 0.75 | 0.2 | Br 88% |
| 39.8 | B3 | 0 | 0.0067 | 0.0472 | 0.0475 | 0.75 | 0.0 | Br 97% |
| 39.9 | B2 | 0 | 0.0104 | 0.0725 | 0.0725 | 0.75 | 0.1 | Br 93% |
| 40.2 | A | 0.0006 | 0.619 | 4.36 | 4.36 | 0.74 | 3.9 | Br 97% |
| 40.3 | B1 | 0 | 1.04 | 7.25 | 7.15 | 0.75 | 6.3 | Br 95% |
| 40.9 | B1 | 0 | 0.0894 | 0.626 | 0.629 | 0.75 | 0.5 | Br 96% |
| 42.6 | B2 | 0 | 0.210 | 1.47 | 1.47 | 0.75 | 1.2 | Br 81% |
| 42.6 | B1 | 0 | 0.0296 | 0.207 | 0.191 | 0.75 | 0.2 | Br 92% |
| 43.0 | A | 0.0032 | 0.226 | 1.73 | 1.73 | 0.65 | 1.3 | Br 91% |
| 43.3 | B3 | 0 | 0.0010 | 0.0070 | 0.0055 | 0.75 | 0.0 | Br 84% |
| 44.8 | B3 | 0 | 0.467 | 3.27 | 3.29 | 0.75 | 2.4 | Br 83% |
| 45.7 | A | 0.0062 | 0.0011 | 0.288 | 0.288 | 0.01 | 0.2 | Br 91% |
| 45.7 | B1 | 0 | 0.0587 | 0.411 | 0.387 | 0.75 | 0.3 | Br 90% |
| 46.0 | B2 | 0 | 0.0706 | 0.494 | 0.489 | 0.75 | 0.3 | Br 98% |
| 46.2 | B2 | 0 | 0.0252 | 0.176 | 0.163 | 0.75 | 0.1 | Br 100% |
| 46.5 | B3 | 0 | 0.175 | 1.22 | 1.18 | 0.75 | 0.8 | Br 92% |
| 47.1 | B1 | 0 | 0.222 | 1.55 | 1.46 | 0.75 | 1.0 | Br 92% |
| 48.4 | B3 | 0 | 0.0193 | 0.135 | 0.135 | 0.75 | 0.1 | Br 97% |
| 48.7 | B2 | 0 | 0.0202 | 0.142 | 0.141 | 0.75 | 0.1 | Br 98% |
| 49.3 | A | 0.107 | 1.30 | 13.9 | 13.9 | 0.39 | 8.3 | Br 98% |
| 49.4 | B3 | 0 | 0.0796 | 0.557 | 0.571 | 0.75 | 0.3 | Br 100% |
| 50.7 | B1 | 0 | 0.185 | 1.30 | 1.19 | 0.75 | 0.7 | Br 91% |
| 50.7 | A | 0.0062 | 0.0670 | 0.747 | 0.747 | 0.37 | 0.4 | Br 97% |
| 51.3 | B1 | 0 | 0.841 | 5.89 | 5.85 | 0.75 | 3.3 | Br 96% |
| 51.6 | A | 0.0001 | 0.0334 | 0.237 | 0.237 | 0.73 | 0.1 | Br 90% |
| 52.1 | B1 | 0 | 0.537 | 3.76 | 3.76 | 0.75 | 2.0 | Br 97% |
| 52.4 | B3 | 0 | 0.379 | 2.65 | 2.61 | 0.75 | 1.4 | Br 84% |
| 53.3 | B2 | 0 | 0.0557 | 0.390 | 0.372 | 0.75 | 0.2 | Br 84% |
| 54.4 | B3 | 0 | 0.587 | 4.11 | 4.12 | 0.75 | 2.1 | Br 99% |
| 56.2 | B2 | 0 | 0.253 | 1.77 | 1.72 | 0.75 | 0.8 | Br 97% |
| 59.2 | A | 0.0025 | 0.737 | 5.27 | 5.27 | 0.72 | 2.2 | Br 96% |
| 61.5 | B1 | 0 | 3.46 | 24.2 | 23.0 | 0.75 | 9.1 | Br 95% |
| 65.7 | A | 0.0014 | 2.71 | 19.0 | 19.0 | 0.75 | 6.7 | Br 99% |
| 70.0 | B1 | 0 | 3.93 | 27.5 | 23.8 | 0.75 | 7.4 | Br 96% |
| 71.1 | B2 | 0 | 4.91 | 34.4 | 40.6 | 0.75 | 12.3 | Br 88% |
| 71.4 | B3 | 0 | 6.49 | 45.4 | 50.6 | 0.75 | 15.2 | Br 91% |
| 71.6 | B1 | 0 | 10.0 | 70.3 | 62.8 | 0.75 | 18.7 | Br 90% |
| 72.2 | A | 0.0232 | 1.94 | 14.6 | 14.6 | 0.66 | 4.3 | Br 100% |
| 73.9 | B2 | 0 | 0.161 | 1.12 | 1.40 | 0.75 | 0.4 | Br 98% |
| 74.3 | B3 | 0 | 2.64 | 18.5 | 17.8 | 0.75 | 4.9 | Br 96% |
| 77.0 | B2 | 0 | 0.865 | 6.05 | 8.15 | 0.75 | 2.1 | Br 96% |
| 77.0 | B3 | 0 | 2.01 | 14.1 | 12.4 | 0.75 | 3.2 | Br 98% |
| 77.1 | A | 0.0200 | 1.47 | 11.2 | 11.2 | 0.65 | 2.9 | Br 100% |
| 78.0 | B2 | 0 | 0.0238 | 0.166 | 0.183 | 0.75 | 0.0 | Br 99% |
| 79.3 | A | 0.0047 | 0.389 | 2.93 | 2.93 | 0.66 | 0.7 | Br 99% |
| 79.6 | B1 | 0 | 0.191 | 1.34 | 1.58 | 0.75 | 0.4 | Br 99% |
| 80.3 | A | 0.0120 | 0.237 | 2.20 | 2.20 | 0.48 | 0.5 | Br 99% |
| 80.3 | B1 | 0 | 0.0290 | 0.203 | 0.231 | 0.75 | 0.1 | Br 99% |
| 82.7 | A | 0.0036 | 38.7 | 271 | 271 | 0.75 | 62.0 | Br 100% |
| 82.9 | B2 | 0 | 0.0522 | 0.366 | 0.318 | 0.75 | 0.1 | Br 98% |
| 84.4 | B3 | 0 | 4.71 | 32.9 | 32.1 | 0.75 | 7.1 | Br 83% |
| 84.5 | B1 | 0 | 1.02 | 7.12 | 22.4 | 0.75 | 4.9 | Br 86% |
| 84.6 | B2 | 0 | 7.38 | 51.6 | 42.2 | 0.75 | 9.3 | Br 84% |
| 85.5 | B2 | 0 | 0.0535 | 0.374 | 5.20 | 0.75 | 1.1 | Br 87% |
| 85.7 | B3 | 0 | 0.0582 | 0.407 | 0.525 | 0.75 | 0.1 | Br 83% |
| 85.8 | A | 0.190 | 28.9 | 211 | 211 | 0.70 | 45.1 | Br 96% |
| 87.0 | A | 0.0060 | 0.136 | 1.22 | 1.22 | 0.50 | 0.3 | Br 87% |
| 87.5 | A | 0.0106 | 26.2 | 184 | 184 | 0.75 | 38.0 | Br 92% |
| 88.0 | B1 | 0 | 0.210 | 1.47 | 1.61 | 0.75 | 0.3 | Br 88% |
| 88.2 | B2 | 0 | 5.94 | 41.6 | 28.0 | 0.75 | 5.7 | Br 86% |
| 88.2 | B3 | 0 | 0.0403 | 0.282 | 0.724 | 0.75 | 0.1 | Br 88% |
| 88.3 | B1 | 0 | 0.0418 | 0.293 | 10.8 | 0.75 | 2.2 | Br 87% |
| 88.4 | B2 | 0 | 0.132 | 0.925 | 15.2 | 0.75 | 3.1 | Br 88% |
| 88.4 | B1 | 0 | 10.0 | 70.2 | 50.2 | 0.75 | 10.2 | Br 86% |
| 89.1 | A | 0.0059 | 0.0200 | 0.405 | 0.405 | 0.17 | 0.1 | Br 87% |
| 89.2 | B3 | 0 | 5.08 | 35.6 | 47.9 | 0.75 | 9.5 | Br 88% |
| 89.3 | B3 | 0 | 4.82 | 33.8 | 24.0 | 0.75 | 4.8 | Br 88% |
| 90.1 | B3 | 0 | 1.36 | 9.51 | 7.69 | 0.75 | 1.5 | Br 86% |
| 90.3 | B2 | 0 | 0.0230 | 0.161 | 0.460 | 0.75 | 0.1 | Br 86% |
| 90.3 | B1 | 0 | 0.0017 | 0.0117 | 0.0240 | 0.75 | 0.0 | Br 90% |
| 90.4 | A | 0.0019 | 0.0840 | 0.672 | 0.672 | 0.60 | 0.1 | Br 90% |
| 91.3 | B3 | 0 | 0.0245 | 0.172 | 0.223 | 0.75 | 0.0 | Br 89% |
| 91.6 | B2 | 0 | 0.0145 | 0.102 | 0.0974 | 0.75 | 0.0 | Br 89% |
| 92.0 | B1 | 0 | 0.0050 | 0.0352 | 0.0316 | 0.75 | 0.0 | Br 89% |
| 92.6 | A | 0.0060 | 0.0014 | 0.279 | 0.279 | 0.02 | 0.1 | Br 89% |
| 186.2 | A | 39.2 | 7.08 | 1815 | 1815 | 0.01 | 100.0 | Br 100% |
| 212.4 | A | 16.1 | 1.47 | 733 | 733 | 0.01 | 32.5 | Br 100%; stretches Sn–Br |
| 212.6 | B1 | 0 | 0.0115 | 0.0804 | 0.0773 | 0.75 | 0.0 | Br 100%; stretches Sn–Br |
| 219.7 | B1 | 0 | 15.9 | 111 | 121 | 0.75 | 5.1 | Br 68%, Pb 32% |
| 221.7 | B2 | 0 | 8.67 | 60.7 | 65.3 | 0.75 | 2.7 | Br 67%, Pb 32% |
| 222.0 | B3 | 0 | 13.6 | 95.3 | 76.3 | 0.75 | 3.2 | Br 67%, Pb 33% |
| 230.8 | B2 | 0 | 0.489 | 3.42 | 3.40 | 0.75 | 0.1 | Br 100% |
| 230.9 | A | 0.154 | 0.108 | 7.70 | 7.70 | 0.04 | 0.3 | Br 100% |
| 231.0 | B1 | 0 | 0.0060 | 0.0421 | 0.0418 | 0.75 | 0.0 | Br 100% |
| 231.3 | B2 | 0 | 0.0733 | 0.513 | 0.513 | 0.75 | 0.0 | Br 100% |
| 231.3 | B3 | 0 | 0.189 | 1.32 | 1.34 | 0.75 | 0.1 | Br 100% |
| 231.3 | A | 32.9 | 0.814 | 1486 | 1486 | 0.00 | 57.5 | Br 100% |
| 266.3 | B1 | 0 | 4.25 | 29.8 | 36.3 | 0.75 | 1.1 | Br 54%, Sn 46%; stretches Sn–Br |
| 269.8 | B3 | 0 | 0.750 | 5.25 | 5.08 | 0.75 | 0.2 | Br 53%, Sn 47%; stretches Sn–Br |
| 270.0 | B2 | 0 | 0.135 | 0.945 | 0.657 | 0.75 | 0.0 | Br 53%, Sn 47%; stretches Sn–Br |
| 270.3 | B2 | 0 | 5.28 | 36.9 | 37.7 | 0.75 | 1.1 | Br 53%, Sn 47%; stretches Sn–Br |
| 270.5 | A | 0.0560 | 0.0309 | 2.74 | 2.74 | 0.04 | 0.1 | Br 53%, Sn 47%; stretches Sn–Br |
| 271.1 | B3 | 0 | 6.41 | 44.9 | 41.4 | 0.75 | 1.2 | Br 52%, Sn 47%; stretches Sn–Br |
| 376.7 | B1 | 0 | 0.491 | 3.44 | 9.04 | 0.75 | 0.2 | Ti 73%, Br 27%; stretches Ti–Br |
| 377.6 | B3 | 0 | 2.48 | 17.4 | 13.3 | 0.75 | 0.2 | Ti 73%, Br 27%; stretches Ti–Br |
| 380.5 | B1 | 0 | 3.04 | 21.3 | 21.8 | 0.75 | 0.4 | Ti 73%, Br 27%; stretches Ti–Br |
| 380.6 | A | 0.0082 | 2.05 | 14.7 | 14.7 | 0.72 | 0.3 | Ti 73%, Br 27%; stretches Ti–Br |
| 380.9 | B3 | 0 | 0.422 | 2.95 | 3.02 | 0.75 | 0.1 | Ti 73%, Br 27%; stretches Ti–Br |
| 380.9 | B2 | 0 | 0.0800 | 0.560 | 0.447 | 0.75 | 0.0 | Ti 73%, Br 27%; stretches Ti–Br |
| 381.2 | B2 | 0 | 6.06 | 42.5 | 23.9 | 0.75 | 0.4 | Ti 73%, Br 27%; stretches Ti–Br |
| 386.0 | B3 | 0 | 1.13 | 7.89 | 14.3 | 0.75 | 0.3 | Ti 74%, Br 26%; stretches Ti–Br |
| 386.4 | B1 | 0 | 0.830 | 5.81 | 5.63 | 0.75 | 0.1 | Ti 73%, Br 27%; stretches Ti–Br |
| 386.8 | A | 0.702 | 0.537 | 35.4 | 35.4 | 0.05 | 0.6 | Ti 73%, Br 27%; stretches Ti–Br |
| 387.9 | B3 | 0 | 2.38 | 16.7 | 17.6 | 0.75 | 0.3 | Ti 73%, Br 27%; stretches Ti–Br |
| 388.0 | B2 | 0 | 0.758 | 5.31 | 4.98 | 0.75 | 0.1 | Ti 73%, Br 26%; stretches Ti–Br |
| 388.9 | B3 | 0 | 0.0183 | 0.128 | 0.199 | 0.75 | 0.0 | Ti 74%, Br 26%; stretches Ti–Br |
| 389.1 | B2 | 0 | 0.111 | 0.776 | 1.02 | 0.75 | 0.0 | Ti 73%, Br 27%; stretches Ti–Br |
| 390.6 | A | 0.160 | 3.62 | 32.5 | 32.5 | 0.50 | 0.6 | Ti 74%, Br 26%; stretches Ti–Br |
| 391.1 | B1 | 0 | 2.18 | 15.2 | 13.3 | 0.75 | 0.2 | Ti 74%, Br 26%; stretches Ti–Br |
| 393.0 | B1 | 0 | 0.334 | 2.34 | 3.64 | 0.75 | 0.1 | Ti 74%, Br 26%; stretches Ti–Br |
| 393.1 | A | 0.0134 | 0.962 | 7.34 | 7.34 | 0.65 | 0.1 | Ti 74%, Br 26%; stretches Ti–Br |

The Raman tensors are static ones, which hold for a laser well below the crystal's electronic transitions. On its k-mesh, r²SCAN+rVV10 gives a gap of 1.96 eV and a smallest direct gap of 1.97 eV. The r²SCAN run for the field gives a gap of 1.97 eV on its own mesh. The laser's 2.33 eV is above every gap calculated here, so the crystal is likely to absorb the light and scatter it resonantly.

These gaps are only a guide to where absorption starts, since semilocal functionals tend to make gaps too small, a k-mesh can miss the band edges, and excitons are left out. The modes' frequencies and symmetries don't depend on the laser, but the strengths are those of scattering far from resonance, and a spectrum measured with this laser may have different ones.

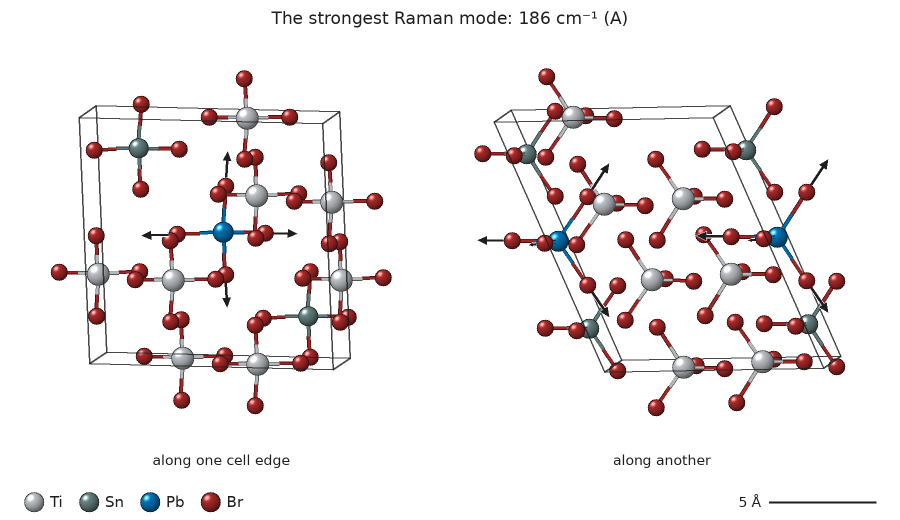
The strongest Raman mode of ordering F1-1 (I222), at 186 cm⁻¹ (A). Its kinetic energy and motion: Br 100%. The arrows give the atoms' displacements, much enlarged and seen along two edges of the cell. Those under 15% of the largest are left out.

With each line a Lorentzian of 6 cm⁻¹, an assumed width, the spectrum's peaks are as follows, in % of the tallest.

| cm⁻¹ | Height |
| --- | --- |
| 40 | 14.0 |
| 50 | 15.5 |
| 72 | 49.8 |
| 86 | 100.0 |
| 186 | 68.3 |
| 212 | 24.8 |
| 221 | 12.7 |
| 231 | 40.7 |
| 270 | 2.5 |
| 381 | 1.2 |
| 387 | 1.4 |

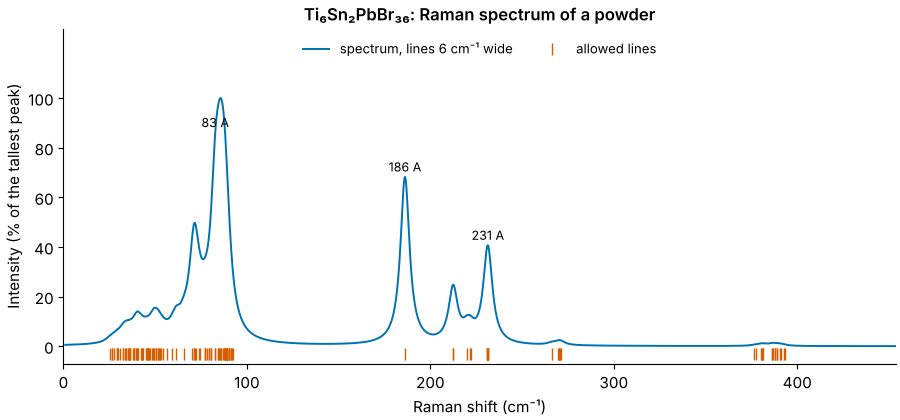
The Stokes Raman spectrum of a powder of ordering F1-1 (I222), for a laser at 532 nm and 300 K, with resonance left out, with an assumed width of 6 cm⁻¹. The ticks mark every real line that symmetry allows.

#### Error bars

The program's estimate of 0.602 Å² is 2% of the largest slope, 26.6 Å². An area goes as a slope's square, so the strongest lines' areas are within about 5%, and weak lines' less well.

The error bars are numerical, and rounded up. They leave out the functional's own error, which is usually the larger, and all effects of temperature.

### Ordering F1-18 (P1)

#### The Raman tensors

A vibration scatters light if it changes the polarisability. The modes are from r²SCAN+rVV10. Third-order perturbation theory in r²SCAN, in our DFT code, gives how a shift of each atom changes the cell's polarisability. It also gives an estimate of its own error.

It returned these slopes of the polarisability in Å², for a shift of each atom along each axis, and 0.0409 Å² as its estimate of any one's error. They were then made to sum to zero over the atoms, and averaged over the symmetry.

| Atom | Shift | xx | yy | zz | yz | xz | xy |
| --- | --- | --- | --- | --- | --- | --- | --- |
| Ti1 | x | 0.0395 | 0.3505 | -0.2462 | 0.0595 | -0.0633 | 0.0677 |
| Ti1 | y | -1.9120 | 0.1120 | -1.0027 | 0.5822 | -1.0814 | 0.6914 |
| Ti1 | z | 2.1977 | 1.1228 | 0.6436 | -0.6905 | -1.2417 | 1.0835 |
| Ti2 | x | 0.8318 | -2.9940 | -0.6798 | 1.3888 | 0.2945 | 0.9641 |
| Ti2 | y | 1.6834 | 2.1237 | 0.6759 | 0.5627 | 1.9538 | 1.6872 |
| Ti2 | z | -1.3004 | 3.8332 | -0.9517 | -1.1665 | -0.2457 | -1.0961 |
| Ti3 | x | -0.3037 | 0.5139 | 0.2554 | -0.1370 | -0.2847 | -0.0703 |
| Ti3 | y | 2.1651 | 0.4325 | 1.0766 | -0.8391 | -0.9624 | 0.5189 |
| Ti3 | z | 1.4939 | -1.2117 | 2.3894 | 0.4040 | -1.0824 | 0.6912 |
| Ti4 | x | 3.1061 | 0.0283 | 0.0893 | -0.2367 | 0.2369 | -2.5777 |
| Ti4 | y | 1.0028 | 2.7945 | -0.9795 | 0.3792 | -0.5036 | -0.2162 |
| Ti4 | z | -1.2128 | 0.6171 | -0.8452 | 1.9648 | -2.2240 | 0.9502 |
| Ti5 | x | 0.8649 | -0.3059 | -0.5334 | 0.1580 | -0.0591 | -0.1668 |
| Ti5 | y | -1.3919 | -1.6230 | 1.3535 | -0.3467 | -0.1858 | 0.3988 |
| Ti5 | z | -2.1069 | -1.0181 | -0.6967 | 0.3310 | -1.1169 | 0.7455 |
| Ti6 | x | -0.4103 | 0.3965 | 2.7007 | -1.1858 | -0.7628 | -0.7700 |
| Ti6 | y | 2.0211 | 0.4165 | -4.0209 | 0.9592 | 1.6888 | 0.2874 |
| Ti6 | z | -2.4705 | -0.6151 | -1.7646 | -0.5109 | -1.7071 | -2.5813 |
| Br1 | x | -14.7268 | -4.2061 | -6.5124 | 0.3971 | -7.7623 | 0.5811 |
| Br1 | y | 0.2682 | 1.3531 | -0.1727 | -3.4126 | 0.5309 | -4.2511 |
| Br1 | z | -8.7337 | -4.2378 | -15.5367 | 0.4690 | -6.2530 | -0.1862 |
| Br2 | x | 14.3120 | 2.2627 | 3.8082 | -0.6325 | 0.1723 | 3.1037 |
| Br2 | y | 5.1046 | 13.4816 | 5.7793 | -0.8458 | 0.1848 | 2.5281 |
| Br2 | z | 0.1310 | -0.4425 | -1.6176 | 5.0210 | 2.6406 | -0.3979 |
| Br3 | x | -16.9467 | -6.4110 | -4.6442 | 2.4917 | 2.1239 | 2.5250 |
| Br3 | y | 9.3615 | 19.3083 | 5.0499 | -2.0476 | -0.7929 | -2.9012 |
| Br3 | z | 0.0773 | 1.1017 | -1.4600 | 3.4937 | -4.8604 | 2.4275 |
| Br4 | x | 12.3768 | 1.9952 | 4.2716 | -0.5616 | 0.7380 | -2.9923 |
| Br4 | y | -3.5904 | -12.6298 | -6.1504 | 0.7962 | -0.1017 | 2.5181 |
| Br4 | z | 0.2367 | 0.4582 | 2.8280 | -5.6266 | 3.2145 | -0.1503 |
| Br5 | x | -12.8504 | -3.1299 | -2.8968 | 0.0713 | -3.9892 | -0.3190 |
| Br5 | y | 0.4041 | -0.7627 | -0.6455 | -6.4676 | -0.1756 | -2.7176 |
| Br5 | z | -5.3315 | -5.8619 | -14.7581 | -0.2772 | -0.7402 | -0.3690 |
| Br6 | x | 30.6273 | 12.9657 | 10.5423 | -1.2935 | -0.5079 | -12.7484 |
| Br6 | y | -20.9913 | -31.8099 | -11.0341 | 3.8488 | 1.5796 | 9.6642 |
| Br6 | z | 0.3923 | 1.0814 | 1.3140 | -4.4547 | 6.5203 | -1.1756 |
| Br7 | x | -16.0462 | -4.4389 | -2.3187 | 1.5084 | 2.1923 | 3.2865 |
| Br7 | y | 0.8554 | 0.3394 | 0.3429 | 5.9944 | 0.8385 | -3.1683 |
| Br7 | z | 6.0899 | 6.4314 | 13.7283 | -0.8449 | -0.8628 | -0.7547 |
| Br8 | x | 11.2990 | 2.8417 | 1.4719 | -0.5608 | -3.2762 | 0.0375 |
| Br8 | y | 0.4895 | 0.4324 | -0.3160 | -5.8037 | -0.2771 | 2.3247 |
| Br8 | z | -3.2658 | -5.7606 | -12.9668 | 0.1944 | 2.5370 | 0.4844 |
| Br9 | x | -12.3890 | -5.3971 | -4.6916 | 0.5820 | 0.9533 | -6.1165 |
| Br9 | y | -6.7917 | -16.5940 | -5.4900 | 0.7102 | 0.2554 | -4.4558 |
| Br9 | z | 0.5778 | -0.5968 | 0.6007 | -3.9596 | -4.2311 | 1.1908 |
| Br10 | x | 12.8140 | 2.8085 | 2.5326 | -0.9077 | 3.2299 | -0.7486 |
| Br10 | y | -0.7923 | -1.5997 | 0.3775 | 5.8015 | -0.3981 | 2.7589 |
| Br10 | z | 4.2218 | 5.6155 | 14.0431 | -0.4357 | 2.1498 | -0.2022 |
| Br11 | x | -14.4001 | -3.4100 | -2.8263 | -0.1266 | 2.9151 | -0.7775 |
| Br11 | y | -0.5249 | -1.0014 | -0.1313 | 5.0709 | -0.4884 | -2.1134 |
| Br11 | z | 5.9674 | 5.7882 | 13.8157 | -0.5920 | -2.4403 | -0.7966 |
| Br12 | x | 11.4253 | 2.5069 | 3.3629 | 0.0072 | -0.8630 | -3.8671 |
| Br12 | y | -3.6580 | -13.5302 | -5.4874 | -0.0892 | 0.3994 | 1.6132 |
| Br12 | z | -0.2402 | -0.3376 | -0.8594 | -6.3309 | 3.2147 | -0.0054 |
| Br13 | x | -15.5202 | -4.5718 | -1.9492 | -1.1055 | -1.6677 | 2.6862 |
| Br13 | y | 0.4469 | 1.6240 | 0.0706 | -4.9069 | -0.3834 | -2.8278 |
| Br13 | z | -5.3056 | -6.2631 | -12.9861 | -0.0450 | -2.1199 | 0.2736 |
| Br14 | x | 17.6833 | 5.5367 | 5.8456 | 1.5606 | -2.9703 | 4.3807 |
| Br14 | y | 8.8051 | 15.9206 | 4.8972 | -0.4916 | 0.8243 | 4.0339 |
| Br14 | z | -0.4892 | -0.0723 | -1.4383 | 2.6702 | 4.2321 | 0.3084 |
| Br15 | x | -11.1795 | -1.9734 | -5.6908 | 1.3228 | 0.1264 | 3.3112 |
| Br15 | y | 3.1177 | 13.2596 | 9.2436 | -1.2703 | -0.4299 | -2.3364 |
| Br15 | z | 0.8352 | 0.2089 | -4.1682 | 6.3086 | -3.4396 | 0.2603 |
| Br16 | x | 26.4505 | 14.5242 | 11.2032 | -2.2853 | -1.8526 | 12.0231 |
| Br16 | y | 21.0560 | 33.5506 | 12.9274 | -1.7179 | -2.7039 | 8.6494 |
| Br16 | z | -1.5995 | 1.1989 | 0.4287 | 6.8666 | 7.4679 | -1.8227 |
| Br17 | x | -12.7525 | -3.1110 | -2.2367 | 0.1428 | -3.6215 | -0.7910 |
| Br17 | y | -0.0516 | -0.3452 | -0.8430 | -6.5675 | 0.1913 | -2.9948 |
| Br17 | z | -4.0250 | -5.8053 | -12.9351 | -0.4031 | -1.5925 | -0.1462 |
| Br18 | x | 12.1840 | 2.2286 | 3.2350 | 0.1862 | 0.6587 | 4.3885 |
| Br18 | y | 4.0065 | 13.1803 | 5.3679 | 0.7123 | 0.4429 | 1.7074 |
| Br18 | z | -0.2660 | 0.9697 | 0.4106 | 6.3939 | 3.3554 | 0.0291 |
| Br19 | x | -11.4734 | -3.1919 | -2.4108 | -0.0634 | 3.5364 | 0.8186 |
| Br19 | y | 0.0969 | 0.8973 | 0.4423 | 6.5285 | 0.0418 | -2.9386 |
| Br19 | z | 3.4871 | 5.8008 | 13.1206 | 0.4113 | -1.4072 | -0.3927 |
| Br20 | x | 11.9981 | 5.8875 | 1.7189 | -1.5009 | -3.3579 | -0.0157 |
| Br20 | y | -0.5240 | 4.3257 | -0.4973 | -6.2541 | -0.1923 | 3.1125 |
| Br20 | z | -3.2174 | -9.4278 | -12.7398 | 1.2149 | 2.0081 | 0.3489 |
| Br21 | x | -13.5825 | -2.2843 | -2.8323 | 1.0972 | 0.0918 | -3.1249 |
| Br21 | y | -4.5095 | -13.9311 | -5.3751 | 0.7101 | 0.0509 | -2.1695 |
| Br21 | z | 0.5796 | -0.2079 | 0.9677 | -5.5145 | -2.7311 | 0.5297 |
| Br22 | x | 12.3691 | 4.2261 | 5.6714 | -0.5085 | 6.0317 | -1.0146 |
| Br22 | y | -0.8722 | 0.2016 | 0.8146 | 3.8636 | -1.1576 | 3.8169 |
| Br22 | z | 6.9791 | 5.0098 | 16.5232 | -0.1661 | 4.7606 | -0.1129 |
| Br23 | x | -29.9352 | -10.2734 | -15.4673 | 1.9753 | 14.9769 | -0.2679 |
| Br23 | y | -0.3553 | -1.6098 | -1.1036 | 5.9952 | 1.5679 | -7.8989 |
| Br23 | z | 21.8693 | 10.2467 | 34.8277 | -3.8020 | -11.1524 | -0.1744 |
| Br24 | x | 17.2412 | 5.5560 | 6.3616 | -1.8644 | -3.3036 | -3.9630 |
| Br24 | y | -9.2045 | -17.4004 | -6.0387 | 0.5447 | -0.5668 | 3.0580 |
| Br24 | z | -0.6471 | -1.0880 | -0.1976 | -4.1119 | 4.7191 | -1.0959 |
| Br25 | x | -14.2348 | -3.8647 | -2.1996 | 0.7741 | -3.1339 | -0.3597 |
| Br25 | y | -0.3735 | 1.4351 | 0.4960 | -4.8685 | 0.4573 | -2.7748 |
| Br25 | z | -5.3615 | -5.6380 | -13.9040 | 0.9630 | -2.1435 | -0.1031 |
| Br26 | x | 13.0017 | 2.2532 | 3.5429 | -0.3555 | -0.6398 | 3.9985 |
| Br26 | y | 4.0006 | 11.8451 | 5.3861 | -0.4333 | 0.1740 | 3.7524 |
| Br26 | z | -0.1931 | -0.1400 | -1.5101 | 5.0168 | 2.8803 | 0.0606 |
| Br27 | x | -12.4861 | -1.3761 | -2.8669 | 0.3082 | -0.0413 | 3.7287 |
| Br27 | y | 3.9032 | 12.6289 | 5.7192 | 0.1344 | -0.6601 | -2.5610 |
| Br27 | z | -0.6217 | 0.6941 | -0.7290 | 5.7686 | -2.4972 | 0.0369 |
| Br28 | x | 14.0666 | 2.7224 | 3.4093 | -0.2667 | 0.6258 | -3.4218 |
| Br28 | y | -5.8579 | -13.6620 | -5.6780 | 0.6883 | 0.6452 | 2.6004 |
| Br28 | z | 0.5316 | 0.2431 | 1.4237 | -5.0896 | 2.2309 | 0.2809 |
| Br29 | x | -25.4272 | -10.1429 | -15.6733 | 1.6743 | -11.6208 | 1.1053 |
| Br29 | y | 1.3796 | -0.9158 | -1.5060 | -6.6739 | 1.5772 | -7.5643 |
| Br29 | z | -21.5229 | -11.2798 | -39.2040 | 1.4915 | -8.4844 | 1.2988 |
| Br30 | x | 13.0080 | 3.4129 | 3.0791 | -0.1777 | 0.2657 | 4.0850 |
| Br30 | y | 4.8531 | 15.1305 | 6.0230 | 0.0401 | 0.0816 | 1.7691 |
| Br30 | z | -0.2335 | 0.6548 | 0.5235 | 6.5428 | 2.6636 | 0.0780 |
| Br31 | x | -12.6758 | -4.0146 | -9.0970 | -0.3817 | 5.2694 | 0.5188 |
| Br31 | y | -0.2337 | 0.5286 | 1.8639 | 4.6356 | -0.1935 | -4.5989 |
| Br31 | z | 8.4532 | 4.8331 | 26.2126 | 0.6090 | -3.5895 | -0.1826 |
| Br32 | x | 17.1814 | 4.9642 | 6.6767 | -1.9985 | -2.9800 | -2.7563 |
| Br32 | y | -0.4924 | 1.3744 | -1.3935 | -3.6488 | -1.9467 | 5.1576 |
| Br32 | z | -9.9116 | -5.3002 | -19.6493 | 1.6476 | 3.1250 | 1.2889 |
| Br33 | x | -14.2319 | -3.1456 | -3.3413 | -0.6576 | -0.9804 | -5.7743 |
| Br33 | y | -6.2947 | -14.6390 | -5.8846 | -1.2590 | -1.7990 | -4.5424 |
| Br33 | z | 0.1606 | -1.2898 | 1.0558 | -5.7236 | -2.9721 | -0.5731 |
| Br34 | x | 14.8443 | 3.7104 | 2.7711 | 0.4976 | 5.6172 | 1.8587 |
| Br34 | y | 0.3738 | -0.9085 | 0.8168 | 5.7332 | 0.2880 | 3.3313 |
| Br34 | z | 6.0962 | 5.9512 | 14.7947 | 0.7391 | 4.4285 | 1.9496 |
| Br35 | x | -12.9252 | -3.9705 | -1.7024 | 0.5719 | 3.0989 | -0.4085 |
| Br35 | y | -0.2069 | -2.5596 | -0.3945 | 5.2845 | 0.1895 | -2.9751 |
| Br35 | z | 3.8414 | 5.8280 | 12.0496 | -0.7200 | -2.4793 | -0.2187 |
| Br36 | x | 12.5429 | 5.2630 | 2.7906 | 0.1181 | -0.6292 | -3.5901 |
| Br36 | y | -3.3045 | -18.1138 | -5.4131 | -0.3857 | 0.2949 | 1.5025 |
| Br36 | z | 0.0952 | -1.0029 | -0.3874 | -6.6183 | 2.9766 | 0.0354 |
| Sn1 | x | -4.7944 | -3.0421 | 3.2642 | 0.2014 | 4.6533 | -0.6689 |
| Sn1 | y | 1.1549 | 0.6217 | -0.4877 | -2.5987 | -1.3804 | 2.0904 |
| Sn1 | z | -1.2055 | 0.5109 | -4.5853 | -0.3406 | 1.6945 | 0.7143 |
| Sn2 | x | -0.2078 | 3.4364 | -3.2269 | -0.3016 | -3.2756 | 3.6094 |
| Sn2 | y | -5.5924 | -2.3910 | 0.2901 | 2.0162 | 3.7377 | -0.9733 |
| Sn2 | z | 5.5849 | 0.4534 | 2.8115 | -2.0828 | 1.0130 | -4.0603 |
| Pb1 | x | -0.7682 | -5.1362 | 5.4394 | 0.0148 | -0.1651 | 0.2324 |
| Pb1 | y | 0.9757 | -1.2911 | 1.0313 | -0.6637 | -1.6150 | -2.5932 |
| Pb1 | z | -0.6378 | -1.0558 | 1.3783 | 0.9851 | 3.7817 | 1.5311 |

Summing over the atoms with a mode's eigenvector, over the roots of the masses, gives its Raman tensor, in Å²/√amu. A degenerate mode has one for each partner.

| cm⁻¹ | Symmetry | xx | yy | zz | yz | xz | xy |
| --- | --- | --- | --- | --- | --- | --- | --- |
| 26.0 | A | -0.015 | 0.079 | -0.075 | 0.055 | -0.238 | 0.181 |
| 26.4 | A | 0.041 | -0.054 | 0.043 | -0.072 | -0.190 | -0.060 |
| 27.5 | A | -0.019 | -0.034 | 0.059 | 0.005 | 0.008 | -0.009 |
| 28.1 | A | 0.039 | -0.002 | -0.069 | 0.036 | 0.021 | 0.093 |
| 28.4 | A | 0.012 | -0.067 | 0.053 | -0.013 | 0.045 | 0.035 |
| 29.3 | A | 0.012 | -0.149 | 0.186 | -0.055 | 0.203 | -0.151 |
| 30.1 | A | -0.056 | -0.069 | 0.070 | 0.120 | -0.080 | -0.127 |
| 31.1 | A | -0.007 | -0.193 | 0.283 | 0.016 | 0.022 | -0.020 |
| 31.7 | A | -0.058 | -0.065 | 0.006 | -0.050 | 0.048 | -0.050 |
| 31.9 | A | -0.008 | -0.009 | -0.023 | 0.044 | 0.079 | -0.116 |
| 32.6 | A | -0.044 | -0.106 | 0.137 | -0.039 | 0.001 | -0.138 |
| 32.7 | A | -0.068 | 0.013 | -0.043 | -0.009 | -0.126 | 0.042 |
| 32.9 | A | 0.001 | 0.106 | -0.096 | -0.090 | -0.136 | 0.091 |
| 34.5 | A | 0.001 | 0.014 | 0.084 | -0.064 | 0.062 | 0.158 |
| 34.9 | A | 0.056 | -0.191 | 0.252 | -0.017 | -0.171 | 0.148 |
| 35.1 | A | 0.041 | 0.045 | 0.110 | -0.083 | 0.109 | 0.153 |
| 35.8 | A | 0.144 | -0.065 | 0.138 | -0.039 | 0.055 | 0.010 |
| 36.1 | A | 0.019 | -0.029 | 0.064 | 0.022 | -0.047 | 0.021 |
| 36.3 | A | 0.030 | 0.089 | -0.051 | -0.119 | -0.224 | -0.031 |
| 37.2 | A | -0.023 | 0.048 | 0.199 | 0.002 | 0.214 | -0.211 |
| 37.4 | A | -0.019 | -0.023 | 0.028 | -0.042 | 0.082 | -0.310 |
| 38.1 | A | 0.343 | -0.176 | -0.309 | -0.046 | 0.009 | -0.093 |
| 39.0 | A | -0.139 | -0.078 | 0.172 | 0.031 | -0.057 | 0.116 |
| 39.5 | A | 0.352 | -0.035 | -0.109 | -0.092 | 0.111 | 0.215 |
| 40.1 | A | 0.134 | -0.108 | 0.046 | -0.065 | -0.051 | 0.011 |
| 40.8 | A | 0.032 | -0.183 | 0.054 | 0.182 | -0.051 | 0.034 |
| 40.9 | A | 0.012 | -0.107 | 0.096 | -0.024 | -0.014 | 0.038 |
| 41.5 | A | -0.017 | 0.011 | -0.027 | -0.022 | 0.049 | -0.014 |
| 41.9 | A | -0.165 | 0.068 | -0.067 | 0.071 | -0.027 | -0.004 |
| 42.3 | A | 0.010 | -0.035 | -0.137 | 0.177 | -0.207 | -0.204 |
| 42.9 | A | -0.028 | -0.093 | 0.142 | 0.074 | -0.114 | 0.149 |
| 43.3 | A | 0.024 | 0.094 | -0.162 | 0.051 | 0.169 | -0.210 |
| 43.9 | A | 0.172 | -0.232 | 0.114 | -0.069 | -0.215 | 0.044 |
| 45.0 | A | 0.129 | 0.015 | 0.090 | -0.025 | -0.015 | -0.018 |
| 45.3 | A | 0.020 | -0.014 | -0.019 | -0.040 | -0.002 | -0.053 |
| 45.7 | A | -0.197 | -0.147 | 0.157 | 0.015 | -0.074 | -0.008 |
| 45.9 | A | 0.092 | -0.030 | -0.028 | 0.042 | -0.014 | -0.093 |
| 46.2 | A | -0.140 | 0.149 | -0.020 | -0.016 | 0.379 | 0.151 |
| 47.1 | A | -0.042 | -0.274 | 0.402 | -0.028 | -0.004 | 0.183 |
| 47.5 | A | -0.023 | -0.033 | 0.087 | -0.044 | -0.011 | 0.014 |
| 47.7 | A | -0.017 | 0.303 | -0.159 | -0.008 | 0.038 | 0.053 |
| 48.3 | A | 0.003 | 0.048 | -0.090 | 0.015 | -0.122 | 0.067 |
| 48.9 | A | -0.029 | -0.049 | 0.070 | 0.011 | -0.043 | -0.076 |
| 50.6 | A | 0.558 | 0.094 | -0.117 | 0.024 | 0.037 | -0.183 |
| 50.9 | A | -0.364 | 0.149 | -0.129 | 0.077 | 0.158 | -0.033 |
| 51.5 | A | -0.190 | 0.179 | -0.174 | 0.038 | 0.330 | -0.339 |
| 52.1 | A | -0.100 | -0.312 | 0.250 | 0.059 | 0.138 | -0.004 |
| 53.2 | A | -0.161 | 0.049 | -0.017 | 0.171 | -0.090 | 0.053 |
| 53.8 | A | 0.057 | -0.023 | 0.100 | -0.018 | 0.091 | -0.117 |
| 54.3 | A | 0.067 | 0.176 | -0.190 | -0.181 | -0.056 | 0.212 |
| 54.9 | A | -0.253 | 0.061 | 0.038 | 0.123 | -0.053 | -0.110 |
| 62.8 | A | 0.081 | 0.069 | -0.032 | -0.569 | -0.017 | 0.111 |
| 65.2 | A | -0.931 | 0.102 | 0.258 | -0.170 | 0.099 | -0.333 |
| 66.4 | A | -0.273 | 0.294 | -0.022 | -0.181 | -1.087 | 1.224 |
| 69.0 | A | 0.412 | 0.038 | -0.254 | 0.134 | -1.113 | -0.135 |
| 69.5 | A | 0.049 | 0.260 | -0.278 | -0.014 | 0.113 | 0.731 |
| 70.4 | A | 0.666 | -0.573 | 0.384 | 0.162 | -0.432 | -0.523 |
| 71.4 | A | -0.428 | -0.006 | 0.373 | -0.051 | 0.461 | 0.402 |
| 72.5 | A | 0.405 | -0.175 | 0.069 | 0.148 | 0.271 | 0.213 |
| 73.3 | A | 0.015 | -0.943 | 0.961 | -0.049 | 0.185 | 0.255 |
| 74.4 | A | 0.042 | 0.298 | -0.403 | 0.030 | 0.102 | 0.211 |
| 75.6 | A | 0.173 | -0.021 | 0.164 | -0.042 | -0.464 | 0.299 |
| 76.1 | A | -0.401 | 0.241 | 0.127 | -0.184 | 0.189 | 0.449 |
| 76.9 | A | -0.154 | 0.408 | -0.049 | -0.255 | 0.279 | -0.234 |
| 78.1 | A | 0.186 | -0.096 | 0.335 | -0.551 | 0.246 | 0.212 |
| 78.9 | A | -0.354 | 0.203 | 0.229 | -0.706 | 0.017 | -0.175 |
| 79.7 | A | -0.225 | 0.188 | 0.101 | -0.808 | -0.196 | -0.391 |
| 80.4 | A | -0.863 | 0.293 | 0.453 | -0.117 | -0.413 | 0.217 |
| 80.6 | A | 0.480 | -0.315 | -0.038 | -0.050 | -0.329 | 0.572 |
| 81.1 | A | -0.723 | 0.353 | 0.402 | -1.476 | 0.039 | -0.181 |
| 81.8 | A | 1.100 | -0.509 | -0.548 | 2.611 | 0.265 | 0.248 |
| 84.0 | A | 0.668 | 0.429 | -1.136 | 0.577 | -0.366 | -0.889 |
| 84.7 | A | 0.067 | -0.841 | 0.825 | 0.250 | 0.315 | -0.949 |
| 85.1 | A | 1.597 | -0.975 | 0.030 | -0.049 | 0.391 | 0.163 |
| 85.5 | A | 0.235 | -0.369 | 0.282 | 0.267 | -1.100 | -0.937 |
| 85.7 | A | 1.199 | -0.319 | -0.650 | -0.212 | -0.358 | 0.344 |
| 86.1 | A | -2.697 | 1.527 | 0.373 | 0.635 | 1.051 | -0.373 |
| 86.2 | A | 2.635 | -0.420 | -1.475 | -0.702 | 1.074 | -0.603 |
| 87.3 | A | 1.264 | -0.551 | -0.579 | -0.560 | 0.041 | -0.183 |
| 87.4 | A | 1.338 | -0.293 | -1.076 | -0.662 | 0.169 | -0.117 |
| 87.6 | A | -0.760 | 0.330 | 0.364 | 0.163 | 0.130 | -0.781 |
| 88.1 | A | 0.996 | -1.161 | 0.323 | -0.220 | -0.307 | 0.088 |
| 88.2 | A | 0.497 | 0.146 | -0.672 | -0.203 | -0.231 | 0.232 |
| 88.4 | A | -0.582 | 0.771 | -0.213 | 0.122 | -0.389 | 0.009 |
| 88.7 | A | -0.467 | -0.247 | 0.681 | 0.100 | 0.047 | 0.506 |
| 88.9 | A | -0.311 | -0.516 | 0.714 | -0.016 | 0.459 | -0.707 |
| 89.2 | A | 0.279 | 0.053 | -0.293 | -0.167 | 0.193 | -0.437 |
| 89.4 | A | -0.136 | 0.386 | -0.371 | -0.131 | -0.523 | 0.149 |
| 89.6 | A | 0.130 | 0.671 | -0.938 | -0.028 | -0.172 | 0.070 |
| 89.9 | A | 0.020 | 0.119 | -0.113 | 0.037 | 0.091 | -0.097 |
| 90.1 | A | 0.022 | 0.535 | -0.721 | -0.095 | 0.090 | -0.072 |
| 90.8 | A | 0.024 | 1.084 | -1.020 | 0.061 | 0.014 | -0.047 |
| 91.2 | A | 0.000 | 0.221 | -0.231 | 0.054 | 0.120 | -0.017 |
| 91.9 | A | -0.125 | -0.442 | 0.392 | -0.084 | -0.007 | -0.005 |
| 92.1 | A | -0.022 | 0.371 | -0.251 | -0.051 | 0.127 | -0.060 |
| 92.9 | A | -0.001 | -0.180 | 0.029 | -0.097 | 0.005 | 0.053 |
| 186.6 | A | 7.619 | 5.587 | 6.229 | -0.720 | -0.445 | -0.103 |
| 212.0 | A | 3.642 | 2.928 | 3.014 | -0.383 | -0.003 | -0.035 |
| 212.9 | A | -3.384 | -2.435 | -2.981 | 0.019 | -0.022 | -0.029 |
| 220.4 | A | -0.311 | 0.745 | -1.112 | 0.023 | -0.975 | 1.675 |
| 221.5 | A | -0.488 | -0.702 | 0.879 | 0.220 | 1.662 | 1.088 |
| 222.9 | A | 0.354 | -1.460 | 2.090 | -0.081 | -1.148 | 0.372 |
| 230.9 | A | -0.477 | -0.416 | -0.503 | 0.007 | -0.083 | -0.118 |
| 230.9 | A | -1.690 | -1.651 | -1.626 | 0.118 | -0.158 | -0.134 |
| 231.0 | A | -0.088 | 0.089 | -0.338 | 0.054 | -0.040 | -0.020 |
| 231.2 | A | 1.092 | 0.867 | 1.009 | -0.034 | -0.009 | 0.079 |
| 231.4 | A | 3.398 | 2.896 | 3.031 | -0.114 | 0.062 | 0.070 |
| 231.5 | A | -4.693 | -4.241 | -3.720 | 0.118 | -0.030 | 0.052 |
| 266.5 | A | 0.483 | -0.319 | 0.060 | -0.152 | 0.207 | -0.320 |
| 267.9 | A | 0.142 | 0.415 | -0.429 | 0.121 | -0.110 | 0.486 |
| 268.6 | A | -0.567 | -0.902 | 1.050 | 0.365 | 0.188 | 0.359 |
| 269.9 | A | -0.072 | 1.100 | -1.525 | 0.015 | -0.297 | 0.597 |
| 271.8 | A | 0.021 | -0.077 | 0.702 | -0.169 | -0.415 | -0.181 |
| 273.2 | A | -0.535 | -0.465 | -0.064 | 0.086 | 1.228 | 0.247 |
| 378.1 | A | 0.437 | -0.275 | -0.053 | -0.006 | 0.422 | -0.051 |
| 378.6 | A | -0.241 | -0.092 | -0.039 | 0.063 | -0.080 | -0.158 |
| 378.7 | A | 0.051 | -0.374 | 0.165 | 0.034 | -0.020 | -0.183 |
| 379.3 | A | 0.014 | 0.016 | 0.123 | -0.014 | 0.031 | -0.188 |
| 380.2 | A | -0.341 | 0.398 | 0.160 | -0.108 | -0.002 | -0.067 |
| 381.2 | A | -0.163 | 0.319 | -0.179 | -0.186 | -0.005 | 0.292 |
| 383.1 | A | 0.028 | 0.357 | -0.654 | 0.211 | 0.019 | 0.265 |
| 384.8 | A | 0.180 | 0.603 | -0.109 | -0.414 | -0.163 | -0.367 |
| 385.5 | A | -0.115 | -0.108 | -0.357 | 0.178 | -0.097 | -0.330 |
| 386.0 | A | 0.130 | -0.096 | -0.037 | 0.132 | 0.411 | 0.471 |
| 386.8 | A | -0.267 | -0.393 | -0.196 | 0.077 | 0.325 | 0.343 |
| 387.8 | A | 0.363 | 0.362 | 0.203 | 0.268 | 0.469 | 0.468 |
| 388.9 | A | 0.345 | -0.273 | 0.597 | -0.082 | 0.216 | 0.136 |
| 390.7 | A | 0.545 | 0.171 | -0.018 | 0.094 | 0.261 | 0.423 |
| 392.3 | A | -0.022 | 0.245 | -0.422 | 0.150 | 0.066 | 0.291 |
| 392.8 | A | 0.201 | 0.399 | -0.389 | 0.055 | 0.061 | 0.138 |
| 393.4 | A | 0.238 | 0.203 | 0.087 | -0.052 | 0.015 | -0.338 |
| 394.3 | A | -0.656 | 0.350 | -0.121 | 0.059 | -0.140 | -0.023 |

#### The lines of a powder

A powder sees only a tensor's mean a and its anisotropy γ, summed in squares over any partners. The activity, here for each primitive cell, is 45a² + 7γ², and the depolarisation ratio is 3γ²/(45a² + 4γ²), which is 0.75 unless the mode keeps the whole symmetry. For the strongest line, at 187 cm⁻¹ (A), a² = 41.9699 and γ² = 5.4180 Å⁴/amu, so 45a² + 7γ² = 1926.57. A line's area is the activity times (ν₀ − ν)⁴ (n + 1)/ν, where ν₀ is the laser's 18,797 cm⁻¹ and n is the mode's occupation, here 0.691 at 300 K. These modes include polar ones. Light that is sent straight back makes a wave along its own path, whose field mixes those modes and moves some of their scattering to other frequencies. So the waves were found for 300 directions, and each one's scattering was shared among the modes that it is made of, with a weight of 1/(1 + (Δ/15 cm⁻¹)⁴) for its distance Δ from each. That usually lowers a polar line's activity, and mixing can raise it. The depolarisation ratios are those of the plain tensors. For this line the activity that is seen becomes 1926.55. As the share of the light that is sent straight back, this line's is 789 × 10⁻⁹ per cm and steradian.

| cm⁻¹ | Symmetry | a² | γ² | Activity (Å⁴/amu) | Activity seen | Depolarisation | Area (strongest = 100) | Kinetic energy and motion |
| --- | --- | --- | --- | --- | --- | --- | --- | --- |
| 26.0 | A | 0 | 0.295 | 2.07 | 2.01 | 0.75 | 3.9 | Br 74%, Pb 20% |
| 26.4 | A | 0.0001 | 0.144 | 1.01 | 1.00 | 0.74 | 1.9 | Br 81% |
| 27.5 | A | 0 | 0.0081 | 0.0571 | 0.0550 | 0.75 | 0.1 | Br 80% |
| 28.1 | A | 0.0001 | 0.0399 | 0.285 | 0.272 | 0.73 | 0.5 | Br 80% |
| 28.4 | A | 0 | 0.0215 | 0.150 | 0.156 | 0.75 | 0.3 | Br 83% |
| 29.3 | A | 0.0003 | 0.285 | 2.01 | 2.00 | 0.74 | 3.1 | Br 85% |
| 30.1 | A | 0.0003 | 0.128 | 0.911 | 0.915 | 0.73 | 1.3 | Br 89% |
| 31.1 | A | 0.0008 | 0.176 | 1.27 | 1.26 | 0.72 | 1.7 | Br 77% |
| 31.7 | A | 0.0015 | 0.0262 | 0.252 | 0.252 | 0.45 | 0.3 | Br 85% |
| 31.9 | A | 0.0002 | 0.0649 | 0.462 | 0.468 | 0.73 | 0.6 | Br 84% |
| 32.6 | A | 0 | 0.109 | 0.767 | 0.786 | 0.75 | 1.0 | Br 83% |
| 32.7 | A | 0.0011 | 0.0582 | 0.456 | 0.435 | 0.62 | 0.5 | Br 86% |
| 32.9 | A | 0 | 0.135 | 0.948 | 0.938 | 0.75 | 1.2 | Br 84% |
| 34.5 | A | 0.0011 | 0.105 | 0.782 | 0.748 | 0.67 | 0.8 | Br 83% |
| 34.9 | A | 0.0015 | 0.303 | 2.19 | 2.22 | 0.71 | 2.4 | Br 79% |
| 35.1 | A | 0.0043 | 0.131 | 1.11 | 1.08 | 0.55 | 1.2 | Br 77% |
| 35.8 | A | 0.0052 | 0.0563 | 0.629 | 0.625 | 0.37 | 0.7 | Br 89% |
| 36.1 | A | 0.0003 | 0.0161 | 0.127 | 0.117 | 0.61 | 0.1 | Br 90% |
| 36.3 | A | 0.0005 | 0.211 | 1.50 | 1.47 | 0.73 | 1.5 | Br 84% |
| 37.2 | A | 0.0056 | 0.310 | 2.42 | 2.12 | 0.62 | 2.1 | Br 86% |
| 37.4 | A | 0 | 0.316 | 2.21 | 2.46 | 0.75 | 2.4 | Br 88% |
| 38.1 | A | 0.0022 | 0.388 | 2.82 | 2.81 | 0.70 | 2.6 | Br 85% |
| 39.0 | A | 0.0002 | 0.134 | 0.950 | 0.975 | 0.74 | 0.9 | Br 86% |
| 39.5 | A | 0.0048 | 0.385 | 2.91 | 2.87 | 0.66 | 2.5 | Br 85% |
| 40.1 | A | 0.0006 | 0.0656 | 0.485 | 0.475 | 0.68 | 0.4 | Br 92% |
| 40.8 | A | 0.0011 | 0.162 | 1.18 | 1.18 | 0.70 | 1.0 | Br 96% |
| 40.9 | A | 0 | 0.0377 | 0.264 | 0.264 | 0.75 | 0.2 | Br 94% |
| 41.5 | A | 0.0001 | 0.0105 | 0.0787 | 0.0814 | 0.66 | 0.1 | Br 93% |
| 41.9 | A | 0.0030 | 0.0583 | 0.543 | 0.559 | 0.48 | 0.4 | Br 92% |
| 42.3 | A | 0.0029 | 0.364 | 2.68 | 2.67 | 0.69 | 2.0 | Br 92% |
| 42.9 | A | 0.0001 | 0.166 | 1.17 | 1.16 | 0.75 | 0.9 | Br 88% |
| 43.3 | A | 0.0002 | 0.278 | 1.96 | 1.99 | 0.74 | 1.4 | Br 95% |
| 43.9 | A | 0.0003 | 0.302 | 2.13 | 2.08 | 0.74 | 1.5 | Br 90% |
| 45.0 | A | 0.0061 | 0.0136 | 0.368 | 0.354 | 0.12 | 0.2 | Br 90% |
| 45.3 | A | 0 | 0.0146 | 0.103 | 0.0994 | 0.74 | 0.1 | Br 98% |
| 45.7 | A | 0.0039 | 0.128 | 1.07 | 1.08 | 0.56 | 0.7 | Br 95% |
| 45.9 | A | 0.0001 | 0.0462 | 0.329 | 0.335 | 0.73 | 0.2 | Br 97% |
| 46.2 | A | 0 | 0.563 | 3.94 | 3.91 | 0.75 | 2.5 | Br 93% |
| 47.1 | A | 0.0008 | 0.458 | 3.24 | 3.23 | 0.73 | 2.0 | Br 90% |
| 47.5 | A | 0.0001 | 0.0199 | 0.144 | 0.143 | 0.71 | 0.1 | Br 93% |
| 47.7 | A | 0.0018 | 0.181 | 1.35 | 1.34 | 0.67 | 0.8 | Br 96% |
| 48.3 | A | 0.0002 | 0.0738 | 0.524 | 0.530 | 0.73 | 0.3 | Br 97% |
| 48.9 | A | 0 | 0.0351 | 0.246 | 0.243 | 0.75 | 0.1 | Br 94% |
| 50.6 | A | 0.0318 | 0.464 | 4.68 | 4.69 | 0.42 | 2.5 | Br 96% |
| 50.9 | A | 0.0132 | 0.294 | 2.65 | 2.59 | 0.50 | 1.4 | Br 95% |
| 51.5 | A | 0.0038 | 0.806 | 5.81 | 5.78 | 0.71 | 3.0 | Br 95% |
| 52.1 | A | 0.0029 | 0.309 | 2.30 | 2.28 | 0.68 | 1.2 | Br 93% |
| 53.2 | A | 0.0018 | 0.155 | 1.17 | 1.17 | 0.66 | 0.6 | Br 93% |
| 53.8 | A | 0.0020 | 0.0781 | 0.636 | 0.659 | 0.58 | 0.3 | Br 90% |
| 54.3 | A | 0.0003 | 0.348 | 2.45 | 2.44 | 0.74 | 1.2 | Br 99% |
| 54.9 | A | 0.0026 | 0.182 | 1.39 | 1.39 | 0.65 | 0.6 | Br 97% |
| 62.8 | A | 0.0015 | 1.02 | 7.23 | 7.23 | 0.74 | 2.6 | Br 97% |
| 65.2 | A | 0.0364 | 1.70 | 13.5 | 13.4 | 0.60 | 4.5 | Br 97% |
| 66.4 | A | 0 | 8.38 | 58.7 | 58.2 | 0.75 | 18.9 | Br 92% |
| 69.0 | A | 0.0043 | 4.16 | 29.3 | 27.7 | 0.74 | 8.4 | Br 94% |
| 69.5 | A | 0.0001 | 1.86 | 13.0 | 13.1 | 0.75 | 3.9 | Br 95% |
| 70.4 | A | 0.0253 | 2.72 | 20.2 | 20.8 | 0.68 | 6.1 | Br 94% |
| 71.4 | A | 0.0004 | 1.61 | 11.3 | 12.1 | 0.75 | 3.4 | Br 96% |
| 72.5 | A | 0.0100 | 0.676 | 5.18 | 5.55 | 0.64 | 1.5 | Br 97% |
| 73.3 | A | 0.0001 | 3.02 | 21.2 | 20.6 | 0.75 | 5.6 | Br 89% |
| 74.4 | A | 0.0004 | 0.545 | 3.83 | 4.09 | 0.74 | 1.1 | Br 97% |
| 75.6 | A | 0.0111 | 0.955 | 7.19 | 7.27 | 0.66 | 1.9 | Br 97% |
| 76.1 | A | 0.0001 | 1.17 | 8.17 | 8.53 | 0.75 | 2.1 | Br 98% |
| 76.9 | A | 0.0047 | 0.860 | 6.23 | 6.44 | 0.71 | 1.6 | Br 98% |
| 78.1 | A | 0.0201 | 1.37 | 10.5 | 10.4 | 0.64 | 2.5 | Br 98% |
| 78.9 | A | 0.0007 | 1.91 | 13.4 | 13.3 | 0.75 | 3.1 | Br 98% |
| 79.7 | A | 0.0005 | 2.68 | 18.8 | 19.2 | 0.75 | 4.4 | Br 99% |
| 80.4 | A | 0.0015 | 2.24 | 15.8 | 15.7 | 0.74 | 3.6 | Br 99% |
| 80.6 | A | 0.0018 | 1.80 | 12.7 | 13.1 | 0.74 | 3.0 | Br 98% |
| 81.1 | A | 0.0001 | 7.85 | 55.0 | 54.8 | 0.75 | 12.3 | Br 98% |
| 81.8 | A | 0.0002 | 23.5 | 164 | 166 | 0.75 | 36.6 | Br 99% |
| 84.0 | A | 0.0002 | 6.65 | 46.6 | 48.1 | 0.75 | 10.1 | Br 85% |
| 84.7 | A | 0.0003 | 5.28 | 36.9 | 41.5 | 0.75 | 8.6 | Br 86% |
| 85.1 | A | 0.0471 | 5.59 | 41.2 | 53.4 | 0.68 | 11.0 | Br 85% |
| 85.5 | A | 0.0024 | 6.87 | 48.2 | 59.1 | 0.75 | 12.0 | Br 85% |
| 85.7 | A | 0.0059 | 3.79 | 26.8 | 72.7 | 0.74 | 14.7 | Br 85% |
| 86.1 | A | 0.0706 | 19.2 | 138 | 104 | 0.72 | 20.9 | Br 89% |
| 86.2 | A | 0.0607 | 19.7 | 141 | 96.2 | 0.72 | 19.3 | Br 89% |
| 87.3 | A | 0.0020 | 4.39 | 30.8 | 34.1 | 0.75 | 6.7 | Br 88% |
| 87.4 | A | 0.0001 | 5.99 | 41.9 | 38.8 | 0.75 | 7.6 | Br 88% |
| 87.6 | A | 0.0005 | 3.18 | 22.3 | 25.0 | 0.75 | 4.9 | Br 87% |
| 88.1 | A | 0.0028 | 4.10 | 28.8 | 27.8 | 0.74 | 5.4 | Br 87% |
| 88.2 | A | 0.0001 | 1.52 | 10.7 | 10.7 | 0.75 | 2.1 | Br 88% |
| 88.4 | A | 0.0001 | 1.97 | 13.8 | 14.4 | 0.75 | 2.8 | Br 88% |
| 88.7 | A | 0.0001 | 1.92 | 13.4 | 13.6 | 0.75 | 2.6 | Br 88% |
| 88.9 | A | 0.0014 | 3.44 | 24.1 | 24.4 | 0.75 | 4.6 | Br 88% |
| 89.2 | A | 0.0002 | 1.02 | 7.12 | 7.27 | 0.75 | 1.4 | Br 89% |
| 89.4 | A | 0.0016 | 1.39 | 9.81 | 8.88 | 0.74 | 1.7 | Br 89% |
| 89.6 | A | 0.0021 | 2.12 | 14.9 | 15.4 | 0.74 | 2.9 | Br 88% |
| 89.9 | A | 0.0001 | 0.0980 | 0.690 | 0.808 | 0.74 | 0.1 | Br 89% |
| 90.1 | A | 0.0030 | 1.26 | 8.98 | 9.64 | 0.73 | 1.8 | Br 87% |
| 90.8 | A | 0.0009 | 3.34 | 23.4 | 22.9 | 0.75 | 4.2 | Br 87% |
| 91.2 | A | 0 | 0.207 | 1.45 | 1.68 | 0.75 | 0.3 | Br 89% |
| 91.9 | A | 0.0034 | 0.553 | 4.03 | 3.97 | 0.70 | 0.7 | Br 89% |
| 92.1 | A | 0.0011 | 0.364 | 2.60 | 2.49 | 0.73 | 0.4 | Br 89% |
| 92.9 | A | 0.0025 | 0.0749 | 0.639 | 0.642 | 0.54 | 0.1 | Br 89% |
| 186.6 | A | 42.0 | 5.42 | 1927 | 1927 | 0.01 | 100.0 | Br 100% |
| 212.0 | A | 10.2 | 0.899 | 466 | 465 | 0.01 | 19.6 | Br 100%; stretches Sn–Br |
| 212.9 | A | 8.60 | 0.686 | 392 | 392 | 0.01 | 16.4 | Br 100%; stretches Sn–Br |
| 220.4 | A | 0.0509 | 13.9 | 99.4 | 106 | 0.72 | 4.2 | Br 67%, Pb 32% |
| 221.5 | A | 0.0108 | 14.2 | 99.8 | 99.0 | 0.74 | 3.9 | Br 68%, Pb 32% |
| 222.9 | A | 0.108 | 13.8 | 102 | 94.2 | 0.69 | 3.7 | Br 68%, Pb 32% |
| 230.9 | A | 0.216 | 0.0689 | 10.2 | 10.4 | 0.02 | 0.4 | Br 100% |
| 230.9 | A | 2.74 | 0.174 | 125 | 124 | 0.00 | 4.6 | Br 100% |
| 231.0 | A | 0.0126 | 0.153 | 1.64 | 1.65 | 0.39 | 0.1 | Br 100% |
| 231.2 | A | 0.979 | 0.0612 | 44.5 | 44.4 | 0.00 | 1.6 | Br 100% |
| 231.4 | A | 9.66 | 0.268 | 437 | 443 | 0.00 | 16.2 | Br 100% |
| 231.5 | A | 17.8 | 0.764 | 806 | 800 | 0.00 | 29.2 | Br 100% |
| 266.5 | A | 0.0055 | 0.989 | 7.17 | 11.1 | 0.71 | 0.3 | Br 53%, Sn 47%; stretches Sn–Br |
| 267.9 | A | 0.0018 | 1.35 | 9.51 | 19.2 | 0.74 | 0.6 | Br 53%, Sn 46%; stretches Sn–Br |
| 268.6 | A | 0.0196 | 4.16 | 30.0 | 28.8 | 0.71 | 0.8 | Br 53%, Sn 47%; stretches Sn–Br |
| 269.9 | A | 0.0274 | 6.53 | 46.9 | 37.1 | 0.72 | 1.1 | Br 53%, Sn 47%; stretches Sn–Br |
| 271.8 | A | 0.0464 | 1.24 | 10.8 | 20.7 | 0.53 | 0.6 | Br 52%, Sn 47%; stretches Sn–Br |
| 273.2 | A | 0.126 | 4.93 | 40.1 | 27.7 | 0.58 | 0.8 | Br 53%, Sn 47%; stretches Sn–Br |
| 378.1 | A | 0.0013 | 0.939 | 6.63 | 5.01 | 0.74 | 0.1 | Ti 73%, Br 27%; stretches Ti–Br |
| 378.6 | A | 0.0154 | 0.139 | 1.67 | 2.77 | 0.33 | 0.0 | Ti 73%, Br 27%; stretches Ti–Br |
| 378.7 | A | 0.0028 | 0.347 | 2.55 | 2.87 | 0.69 | 0.0 | Ti 73%, Br 27%; stretches Ti–Br |
| 379.3 | A | 0.0026 | 0.121 | 0.965 | 2.00 | 0.61 | 0.0 | Ti 73%, Br 27%; stretches Ti–Br |
| 380.2 | A | 0.0052 | 0.476 | 3.57 | 3.65 | 0.67 | 0.1 | Ti 74%, Br 26%; stretches Ti–Br |
| 381.2 | A | 0.0001 | 0.600 | 4.21 | 3.86 | 0.75 | 0.1 | Ti 73%, Br 27%; stretches Ti–Br |
| 383.1 | A | 0.0080 | 1.14 | 8.37 | 4.83 | 0.70 | 0.1 | Ti 74%, Br 26%; stretches Ti–Br |
| 384.8 | A | 0.0505 | 1.38 | 12.0 | 11.0 | 0.53 | 0.2 | Ti 73%, Br 26%; stretches Ti–Br |
| 385.5 | A | 0.0374 | 0.510 | 5.25 | 7.13 | 0.41 | 0.1 | Ti 73%, Br 27%; stretches Ti–Br |
| 386.0 | A | 0 | 1.26 | 8.84 | 9.77 | 0.75 | 0.2 | Ti 73%, Br 27%; stretches Ti–Br |
| 386.8 | A | 0.0814 | 0.717 | 8.68 | 7.53 | 0.33 | 0.1 | Ti 73%, Br 27%; stretches Ti–Br |
| 387.8 | A | 0.0958 | 1.56 | 15.2 | 15.8 | 0.44 | 0.3 | Ti 73%, Br 27%; stretches Ti–Br |
| 388.9 | A | 0.0497 | 0.817 | 7.96 | 7.82 | 0.45 | 0.1 | Ti 73%, Br 26%; stretches Ti–Br |
| 390.7 | A | 0.0540 | 1.01 | 9.53 | 8.58 | 0.47 | 0.1 | Ti 73%, Br 27%; stretches Ti–Br |
| 392.3 | A | 0.0043 | 0.673 | 4.91 | 4.77 | 0.70 | 0.1 | Ti 74%, Br 26%; stretches Ti–Br |
| 392.8 | A | 0.0049 | 0.581 | 4.29 | 4.70 | 0.69 | 0.1 | Ti 74%, Br 26%; stretches Ti–Br |
| 393.4 | A | 0.0310 | 0.371 | 3.99 | 3.86 | 0.39 | 0.1 | Ti 74%, Br 26%; stretches Ti–Br |
| 394.3 | A | 0.0203 | 0.830 | 6.72 | 7.25 | 0.59 | 0.1 | Ti 74%, Br 26%; stretches Ti–Br |

The Raman tensors are static ones, which hold for a laser well below the crystal's electronic transitions. On its k-mesh, r²SCAN+rVV10 gives 1.95 eV for both the gap and the smallest direct gap. The r²SCAN run for the field gives a gap of 1.95 eV on its own mesh. The laser's 2.33 eV is above every gap calculated here, so the crystal is likely to absorb the light and scatter it resonantly.

These gaps are only a guide to where absorption starts, since semilocal functionals tend to make gaps too small, a k-mesh can miss the band edges, and excitons are left out. The modes' frequencies and symmetries don't depend on the laser, but the strengths are those of scattering far from resonance, and a spectrum measured with this laser may have different ones.

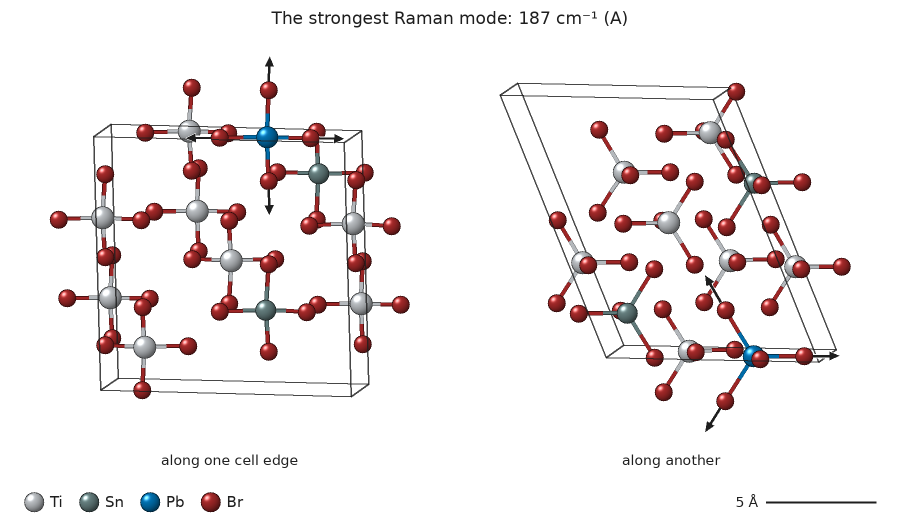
The strongest Raman mode of ordering F1-18 (P1), at 187 cm⁻¹ (A). Its kinetic energy and motion: Br 100%. The arrows give the atoms' displacements, much enlarged and seen along two edges of the cell. Those under 15% of the largest are left out.

With each line a Lorentzian of 6 cm⁻¹, an assumed width, the spectrum's peaks are as follows, in % of the tallest.

| cm⁻¹ | Height |
| --- | --- |
| 38 | 14.6 |
| 51 | 12.0 |
| 69 | 31.1 |
| 86 | 100.0 |
| 187 | 70.2 |
| 212 | 27.2 |
| 222 | 13.5 |
| 231 | 37.8 |
| 269 | 2.6 |
| 387 | 0.8 |

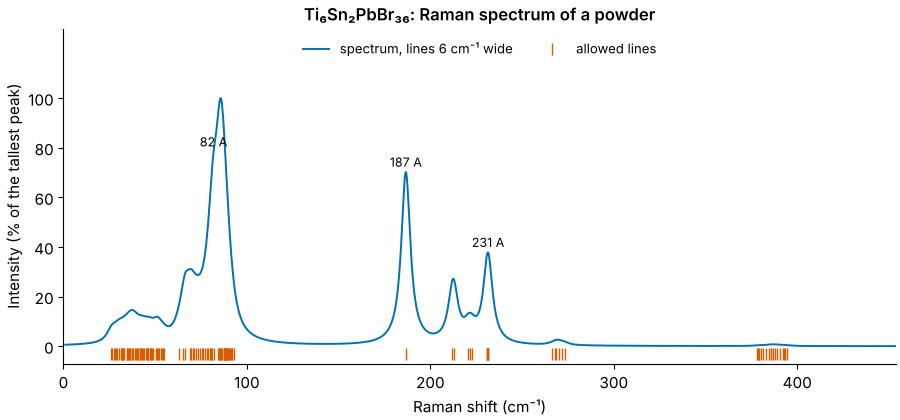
The Stokes Raman spectrum of a powder of ordering F1-18 (P1), for a laser at 532 nm and 300 K, with resonance left out, with an assumed width of 6 cm⁻¹. The ticks mark every real line that symmetry allows.

#### Error bars

The program's estimate of 0.0409 Å² is 0% of the largest slope, 39.2 Å². An area goes as a slope's square, so the strongest lines' areas are within about 1%, and weak lines' less well.

The error bars are numerical, and rounded up. They leave out the functional's own error, which is usually the larger, and all effects of temperature.

### The polymorph's average

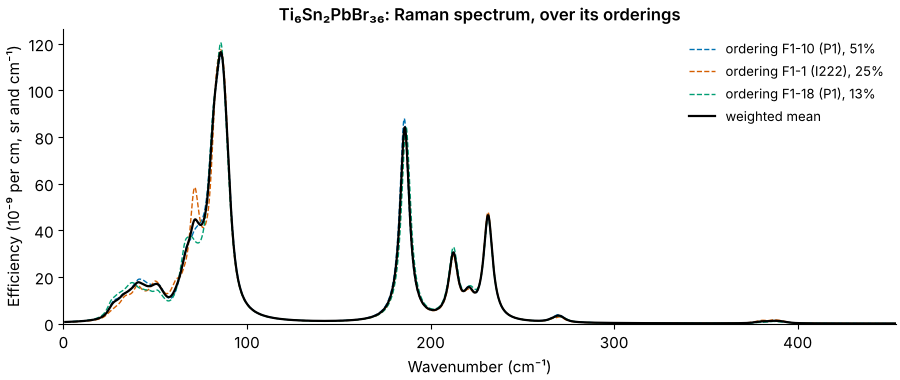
The Raman spectrum of each ordering that was calculated, with the share of the polymorph that it stands for at 300 K, and their mean, weighted by those shares alone. Real disorder would also widen the lines.


```
Our DFT code, r²SCAN, the Raman tensors by third-order perturbation theory: 45 atoms (P1 at rest), 3×2×2 k-points, 500 eV, 23 s on one NVIDIA H100 GPU
Our DFT code, r²SCAN, the Raman tensors by third-order perturbation theory: 45 atoms (I222 at rest), 3×2×2 k-points, 500 eV, 15.5 min on one NVIDIA H100 GPU
Our DFT code, r²SCAN, the Raman tensors by third-order perturbation theory: 45 atoms (P1 at rest), 3×2×2 k-points, 500 eV, 36 s on one NVIDIA H100 GPU
```

### Limits

The polarisability is the static one. Widths are assumed, and overtones and longitudinal lines are left out.

## The vibrations under pressure: polymorph F1 of Ti6Sn2PbBr36

### Ordering F1-10 (P1)

It stands for 51% of the polymorph at 300 K. Its modes are its own, so what follows isn't averaged with other orderings.

The modes are from r²SCAN+rVV10, in our DFT code.

Pressure shortens bonds and usually raises their frequencies, and a mode that falls instead may point to a coming distortion. The elastic constants and the atoms' shifts under strain, from strained cells, gave the cell and the atoms for a small pressure of each sign. Each of those cells then had its force constants calculated as the relaxed one had, by displacements of 0.015 Å in r²SCAN+rVV10, in our DFT code.

### The squeezed cell

Its vectors, as rows in Å, are:

```
10.9908  -0.0007   0.0012
 5.4654  11.7950  -0.0058
 5.4627   0.1069  11.7921
```

It returned this stress in GPa, positive in tension:

```
-0.0981   0.0015   0.0003
 0.0015  -0.0972  -0.0002
 0.0003  -0.0002  -0.0977
```

So its pressure is +0.1037 GPa from the relaxed cell's -0.0061, at a volume -1.20% from it. The largest force left on an atom is 4.8 meV/Å. Its displaced cells returned these forces in eV/Å, with the shifts in Å:

```
at rest
Ti1 0.00084 -0.00027 -0.00062
Ti2 0.00064 -0.00257 -0.00013
Ti3 0.00012 0.00170 0.00178
Ti4 -0.00092 -0.00039 -0.00016
Ti5 0.00184 0.00363 -0.00046
Ti6 -0.00027 -0.00074 -0.00058
Br1 0.00063 -0.00033 -0.00071
Br2 0.00010 -0.00032 -0.00057
Br3 -0.00134 -0.00004 -0.00195
Br4 0.00233 0.00017 0.00216
Br5 -0.00142 0.00121 0.00070
Br6 0.00202 0.00016 0.00215
Br7 -0.00244 -0.00416 0.00010
Br8 0.00001 -0.00023 -0.00090
Br9 -0.00105 0.00009 0.00204
Br10 0.00068 -0.00022 -0.00052
Br11 -0.00159 -0.00212 0.00046
Br12 -0.00035 0.00015 -0.00062
Br13 -0.00147 0.00105 0.00014
Br14 -0.00006 0.00050 -0.00018
Br15 0.00052 -0.00009 0.00142
Br16 0.00067 -0.00011 -0.00144
Br17 -0.00153 0.00250 0.00034
Br18 0.00197 -0.00053 -0.00317
Br19 0.00028 0.00023 -0.00024
Br20 0.00226 0.00331 0.00005
Br21 -0.00025 -0.00045 -0.00016
Br22 0.00137 -0.00284 0.00019
Br23 -0.00184 -0.00273 0.00009
Br24 -0.00002 0.00072 -0.00050
Br25 -0.00084 0.00056 -0.00065
Br26 0.00125 -0.00050 -0.00149
Br27 -0.00133 -0.00030 -0.00165
Br28 0.00122 -0.00005 0.00162
Br29 -0.00168 0.00239 -0.00020
Br30 0.00127 -0.00005 -0.00196
Br31 -0.00075 0.00071 -0.00042
Br32 0.00224 0.00263 -0.00011
Br33 -0.00189 0.00062 0.00223
Br34 -0.00033 -0.00008 -0.00012
Br35 -0.00241 -0.00273 -0.00051
Br36 0.00104 0.00004 0.00159
Sn1 0.00038 -0.00072 0.00179
Sn2 -0.00076 -0.00073 0.00158
Pb1 0.00085 0.00093 -0.00042

Ti1 moved by 0.01500 0.00000 0.00000
Ti1 -0.29267 -0.00057 0.00135
Ti2 -0.00028 -0.00385 -0.00080
Ti3 -0.00112 0.00180 0.00149
Ti4 0.00553 -0.00192 -0.00162
Ti5 0.00496 0.00368 -0.00412
Ti6 -0.00149 -0.00104 -0.00051
Br1 0.00040 0.00182 -0.00081
Br2 0.00026 -0.00034 -0.00071
Br3 -0.00229 -0.00013 -0.00304
Br4 0.00300 0.00020 0.00223
Br5 -0.00128 0.00100 0.00075
Br6 0.07444 0.00026 0.08261
Br7 -0.00332 -0.00515 -0.00009
Br8 0.00206 -0.00113 -0.00001
Br9 -0.00249 0.00055 0.00474
Br10 0.00046 0.00014 -0.00057
Br11 -0.00139 -0.00181 0.00040
Br12 0.00056 0.00022 -0.00098
Br13 -0.00235 0.00198 -0.00003
Br14 -0.00112 0.00073 0.00048
Br15 0.00089 -0.00059 0.00197
Br16 0.06936 -0.00173 -0.08069
Br17 -0.00080 0.00262 0.00043
Br18 0.00272 -0.00046 -0.00307
Br19 0.00120 -0.00015 -0.00015
Br20 0.00286 0.00413 -0.00022
Br21 -0.00027 -0.00022 0.00015
Br22 -0.00012 -0.00009 0.00068
Br23 0.07290 0.08248 -0.00184
Br24 -0.00113 0.00097 -0.00127
Br25 -0.00070 0.00040 -0.00067
Br26 -0.00008 -0.00054 0.00102
Br27 -0.00016 0.00005 -0.00147
Br28 0.00144 -0.00012 0.00191
Br29 0.06865 -0.08021 -0.00109
Br30 0.00138 -0.00001 -0.00211
Br31 0.00001 0.00143 -0.00044
Br32 0.00133 0.00159 -0.00022
Br33 -0.00205 0.00047 0.00259
Br34 -0.00030 0.00066 -0.00058
Br35 -0.00168 -0.00270 -0.00042
Br36 0.00198 0.00008 0.00252
Sn1 -0.00100 -0.00027 0.00222
Sn2 0.00223 -0.00466 0.00182
Pb1 -0.00052 0.00048 -0.00184

Ti1 moved by -0.01500 0.00000 0.00000
Ti1 0.29434 -0.00029 -0.00221
Ti2 0.00155 -0.00130 0.00053
Ti3 0.00137 0.00159 0.00206
Ti4 -0.00736 0.00112 0.00133
Ti5 -0.00126 0.00359 0.00317
Ti6 0.00096 -0.00043 -0.00065
Br1 0.00088 -0.00251 -0.00061
Br2 -0.00006 -0.00030 -0.00044
Br3 -0.00040 0.00006 -0.00088
Br4 0.00166 0.00013 0.00209
Br5 -0.00156 0.00142 0.00065
Br6 -0.07198 0.00009 -0.08197
Br7 -0.00155 -0.00318 0.00029
Br8 -0.00203 0.00063 -0.00180
Br9 0.00042 -0.00037 -0.00068
Br10 0.00089 -0.00058 -0.00047
Br11 -0.00179 -0.00241 0.00052
Br12 -0.00125 0.00009 -0.00027
Br13 -0.00059 0.00013 0.00032
Br14 0.00101 0.00028 -0.00084
Br15 0.00015 0.00042 0.00088
Br16 -0.06937 0.00159 0.08125
Br17 -0.00227 0.00237 0.00023
Br18 0.00122 -0.00057 -0.00325
Br19 -0.00064 0.00063 -0.00034
Br20 0.00165 0.00248 0.00033
Br21 -0.00022 -0.00068 -0.00048
Br22 0.00285 -0.00557 -0.00030
Br23 -0.07502 -0.08426 0.00192
Br24 0.00108 0.00047 0.00027
Br25 -0.00099 0.00072 -0.00063
Br26 0.00256 -0.00045 -0.00398
Br27 -0.00250 -0.00066 -0.00181
Br28 0.00100 0.00002 0.00133
Br29 -0.07065 0.08151 0.00065
Br30 0.00115 -0.00009 -0.00180
Br31 -0.00151 0.00000 -0.00040
Br32 0.00316 0.00368 -0.00001
Br33 -0.00173 0.00078 0.00187
Br34 -0.00037 -0.00081 0.00034
Br35 -0.00313 -0.00276 -0.00059
Br36 0.00011 0.00000 0.00067
Sn1 0.00175 -0.00117 0.00135
Sn2 -0.00376 0.00323 0.00134
Pb1 0.00222 0.00139 0.00101

Ti1 moved by 0.00631 0.01361 -0.00001
Ti1 -0.12819 -0.26967 0.00002
Ti2 -0.00112 -0.00371 -0.00181
Ti3 -0.00069 0.00394 0.00436
Ti4 0.00063 -0.00253 -0.00209
Ti5 0.00314 0.00340 -0.00205
Ti6 -0.00067 0.00139 0.00211
Br1 0.00008 -0.00003 -0.00071
Br2 -0.00007 -0.00051 -0.00004
Br3 -0.00135 -0.00001 -0.00193
Br4 0.00192 0.00063 0.00106
Br5 -0.00067 -0.00008 0.00064
Br6 0.03254 0.01267 0.03635
Br7 -0.00279 -0.00428 -0.00016
Br8 0.00063 -0.00200 -0.00030
Br9 -0.00139 0.00039 0.00353
Br10 0.00070 -0.00026 -0.00053
Br11 -0.00216 -0.00305 0.00036
Br12 0.00046 0.00043 0.00040
Br13 -0.00186 0.00174 0.00024
Br14 -0.00153 -0.00012 0.00046
Br15 0.00099 -0.00110 0.00221
Br16 0.02867 0.01166 -0.03387
Br17 -0.00037 0.00183 0.00025
Br18 0.00312 0.00006 -0.00438
Br19 0.00009 -0.00043 0.00040
Br20 0.00301 0.00440 -0.00012
Br21 -0.00017 -0.00093 0.00003
Br22 0.00089 -0.00082 0.00107
Br23 0.10874 0.15485 -0.00284
Br24 -0.00164 0.00022 -0.00120
Br25 -0.00044 -0.00030 -0.00039
Br26 0.00072 -0.00104 -0.00044
Br27 0.00045 0.00000 -0.00092
Br28 0.00073 -0.00012 0.00097
Br29 -0.04495 0.08588 -0.00009
Br30 0.00190 -0.00011 -0.00289
Br31 -0.00189 -0.00004 -0.00046
Br32 0.00278 0.00310 0.00006
Br33 -0.00222 0.00057 0.00282
Br34 -0.00003 -0.00128 0.00059
Br35 -0.00277 -0.00337 -0.00075
Br36 0.00144 0.00014 0.00201
Sn1 -0.00032 0.00158 -0.00092
Sn2 0.00424 0.00071 0.00172
Pb1 -0.00060 0.00621 -0.00276

Ti1 moved by -0.00631 -0.01361 0.00001
Ti1 0.11902 0.25951 -0.00084
Ti2 0.00237 -0.00146 0.00152
Ti3 0.00097 -0.00052 -0.00083
Ti4 -0.00245 0.00173 0.00178
Ti5 0.00056 0.00387 0.00110
Ti6 0.00013 -0.00285 -0.00323
Br1 0.00117 -0.00061 -0.00072
Br2 0.00027 -0.00013 -0.00111
Br3 -0.00134 -0.00006 -0.00199
Br4 0.00274 -0.00030 0.00323
Br5 -0.00216 0.00249 0.00076
Br6 -0.02818 -0.01170 -0.03223
Br7 -0.00210 -0.00405 0.00036
Br8 -0.00059 0.00150 -0.00148
Br9 -0.00070 -0.00020 0.00054
Br10 0.00065 -0.00018 -0.00051
Br11 -0.00102 -0.00118 0.00056
Br12 -0.00117 -0.00014 -0.00167
Br13 -0.00107 0.00037 0.00004
Br14 0.00139 0.00113 -0.00081
Br15 0.00006 0.00090 0.00066
Br16 -0.02696 -0.01126 0.03105
Br17 -0.00268 0.00316 0.00040
Br18 0.00080 -0.00112 -0.00192
Br19 0.00047 0.00088 -0.00088
Br20 0.00151 0.00223 0.00022
Br21 -0.00032 0.00001 -0.00035
Br22 0.00182 -0.00483 -0.00070
Br23 -0.10472 -0.15050 0.00276
Br24 0.00157 0.00123 0.00019
Br25 -0.00125 0.00142 -0.00091
Br26 0.00174 0.00005 -0.00251
Br27 -0.00309 -0.00060 -0.00234
Br28 0.00172 0.00002 0.00227
Br29 0.04404 -0.08254 -0.00034
Br30 0.00064 0.00001 -0.00103
Br31 0.00039 0.00147 -0.00038
Br32 0.00172 0.00216 -0.00028
Br33 -0.00157 0.00067 0.00166
Br34 -0.00064 0.00110 -0.00082
Br35 -0.00206 -0.00212 -0.00027
Br36 0.00065 -0.00006 0.00118
Sn1 0.00111 -0.00298 0.00453
Sn2 -0.00570 -0.00221 0.00144
Pb1 0.00228 -0.00428 0.00188

Ti1 moved by 0.00630 0.00012 0.01361
Ti1 -0.11552 -0.00327 -0.25823
Ti2 -0.00020 -0.00445 0.00441
Ti3 -0.00030 0.00442 0.00388
Ti4 0.00059 -0.00236 -0.00222
Ti5 0.00644 0.00354 0.00090
Ti6 -0.00105 0.00192 0.00169
Br1 0.00036 0.00051 -0.00248
Br2 0.00052 -0.00007 -0.00142
Br3 -0.00083 0.00015 -0.00150
Br4 0.00193 -0.00006 0.00152
Br5 -0.00076 0.00026 0.00066
Br6 0.10322 0.00067 0.14788
Br7 -0.00366 -0.00536 -0.00031
Br8 0.00280 -0.00124 -0.00028
Br9 -0.00149 0.00097 0.00398
Br10 0.00029 0.00036 -0.00070
Br11 -0.00211 -0.00282 0.00045
Br12 -0.00047 0.00083 -0.00123
Br13 -0.00277 0.00232 -0.00030
Br14 -0.00054 0.00092 0.00052
Br15 0.00102 -0.00024 0.00204
Br16 -0.04492 0.00112 0.08421
Br17 -0.00038 0.00123 0.00091
Br18 0.00315 -0.00064 -0.00383
Br19 0.00114 0.00140 0.00005
Br20 0.00300 0.00429 -0.00031
Br21 -0.00003 -0.00018 0.00001
Br22 0.00101 -0.00135 0.00053
Br23 0.02777 0.03117 0.01150
Br24 -0.00034 0.00052 -0.00030
Br25 -0.00107 0.00115 -0.00086
Br26 0.00047 -0.00048 -0.00067
Br27 -0.00216 -0.00022 -0.00319
Br28 0.00067 -0.00017 0.00066
Br29 0.02589 -0.02993 0.01121
Br30 0.00204 -0.00012 -0.00324
Br31 -0.00047 0.00100 -0.00029
Br32 0.00226 0.00269 -0.00010
Br33 -0.00072 0.00082 0.00037
Br34 -0.00039 0.00106 -0.00036
Br35 -0.00278 -0.00390 0.00000
Br36 -0.00016 0.00002 0.00016
Sn1 -0.00034 -0.00360 0.00407
Sn2 0.00038 -0.00228 0.00180
Pb1 -0.00145 -0.00057 -0.00162

Ti1 moved by -0.00630 -0.00012 -0.01361
Ti1 0.12805 0.00258 0.26650
Ti2 0.00148 -0.00066 -0.00472
Ti3 0.00055 -0.00107 -0.00034
Ti4 -0.00243 0.00157 0.00193
Ti5 -0.00280 0.00372 -0.00179
Ti6 0.00049 -0.00336 -0.00288
Br1 0.00094 -0.00122 0.00106
Br2 -0.00032 -0.00056 0.00028
Br3 -0.00187 -0.00023 -0.00241
Br4 0.00276 0.00040 0.00283
Br5 -0.00208 0.00217 0.00074
Br6 -0.10681 -0.00028 -0.15328
Br7 -0.00120 -0.00296 0.00052
Br8 -0.00280 0.00072 -0.00153
Br9 -0.00057 -0.00078 0.00006
Br10 0.00107 -0.00081 -0.00033
Br11 -0.00107 -0.00141 0.00047
Br12 -0.00021 -0.00053 0.00001
Br13 -0.00014 -0.00024 0.00058
Br14 0.00043 0.00008 -0.00089
Br15 0.00002 0.00008 0.00081
Br16 0.04378 -0.00129 -0.08562
Br17 -0.00266 0.00374 -0.00023
Br18 0.00078 -0.00039 -0.00249
Br19 -0.00056 -0.00090 -0.00052
Br20 0.00150 0.00230 0.00043
Br21 -0.00045 -0.00073 -0.00035
Br22 0.00172 -0.00432 -0.00015
Br23 -0.03182 -0.03652 -0.01197
Br24 0.00030 0.00093 -0.00070
Br25 -0.00061 -0.00003 -0.00043
Br26 0.00204 -0.00051 -0.00235
Br27 -0.00050 -0.00039 -0.00007
Br28 0.00177 0.00008 0.00258
Br29 -0.02964 0.03464 -0.01223
Br30 0.00049 0.00002 -0.00067
Br31 -0.00104 0.00042 -0.00054
Br32 0.00223 0.00257 -0.00013
Br33 -0.00307 0.00043 0.00412
Br34 -0.00028 -0.00123 0.00013
Br35 -0.00203 -0.00153 -0.00102
Br36 0.00224 0.00006 0.00301
Sn1 0.00107 0.00213 -0.00053
Sn2 -0.00192 0.00085 0.00134
Pb1 0.00317 0.00247 0.00080

Ti2 moved by 0.01500 0.00000 0.00000
Ti1 -0.00008 -0.00177 -0.00110
Ti2 -0.29331 -0.00162 -0.00040
Ti3 -0.00075 0.00114 0.00032
Ti4 -0.00220 -0.00061 0.00002
Ti5 0.00828 0.00495 0.00088
Ti6 0.00617 -0.00204 -0.00190
Br1 0.00100 -0.00096 -0.00020
Br2 0.00054 0.00019 -0.00120
Br3 -0.00058 0.00001 -0.00197
Br4 0.00133 0.00010 0.00105
Br5 -0.00155 0.00153 0.00054
Br6 0.00311 0.00046 0.00218
Br7 -0.00381 -0.00677 -0.00036
Br8 0.00113 -0.00053 -0.00078
Br9 -0.00085 0.00015 0.00179
Br10 0.07192 -0.08076 -0.00004
Br11 -0.00259 -0.00324 0.00039
Br12 -0.00044 -0.00002 -0.00111
Br13 -0.00246 0.00219 0.00019
Br14 0.00169 -0.00024 0.00037
Br15 0.00065 -0.00010 0.00160
Br16 0.00056 -0.00027 -0.00114
Br17 -0.00297 0.00514 0.00084
Br18 0.00169 -0.00055 -0.00268
Br19 0.00039 -0.00034 0.00010
Br20 0.07285 0.08325 -0.00008
Br21 0.00082 -0.00061 0.00017
Br22 0.00212 -0.00283 0.00013
Br23 -0.00116 -0.00182 -0.00021
Br24 0.00005 0.00107 -0.00112
Br25 0.00088 0.00104 -0.00135
Br26 0.00026 -0.00041 -0.00038
Br27 0.07047 0.00006 0.08196
Br28 0.00186 -0.00032 0.00251
Br29 -0.00197 0.00288 -0.00023
Br30 -0.00014 0.00047 0.00067
Br31 -0.00084 0.00023 -0.00061
Br32 0.00243 0.00288 -0.00017
Br33 0.07110 -0.00030 -0.08187
Br34 -0.00019 -0.00028 -0.00010
Br35 -0.00131 -0.00270 -0.00018
Br36 -0.00040 -0.00047 -0.00106
Sn1 -0.00095 -0.00039 0.00342
Sn2 -0.00202 0.00084 0.00200
Pb1 -0.00075 0.00138 -0.00092

Ti2 moved by -0.01500 0.00000 0.00000
Ti1 0.00176 0.00123 -0.00013
Ti2 0.29459 -0.00356 0.00021
Ti3 0.00099 0.00225 0.00323
Ti4 0.00037 -0.00016 -0.00034
Ti5 -0.00459 0.00228 -0.00176
Ti6 -0.00670 0.00061 0.00071
Br1 0.00025 0.00030 -0.00123
Br2 -0.00034 -0.00083 0.00006
Br3 -0.00211 -0.00007 -0.00193
Br4 0.00334 0.00024 0.00329
Br5 -0.00128 0.00088 0.00085
Br6 0.00093 -0.00014 0.00210
Br7 -0.00105 -0.00153 0.00057
Br8 -0.00111 0.00007 -0.00104
Br9 -0.00124 0.00003 0.00229
Br10 -0.07204 0.08392 -0.00104
Br11 -0.00060 -0.00100 0.00053
Br12 -0.00025 0.00031 -0.00013
Br13 -0.00048 -0.00007 0.00009
Br14 -0.00180 0.00125 -0.00071
Br15 0.00038 -0.00008 0.00125
Br16 0.00077 0.00004 -0.00174
Br17 -0.00007 -0.00016 -0.00017
Br18 0.00224 -0.00050 -0.00365
Br19 0.00018 0.00081 -0.00058
Br20 -0.06977 -0.08020 0.00020
Br21 -0.00132 -0.00031 -0.00050
Br22 0.00063 -0.00285 0.00026
Br23 -0.00253 -0.00364 0.00038
Br24 -0.00010 0.00038 0.00012
Br25 -0.00257 0.00006 0.00006
Br26 0.00224 -0.00057 -0.00263
Br27 -0.07171 -0.00066 -0.08171
Br28 0.00059 0.00022 0.00073
Br29 -0.00140 0.00190 -0.00016
Br30 0.00265 -0.00056 -0.00457
Br31 -0.00066 0.00119 -0.00023
Br32 0.00205 0.00237 -0.00005
Br33 -0.07340 0.00152 0.08272
Br34 -0.00048 0.00012 -0.00015
Br35 -0.00350 -0.00275 -0.00085
Br36 0.00247 0.00055 0.00421
Sn1 0.00170 -0.00105 0.00016
Sn2 0.00051 -0.00232 0.00116
Pb1 0.00245 0.00048 0.00008

Ti2 moved by 0.00631 0.01361 -0.00001
Ti1 -0.00069 -0.00148 -0.00217
Ti2 -0.11684 -0.26095 0.00031
Ti3 -0.00075 0.00630 -0.00017
Ti4 -0.00125 0.00171 0.00253
Ti5 0.00593 0.00269 -0.00125
Ti6 0.00107 -0.00272 -0.00245
Br1 0.00050 -0.00018 -0.00047
Br2 -0.00015 -0.00094 -0.00019
Br3 -0.00178 0.00049 -0.00315
Br4 0.00238 0.00018 0.00222
Br5 -0.00021 -0.00079 0.00086
Br6 0.00366 0.00042 0.00270
Br7 -0.00324 -0.00442 0.00056
Br8 -0.00015 -0.00101 -0.00170
Br9 -0.00040 0.00008 0.00115
Br10 -0.04508 0.08288 -0.00134
Br11 -0.00106 -0.00168 0.00062
Br12 -0.00043 -0.00048 -0.00068
Br13 -0.00284 0.00247 0.00034
Br14 -0.00091 0.00040 -0.00004
Br15 0.00040 -0.00025 0.00095
Br16 0.00034 -0.00015 -0.00083
Br17 -0.00185 0.00446 0.00123
Br18 0.00157 -0.00069 -0.00257
Br19 -0.00018 -0.00172 0.00062
Br20 0.10271 0.15016 -0.00059
Br21 0.00064 -0.00026 -0.00125
Br22 0.00248 -0.00352 -0.00009
Br23 -0.00115 -0.00172 -0.00011
Br24 0.00007 0.00083 0.00008
Br25 0.00034 -0.00072 -0.00085
Br26 0.00036 -0.00047 -0.00048
Br27 0.02891 0.01195 0.03330
Br28 0.00200 -0.00039 0.00267
Br29 -0.00173 0.00245 -0.00020
Br30 0.00100 0.00027 -0.00061
Br31 -0.00090 0.00047 -0.00026
Br32 0.00163 0.00162 -0.00024
Br33 0.02770 0.01243 -0.03184
Br34 0.00002 -0.00086 -0.00043
Br35 -0.00318 -0.00439 -0.00042
Br36 0.00016 -0.00008 0.00077
Sn1 0.00069 0.00486 0.00076
Sn2 0.00016 -0.00058 0.00030
Pb1 0.00007 0.00331 0.00240

Ti2 moved by -0.00631 -0.01361 0.00001
Ti1 0.00239 0.00096 0.00096
Ti2 0.12870 0.26567 -0.00063
Ti3 0.00102 -0.00296 0.00375
Ti4 -0.00057 -0.00250 -0.00289
Ti5 -0.00231 0.00458 0.00033
Ti6 -0.00161 0.00127 0.00128
Br1 0.00075 -0.00047 -0.00097
Br2 0.00036 0.00029 -0.00095
Br3 -0.00091 -0.00056 -0.00073
Br4 0.00229 0.00016 0.00212
Br5 -0.00264 0.00323 0.00054
Br6 0.00036 -0.00011 0.00156
Br7 -0.00159 -0.00389 -0.00037
Br8 0.00018 0.00058 -0.00010
Br9 -0.00170 0.00011 0.00294
Br10 0.04403 -0.08201 0.00028
Br11 -0.00213 -0.00256 0.00030
Br12 -0.00026 0.00077 -0.00056
Br13 -0.00007 -0.00038 -0.00007
Br14 0.00080 0.00062 -0.00033
Br15 0.00063 0.00008 0.00190
Br16 0.00099 -0.00008 -0.00206
Br17 -0.00119 0.00051 -0.00055
Br18 0.00236 -0.00036 -0.00376
Br19 0.00076 0.00221 -0.00110
Br20 -0.10572 -0.15342 0.00074
Br21 -0.00112 -0.00065 0.00090
Br22 0.00026 -0.00215 0.00050
Br23 -0.00255 -0.00376 0.00030
Br24 -0.00012 0.00061 -0.00108
Br25 -0.00201 0.00182 -0.00044
Br26 0.00215 -0.00053 -0.00252
Br27 -0.03190 -0.01322 -0.03643
Br28 0.00043 0.00031 0.00055
Br29 -0.00163 0.00233 -0.00019
Br30 0.00152 -0.00036 -0.00329
Br31 -0.00059 0.00096 -0.00057
Br32 0.00287 0.00363 0.00002
Br33 -0.03181 -0.01184 0.03617
Br34 -0.00068 0.00070 0.00018
Br35 -0.00163 -0.00104 -0.00062
Br36 0.00194 0.00016 0.00242
Sn1 0.00004 -0.00631 0.00281
Sn2 -0.00168 -0.00092 0.00288
Pb1 0.00159 -0.00149 -0.00321

Ti2 moved by 0.00630 0.00012 0.01361
Ti1 -0.00017 -0.00231 0.00405
Ti2 -0.12849 -0.00410 -0.26904
Ti3 -0.00139 0.00005 0.00061
Ti4 -0.00163 0.00212 0.00214
Ti5 0.00597 0.00285 -0.00144
Ti6 0.00107 -0.00263 -0.00254
Br1 0.00043 0.00002 -0.00134
Br2 0.00004 -0.00005 -0.00047
Br3 -0.00185 -0.00027 -0.00268
Br4 0.00286 0.00034 0.00260
Br5 -0.00178 0.00185 0.00065
Br6 0.00125 0.00013 0.00051
Br7 -0.00334 -0.00502 -0.00002
Br8 0.00006 -0.00163 -0.00054
Br9 -0.00025 0.00003 0.00082
Br10 0.03090 -0.03461 0.01238
Br11 -0.00153 -0.00205 0.00044
Br12 -0.00052 0.00033 -0.00089
Br13 -0.00235 0.00204 0.00019
Br14 0.00111 0.00040 -0.00144
Br15 0.00035 -0.00048 0.00084
Br16 0.00190 0.00002 -0.00350
Br17 -0.00183 0.00387 0.00065
Br18 0.00192 -0.00053 -0.00310
Br19 0.00037 0.00082 -0.00013
Br20 0.03300 0.03824 0.01291
Br21 0.00082 -0.00140 -0.00069
Br22 0.00243 -0.00398 0.00065
Br23 -0.00094 -0.00158 -0.00028
Br24 -0.00051 0.00156 -0.00250
Br25 -0.00168 0.00072 -0.00065
Br26 -0.00016 -0.00027 -0.00005
Br27 0.10675 0.00009 0.15551
Br28 0.00191 -0.00024 0.00264
Br29 -0.00206 0.00301 -0.00035
Br30 0.00098 0.00085 -0.00003
Br31 -0.00078 0.00061 -0.00108
Br32 0.00176 0.00193 -0.00017
Br33 -0.04498 0.00109 0.08380
Br34 -0.00012 -0.00069 -0.00031
Br35 -0.00073 -0.00215 -0.00027
Br36 0.00023 0.00050 0.00137
Sn1 0.00127 -0.00203 0.00195
Sn2 -0.00054 -0.00164 0.00722
Pb1 0.00025 0.00418 0.00152

Ti2 moved by -0.00630 -0.00012 -0.01361
Ti1 0.00183 0.00173 -0.00523
Ti2 0.11923 -0.00105 0.25884
Ti3 0.00162 0.00332 0.00291
Ti4 -0.00016 -0.00292 -0.00243
Ti5 -0.00221 0.00441 0.00052
Ti6 -0.00160 0.00117 0.00135
Br1 0.00083 -0.00067 -0.00007
Br2 0.00017 -0.00057 -0.00068
Br3 -0.00085 0.00020 -0.00125
Br4 0.00181 0.00000 0.00173
Br5 -0.00106 0.00057 0.00074
Br6 0.00280 0.00019 0.00375
Br7 -0.00155 -0.00332 0.00022
Br8 -0.00003 0.00114 -0.00128
Br9 -0.00184 0.00015 0.00325
Br10 -0.02923 0.03435 -0.01275
Br11 -0.00165 -0.00219 0.00048
Br12 -0.00018 -0.00003 -0.00037
Br13 -0.00061 0.00008 0.00009
Br14 -0.00124 0.00061 0.00109
Br15 0.00068 0.00030 0.00201
Br16 -0.00055 -0.00025 0.00060
Br17 -0.00122 0.00111 0.00002
Br18 0.00201 -0.00052 -0.00322
Br19 0.00019 -0.00034 -0.00035
Br20 -0.02817 -0.03180 -0.01214
Br21 -0.00131 0.00046 0.00036
Br22 0.00030 -0.00168 -0.00027
Br23 -0.00272 -0.00385 0.00043
Br24 0.00044 -0.00011 0.00148
Br25 -0.00001 0.00040 -0.00065
Br26 0.00263 -0.00072 -0.00291
Br27 -0.10188 -0.00069 -0.14892
Br28 0.00054 0.00013 0.00061
Br29 -0.00132 0.00179 -0.00004
Br30 0.00152 -0.00095 -0.00385
Br31 -0.00072 0.00080 0.00024
Br32 0.00273 0.00332 -0.00005
Br33 0.04359 0.00015 -0.08064
Br34 -0.00055 0.00052 0.00006
Br35 -0.00406 -0.00328 -0.00075
Br36 0.00181 -0.00041 0.00180
Sn1 -0.00051 0.00057 0.00165
Sn2 -0.00094 0.00017 -0.00405
Pb1 0.00144 -0.00227 -0.00236

Ti3 moved by 0.01500 0.00000 0.00000
Ti1 -0.00041 -0.00061 -0.00050
Ti2 -0.00023 -0.00315 -0.00138
Ti3 -0.29139 0.00378 0.00354
Ti4 -0.00173 -0.00166 -0.00072
Ti5 0.00500 0.00002 -0.00023
Ti6 -0.00136 -0.00063 -0.00097
Br1 0.00070 -0.00045 -0.00069
Br2 -0.00017 -0.00039 0.00155
Br3 -0.00024 0.00034 -0.00188
Br4 0.00253 0.00010 0.00248
Br5 0.06853 -0.08183 -0.00022
Br6 0.00273 0.00021 0.00217
Br7 -0.00155 -0.00329 0.00012
Br8 -0.00131 -0.00078 -0.00081
Br9 -0.00121 -0.00006 0.00236
Br10 0.00051 0.00010 -0.00068
Br11 -0.00095 -0.00212 0.00049
Br12 0.00039 0.00014 0.00011
Br13 -0.00279 0.00354 0.00003
Br14 0.00002 0.00052 -0.00034
Br15 -0.00082 -0.00001 0.00090
Br16 0.00080 -0.00007 -0.00164
Br17 -0.00143 0.00235 0.00038
Br18 0.07173 -0.00253 -0.08314
Br19 -0.00081 -0.00056 0.00003
Br20 0.00341 0.00339 0.00041
Br21 -0.00080 0.00098 0.00143
Br22 0.00112 -0.00246 0.00016
Br23 -0.00162 -0.00241 0.00000
Br24 0.00088 0.00088 -0.00089
Br25 -0.00194 0.00118 -0.00040
Br26 0.00038 -0.00064 -0.00062
Br27 -0.00075 -0.00060 -0.00085
Br28 0.07248 -0.00147 0.08272
Br29 -0.00097 0.00251 -0.00020
Br30 0.00192 0.00002 -0.00176
Br31 0.00013 0.00037 -0.00033
Br32 0.00281 0.00341 -0.00040
Br33 -0.00211 0.00058 0.00261
Br34 -0.00092 0.00157 0.00126
Br35 0.07037 0.08152 -0.00236
Br36 0.00013 -0.00013 0.00052
Sn1 0.00344 -0.00055 -0.00223
Sn2 -0.00199 -0.00040 0.00196
Pb1 0.00750 -0.00070 -0.00201

Ti3 moved by -0.01500 0.00000 0.00000
Ti1 0.00208 0.00006 -0.00073
Ti2 0.00151 -0.00200 0.00112
Ti3 0.29165 -0.00074 0.00024
Ti4 -0.00011 0.00088 0.00039
Ti5 -0.00133 0.00728 -0.00069
Ti6 0.00083 -0.00084 -0.00019
Br1 0.00055 -0.00020 -0.00074
Br2 0.00035 -0.00026 -0.00266
Br3 -0.00245 -0.00042 -0.00201
Br4 0.00214 0.00024 0.00184
Br5 -0.07005 0.08079 0.00156
Br6 0.00131 0.00010 0.00212
Br7 -0.00333 -0.00503 0.00009
Br8 0.00133 0.00033 -0.00100
Br9 -0.00088 0.00025 0.00172
Br10 0.00085 -0.00054 -0.00035
Br11 -0.00223 -0.00210 0.00044
Br12 -0.00108 0.00015 -0.00135
Br13 -0.00013 -0.00147 0.00025
Br14 -0.00013 0.00049 -0.00003
Br15 0.00186 -0.00016 0.00196
Br16 0.00054 -0.00016 -0.00125
Br17 -0.00163 0.00264 0.00030
Br18 -0.06917 0.00158 0.08034
Br19 0.00137 0.00103 -0.00051
Br20 0.00110 0.00320 -0.00031
Br21 0.00035 -0.00187 -0.00179
Br22 0.00162 -0.00322 0.00021
Br23 -0.00206 -0.00305 0.00017
Br24 -0.00092 0.00057 -0.00011
Br25 0.00026 -0.00006 -0.00090
Br26 0.00212 -0.00035 -0.00237
Br27 -0.00191 0.00000 -0.00245
Br28 -0.07151 0.00144 -0.08309
Br29 -0.00240 0.00227 -0.00020
Br30 0.00062 -0.00010 -0.00215
Br31 -0.00163 0.00106 -0.00052
Br32 0.00168 0.00185 0.00018
Br33 -0.00167 0.00067 0.00186
Br34 0.00022 -0.00170 -0.00152
Br35 -0.07367 -0.08336 0.00126
Br36 0.00196 0.00021 0.00266
Sn1 -0.00266 -0.00089 0.00577
Sn2 0.00047 -0.00106 0.00120
Pb1 -0.00580 0.00253 0.00120

Ti3 moved by 0.00631 0.01361 -0.00001
Ti1 0.00041 0.00177 0.00213
Ti2 -0.00024 0.00208 -0.00212
Ti3 -0.12588 -0.26581 0.00221
Ti4 -0.00256 -0.00144 -0.00170
Ti5 0.00647 0.00487 -0.00038
Ti6 -0.00100 0.00152 0.00194
Br1 0.00103 -0.00118 -0.00047
Br2 -0.00008 -0.00219 0.00021
Br3 0.00037 0.00026 -0.00137
Br4 0.00184 0.00013 0.00149
Br5 -0.04433 0.08508 0.00074
Br6 0.00164 0.00062 0.00099
Br7 -0.00361 -0.00555 0.00010
Br8 0.00037 0.00002 -0.00039
Br9 -0.00135 0.00004 0.00258
Br10 0.00187 -0.00216 -0.00031
Br11 -0.00201 -0.00278 0.00023
Br12 -0.00004 0.00028 -0.00038
Br13 -0.00228 0.00194 0.00010
Br14 -0.00035 0.00036 0.00039
Br15 -0.00023 0.00042 0.00111
Br16 0.00131 -0.00017 -0.00240
Br17 -0.00078 0.00125 0.00028
Br18 0.03005 0.01099 -0.03574
Br19 0.00000 0.00045 -0.00048
Br20 0.00144 0.00169 0.00016
Br21 -0.00026 0.00054 0.00110
Br22 0.00141 -0.00287 0.00018
Br23 -0.00237 -0.00364 -0.00003
Br24 0.00077 0.00103 0.00060
Br25 -0.00132 0.00121 -0.00019
Br26 -0.00006 -0.00093 -0.00031
Br27 -0.00056 -0.00068 -0.00065
Br28 0.03058 0.01201 0.03546
Br29 -0.00052 0.00176 -0.00042
Br30 0.00233 0.00047 -0.00314
Br31 -0.00092 0.00004 0.00024
Br32 0.00293 0.00363 -0.00030
Br33 -0.00229 0.00044 0.00283
Br34 0.00088 0.00210 0.00251
Br35 0.10540 0.15343 -0.00305
Br36 -0.00023 -0.00035 0.00029
Sn1 0.00148 -0.00048 0.00029
Sn2 -0.00132 0.00155 -0.00136
Pb1 0.00201 -0.00175 -0.00299

Ti3 moved by -0.00631 -0.01361 0.00001
Ti1 0.00126 -0.00231 -0.00332
Ti2 0.00150 -0.00717 0.00182
Ti3 0.11530 0.25962 0.00161
Ti4 0.00071 0.00064 0.00135
Ti5 -0.00273 0.00237 -0.00054
Ti6 0.00049 -0.00296 -0.00314
Br1 0.00023 0.00052 -0.00096
Br2 0.00024 0.00155 -0.00130
Br3 -0.00303 -0.00033 -0.00251
Br4 0.00283 0.00021 0.00284
Br5 0.04398 -0.08414 0.00062
Br6 0.00241 -0.00031 0.00328
Br7 -0.00126 -0.00277 0.00010
Br8 -0.00034 -0.00049 -0.00141
Br9 -0.00075 0.00015 0.00151
Br10 -0.00050 0.00170 -0.00073
Br11 -0.00119 -0.00147 0.00070
Br12 -0.00064 0.00001 -0.00085
Br13 -0.00068 0.00019 0.00018
Br14 0.00024 0.00064 -0.00076
Br15 0.00127 -0.00059 0.00175
Br16 0.00003 -0.00006 -0.00049
Br17 -0.00228 0.00374 0.00040
Br18 -0.02572 -0.01139 0.02949
Br19 0.00055 0.00002 -0.00001
Br20 0.00307 0.00488 -0.00004
Br21 -0.00020 -0.00144 -0.00146
Br22 0.00133 -0.00280 0.00020
Br23 -0.00132 -0.00182 0.00020
Br24 -0.00083 0.00041 -0.00162
Br25 -0.00037 -0.00010 -0.00110
Br26 0.00254 -0.00007 -0.00267
Br27 -0.00209 0.00006 -0.00263
Br28 -0.02775 -0.01146 -0.03233
Br29 -0.00284 0.00302 0.00001
Br30 0.00018 -0.00056 -0.00075
Br31 -0.00058 0.00136 -0.00108
Br32 0.00157 0.00164 0.00007
Br33 -0.00150 0.00080 0.00164
Br34 -0.00161 -0.00221 -0.00278
Br35 -0.10261 -0.14914 0.00185
Br36 0.00229 0.00042 0.00287
Sn1 -0.00070 -0.00094 0.00324
Sn2 -0.00017 -0.00298 0.00455
Pb1 -0.00030 0.00358 0.00217

Ti3 moved by 0.00630 0.00012 0.01361
Ti1 0.00004 0.00233 0.00164
Ti2 -0.00104 -0.00411 -0.00118
Ti3 -0.11554 -0.00043 -0.25738
Ti4 -0.00182 -0.00229 0.00446
Ti5 0.00299 0.00227 -0.00053
Ti6 -0.00057 0.00190 0.00131
Br1 0.00033 0.00025 -0.00085
Br2 -0.00037 -0.00034 -0.00033
Br3 -0.00214 0.00002 -0.00355
Br4 0.00182 0.00005 0.00128
Br5 0.02605 -0.03143 0.01207
Br6 0.00162 -0.00011 0.00151
Br7 -0.00209 -0.00383 0.00020
Br8 -0.00076 -0.00056 -0.00039
Br9 0.00018 0.00027 0.00007
Br10 0.00038 0.00031 -0.00058
Br11 -0.00199 -0.00323 0.00093
Br12 -0.00149 0.00013 -0.00135
Br13 -0.00190 0.00190 -0.00043
Br14 0.00032 0.00074 -0.00104
Br15 0.00088 0.00043 0.00167
Br16 0.00141 -0.00019 -0.00273
Br17 -0.00094 0.00162 0.00029
Br18 -0.04372 0.00059 0.08108
Br19 -0.00128 -0.00046 -0.00074
Br20 0.00398 0.00388 0.00034
Br21 0.00105 0.00224 0.00199
Br22 0.00100 -0.00228 0.00001
Br23 -0.00232 -0.00340 0.00005
Br24 -0.00020 0.00136 -0.00114
Br25 -0.00241 0.00112 -0.00120
Br26 0.00094 -0.00035 -0.00095
Br27 -0.00062 -0.00049 -0.00063
Br28 0.10197 -0.00165 0.14966
Br29 -0.00056 0.00119 0.00035
Br30 0.00233 -0.00019 -0.00251
Br31 0.00008 0.00183 -0.00014
Br32 0.00300 0.00362 -0.00046
Br33 -0.00186 0.00061 0.00220
Br34 -0.00037 0.00124 0.00082
Br35 0.02693 0.03161 0.01076
Br36 0.00073 -0.00019 0.00149
Sn1 0.00530 -0.00058 0.00317
Sn2 -0.00135 -0.00366 0.00386
Pb1 0.00200 -0.00173 -0.00312

Ti3 moved by -0.00630 -0.00012 -0.01361
Ti1 0.00160 -0.00285 -0.00291
Ti2 0.00233 -0.00101 0.00095
Ti3 0.12657 0.00355 0.27069
Ti4 0.00000 0.00155 -0.00484
Ti5 0.00068 0.00502 -0.00040
Ti6 0.00004 -0.00341 -0.00248
Br1 0.00093 -0.00090 -0.00057
Br2 0.00058 -0.00030 -0.00083
Br3 -0.00055 -0.00011 -0.00031
Br4 0.00284 0.00029 0.00305
Br5 -0.02928 0.03377 -0.01132
Br6 0.00243 0.00042 0.00281
Br7 -0.00280 -0.00450 0.00000
Br8 0.00078 0.00010 -0.00142
Br9 -0.00228 -0.00008 0.00402
Br10 0.00098 -0.00077 -0.00045
Br11 -0.00119 -0.00097 0.00000
Br12 0.00080 0.00016 0.00009
Br13 -0.00100 0.00016 0.00071
Br14 -0.00043 0.00027 0.00068
Br15 0.00016 -0.00061 0.00119
Br16 -0.00009 -0.00004 -0.00015
Br17 -0.00212 0.00338 0.00038
Br18 0.04521 -0.00158 -0.08599
Br19 0.00187 0.00094 0.00027
Br20 0.00050 0.00270 -0.00023
Br21 -0.00147 -0.00312 -0.00237
Br22 0.00175 -0.00341 0.00037
Br23 -0.00137 -0.00205 0.00013
Br24 0.00016 0.00009 0.00017
Br25 0.00075 -0.00001 -0.00009
Br26 0.00156 -0.00065 -0.00203
Br27 -0.00205 -0.00011 -0.00268
Br28 -0.10714 0.00169 -0.15631
Br29 -0.00279 0.00357 -0.00074
Br30 0.00020 0.00011 -0.00140
Br31 -0.00155 -0.00038 -0.00070
Br32 0.00147 0.00161 0.00025
Br33 -0.00192 0.00064 0.00225
Br34 -0.00033 -0.00138 -0.00107
Br35 -0.03209 -0.03694 -0.01245
Br36 0.00137 0.00028 0.00170
Sn1 -0.00460 -0.00086 0.00044
Sn2 -0.00021 0.00216 -0.00074
Pb1 -0.00032 0.00359 0.00232

Ti4 moved by 0.01500 0.00000 0.00000
Ti1 0.00728 -0.00155 -0.00195
Ti2 -0.00065 -0.00235 -0.00035
Ti3 -0.00068 0.00028 0.00116
Ti4 -0.29389 -0.00097 -0.00018
Ti5 0.00093 0.00509 0.00001
Ti6 -0.00105 -0.00127 -0.00204
Br1 0.00236 0.00022 -0.00147
Br2 -0.00128 -0.00043 -0.00001
Br3 0.07086 0.00098 0.08216
Br4 0.00297 -0.00007 0.00303
Br5 -0.00171 0.00169 0.00068
Br6 0.00102 0.00007 0.00104
Br7 -0.00271 -0.00465 0.00014
Br8 0.00014 -0.00004 -0.00091
Br9 0.07116 0.00006 -0.08185
Br10 0.00087 -0.00049 -0.00045
Br11 -0.00058 -0.00212 0.00075
Br12 -0.00124 -0.00090 -0.00236
Br13 -0.00079 0.00017 0.00046
Br14 0.00032 0.00105 -0.00081
Br15 0.00160 0.00004 0.00111
Br16 -0.00078 0.00040 0.00120
Br17 -0.00167 0.00284 0.00018
Br18 0.00179 -0.00068 -0.00280
Br19 -0.00067 -0.00154 -0.00128
Br20 0.00301 0.00327 0.00011
Br21 -0.00014 -0.00042 -0.00039
Br22 0.07270 -0.08345 0.00046
Br23 -0.00286 -0.00386 0.00003
Br24 -0.00011 0.00053 -0.00098
Br25 -0.00219 0.00113 -0.00076
Br26 0.00234 -0.00078 -0.00154
Br27 -0.00115 -0.00036 -0.00140
Br28 0.00230 0.00028 0.00162
Br29 -0.00306 0.00501 0.00029
Br30 0.00096 -0.00007 -0.00146
Br31 -0.00070 0.00014 -0.00004
Br32 0.07212 0.08275 -0.00041
Br33 -0.00116 0.00057 0.00223
Br34 0.00071 0.00026 -0.00029
Br35 -0.00178 -0.00186 -0.00077
Br36 0.00092 0.00020 0.00130
Sn1 0.00716 0.00079 0.00329
Sn2 -0.00201 -0.00038 0.00314
Pb1 -0.00066 0.00045 0.00008

Ti4 moved by -0.01500 0.00000 0.00000
Ti1 -0.00560 0.00104 0.00067
Ti2 0.00192 -0.00279 0.00009
Ti3 0.00094 0.00312 0.00239
Ti4 0.29204 0.00005 -0.00010
Ti5 0.00276 0.00216 -0.00093
Ti6 0.00051 -0.00020 0.00087
Br1 -0.00111 -0.00090 0.00004
Br2 0.00148 -0.00020 -0.00114
Br3 -0.07215 -0.00101 -0.08251
Br4 0.00169 0.00041 0.00130
Br5 -0.00113 0.00073 0.00072
Br6 0.00302 0.00024 0.00327
Br7 -0.00216 -0.00368 0.00006
Br8 -0.00012 -0.00041 -0.00089
Br9 -0.07179 0.00014 0.08234
Br10 0.00049 0.00005 -0.00059
Br11 -0.00261 -0.00209 0.00017
Br12 0.00053 0.00119 0.00109
Br13 -0.00215 0.00194 -0.00018
Br14 -0.00043 -0.00004 0.00044
Br15 -0.00057 -0.00021 0.00175
Br16 0.00210 -0.00063 -0.00406
Br17 -0.00138 0.00216 0.00049
Br18 0.00214 -0.00037 -0.00353
Br19 0.00125 0.00204 0.00081
Br20 0.00150 0.00333 -0.00002
Br21 -0.00036 -0.00048 0.00007
Br22 -0.07143 0.08138 -0.00010
Br23 -0.00083 -0.00161 0.00015
Br24 0.00006 0.00092 -0.00002
Br25 0.00051 -0.00001 -0.00053
Br26 0.00016 -0.00021 -0.00143
Br27 -0.00151 -0.00024 -0.00190
Br28 0.00015 -0.00037 0.00160
Br29 -0.00029 -0.00024 -0.00068
Br30 0.00157 -0.00003 -0.00246
Br31 -0.00079 0.00129 -0.00079
Br32 -0.06900 -0.08101 0.00020
Br33 -0.00262 0.00067 0.00223
Br34 -0.00138 -0.00042 0.00006
Br35 -0.00303 -0.00360 -0.00026
Br36 0.00116 -0.00012 0.00187
Sn1 -0.00640 -0.00226 0.00032
Sn2 0.00048 -0.00109 0.00003
Pb1 0.00235 0.00142 -0.00091

Ti4 moved by 0.00631 0.01361 -0.00001
Ti1 0.00216 -0.00229 -0.00248
Ti2 -0.00012 -0.00030 0.00239
Ti3 -0.00136 0.00061 0.00014
Ti4 -0.11939 -0.26014 0.00008
Ti5 0.00261 0.00379 -0.00169
Ti6 -0.00119 0.00381 -0.00259
Br1 0.00178 -0.00162 -0.00080
Br2 -0.00056 0.00006 -0.00025
Br3 0.02944 0.01261 0.03362
Br4 0.00318 -0.00012 0.00327
Br5 -0.00145 0.00125 0.00069
Br6 0.00207 0.00014 0.00221
Br7 -0.00265 -0.00456 0.00016
Br8 -0.00015 -0.00082 -0.00130
Br9 0.02872 0.01203 -0.03248
Br10 0.00145 -0.00143 -0.00055
Br11 -0.00240 -0.00375 0.00042
Br12 -0.00112 0.00004 -0.00090
Br13 -0.00156 0.00126 0.00020
Br14 -0.00028 -0.00012 0.00016
Br15 0.00058 0.00024 0.00006
Br16 0.00035 0.00021 -0.00008
Br17 -0.00033 0.00047 0.00050
Br18 0.00159 -0.00056 -0.00252
Br19 -0.00117 0.00093 0.00086
Br20 0.00178 0.00262 -0.00020
Br21 -0.00007 -0.00063 -0.00078
Br22 -0.04399 0.07978 -0.00031
Br23 -0.00131 -0.00226 0.00025
Br24 -0.00006 0.00006 -0.00059
Br25 -0.00235 0.00131 -0.00032
Br26 0.00050 -0.00048 -0.00092
Br27 -0.00181 -0.00037 -0.00235
Br28 0.00285 0.00018 0.00212
Br29 -0.00202 0.00433 0.00067
Br30 0.00090 -0.00020 -0.00135
Br31 -0.00124 -0.00128 0.00045
Br32 0.10232 0.15057 -0.00114
Br33 -0.00082 0.00109 0.00108
Br34 0.00073 -0.00060 -0.00108
Br35 -0.00175 -0.00174 -0.00068
Br36 0.00128 0.00013 0.00200
Sn1 0.00507 -0.00204 0.00060
Sn2 -0.00051 0.00490 0.00061
Pb1 0.00029 0.00291 0.00281

Ti4 moved by -0.00631 -0.01361 0.00001
Ti1 -0.00050 0.00177 0.00124
Ti2 0.00137 -0.00488 -0.00262
Ti3 0.00163 0.00281 0.00343
Ti4 0.12805 0.26934 -0.00048
Ti5 0.00107 0.00344 0.00078
Ti6 0.00067 -0.00533 0.00146
Br1 -0.00051 0.00094 -0.00063
Br2 0.00077 -0.00071 -0.00090
Br3 -0.03245 -0.01335 -0.03734
Br4 0.00147 0.00048 0.00104
Br5 -0.00138 0.00116 0.00071
Br6 0.00197 0.00017 0.00210
Br7 -0.00222 -0.00375 0.00005
Br8 0.00018 0.00037 -0.00051
Br9 -0.03111 -0.01251 0.03638
Br10 -0.00009 0.00100 -0.00048
Br11 -0.00078 -0.00044 0.00049
Br12 0.00044 0.00026 -0.00033
Br13 -0.00139 0.00086 0.00007
Br14 0.00017 0.00111 -0.00052
Br15 0.00045 -0.00041 0.00282
Br16 0.00097 -0.00043 -0.00279
Br17 -0.00275 0.00454 0.00018
Br18 0.00235 -0.00049 -0.00382
Br19 0.00178 -0.00046 -0.00136
Br20 0.00275 0.00401 0.00030
Br21 -0.00042 -0.00027 0.00047
Br22 0.04435 -0.08415 0.00069
Br23 -0.00238 -0.00320 -0.00008
Br24 0.00001 0.00139 -0.00040
Br25 0.00070 -0.00021 -0.00098
Br26 0.00200 -0.00052 -0.00207
Br27 -0.00085 -0.00023 -0.00095
Br28 -0.00043 -0.00028 0.00108
Br29 -0.00132 0.00043 -0.00105
Br30 0.00164 0.00011 -0.00257
Br31 -0.00024 0.00272 -0.00128
Br32 -0.10532 -0.15528 0.00100
Br33 -0.00295 0.00016 0.00335
Br34 -0.00140 0.00044 0.00086
Br35 -0.00307 -0.00374 -0.00034
Br36 0.00080 -0.00006 0.00117
Sn1 -0.00440 0.00061 0.00298
Sn2 -0.00103 -0.00638 0.00255
Pb1 0.00140 -0.00105 -0.00369

Ti4 moved by 0.00630 0.00012 0.01361
Ti1 0.00220 -0.00214 -0.00264
Ti2 0.00026 0.00019 0.00200
Ti3 -0.00073 -0.00021 0.00643
Ti4 -0.12942 -0.00291 -0.26927
Ti5 0.00213 0.00289 0.00471
Ti6 -0.00176 -0.00236 -0.00170
Br1 -0.00021 -0.00022 -0.00084
Br2 -0.00145 0.00004 0.00018
Br3 0.10697 0.00132 0.15591
Br4 0.00299 0.00000 0.00315
Br5 -0.00182 0.00181 0.00054
Br6 0.00257 0.00032 0.00260
Br7 -0.00234 -0.00400 -0.00003
Br8 -0.00009 -0.00066 -0.00107
Br9 -0.04407 0.00007 0.08348
Br10 0.00132 -0.00116 -0.00051
Br11 0.00001 -0.00158 0.00071
Br12 -0.00186 0.00130 0.00003
Br13 -0.00181 0.00142 0.00003
Br14 -0.00018 0.00077 -0.00007
Br15 0.00035 -0.00090 0.00066
Br16 0.00031 0.00075 0.00054
Br17 -0.00187 0.00315 0.00029
Br18 0.00321 -0.00040 -0.00519
Br19 -0.00050 -0.00007 -0.00034
Br20 0.00185 0.00210 0.00055
Br21 0.00003 -0.00075 -0.00095
Br22 0.03138 -0.03682 0.01323
Br23 -0.00181 -0.00269 0.00009
Br24 -0.00019 0.00086 -0.00076
Br25 -0.00152 0.00090 -0.00032
Br26 0.00300 -0.00076 -0.00317
Br27 -0.00196 -0.00043 -0.00265
Br28 0.00040 0.00004 -0.00010
Br29 -0.00195 0.00375 0.00010
Br30 0.00124 -0.00004 -0.00192
Br31 -0.00068 0.00130 -0.00032
Br32 0.03276 0.03761 0.01247
Br33 -0.00077 0.00034 0.00151
Br34 0.00051 -0.00115 0.00007
Br35 -0.00162 -0.00167 -0.00088
Br36 -0.00034 0.00029 -0.00080
Sn1 0.00519 -0.00191 0.00049
Sn2 0.00017 -0.00200 0.00181
Pb1 0.00014 0.00364 0.00195

Ti4 moved by -0.00630 -0.00012 -0.01361
Ti1 -0.00052 0.00160 0.00138
Ti2 0.00101 -0.00530 -0.00225
Ti3 0.00097 0.00358 -0.00282
Ti4 0.11702 0.00203 0.25904
Ti5 0.00159 0.00438 -0.00563
Ti6 0.00121 0.00087 0.00051
Br1 0.00147 -0.00044 -0.00060
Br2 0.00162 -0.00068 -0.00131
Br3 -0.10213 -0.00131 -0.14987
Br4 0.00169 0.00033 0.00119
Br5 -0.00102 0.00062 0.00086
Br6 0.00148 0.00000 0.00170
Br7 -0.00255 -0.00433 0.00023
Br8 0.00011 0.00021 -0.00074
Br9 0.04437 0.00014 -0.08073
Br10 0.00004 0.00070 -0.00053
Br11 -0.00317 -0.00262 0.00021
Br12 0.00111 -0.00098 -0.00128
Br13 -0.00114 0.00068 0.00026
Br14 0.00007 0.00025 -0.00030
Br15 0.00069 0.00072 0.00217
Br16 0.00099 -0.00099 -0.00339
Br17 -0.00119 0.00185 0.00038
Br18 0.00074 -0.00065 -0.00116
Br19 0.00105 0.00053 -0.00014
Br20 0.00266 0.00448 -0.00045
Br21 -0.00053 -0.00016 0.00062
Br22 -0.02830 0.03129 -0.01219
Br23 -0.00188 -0.00278 0.00009
Br24 0.00014 0.00059 -0.00024
Br25 -0.00018 0.00022 -0.00097
Br26 -0.00051 -0.00023 0.00020
Br27 -0.00070 -0.00017 -0.00065
Br28 0.00204 -0.00013 0.00330
Br29 -0.00141 0.00102 -0.00050
Br30 0.00128 -0.00006 -0.00199
Br31 -0.00081 0.00013 -0.00052
Br32 -0.02793 -0.03251 -0.01202
Br33 -0.00300 0.00088 0.00295
Br34 -0.00119 0.00101 -0.00032
Br35 -0.00318 -0.00377 -0.00016
Br36 0.00241 -0.00021 0.00396
Sn1 -0.00435 0.00046 0.00308
Sn2 -0.00168 0.00052 0.00138
Pb1 0.00159 -0.00180 -0.00274

Ti5 moved by 0.01500 0.00000 0.00000
Ti1 0.00395 -0.00029 0.00305
Ti2 0.00707 -0.00100 0.00136
Ti3 0.00329 0.00529 0.00155
Ti4 -0.00183 0.00089 0.00055
Ti5 -0.29209 0.00394 -0.00230
Ti6 -0.00131 -0.00099 -0.00089
Br1 0.00150 -0.00012 -0.00092
Br2 0.00096 -0.00051 -0.00041
Br3 -0.00152 0.00013 -0.00235
Br4 0.00249 0.00022 0.00236
Br5 -0.00054 0.00038 0.00069
Br6 0.00074 0.00020 -0.00037
Br7 0.06712 0.07794 0.00077
Br8 0.00002 -0.00103 -0.00041
Br9 0.00015 -0.00025 0.00185
Br10 -0.00020 0.00081 -0.00044
Br11 -0.00145 -0.00194 0.00050
Br12 -0.00018 0.00015 -0.00050
Br13 0.07382 -0.08405 0.00216
Br14 0.00014 0.00055 -0.00038
Br15 0.00054 -0.00032 0.00110
Br16 0.00160 -0.00015 -0.00235
Br17 -0.00088 0.00263 0.00025
Br18 0.00102 -0.00035 -0.00207
Br19 0.00136 -0.00010 -0.00032
Br20 0.00076 0.00056 -0.00044
Br21 0.00016 0.00010 -0.00073
Br22 0.00197 -0.00365 0.00047
Br23 -0.00273 -0.00367 0.00024
Br24 0.00103 0.00061 -0.00086
Br25 -0.00065 0.00037 -0.00061
Br26 0.07410 -0.00044 -0.08200
Br27 -0.00279 -0.00078 -0.00434
Br28 0.00039 0.00010 0.00073
Br29 -0.00256 0.00339 0.00001
Br30 0.00191 -0.00017 -0.00179
Br31 -0.00059 0.00084 -0.00041
Br32 0.00203 0.00225 -0.00008
Br33 -0.00282 0.00071 0.00330
Br34 0.00185 0.00089 -0.00102
Br35 -0.00365 -0.00526 -0.00045
Br36 0.06989 0.00197 0.08084
Sn1 -0.00123 -0.00028 0.00158
Sn2 -0.00223 -0.00096 0.00206
Pb1 -0.00062 0.00141 0.00098

Ti5 moved by -0.01500 0.00000 0.00000
Ti1 -0.00226 -0.00026 -0.00425
Ti2 -0.00580 -0.00412 -0.00166
Ti3 -0.00305 -0.00193 0.00200
Ti4 0.00000 -0.00165 -0.00087
Ti5 0.29576 0.00374 0.00099
Ti6 0.00078 -0.00048 -0.00027
Br1 -0.00024 -0.00055 -0.00052
Br2 -0.00076 -0.00013 -0.00073
Br3 -0.00116 -0.00020 -0.00156
Br4 0.00217 0.00012 0.00197
Br5 -0.00230 0.00204 0.00071
Br6 0.00329 0.00012 0.00464
Br7 -0.07067 -0.08283 -0.00053
Br8 -0.00001 0.00057 -0.00141
Br9 -0.00224 0.00044 0.00221
Br10 0.00156 -0.00127 -0.00059
Br11 -0.00173 -0.00229 0.00042
Br12 -0.00052 0.00014 -0.00074
Br13 -0.07514 0.08243 -0.00177
Br14 -0.00025 0.00046 0.00002
Br15 0.00050 0.00015 0.00176
Br16 -0.00026 -0.00008 -0.00053
Br17 -0.00218 0.00236 0.00044
Br18 0.00291 -0.00070 -0.00426
Br19 -0.00080 0.00057 -0.00015
Br20 0.00374 0.00603 0.00054
Br21 -0.00065 -0.00101 0.00040
Br22 0.00077 -0.00203 -0.00009
Br23 -0.00095 -0.00179 -0.00007
Br24 -0.00108 0.00083 -0.00014
Br25 -0.00104 0.00075 -0.00069
Br26 -0.07321 -0.00060 0.08270
Br27 0.00015 0.00017 0.00107
Br28 0.00206 -0.00020 0.00251
Br29 -0.00081 0.00140 -0.00040
Br30 0.00063 0.00006 -0.00212
Br31 -0.00091 0.00058 -0.00043
Br32 0.00246 0.00300 -0.00014
Br33 -0.00096 0.00053 0.00118
Br34 -0.00251 -0.00101 0.00077
Br35 -0.00115 -0.00018 -0.00058
Br36 -0.06914 -0.00198 -0.08111
Sn1 0.00199 -0.00116 0.00200
Sn2 0.00071 -0.00051 0.00110
Pb1 0.00232 0.00046 -0.00183

Ti5 moved by 0.00631 0.01361 -0.00001
Ti1 0.00220 -0.00053 0.00082
Ti2 0.00459 -0.00343 -0.00082
Ti3 -0.00186 0.00600 0.00181
Ti4 0.00003 -0.00028 -0.00123
Ti5 -0.12685 -0.26524 -0.00075
Ti6 -0.00038 0.00122 -0.00345
Br1 0.00146 -0.00085 -0.00155
Br2 0.00086 -0.00018 -0.00157
Br3 -0.00116 0.00005 -0.00169
Br4 0.00294 0.00014 0.00300
Br5 0.00049 -0.00093 0.00068
Br6 0.00148 -0.00038 0.00110
Br7 0.10369 0.15361 0.00058
Br8 -0.00027 -0.00208 0.00022
Br9 -0.00181 0.00009 0.00260
Br10 -0.00061 0.00119 -0.00029
Br11 -0.00221 -0.00314 0.00060
Br12 -0.00055 -0.00005 -0.00127
Br13 -0.04465 0.08158 -0.00119
Br14 0.00030 0.00035 -0.00085
Br15 0.00048 -0.00079 0.00133
Br16 0.00100 -0.00004 -0.00178
Br17 -0.00057 0.00201 0.00049
Br18 0.00252 -0.00078 -0.00362
Br19 0.00003 -0.00057 -0.00090
Br20 0.00144 0.00298 0.00052
Br21 -0.00037 -0.00111 0.00021
Br22 0.00119 -0.00252 0.00025
Br23 -0.00219 -0.00282 0.00032
Br24 -0.00007 0.00103 -0.00191
Br25 -0.00043 -0.00032 -0.00086
Br26 0.03284 0.01192 -0.03644
Br27 -0.00221 -0.00040 -0.00246
Br28 0.00168 -0.00035 0.00204
Br29 -0.00208 0.00310 -0.00031
Br30 0.00080 0.00037 -0.00062
Br31 -0.00105 -0.00011 -0.00067
Br32 0.00199 0.00220 -0.00008
Br33 -0.00269 0.00071 0.00318
Br34 0.00089 -0.00104 -0.00025
Br35 -0.00260 -0.00396 -0.00046
Br36 0.03221 0.01345 0.03763
Sn1 -0.00029 0.00177 0.00456
Sn2 -0.00118 0.00141 0.00470
Pb1 0.00100 0.00674 -0.00164

Ti5 moved by -0.00631 -0.01361 0.00001
Ti1 -0.00050 -0.00001 -0.00203
Ti2 -0.00324 -0.00173 0.00056
Ti3 0.00206 -0.00258 0.00175
Ti4 -0.00186 -0.00047 0.00090
Ti5 0.12027 0.26228 -0.00025
Ti6 -0.00015 -0.00268 0.00224
Br1 -0.00020 0.00019 0.00010
Br2 -0.00068 -0.00047 0.00045
Br3 -0.00152 -0.00012 -0.00221
Br4 0.00173 0.00020 0.00134
Br5 -0.00330 0.00331 0.00071
Br6 0.00253 0.00070 0.00316
Br7 -0.10114 -0.15193 -0.00030
Br8 0.00026 0.00159 -0.00204
Br9 -0.00029 0.00010 0.00149
Br10 0.00194 -0.00161 -0.00074
Br11 -0.00098 -0.00110 0.00032
Br12 -0.00014 0.00034 0.00003
Br13 0.04404 -0.08063 0.00152
Br14 -0.00041 0.00066 0.00047
Br15 0.00056 0.00062 0.00152
Br16 0.00033 -0.00019 -0.00111
Br17 -0.00248 0.00298 0.00021
Br18 0.00143 -0.00028 -0.00272
Br19 0.00053 0.00101 0.00041
Br20 0.00303 0.00362 -0.00040
Br21 -0.00012 0.00021 -0.00053
Br22 0.00156 -0.00317 0.00013
Br23 -0.00150 -0.00264 -0.00014
Br24 0.00003 0.00040 0.00088
Br25 -0.00125 0.00143 -0.00044
Br26 -0.03007 -0.01223 0.03367
Br27 -0.00047 -0.00021 -0.00086
Br28 0.00077 0.00025 0.00121
Br29 -0.00128 0.00170 -0.00009
Br30 0.00174 -0.00048 -0.00326
Br31 -0.00044 0.00153 -0.00017
Br32 0.00249 0.00304 -0.00014
Br33 -0.00111 0.00055 0.00130
Br34 -0.00157 0.00091 0.00000
Br35 -0.00221 -0.00149 -0.00057
Br36 -0.02985 -0.01269 -0.03469
Sn1 0.00108 -0.00316 -0.00100
Sn2 -0.00034 -0.00287 -0.00150
Pb1 0.00073 -0.00487 0.00081

Ti5 moved by 0.00630 0.00012 0.01361
Ti1 -0.00114 -0.00032 0.00378
Ti2 0.00451 -0.00328 -0.00103
Ti3 0.00162 0.00320 0.00151
Ti4 -0.00088 -0.00129 0.00511
Ti5 -0.11809 0.00175 -0.25938
Ti6 -0.00043 -0.00362 0.00138
Br1 0.00137 -0.00138 -0.00052
Br2 0.00098 -0.00116 -0.00114
Br3 -0.00269 0.00028 -0.00421
Br4 0.00173 0.00029 0.00117
Br5 -0.00109 0.00088 0.00078
Br6 0.00173 0.00021 0.00088
Br7 0.02792 0.03142 0.01224
Br8 0.00009 0.00032 -0.00079
Br9 0.00083 -0.00011 0.00030
Br10 -0.00008 0.00070 -0.00046
Br11 -0.00095 -0.00124 0.00040
Br12 -0.00067 -0.00008 -0.00147
Br13 0.03102 -0.03528 0.01307
Br14 0.00033 0.00027 -0.00105
Br15 0.00029 0.00000 0.00125
Br16 0.00263 -0.00014 -0.00362
Br17 -0.00203 0.00385 0.00076
Br18 0.00152 -0.00062 -0.00240
Br19 0.00024 -0.00115 0.00007
Br20 0.00138 0.00249 -0.00004
Br21 -0.00042 -0.00016 -0.00002
Br22 0.00112 -0.00249 0.00003
Br23 -0.00130 -0.00226 -0.00019
Br24 -0.00024 0.00009 -0.00121
Br25 -0.00049 -0.00016 -0.00073
Br26 -0.04356 -0.00029 0.07994
Br27 -0.00206 0.00017 -0.00194
Br28 0.00084 0.00018 0.00146
Br29 -0.00116 0.00198 -0.00047
Br30 0.00221 0.00006 -0.00243
Br31 -0.00093 0.00012 -0.00059
Br32 0.00246 0.00291 -0.00028
Br33 -0.00319 0.00089 0.00364
Br34 -0.00138 -0.00039 -0.00020
Br35 -0.00284 -0.00382 -0.00100
Br36 0.10045 0.00299 0.14984
Sn1 -0.00020 0.00241 0.00402
Sn2 -0.00145 0.00200 0.00387
Pb1 0.00197 -0.00020 -0.00036

Ti5 moved by -0.00630 -0.00012 -0.01361
Ti1 0.00287 -0.00023 -0.00504
Ti2 -0.00332 -0.00187 0.00077
Ti3 -0.00140 0.00016 0.00203
Ti4 -0.00098 0.00051 -0.00543
Ti5 0.13205 0.00587 0.26864
Ti6 -0.00011 0.00219 -0.00255
Br1 -0.00010 0.00070 -0.00090
Br2 -0.00078 0.00054 0.00001
Br3 0.00002 -0.00035 0.00032
Br4 0.00294 0.00005 0.00317
Br5 -0.00175 0.00155 0.00061
Br6 0.00230 0.00010 0.00341
Br7 -0.03309 -0.03954 -0.01270
Br8 -0.00007 -0.00079 -0.00102
Br9 -0.00291 0.00030 0.00376
Br10 0.00145 -0.00116 -0.00059
Br11 -0.00224 -0.00300 0.00052
Br12 -0.00002 0.00037 0.00024
Br13 -0.03421 0.03712 -0.01348
Br14 -0.00044 0.00073 0.00070
Br15 0.00075 -0.00018 0.00161
Br16 -0.00132 -0.00009 0.00077
Br17 -0.00103 0.00111 -0.00008
Br18 0.00241 -0.00043 -0.00393
Br19 0.00032 0.00166 -0.00053
Br20 0.00314 0.00414 0.00015
Br21 -0.00007 -0.00077 -0.00030
Br22 0.00163 -0.00320 0.00034
Br23 -0.00240 -0.00320 0.00037
Br24 0.00020 0.00136 0.00024
Br25 -0.00120 0.00129 -0.00057
Br26 0.04374 -0.00075 -0.08174
Br27 -0.00056 -0.00079 -0.00134
Br28 0.00162 -0.00028 0.00178
Br29 -0.00222 0.00282 0.00008
Br30 0.00032 -0.00018 -0.00148
Br31 -0.00057 0.00129 -0.00024
Br32 0.00203 0.00235 0.00005
Br33 -0.00056 0.00035 0.00081
Br34 0.00071 0.00024 -0.00004
Br35 -0.00193 -0.00161 -0.00003
Br36 -0.10581 -0.00314 -0.15666
Sn1 0.00096 -0.00389 -0.00046
Sn2 -0.00010 -0.00345 -0.00075
Pb1 -0.00028 0.00209 -0.00050

Ti6 moved by 0.01500 0.00000 0.00000
Ti1 -0.00039 -0.00015 -0.00090
Ti2 0.00707 -0.00409 -0.00161
Ti3 -0.00097 0.00138 0.00195
Ti4 -0.00169 -0.00105 -0.00143
Ti5 0.00080 0.00399 -0.00015
Ti6 -0.29317 -0.00003 -0.00096
Br1 -0.00044 0.00034 -0.00046
Br2 -0.00102 -0.00003 0.00011
Br3 -0.00077 -0.00026 -0.00116
Br4 0.07508 -0.00046 0.08375
Br5 -0.00073 0.00137 0.00077
Br6 0.00221 0.00009 0.00244
Br7 -0.00181 -0.00436 0.00018
Br8 0.00038 0.00032 -0.00141
Br9 -0.00130 0.00006 0.00242
Br10 -0.00083 0.00250 -0.00008
Br11 0.07195 0.08241 -0.00023
Br12 -0.00143 0.00035 -0.00131
Br13 -0.00130 0.00083 0.00009
Br14 -0.00032 0.00043 0.00197
Br15 0.00252 0.00080 0.00058
Br16 0.00140 -0.00004 -0.00131
Br17 0.06916 -0.08051 -0.00048
Br18 0.00210 -0.00048 -0.00337
Br19 0.00104 0.00102 -0.00022
Br20 0.00131 0.00225 -0.00004
Br21 -0.00026 -0.00090 0.00054
Br22 0.00118 -0.00247 0.00004
Br23 -0.00118 -0.00268 0.00012
Br24 0.00070 0.00072 0.00020
Br25 -0.00109 0.00263 -0.00071
Br26 0.00140 -0.00054 -0.00170
Br27 -0.00224 -0.00040 -0.00270
Br28 0.00187 -0.00001 0.00157
Br29 -0.00156 0.00221 -0.00015
Br30 0.06989 -0.00118 -0.08097
Br31 -0.00186 -0.00004 -0.00018
Br32 0.00334 0.00273 0.00026
Br33 -0.00341 0.00113 0.00494
Br34 -0.00037 0.00024 0.00010
Br35 -0.00222 -0.00245 -0.00057
Br36 0.00167 0.00010 0.00140
Sn1 0.00341 -0.00470 0.00186
Sn2 0.00230 -0.00055 -0.00238
Pb1 -0.00046 -0.00051 -0.00086

Ti6 moved by -0.01500 0.00000 0.00000
Ti1 0.00206 -0.00040 -0.00033
Ti2 -0.00580 -0.00109 0.00138
Ti3 0.00122 0.00201 0.00161
Ti4 -0.00013 0.00028 0.00111
Ti5 0.00289 0.00327 -0.00077
Ti6 0.29263 -0.00170 0.00011
Br1 0.00169 -0.00100 -0.00096
Br2 0.00122 -0.00062 -0.00125
Br3 -0.00192 0.00019 -0.00275
Br4 -0.07196 0.00084 -0.08309
Br5 -0.00211 0.00104 0.00062
Br6 0.00183 0.00022 0.00186
Br7 -0.00307 -0.00395 0.00001
Br8 -0.00036 -0.00078 -0.00040
Br9 -0.00079 0.00012 0.00166
Br10 0.00216 -0.00292 -0.00095
Br11 -0.07362 -0.08302 0.00108
Br12 0.00073 -0.00006 0.00007
Br13 -0.00164 0.00127 0.00019
Br14 0.00019 0.00058 -0.00231
Br15 -0.00149 -0.00098 0.00231
Br16 -0.00006 -0.00018 -0.00157
Br17 -0.07085 0.08202 0.00111
Br18 0.00184 -0.00057 -0.00296
Br19 -0.00048 -0.00054 -0.00026
Br20 0.00320 0.00437 0.00014
Br21 -0.00022 -0.00002 -0.00088
Br22 0.00156 -0.00321 0.00034
Br23 -0.00251 -0.00277 0.00006
Br24 -0.00074 0.00073 -0.00120
Br25 -0.00057 -0.00155 -0.00059
Br26 0.00109 -0.00045 -0.00129
Br27 -0.00043 -0.00020 -0.00061
Br28 0.00058 -0.00010 0.00166
Br29 -0.00181 0.00258 -0.00024
Br30 -0.06871 0.00115 0.08052
Br31 0.00036 0.00146 -0.00066
Br32 0.00115 0.00250 -0.00048
Br33 -0.00036 0.00012 -0.00050
Br34 -0.00030 -0.00040 -0.00034
Br35 -0.00259 -0.00301 -0.00045
Br36 0.00041 -0.00001 0.00177
Sn1 -0.00267 0.00330 0.00172
Sn2 -0.00380 -0.00092 0.00550
Pb1 0.00214 0.00237 0.00002

Ti6 moved by 0.00631 0.01361 -0.00001
Ti1 0.00006 0.00204 0.00200
Ti2 0.00215 -0.00466 -0.00208
Ti3 -0.00024 0.00377 0.00446
Ti4 -0.00173 0.00416 -0.00215
Ti5 0.00119 0.00585 -0.00313
Ti6 -0.12812 -0.26943 -0.00079
Br1 0.00015 0.00039 -0.00030
Br2 -0.00150 -0.00085 0.00010
Br3 -0.00058 -0.00036 -0.00093
Br4 0.03250 0.01271 0.03631
Br5 -0.00028 0.00057 0.00061
Br6 0.00150 0.00014 0.00146
Br7 -0.00287 -0.00479 0.00033
Br8 0.00053 0.00038 -0.00106
Br9 -0.00145 -0.00008 0.00264
Br10 0.00023 0.00176 0.00033
Br11 0.10726 0.15542 -0.00053
Br12 -0.00189 -0.00038 -0.00119
Br13 -0.00074 -0.00011 0.00023
Br14 -0.00038 -0.00127 0.00076
Br15 0.00328 0.00054 0.00047
Br16 0.00182 0.00046 -0.00270
Br17 -0.04446 0.08587 0.00059
Br18 0.00259 -0.00057 -0.00409
Br19 -0.00088 -0.00051 -0.00022
Br20 0.00276 0.00377 0.00025
Br21 -0.00033 -0.00068 0.00096
Br22 0.00256 -0.00473 0.00038
Br23 -0.00225 -0.00336 -0.00014
Br24 0.00028 0.00086 -0.00021
Br25 -0.00132 0.00080 -0.00060
Br26 0.00071 -0.00060 -0.00076
Br27 -0.00130 -0.00030 -0.00159
Br28 0.00085 0.00038 0.00044
Br29 -0.00092 0.00110 -0.00026
Br30 0.02938 0.01198 -0.03466
Br31 -0.00108 0.00093 -0.00063
Br32 0.00142 0.00101 -0.00002
Br33 -0.00226 0.00096 0.00370
Br34 -0.00012 0.00008 0.00014
Br35 -0.00296 -0.00367 -0.00062
Br36 0.00207 0.00052 0.00281
Sn1 0.00538 0.00071 0.00164
Sn2 0.00043 -0.00053 -0.00003
Pb1 -0.00145 -0.00028 -0.00192

Ti6 moved by -0.00631 -0.01361 0.00001
Ti1 0.00164 -0.00256 -0.00326
Ti2 -0.00086 -0.00052 0.00184
Ti3 0.00049 -0.00037 -0.00086
Ti4 -0.00011 -0.00488 0.00179
Ti5 0.00253 0.00144 0.00224
Ti6 0.11680 0.25825 -0.00012
Br1 0.00111 -0.00105 -0.00112
Br2 0.00167 0.00021 -0.00123
Br3 -0.00209 0.00027 -0.00296
Br4 -0.02749 -0.01171 -0.03212
Br5 -0.00255 0.00183 0.00077
Br6 0.00254 0.00018 0.00284
Br7 -0.00202 -0.00356 -0.00012
Br8 -0.00050 -0.00083 -0.00076
Br9 -0.00064 0.00026 0.00144
Br10 0.00110 -0.00217 -0.00138
Br11 -0.10282 -0.14981 0.00129
Br12 0.00117 0.00068 -0.00006
Br13 -0.00220 0.00220 0.00004
Br14 0.00022 0.00227 -0.00108
Br15 -0.00222 -0.00071 0.00245
Br16 -0.00051 -0.00068 -0.00015
Br17 0.04384 -0.08230 0.00005
Br18 0.00135 -0.00048 -0.00225
Br19 0.00144 0.00099 -0.00026
Br20 0.00176 0.00284 -0.00014
Br21 -0.00016 -0.00023 -0.00128
Br22 0.00020 -0.00097 0.00000
Br23 -0.00145 -0.00212 0.00032
Br24 -0.00032 0.00059 -0.00079
Br25 -0.00037 0.00034 -0.00070
Br26 0.00179 -0.00039 -0.00223
Br27 -0.00136 -0.00030 -0.00172
Br28 0.00159 -0.00048 0.00277
Br29 -0.00245 0.00369 -0.00013
Br30 -0.02647 -0.01144 0.03084
Br31 -0.00043 0.00049 -0.00021
Br32 0.00307 0.00420 -0.00019
Br33 -0.00151 0.00029 0.00075
Br34 -0.00055 -0.00024 -0.00038
Br35 -0.00186 -0.00180 -0.00040
Br36 0.00000 -0.00044 0.00034
Sn1 -0.00457 -0.00218 0.00193
Sn2 -0.00192 -0.00092 0.00315
Pb1 0.00312 0.00212 0.00105

Ti6 moved by 0.00630 0.00012 0.01361
Ti1 0.00039 0.00242 0.00152
Ti2 0.00214 -0.00454 -0.00214
Ti3 -0.00071 0.00431 0.00389
Ti4 -0.00256 -0.00202 -0.00118
Ti5 0.00111 0.00107 0.00175
Ti6 -0.11846 -0.00315 -0.26051
Br1 -0.00083 0.00032 -0.00132
Br2 -0.00045 0.00013 0.00022
Br3 -0.00065 -0.00017 -0.00093
Br4 0.10462 -0.00047 0.15036
Br5 -0.00027 -0.00005 0.00131
Br6 0.00145 0.00005 0.00122
Br7 -0.00143 -0.00297 0.00058
Br8 0.00047 0.00053 -0.00190
Br9 -0.00101 0.00009 0.00198
Br10 0.00031 0.00127 -0.00023
Br11 0.02849 0.03262 0.01197
Br12 -0.00070 -0.00010 -0.00040
Br13 -0.00195 0.00172 0.00005
Br14 -0.00058 0.00052 0.00010
Br15 0.00114 0.00050 -0.00022
Br16 0.00185 -0.00021 -0.00213
Br17 0.02633 -0.03004 0.01187
Br18 0.00270 -0.00060 -0.00441
Br19 0.00060 0.00058 -0.00009
Br20 0.00227 0.00337 0.00005
Br21 0.00002 0.00022 -0.00139
Br22 0.00105 -0.00227 0.00014
Br23 -0.00223 -0.00379 0.00052
Br24 -0.00116 0.00069 -0.00125
Br25 -0.00092 0.00141 -0.00252
Br26 0.00199 -0.00039 -0.00266
Br27 -0.00082 -0.00013 -0.00118
Br28 0.00090 -0.00027 0.00104
Br29 -0.00104 0.00143 -0.00024
Br30 -0.04404 0.00055 0.08320
Br31 -0.00231 0.00004 -0.00088
Br32 0.00393 0.00327 0.00018
Br33 -0.00231 0.00152 0.00417
Br34 -0.00030 0.00015 -0.00057
Br35 -0.00292 -0.00337 -0.00057
Br36 0.00061 0.00026 0.00098
Sn1 0.00161 -0.00243 0.00187
Sn2 0.00419 -0.00066 0.00300
Pb1 -0.00052 -0.00137 0.00473

Ti6 moved by -0.00630 -0.00012 -0.01361
Ti1 0.00129 -0.00301 -0.00276
Ti2 -0.00088 -0.00062 0.00191
Ti3 0.00093 -0.00088 -0.00037
Ti4 0.00075 0.00127 0.00088
Ti5 0.00255 0.00616 -0.00270
Ti6 0.12878 0.00146 0.26901
Br1 0.00212 -0.00098 -0.00011
Br2 0.00065 -0.00078 -0.00136
Br3 -0.00205 0.00011 -0.00299
Br4 -0.10763 0.00092 -0.15587
Br5 -0.00255 0.00244 0.00009
Br6 0.00260 0.00027 0.00308
Br7 -0.00343 -0.00531 -0.00038
Br8 -0.00045 -0.00101 0.00012
Br9 -0.00108 0.00010 0.00209
Br10 0.00104 -0.00170 -0.00080
Br11 -0.03201 -0.03670 -0.01171
Br12 0.00001 0.00040 -0.00084
Br13 -0.00099 0.00038 0.00023
Br14 0.00048 0.00048 -0.00048
Br15 -0.00012 -0.00069 0.00312
Br16 -0.00053 0.00001 -0.00075
Br17 -0.02976 0.03495 -0.01183
Br18 0.00123 -0.00045 -0.00191
Br19 -0.00005 -0.00012 -0.00039
Br20 0.00224 0.00326 0.00005
Br21 -0.00051 -0.00114 0.00107
Br22 0.00171 -0.00342 0.00024
Br23 -0.00145 -0.00164 -0.00034
Br24 0.00112 0.00076 0.00024
Br25 -0.00072 -0.00034 0.00123
Br26 0.00051 -0.00060 -0.00032
Br27 -0.00184 -0.00048 -0.00212
Br28 0.00156 0.00018 0.00222
Br29 -0.00233 0.00337 -0.00015
Br30 0.04412 -0.00061 -0.08565
Br31 0.00084 0.00139 0.00004
Br32 0.00053 0.00195 -0.00041
Br33 -0.00144 -0.00026 0.00026
Br34 -0.00037 -0.00031 0.00033
Br35 -0.00189 -0.00210 -0.00045
Br36 0.00148 -0.00018 0.00222
Sn1 -0.00088 0.00103 0.00169
Sn2 -0.00576 -0.00081 0.00019
Pb1 0.00223 0.00328 -0.00562

Br1 moved by 0.01500 0.00000 0.00000
Ti1 0.00059 -0.00076 -0.00083
Ti2 0.00101 -0.00288 -0.00052
Ti3 0.00020 0.00210 0.00141
Ti4 0.00083 0.00005 -0.00190
Ti5 0.00272 0.00413 -0.00007
Ti6 -0.00134 -0.00076 -0.00172
Br1 -0.07368 0.07653 -0.00202
Br2 0.00014 -0.00036 -0.00060
Br3 -0.00121 -0.00008 -0.00172
Br4 0.00421 0.00086 0.00415
Br5 -0.00136 0.00104 0.00074
Br6 0.00355 -0.00111 0.00184
Br7 -0.00274 -0.00443 -0.00006
Br8 0.00144 0.00227 -0.00066
Br9 -0.00175 -0.00081 0.00305
Br10 0.00047 0.00007 -0.00063
Br11 -0.00093 -0.00170 0.00034
Br12 -0.00047 0.00006 -0.00071
Br13 -0.00148 0.00103 0.00009
Br14 0.00441 -0.00404 -0.00366
Br15 0.00077 0.00023 0.00171
Br16 0.00205 -0.00120 -0.00102
Br17 -0.00123 0.00215 0.00022
Br18 0.00184 -0.00054 -0.00302
Br19 0.00021 0.00014 -0.00026
Br20 0.00227 0.00332 0.00007
Br21 0.00102 -0.00035 -0.00070
Br22 0.00207 -0.00109 -0.00084
Br23 -0.00178 -0.00231 0.00006
Br24 0.00370 -0.00322 0.00288
Br25 -0.00089 0.00043 -0.00078
Br26 0.00175 0.00024 -0.00044
Br27 -0.00123 -0.00034 -0.00146
Br28 0.00137 -0.00004 0.00173
Br29 -0.00161 0.00231 -0.00019
Br30 0.00099 0.00000 -0.00171
Br31 -0.00199 0.00135 -0.00054
Br32 0.00198 0.00231 -0.00007
Br33 -0.00221 0.00064 0.00229
Br34 -0.00034 0.00010 0.00003
Br35 -0.00251 -0.00288 -0.00050
Br36 0.00092 0.00001 0.00147
Sn1 0.00058 -0.00032 0.00211
Sn2 0.05819 -0.07168 0.00356
Pb1 -0.00055 -0.00045 -0.00114

Br1 moved by -0.01500 0.00000 0.00000
Ti1 0.00108 0.00021 -0.00042
Ti2 0.00026 -0.00226 0.00026
Ti3 0.00005 0.00129 0.00214
Ti4 -0.00264 -0.00086 0.00157
Ti5 0.00098 0.00311 -0.00087
Ti6 0.00080 -0.00070 0.00055
Br1 0.07613 -0.08038 0.00065
Br2 0.00006 -0.00028 -0.00054
Br3 -0.00148 0.00001 -0.00218
Br4 0.00050 -0.00049 0.00022
Br5 -0.00148 0.00138 0.00066
Br6 0.00054 0.00137 0.00244
Br7 -0.00213 -0.00389 0.00029
Br8 -0.00140 -0.00268 -0.00114
Br9 -0.00036 0.00101 0.00104
Br10 0.00089 -0.00051 -0.00041
Br11 -0.00225 -0.00253 0.00058
Br12 -0.00023 0.00024 -0.00053
Br13 -0.00147 0.00108 0.00019
Br14 -0.00461 0.00514 0.00340
Br15 0.00027 -0.00040 0.00115
Br16 -0.00067 0.00093 -0.00184
Br17 -0.00182 0.00284 0.00045
Br18 0.00209 -0.00051 -0.00331
Br19 0.00036 0.00033 -0.00022
Br20 0.00224 0.00329 0.00003
Br21 -0.00149 -0.00055 0.00036
Br22 0.00063 -0.00461 0.00125
Br23 -0.00190 -0.00314 0.00011
Br24 -0.00382 0.00475 -0.00397
Br25 -0.00079 0.00069 -0.00051
Br26 0.00072 -0.00125 -0.00256
Br27 -0.00143 -0.00027 -0.00183
Br28 0.00108 -0.00006 0.00150
Br29 -0.00175 0.00247 -0.00020
Br30 0.00154 -0.00009 -0.00220
Br31 0.00051 0.00004 -0.00030
Br32 0.00251 0.00294 -0.00016
Br33 -0.00156 0.00061 0.00216
Br34 -0.00034 -0.00026 -0.00027
Br35 -0.00230 -0.00259 -0.00052
Br36 0.00116 0.00006 0.00171
Sn1 0.00017 -0.00112 0.00147
Sn2 -0.06088 0.07333 -0.00049
Pb1 0.00225 0.00230 0.00027

Br1 moved by 0.00631 0.01361 -0.00001
Ti1 0.00269 -0.00111 -0.00074
Ti2 0.00022 -0.00230 0.00031
Ti3 0.00004 0.00108 0.00226
Ti4 0.00031 -0.00171 -0.00099
Ti5 0.00240 0.00323 -0.00141
Ti6 -0.00010 -0.00031 -0.00068
Br1 0.04115 -0.08358 0.00187
Br2 0.00009 -0.00025 -0.00049
Br3 -0.00142 -0.00004 -0.00199
Br4 0.00378 0.00127 0.00337
Br5 -0.00156 0.00140 0.00069
Br6 0.00102 0.00069 0.00205
Br7 -0.00232 -0.00417 0.00037
Br8 0.00219 0.00199 -0.00224
Br9 -0.00130 0.00123 0.00243
Br10 0.00086 -0.00050 -0.00049
Br11 -0.00171 -0.00221 0.00051
Br12 -0.00031 0.00026 -0.00039
Br13 -0.00173 0.00140 0.00010
Br14 -0.00136 -0.00044 -0.00011
Br15 0.00051 -0.00011 0.00147
Br16 -0.00046 0.00051 -0.00123
Br17 -0.00145 0.00226 0.00038
Br18 0.00207 -0.00052 -0.00341
Br19 0.00037 0.00054 -0.00019
Br20 0.00227 0.00333 0.00007
Br21 -0.00009 -0.00027 -0.00049
Br22 0.00208 -0.00025 -0.00096
Br23 -0.00218 -0.00291 0.00009
Br24 -0.00126 -0.00028 -0.00059
Br25 -0.00091 0.00074 -0.00056
Br26 0.00188 0.00035 0.00019
Br27 -0.00144 -0.00030 -0.00182
Br28 0.00116 -0.00001 0.00151
Br29 -0.00236 0.00325 -0.00019
Br30 0.00117 -0.00005 -0.00186
Br31 -0.00218 0.00952 -0.00050
Br32 0.00256 0.00322 -0.00011
Br33 -0.00154 0.00062 0.00196
Br34 -0.00019 -0.00018 -0.00019
Br35 -0.00222 -0.00240 -0.00053
Br36 0.00123 0.00004 0.00193
Sn1 0.00033 -0.00147 0.00125
Sn2 -0.04321 0.06763 -0.00007
Pb1 0.00094 0.00080 -0.00060

Br1 moved by -0.00631 -0.01361 0.00001
Ti1 -0.00103 0.00054 -0.00049
Ti2 0.00105 -0.00285 -0.00057
Ti3 0.00021 0.00232 0.00130
Ti4 -0.00217 0.00094 0.00070
Ti5 0.00127 0.00402 0.00051
Ti6 -0.00042 -0.00116 -0.00046
Br1 -0.03820 0.08176 -0.00324
Br2 0.00011 -0.00039 -0.00065
Br3 -0.00127 -0.00003 -0.00191
Br4 0.00093 -0.00090 0.00099
Br5 -0.00128 0.00101 0.00071
Br6 0.00304 -0.00037 0.00225
Br7 -0.00255 -0.00414 -0.00016
Br8 -0.00208 -0.00240 0.00036
Br9 -0.00077 -0.00110 0.00163
Br10 0.00050 0.00006 -0.00054
Br11 -0.00147 -0.00203 0.00041
Br12 -0.00038 0.00004 -0.00086
Br13 -0.00121 0.00070 0.00018
Br14 0.00125 0.00142 -0.00026
Br15 0.00052 -0.00007 0.00138
Br16 0.00181 -0.00074 -0.00166
Br17 -0.00161 0.00274 0.00029
Br18 0.00187 -0.00054 -0.00292
Br19 0.00020 -0.00008 -0.00029
Br20 0.00224 0.00329 0.00003
Br21 -0.00040 -0.00064 0.00017
Br22 0.00061 -0.00550 0.00138
Br23 -0.00149 -0.00253 0.00008
Br24 0.00122 0.00170 -0.00039
Br25 -0.00078 0.00038 -0.00073
Br26 0.00058 -0.00137 -0.00323
Br27 -0.00122 -0.00031 -0.00148
Br28 0.00128 -0.00008 0.00173
Br29 -0.00100 0.00153 -0.00020
Br30 0.00136 -0.00005 -0.00206
Br31 0.00067 -0.00785 -0.00035
Br32 0.00193 0.00203 -0.00011
Br33 -0.00224 0.00062 0.00249
Br34 -0.00047 0.00000 -0.00005
Br35 -0.00259 -0.00307 -0.00049
Br36 0.00085 0.00004 0.00124
Sn1 0.00043 0.00004 0.00232
Sn2 0.03994 -0.06806 0.00318
Pb1 0.00076 0.00108 -0.00024

Br1 moved by 0.00630 0.00012 0.01361
Ti1 0.00066 -0.00044 -0.00244
Ti2 0.00126 -0.00267 -0.00114
Ti3 0.00018 0.00209 0.00147
Ti4 -0.00086 0.00003 -0.00071
Ti5 0.00203 0.00309 -0.00004
Ti6 -0.00049 -0.00044 -0.00177
Br1 -0.03147 0.03469 -0.01700
Br2 0.00009 -0.00030 -0.00049
Br3 -0.00120 0.00002 -0.00179
Br4 0.00426 0.00106 0.00406
Br5 -0.00135 0.00108 0.00068
Br6 0.00285 0.00005 0.00298
Br7 -0.00184 -0.00327 0.00255
Br8 -0.00018 -0.00064 -0.00069
Br9 -0.00129 -0.00019 0.00241
Br10 0.00052 0.00007 -0.00060
Br11 -0.00149 -0.00197 0.00051
Br12 -0.00035 0.00021 -0.00063
Br13 -0.00167 0.00124 0.00005
Br14 -0.00233 0.00150 -0.00069
Br15 0.00064 -0.00026 0.00130
Br16 0.00104 -0.00087 -0.00028
Br17 -0.00138 0.00222 0.00032
Br18 0.00185 -0.00055 -0.00306
Br19 0.00025 0.00027 -0.00026
Br20 0.00214 0.00308 0.00004
Br21 0.00025 -0.00072 -0.00015
Br22 0.00100 -0.00336 0.00044
Br23 -0.00180 -0.00255 0.00017
Br24 0.00543 -0.00370 0.00201
Br25 -0.00090 0.00057 -0.00070
Br26 0.00198 0.00026 -0.00033
Br27 -0.00105 -0.00033 -0.00115
Br28 0.00131 -0.00007 0.00176
Br29 -0.00164 0.00234 -0.00016
Br30 0.00083 -0.00003 -0.00153
Br31 -0.00137 0.00108 -0.00198
Br32 0.00207 0.00234 -0.00010
Br33 -0.00273 0.00073 0.00476
Br34 -0.00029 -0.00010 -0.00017
Br35 -0.00249 -0.00287 -0.00051
Br36 0.00122 0.00007 0.00185
Sn1 0.00050 -0.00086 0.00174
Sn2 0.02578 -0.03297 0.00929
Pb1 0.00002 0.00109 -0.00006

Br1 moved by -0.00630 -0.00012 -0.01361
Ti1 0.00101 -0.00011 0.00118
Ti2 0.00003 -0.00249 0.00088
Ti3 0.00007 0.00130 0.00208
Ti4 -0.00095 -0.00079 0.00036
Ti5 0.00165 0.00415 -0.00092
Ti6 -0.00006 -0.00102 0.00060
Br1 0.03261 -0.03535 0.01524
Br2 0.00011 -0.00034 -0.00065
Br3 -0.00149 -0.00009 -0.00211
Br4 0.00047 -0.00067 0.00032
Br5 -0.00149 0.00134 0.00072
Br6 0.00120 0.00027 0.00132
Br7 -0.00304 -0.00507 -0.00246
Br8 0.00020 0.00018 -0.00111
Br9 -0.00082 0.00037 0.00168
Br10 0.00084 -0.00050 -0.00043
Br11 -0.00168 -0.00226 0.00041
Br12 -0.00034 0.00009 -0.00061
Br13 -0.00127 0.00086 0.00023
Br14 0.00224 -0.00051 0.00031
Br15 0.00039 0.00009 0.00155
Br16 0.00030 0.00062 -0.00258
Br17 -0.00168 0.00277 0.00035
Br18 0.00208 -0.00050 -0.00327
Br19 0.00031 0.00020 -0.00022
Br20 0.00237 0.00352 0.00006
Br21 -0.00074 -0.00018 -0.00017
Br22 0.00174 -0.00231 -0.00007
Br23 -0.00188 -0.00290 0.00000
Br24 -0.00559 0.00523 -0.00307
Br25 -0.00078 0.00054 -0.00059
Br26 0.00048 -0.00128 -0.00269
Br27 -0.00161 -0.00028 -0.00214
Br28 0.00113 -0.00003 0.00148
Br29 -0.00173 0.00244 -0.00023
Br30 0.00170 -0.00006 -0.00238
Br31 -0.00012 0.00030 0.00114
Br32 0.00242 0.00290 -0.00012
Br33 -0.00107 0.00052 -0.00019
Br34 -0.00038 -0.00007 -0.00008
Br35 -0.00232 -0.00260 -0.00052
Br36 0.00086 0.00001 0.00133
Sn1 0.00026 -0.00058 0.00184
Sn2 -0.02711 0.03151 -0.00569
Pb1 0.00168 0.00078 -0.00078

Br2 moved by 0.01500 0.00000 0.00000
Ti1 0.00100 -0.00054 -0.00022
Ti2 0.00108 -0.00306 -0.00041
Ti3 -0.00014 0.00164 0.00137
Ti4 -0.00229 -0.00048 -0.00121
Ti5 0.00270 0.00409 0.00011
Ti6 -0.00138 -0.00196 -0.00066
Br1 0.00067 -0.00036 -0.00075
Br2 -0.07845 -0.00034 0.08151
Br3 0.00049 -0.00070 0.00015
Br4 0.00304 0.00003 0.00263
Br5 0.00008 0.00157 -0.00041
Br6 0.00191 0.00018 0.00199
Br7 -0.00257 -0.00431 0.00008
Br8 -0.00004 -0.00008 -0.00093
Br9 -0.00120 0.00009 0.00211
Br10 0.00030 -0.00009 -0.00050
Br11 0.00037 0.00000 0.00118
Br12 -0.00164 0.00008 0.00022
Br13 -0.00100 0.00199 0.00078
Br14 -0.00011 0.00042 -0.00031
Br15 0.00035 0.00002 0.00129
Br16 0.00070 -0.00007 -0.00158
Br17 -0.00185 0.00280 0.00038
Br18 0.00205 -0.00052 -0.00327
Br19 0.00397 0.00360 -0.00428
Br20 0.00236 0.00352 0.00002
Br21 0.00113 -0.00176 0.00130
Br22 0.00205 -0.00332 0.00006
Br23 -0.00179 -0.00266 0.00006
Br24 -0.00009 0.00071 -0.00057
Br25 0.00331 -0.00274 -0.00467
Br26 0.00127 -0.00054 -0.00155
Br27 -0.00134 -0.00029 -0.00167
Br28 0.00127 -0.00005 0.00201
Br29 -0.00181 0.00251 -0.00022
Br30 0.00156 -0.00017 -0.00230
Br31 -0.00088 0.00062 -0.00046
Br32 0.00257 0.00314 -0.00017
Br33 -0.00210 0.00054 0.00254
Br34 -0.00076 0.00048 -0.00141
Br35 -0.00107 -0.00310 -0.00159
Br36 0.00075 -0.00007 0.00133
Sn1 0.06364 0.00027 -0.07433
Sn2 -0.00058 -0.00046 0.00192
Pb1 0.00243 -0.00060 0.00042

Br2 moved by -0.01500 0.00000 0.00000
Ti1 0.00068 -0.00001 -0.00101
Ti2 0.00020 -0.00209 0.00014
Ti3 0.00039 0.00175 0.00218
Ti4 0.00046 -0.00029 0.00090
Ti5 0.00098 0.00319 -0.00102
Ti6 0.00086 0.00050 -0.00051
Br1 0.00058 -0.00029 -0.00068
Br2 0.07732 -0.00031 -0.07936
Br3 -0.00322 0.00066 -0.00410
Br4 0.00163 0.00031 0.00170
Br5 -0.00297 0.00082 0.00185
Br6 0.00214 0.00014 0.00231
Br7 -0.00231 -0.00402 0.00012
Br8 0.00007 -0.00037 -0.00088
Br9 -0.00089 0.00009 0.00196
Br10 0.00105 -0.00033 -0.00054
Br11 -0.00360 -0.00428 -0.00029
Br12 0.00093 0.00021 -0.00144
Br13 -0.00191 0.00013 -0.00048
Br14 -0.00001 0.00059 -0.00006
Br15 0.00068 -0.00020 0.00156
Br16 0.00063 -0.00016 -0.00130
Br17 -0.00121 0.00219 0.00029
Br18 0.00188 -0.00053 -0.00305
Br19 -0.00332 -0.00303 0.00371
Br20 0.00215 0.00309 0.00009
Br21 -0.00158 0.00082 -0.00159
Br22 0.00069 -0.00236 0.00032
Br23 -0.00189 -0.00280 0.00011
Br24 0.00004 0.00073 -0.00043
Br25 -0.00490 0.00376 0.00329
Br26 0.00123 -0.00046 -0.00144
Br27 -0.00132 -0.00032 -0.00162
Br28 0.00117 -0.00004 0.00122
Br29 -0.00156 0.00227 -0.00018
Br30 0.00097 0.00007 -0.00160
Br31 -0.00062 0.00080 -0.00037
Br32 0.00191 0.00211 -0.00005
Br33 -0.00168 0.00070 0.00194
Br34 0.00011 -0.00065 0.00116
Br35 -0.00379 -0.00234 0.00061
Br36 0.00133 0.00013 0.00185
Sn1 -0.06161 -0.00166 0.07467
Sn2 -0.00094 -0.00101 0.00125
Pb1 -0.00076 0.00247 -0.00122

Br2 moved by 0.00631 0.01361 -0.00001
Ti1 0.00089 -0.00057 -0.00020
Ti2 0.00128 -0.00361 -0.00019
Ti3 -0.00004 -0.00016 0.00163
Ti4 -0.00160 0.00000 -0.00020
Ti5 0.00204 0.00406 -0.00098
Ti6 -0.00046 -0.00190 -0.00028
Br1 0.00061 -0.00025 -0.00069
Br2 -0.03263 -0.01560 0.03440
Br3 -0.00147 0.00016 -0.00199
Br4 0.00243 0.00023 0.00231
Br5 -0.00101 0.00238 -0.00008
Br6 0.00193 0.00017 0.00201
Br7 -0.00226 -0.00391 0.00012
Br8 0.00006 -0.00017 -0.00091
Br9 -0.00092 0.00007 0.00191
Br10 -0.00017 0.00225 -0.00045
Br11 0.00037 -0.00017 0.00137
Br12 -0.00096 -0.00148 -0.00034
Br13 -0.00083 0.00213 0.00080
Br14 -0.00012 0.00044 -0.00016
Br15 0.00043 -0.00003 0.00123
Br16 0.00074 -0.00014 -0.00158
Br17 -0.00198 0.00292 0.00035
Br18 0.00201 -0.00049 -0.00322
Br19 0.00581 0.00278 -0.00474
Br20 0.00254 0.00380 0.00002
Br21 -0.00086 -0.00016 -0.00058
Br22 0.00186 -0.00310 0.00002
Br23 -0.00176 -0.00259 0.00006
Br24 -0.00005 0.00070 -0.00045
Br25 -0.00297 0.00003 0.00024
Br26 0.00104 -0.00058 -0.00130
Br27 -0.00145 -0.00032 -0.00188
Br28 0.00125 0.00004 0.00179
Br29 -0.00180 0.00249 -0.00023
Br30 0.00142 -0.00007 -0.00224
Br31 -0.00076 0.00070 -0.00036
Br32 0.00227 0.00263 -0.00018
Br33 -0.00206 0.00055 0.00252
Br34 -0.00045 0.00022 -0.00051
Br35 -0.00160 -0.00187 -0.00067
Br36 0.00162 0.00273 0.00247
Sn1 0.02724 0.00610 -0.03046
Sn2 -0.00063 -0.00075 0.00142
Pb1 0.00102 0.00036 0.00019

Br2 moved by -0.00631 -0.01361 0.00001
Ti1 0.00079 0.00002 -0.00104
Ti2 -0.00002 -0.00154 -0.00007
Ti3 0.00030 0.00358 0.00192
Ti4 -0.00023 -0.00078 -0.00012
Ti5 0.00166 0.00324 0.00008
Ti6 -0.00006 0.00044 -0.00089
Br1 0.00065 -0.00040 -0.00073
Br2 0.03296 0.01529 -0.03553
Br3 -0.00122 -0.00024 -0.00191
Br4 0.00223 0.00012 0.00201
Br5 -0.00184 0.00001 0.00150
Br6 0.00211 0.00015 0.00229
Br7 -0.00262 -0.00442 0.00008
Br8 -0.00003 -0.00028 -0.00090
Br9 -0.00116 0.00012 0.00217
Br10 0.00155 -0.00280 -0.00059
Br11 -0.00362 -0.00411 -0.00050
Br12 0.00026 0.00177 -0.00087
Br13 -0.00208 0.00000 -0.00050
Br14 0.00001 0.00057 -0.00020
Br15 0.00061 -0.00014 0.00163
Br16 0.00059 -0.00009 -0.00130
Br17 -0.00108 0.00207 0.00032
Br18 0.00192 -0.00056 -0.00311
Br19 -0.00513 -0.00225 0.00418
Br20 0.00197 0.00281 0.00008
Br21 0.00036 -0.00074 0.00025
Br22 0.00088 -0.00258 0.00036
Br23 -0.00193 -0.00287 0.00011
Br24 0.00000 0.00075 -0.00054
Br25 0.00127 0.00110 -0.00152
Br26 0.00145 -0.00041 -0.00169
Br27 -0.00120 -0.00028 -0.00141
Br28 0.00120 -0.00014 0.00145
Br29 -0.00157 0.00229 -0.00016
Br30 0.00110 -0.00002 -0.00167
Br31 -0.00073 0.00073 -0.00048
Br32 0.00223 0.00263 -0.00004
Br33 -0.00172 0.00070 0.00194
Br34 -0.00021 -0.00039 0.00027
Br35 -0.00322 -0.00360 -0.00035
Br36 0.00047 -0.00253 0.00072
Sn1 -0.02667 -0.00798 0.03403
Sn2 -0.00088 -0.00072 0.00174
Pb1 0.00066 0.00153 -0.00104

Br2 moved by 0.00630 0.00012 0.01361
Ti1 0.00078 0.00021 -0.00125
Ti2 0.00025 -0.00214 0.00013
Ti3 0.00193 0.00153 0.00098
Ti4 -0.00098 -0.00033 -0.00010
Ti5 0.00236 0.00274 -0.00085
Ti6 -0.00012 -0.00089 -0.00011
Br1 0.00062 -0.00025 -0.00063
Br2 0.03951 0.00063 -0.08033
Br3 0.00011 -0.00107 -0.00070
Br4 0.00220 0.00022 0.00206
Br5 -0.00262 0.00140 0.00135
Br6 0.00221 0.00014 0.00247
Br7 -0.00225 -0.00382 0.00010
Br8 0.00000 -0.00013 -0.00075
Br9 -0.00099 0.00004 0.00195
Br10 0.00102 -0.00049 -0.00051
Br11 -0.00007 -0.00082 0.00159
Br12 -0.00186 0.00013 0.00843
Br13 -0.00093 0.00258 0.00087
Br14 -0.00011 0.00062 0.00000
Br15 0.00057 -0.00015 0.00187
Br16 0.00051 -0.00013 -0.00124
Br17 -0.00164 0.00262 0.00033
Br18 0.00131 -0.00050 -0.00233
Br19 -0.00089 0.00017 -0.00125
Br20 0.00214 0.00314 0.00006
Br21 0.00200 -0.00225 0.00226
Br22 0.00140 -0.00296 0.00025
Br23 -0.00192 -0.00285 0.00011
Br24 0.00006 0.00081 -0.00018
Br25 -0.00200 0.00050 -0.00155
Br26 0.00100 -0.00053 -0.00116
Br27 -0.00132 -0.00029 -0.00164
Br28 0.00086 -0.00005 0.00141
Br29 -0.00159 0.00216 -0.00018
Br30 0.00137 0.00000 -0.00222
Br31 -0.00070 0.00097 -0.00031
Br32 0.00227 0.00264 -0.00016
Br33 -0.00172 0.00064 0.00196
Br34 -0.00084 0.00035 0.00162
Br35 -0.00341 -0.00279 0.00010
Br36 0.00118 0.00033 0.00161
Sn1 -0.04037 -0.00142 0.06763
Sn2 -0.00084 -0.00134 0.00082
Pb1 0.00155 0.00065 -0.00253

Br2 moved by -0.00630 -0.00012 -0.01361
Ti1 0.00089 -0.00076 0.00001
Ti2 0.00102 -0.00301 -0.00038
Ti3 -0.00166 0.00186 0.00259
Ti4 -0.00085 -0.00044 -0.00024
Ti5 0.00135 0.00451 -0.00005
Ti6 -0.00043 -0.00060 -0.00105
Br1 0.00064 -0.00040 -0.00080
Br2 -0.04098 -0.00127 0.08028
Br3 -0.00285 0.00105 -0.00323
Br4 0.00246 0.00012 0.00226
Br5 -0.00024 0.00103 0.00004
Br6 0.00184 0.00017 0.00183
Br7 -0.00263 -0.00450 0.00010
Br8 0.00003 -0.00033 -0.00106
Br9 -0.00110 0.00015 0.00214
Br10 0.00034 0.00006 -0.00052
Br11 -0.00317 -0.00345 -0.00070
Br12 0.00118 0.00017 -0.00993
Br13 -0.00198 -0.00043 -0.00057
Br14 0.00000 0.00039 -0.00036
Br15 0.00047 -0.00002 0.00098
Br16 0.00082 -0.00010 -0.00164
Br17 -0.00142 0.00238 0.00034
Br18 0.00263 -0.00055 -0.00400
Br19 0.00145 0.00029 0.00080
Br20 0.00237 0.00347 0.00005
Br21 -0.00241 0.00128 -0.00253
Br22 0.00135 -0.00273 0.00013
Br23 -0.00176 -0.00261 0.00006
Br24 -0.00010 0.00064 -0.00081
Br25 0.00031 0.00062 0.00028
Br26 0.00150 -0.00046 -0.00182
Br27 -0.00134 -0.00032 -0.00166
Br28 0.00158 -0.00005 0.00181
Br29 -0.00178 0.00263 -0.00021
Br30 0.00117 -0.00009 -0.00170
Br31 -0.00080 0.00045 -0.00052
Br32 0.00222 0.00261 -0.00006
Br33 -0.00207 0.00061 0.00251
Br34 0.00016 -0.00050 -0.00181
Br35 -0.00142 -0.00268 -0.00113
Br36 0.00090 -0.00026 0.00155
Sn1 0.04283 0.00001 -0.06499
Sn2 -0.00068 -0.00013 0.00233
Pb1 0.00016 0.00119 0.00167

Br3 moved by 0.01500 0.00000 0.00000
Ti1 -0.00011 0.00016 0.00040
Ti2 0.00142 -0.00339 -0.00103
Ti3 0.00125 0.00306 0.00040
Ti4 0.06998 0.00063 0.08024
Ti5 0.00166 0.00392 -0.00188
Ti6 0.00031 -0.00017 -0.00008
Br1 0.00077 -0.00047 -0.00062
Br2 0.00198 -0.00134 0.00023
Br3 -0.07952 0.00031 -0.08636
Br4 0.00207 0.00025 0.00176
Br5 -0.00126 0.00096 0.00076
Br6 0.00174 0.00012 0.00198
Br7 -0.00242 -0.00414 0.00013
Br8 0.00005 -0.00014 -0.00084
Br9 -0.00935 0.00005 0.00484
Br10 0.00044 0.00009 -0.00051
Br11 -0.00203 -0.00252 0.00045
Br12 0.00240 -0.00162 -0.00204
Br13 -0.00132 0.00083 0.00019
Br14 -0.00004 0.00036 -0.00017
Br15 0.00053 0.00020 0.00174
Br16 0.00201 0.00019 -0.00317
Br17 -0.00141 0.00223 0.00036
Br18 0.00153 -0.00057 -0.00249
Br19 0.00051 0.00062 -0.00015
Br20 0.00287 0.00260 -0.00063
Br21 -0.00032 -0.00041 0.00010
Br22 0.00611 -0.00753 0.00215
Br23 -0.00155 -0.00246 0.00012
Br24 0.00008 0.00072 -0.00034
Br25 -0.00050 0.00042 -0.00075
Br26 0.00079 -0.00048 -0.00092
Br27 -0.00116 -0.00025 -0.00137
Br28 0.00199 0.00070 0.00098
Br29 -0.00132 0.00183 -0.00014
Br30 0.00130 -0.00006 -0.00201
Br31 -0.00072 0.00064 -0.00055
Br32 0.00690 0.00737 0.00182
Br33 -0.00237 0.00111 0.00272
Br34 -0.00046 0.00016 0.00015
Br35 -0.00291 -0.00352 -0.00012
Br36 0.00198 0.00029 0.00274
Sn1 -0.00189 -0.00064 0.00179
Sn2 -0.00101 -0.00039 0.00141
Pb1 0.00102 0.00028 -0.00130

Br3 moved by -0.01500 0.00000 0.00000
Ti1 0.00178 -0.00070 -0.00161
Ti2 -0.00012 -0.00172 0.00077
Ti3 -0.00096 0.00034 0.00320
Ti4 -0.07303 -0.00142 -0.08384
Ti5 0.00202 0.00335 0.00094
Ti6 -0.00084 -0.00131 -0.00109
Br1 0.00049 -0.00018 -0.00081
Br2 -0.00173 0.00066 -0.00133
Br3 0.07793 -0.00030 0.08586
Br4 0.00259 0.00009 0.00257
Br5 -0.00158 0.00146 0.00064
Br6 0.00230 0.00020 0.00231
Br7 -0.00245 -0.00417 0.00007
Br8 -0.00003 -0.00032 -0.00097
Br9 0.00736 0.00014 -0.00075
Br10 0.00092 -0.00055 -0.00052
Br11 -0.00114 -0.00169 0.00047
Br12 -0.00301 0.00185 0.00074
Br13 -0.00162 0.00127 0.00009
Br14 -0.00007 0.00064 -0.00020
Br15 0.00051 -0.00038 0.00111
Br16 -0.00063 -0.00039 0.00024
Br17 -0.00166 0.00277 0.00031
Br18 0.00241 -0.00048 -0.00385
Br19 0.00006 -0.00015 -0.00033
Br20 0.00160 0.00400 0.00075
Br21 -0.00017 -0.00050 -0.00043
Br22 -0.00342 0.00188 -0.00184
Br23 -0.00213 -0.00299 0.00006
Br24 -0.00012 0.00073 -0.00066
Br25 -0.00118 0.00069 -0.00054
Br26 0.00170 -0.00051 -0.00206
Br27 -0.00150 -0.00036 -0.00193
Br28 0.00041 -0.00082 0.00224
Br29 -0.00204 0.00295 -0.00025
Br30 0.00124 -0.00003 -0.00191
Br31 -0.00078 0.00078 -0.00029
Br32 -0.00247 -0.00215 -0.00211
Br33 -0.00142 0.00012 0.00175
Br34 -0.00020 -0.00032 -0.00039
Br35 -0.00192 -0.00197 -0.00090
Br36 0.00013 -0.00020 0.00047
Sn1 0.00261 -0.00080 0.00177
Sn2 -0.00051 -0.00108 0.00175
Pb1 0.00067 0.00159 0.00046

Br3 moved by 0.00631 0.01361 -0.00001
Ti1 0.00035 -0.00003 0.00004
Ti2 0.00101 -0.00241 -0.00077
Ti3 0.00094 0.00241 0.00111
Ti4 0.03018 0.01283 0.03513
Ti5 0.00192 0.00377 -0.00082
Ti6 -0.00024 -0.00073 -0.00041
Br1 0.00065 -0.00037 -0.00060
Br2 0.00027 -0.00025 -0.00102
Br3 -0.03422 -0.01599 -0.03916
Br4 0.00229 0.00022 0.00214
Br5 -0.00139 0.00110 0.00078
Br6 0.00185 0.00019 0.00197
Br7 -0.00247 -0.00420 0.00011
Br8 0.00005 -0.00016 -0.00086
Br9 -0.00477 -0.00004 0.00327
Br10 0.00050 0.00000 -0.00051
Br11 -0.00146 -0.00107 0.00052
Br12 -0.00060 0.00008 -0.00065
Br13 -0.00143 0.00100 0.00016
Br14 -0.00003 0.00042 -0.00016
Br15 0.00057 -0.00002 0.00156
Br16 0.00188 0.00036 -0.00280
Br17 -0.00152 0.00245 0.00035
Br18 0.00177 -0.00055 -0.00290
Br19 0.00040 0.00043 -0.00025
Br20 0.00189 0.00360 0.00020
Br21 -0.00030 -0.00045 -0.00002
Br22 0.00169 -0.00667 -0.00313
Br23 -0.00169 -0.00257 0.00009
Br24 0.00001 0.00074 -0.00043
Br25 -0.00072 0.00046 -0.00073
Br26 0.00111 -0.00050 -0.00129
Br27 -0.00117 -0.00033 -0.00146
Br28 0.00221 0.00089 0.00061
Br29 -0.00148 0.00204 -0.00019
Br30 0.00133 -0.00009 -0.00208
Br31 -0.00074 0.00075 -0.00048
Br32 0.00607 0.00303 0.00475
Br33 -0.00256 0.00314 0.00304
Br34 -0.00042 0.00003 0.00004
Br35 -0.00265 -0.00310 -0.00028
Br36 0.00164 0.00040 0.00212
Sn1 -0.00077 -0.00061 0.00241
Sn2 -0.00084 -0.00078 0.00152
Pb1 0.00087 0.00062 -0.00093

Br3 moved by -0.00631 -0.01361 0.00001
Ti1 0.00132 -0.00052 -0.00126
Ti2 0.00028 -0.00273 0.00049
Ti3 -0.00067 0.00100 0.00247
Ti4 -0.03167 -0.01316 -0.03527
Ti5 0.00177 0.00349 -0.00012
Ti6 -0.00031 -0.00076 -0.00075
Br1 0.00061 -0.00028 -0.00082
Br2 -0.00006 -0.00039 -0.00012
Br3 0.03134 0.01545 0.03512
Br4 0.00237 0.00012 0.00218
Br5 -0.00145 0.00131 0.00061
Br6 0.00218 0.00013 0.00232
Br7 -0.00240 -0.00412 0.00009
Br8 -0.00003 -0.00029 -0.00095
Br9 0.00265 0.00021 0.00085
Br10 0.00085 -0.00043 -0.00053
Br11 -0.00171 -0.00320 0.00040
Br12 -0.00010 0.00021 -0.00060
Br13 -0.00151 0.00110 0.00012
Br14 -0.00008 0.00059 -0.00020
Br15 0.00046 -0.00015 0.00130
Br16 -0.00050 -0.00057 -0.00013
Br17 -0.00155 0.00255 0.00033
Br18 0.00216 -0.00050 -0.00343
Br19 0.00016 0.00004 -0.00023
Br20 0.00261 0.00300 -0.00010
Br21 -0.00020 -0.00046 -0.00030
Br22 0.00106 0.00095 0.00352
Br23 -0.00199 -0.00288 0.00009
Br24 -0.00006 0.00071 -0.00057
Br25 -0.00096 0.00065 -0.00056
Br26 0.00139 -0.00049 -0.00169
Br27 -0.00148 -0.00027 -0.00183
Br28 0.00018 -0.00101 0.00265
Br29 -0.00188 0.00274 -0.00020
Br30 0.00121 -0.00001 -0.00184
Br31 -0.00076 0.00067 -0.00035
Br32 -0.00170 0.00222 -0.00512
Br33 -0.00125 -0.00177 0.00145
Br34 -0.00025 -0.00019 -0.00028
Br35 -0.00217 -0.00238 -0.00076
Br36 0.00047 -0.00031 0.00109
Sn1 0.00150 -0.00082 0.00118
Sn2 -0.00068 -0.00068 0.00164
Pb1 0.00082 0.00125 0.00008

Br3 moved by 0.00630 0.00012 0.01361
Ti1 -0.00053 0.00039 0.00069
Ti2 0.00094 -0.00412 -0.00120
Ti3 0.00067 0.00282 -0.00045
Ti4 0.10026 0.00106 0.14774
Ti5 0.00141 0.00418 -0.00316
Ti6 0.00068 0.00017 0.00032
Br1 0.00090 -0.00053 -0.00061
Br2 0.00284 -0.00169 0.00014
Br3 -0.10899 -0.00101 -0.16191
Br4 0.00187 0.00038 0.00145
Br5 -0.00114 0.00083 0.00074
Br6 0.00173 0.00004 0.00205
Br7 -0.00241 -0.00413 0.00017
Br8 0.00006 -0.00009 -0.00078
Br9 -0.00716 0.00021 0.01147
Br10 0.00027 0.00039 -0.00053
Br11 -0.00239 -0.00270 0.00046
Br12 0.00068 -0.00060 -0.00097
Br13 -0.00113 0.00062 0.00025
Br14 -0.00003 0.00021 -0.00015
Br15 0.00056 0.00033 0.00196
Br16 0.00123 -0.00048 -0.00263
Br17 -0.00130 0.00206 0.00039
Br18 0.00125 -0.00057 -0.00200
Br19 0.00089 0.00072 -0.00016
Br20 0.00188 0.00453 0.00036
Br21 -0.00034 -0.00033 0.00035
Br22 0.00777 -0.01229 -0.00069
Br23 -0.00147 -0.00240 0.00015
Br24 0.00015 0.00070 -0.00021
Br25 -0.00023 0.00030 -0.00089
Br26 0.00045 -0.00051 -0.00041
Br27 -0.00096 -0.00027 -0.00111
Br28 0.00098 -0.00045 0.00327
Br29 -0.00116 0.00166 -0.00015
Br30 0.00134 -0.00005 -0.00207
Br31 -0.00071 0.00061 -0.00059
Br32 0.00846 0.01202 -0.00097
Br33 -0.00250 0.00144 0.00271
Br34 -0.00050 0.00040 0.00032
Br35 -0.00304 -0.00358 0.00130
Br36 0.00242 0.00022 0.00349
Sn1 -0.00354 -0.00012 0.00267
Sn2 -0.00125 -0.00014 0.00125
Pb1 0.00112 -0.00021 -0.00205

Br3 moved by -0.00630 -0.00012 -0.01361
Ti1 0.00223 -0.00095 -0.00197
Ti2 0.00033 -0.00102 0.00096
Ti3 -0.00038 0.00059 0.00403
Ti4 -0.10937 -0.00191 -0.15778
Ti5 0.00227 0.00308 0.00223
Ti6 -0.00123 -0.00166 -0.00148
Br1 0.00036 -0.00013 -0.00082
Br2 -0.00256 0.00100 -0.00125
Br3 0.11354 0.00105 0.16754
Br4 0.00280 -0.00004 0.00288
Br5 -0.00170 0.00159 0.00065
Br6 0.00232 0.00027 0.00226
Br7 -0.00246 -0.00419 0.00004
Br8 -0.00003 -0.00037 -0.00103
Br9 0.00518 -0.00003 -0.00755
Br10 0.00109 -0.00084 -0.00050
Br11 -0.00077 -0.00150 0.00046
Br12 -0.00142 0.00092 -0.00029
Br13 -0.00181 0.00147 0.00003
Br14 -0.00008 0.00080 -0.00021
Br15 0.00048 -0.00051 0.00089
Br16 0.00007 0.00024 -0.00020
Br17 -0.00176 0.00294 0.00029
Br18 0.00268 -0.00048 -0.00433
Br19 -0.00033 -0.00025 -0.00033
Br20 0.00263 0.00207 -0.00026
Br21 -0.00015 -0.00057 -0.00067
Br22 -0.00508 0.00676 0.00114
Br23 -0.00222 -0.00306 0.00003
Br24 -0.00020 0.00074 -0.00078
Br25 -0.00146 0.00082 -0.00041
Br26 0.00205 -0.00049 -0.00257
Br27 -0.00170 -0.00034 -0.00219
Br28 0.00144 0.00037 -0.00006
Br29 -0.00221 0.00314 -0.00024
Br30 0.00120 -0.00005 -0.00185
Br31 -0.00079 0.00081 -0.00025
Br32 -0.00403 -0.00692 0.00082
Br33 -0.00127 -0.00021 0.00173
Br34 -0.00016 -0.00057 -0.00056
Br35 -0.00179 -0.00190 -0.00222
Br36 -0.00031 -0.00012 -0.00027
Sn1 0.00431 -0.00132 0.00097
Sn2 -0.00027 -0.00133 0.00191
Pb1 0.00057 0.00209 0.00121

Br4 moved by 0.01500 0.00000 0.00000
Ti1 0.00150 -0.00106 -0.00138
Ti2 -0.00036 -0.00206 0.00090
Ti3 0.00032 0.00106 0.00113
Ti4 -0.00027 0.00026 0.00025
Ti5 0.00200 0.00423 -0.00120
Ti6 0.07393 -0.00171 0.08398
Br1 0.00246 0.00037 0.00049
Br2 0.00080 -0.00053 -0.00103
Br3 -0.00161 0.00004 -0.00234
Br4 -0.07948 0.00050 -0.08819
Br5 -0.00165 0.00158 0.00075
Br6 0.00217 0.00020 0.00239
Br7 -0.00263 -0.00447 0.00018
Br8 -0.00024 -0.00065 -0.00019
Br9 -0.00105 0.00008 0.00206
Br10 0.00109 -0.00082 -0.00043
Br11 0.00336 0.00261 0.00216
Br12 -0.00010 0.00021 -0.00061
Br13 -0.00134 0.00088 0.00017
Br14 0.00000 0.00051 -0.00058
Br15 0.00127 0.00072 0.00102
Br16 0.00027 0.00025 -0.00102
Br17 0.00325 -0.00241 0.00224
Br18 0.00176 -0.00051 -0.00281
Br19 0.00010 -0.00004 -0.00025
Br20 0.00254 0.00357 0.00009
Br21 -0.00045 -0.00064 0.00029
Br22 0.00151 -0.00312 0.00022
Br23 -0.00137 -0.00316 -0.00038
Br24 0.00029 0.00074 -0.00033
Br25 0.00060 -0.00127 -0.00036
Br26 0.00103 -0.00052 -0.00114
Br27 -0.00160 -0.00035 -0.00183
Br28 0.00133 0.00003 0.00188
Br29 -0.00190 0.00270 -0.00018
Br30 -0.00745 0.00037 0.00083
Br31 0.00102 0.00021 0.00056
Br32 0.00173 0.00215 -0.00014
Br33 -0.00039 0.00104 0.00042
Br34 -0.00038 -0.00019 -0.00001
Br35 -0.00226 -0.00257 -0.00049
Br36 0.00119 -0.00005 0.00190
Sn1 -0.00049 0.00045 0.00144
Sn2 -0.00243 -0.00078 0.00167
Pb1 0.00193 0.00222 -0.00212

Br4 moved by -0.01500 0.00000 0.00000
Ti1 0.00015 0.00047 0.00014
Ti2 0.00165 -0.00309 -0.00118
Ti3 -0.00007 0.00233 0.00242
Ti4 -0.00155 -0.00102 -0.00057
Ti5 0.00169 0.00304 0.00028
Ti6 -0.07311 0.00021 -0.08174
Br1 -0.00125 -0.00106 -0.00196
Br2 -0.00061 -0.00010 -0.00010
Br3 -0.00108 -0.00011 -0.00157
Br4 0.08294 -0.00015 0.08903
Br5 -0.00119 0.00084 0.00064
Br6 0.00188 0.00012 0.00192
Br7 -0.00225 -0.00385 0.00002
Br8 0.00027 0.00020 -0.00161
Br9 -0.00104 0.00011 0.00202
Br10 0.00026 0.00038 -0.00061
Br11 -0.00648 -0.00681 -0.00116
Br12 -0.00060 0.00009 -0.00064
Br13 -0.00160 0.00122 0.00010
Br14 -0.00011 0.00050 0.00022
Br15 -0.00020 -0.00088 0.00185
Br16 0.00106 -0.00046 -0.00187
Br17 -0.00625 0.00738 -0.00149
Br18 0.00217 -0.00054 -0.00352
Br19 0.00047 0.00052 -0.00023
Br20 0.00196 0.00303 0.00002
Br21 -0.00005 -0.00026 -0.00061
Br22 0.00124 -0.00256 0.00016
Br23 -0.00228 -0.00228 0.00055
Br24 -0.00034 0.00071 -0.00067
Br25 -0.00233 0.00244 -0.00093
Br26 0.00147 -0.00047 -0.00184
Br27 -0.00105 -0.00025 -0.00145
Br28 0.00111 -0.00012 0.00136
Br29 -0.00147 0.00210 -0.00022
Br30 0.00988 -0.00046 -0.00476
Br31 -0.00257 0.00124 -0.00144
Br32 0.00275 0.00309 -0.00008
Br33 -0.00345 0.00018 0.00410
Br34 -0.00028 0.00002 -0.00023
Br35 -0.00255 -0.00289 -0.00053
Br36 0.00089 0.00013 0.00128
Sn1 0.00126 -0.00192 0.00216
Sn2 0.00093 -0.00069 0.00149
Pb1 -0.00028 -0.00036 0.00123

Br4 moved by 0.00631 0.01361 -0.00001
Ti1 0.00114 -0.00014 -0.00118
Ti2 0.00015 -0.00232 0.00050
Ti3 0.00015 0.00142 0.00142
Ti4 -0.00086 -0.00031 -0.00005
Ti5 0.00196 0.00383 -0.00066
Ti6 0.02982 0.01113 0.03352
Br1 0.00199 0.00076 0.00035
Br2 0.00027 -0.00030 -0.00066
Br3 -0.00138 0.00001 -0.00195
Br4 -0.03134 -0.01549 -0.03470
Br5 -0.00152 0.00134 0.00073
Br6 0.00215 0.00012 0.00229
Br7 -0.00250 -0.00429 0.00012
Br8 -0.00009 -0.00036 -0.00048
Br9 -0.00100 0.00005 0.00194
Br10 0.00089 -0.00057 -0.00050
Br11 0.00234 -0.00202 0.00521
Br12 -0.00033 0.00019 -0.00071
Br13 -0.00144 0.00102 0.00015
Br14 -0.00005 0.00060 -0.00034
Br15 0.00185 0.00095 0.00062
Br16 0.00007 0.00212 -0.00071
Br17 -0.00136 -0.00115 -0.00297
Br18 0.00188 -0.00052 -0.00300
Br19 0.00025 0.00014 -0.00027
Br20 0.00240 0.00346 0.00006
Br21 -0.00034 -0.00052 0.00003
Br22 0.00139 -0.00289 0.00020
Br23 -0.00207 -0.00249 0.00019
Br24 0.00009 0.00079 -0.00044
Br25 -0.00128 0.00087 -0.00021
Br26 0.00117 -0.00051 -0.00137
Br27 -0.00148 -0.00028 -0.00182
Br28 0.00131 -0.00007 0.00173
Br29 -0.00184 0.00259 -0.00017
Br30 -0.00211 -0.00012 -0.00073
Br31 -0.00056 0.00116 -0.00048
Br32 0.00235 0.00399 -0.00006
Br33 -0.00056 0.00119 0.00083
Br34 -0.00037 -0.00015 -0.00004
Br35 -0.00233 -0.00264 -0.00050
Br36 0.00106 -0.00005 0.00171
Sn1 0.00010 -0.00066 0.00194
Sn2 -0.00139 -0.00137 0.00162
Pb1 0.00142 0.00149 -0.00117

Br4 moved by -0.00631 -0.01361 0.00001
Ti1 0.00052 -0.00041 -0.00004
Ti2 0.00113 -0.00283 -0.00078
Ti3 0.00010 0.00197 0.00214
Ti4 -0.00096 -0.00045 -0.00027
Ti5 0.00173 0.00343 -0.00025
Ti6 -0.03074 -0.01303 -0.03493
Br1 -0.00079 -0.00145 -0.00183
Br2 -0.00007 -0.00034 -0.00048
Br3 -0.00131 -0.00008 -0.00196
Br4 0.03627 0.01629 0.03924
Br5 -0.00131 0.00108 0.00067
Br6 0.00188 0.00019 0.00201
Br7 -0.00237 -0.00403 0.00008
Br8 0.00012 -0.00008 -0.00133
Br9 -0.00109 0.00013 0.00214
Br10 0.00046 0.00014 -0.00054
Br11 -0.00540 -0.00220 -0.00415
Br12 -0.00037 0.00010 -0.00054
Br13 -0.00150 0.00109 0.00013
Br14 -0.00006 0.00041 -0.00002
Br15 -0.00076 -0.00110 0.00221
Br16 0.00128 -0.00246 -0.00219
Br17 -0.00170 0.00617 0.00364
Br18 0.00206 -0.00053 -0.00333
Br19 0.00032 0.00033 -0.00021
Br20 0.00210 0.00315 0.00005
Br21 -0.00015 -0.00038 -0.00035
Br22 0.00135 -0.00280 0.00018
Br23 -0.00160 -0.00297 -0.00001
Br24 -0.00014 0.00066 -0.00055
Br25 -0.00040 0.00024 -0.00109
Br26 0.00133 -0.00049 -0.00162
Br27 -0.00117 -0.00033 -0.00147
Br28 0.00113 -0.00003 0.00150
Br29 -0.00152 0.00219 -0.00022
Br30 0.00466 0.00004 -0.00323
Br31 -0.00095 0.00025 -0.00037
Br32 0.00213 0.00132 -0.00016
Br33 -0.00327 0.00003 0.00369
Br34 -0.00029 -0.00002 -0.00021
Br35 -0.00248 -0.00283 -0.00053
Br36 0.00102 0.00013 0.00147
Sn1 0.00066 -0.00078 0.00164
Sn2 -0.00010 -0.00009 0.00154
Pb1 0.00025 0.00036 0.00031

Br4 moved by 0.00630 0.00012 0.01361
Ti1 0.00119 -0.00170 -0.00163
Ti2 -0.00082 -0.00183 0.00123
Ti3 0.00050 0.00061 0.00050
Ti4 0.00015 0.00064 0.00062
Ti5 0.00209 0.00463 -0.00186
Ti6 0.11007 -0.00186 0.15711
Br1 0.00315 0.00031 0.00082
Br2 0.00082 -0.00046 -0.00106
Br3 -0.00182 0.00015 -0.00266
Br4 -0.11589 0.00042 -0.16813
Br5 -0.00181 0.00188 0.00078
Br6 0.00234 0.00018 0.00261
Br7 -0.00273 -0.00472 0.00023
Br8 -0.00010 -0.00055 0.00146
Br9 -0.00103 0.00010 0.00203
Br10 0.00127 -0.00102 -0.00044
Br11 0.00484 0.00724 -0.00067
Br12 0.00003 0.00031 -0.00072
Br13 -0.00126 0.00076 0.00020
Br14 0.00034 0.00050 -0.00071
Br15 -0.00094 -0.00107 0.00306
Br16 0.00010 0.00057 -0.00096
Br17 0.00467 -0.00712 -0.00082
Br18 0.00156 -0.00050 -0.00245
Br19 -0.00001 -0.00011 -0.00032
Br20 0.00261 0.00363 0.00011
Br21 -0.00045 -0.00072 0.00054
Br22 0.00163 -0.00329 0.00024
Br23 -0.00205 -0.00174 0.00032
Br24 0.00068 0.00075 -0.00008
Br25 -0.00061 -0.00018 0.00052
Br26 0.00084 -0.00054 -0.00083
Br27 -0.00160 -0.00042 -0.00178
Br28 0.00145 0.00002 0.00207
Br29 -0.00207 0.00298 -0.00018
Br30 -0.00453 0.00017 0.00777
Br31 0.00176 0.00030 0.00086
Br32 0.00132 0.00186 -0.00015
Br33 -0.00128 0.00029 0.00106
Br34 -0.00034 -0.00022 0.00008
Br35 -0.00218 -0.00247 -0.00047
Br36 0.00134 -0.00004 0.00213
Sn1 -0.00089 0.00062 0.00190
Sn2 -0.00414 -0.00083 0.00124
Pb1 0.00177 0.00247 -0.00355

Br4 moved by -0.00630 -0.00012 -0.01361
Ti1 0.00050 0.00116 0.00037
Ti2 0.00207 -0.00331 -0.00145
Ti3 -0.00025 0.00277 0.00306
Ti4 -0.00196 -0.00139 -0.00094
Ti5 0.00160 0.00264 0.00094
Ti6 -0.10319 0.00028 -0.14865
Br1 -0.00198 -0.00102 -0.00230
Br2 -0.00061 -0.00019 -0.00009
Br3 -0.00087 -0.00022 -0.00125
Br4 0.11326 0.00004 0.16301
Br5 -0.00103 0.00054 0.00062
Br6 0.00171 0.00014 0.00169
Br7 -0.00215 -0.00361 -0.00003
Br8 0.00012 0.00010 -0.00338
Br9 -0.00107 0.00008 0.00205
Br10 0.00009 0.00056 -0.00060
Br11 -0.00796 -0.01131 0.00152
Br12 -0.00071 -0.00002 -0.00051
Br13 -0.00168 0.00134 0.00008
Br14 -0.00045 0.00050 0.00036
Br15 0.00198 0.00089 -0.00018
Br16 0.00122 -0.00078 -0.00189
Br17 -0.00767 0.01196 0.00142
Br18 0.00237 -0.00056 -0.00388
Br19 0.00057 0.00057 -0.00016
Br20 0.00190 0.00299 -0.00001
Br21 -0.00004 -0.00019 -0.00086
Br22 0.00112 -0.00240 0.00014
Br23 -0.00163 -0.00371 -0.00014
Br24 -0.00073 0.00069 -0.00092
Br25 -0.00105 0.00126 -0.00180
Br26 0.00166 -0.00045 -0.00215
Br27 -0.00107 -0.00018 -0.00153
Br28 0.00099 -0.00012 0.00117
Br29 -0.00131 0.00181 -0.00021
Br30 0.00695 -0.00026 -0.01152
Br31 -0.00333 0.00116 -0.00175
Br32 0.00316 0.00337 -0.00007
Br33 -0.00247 0.00097 0.00336
Br34 -0.00032 0.00005 -0.00033
Br35 -0.00262 -0.00299 -0.00056
Br36 0.00074 0.00012 0.00104
Sn1 0.00162 -0.00202 0.00167
Sn2 0.00264 -0.00063 0.00192
Pb1 -0.00011 -0.00062 0.00271

Br5 moved by 0.01500 0.00000 0.00000
Ti1 0.00098 0.00048 0.00003
Ti2 0.00049 -0.00116 -0.00048
Ti3 0.06885 -0.07749 0.00092
Ti4 -0.00120 -0.00029 -0.00047
Ti5 0.00273 0.00531 -0.00052
Ti6 0.00044 0.00020 0.00033
Br1 0.00068 -0.00051 -0.00066
Br2 0.00165 -0.00056 -0.00261
Br3 -0.00118 -0.00007 -0.00172
Br4 0.00210 0.00016 0.00185
Br5 -0.07758 0.08309 0.00035
Br6 0.00181 0.00006 0.00181
Br7 -0.00330 -0.00512 0.00009
Br8 0.00153 -0.00085 -0.00010
Br9 -0.00103 0.00014 0.00205
Br10 0.00149 -0.00119 -0.00065
Br11 -0.00197 -0.00253 -0.00003
Br12 -0.00053 0.00014 -0.00092
Br13 -0.00116 0.00045 0.00016
Br14 -0.00018 0.00044 -0.00001
Br15 0.00076 0.00007 0.00148
Br16 0.00082 -0.00015 -0.00165
Br17 -0.00136 0.00219 0.00030
Br18 0.00636 -0.00227 -0.00783
Br19 0.00103 0.00079 -0.00047
Br20 0.00181 0.00272 0.00005
Br21 -0.00010 -0.00057 -0.00049
Br22 0.00150 -0.00301 0.00019
Br23 -0.00205 -0.00308 0.00009
Br24 0.00099 0.00171 -0.00142
Br25 -0.00053 0.00050 -0.00060
Br26 0.00096 -0.00062 -0.00126
Br27 -0.00120 -0.00035 -0.00145
Br28 0.00600 -0.00206 0.00630
Br29 -0.00151 0.00206 -0.00029
Br30 0.00216 0.00087 -0.00106
Br31 -0.00096 0.00052 0.00018
Br32 0.00228 0.00269 -0.00004
Br33 -0.00191 0.00058 0.00227
Br34 0.00248 0.00163 0.00186
Br35 -0.01090 -0.00536 -0.00016
Br36 0.00079 -0.00007 0.00140
Sn1 -0.00054 -0.00037 0.00305
Sn2 -0.00014 -0.00003 0.00062
Pb1 -0.00135 0.00094 -0.00051

Br5 moved by -0.01500 0.00000 0.00000
Ti1 0.00070 -0.00103 -0.00127
Ti2 0.00077 -0.00397 0.00022
Ti3 -0.06974 0.08407 0.00265
Ti4 -0.00063 -0.00049 0.00015
Ti5 0.00097 0.00195 -0.00040
Ti6 -0.00094 -0.00167 -0.00153
Br1 0.00057 -0.00014 -0.00077
Br2 -0.00140 -0.00007 0.00141
Br3 -0.00150 0.00000 -0.00219
Br4 0.00257 0.00018 0.00249
Br5 0.07576 -0.08400 0.00101
Br6 0.00224 0.00025 0.00248
Br7 -0.00158 -0.00320 0.00011
Br8 -0.00147 0.00036 -0.00168
Br9 -0.00106 0.00005 0.00203
Br10 -0.00011 0.00072 -0.00040
Br11 -0.00122 -0.00170 0.00096
Br12 -0.00017 0.00015 -0.00034
Br13 -0.00178 0.00166 0.00011
Br14 0.00007 0.00057 -0.00037
Br15 0.00028 -0.00025 0.00138
Br16 0.00051 -0.00008 -0.00123
Br17 -0.00171 0.00282 0.00038
Br18 -0.00248 0.00129 0.00153
Br19 -0.00045 -0.00031 -0.00001
Br20 0.00270 0.00388 0.00005
Br21 -0.00039 -0.00033 0.00016
Br22 0.00124 -0.00267 0.00019
Br23 -0.00163 -0.00237 0.00009
Br24 -0.00107 -0.00028 0.00042
Br25 -0.00115 0.00061 -0.00070
Br26 0.00153 -0.00037 -0.00172
Br27 -0.00146 -0.00026 -0.00184
Br28 -0.00361 0.00204 -0.00309
Br29 -0.00186 0.00273 -0.00010
Br30 0.00034 -0.00098 -0.00285
Br31 -0.00054 0.00089 -0.00104
Br32 0.00221 0.00256 -0.00018
Br33 -0.00186 0.00067 0.00219
Br34 -0.00308 -0.00174 -0.00204
Br35 0.00618 -0.00011 -0.00087
Br36 0.00129 0.00015 0.00178
Sn1 0.00128 -0.00105 0.00056
Sn2 -0.00135 -0.00145 0.00259
Pb1 0.00300 0.00094 -0.00034

Br5 moved by 0.00631 0.01361 -0.00001
Ti1 0.00071 -0.00115 -0.00120
Ti2 0.00087 -0.00412 0.00024
Ti3 -0.04550 0.08722 0.00190
Ti4 -0.00060 -0.00050 0.00010
Ti5 0.00146 0.00258 -0.00045
Ti6 0.00016 -0.00105 -0.00148
Br1 0.00050 -0.00014 -0.00075
Br2 0.00110 0.00062 -0.00141
Br3 -0.00150 -0.00005 -0.00213
Br4 0.00257 0.00014 0.00254
Br5 0.04318 -0.09261 0.00023
Br6 0.00219 0.00022 0.00248
Br7 -0.00194 -0.00304 0.00010
Br8 -0.00105 -0.00018 -0.00139
Br9 -0.00105 0.00007 0.00206
Br10 0.00010 0.00067 -0.00060
Br11 -0.00137 -0.00200 0.00085
Br12 -0.00022 0.00008 -0.00053
Br13 -0.00171 0.00147 0.00012
Br14 0.00002 0.00052 -0.00043
Br15 0.00026 -0.00026 0.00133
Br16 0.00054 -0.00008 -0.00127
Br17 -0.00178 0.00285 0.00032
Br18 -0.00046 -0.00285 0.00264
Br19 0.00012 0.00012 -0.00028
Br20 0.00270 0.00395 0.00001
Br21 -0.00058 -0.00042 -0.00006
Br22 0.00125 -0.00266 0.00018
Br23 -0.00159 -0.00230 0.00009
Br24 0.00187 0.00233 -0.00261
Br25 -0.00104 0.00045 -0.00077
Br26 0.00135 -0.00050 -0.00158
Br27 -0.00152 -0.00025 -0.00188
Br28 -0.00125 -0.00256 -0.00403
Br29 -0.00190 0.00272 -0.00017
Br30 0.00246 0.00116 0.00023
Br31 -0.00065 0.00065 -0.00094
Br32 0.00221 0.00257 -0.00020
Br33 -0.00187 0.00066 0.00221
Br34 0.00095 0.00095 0.00060
Br35 -0.00331 0.00454 -0.00018
Br36 0.00115 0.00005 0.00168
Sn1 0.00104 -0.00033 0.00142
Sn2 -0.00065 -0.00123 0.00290
Pb1 0.00278 0.00175 0.00008

Br5 moved by -0.00631 -0.01361 0.00001
Ti1 0.00097 0.00061 -0.00004
Ti2 0.00040 -0.00101 -0.00051
Ti3 0.04375 -0.08243 0.00167
Ti4 -0.00123 -0.00027 -0.00043
Ti5 0.00223 0.00470 -0.00046
Ti6 -0.00072 -0.00044 0.00035
Br1 0.00076 -0.00052 -0.00067
Br2 -0.00087 -0.00123 0.00025
Br3 -0.00118 -0.00002 -0.00178
Br4 0.00209 0.00020 0.00178
Br5 -0.04393 0.09359 0.00116
Br6 0.00185 0.00010 0.00182
Br7 -0.00295 -0.00534 0.00010
Br8 0.00109 -0.00026 -0.00041
Br9 -0.00104 0.00011 0.00202
Br10 0.00126 -0.00112 -0.00043
Br11 -0.00180 -0.00221 0.00007
Br12 -0.00047 0.00022 -0.00070
Br13 -0.00123 0.00062 0.00016
Br14 -0.00013 0.00049 0.00007
Br15 0.00077 0.00010 0.00152
Br16 0.00079 -0.00014 -0.00161
Br17 -0.00128 0.00214 0.00035
Br18 0.00442 0.00176 -0.00895
Br19 0.00044 0.00035 -0.00019
Br20 0.00181 0.00266 0.00009
Br21 0.00009 -0.00048 -0.00027
Br22 0.00150 -0.00302 0.00020
Br23 -0.00209 -0.00316 0.00008
Br24 -0.00199 -0.00094 0.00170
Br25 -0.00065 0.00067 -0.00052
Br26 0.00114 -0.00049 -0.00140
Br27 -0.00114 -0.00036 -0.00141
Br28 0.00373 0.00243 0.00724
Br29 -0.00147 0.00206 -0.00023
Br30 0.00002 -0.00130 -0.00423
Br31 -0.00084 0.00078 0.00009
Br32 0.00228 0.00269 -0.00002
Br33 -0.00191 0.00058 0.00226
Br34 -0.00159 -0.00106 -0.00082
Br35 -0.00159 -0.00978 -0.00084
Br36 0.00093 0.00003 0.00149
Sn1 -0.00026 -0.00111 0.00213
Sn2 -0.00088 -0.00025 0.00023
Pb1 -0.00106 0.00005 -0.00092

Br5 moved by 0.00630 0.00012 0.01361
Ti1 0.00094 -0.00004 -0.00041
Ti2 0.00044 -0.00177 -0.00026
Ti3 0.02798 -0.03089 0.01369
Ti4 -0.00105 -0.00035 -0.00044
Ti5 0.00221 0.00432 -0.00039
Ti6 0.00009 -0.00048 0.00036
Br1 0.00069 -0.00043 -0.00073
Br2 -0.00028 -0.00073 -0.00028
Br3 -0.00123 0.00001 -0.00184
Br4 0.00229 0.00018 0.00210
Br5 -0.03342 0.03495 -0.01695
Br6 0.00195 0.00013 0.00202
Br7 -0.00279 -0.00455 0.00009
Br8 0.00104 -0.00111 -0.00019
Br9 -0.00107 0.00011 0.00211
Br10 0.00088 -0.00063 -0.00036
Br11 -0.00143 -0.00177 0.00236
Br12 -0.00038 0.00017 -0.00072
Br13 -0.00135 0.00081 0.00016
Br14 -0.00012 0.00046 -0.00010
Br15 0.00064 -0.00006 0.00139
Br16 0.00070 -0.00012 -0.00149
Br17 -0.00153 0.00242 0.00027
Br18 0.00225 0.00252 -0.00673
Br19 0.00045 0.00034 -0.00022
Br20 0.00202 0.00302 0.00005
Br21 -0.00021 -0.00055 -0.00025
Br22 0.00142 -0.00291 0.00019
Br23 -0.00192 -0.00286 0.00008
Br24 -0.00066 0.00033 -0.00008
Br25 -0.00082 0.00063 -0.00058
Br26 0.00116 -0.00056 -0.00143
Br27 -0.00126 -0.00032 -0.00153
Br28 0.00482 -0.00500 0.00161
Br29 -0.00165 0.00226 -0.00028
Br30 0.00244 0.00096 -0.00081
Br31 -0.00095 0.00039 0.00238
Br32 0.00225 0.00267 -0.00012
Br33 -0.00185 0.00061 0.00219
Br34 0.00226 0.00134 0.00142
Br35 -0.00553 -0.00393 -0.00049
Br36 0.00091 0.00000 0.00147
Sn1 0.00011 -0.00088 0.00187
Sn2 -0.00053 -0.00014 0.00125
Pb1 0.00011 0.00148 -0.00040

Br5 moved by -0.00630 -0.00012 -0.01361
Ti1 0.00074 -0.00050 -0.00082
Ti2 0.00083 -0.00336 -0.00001
Ti3 -0.02730 0.03395 -0.00973
Ti4 -0.00078 -0.00042 0.00011
Ti5 0.00150 0.00296 -0.00052
Ti6 -0.00063 -0.00103 -0.00156
Br1 0.00057 -0.00022 -0.00070
Br2 0.00048 0.00009 -0.00085
Br3 -0.00146 -0.00008 -0.00207
Br4 0.00238 0.00016 0.00224
Br5 0.03025 -0.03226 0.01795
Br6 0.00210 0.00018 0.00228
Br7 -0.00209 -0.00378 0.00012
Br8 -0.00098 0.00063 -0.00159
Br9 -0.00102 0.00007 0.00197
Br10 0.00049 0.00018 -0.00068
Br11 -0.00174 -0.00246 -0.00153
Br12 -0.00031 0.00013 -0.00052
Br13 -0.00159 0.00129 0.00012
Br14 0.00001 0.00055 -0.00027
Br15 0.00039 -0.00011 0.00147
Br16 0.00063 -0.00010 -0.00140
Br17 -0.00153 0.00258 0.00040
Br18 0.00168 -0.00357 0.00038
Br19 0.00012 0.00013 -0.00026
Br20 0.00249 0.00358 0.00006
Br21 -0.00028 -0.00036 -0.00008
Br22 0.00133 -0.00277 0.00019
Br23 -0.00176 -0.00260 0.00009
Br24 0.00061 0.00112 -0.00091
Br25 -0.00086 0.00049 -0.00071
Br26 0.00133 -0.00043 -0.00156
Br27 -0.00140 -0.00029 -0.00177
Br28 -0.00250 0.00505 0.00161
Br29 -0.00172 0.00253 -0.00011
Br30 0.00005 -0.00109 -0.00314
Br31 -0.00055 0.00103 -0.00309
Br32 0.00224 0.00258 -0.00010
Br33 -0.00193 0.00064 0.00227
Br34 -0.00284 -0.00145 -0.00161
Br35 0.00070 -0.00157 -0.00055
Br36 0.00117 0.00008 0.00170
Sn1 0.00065 -0.00056 0.00171
Sn2 -0.00099 -0.00132 0.00190
Pb1 0.00157 0.00039 -0.00044

Br6 moved by 0.01500 0.00000 0.00000
Ti1 0.07474 -0.00069 0.08287
Ti2 0.00171 -0.00127 -0.00153
Ti3 0.00082 0.00092 0.00100
Ti4 -0.00191 0.00013 0.00088
Ti5 0.00058 0.00364 -0.00018
Ti6 -0.00008 -0.00139 -0.00130
Br1 0.00212 -0.00212 -0.00048
Br2 -0.00001 -0.00037 -0.00031
Br3 -0.00162 -0.00009 -0.00214
Br4 0.00247 0.00025 0.00244
Br5 -0.00164 0.00150 0.00071
Br6 -0.07945 -0.00001 -0.08701
Br7 -0.00088 -0.00409 0.00102
Br8 -0.00095 0.00000 -0.00101
Br9 0.00053 0.00056 0.00018
Br10 0.00082 -0.00045 -0.00045
Br11 -0.00144 -0.00194 0.00047
Br12 -0.00035 -0.00010 -0.00034
Br13 0.00016 0.00114 0.00117
Br14 0.00060 0.00030 -0.00062
Br15 0.00028 -0.00001 0.00116
Br16 -0.00801 0.00029 0.00138
Br17 -0.00177 0.00287 0.00040
Br18 0.00155 -0.00012 -0.00274
Br19 0.00016 -0.00005 -0.00001
Br20 0.00178 0.00260 0.00045
Br21 -0.00032 -0.00060 -0.00023
Br22 0.00179 -0.00344 0.00025
Br23 0.00314 0.00214 0.00199
Br24 0.00024 0.00078 -0.00045
Br25 -0.00077 0.00042 -0.00057
Br26 0.00148 -0.00051 -0.00211
Br27 -0.00057 0.00041 -0.00224
Br28 0.00135 0.00000 0.00186
Br29 0.00322 -0.00273 0.00165
Br30 0.00104 -0.00003 -0.00158
Br31 -0.00092 0.00047 -0.00042
Br32 0.00253 0.00289 -0.00008
Br33 -0.00232 0.00056 0.00288
Br34 -0.00027 -0.00064 0.00000
Br35 -0.00188 -0.00328 -0.00109
Br36 0.00135 0.00005 0.00198
Sn1 0.00054 0.00000 0.00094
Sn2 -0.00161 0.00042 0.00119
Pb1 0.00177 0.00160 0.00003

Br6 moved by -0.01500 0.00000 0.00000
Ti1 -0.07167 0.00013 -0.08069
Ti2 -0.00047 -0.00389 0.00121
Ti3 -0.00060 0.00243 0.00254
Ti4 0.00009 -0.00091 -0.00123
Ti5 0.00313 0.00362 -0.00073
Ti6 -0.00045 -0.00008 0.00014
Br1 -0.00090 0.00151 -0.00094
Br2 0.00022 -0.00027 -0.00083
Br3 -0.00106 0.00002 -0.00176
Br4 0.00219 0.00009 0.00189
Br5 -0.00121 0.00092 0.00068
Br6 0.08225 0.00034 0.08782
Br7 -0.00405 -0.00421 -0.00086
Br8 0.00097 -0.00050 -0.00080
Br9 -0.00268 -0.00040 0.00395
Br10 0.00054 0.00000 -0.00059
Br11 -0.00174 -0.00229 0.00045
Br12 -0.00035 0.00040 -0.00090
Br13 -0.00316 0.00094 -0.00093
Br14 -0.00073 0.00071 0.00026
Br15 0.00075 -0.00017 0.00169
Br16 0.00924 -0.00051 -0.00428
Br17 -0.00130 0.00213 0.00028
Br18 0.00239 -0.00091 -0.00359
Br19 0.00040 0.00052 -0.00047
Br20 0.00274 0.00403 -0.00034
Br21 -0.00017 -0.00031 -0.00009
Br22 0.00095 -0.00223 0.00013
Br23 -0.00675 -0.00757 -0.00174
Br24 -0.00029 0.00067 -0.00055
Br25 -0.00092 0.00070 -0.00073
Br26 0.00101 -0.00049 -0.00087
Br27 -0.00204 -0.00100 -0.00104
Br28 0.00110 -0.00010 0.00139
Br29 -0.00653 0.00749 -0.00197
Br30 0.00149 -0.00006 -0.00233
Br31 -0.00057 0.00096 -0.00042
Br32 0.00196 0.00236 -0.00014
Br33 -0.00146 0.00069 0.00160
Br34 -0.00040 0.00047 -0.00024
Br35 -0.00290 -0.00217 0.00005
Br36 0.00072 0.00003 0.00119
Sn1 0.00022 -0.00144 0.00264
Sn2 0.00010 -0.00191 0.00199
Pb1 -0.00007 0.00028 -0.00087

Br6 moved by 0.00631 0.01361 -0.00001
Ti1 0.03147 0.01148 0.03392
Ti2 0.00135 -0.00189 -0.00088
Ti3 0.00047 0.00182 0.00117
Ti4 -0.00141 -0.00015 0.00047
Ti5 0.00136 0.00308 -0.00030
Ti6 -0.00024 -0.00100 -0.00096
Br1 0.00014 -0.00004 -0.00022
Br2 0.00007 -0.00034 -0.00049
Br3 -0.00150 -0.00001 -0.00213
Br4 0.00243 0.00015 0.00228
Br5 -0.00159 0.00143 0.00072
Br6 -0.03196 -0.01650 -0.03484
Br7 -0.00224 -0.00354 0.00006
Br8 0.00071 0.00182 -0.00090
Br9 0.00036 0.00070 0.00058
Br10 0.00073 -0.00034 -0.00043
Br11 -0.00152 -0.00203 0.00048
Br12 -0.00039 -0.00001 -0.00049
Br13 -0.00033 0.00180 0.00103
Br14 0.00011 0.00052 -0.00026
Br15 0.00053 -0.00009 0.00137
Br16 -0.00267 -0.00019 -0.00022
Br17 -0.00163 0.00262 0.00037
Br18 0.00132 0.00190 -0.00239
Br19 0.00027 0.00013 -0.00017
Br20 0.00204 0.00300 0.00030
Br21 -0.00015 -0.00052 -0.00025
Br22 0.00158 -0.00319 0.00020
Br23 0.00182 -0.00242 0.00489
Br24 0.00001 0.00078 -0.00056
Br25 -0.00084 0.00054 -0.00063
Br26 0.00135 -0.00044 -0.00176
Br27 -0.00034 0.00059 -0.00254
Br28 0.00137 -0.00007 0.00177
Br29 -0.00152 -0.00125 -0.00354
Br30 0.00117 -0.00004 -0.00179
Br31 -0.00077 0.00062 -0.00045
Br32 0.00240 0.00280 -0.00011
Br33 -0.00209 0.00059 0.00249
Br34 -0.00039 0.00015 -0.00006
Br35 -0.00269 -0.00246 -0.00041
Br36 0.00115 0.00005 0.00173
Sn1 0.00048 -0.00049 0.00154
Sn2 -0.00102 -0.00070 0.00171
Pb1 0.00060 0.00119 -0.00033

Br6 moved by -0.00631 -0.01361 0.00001
Ti1 -0.03016 -0.01247 -0.03536
Ti2 -0.00010 -0.00327 0.00059
Ti3 -0.00023 0.00157 0.00240
Ti4 -0.00041 -0.00063 -0.00081
Ti5 0.00236 0.00418 -0.00062
Ti6 -0.00029 -0.00046 -0.00020
Br1 0.00112 -0.00062 -0.00122
Br2 0.00013 -0.00030 -0.00066
Br3 -0.00119 -0.00006 -0.00177
Br4 0.00224 0.00018 0.00204
Br5 -0.00124 0.00098 0.00068
Br6 0.03625 0.01725 0.03931
Br7 -0.00265 -0.00479 0.00014
Br8 -0.00068 -0.00219 -0.00091
Br9 -0.00251 -0.00054 0.00355
Br10 0.00063 -0.00010 -0.00061
Br11 -0.00166 -0.00221 0.00044
Br12 -0.00031 0.00031 -0.00075
Br13 -0.00266 0.00029 -0.00079
Br14 -0.00023 0.00049 -0.00010
Br15 0.00050 -0.00009 0.00148
Br16 0.00402 -0.00002 -0.00271
Br17 -0.00143 0.00237 0.00031
Br18 0.00264 -0.00307 -0.00396
Br19 0.00030 0.00034 -0.00031
Br20 0.00248 0.00363 -0.00019
Br21 -0.00034 -0.00039 -0.00007
Br22 0.00116 -0.00248 0.00017
Br23 -0.00538 -0.00303 -0.00457
Br24 -0.00005 0.00067 -0.00043
Br25 -0.00085 0.00057 -0.00066
Br26 0.00114 -0.00055 -0.00122
Br27 -0.00227 -0.00117 -0.00077
Br28 0.00107 -0.00002 0.00146
Br29 -0.00185 0.00607 0.00314
Br30 0.00137 -0.00005 -0.00212
Br31 -0.00072 0.00080 -0.00039
Br32 0.00209 0.00245 -0.00011
Br33 -0.00170 0.00066 0.00198
Br34 -0.00027 -0.00031 -0.00019
Br35 -0.00212 -0.00300 -0.00062
Br36 0.00092 0.00003 0.00144
Sn1 0.00028 -0.00095 0.00204
Sn2 -0.00050 -0.00077 0.00145
Pb1 0.00110 0.00071 -0.00052

Br6 moved by 0.00630 0.00012 0.01361
Ti1 0.11000 -0.00059 0.15449
Ti2 0.00112 -0.00148 -0.00236
Ti3 0.00045 0.00023 0.00079
Ti4 -0.00236 0.00036 0.00122
Ti5 -0.00096 0.00365 -0.00056
Ti6 0.00008 -0.00183 -0.00193
Br1 0.00099 -0.00108 0.00035
Br2 -0.00009 -0.00042 -0.00007
Br3 -0.00162 -0.00016 -0.00207
Br4 0.00261 0.00025 0.00264
Br5 -0.00182 0.00181 0.00071
Br6 -0.11495 -0.00043 -0.16562
Br7 -0.00033 -0.00373 0.00125
Br8 -0.00162 0.00017 -0.00107
Br9 -0.00044 -0.00024 0.00086
Br10 0.00095 -0.00058 -0.00046
Br11 -0.00137 -0.00182 0.00047
Br12 -0.00031 -0.00018 -0.00014
Br13 0.00074 0.00077 0.00139
Br14 0.00060 0.00038 -0.00063
Br15 0.00012 0.00008 0.00095
Br16 -0.00514 0.00012 0.00841
Br17 -0.00191 0.00316 0.00043
Br18 0.00138 0.00020 -0.00271
Br19 0.00014 -0.00030 0.00014
Br20 0.00165 0.00256 0.00163
Br21 -0.00034 -0.00064 -0.00033
Br22 0.00196 -0.00364 0.00023
Br23 0.00452 0.00669 -0.00114
Br24 0.00036 0.00086 -0.00057
Br25 -0.00072 0.00034 -0.00049
Br26 0.00191 -0.00051 -0.00243
Br27 -0.00152 -0.00072 -0.00007
Br28 0.00152 -0.00002 0.00210
Br29 0.00472 -0.00749 -0.00136
Br30 0.00084 -0.00002 -0.00124
Br31 -0.00102 0.00041 -0.00048
Br32 0.00260 0.00295 -0.00006
Br33 -0.00258 0.00055 0.00331
Br34 -0.00020 -0.00101 0.00006
Br35 -0.00269 -0.00162 -0.00028
Br36 0.00175 0.00005 0.00244
Sn1 0.00060 0.00048 0.00021
Sn2 -0.00197 0.00053 0.00156
Pb1 0.00236 0.00191 0.00038

Br6 moved by -0.00630 -0.00012 -0.01361
Ti1 -0.10096 -0.00001 -0.14625
Ti2 0.00012 -0.00369 0.00207
Ti3 -0.00019 0.00317 0.00274
Ti4 0.00051 -0.00112 -0.00150
Ti5 0.00466 0.00361 -0.00036
Ti6 -0.00061 0.00035 0.00077
Br1 0.00029 0.00038 -0.00177
Br2 0.00029 -0.00022 -0.00107
Br3 -0.00108 0.00009 -0.00184
Br4 0.00206 0.00009 0.00168
Br5 -0.00103 0.00062 0.00069
Br6 0.11174 0.00082 0.16062
Br7 -0.00461 -0.00457 -0.00110
Br8 0.00162 -0.00069 -0.00076
Br9 -0.00161 0.00044 0.00316
Br10 0.00040 0.00014 -0.00058
Br11 -0.00181 -0.00240 0.00045
Br12 -0.00039 0.00047 -0.00110
Br13 -0.00375 0.00130 -0.00116
Br14 -0.00070 0.00062 0.00025
Br15 0.00092 -0.00025 0.00191
Br16 0.00636 -0.00034 -0.01113
Br17 -0.00115 0.00184 0.00025
Br18 0.00254 -0.00123 -0.00359
Br19 0.00042 0.00077 -0.00062
Br20 0.00288 0.00407 -0.00162
Br21 -0.00015 -0.00027 0.00000
Br22 0.00079 -0.00206 0.00014
Br23 -0.00814 -0.01199 0.00124
Br24 -0.00040 0.00058 -0.00042
Br25 -0.00097 0.00078 -0.00080
Br26 0.00058 -0.00049 -0.00055
Br27 -0.00112 0.00011 -0.00320
Br28 0.00092 -0.00008 0.00115
Br29 -0.00802 0.01212 0.00090
Br30 0.00169 -0.00007 -0.00268
Br31 -0.00047 0.00100 -0.00036
Br32 0.00190 0.00231 -0.00016
Br33 -0.00120 0.00070 0.00115
Br34 -0.00047 0.00084 -0.00030
Br35 -0.00212 -0.00384 -0.00074
Br36 0.00033 0.00003 0.00073
Sn1 0.00016 -0.00191 0.00337
Sn2 0.00042 -0.00196 0.00159
Pb1 -0.00064 -0.00003 -0.00121

Br7 moved by 0.01500 0.00000 0.00000
Ti1 -0.00005 -0.00025 -0.00158
Ti2 -0.00075 -0.00285 -0.00048
Ti3 0.00102 -0.00001 0.00177
Ti4 -0.00119 -0.00050 0.00008
Ti5 0.07017 0.08291 0.00051
Ti6 0.00038 -0.00149 0.00022
Br1 0.00032 -0.00006 0.00008
Br2 -0.00003 -0.00006 -0.00030
Br3 -0.00133 -0.00008 -0.00193
Br4 0.00214 0.00019 0.00194
Br5 -0.00228 0.00216 0.00071
Br6 0.00363 -0.00037 0.00380
Br7 -0.07856 -0.08651 0.00021
Br8 0.00086 0.00117 -0.00104
Br9 -0.00091 0.00012 0.00182
Br10 0.00201 -0.00023 -0.00123
Br11 -0.00145 -0.00186 0.00041
Br12 -0.00027 0.00021 -0.00045
Br13 -0.00993 0.00334 -0.00017
Br14 -0.00020 0.00057 0.00002
Br15 0.00071 0.00020 0.00159
Br16 0.00041 -0.00013 -0.00120
Br17 -0.00187 0.00283 -0.00007
Br18 0.00169 -0.00042 -0.00295
Br19 0.00032 0.00057 0.00002
Br20 0.00461 0.00296 -0.00129
Br21 -0.00020 -0.00017 -0.00031
Br22 0.00140 -0.00290 0.00013
Br23 -0.00158 -0.00252 -0.00004
Br24 0.00100 -0.00028 -0.00143
Br25 -0.00096 0.00084 -0.00062
Br26 0.00598 0.00146 -0.00619
Br27 -0.00100 -0.00028 -0.00099
Br28 0.00099 0.00007 0.00140
Br29 -0.00127 0.00196 -0.00022
Br30 0.00213 -0.00090 -0.00105
Br31 -0.00070 0.00094 -0.00036
Br32 0.00236 0.00282 -0.00012
Br33 -0.00153 0.00058 0.00183
Br34 -0.00065 0.00027 -0.00019
Br35 -0.00211 -0.00211 -0.00053
Br36 0.00551 0.00188 0.00634
Sn1 0.00054 -0.00162 0.00106
Sn2 -0.00007 -0.00161 0.00060
Pb1 0.00076 -0.00083 0.00017

Br7 moved by -0.01500 0.00000 0.00000
Ti1 0.00172 -0.00031 0.00032
Ti2 0.00201 -0.00231 0.00021
Ti3 -0.00076 0.00340 0.00178
Ti4 -0.00064 -0.00028 -0.00041
Ti5 -0.06762 -0.07883 -0.00144
Ti6 -0.00088 0.00003 -0.00142
Br1 0.00093 -0.00060 -0.00152
Br2 0.00023 -0.00058 -0.00084
Br3 -0.00136 0.00001 -0.00197
Br4 0.00253 0.00015 0.00240
Br5 -0.00056 0.00025 0.00069
Br6 0.00046 0.00065 0.00055
Br7 0.07468 0.08147 0.00004
Br8 -0.00081 -0.00159 -0.00077
Br9 -0.00119 0.00006 0.00225
Br10 -0.00061 -0.00020 0.00016
Br11 -0.00174 -0.00238 0.00051
Br12 -0.00042 0.00008 -0.00079
Br13 0.00709 -0.00122 0.00045
Br14 0.00009 0.00044 -0.00039
Br15 0.00034 -0.00037 0.00127
Br16 0.00091 -0.00009 -0.00168
Br17 -0.00119 0.00217 0.00076
Br18 0.00225 -0.00063 -0.00338
Br19 0.00024 -0.00010 -0.00050
Br20 -0.00002 0.00362 0.00133
Br21 -0.00029 -0.00073 -0.00002
Br22 0.00135 -0.00278 0.00025
Br23 -0.00209 -0.00292 0.00022
Br24 -0.00108 0.00175 0.00043
Br25 -0.00072 0.00028 -0.00068
Br26 -0.00353 -0.00252 0.00323
Br27 -0.00165 -0.00032 -0.00229
Br28 0.00145 -0.00017 0.00183
Br29 -0.00210 0.00282 -0.00017
Br30 0.00037 0.00082 -0.00286
Br31 -0.00080 0.00048 -0.00048
Br32 0.00213 0.00243 -0.00011
Br33 -0.00224 0.00067 0.00263
Br34 -0.00001 -0.00043 -0.00006
Br35 -0.00270 -0.00336 -0.00050
Br36 -0.00348 -0.00187 -0.00319
Sn1 0.00021 0.00018 0.00252
Sn2 -0.00142 0.00015 0.00261
Pb1 0.00092 0.00268 -0.00100

Br7 moved by 0.00631 0.01361 -0.00001
Ti1 -0.00042 0.00004 -0.00179
Ti2 -0.00231 -0.00180 -0.00003
Ti3 0.00129 -0.00078 0.00176
Ti4 -0.00147 -0.00064 0.00031
Ti5 0.10022 0.15170 0.00054
Ti6 -0.00019 -0.00156 0.00102
Br1 0.00026 -0.00012 0.00063
Br2 -0.00008 0.00010 -0.00006
Br3 -0.00132 -0.00010 -0.00192
Br4 0.00197 0.00018 0.00164
Br5 -0.00266 0.00319 0.00071
Br6 0.00273 0.00055 0.00321
Br7 -0.10736 -0.16287 -0.00009
Br8 0.00105 0.00187 -0.00150
Br9 -0.00076 0.00010 0.00168
Br10 0.00278 -0.00072 -0.00143
Br11 -0.00126 -0.00160 0.00043
Br12 -0.00023 0.00028 -0.00033
Br13 -0.00762 0.01055 -0.00007
Br14 -0.00025 0.00057 0.00022
Br15 0.00078 0.00045 0.00170
Br16 0.00039 -0.00015 -0.00117
Br17 -0.00195 0.00275 -0.00030
Br18 0.00160 -0.00042 -0.00288
Br19 0.00039 0.00084 0.00013
Br20 0.00289 0.00376 -0.00043
Br21 -0.00012 0.00011 -0.00046
Br22 0.00141 -0.00294 0.00005
Br23 -0.00153 -0.00260 -0.00011
Br24 -0.00115 0.00148 0.00086
Br25 -0.00105 0.00111 -0.00058
Br26 0.00787 -0.00116 -0.01110
Br27 -0.00059 -0.00027 -0.00074
Br28 0.00094 0.00008 0.00133
Br29 -0.00111 0.00179 -0.00025
Br30 0.00081 0.00039 -0.00331
Br31 -0.00059 0.00112 -0.00032
Br32 0.00248 0.00300 -0.00012
Br33 -0.00124 0.00050 0.00157
Br34 -0.00079 0.00069 -0.00030
Br35 -0.00195 -0.00179 -0.00054
Br36 0.00727 -0.00068 0.01134
Sn1 0.00062 -0.00245 0.00051
Sn2 -0.00032 -0.00201 -0.00051
Pb1 0.00057 -0.00250 0.00068

Br7 moved by -0.00631 -0.01361 0.00001
Ti1 0.00212 -0.00059 0.00058
Ti2 0.00360 -0.00326 -0.00023
Ti3 -0.00103 0.00416 0.00180
Ti4 -0.00036 -0.00014 -0.00063
Ti5 -0.10372 -0.15425 -0.00152
Ti6 -0.00035 0.00012 -0.00218
Br1 0.00100 -0.00056 -0.00207
Br2 0.00029 -0.00074 -0.00108
Br3 -0.00136 0.00003 -0.00198
Br4 0.00270 0.00016 0.00269
Br5 -0.00019 -0.00072 0.00069
Br6 0.00129 -0.00023 0.00105
Br7 0.10963 0.16428 0.00037
Br8 -0.00101 -0.00230 -0.00033
Br9 -0.00133 0.00009 0.00240
Br10 -0.00135 0.00027 0.00035
Br11 -0.00193 -0.00264 0.00049
Br12 -0.00046 0.00001 -0.00091
Br13 0.00479 -0.00859 0.00035
Br14 0.00014 0.00044 -0.00059
Br15 0.00027 -0.00062 0.00117
Br16 0.00095 -0.00008 -0.00173
Br17 -0.00109 0.00222 0.00099
Br18 0.00233 -0.00064 -0.00344
Br19 0.00018 -0.00037 -0.00062
Br20 0.00156 0.00282 0.00055
Br21 -0.00037 -0.00101 0.00013
Br22 0.00133 -0.00274 0.00033
Br23 -0.00216 -0.00286 0.00029
Br24 0.00110 -0.00005 -0.00187
Br25 -0.00064 0.00001 -0.00072
Br26 -0.00544 0.00024 0.00826
Br27 -0.00207 -0.00034 -0.00255
Br28 0.00150 -0.00018 0.00190
Br29 -0.00227 0.00301 -0.00014
Br30 0.00172 -0.00049 -0.00059
Br31 -0.00091 0.00030 -0.00052
Br32 0.00202 0.00225 -0.00011
Br33 -0.00255 0.00075 0.00290
Br34 0.00012 -0.00084 0.00006
Br35 -0.00285 -0.00367 -0.00049
Br36 -0.00525 0.00082 -0.00831
Sn1 0.00013 0.00101 0.00308
Sn2 -0.00120 0.00057 0.00368
Pb1 0.00112 0.00435 -0.00151

Br7 moved by 0.00630 0.00012 0.01361
Ti1 0.00028 -0.00045 -0.00136
Ti2 -0.00040 -0.00201 -0.00020
Ti3 0.00052 0.00095 0.00187
Ti4 -0.00100 -0.00040 -0.00020
Ti5 0.03222 0.03896 0.01238
Ti6 0.00007 -0.00085 0.00019
Br1 0.00033 0.00013 0.00228
Br2 0.00003 -0.00018 -0.00045
Br3 -0.00131 -0.00006 -0.00189
Br4 0.00233 0.00017 0.00216
Br5 -0.00180 0.00163 0.00069
Br6 0.00357 -0.00050 0.00365
Br7 -0.03537 -0.04097 -0.01713
Br8 0.00087 0.00068 -0.00063
Br9 -0.00104 0.00016 0.00197
Br10 0.00095 -0.00072 -0.00044
Br11 -0.00162 -0.00206 0.00039
Br12 -0.00029 0.00018 -0.00051
Br13 -0.00538 0.00208 -0.00023
Br14 -0.00014 0.00057 -0.00008
Br15 0.00059 0.00004 0.00150
Br16 0.00046 -0.00011 -0.00128
Br17 -0.00129 0.00215 0.00215
Br18 0.00187 -0.00048 -0.00310
Br19 0.00034 0.00037 -0.00018
Br20 0.00206 0.00325 0.00006
Br21 -0.00025 -0.00033 -0.00021
Br22 0.00140 -0.00286 0.00013
Br23 -0.00161 -0.00250 0.00001
Br24 -0.00072 0.00111 -0.00011
Br25 -0.00091 0.00070 -0.00064
Br26 0.00176 -0.00365 -0.00539
Br27 -0.00116 -0.00030 -0.00132
Br28 0.00108 0.00001 0.00149
Br29 -0.00148 0.00216 -0.00018
Br30 0.00240 -0.00100 -0.00078
Br31 -0.00069 0.00086 -0.00042
Br32 0.00228 0.00269 -0.00011
Br33 -0.00179 0.00059 0.00208
Br34 -0.00042 0.00008 -0.00017
Br35 -0.00228 -0.00246 -0.00051
Br36 0.00455 0.00473 0.00195
Sn1 0.00041 -0.00118 0.00142
Sn2 -0.00040 -0.00150 0.00126
Pb1 0.00096 0.00035 -0.00010

Br7 moved by -0.00630 -0.00012 -0.01361
Ti1 0.00138 -0.00011 0.00011
Ti2 0.00165 -0.00313 -0.00006
Ti3 -0.00026 0.00243 0.00169
Ti4 -0.00083 -0.00037 -0.00012
Ti5 -0.02820 -0.03151 -0.01285
Ti6 -0.00061 -0.00058 -0.00140
Br1 0.00091 -0.00078 -0.00357
Br2 0.00018 -0.00046 -0.00069
Br3 -0.00138 -0.00001 -0.00201
Br4 0.00235 0.00017 0.00218
Br5 -0.00104 0.00079 0.00071
Br6 0.00053 0.00079 0.00070
Br7 0.03027 0.03250 0.01691
Br8 -0.00081 -0.00109 -0.00117
Br9 -0.00105 0.00002 0.00211
Br10 0.00042 0.00027 -0.00060
Br11 -0.00157 -0.00218 0.00053
Br12 -0.00040 0.00012 -0.00073
Br13 0.00242 0.00007 0.00049
Br14 0.00003 0.00044 -0.00028
Br15 0.00045 -0.00021 0.00135
Br16 0.00087 -0.00011 -0.00159
Br17 -0.00177 0.00284 -0.00156
Br18 0.00206 -0.00057 -0.00322
Br19 0.00022 0.00011 -0.00030
Br20 0.00244 0.00336 0.00005
Br21 -0.00024 -0.00057 -0.00012
Br22 0.00135 -0.00282 0.00025
Br23 -0.00207 -0.00295 0.00017
Br24 0.00067 0.00034 -0.00089
Br25 -0.00078 0.00042 -0.00065
Br26 0.00074 0.00267 0.00238
Br27 -0.00149 -0.00030 -0.00197
Br28 0.00136 -0.00010 0.00174
Br29 -0.00188 0.00262 -0.00021
Br30 0.00008 0.00094 -0.00317
Br31 -0.00080 0.00056 -0.00042
Br32 0.00221 0.00256 -0.00011
Br33 -0.00199 0.00066 0.00238
Br34 -0.00025 -0.00024 -0.00008
Br35 -0.00253 -0.00300 -0.00052
Br36 -0.00258 -0.00480 0.00122
Sn1 0.00034 -0.00026 0.00215
Sn2 -0.00111 0.00001 0.00190
Pb1 0.00073 0.00150 -0.00073

Br8 moved by 0.01500 0.00000 0.00000
Ti1 0.00288 -0.00056 0.00152
Ti2 0.00175 -0.00328 -0.00061
Ti3 -0.00120 0.00269 0.00153
Ti4 -0.00079 -0.00063 -0.00033
Ti5 0.00186 0.00333 -0.00038
Ti6 0.00011 -0.00034 -0.00024
Br1 0.00204 0.00134 -0.00159
Br2 0.00004 -0.00024 -0.00056
Br3 -0.00130 -0.00001 -0.00192
Br4 0.00207 0.00017 0.00215
Br5 0.00007 -0.00065 0.00112
Br6 0.00107 0.00137 0.00081
Br7 -0.00162 -0.00343 0.00062
Br8 -0.06072 -0.06424 0.00046
Br9 -0.00116 0.00011 0.00210
Br10 0.00033 0.00010 -0.00037
Br11 -0.00183 -0.00246 0.00058
Br12 -0.00011 0.00002 -0.00033
Br13 -0.00170 0.00121 0.00014
Br14 0.00018 0.00053 -0.00032
Br15 0.00248 0.00311 0.00247
Br16 0.00087 -0.00007 -0.00178
Br17 -0.00150 0.00245 0.00031
Br18 0.00220 -0.00049 -0.00355
Br19 0.00039 0.00040 -0.00020
Br20 0.00227 0.00334 0.00011
Br21 0.00111 0.00231 -0.00088
Br22 0.00129 -0.00277 0.00021
Br23 -0.00106 -0.00470 0.00123
Br24 0.00003 0.00091 -0.00030
Br25 -0.00092 0.00063 -0.00089
Br26 0.00132 -0.00042 -0.00162
Br27 -0.00048 -0.00136 -0.00318
Br28 0.00207 0.00015 0.00214
Br29 -0.00197 0.00271 -0.00026
Br30 0.00131 -0.00002 -0.00209
Br31 0.00215 -0.00050 -0.00231
Br32 0.00225 0.00271 -0.00008
Br33 -0.00205 0.00065 0.00240
Br34 -0.00036 -0.00201 -0.00014
Br35 -0.00255 -0.00276 -0.00051
Br36 0.00106 0.00002 0.00164
Sn1 0.00037 -0.00094 0.00170
Sn2 -0.00224 -0.00231 0.00180
Pb1 0.04995 0.06396 -0.00064

Br8 moved by -0.01500 0.00000 0.00000
Ti1 -0.00122 -0.00002 -0.00276
Ti2 -0.00048 -0.00188 0.00032
Ti3 0.00145 0.00069 0.00202
Ti4 -0.00104 -0.00015 0.00000
Ti5 0.00183 0.00393 -0.00055
Ti6 -0.00063 -0.00113 -0.00091
Br1 -0.00081 -0.00205 0.00018
Br2 0.00016 -0.00040 -0.00058
Br3 -0.00138 -0.00006 -0.00198
Br4 0.00258 0.00017 0.00215
Br5 -0.00294 0.00311 0.00025
Br6 0.00299 -0.00104 0.00350
Br7 -0.00329 -0.00493 -0.00044
Br8 0.05986 0.06126 -0.00227
Br9 -0.00093 0.00008 0.00198
Br10 0.00103 -0.00054 -0.00065
Br11 -0.00136 -0.00178 0.00034
Br12 -0.00058 0.00027 -0.00091
Br13 -0.00124 0.00090 0.00013
Br14 -0.00029 0.00047 -0.00005
Br15 -0.00137 -0.00321 0.00047
Br16 0.00046 -0.00016 -0.00110
Br17 -0.00156 0.00255 0.00036
Br18 0.00174 -0.00056 -0.00278
Br19 0.00017 0.00007 -0.00028
Br20 0.00225 0.00327 -0.00001
Br21 -0.00153 -0.00314 0.00047
Br22 0.00146 -0.00291 0.00017
Br23 -0.00257 -0.00079 -0.00101
Br24 -0.00008 0.00054 -0.00069
Br25 -0.00077 0.00049 -0.00040
Br26 0.00117 -0.00058 -0.00136
Br27 -0.00214 0.00072 -0.00015
Br28 0.00037 -0.00024 0.00110
Br29 -0.00140 0.00209 -0.00013
Br30 0.00122 -0.00007 -0.00183
Br31 -0.00370 0.00198 0.00153
Br32 0.00224 0.00255 -0.00014
Br33 -0.00174 0.00060 0.00207
Br34 -0.00032 0.00185 -0.00011
Br35 -0.00226 -0.00270 -0.00052
Br36 0.00102 0.00006 0.00154
Sn1 0.00038 -0.00051 0.00187
Sn2 0.00071 0.00088 0.00136
Pb1 -0.04744 -0.05966 -0.00024

Br8 moved by 0.00631 0.01361 -0.00001
Ti1 0.00090 -0.00179 -0.00030
Ti2 0.00083 -0.00355 -0.00158
Ti3 -0.00095 0.00262 0.00158
Ti4 -0.00069 -0.00117 -0.00074
Ti5 0.00112 0.00200 0.00048
Ti6 0.00040 -0.00019 0.00011
Br1 0.00344 0.00151 -0.00251
Br2 0.00021 -0.00030 -0.00053
Br3 -0.00125 0.00001 -0.00184
Br4 0.00183 0.00021 0.00200
Br5 -0.00133 0.00069 0.00026
Br6 0.00184 0.00251 0.00189
Br7 -0.00086 -0.00236 0.00060
Br8 -0.08496 -0.12668 0.00016
Br9 -0.00127 0.00010 0.00233
Br10 0.00029 -0.00006 -0.00015
Br11 -0.00193 -0.00263 0.00057
Br12 -0.00006 0.00005 -0.00027
Br13 -0.00196 0.00161 0.00014
Br14 0.00029 0.00027 -0.00033
Br15 0.00235 0.00213 0.00130
Br16 0.00083 -0.00009 -0.00165
Br17 -0.00152 0.00247 0.00033
Br18 0.00212 -0.00058 -0.00347
Br19 0.00044 0.00044 -0.00021
Br20 0.00256 0.00374 0.00007
Br21 0.00101 0.00114 0.00025
Br22 0.00112 -0.00244 0.00021
Br23 -0.00188 -0.00170 -0.00009
Br24 0.00020 0.00082 -0.00036
Br25 -0.00085 0.00054 -0.00084
Br26 0.00183 0.00005 -0.00228
Br27 -0.00163 -0.00012 -0.00081
Br28 0.00198 0.00021 0.00192
Br29 -0.00213 0.00315 -0.00022
Br30 0.00141 -0.00002 -0.00222
Br31 -0.00088 0.00066 -0.00051
Br32 0.00238 0.00286 -0.00006
Br33 -0.00219 0.00064 0.00272
Br34 0.00124 0.00296 -0.00005
Br35 -0.00261 -0.00284 -0.00056
Br36 0.00104 0.00007 0.00158
Sn1 0.00004 -0.00083 0.00172
Sn2 -0.00328 -0.00030 0.00259
Pb1 0.08053 0.11419 -0.00125

Br8 moved by -0.00631 -0.01361 0.00001
Ti1 0.00078 0.00120 -0.00091
Ti2 0.00044 -0.00162 0.00131
Ti3 0.00117 0.00081 0.00198
Ti4 -0.00113 0.00038 0.00041
Ti5 0.00256 0.00525 -0.00140
Ti6 -0.00091 -0.00127 -0.00124
Br1 -0.00226 -0.00223 0.00116
Br2 -0.00001 -0.00034 -0.00061
Br3 -0.00144 -0.00008 -0.00207
Br4 0.00282 0.00013 0.00230
Br5 -0.00149 0.00169 0.00113
Br6 0.00220 -0.00231 0.00240
Br7 -0.00406 -0.00600 -0.00043
Br8 0.07971 0.11929 -0.00189
Br9 -0.00082 0.00009 0.00175
Br10 0.00106 -0.00036 -0.00087
Br11 -0.00126 -0.00161 0.00036
Br12 -0.00063 0.00024 -0.00097
Br13 -0.00098 0.00050 0.00014
Br14 -0.00039 0.00073 -0.00004
Br15 -0.00117 -0.00222 0.00166
Br16 0.00050 -0.00013 -0.00124
Br17 -0.00155 0.00252 0.00034
Br18 0.00182 -0.00048 -0.00287
Br19 0.00012 0.00004 -0.00027
Br20 0.00196 0.00288 0.00004
Br21 -0.00135 -0.00197 -0.00067
Br22 0.00162 -0.00324 0.00017
Br23 -0.00179 -0.00372 0.00025
Br24 -0.00024 0.00064 -0.00062
Br25 -0.00084 0.00058 -0.00046
Br26 0.00067 -0.00104 -0.00070
Br27 -0.00103 -0.00047 -0.00247
Br28 0.00047 -0.00030 0.00133
Br29 -0.00124 0.00166 -0.00018
Br30 0.00114 -0.00008 -0.00171
Br31 -0.00058 0.00075 -0.00035
Br32 0.00211 0.00239 -0.00016
Br33 -0.00160 0.00061 0.00175
Br34 -0.00193 -0.00287 -0.00019
Br35 -0.00221 -0.00264 -0.00046
Br36 0.00104 0.00001 0.00159
Sn1 0.00071 -0.00062 0.00186
Sn2 0.00171 -0.00119 0.00057
Pb1 -0.07369 -0.10557 0.00030

Br8 moved by 0.00630 0.00012 0.01361
Ti1 0.00250 -0.00020 0.00052
Ti2 0.00121 -0.00372 -0.00002
Ti3 -0.00035 0.00259 0.00214
Ti4 -0.00087 -0.00088 -0.00040
Ti5 0.00229 0.00440 -0.00052
Ti6 -0.00056 -0.00050 -0.00124
Br1 0.00147 -0.00100 -0.00097
Br2 0.00005 -0.00028 -0.00040
Br3 -0.00127 0.00000 -0.00184
Br4 0.00287 0.00030 0.00433
Br5 -0.00010 -0.00038 0.00124
Br6 0.00153 0.00074 0.00149
Br7 -0.00221 -0.00436 0.00066
Br8 -0.02456 -0.02697 -0.01344
Br9 -0.00115 0.00015 0.00212
Br10 -0.00022 0.00088 0.00227
Br11 -0.00162 -0.00213 0.00047
Br12 -0.00009 0.00002 -0.00010
Br13 -0.00139 0.00093 0.00015
Br14 0.00032 0.00022 -0.00039
Br15 0.00425 0.00350 0.00271
Br16 0.00065 -0.00002 -0.00151
Br17 -0.00139 0.00225 0.00030
Br18 0.00221 -0.00055 -0.00357
Br19 0.00038 0.00033 -0.00014
Br20 0.00252 0.00362 0.00002
Br21 -0.00207 -0.00114 -0.00004
Br22 0.00128 -0.00265 0.00017
Br23 -0.00076 -0.00488 0.00127
Br24 0.00020 0.00060 -0.00035
Br25 -0.00075 0.00050 -0.00067
Br26 0.00116 -0.00044 -0.00140
Br27 -0.00180 -0.00010 -0.00133
Br28 0.00135 -0.00009 0.00178
Br29 -0.00176 0.00239 -0.00024
Br30 0.00107 -0.00004 -0.00162
Br31 -0.00135 0.00073 -0.00033
Br32 0.00234 0.00280 -0.00013
Br33 -0.00217 0.00067 0.00259
Br34 -0.00036 -0.00079 -0.00115
Br35 -0.00270 -0.00291 -0.00056
Br36 0.00091 0.00000 0.00146
Sn1 0.00014 -0.00057 0.00106
Sn2 -0.00234 0.00066 0.00189
Pb1 0.02115 0.02637 0.00371

Br8 moved by -0.00630 -0.00012 -0.01361
Ti1 -0.00083 -0.00037 -0.00177
Ti2 0.00004 -0.00141 -0.00026
Ti3 0.00060 0.00080 0.00141
Ti4 -0.00096 0.00011 0.00007
Ti5 0.00139 0.00285 -0.00040
Ti6 0.00003 -0.00097 0.00008
Br1 -0.00021 0.00036 -0.00045
Br2 0.00015 -0.00036 -0.00074
Br3 -0.00142 -0.00007 -0.00206
Br4 0.00180 0.00004 0.00009
Br5 -0.00278 0.00284 0.00014
Br6 0.00253 -0.00042 0.00284
Br7 -0.00268 -0.00396 -0.00047
Br8 0.02468 0.02664 0.01192
Br9 -0.00094 0.00004 0.00196
Br10 0.00160 -0.00134 -0.00343
Br11 -0.00156 -0.00210 0.00045
Br12 -0.00060 0.00028 -0.00114
Br13 -0.00155 0.00118 0.00013
Br14 -0.00044 0.00079 0.00003
Br15 -0.00312 -0.00362 0.00020
Br16 0.00068 -0.00021 -0.00137
Br17 -0.00167 0.00274 0.00038
Br18 0.00172 -0.00050 -0.00276
Br19 0.00018 0.00014 -0.00034
Br20 0.00199 0.00299 0.00009
Br21 0.00157 0.00022 -0.00028
Br22 0.00147 -0.00304 0.00021
Br23 -0.00286 -0.00062 -0.00107
Br24 -0.00025 0.00084 -0.00064
Br25 -0.00094 0.00061 -0.00062
Br26 0.00134 -0.00056 -0.00159
Br27 -0.00085 -0.00049 -0.00195
Br28 0.00109 0.00000 0.00145
Br29 -0.00160 0.00239 -0.00015
Br30 0.00146 -0.00006 -0.00229
Br31 -0.00014 0.00069 -0.00051
Br32 0.00215 0.00245 -0.00010
Br33 -0.00161 0.00058 0.00187
Br34 -0.00032 0.00061 0.00090
Br35 -0.00210 -0.00255 -0.00047
Br36 0.00118 0.00009 0.00172
Sn1 0.00061 -0.00087 0.00251
Sn2 0.00084 -0.00214 0.00127
Pb1 -0.01966 -0.02459 -0.00487

Br9 moved by 0.01500 0.00000 0.00000
Ti1 -0.00062 0.00002 -0.00045
Ti2 0.00083 -0.00195 0.00065
Ti3 -0.00005 0.00145 0.00322
Ti4 0.06992 -0.00058 -0.08035
Ti5 0.00306 0.00223 0.00104
Ti6 -0.00052 -0.00106 -0.00042
Br1 -0.00006 -0.00031 -0.00065
Br2 -0.00006 -0.00012 -0.00043
Br3 -0.00965 -0.00025 -0.00488
Br4 0.00233 0.00022 0.00219
Br5 -0.00140 0.00119 0.00066
Br6 0.00365 0.00102 0.00203
Br7 -0.00230 -0.00392 0.00004
Br8 -0.00010 -0.00042 -0.00097
Br9 -0.07979 -0.00066 0.08552
Br10 0.00080 -0.00039 -0.00055
Br11 -0.00144 -0.00188 0.00045
Br12 0.00073 0.00046 0.00134
Br13 -0.00204 0.00185 -0.00029
Br14 -0.00026 0.00041 0.00010
Br15 0.00014 -0.00093 0.00116
Br16 0.00306 0.00119 -0.00109
Br17 -0.00154 0.00252 0.00039
Br18 0.00287 -0.00073 -0.00428
Br19 0.00060 0.00058 -0.00006
Br20 0.00202 0.00296 -0.00004
Br21 -0.00024 -0.00054 -0.00031
Br22 0.00617 -0.00764 -0.00171
Br23 -0.00142 -0.00228 0.00012
Br24 -0.00005 0.00086 -0.00041
Br25 -0.00018 0.00027 -0.00043
Br26 0.00200 -0.00121 -0.00089
Br27 -0.00158 -0.00032 -0.00203
Br28 0.00078 -0.00004 0.00103
Br29 -0.00135 0.00171 -0.00022
Br30 0.00141 -0.00005 -0.00216
Br31 -0.00072 0.00118 -0.00052
Br32 0.00686 0.00750 -0.00175
Br33 -0.00173 0.00053 0.00191
Br34 0.00049 0.00065 0.00080
Br35 -0.00228 -0.00253 -0.00057
Br36 0.00056 0.00008 0.00084
Sn1 -0.00044 -0.00162 0.00052
Sn2 -0.00002 -0.00133 0.00113
Pb1 0.00157 0.00189 0.00030

Br9 moved by -0.01500 0.00000 0.00000
Ti1 0.00228 -0.00057 -0.00078
Ti2 0.00044 -0.00320 -0.00091
Ti3 0.00029 0.00195 0.00035
Ti4 -0.07303 -0.00020 0.08333
Ti5 0.00068 0.00501 -0.00201
Ti6 -0.00001 -0.00041 -0.00074
Br1 0.00133 -0.00037 -0.00078
Br2 0.00025 -0.00052 -0.00070
Br3 0.00706 0.00018 0.00097
Br4 0.00234 0.00012 0.00214
Br5 -0.00143 0.00122 0.00073
Br6 0.00044 -0.00066 0.00224
Br7 -0.00258 -0.00441 0.00017
Br8 0.00013 -0.00003 -0.00084
Br9 0.07882 0.00081 -0.08488
Br10 0.00055 -0.00005 -0.00049
Br11 -0.00174 -0.00235 0.00047
Br12 -0.00138 -0.00017 -0.00253
Br13 -0.00092 0.00027 0.00057
Br14 0.00015 0.00060 -0.00047
Br15 0.00088 0.00078 0.00169
Br16 -0.00165 -0.00136 -0.00176
Br17 -0.00152 0.00247 0.00029
Br18 0.00109 -0.00033 -0.00208
Br19 -0.00003 -0.00010 -0.00042
Br20 0.00249 0.00365 0.00015
Br21 -0.00026 -0.00037 -0.00001
Br22 -0.00348 0.00198 0.00216
Br23 -0.00225 -0.00317 0.00005
Br24 0.00000 0.00059 -0.00058
Br25 -0.00149 0.00083 -0.00085
Br26 0.00045 0.00024 -0.00208
Br27 -0.00108 -0.00029 -0.00126
Br28 0.00166 -0.00005 0.00220
Br29 -0.00201 0.00307 -0.00017
Br30 0.00113 -0.00005 -0.00176
Br31 -0.00078 0.00024 -0.00032
Br32 -0.00242 -0.00227 0.00159
Br33 -0.00206 0.00072 0.00255
Br34 -0.00118 -0.00082 -0.00106
Br35 -0.00253 -0.00293 -0.00046
Br36 0.00152 0.00000 0.00235
Sn1 0.00119 0.00017 0.00303
Sn2 -0.00151 -0.00013 0.00204
Pb1 0.00016 -0.00007 -0.00115

Br9 moved by 0.00631 0.01361 -0.00001
Ti1 0.00064 -0.00005 0.00014
Ti2 0.00077 -0.00235 0.00012
Ti3 -0.00009 0.00160 0.00263
Ti4 0.02931 0.01204 -0.03486
Ti5 0.00204 0.00318 0.00013
Ti6 -0.00040 -0.00103 -0.00050
Br1 -0.00051 0.00127 -0.00060
Br2 0.00003 -0.00026 -0.00057
Br3 -0.00491 -0.00024 -0.00307
Br4 0.00232 0.00016 0.00219
Br5 -0.00137 0.00116 0.00068
Br6 0.00316 0.00095 0.00155
Br7 -0.00235 -0.00406 0.00013
Br8 -0.00002 -0.00031 -0.00088
Br9 -0.03524 -0.01642 0.03836
Br10 0.00070 -0.00026 -0.00053
Br11 -0.00147 -0.00199 0.00051
Br12 -0.00053 0.00047 -0.00063
Br13 -0.00168 0.00135 0.00003
Br14 -0.00024 0.00043 0.00001
Br15 0.00053 0.00219 0.00161
Br16 0.00297 0.00101 -0.00123
Br17 -0.00158 0.00257 0.00036
Br18 0.00217 -0.00037 -0.00360
Br19 0.00041 0.00025 -0.00026
Br20 0.00217 0.00315 0.00002
Br21 -0.00026 -0.00050 -0.00019
Br22 0.00181 -0.00656 0.00334
Br23 -0.00159 -0.00250 0.00009
Br24 -0.00014 0.00077 -0.00052
Br25 -0.00069 0.00056 -0.00067
Br26 0.00093 -0.00022 -0.00197
Br27 -0.00143 -0.00031 -0.00180
Br28 0.00098 -0.00006 0.00133
Br29 -0.00156 0.00212 -0.00022
Br30 0.00132 -0.00004 -0.00205
Br31 -0.00072 0.00123 -0.00043
Br32 0.00573 0.00289 -0.00473
Br33 -0.00186 0.00054 0.00210
Br34 0.00096 0.00085 0.00092
Br35 -0.00232 -0.00261 -0.00054
Br36 0.00084 0.00005 0.00124
Sn1 0.00003 -0.00088 0.00157
Sn2 0.00012 -0.00109 0.00130
Pb1 0.00102 0.00134 -0.00054

Br9 moved by -0.00631 -0.01361 0.00001
Ti1 0.00103 -0.00050 -0.00136
Ti2 0.00050 -0.00279 -0.00037
Ti3 0.00033 0.00179 0.00094
Ti4 -0.03079 -0.01238 0.03432
Ti5 0.00166 0.00407 -0.00103
Ti6 -0.00013 -0.00045 -0.00066
Br1 0.00173 -0.00185 -0.00083
Br2 0.00017 -0.00038 -0.00057
Br3 0.00220 0.00015 -0.00088
Br4 0.00235 0.00018 0.00214
Br5 -0.00147 0.00125 0.00071
Br6 0.00094 -0.00060 0.00273
Br7 -0.00252 -0.00426 0.00007
Br8 0.00005 -0.00014 -0.00092
Br9 0.03285 0.01618 -0.03414
Br10 0.00065 -0.00018 -0.00051
Br11 -0.00171 -0.00224 0.00041
Br12 -0.00017 -0.00017 -0.00062
Br13 -0.00127 0.00076 0.00024
Br14 0.00012 0.00058 -0.00037
Br15 0.00051 -0.00245 0.00125
Br16 -0.00156 -0.00120 -0.00163
Br17 -0.00149 0.00243 0.00031
Br18 0.00177 -0.00067 -0.00274
Br19 0.00015 0.00022 -0.00022
Br20 0.00234 0.00345 0.00008
Br21 -0.00023 -0.00040 -0.00013
Br22 0.00094 0.00085 -0.00297
Br23 -0.00208 -0.00295 0.00009
Br24 0.00009 0.00067 -0.00048
Br25 -0.00100 0.00056 -0.00063
Br26 0.00157 -0.00078 -0.00102
Br27 -0.00123 -0.00029 -0.00150
Br28 0.00146 -0.00004 0.00190
Br29 -0.00181 0.00266 -0.00017
Br30 0.00121 -0.00005 -0.00187
Br31 -0.00078 0.00021 -0.00040
Br32 -0.00136 0.00235 0.00465
Br33 -0.00192 0.00071 0.00237
Br34 -0.00167 -0.00104 -0.00119
Br35 -0.00248 -0.00285 -0.00048
Br36 0.00124 0.00003 0.00193
Sn1 0.00073 -0.00056 0.00200
Sn2 -0.00161 -0.00038 0.00186
Pb1 0.00067 0.00050 -0.00033

Br9 moved by 0.00630 0.00012 0.01361
Ti1 0.00270 0.00021 0.00024
Ti2 0.00049 -0.00310 -0.00090
Ti3 0.00034 0.00199 0.00028
Ti4 -0.04631 -0.00023 0.08267
Ti5 0.00218 0.00368 -0.00148
Ti6 -0.00003 -0.00043 -0.00073
Br1 0.00124 -0.00032 -0.00074
Br2 0.00010 -0.00039 -0.00064
Br3 -0.00237 -0.00009 0.00526
Br4 0.00235 0.00008 0.00215
Br5 -0.00140 0.00122 0.00075
Br6 0.00100 -0.00018 0.00177
Br7 -0.00257 -0.00433 0.00010
Br8 0.00002 -0.00005 -0.00088
Br9 0.04392 0.00001 -0.08953
Br10 0.00058 -0.00008 -0.00050
Br11 -0.00173 -0.00228 0.00043
Br12 0.00062 -0.00066 0.00012
Br13 -0.00123 0.00082 0.00168
Br14 0.00012 0.00065 -0.00046
Br15 0.00065 0.00052 0.00132
Br16 0.00195 0.00054 -0.00066
Br17 -0.00151 0.00247 0.00031
Br18 0.00140 -0.00058 -0.00227
Br19 0.00005 0.00008 -0.00032
Br20 0.00243 0.00362 0.00010
Br21 -0.00033 -0.00038 -0.00003
Br22 -0.00092 0.00262 -0.00237
Br23 -0.00223 -0.00309 0.00001
Br24 -0.00003 0.00065 -0.00060
Br25 -0.00099 0.00053 -0.00060
Br26 0.00209 -0.00141 0.00056
Br27 -0.00109 -0.00029 -0.00126
Br28 0.00163 -0.00009 0.00223
Br29 -0.00214 0.00275 -0.00016
Br30 0.00116 -0.00006 -0.00178
Br31 -0.00079 0.00033 -0.00033
Br32 -0.00008 -0.00301 -0.00263
Br33 -0.00207 0.00065 0.00251
Br34 0.00139 0.00170 0.00124
Br35 -0.00259 -0.00295 -0.00044
Br36 0.00138 0.00003 0.00219
Sn1 0.00110 -0.00050 0.00234
Sn2 -0.00136 -0.00032 0.00199
Pb1 0.00089 -0.00033 -0.00093

Br9 moved by -0.00630 -0.00012 -0.01361
Ti1 -0.00101 -0.00075 -0.00155
Ti2 0.00078 -0.00205 0.00065
Ti3 -0.00010 0.00140 0.00329
Ti4 0.04258 -0.00056 -0.08176
Ti5 0.00150 0.00359 0.00057
Ti6 -0.00051 -0.00104 -0.00042
Br1 0.00002 -0.00034 -0.00069
Br2 0.00010 -0.00025 -0.00051
Br3 -0.00041 0.00001 -0.00894
Br4 0.00232 0.00026 0.00217
Br5 -0.00144 0.00120 0.00065
Br6 0.00307 0.00049 0.00256
Br7 -0.00230 -0.00399 0.00011
Br8 0.00001 -0.00041 -0.00093
Br9 -0.04402 0.00017 0.09237
Br10 0.00078 -0.00037 -0.00054
Br11 -0.00145 -0.00195 0.00049
Br12 -0.00129 0.00092 -0.00136
Br13 -0.00172 0.00129 -0.00149
Br14 -0.00023 0.00036 0.00009
Br15 0.00039 -0.00069 0.00154
Br16 -0.00061 -0.00075 -0.00217
Br17 -0.00155 0.00253 0.00037
Br18 0.00254 -0.00047 -0.00407
Br19 0.00051 0.00039 -0.00016
Br20 0.00208 0.00299 0.00000
Br21 -0.00016 -0.00053 -0.00029
Br22 0.00370 -0.00828 0.00271
Br23 -0.00146 -0.00237 0.00016
Br24 -0.00001 0.00079 -0.00039
Br25 -0.00070 0.00059 -0.00070
Br26 0.00036 0.00047 -0.00362
Br27 -0.00157 -0.00032 -0.00203
Br28 0.00081 -0.00001 0.00100
Br29 -0.00123 0.00204 -0.00023
Br30 0.00138 -0.00004 -0.00214
Br31 -0.00070 0.00109 -0.00050
Br32 0.00460 0.00824 0.00237
Br33 -0.00171 0.00060 0.00195
Br34 -0.00212 -0.00193 -0.00153
Br35 -0.00222 -0.00251 -0.00058
Br36 0.00070 0.00005 0.00098
Sn1 -0.00033 -0.00094 0.00128
Sn2 -0.00016 -0.00115 0.00117
Pb1 0.00080 0.00222 0.00009

Br10 moved by 0.01500 0.00000 0.00000
Ti1 0.00062 -0.00015 -0.00095
Ti2 0.07326 -0.08671 0.00044
Ti3 -0.00004 0.00308 0.00151
Ti4 -0.00073 0.00038 0.00045
Ti5 0.00097 0.00264 -0.00088
Ti6 -0.00175 -0.00053 -0.00029
Br1 0.00042 -0.00003 -0.00080
Br2 -0.00026 -0.00109 -0.00003
Br3 -0.00158 -0.00012 -0.00229
Br4 0.00274 0.00021 0.00261
Br5 -0.00063 0.00022 0.00056
Br6 0.00216 0.00015 0.00238
Br7 -0.00115 -0.00251 -0.00021
Br8 -0.00033 -0.00049 -0.00175
Br9 -0.00092 0.00006 0.00187
Br10 -0.07937 0.08736 -0.00206
Br11 -0.00006 -0.00217 0.00125
Br12 -0.00038 0.00001 -0.00043
Br13 -0.00175 0.00122 0.00018
Br14 -0.00078 0.00056 -0.00012
Br15 0.00040 -0.00015 0.00121
Br16 0.00064 -0.00006 -0.00141
Br17 0.00089 0.00286 0.00166
Br18 0.00197 -0.00056 -0.00317
Br19 -0.00001 -0.00030 -0.00004
Br20 -0.00621 0.00050 -0.00006
Br21 0.00062 0.00051 0.00053
Br22 0.00153 -0.00316 0.00010
Br23 -0.00185 -0.00270 0.00015
Br24 0.00000 0.00064 -0.00001
Br25 -0.00018 0.00093 -0.00132
Br26 0.00152 -0.00055 -0.00174
Br27 0.00332 -0.00194 0.00321
Br28 0.00135 -0.00011 0.00181
Br29 -0.00158 0.00221 -0.00019
Br30 0.00161 -0.00008 -0.00264
Br31 -0.00078 0.00079 -0.00028
Br32 0.00200 0.00225 -0.00013
Br33 0.00291 -0.00119 -0.00253
Br34 -0.00031 -0.00024 -0.00022
Br35 -0.00282 -0.00330 -0.00051
Br36 0.00139 0.00000 0.00214
Sn1 0.00158 0.00109 0.00037
Sn2 0.00002 -0.00120 0.00093
Pb1 0.00154 0.00167 0.00064

Br10 moved by -0.01500 0.00000 0.00000
Ti1 0.00105 -0.00040 -0.00029
Ti2 -0.07070 0.07824 -0.00066
Ti3 0.00030 0.00030 0.00204
Ti4 -0.00110 -0.00115 -0.00077
Ti5 0.00273 0.00464 -0.00003
Ti6 0.00124 -0.00095 -0.00087
Br1 0.00083 -0.00062 -0.00063
Br2 0.00048 0.00045 -0.00113
Br3 -0.00111 0.00005 -0.00161
Br4 0.00191 0.00013 0.00170
Br5 -0.00223 0.00223 0.00085
Br6 0.00188 0.00017 0.00191
Br7 -0.00377 -0.00586 0.00044
Br8 0.00037 0.00003 -0.00008
Br9 -0.00117 0.00012 0.00221
Br10 0.07958 -0.08436 0.00103
Br11 -0.00317 -0.00203 -0.00037
Br12 -0.00031 0.00029 -0.00081
Br13 -0.00118 0.00088 0.00010
Br14 0.00066 0.00045 -0.00022
Br15 0.00063 -0.00003 0.00163
Br16 0.00069 -0.00017 -0.00148
Br17 -0.00403 0.00210 -0.00104
Br18 0.00196 -0.00049 -0.00316
Br19 0.00058 0.00076 -0.00044
Br20 0.01062 0.00612 0.00016
Br21 -0.00108 -0.00141 -0.00085
Br22 0.00121 -0.00253 0.00028
Br23 -0.00183 -0.00275 0.00002
Br24 -0.00005 0.00081 -0.00098
Br25 -0.00146 0.00018 0.00001
Br26 0.00097 -0.00045 -0.00124
Br27 -0.00592 0.00126 -0.00648
Br28 0.00109 0.00001 0.00142
Br29 -0.00179 0.00257 -0.00020
Br30 0.00091 -0.00002 -0.00126
Br31 -0.00072 0.00063 -0.00056
Br32 0.00248 0.00300 -0.00010
Br33 -0.00663 0.00237 0.00697
Br34 -0.00035 0.00006 -0.00003
Br35 -0.00198 -0.00216 -0.00052
Br36 0.00068 0.00009 0.00103
Sn1 -0.00087 -0.00248 0.00321
Sn2 -0.00153 -0.00027 0.00222
Pb1 0.00013 0.00021 -0.00144

Br10 moved by 0.00631 0.01361 -0.00001
Ti1 0.00108 -0.00041 -0.00032
Ti2 -0.04284 0.07920 -0.00085
Ti3 0.00034 0.00021 0.00209
Ti4 -0.00108 -0.00117 -0.00071
Ti5 0.00241 0.00416 -0.00015
Ti6 0.00155 0.00022 -0.00013
Br1 0.00081 -0.00061 -0.00059
Br2 0.00005 0.00188 -0.00069
Br3 -0.00115 0.00001 -0.00162
Br4 0.00196 0.00008 0.00182
Br5 -0.00195 0.00209 0.00062
Br6 0.00188 0.00013 0.00198
Br7 -0.00191 -0.00394 -0.00051
Br8 0.00015 -0.00032 -0.00028
Br9 -0.00115 0.00011 0.00218
Br10 0.04415 -0.09035 -0.00018
Br11 -0.00262 -0.00253 0.00014
Br12 -0.00038 0.00026 -0.00069
Br13 -0.00141 0.00106 0.00006
Br14 0.00056 0.00048 -0.00021
Br15 0.00053 -0.00006 0.00161
Br16 0.00069 -0.00015 -0.00147
Br17 -0.00019 0.00325 0.00100
Br18 0.00198 -0.00048 -0.00316
Br19 0.00039 0.00063 -0.00034
Br20 0.00120 0.01049 0.00006
Br21 0.00153 0.00099 0.00159
Br22 0.00119 -0.00257 0.00021
Br23 -0.00183 -0.00275 -0.00001
Br24 -0.00007 0.00080 -0.00089
Br25 0.00091 0.00251 -0.00204
Br26 0.00113 -0.00045 -0.00139
Br27 -0.00370 -0.00283 -0.00720
Br28 0.00104 0.00002 0.00139
Br29 -0.00179 0.00257 -0.00020
Br30 0.00081 -0.00002 -0.00161
Br31 -0.00076 0.00060 -0.00050
Br32 0.00249 0.00303 -0.00010
Br33 -0.00425 -0.00175 0.00773
Br34 -0.00042 0.00005 -0.00005
Br35 -0.00200 -0.00213 -0.00056
Br36 0.00082 0.00003 0.00131
Sn1 0.00035 -0.00238 0.00227
Sn2 -0.00137 -0.00031 0.00203
Pb1 0.00086 0.00038 -0.00169

Br10 moved by -0.00631 -0.01361 0.00001
Ti1 0.00060 -0.00014 -0.00091
Ti2 0.04603 -0.08558 0.00060
Ti3 -0.00009 0.00317 0.00146
Ti4 -0.00075 0.00039 0.00039
Ti5 0.00127 0.00307 -0.00077
Ti6 -0.00210 -0.00162 -0.00104
Br1 0.00045 -0.00005 -0.00084
Br2 0.00015 -0.00242 -0.00045
Br3 -0.00153 -0.00008 -0.00229
Br4 0.00271 0.00025 0.00251
Br5 -0.00089 0.00034 0.00078
Br6 0.00217 0.00019 0.00231
Br7 -0.00298 -0.00437 0.00074
Br8 -0.00013 -0.00014 -0.00153
Br9 -0.00094 0.00007 0.00189
Br10 -0.04481 0.09115 -0.00086
Br11 -0.00058 -0.00173 0.00078
Br12 -0.00032 0.00004 -0.00055
Br13 -0.00154 0.00105 0.00022
Br14 -0.00068 0.00054 -0.00014
Br15 0.00050 -0.00012 0.00124
Br16 0.00064 -0.00008 -0.00142
Br17 -0.00288 0.00169 -0.00035
Br18 0.00195 -0.00057 -0.00317
Br19 0.00017 -0.00016 -0.00014
Br20 0.00341 -0.00411 0.00005
Br21 -0.00195 -0.00184 -0.00185
Br22 0.00155 -0.00311 0.00017
Br23 -0.00185 -0.00271 0.00018
Br24 0.00002 0.00065 -0.00011
Br25 -0.00253 -0.00133 0.00070
Br26 0.00137 -0.00054 -0.00160
Br27 0.00101 0.00226 0.00393
Br28 0.00140 -0.00011 0.00184
Br29 -0.00158 0.00222 -0.00019
Br30 0.00173 -0.00008 -0.00231
Br31 -0.00074 0.00082 -0.00034
Br32 0.00200 0.00223 -0.00013
Br33 0.00044 0.00304 -0.00328
Br34 -0.00025 -0.00022 -0.00020
Br35 -0.00281 -0.00333 -0.00047
Br36 0.00127 0.00005 0.00187
Sn1 0.00041 0.00092 0.00131
Sn2 -0.00014 -0.00115 0.00113
Pb1 0.00085 0.00149 0.00082

Br10 moved by 0.00630 0.00012 0.01361
Ti1 0.00071 -0.00021 -0.00091
Ti2 0.03048 -0.03706 0.01224
Ti3 -0.00009 0.00253 0.00167
Ti4 -0.00078 -0.00014 0.00007
Ti5 0.00155 0.00341 -0.00060
Ti6 -0.00048 0.00003 -0.00036
Br1 0.00045 -0.00014 -0.00079
Br2 -0.00003 -0.00056 -0.00035
Br3 -0.00144 -0.00006 -0.00211
Br4 0.00258 0.00017 0.00239
Br5 -0.00121 0.00077 0.00085
Br6 0.00214 0.00021 0.00227
Br7 -0.00252 -0.00406 0.00034
Br8 -0.00001 -0.00004 0.00159
Br9 -0.00102 0.00009 0.00200
Br10 -0.03327 0.03561 -0.01699
Br11 -0.00055 -0.00265 0.00120
Br12 -0.00034 0.00012 -0.00056
Br13 -0.00155 0.00102 0.00021
Br14 -0.00117 0.00063 0.00136
Br15 0.00048 -0.00007 0.00133
Br16 0.00062 -0.00009 -0.00137
Br17 0.00079 0.00273 0.00148
Br18 0.00201 -0.00054 -0.00321
Br19 0.00017 0.00000 -0.00016
Br20 -0.00127 0.00218 -0.00018
Br21 0.00108 0.00064 0.00075
Br22 0.00140 -0.00297 0.00010
Br23 -0.00186 -0.00269 0.00008
Br24 0.00000 0.00071 0.00001
Br25 -0.00141 0.00007 -0.00030
Br26 0.00133 -0.00053 -0.00155
Br27 0.00221 -0.00501 -0.00134
Br28 0.00130 -0.00008 0.00174
Br29 -0.00163 0.00231 -0.00019
Br30 0.00140 -0.00007 -0.00223
Br31 -0.00086 0.00069 -0.00037
Br32 0.00215 0.00247 -0.00012
Br33 -0.00141 0.00382 -0.00154
Br34 -0.00035 -0.00012 -0.00018
Br35 -0.00264 -0.00302 -0.00052
Br36 0.00115 0.00001 0.00172
Sn1 0.00071 0.00002 0.00127
Sn2 0.00011 -0.00101 0.00122
Pb1 0.00105 0.00087 0.00004

Br10 moved by -0.00630 -0.00012 -0.01361
Ti1 0.00097 -0.00034 -0.00032
Ti2 -0.02956 0.03213 -0.01294
Ti3 0.00035 0.00084 0.00188
Ti4 -0.00106 -0.00063 -0.00039
Ti5 0.00214 0.00385 -0.00032
Ti6 -0.00006 -0.00151 -0.00080
Br1 0.00081 -0.00052 -0.00064
Br2 0.00024 -0.00008 -0.00080
Br3 -0.00125 -0.00001 -0.00180
Br4 0.00208 0.00017 0.00193
Br5 -0.00164 0.00165 0.00055
Br6 0.00190 0.00010 0.00202
Br7 -0.00236 -0.00426 -0.00014
Br8 0.00003 -0.00043 -0.00331
Br9 -0.00107 0.00010 0.00208
Br10 0.03493 -0.03620 0.01638
Br11 -0.00269 -0.00155 -0.00031
Br12 -0.00035 0.00017 -0.00069
Br13 -0.00139 0.00108 0.00007
Br14 0.00110 0.00038 -0.00180
Br15 0.00055 -0.00011 0.00151
Br16 0.00072 -0.00014 -0.00152
Br17 -0.00394 0.00223 -0.00085
Br18 0.00192 -0.00051 -0.00312
Br19 0.00040 0.00047 -0.00032
Br20 0.00580 0.00447 0.00030
Br21 -0.00154 -0.00152 -0.00106
Br22 0.00135 -0.00271 0.00028
Br23 -0.00183 -0.00276 0.00010
Br24 -0.00005 0.00073 -0.00102
Br25 -0.00027 0.00105 -0.00099
Br26 0.00116 -0.00046 -0.00143
Br27 -0.00475 0.00427 -0.00194
Br28 0.00114 -0.00002 0.00149
Br29 -0.00174 0.00248 -0.00020
Br30 0.00112 -0.00003 -0.00167
Br31 -0.00063 0.00073 -0.00047
Br32 0.00234 0.00278 -0.00010
Br33 -0.00238 -0.00256 0.00603
Br34 -0.00032 -0.00005 -0.00007
Br35 -0.00217 -0.00244 -0.00051
Br36 0.00093 0.00007 0.00146
Sn1 0.00003 -0.00148 0.00232
Sn2 -0.00165 -0.00046 0.00194
Pb1 0.00066 0.00102 -0.00085

Br11 moved by 0.01500 0.00000 0.00000
Ti1 0.00104 -0.00100 -0.00127
Ti2 -0.00036 -0.00151 0.00039
Ti3 0.00077 0.00096 0.00106
Ti4 0.00012 -0.00173 0.00113
Ti5 0.00199 0.00289 0.00020
Ti6 0.07186 0.07954 -0.00168
Br1 0.00130 -0.00078 -0.00092
Br2 0.00211 0.00098 0.00022
Br3 -0.00180 0.00030 -0.00265
Br4 0.00722 0.00212 0.00691
Br5 -0.00179 0.00162 0.00103
Br6 0.00217 0.00017 0.00232
Br7 -0.00230 -0.00385 0.00000
Br8 -0.00022 -0.00048 -0.00083
Br9 -0.00090 0.00015 0.00182
Br10 0.00226 -0.00209 -0.00003
Br11 -0.08129 -0.08837 0.00098
Br12 0.00149 0.00121 -0.00116
Br13 -0.00169 0.00140 0.00012
Br14 0.00150 0.00071 -0.00205
Br15 -0.00040 -0.00020 0.00171
Br16 0.00042 -0.00004 -0.00106
Br17 -0.01013 0.00528 0.00069
Br18 0.00177 -0.00051 -0.00289
Br19 0.00061 0.00040 -0.00024
Br20 0.00198 0.00311 0.00000
Br21 -0.00017 -0.00035 -0.00070
Br22 0.00095 -0.00221 0.00013
Br23 -0.00170 -0.00246 0.00017
Br24 -0.00019 0.00072 -0.00074
Br25 -0.00079 0.00017 -0.00066
Br26 0.00140 -0.00046 -0.00169
Br27 -0.00105 -0.00027 -0.00139
Br28 0.00170 -0.00059 0.00111
Br29 -0.00191 0.00278 -0.00019
Br30 0.00608 0.00179 -0.00696
Br31 -0.00049 0.00075 -0.00037
Br32 0.00297 0.00206 0.00058
Br33 -0.00146 0.00068 0.00163
Br34 -0.00041 -0.00015 -0.00026
Br35 -0.00228 -0.00250 -0.00047
Br36 0.00083 0.00012 0.00125
Sn1 -0.00131 -0.00062 0.00178
Sn2 -0.00163 -0.00112 0.00276
Pb1 0.00173 0.00138 0.00021

Br11 moved by -0.01500 0.00000 0.00000
Ti1 0.00064 0.00045 0.00004
Ti2 0.00162 -0.00362 -0.00065
Ti3 -0.00050 0.00244 0.00253
Ti4 -0.00191 0.00100 -0.00145
Ti5 0.00170 0.00438 -0.00111
Ti6 -0.07372 -0.08438 0.00056
Br1 -0.00003 0.00011 -0.00052
Br2 -0.00186 -0.00157 -0.00133
Br3 -0.00091 -0.00038 -0.00127
Br4 -0.00262 -0.00186 -0.00261
Br5 -0.00105 0.00080 0.00035
Br6 0.00187 0.00015 0.00197
Br7 -0.00258 -0.00447 0.00020
Br8 0.00025 0.00003 -0.00098
Br9 -0.00119 0.00003 0.00227
Br10 -0.00085 0.00160 -0.00098
Br11 0.07929 0.08760 -0.00011
Br12 -0.00214 -0.00088 -0.00011
Br13 -0.00125 0.00070 0.00016
Br14 -0.00157 0.00029 0.00163
Br15 0.00145 0.00002 0.00118
Br16 0.00091 -0.00018 -0.00182
Br17 0.00717 -0.00027 -0.00001
Br18 0.00217 -0.00054 -0.00344
Br19 -0.00004 0.00008 -0.00024
Br20 0.00253 0.00349 0.00011
Br21 -0.00033 -0.00056 0.00038
Br22 0.00180 -0.00348 0.00025
Br23 -0.00198 -0.00300 0.00001
Br24 0.00014 0.00073 -0.00026
Br25 -0.00089 0.00094 -0.00063
Br26 0.00110 -0.00054 -0.00130
Br27 -0.00160 -0.00034 -0.00190
Br28 0.00071 0.00050 0.00212
Br29 -0.00146 0.00201 -0.00021
Br30 -0.00361 -0.00196 0.00308
Br31 -0.00101 0.00067 -0.00048
Br32 0.00148 0.00318 -0.00083
Br33 -0.00231 0.00057 0.00283
Br34 -0.00026 -0.00002 0.00002
Br35 -0.00254 -0.00297 -0.00055
Br36 0.00125 -0.00004 0.00192
Sn1 0.00204 -0.00082 0.00180
Sn2 0.00010 -0.00037 0.00043
Pb1 -0.00005 0.00048 -0.00106

Br11 moved by 0.00631 0.01361 -0.00001
Ti1 0.00119 -0.00164 -0.00171
Ti2 -0.00078 -0.00124 0.00062
Ti3 0.00038 0.00075 0.00035
Ti4 -0.00049 -0.00260 0.00093
Ti5 0.00206 0.00223 0.00062
Ti6 0.10177 0.14675 -0.00216
Br1 0.00127 -0.00077 -0.00082
Br2 0.00292 0.00131 0.00019
Br3 -0.00192 0.00139 -0.00268
Br4 0.00864 -0.00085 0.01140
Br5 -0.00194 0.00164 0.00135
Br6 0.00224 0.00018 0.00244
Br7 -0.00214 -0.00362 0.00001
Br8 -0.00040 -0.00070 -0.00075
Br9 -0.00077 0.00014 0.00168
Br10 0.00125 -0.00135 -0.00084
Br11 -0.11162 -0.16264 0.00117
Br12 0.00225 0.00155 -0.00112
Br13 -0.00188 0.00171 0.00010
Br14 0.00029 0.00156 -0.00093
Br15 -0.00105 -0.00023 0.00190
Br16 0.00028 -0.00001 -0.00076
Br17 -0.00728 0.01208 0.00044
Br18 0.00160 -0.00051 -0.00260
Br19 0.00100 0.00065 -0.00024
Br20 0.00200 0.00319 -0.00008
Br21 -0.00008 -0.00030 -0.00106
Br22 0.00069 -0.00177 0.00012
Br23 -0.00157 -0.00226 0.00016
Br24 -0.00029 0.00066 -0.00078
Br25 -0.00046 0.00005 -0.00067
Br26 0.00150 -0.00043 -0.00182
Br27 -0.00100 -0.00024 -0.00134
Br28 0.00096 0.00021 0.00271
Br29 -0.00210 0.00313 -0.00018
Br30 0.00760 -0.00115 -0.01161
Br31 -0.00038 0.00063 -0.00028
Br32 0.00206 0.00422 -0.00055
Br33 -0.00129 0.00067 0.00144
Br34 -0.00043 -0.00023 -0.00028
Br35 -0.00210 -0.00226 -0.00049
Br36 0.00073 0.00016 0.00100
Sn1 -0.00304 -0.00105 0.00181
Sn2 -0.00196 -0.00072 0.00280
Pb1 0.00231 0.00173 0.00051

Br11 moved by -0.00631 -0.01361 0.00001
Ti1 0.00048 0.00109 0.00048
Ti2 0.00208 -0.00395 -0.00089
Ti3 -0.00014 0.00267 0.00320
Ti4 -0.00131 0.00185 -0.00123
Ti5 0.00162 0.00503 -0.00155
Ti6 -0.10967 -0.15784 0.00113
Br1 -0.00003 0.00013 -0.00060
Br2 -0.00263 -0.00190 -0.00128
Br3 -0.00079 -0.00138 -0.00124
Br4 -0.00404 0.00126 -0.00723
Br5 -0.00088 0.00075 0.00003
Br6 0.00180 0.00014 0.00186
Br7 -0.00273 -0.00470 0.00020
Br8 0.00042 0.00024 -0.00107
Br9 -0.00132 0.00004 0.00240
Br10 0.00007 0.00095 -0.00021
Br11 0.11570 0.16784 -0.00041
Br12 -0.00286 -0.00120 -0.00016
Br13 -0.00106 0.00039 0.00018
Br14 -0.00042 -0.00056 0.00060
Br15 0.00211 0.00007 0.00101
Br16 0.00106 -0.00022 -0.00213
Br17 0.00433 -0.00725 0.00023
Br18 0.00234 -0.00054 -0.00373
Br19 -0.00044 -0.00017 -0.00024
Br20 0.00252 0.00343 0.00019
Br21 -0.00041 -0.00061 0.00074
Br22 0.00206 -0.00392 0.00026
Br23 -0.00211 -0.00319 0.00002
Br24 0.00025 0.00079 -0.00020
Br25 -0.00122 0.00106 -0.00062
Br26 0.00100 -0.00056 -0.00117
Br27 -0.00167 -0.00036 -0.00196
Br28 0.00148 -0.00031 0.00052
Br29 -0.00126 0.00166 -0.00021
Br30 -0.00513 0.00113 0.00786
Br31 -0.00113 0.00079 -0.00056
Br32 0.00241 0.00101 0.00033
Br33 -0.00250 0.00058 0.00303
Br34 -0.00023 0.00007 0.00004
Br35 -0.00271 -0.00321 -0.00053
Br36 0.00136 -0.00008 0.00218
Sn1 0.00378 -0.00038 0.00176
Sn2 0.00046 -0.00074 0.00032
Pb1 -0.00064 0.00013 -0.00137

Br11 moved by 0.00630 0.00012 0.01361
Ti1 0.00087 -0.00066 -0.00089
Ti2 0.00014 -0.00193 0.00010
Ti3 0.00042 0.00113 0.00192
Ti4 -0.00021 -0.00112 0.00053
Ti5 0.00194 0.00343 -0.00026
Ti6 0.03060 0.03425 0.01128
Br1 0.00080 -0.00041 -0.00070
Br2 0.00165 0.00088 0.00061
Br3 -0.00155 0.00018 -0.00225
Br4 0.00589 0.00490 0.00239
Br5 -0.00204 0.00199 0.00305
Br6 0.00209 0.00018 0.00224
Br7 -0.00242 -0.00404 0.00001
Br8 0.00002 -0.00029 -0.00091
Br9 -0.00099 0.00018 0.00192
Br10 0.00209 -0.00169 0.00011
Br11 -0.03569 -0.03980 -0.01625
Br12 -0.00018 0.00009 -0.00020
Br13 -0.00154 0.00117 0.00013
Br14 -0.00053 0.00099 0.00008
Br15 0.00118 -0.00005 0.00334
Br16 0.00056 -0.00008 -0.00131
Br17 -0.00489 0.00375 0.00023
Br18 0.00180 -0.00050 -0.00296
Br19 0.00039 0.00028 -0.00018
Br20 0.00210 0.00312 0.00008
Br21 -0.00029 -0.00039 0.00004
Br22 0.00118 -0.00258 0.00015
Br23 -0.00175 -0.00261 0.00007
Br24 -0.00005 0.00069 -0.00059
Br25 -0.00082 0.00039 -0.00053
Br26 0.00128 -0.00049 -0.00153
Br27 -0.00117 -0.00030 -0.00148
Br28 0.00096 0.00006 0.00189
Br29 -0.00178 0.00257 -0.00019
Br30 0.00139 -0.00341 -0.00557
Br31 -0.00071 0.00064 -0.00037
Br32 0.00319 0.00177 0.00077
Br33 -0.00168 0.00064 0.00188
Br34 -0.00025 -0.00017 -0.00019
Br35 -0.00226 -0.00258 -0.00054
Br36 0.00098 0.00006 0.00146
Sn1 -0.00030 -0.00066 0.00117
Sn2 -0.00103 -0.00060 0.00163
Pb1 0.00062 0.00102 -0.00017

Br11 moved by -0.00630 -0.00012 -0.01361
Ti1 0.00081 0.00010 -0.00035
Ti2 0.00113 -0.00321 -0.00036
Ti3 -0.00016 0.00225 0.00164
Ti4 -0.00159 0.00037 -0.00083
Ti5 0.00175 0.00382 -0.00066
Ti6 -0.03076 -0.03550 -0.01200
Br1 0.00046 -0.00024 -0.00073
Br2 -0.00139 -0.00147 -0.00172
Br3 -0.00115 -0.00026 -0.00167
Br4 -0.00134 -0.00470 0.00192
Br5 -0.00082 0.00045 -0.00154
Br6 0.00195 0.00014 0.00206
Br7 -0.00245 -0.00428 0.00019
Br8 0.00001 -0.00017 -0.00090
Br9 -0.00110 0.00001 0.00216
Br10 -0.00069 0.00120 -0.00112
Br11 0.03226 0.03537 0.01674
Br12 -0.00050 0.00021 -0.00104
Br13 -0.00140 0.00094 0.00015
Br14 0.00042 0.00002 -0.00044
Br15 -0.00015 -0.00013 -0.00056
Br16 0.00077 -0.00015 -0.00157
Br17 0.00181 0.00129 0.00043
Br18 0.00212 -0.00055 -0.00336
Br19 0.00017 0.00019 -0.00030
Br20 0.00241 0.00348 0.00003
Br21 -0.00020 -0.00051 -0.00036
Br22 0.00157 -0.00310 0.00022
Br23 -0.00193 -0.00284 0.00010
Br24 0.00000 0.00076 -0.00041
Br25 -0.00086 0.00072 -0.00077
Br26 0.00122 -0.00050 -0.00145
Br27 -0.00148 -0.00031 -0.00181
Br28 0.00148 -0.00016 0.00135
Br29 -0.00159 0.00222 -0.00020
Br30 0.00114 0.00333 0.00162
Br31 -0.00078 0.00077 -0.00047
Br32 0.00125 0.00350 -0.00102
Br33 -0.00210 0.00061 0.00258
Br34 -0.00042 0.00000 -0.00005
Br35 -0.00255 -0.00288 -0.00049
Br36 0.00110 0.00002 0.00172
Sn1 0.00103 -0.00079 0.00241
Sn2 -0.00049 -0.00087 0.00153
Pb1 0.00107 0.00084 -0.00070

Br12 moved by 0.01500 0.00000 0.00000
Ti1 0.00174 0.00022 -0.00120
Ti2 0.00054 -0.00263 -0.00027
Ti3 0.00086 0.00168 0.00017
Ti4 -0.00181 -0.00083 -0.00138
Ti5 0.00202 0.00333 -0.00089
Ti6 -0.00134 -0.00192 -0.00045
Br1 0.00051 -0.00023 -0.00067
Br2 -0.00119 -0.00040 -0.00166
Br3 0.00133 -0.00153 -0.00202
Br4 0.00258 0.00008 0.00245
Br5 -0.00159 0.00143 0.00074
Br6 0.00202 0.00011 0.00220
Br7 -0.00237 -0.00407 0.00013
Br8 0.00024 -0.00002 -0.00073
Br9 -0.00001 -0.00058 0.00259
Br10 0.00064 -0.00023 -0.00050
Br11 0.00020 -0.00016 -0.00020
Br12 -0.07236 -0.00015 -0.07728
Br13 -0.00162 0.00119 0.00019
Br14 -0.00045 0.00087 -0.00006
Br15 0.00112 -0.00006 0.00235
Br16 0.00044 -0.00028 -0.00125
Br17 -0.00182 0.00278 0.00032
Br18 0.00100 -0.00051 -0.00202
Br19 0.00392 0.00358 0.00405
Br20 0.00242 0.00351 0.00003
Br21 -0.00051 -0.00048 -0.00010
Br22 0.00168 -0.00321 0.00019
Br23 -0.00195 -0.00282 0.00012
Br24 -0.00004 0.00076 -0.00042
Br25 0.00287 -0.00255 0.00376
Br26 0.00112 -0.00050 -0.00132
Br27 -0.00123 -0.00031 -0.00150
Br28 0.00154 -0.00006 0.00225
Br29 -0.00068 0.00395 -0.00134
Br30 0.00195 -0.00020 -0.00243
Br31 0.00084 -0.00098 -0.00200
Br32 0.00246 0.00318 -0.00009
Br33 -0.00192 0.00053 0.00223
Br34 -0.00032 -0.00015 0.00006
Br35 -0.00257 -0.00295 -0.00046
Br36 0.00109 0.00008 0.00175
Sn1 0.05746 0.00062 0.07473
Sn2 0.00016 -0.00123 0.00107
Pb1 0.00101 0.00118 -0.00115

Br12 moved by -0.01500 0.00000 0.00000
Ti1 -0.00008 -0.00074 -0.00005
Ti2 0.00073 -0.00252 0.00001
Ti3 -0.00061 0.00171 0.00338
Ti4 -0.00003 0.00006 0.00107
Ti5 0.00168 0.00393 -0.00003
Ti6 0.00082 0.00046 -0.00070
Br1 0.00075 -0.00042 -0.00076
Br2 0.00137 -0.00024 0.00050
Br3 -0.00408 0.00153 -0.00185
Br4 0.00208 0.00027 0.00187
Br5 -0.00124 0.00099 0.00066
Br6 0.00202 0.00020 0.00211
Br7 -0.00251 -0.00426 0.00008
Br8 -0.00023 -0.00044 -0.00108
Br9 -0.00212 0.00080 0.00146
Br10 0.00072 -0.00021 -0.00054
Br11 -0.00343 -0.00411 0.00116
Br12 0.07067 0.00038 0.07301
Br13 -0.00133 0.00092 0.00009
Br14 0.00034 0.00016 -0.00030
Br15 -0.00010 -0.00012 0.00048
Br16 0.00089 0.00003 -0.00163
Br17 -0.00123 0.00221 0.00036
Br18 0.00293 -0.00054 -0.00430
Br19 -0.00328 -0.00301 -0.00444
Br20 0.00209 0.00310 0.00007
Br21 0.00002 -0.00042 -0.00023
Br22 0.00106 -0.00246 0.00019
Br23 -0.00174 -0.00264 0.00006
Br24 0.00000 0.00069 -0.00057
Br25 -0.00448 0.00357 -0.00496
Br26 0.00138 -0.00049 -0.00167
Br27 -0.00143 -0.00030 -0.00180
Br28 0.00091 -0.00004 0.00098
Br29 -0.00265 0.00087 0.00092
Br30 0.00058 0.00010 -0.00149
Br31 -0.00229 0.00237 0.00111
Br32 0.00203 0.00207 -0.00013
Br33 -0.00186 0.00072 0.00224
Br34 -0.00035 -0.00001 -0.00031
Br35 -0.00224 -0.00251 -0.00056
Br36 0.00099 0.00000 0.00143
Sn1 -0.05573 -0.00203 -0.06821
Sn2 -0.00169 -0.00026 0.00208
Pb1 0.00069 0.00068 0.00032

Br12 moved by 0.00631 0.01361 -0.00001
Ti1 0.00128 0.00021 -0.00022
Ti2 0.00044 -0.00315 0.00006
Ti3 0.00042 0.00183 0.00109
Ti4 -0.00223 -0.00025 0.00089
Ti5 0.00192 0.00331 -0.00086
Ti6 -0.00053 -0.00184 -0.00086
Br1 0.00050 -0.00014 -0.00060
Br2 -0.00050 -0.00195 -0.00103
Br3 -0.00177 -0.00002 -0.00202
Br4 0.00249 0.00015 0.00243
Br5 -0.00150 0.00123 0.00074
Br6 0.00180 0.00008 0.00195
Br7 -0.00235 -0.00402 0.00012
Br8 0.00000 -0.00018 -0.00091
Br9 -0.00032 -0.00001 0.00136
Br10 0.00053 -0.00006 -0.00048
Br11 0.00009 -0.00037 -0.00032
Br12 -0.03054 -0.01724 -0.03308
Br13 -0.00160 0.00117 0.00019
Br14 -0.00041 0.00401 0.00042
Br15 0.00099 0.00044 0.00150
Br16 0.00118 0.00244 -0.00221
Br17 -0.00193 0.00288 0.00035
Br18 0.00155 -0.00058 -0.00266
Br19 0.00569 0.00282 0.00460
Br20 0.00255 0.00373 0.00002
Br21 -0.00023 -0.00046 -0.00013
Br22 0.00165 -0.00314 0.00008
Br23 -0.00168 -0.00248 0.00006
Br24 0.00007 0.00073 -0.00028
Br25 -0.00290 0.00000 -0.00164
Br26 0.00116 -0.00050 -0.00135
Br27 -0.00130 -0.00029 -0.00162
Br28 0.00136 0.00000 0.00189
Br29 -0.00038 0.00416 -0.00146
Br30 0.00137 0.00000 -0.00212
Br31 -0.00154 0.00109 0.00013
Br32 0.00242 0.00292 -0.00015
Br33 -0.00178 0.00057 0.00209
Br34 -0.00038 -0.00008 -0.00006
Br35 -0.00248 -0.00289 -0.00052
Br36 0.00112 0.00003 0.00172
Sn1 0.02481 0.00612 0.03245
Sn2 -0.00029 -0.00123 0.00034
Pb1 0.00126 0.00097 0.00006

Br12 moved by -0.00631 -0.01361 0.00001
Ti1 0.00040 -0.00072 -0.00104
Ti2 0.00083 -0.00200 -0.00033
Ti3 -0.00019 0.00156 0.00247
Ti4 0.00041 -0.00053 -0.00123
Ti5 0.00177 0.00395 -0.00005
Ti6 0.00001 0.00038 -0.00030
Br1 0.00076 -0.00052 -0.00083
Br2 0.00070 0.00131 -0.00015
Br3 -0.00091 -0.00006 -0.00188
Br4 0.00217 0.00019 0.00190
Br5 -0.00134 0.00118 0.00066
Br6 0.00225 0.00023 0.00235
Br7 -0.00253 -0.00431 0.00009
Br8 0.00003 -0.00028 -0.00090
Br9 -0.00178 0.00020 0.00273
Br10 0.00082 -0.00038 -0.00056
Br11 -0.00333 -0.00390 0.00127
Br12 0.02999 0.01789 0.03192
Br13 -0.00134 0.00093 0.00009
Br14 0.00031 -0.00315 -0.00079
Br15 0.00001 -0.00063 0.00133
Br16 0.00016 -0.00255 -0.00069
Br17 -0.00112 0.00212 0.00032
Br18 0.00239 -0.00047 -0.00367
Br19 -0.00502 -0.00229 -0.00500
Br20 0.00196 0.00288 0.00008
Br21 -0.00027 -0.00044 -0.00019
Br22 0.00109 -0.00254 0.00030
Br23 -0.00200 -0.00298 0.00011
Br24 -0.00012 0.00071 -0.00072
Br25 0.00120 0.00113 0.00033
Br26 0.00134 -0.00049 -0.00164
Br27 -0.00136 -0.00032 -0.00168
Br28 0.00108 -0.00010 0.00135
Br29 -0.00293 0.00067 0.00102
Br30 0.00116 -0.00010 -0.00179
Br31 0.00004 0.00034 -0.00096
Br32 0.00207 0.00233 -0.00008
Br33 -0.00200 0.00068 0.00237
Br34 -0.00029 -0.00009 -0.00019
Br35 -0.00232 -0.00257 -0.00051
Br36 0.00096 0.00005 0.00145
Sn1 -0.02429 -0.00798 -0.02892
Sn2 -0.00124 -0.00024 0.00284
Pb1 0.00043 0.00090 -0.00090

Br12 moved by 0.00630 0.00012 0.01361
Ti1 0.00090 0.00111 -0.00135
Ti2 0.00015 -0.00245 -0.00024
Ti3 0.00109 0.00162 0.00008
Ti4 -0.00287 -0.00013 0.00068
Ti5 0.00203 0.00280 -0.00154
Ti6 -0.00136 -0.00152 -0.00002
Br1 0.00049 -0.00001 -0.00067
Br2 0.00030 -0.00045 0.00795
Br3 -0.00146 -0.00012 -0.00174
Br4 0.00246 0.00004 0.00218
Br5 -0.00176 0.00151 0.00074
Br6 0.00228 0.00015 0.00253
Br7 -0.00225 -0.00390 0.00015
Br8 0.00036 0.00008 -0.00044
Br9 0.00112 -0.00099 0.00220
Br10 0.00084 -0.00037 -0.00053
Br11 -0.00129 -0.00152 0.00081
Br12 -0.10187 -0.00118 -0.15300
Br13 -0.00173 0.00143 0.00019
Br14 -0.00039 0.00133 -0.00018
Br15 0.00144 -0.00067 0.00323
Br16 0.00040 -0.00046 -0.00138
Br17 -0.00164 0.00259 0.00030
Br18 0.00106 -0.00050 -0.00117
Br19 0.00492 0.00341 0.00277
Br20 0.00246 0.00356 0.00004
Br21 -0.00053 -0.00063 0.00035
Br22 0.00181 -0.00328 0.00005
Br23 -0.00211 -0.00313 0.00011
Br24 0.00012 0.00080 -0.00018
Br25 0.00380 -0.00234 0.00243
Br26 0.00093 -0.00050 -0.00099
Br27 -0.00114 -0.00030 -0.00136
Br28 0.00148 -0.00006 0.00221
Br29 -0.00207 0.00146 0.00010
Br30 0.00202 -0.00023 -0.00247
Br31 -0.00162 0.00170 0.00001
Br32 0.00266 0.00317 -0.00006
Br33 -0.00183 0.00053 0.00208
Br34 -0.00009 -0.00049 0.00071
Br35 -0.00264 -0.00300 -0.00044
Br36 0.00128 0.00010 0.00199
Sn1 0.09224 0.00125 0.13629
Sn2 -0.00043 -0.00251 0.00055
Pb1 0.00043 0.00218 -0.00298

Br12 moved by -0.00630 -0.00012 -0.01361
Ti1 0.00077 -0.00166 0.00008
Ti2 0.00112 -0.00269 -0.00002
Ti3 -0.00085 0.00177 0.00348
Ti4 0.00102 -0.00065 -0.00107
Ti5 0.00166 0.00446 0.00062
Ti6 0.00080 0.00003 -0.00114
Br1 0.00076 -0.00064 -0.00076
Br2 -0.00013 -0.00019 -0.00880
Br3 -0.00119 0.00004 -0.00214
Br4 0.00221 0.00030 0.00215
Br5 -0.00108 0.00090 0.00066
Br6 0.00177 0.00017 0.00178
Br7 -0.00262 -0.00442 0.00006
Br8 -0.00036 -0.00056 -0.00137
Br9 -0.00329 0.00122 0.00186
Br10 0.00052 -0.00007 -0.00051
Br11 -0.00188 -0.00268 0.00011
Br12 0.09468 0.00133 0.14296
Br13 -0.00121 0.00067 0.00009
Br14 0.00028 -0.00030 -0.00017
Br15 -0.00041 0.00051 -0.00041
Br16 0.00091 0.00022 -0.00148
Br17 -0.00142 0.00241 0.00038
Br18 0.00288 -0.00055 -0.00523
Br19 -0.00421 -0.00282 -0.00317
Br20 0.00205 0.00305 0.00007
Br21 0.00003 -0.00027 -0.00069
Br22 0.00094 -0.00240 0.00033
Br23 -0.00158 -0.00233 0.00007
Br24 -0.00017 0.00065 -0.00081
Br25 -0.00533 0.00334 -0.00364
Br26 0.00157 -0.00049 -0.00200
Br27 -0.00152 -0.00030 -0.00193
Br28 0.00096 -0.00003 0.00102
Br29 -0.00130 0.00332 -0.00048
Br30 0.00052 0.00014 -0.00146
Br31 0.00012 -0.00026 -0.00083
Br32 0.00183 0.00208 -0.00017
Br33 -0.00195 0.00072 0.00238
Br34 -0.00059 0.00033 -0.00096
Br35 -0.00217 -0.00245 -0.00058
Br36 0.00080 -0.00002 0.00119
Sn1 -0.08514 -0.00257 -0.12421
Sn2 -0.00109 0.00104 0.00258
Pb1 0.00126 -0.00032 0.00214

Br13 moved by 0.01500 0.00000 0.00000
Ti1 -0.00005 -0.00030 -0.00167
Ti2 -0.00036 -0.00365 -0.00063
Ti3 -0.00122 0.00143 0.00190
Ti4 -0.00024 -0.00079 -0.00084
Ti5 0.07561 -0.07804 0.00170
Ti6 -0.00010 -0.00001 -0.00119
Br1 0.00062 -0.00061 -0.00093
Br2 0.00054 0.00016 -0.00020
Br3 -0.00119 -0.00006 -0.00165
Br4 0.00246 0.00014 0.00234
Br5 -0.00110 0.00079 0.00069
Br6 0.00371 0.00069 0.00387
Br7 -0.01090 -0.00707 -0.00022
Br8 -0.00021 -0.00066 -0.00071
Br9 -0.00160 0.00013 0.00256
Br10 0.00039 -0.00001 -0.00048
Br11 -0.00181 -0.00246 0.00049
Br12 -0.00049 0.00007 -0.00083
Br13 -0.08309 0.08770 -0.00121
Br14 0.00000 0.00044 -0.00029
Br15 0.00045 -0.00022 0.00153
Br16 0.00036 -0.00007 -0.00116
Br17 -0.00140 0.00220 0.00043
Br18 0.00379 -0.00158 -0.00314
Br19 -0.00005 -0.00006 -0.00087
Br20 0.00379 0.00515 -0.00039
Br21 -0.00054 -0.00127 0.00033
Br22 0.00111 -0.00245 0.00009
Br23 -0.00142 -0.00230 0.00007
Br24 -0.00016 0.00053 -0.00078
Br25 -0.00082 0.00038 -0.00071
Br26 0.00622 -0.00201 -0.00623
Br27 -0.00092 -0.00037 -0.00105
Br28 0.00267 -0.00097 0.00158
Br29 -0.00142 0.00215 -0.00035
Br30 0.00107 -0.00012 -0.00164
Br31 -0.00086 0.00045 -0.00046
Br32 0.00222 0.00259 -0.00010
Br33 -0.00159 0.00059 0.00196
Br34 0.00049 0.00038 -0.00099
Br35 -0.00216 -0.00209 -0.00052
Br36 0.00565 -0.00153 0.00659
Sn1 0.00108 0.00000 0.00264
Sn2 -0.00056 0.00004 0.00223
Pb1 0.00204 0.00270 -0.00178

Br13 moved by -0.01500 0.00000 0.00000
Ti1 0.00171 -0.00024 0.00042
Ti2 0.00162 -0.00152 0.00036
Ti3 0.00144 0.00196 0.00166
Ti4 -0.00160 0.00003 0.00052
Ti5 -0.07335 0.08877 -0.00271
Ti6 -0.00043 -0.00146 0.00003
Br1 0.00063 -0.00005 -0.00050
Br2 -0.00036 -0.00080 -0.00094
Br3 -0.00150 -0.00001 -0.00226
Br4 0.00220 0.00020 0.00199
Br5 -0.00173 0.00161 0.00071
Br6 0.00039 -0.00035 0.00048
Br7 0.00613 -0.00127 0.00043
Br8 0.00024 0.00022 -0.00110
Br9 -0.00048 0.00006 0.00150
Br10 0.00096 -0.00042 -0.00056
Br11 -0.00137 -0.00177 0.00043
Br12 -0.00020 0.00022 -0.00040
Br13 0.08144 -0.08914 0.00155
Br14 -0.00012 0.00057 -0.00008
Br15 0.00058 0.00004 0.00132
Br16 0.00096 -0.00016 -0.00172
Br17 -0.00167 0.00280 0.00024
Br18 0.00020 0.00048 -0.00317
Br19 0.00061 0.00053 0.00041
Br20 0.00077 0.00151 0.00047
Br21 0.00004 0.00036 -0.00064
Br22 0.00164 -0.00324 0.00029
Br23 -0.00226 -0.00315 0.00011
Br24 0.00012 0.00092 -0.00022
Br25 -0.00087 0.00074 -0.00058
Br26 -0.00378 0.00109 0.00328
Br27 -0.00173 -0.00024 -0.00224
Br28 -0.00018 0.00083 0.00164
Br29 -0.00194 0.00263 -0.00005
Br30 0.00146 0.00002 -0.00228
Br31 -0.00063 0.00097 -0.00038
Br32 0.00226 0.00266 -0.00013
Br33 -0.00218 0.00066 0.00250
Br34 -0.00119 -0.00053 0.00077
Br35 -0.00264 -0.00337 -0.00050
Br36 -0.00362 0.00167 -0.00344
Sn1 -0.00030 -0.00145 0.00089
Sn2 -0.00096 -0.00151 0.00093
Pb1 -0.00031 -0.00088 0.00093

Br13 moved by 0.00631 0.01361 -0.00001
Ti1 0.00132 0.00001 -0.00015
Ti2 0.00125 -0.00205 0.00016
Ti3 0.00183 0.00140 0.00165
Ti4 -0.00143 0.00001 0.00029
Ti5 -0.04328 0.08522 -0.00185
Ti6 -0.00039 -0.00149 -0.00007
Br1 0.00060 -0.00009 -0.00060
Br2 0.00111 0.00054 0.00066
Br3 -0.00148 -0.00001 -0.00216
Br4 0.00223 0.00019 0.00202
Br5 -0.00183 0.00171 0.00070
Br6 0.00282 0.00110 0.00255
Br7 -0.00400 0.00335 -0.00007
Br8 0.00006 0.00008 -0.00102
Br9 -0.00056 0.00007 0.00169
Br10 0.00072 -0.00021 -0.00060
Br11 -0.00137 -0.00175 0.00043
Br12 -0.00028 0.00018 -0.00039
Br13 0.04512 -0.08843 0.00196
Br14 -0.00008 0.00059 -0.00011
Br15 0.00050 0.00003 0.00139
Br16 0.00077 -0.00013 -0.00156
Br17 -0.00170 0.00277 0.00032
Br18 0.00107 -0.00014 -0.00277
Br19 0.00042 0.00018 0.00038
Br20 0.00296 0.00367 -0.00068
Br21 -0.00034 0.00149 -0.00018
Br22 0.00162 -0.00320 0.00033
Br23 -0.00204 -0.00295 0.00012
Br24 0.00006 0.00089 -0.00019
Br25 -0.00093 0.00072 -0.00059
Br26 -0.00107 -0.00293 0.00383
Br27 -0.00155 -0.00030 -0.00193
Br28 0.00051 0.00031 0.00131
Br29 -0.00176 0.00236 -0.00010
Br30 0.00141 0.00000 -0.00226
Br31 -0.00065 0.00102 -0.00035
Br32 0.00223 0.00261 -0.00009
Br33 -0.00202 0.00066 0.00234
Br34 0.00187 0.00198 -0.00186
Br35 -0.00288 -0.00316 -0.00051
Br36 -0.00108 -0.00267 -0.00385
Sn1 0.00037 -0.00123 0.00066
Sn2 -0.00093 -0.00157 0.00101
Pb1 0.00082 -0.00080 0.00009

Br13 moved by -0.00631 -0.01361 0.00001
Ti1 0.00037 -0.00056 -0.00105
Ti2 0.00004 -0.00306 -0.00042
Ti3 -0.00160 0.00198 0.00191
Ti4 -0.00039 -0.00079 -0.00061
Ti5 0.04511 -0.07685 0.00088
Ti6 -0.00014 0.00003 -0.00109
Br1 0.00066 -0.00057 -0.00082
Br2 -0.00096 -0.00121 -0.00185
Br3 -0.00121 -0.00006 -0.00175
Br4 0.00243 0.00015 0.00230
Br5 -0.00100 0.00070 0.00069
Br6 0.00125 -0.00076 0.00175
Br7 -0.00098 -0.01144 0.00027
Br8 -0.00003 -0.00054 -0.00079
Br9 -0.00153 0.00011 0.00238
Br10 0.00065 -0.00024 -0.00044
Br11 -0.00182 -0.00248 0.00049
Br12 -0.00041 0.00012 -0.00086
Br13 -0.04613 0.08937 -0.00166
Br14 -0.00003 0.00042 -0.00026
Br15 0.00054 -0.00021 0.00147
Br16 0.00056 -0.00010 -0.00134
Br17 -0.00136 0.00222 0.00035
Br18 0.00288 -0.00091 -0.00357
Br19 0.00015 0.00030 -0.00085
Br20 0.00157 0.00293 0.00076
Br21 -0.00015 -0.00248 -0.00014
Br22 0.00113 -0.00248 0.00005
Br23 -0.00164 -0.00251 0.00005
Br24 -0.00010 0.00055 -0.00080
Br25 -0.00076 0.00040 -0.00070
Br26 0.00360 0.00190 -0.00680
Br27 -0.00111 -0.00030 -0.00137
Br28 0.00194 -0.00041 0.00194
Br29 -0.00161 0.00244 -0.00029
Br30 0.00113 -0.00009 -0.00166
Br31 -0.00085 0.00039 -0.00049
Br32 0.00226 0.00265 -0.00013
Br33 -0.00177 0.00059 0.00213
Br34 -0.00262 -0.00221 0.00168
Br35 -0.00192 -0.00229 -0.00052
Br36 0.00319 0.00272 0.00701
Sn1 0.00038 -0.00021 0.00294
Sn2 -0.00059 0.00011 0.00215
Pb1 0.00087 0.00270 -0.00094

Br13 moved by 0.00630 0.00012 0.01361
Ti1 0.00031 -0.00011 -0.00143
Ti2 0.00028 -0.00283 -0.00031
Ti3 -0.00052 0.00159 0.00130
Ti4 -0.00034 -0.00062 -0.00069
Ti5 0.03439 -0.03258 0.01315
Ti6 -0.00024 -0.00032 -0.00090
Br1 0.00058 -0.00046 -0.00087
Br2 0.00085 0.00027 0.00004
Br3 -0.00123 -0.00005 -0.00174
Br4 0.00242 0.00015 0.00228
Br5 -0.00127 0.00101 0.00070
Br6 0.00370 0.00087 0.00372
Br7 -0.00629 -0.00540 -0.00027
Br8 -0.00008 -0.00041 -0.00081
Br9 -0.00167 0.00018 0.00407
Br10 0.00060 -0.00024 -0.00045
Br11 -0.00170 -0.00229 0.00047
Br12 -0.00036 0.00015 -0.00067
Br13 -0.03667 0.03946 -0.01648
Br14 -0.00006 0.00049 -0.00020
Br15 0.00051 -0.00011 0.00145
Br16 0.00043 -0.00009 -0.00125
Br17 -0.00143 0.00236 0.00033
Br18 0.00329 -0.00145 -0.00251
Br19 0.00037 0.00049 0.00204
Br20 0.00216 0.00341 0.00030
Br21 -0.00038 -0.00067 0.00007
Br22 0.00116 -0.00247 0.00016
Br23 -0.00164 -0.00250 0.00010
Br24 -0.00007 0.00066 -0.00064
Br25 -0.00087 0.00052 -0.00071
Br26 0.00168 0.00273 -0.00549
Br27 -0.00120 -0.00034 -0.00149
Br28 0.00146 -0.00003 0.00227
Br29 -0.00144 0.00214 -0.00027
Br30 0.00116 -0.00009 -0.00182
Br31 -0.00080 0.00061 -0.00045
Br32 0.00217 0.00248 -0.00014
Br33 -0.00180 0.00059 0.00216
Br34 -0.00106 -0.00057 0.00023
Br35 -0.00228 -0.00244 -0.00048
Br36 0.00468 -0.00453 0.00213
Sn1 0.00056 -0.00077 0.00220
Sn2 -0.00060 -0.00048 0.00187
Pb1 0.00123 0.00170 -0.00097

Br13 moved by -0.00630 -0.00012 -0.01361
Ti1 0.00135 -0.00044 0.00017
Ti2 0.00100 -0.00232 0.00004
Ti3 0.00075 0.00180 0.00225
Ti4 -0.00148 -0.00015 0.00036
Ti5 -0.03041 0.03974 -0.01361
Ti6 -0.00029 -0.00115 -0.00026
Br1 0.00068 -0.00020 -0.00056
Br2 -0.00068 -0.00092 -0.00120
Br3 -0.00145 -0.00002 -0.00216
Br4 0.00225 0.00019 0.00205
Br5 -0.00157 0.00140 0.00069
Br6 0.00040 -0.00052 0.00063
Br7 0.00139 -0.00297 0.00046
Br8 0.00010 -0.00005 -0.00100
Br9 -0.00044 0.00000 0.00010
Br10 0.00076 -0.00020 -0.00059
Br11 -0.00148 -0.00194 0.00045
Br12 -0.00033 0.00015 -0.00056
Br13 0.03352 -0.03731 0.01634
Br14 -0.00006 0.00052 -0.00016
Br15 0.00052 -0.00007 0.00140
Br16 0.00090 -0.00014 -0.00162
Br17 -0.00163 0.00263 0.00035
Br18 0.00070 0.00036 -0.00380
Br19 0.00020 -0.00002 -0.00261
Br20 0.00235 0.00320 -0.00019
Br21 -0.00012 -0.00024 -0.00039
Br22 0.00158 -0.00321 0.00022
Br23 -0.00204 -0.00295 0.00008
Br24 0.00002 0.00079 -0.00036
Br25 -0.00082 0.00061 -0.00058
Br26 0.00082 -0.00374 0.00248
Br27 -0.00146 -0.00026 -0.00181
Br28 0.00099 -0.00007 0.00097
Br29 -0.00192 0.00264 -0.00012
Br30 0.00137 -0.00001 -0.00209
Br31 -0.00070 0.00081 -0.00039
Br32 0.00232 0.00277 -0.00008
Br33 -0.00199 0.00065 0.00230
Br34 0.00039 0.00040 -0.00048
Br35 -0.00252 -0.00302 -0.00055
Br36 -0.00271 0.00476 0.00103
Sn1 0.00018 -0.00069 0.00134
Sn2 -0.00092 -0.00099 0.00130
Pb1 0.00047 0.00018 0.00012

Br14 moved by 0.01500 0.00000 0.00000
Ti1 -0.00023 -0.00138 -0.00065
Ti2 0.00237 -0.00432 0.00038
Ti3 0.00020 0.00133 0.00216
Ti4 -0.00054 -0.00081 -0.00047
Ti5 0.00204 0.00393 -0.00013
Ti6 -0.00052 -0.00094 -0.00105
Br1 0.00518 -0.00391 -0.00534
Br2 0.00005 -0.00037 -0.00061
Br3 -0.00133 -0.00001 -0.00193
Br4 0.00239 0.00015 0.00257
Br5 -0.00154 0.00135 0.00068
Br6 0.00268 0.00004 0.00256
Br7 -0.00259 -0.00431 0.00008
Br8 0.00024 0.00004 -0.00060
Br9 -0.00125 -0.00001 0.00233
Br10 -0.00003 0.00079 -0.00145
Br11 -0.00009 -0.00242 -0.00074
Br12 -0.00074 -0.00008 -0.00080
Br13 -0.00141 0.00099 0.00011
Br14 -0.07584 -0.00042 0.07997
Br15 0.00192 0.00018 0.00384
Br16 0.00095 -0.00024 -0.00177
Br17 -0.00016 0.00291 -0.00074
Br18 0.00201 -0.00049 -0.00331
Br19 0.00016 0.00014 -0.00030
Br20 0.00240 0.00355 0.00001
Br21 -0.00024 -0.00031 -0.00002
Br22 0.00103 -0.00276 0.00021
Br23 -0.00007 -0.00084 0.00069
Br24 -0.00128 0.00063 0.00016
Br25 0.00007 0.00161 0.00037
Br26 0.00126 -0.00055 -0.00159
Br27 -0.00161 -0.00026 -0.00198
Br28 0.00113 -0.00004 0.00149
Br29 -0.00196 0.00263 -0.00015
Br30 0.00134 -0.00004 -0.00205
Br31 0.00288 0.00399 -0.00434
Br32 0.00235 0.00283 -0.00014
Br33 -0.00116 -0.00039 0.00398
Br34 0.00090 -0.00059 -0.00005
Br35 -0.00226 -0.00262 -0.00051
Br36 0.00093 0.00002 0.00144
Sn1 0.00120 -0.00035 0.00211
Sn2 0.05969 0.00112 -0.07269
Pb1 -0.00055 0.00026 -0.00175

Br14 moved by -0.01500 0.00000 0.00000
Ti1 0.00191 0.00084 -0.00059
Ti2 -0.00112 -0.00082 -0.00062
Ti3 0.00005 0.00206 0.00140
Ti4 -0.00128 0.00003 0.00014
Ti5 0.00165 0.00333 -0.00079
Ti6 -0.00001 -0.00052 -0.00012
Br1 -0.00384 0.00315 0.00382
Br2 0.00015 -0.00027 -0.00053
Br3 -0.00136 -0.00006 -0.00197
Br4 0.00228 0.00019 0.00175
Br5 -0.00129 0.00106 0.00072
Br6 0.00136 0.00028 0.00174
Br7 -0.00229 -0.00401 0.00013
Br8 -0.00023 -0.00050 -0.00121
Br9 -0.00085 0.00020 0.00176
Br10 0.00141 -0.00124 0.00040
Br11 -0.00315 -0.00178 0.00171
Br12 0.00005 0.00035 -0.00044
Br13 -0.00153 0.00111 0.00017
Br14 0.07451 0.00138 -0.07713
Br15 -0.00090 -0.00036 -0.00103
Br16 0.00038 0.00001 -0.00110
Br17 -0.00294 0.00206 0.00146
Br18 0.00192 -0.00057 -0.00302
Br19 0.00040 0.00033 -0.00018
Br20 0.00211 0.00307 0.00010
Br21 -0.00025 -0.00060 -0.00032
Br22 0.00170 -0.00290 0.00017
Br23 -0.00365 -0.00465 -0.00055
Br24 0.00122 0.00082 -0.00113
Br25 -0.00172 -0.00047 -0.00164
Br26 0.00124 -0.00044 -0.00140
Br27 -0.00105 -0.00035 -0.00132
Br28 0.00131 -0.00006 0.00174
Br29 -0.00141 0.00216 -0.00024
Br30 0.00118 -0.00005 -0.00186
Br31 -0.00430 -0.00248 0.00342
Br32 0.00214 0.00243 -0.00008
Br33 -0.00258 0.00161 0.00051
Br34 -0.00159 0.00044 -0.00020
Br35 -0.00255 -0.00285 -0.00052
Br36 0.00115 0.00006 0.00174
Sn1 -0.00046 -0.00107 0.00147
Sn2 -0.06003 -0.00250 0.07271
Pb1 0.00224 0.00163 0.00093

Br14 moved by 0.00631 0.01361 -0.00001
Ti1 0.00060 -0.00145 -0.00030
Ti2 0.00069 -0.00310 0.00028
Ti3 0.00017 0.00140 0.00217
Ti4 -0.00027 -0.00141 -0.00025
Ti5 0.00197 0.00359 -0.00057
Ti6 -0.00044 -0.00255 -0.00071
Br1 -0.00165 -0.00081 0.00029
Br2 0.00000 -0.00038 -0.00044
Br3 -0.00146 -0.00005 -0.00218
Br4 0.00236 0.00026 0.00233
Br5 -0.00153 0.00131 0.00068
Br6 0.00211 0.00021 0.00228
Br7 -0.00244 -0.00419 0.00013
Br8 0.00014 -0.00036 -0.00107
Br9 -0.00122 0.00002 0.00234
Br10 0.00043 0.00015 -0.00080
Br11 -0.00076 -0.00128 0.00033
Br12 -0.00020 0.00355 -0.00006
Br13 -0.00150 0.00114 0.00014
Br14 -0.03246 -0.01548 0.03574
Br15 0.00035 0.00012 0.00106
Br16 0.00083 -0.00012 -0.00173
Br17 -0.00114 0.00365 -0.00044
Br18 0.00204 -0.00054 -0.00329
Br19 0.00035 0.00037 -0.00018
Br20 0.00240 0.00347 0.00010
Br21 -0.00021 -0.00050 -0.00019
Br22 0.00054 -0.00033 0.00027
Br23 -0.00004 -0.00092 0.00087
Br24 -0.00064 -0.00082 -0.00006
Br25 0.00045 0.00177 0.00059
Br26 0.00119 -0.00054 -0.00145
Br27 -0.00151 -0.00030 -0.00193
Br28 0.00115 -0.00004 0.00150
Br29 -0.00211 0.00281 -0.00018
Br30 0.00132 -0.00001 -0.00202
Br31 0.00462 0.00313 -0.00481
Br32 0.00252 0.00311 -0.00014
Br33 -0.00226 0.00087 0.00170
Br34 0.00018 -0.00007 -0.00040
Br35 -0.00231 -0.00259 -0.00053
Br36 0.00103 0.00003 0.00160
Sn1 0.00053 -0.00083 0.00093
Sn2 0.02617 0.00642 -0.03133
Pb1 0.00002 0.00131 -0.00029

Br14 moved by -0.00631 -0.01361 0.00001
Ti1 0.00109 0.00092 -0.00094
Ti2 0.00057 -0.00203 -0.00055
Ti3 0.00008 0.00200 0.00139
Ti4 -0.00158 0.00064 -0.00007
Ti5 0.00172 0.00367 -0.00035
Ti6 -0.00008 0.00110 -0.00046
Br1 0.00289 0.00016 -0.00170
Br2 0.00020 -0.00027 -0.00070
Br3 -0.00122 -0.00002 -0.00172
Br4 0.00230 0.00008 0.00199
Br5 -0.00131 0.00110 0.00072
Br6 0.00192 0.00011 0.00201
Br7 -0.00243 -0.00413 0.00008
Br8 -0.00011 -0.00010 -0.00074
Br9 -0.00087 0.00017 0.00173
Br10 0.00093 -0.00060 -0.00023
Br11 -0.00243 -0.00295 0.00059
Br12 -0.00051 -0.00313 -0.00118
Br13 -0.00144 0.00097 0.00014
Br14 0.03246 0.01683 -0.03607
Br15 0.00069 -0.00030 0.00180
Br16 0.00050 -0.00011 -0.00115
Br17 -0.00193 0.00132 0.00114
Br18 0.00190 -0.00051 -0.00304
Br19 0.00021 0.00010 -0.00030
Br20 0.00211 0.00314 0.00000
Br21 -0.00028 -0.00041 -0.00013
Br22 0.00223 -0.00546 0.00010
Br23 -0.00370 -0.00458 -0.00074
Br24 0.00058 0.00227 -0.00090
Br25 -0.00209 -0.00063 -0.00185
Br26 0.00131 -0.00045 -0.00154
Br27 -0.00115 -0.00031 -0.00136
Br28 0.00130 -0.00005 0.00174
Br29 -0.00126 0.00198 -0.00021
Br30 0.00121 -0.00009 -0.00190
Br31 -0.00600 -0.00165 0.00389
Br32 0.00197 0.00213 -0.00008
Br33 -0.00152 0.00038 0.00276
Br34 -0.00085 -0.00010 0.00015
Br35 -0.00250 -0.00288 -0.00049
Br36 0.00105 0.00005 0.00158
Sn1 0.00024 -0.00058 0.00266
Sn2 -0.02786 -0.00834 0.03446
Pb1 0.00167 0.00056 -0.00055

Br14 moved by 0.00630 0.00012 0.01361
Ti1 0.00098 -0.00040 -0.00020
Ti2 0.00187 -0.00341 -0.00141
Ti3 0.00002 0.00218 0.00114
Ti4 -0.00132 0.00003 0.00008
Ti5 0.00174 0.00318 -0.00111
Ti6 0.00158 -0.00082 -0.00138
Br1 -0.00072 -0.00024 -0.00162
Br2 -0.00003 -0.00027 -0.00036
Br3 -0.00133 -0.00001 -0.00192
Br4 0.00198 0.00017 0.00196
Br5 -0.00131 0.00094 0.00071
Br6 0.00190 0.00021 0.00206
Br7 -0.00232 -0.00391 0.00010
Br8 -0.00001 -0.00020 -0.00093
Br9 -0.00087 0.00011 0.00177
Br10 0.00042 0.00016 0.00068
Br11 -0.00262 -0.00224 0.00098
Br12 -0.00040 0.00064 -0.00076
Br13 -0.00154 0.00114 0.00015
Br14 0.03876 0.00278 -0.08188
Br15 0.00257 -0.00129 0.00358
Br16 0.00075 -0.00007 -0.00168
Br17 -0.00269 0.00269 0.00097
Br18 0.00182 -0.00054 -0.00297
Br19 0.00030 0.00049 -0.00022
Br20 0.00218 0.00326 0.00005
Br21 -0.00013 -0.00052 -0.00028
Br22 0.00171 -0.00308 0.00019
Br23 -0.00050 -0.00159 0.00111
Br24 -0.00145 0.00072 0.00807
Br25 0.00050 0.00226 0.00059
Br26 0.00109 -0.00049 -0.00130
Br27 -0.00102 -0.00030 -0.00106
Br28 0.00143 -0.00007 0.00197
Br29 -0.00177 0.00249 -0.00020
Br30 0.00060 -0.00005 -0.00111
Br31 -0.00195 0.00061 -0.00137
Br32 0.00214 0.00247 -0.00010
Br33 -0.00114 -0.00051 0.00486
Br34 -0.00019 -0.00039 0.00007
Br35 -0.00246 -0.00284 -0.00048
Br36 0.00125 0.00005 0.00196
Sn1 0.00071 -0.00212 0.00117
Sn2 -0.04147 -0.00200 0.06865
Pb1 0.00094 0.00075 -0.00056

Br14 moved by -0.00630 -0.00012 -0.01361
Ti1 0.00068 -0.00017 -0.00103
Ti2 -0.00056 -0.00178 0.00115
Ti3 0.00023 0.00121 0.00241
Ti4 -0.00051 -0.00081 -0.00040
Ti5 0.00194 0.00409 0.00018
Ti6 -0.00209 -0.00065 0.00023
Br1 0.00197 -0.00041 0.00022
Br2 0.00023 -0.00037 -0.00078
Br3 -0.00136 -0.00006 -0.00198
Br4 0.00267 0.00017 0.00235
Br5 -0.00153 0.00147 0.00069
Br6 0.00214 0.00010 0.00223
Br7 -0.00256 -0.00442 0.00010
Br8 0.00003 -0.00025 -0.00088
Br9 -0.00122 0.00007 0.00231
Br10 0.00093 -0.00059 -0.00166
Br11 -0.00057 -0.00200 -0.00006
Br12 -0.00029 -0.00035 -0.00050
Br13 -0.00140 0.00096 0.00013
Br14 -0.04057 -0.00183 0.08266
Br15 -0.00161 0.00118 -0.00077
Br16 0.00059 -0.00016 -0.00121
Br17 -0.00040 0.00232 -0.00030
Br18 0.00211 -0.00051 -0.00336
Br19 0.00026 -0.00002 -0.00026
Br20 0.00233 0.00335 0.00006
Br21 -0.00037 -0.00039 -0.00004
Br22 0.00103 -0.00259 0.00019
Br23 -0.00323 -0.00390 -0.00097
Br24 0.00142 0.00072 -0.00931
Br25 -0.00213 -0.00109 -0.00185
Br26 0.00140 -0.00050 -0.00169
Br27 -0.00164 -0.00031 -0.00223
Br28 0.00102 -0.00003 0.00127
Br29 -0.00160 0.00230 -0.00020
Br30 0.00193 -0.00005 -0.00279
Br31 0.00045 0.00080 0.00055
Br32 0.00235 0.00279 -0.00012
Br33 -0.00259 0.00171 -0.00033
Br34 -0.00048 0.00023 -0.00031
Br35 -0.00235 -0.00263 -0.00055
Br36 0.00083 0.00002 0.00122
Sn1 0.00006 0.00066 0.00242
Sn2 0.04169 0.00059 -0.06651
Pb1 0.00075 0.00112 -0.00030

Br15 moved by 0.01500 0.00000 0.00000
Ti1 0.00121 0.00006 -0.00025
Ti2 0.00077 -0.00276 -0.00037
Ti3 -0.00121 0.00149 0.00280
Ti4 0.00017 -0.00081 -0.00084
Ti5 0.00186 0.00358 -0.00072
Ti6 0.00175 0.00137 -0.00082
Br1 0.00088 -0.00045 -0.00069
Br2 -0.00006 -0.00034 -0.00044
Br3 -0.00133 0.00002 -0.00192
Br4 0.00304 0.00125 0.00022
Br5 -0.00118 0.00081 0.00073
Br6 0.00179 0.00028 0.00182
Br7 -0.00225 -0.00397 0.00009
Br8 0.00190 0.00078 0.00222
Br9 -0.00141 0.00026 0.00235
Br10 0.00056 -0.00015 -0.00051
Br11 -0.00253 -0.00343 0.00163
Br12 0.00028 0.00041 0.00012
Br13 -0.00153 0.00106 0.00016
Br14 0.00137 -0.00035 0.00150
Br15 -0.05895 0.00056 -0.05962
Br16 0.00070 -0.00015 -0.00149
Br17 -0.00133 0.00218 0.00038
Br18 0.00355 -0.00006 -0.00514
Br19 0.00048 0.00043 -0.00011
Br20 0.00230 0.00335 0.00008
Br21 -0.00026 -0.00047 -0.00217
Br22 0.00124 -0.00269 0.00021
Br23 -0.00210 -0.00272 0.00009
Br24 0.00297 -0.00123 -0.00174
Br25 -0.00077 0.00041 -0.00042
Br26 0.00116 -0.00067 -0.00141
Br27 -0.00132 -0.00027 -0.00157
Br28 0.00107 -0.00004 0.00158
Br29 -0.00164 0.00226 -0.00017
Br30 0.00100 -0.00011 -0.00167
Br31 -0.00069 0.00091 -0.00023
Br32 0.00307 0.00109 -0.00113
Br33 -0.00197 0.00064 0.00230
Br34 0.00103 -0.00080 0.00258
Br35 -0.00155 -0.00221 -0.00032
Br36 0.00115 0.00004 0.00175
Sn1 0.00049 -0.00045 0.00145
Sn2 -0.00224 -0.00057 -0.00002
Pb1 0.04854 0.00152 0.05965

Br15 moved by -0.01500 0.00000 0.00000
Ti1 0.00046 -0.00062 -0.00100
Ti2 0.00050 -0.00238 0.00012
Ti3 0.00146 0.00191 0.00077
Ti4 -0.00200 0.00006 0.00053
Ti5 0.00183 0.00369 -0.00020
Ti6 -0.00227 -0.00284 -0.00031
Br1 0.00037 -0.00020 -0.00074
Br2 0.00027 -0.00030 -0.00070
Br3 -0.00136 -0.00009 -0.00199
Br4 0.00157 -0.00095 0.00413
Br5 -0.00165 0.00160 0.00067
Br6 0.00226 0.00003 0.00249
Br7 -0.00262 -0.00436 0.00012
Br8 -0.00195 -0.00132 -0.00410
Br9 -0.00068 -0.00010 0.00173
Br10 0.00080 -0.00029 -0.00053
Br11 -0.00067 -0.00081 -0.00072
Br12 -0.00095 -0.00010 -0.00134
Br13 -0.00141 0.00105 0.00012
Br14 -0.00145 0.00133 -0.00182
Br15 0.06085 -0.00069 0.06497
Br16 0.00063 -0.00008 -0.00139
Br17 -0.00173 0.00282 0.00030
Br18 0.00041 -0.00096 -0.00123
Br19 0.00009 0.00005 -0.00037
Br20 0.00221 0.00326 0.00002
Br21 -0.00023 -0.00044 0.00183
Br22 0.00151 -0.00299 0.00017
Br23 -0.00158 -0.00271 0.00008
Br24 -0.00296 0.00261 0.00069
Br25 -0.00091 0.00070 -0.00087
Br26 0.00134 -0.00032 -0.00158
Br27 -0.00134 -0.00033 -0.00173
Br28 0.00137 -0.00006 0.00165
Br29 -0.00173 0.00253 -0.00022
Br30 0.00154 0.00001 -0.00225
Br31 -0.00081 0.00051 -0.00061
Br32 0.00139 0.00419 0.00094
Br33 -0.00181 0.00061 0.00216
Br34 -0.00178 0.00072 -0.00290
Br35 -0.00326 -0.00325 -0.00070
Br36 0.00093 0.00004 0.00142
Sn1 0.00026 -0.00098 0.00213
Sn2 0.00073 -0.00090 0.00315
Pb1 -0.04765 0.00036 -0.06290

Br15 moved by 0.00631 0.01361 -0.00001
Ti1 0.00053 -0.00092 -0.00040
Ti2 0.00068 -0.00281 -0.00062
Ti3 -0.00037 0.00208 0.00269
Ti4 -0.00033 -0.00029 -0.00133
Ti5 0.00164 0.00301 -0.00037
Ti6 0.00139 0.00041 -0.00046
Br1 0.00102 -0.00053 -0.00101
Br2 0.00013 -0.00032 -0.00062
Br3 -0.00108 -0.00007 -0.00164
Br4 0.00334 0.00130 0.00005
Br5 -0.00117 0.00079 0.00067
Br6 0.00200 0.00018 0.00214
Br7 -0.00210 -0.00366 0.00010
Br8 0.00364 0.00103 0.00262
Br9 -0.00199 0.00291 0.00312
Br10 0.00058 -0.00014 -0.00047
Br11 -0.00209 -0.00278 0.00104
Br12 -0.00006 0.00079 -0.00093
Br13 -0.00161 0.00123 0.00019
Br14 0.00078 0.00025 -0.00084
Br15 -0.02411 -0.01333 -0.02510
Br16 0.00079 -0.00017 -0.00168
Br17 -0.00155 0.00244 0.00043
Br18 0.00341 0.00006 -0.00490
Br19 0.00021 0.00023 -0.00031
Br20 0.00233 0.00341 0.00008
Br21 -0.00024 -0.00150 -0.00092
Br22 0.00110 -0.00248 0.00024
Br23 -0.00131 -0.00065 0.00019
Br24 -0.00063 0.00082 -0.00047
Br25 -0.00090 0.00059 -0.00056
Br26 0.00135 -0.00057 -0.00157
Br27 -0.00123 -0.00031 -0.00148
Br28 0.00091 -0.00009 0.00144
Br29 -0.00189 0.00272 -0.00018
Br30 0.00119 -0.00009 -0.00197
Br31 -0.00053 0.00086 -0.00053
Br32 0.00176 0.00294 0.00008
Br33 -0.00198 0.00061 0.00243
Br34 -0.00219 0.00002 -0.00084
Br35 -0.00226 -0.00255 -0.00056
Br36 0.00110 0.00005 0.00167
Sn1 0.00092 -0.00077 0.00272
Sn2 -0.00235 -0.00043 0.00295
Pb1 0.02119 0.00578 0.02489

Br15 moved by -0.00631 -0.01361 0.00001
Ti1 0.00114 0.00037 -0.00084
Ti2 0.00059 -0.00233 0.00036
Ti3 0.00061 0.00131 0.00087
Ti4 -0.00148 -0.00047 0.00099
Ti5 0.00205 0.00426 -0.00055
Ti6 -0.00191 -0.00186 -0.00068
Br1 0.00024 -0.00013 -0.00042
Br2 0.00007 -0.00032 -0.00052
Br3 -0.00161 0.00000 -0.00226
Br4 0.00127 -0.00100 0.00433
Br5 -0.00166 0.00162 0.00072
Br6 0.00205 0.00014 0.00216
Br7 -0.00278 -0.00466 0.00010
Br8 -0.00371 -0.00155 -0.00449
Br9 -0.00013 -0.00260 0.00098
Br10 0.00078 -0.00030 -0.00057
Br11 -0.00111 -0.00147 -0.00012
Br12 -0.00062 -0.00047 -0.00032
Br13 -0.00133 0.00087 0.00009
Br14 -0.00090 0.00076 0.00047
Br15 0.02506 0.01286 0.02785
Br16 0.00054 -0.00006 -0.00121
Br17 -0.00151 0.00255 0.00024
Br18 0.00057 -0.00108 -0.00148
Br19 0.00036 0.00024 -0.00017
Br20 0.00218 0.00320 0.00002
Br21 -0.00024 0.00060 0.00060
Br22 0.00165 -0.00320 0.00014
Br23 -0.00238 -0.00490 -0.00002
Br24 0.00058 0.00064 -0.00053
Br25 -0.00078 0.00053 -0.00073
Br26 0.00115 -0.00042 -0.00141
Br27 -0.00143 -0.00029 -0.00182
Br28 0.00153 0.00000 0.00180
Br29 -0.00148 0.00206 -0.00021
Br30 0.00134 -0.00001 -0.00193
Br31 -0.00097 0.00056 -0.00030
Br32 0.00272 0.00230 -0.00031
Br33 -0.00180 0.00064 0.00204
Br34 0.00153 -0.00019 0.00060
Br35 -0.00254 -0.00290 -0.00047
Br36 0.00098 0.00002 0.00151
Sn1 -0.00015 -0.00067 0.00088
Sn2 0.00082 -0.00104 0.00023
Pb1 -0.01929 -0.00359 -0.02565

Br15 moved by 0.00630 0.00012 0.01361
Ti1 0.00147 0.00039 -0.00009
Ti2 0.00085 -0.00320 -0.00088
Ti3 -0.00091 0.00151 0.00265
Ti4 -0.00075 -0.00181 -0.00105
Ti5 0.00155 0.00365 -0.00061
Ti6 -0.00020 -0.00049 -0.00196
Br1 0.00098 -0.00046 -0.00095
Br2 -0.00009 -0.00047 -0.00002
Br3 -0.00105 -0.00002 -0.00154
Br4 0.00227 0.00003 0.00312
Br5 -0.00127 0.00093 0.00065
Br6 0.00169 0.00026 0.00165
Br7 -0.00222 -0.00388 0.00010
Br8 0.00168 -0.00043 0.00124
Br9 -0.00144 0.00047 0.00217
Br10 0.00044 0.00008 -0.00052
Br11 -0.00174 -0.00233 0.00285
Br12 0.00078 -0.00004 0.00113
Br13 -0.00141 0.00097 0.00013
Br14 0.00279 -0.00127 0.00170
Br15 -0.07859 -0.00028 -0.11779
Br16 0.00069 -0.00012 -0.00148
Br17 -0.00138 0.00232 0.00036
Br18 0.00204 -0.00098 -0.00365
Br19 0.00065 0.00047 0.00014
Br20 0.00237 0.00345 0.00009
Br21 0.00139 -0.00040 0.00240
Br22 0.00109 -0.00238 0.00020
Br23 -0.00233 -0.00285 0.00013
Br24 -0.00018 0.00066 -0.00054
Br25 -0.00039 -0.00005 0.00041
Br26 0.00125 -0.00064 -0.00156
Br27 -0.00119 -0.00025 -0.00142
Br28 0.00103 -0.00009 0.00152
Br29 -0.00155 0.00214 -0.00017
Br30 0.00087 -0.00008 -0.00126
Br31 -0.00052 0.00085 -0.00030
Br32 0.00194 0.00345 0.00003
Br33 -0.00214 0.00065 0.00262
Br34 0.00086 0.00030 0.00139
Br35 -0.00166 -0.00245 -0.00026
Br36 0.00119 0.00004 0.00182
Sn1 -0.00029 0.00062 -0.00019
Sn2 -0.00326 0.00022 0.00199
Pb1 0.07467 0.00149 0.10572

Br15 moved by -0.00630 -0.00012 -0.01361
Ti1 0.00018 -0.00097 -0.00116
Ti2 0.00042 -0.00193 0.00063
Ti3 0.00118 0.00188 0.00086
Ti4 -0.00108 0.00104 0.00075
Ti5 0.00214 0.00361 -0.00031
Ti6 -0.00033 -0.00100 0.00084
Br1 0.00026 -0.00020 -0.00047
Br2 0.00029 -0.00017 -0.00112
Br3 -0.00164 -0.00006 -0.00237
Br4 0.00239 0.00033 0.00118
Br5 -0.00157 0.00150 0.00075
Br6 0.00236 0.00005 0.00266
Br7 -0.00266 -0.00445 0.00010
Br8 -0.00180 -0.00013 -0.00313
Br9 -0.00063 -0.00030 0.00189
Br10 0.00092 -0.00053 -0.00052
Br11 -0.00144 -0.00189 -0.00181
Br12 -0.00144 0.00035 -0.00234
Br13 -0.00153 0.00113 0.00015
Br14 -0.00282 0.00221 -0.00199
Br15 0.08486 0.00012 0.12754
Br16 0.00064 -0.00011 -0.00140
Br17 -0.00168 0.00268 0.00032
Br18 0.00187 -0.00007 -0.00265
Br19 -0.00007 0.00001 -0.00062
Br20 0.00214 0.00316 0.00001
Br21 -0.00186 -0.00051 -0.00298
Br22 0.00166 -0.00331 0.00018
Br23 -0.00133 -0.00258 0.00005
Br24 0.00009 0.00080 -0.00045
Br25 -0.00129 0.00117 -0.00171
Br26 0.00125 -0.00035 -0.00143
Br27 -0.00147 -0.00036 -0.00188
Br28 0.00142 0.00000 0.00173
Br29 -0.00183 0.00266 -0.00023
Br30 0.00167 -0.00002 -0.00267
Br31 -0.00099 0.00057 -0.00054
Br32 0.00254 0.00178 -0.00027
Br33 -0.00164 0.00060 0.00184
Br34 -0.00167 -0.00036 -0.00171
Br35 -0.00316 -0.00302 -0.00077
Br36 0.00089 0.00004 0.00135
Sn1 0.00106 -0.00205 0.00379
Sn2 0.00179 -0.00169 0.00119
Pb1 -0.07808 0.00040 -0.11329

Br16 moved by 0.01500 0.00000 0.00000
Ti1 0.07078 -0.00182 -0.08320
Ti2 0.00054 -0.00288 0.00126
Ti3 0.00026 0.00234 0.00254
Ti4 -0.00235 -0.00006 0.00012
Ti5 0.00277 0.00357 0.00129
Ti6 0.00045 0.00023 0.00039
Br1 0.00197 -0.00218 -0.00092
Br2 0.00014 -0.00025 -0.00076
Br3 -0.00004 0.00065 -0.00192
Br4 0.00194 -0.00032 0.00174
Br5 -0.00127 0.00100 0.00067
Br6 -0.00666 0.00047 -0.00018
Br7 -0.00269 -0.00435 -0.00001
Br8 0.00022 -0.00014 -0.00102
Br9 0.00127 0.00146 0.00233
Br10 0.00065 -0.00018 -0.00056
Br11 -0.00183 -0.00244 0.00046
Br12 -0.00057 0.00083 -0.00080
Br13 -0.00177 0.00131 0.00002
Br14 0.00023 0.00056 -0.00022
Br15 0.00055 0.00004 0.00144
Br16 -0.07670 0.00051 0.08409
Br17 -0.00056 0.00345 0.00128
Br18 0.00214 -0.00061 -0.00350
Br19 0.00131 -0.00063 0.00075
Br20 0.00237 0.00348 0.00000
Br21 -0.00012 -0.00047 -0.00024
Br22 0.00171 -0.00350 0.00019
Br23 0.00288 0.00184 -0.00203
Br24 0.00067 0.00052 0.00002
Br25 -0.00098 0.00075 -0.00073
Br26 0.00158 -0.00047 -0.00212
Br27 -0.00179 -0.00031 -0.00223
Br28 0.00100 -0.00006 0.00126
Br29 0.00281 -0.00245 -0.00194
Br30 0.00146 -0.00009 -0.00229
Br31 -0.00093 0.00046 -0.00042
Br32 0.00260 0.00304 -0.00006
Br33 -0.00111 0.00049 0.00130
Br34 -0.00031 -0.00007 0.00003
Br35 -0.00262 -0.00306 -0.00060
Br36 0.00014 0.00001 0.00057
Sn1 0.00099 -0.00174 0.00250
Sn2 -0.00159 0.00043 0.00185
Pb1 0.00050 0.00065 -0.00036

Br16 moved by -0.01500 0.00000 0.00000
Ti1 -0.06795 0.00122 0.07878
Ti2 0.00075 -0.00226 -0.00154
Ti3 0.00000 0.00105 0.00102
Ti4 0.00054 -0.00072 -0.00045
Ti5 0.00091 0.00369 -0.00220
Ti6 -0.00101 -0.00166 -0.00155
Br1 -0.00075 0.00158 -0.00051
Br2 0.00007 -0.00039 -0.00039
Br3 -0.00269 -0.00075 -0.00196
Br4 0.00273 0.00064 0.00260
Br5 -0.00157 0.00141 0.00073
Br6 0.01060 -0.00015 0.00450
Br7 -0.00219 -0.00397 0.00021
Br8 -0.00020 -0.00032 -0.00079
Br9 -0.00344 -0.00134 0.00172
Br10 0.00070 -0.00026 -0.00048
Br11 -0.00135 -0.00180 0.00046
Br12 -0.00012 -0.00051 -0.00044
Br13 -0.00117 0.00079 0.00026
Br14 -0.00034 0.00046 -0.00013
Br15 0.00048 -0.00022 0.00141
Br16 0.07703 -0.00065 -0.08367
Br17 -0.00246 0.00154 -0.00059
Br18 0.00179 -0.00044 -0.00283
Br19 -0.00071 0.00110 -0.00122
Br20 0.00214 0.00312 0.00011
Br21 -0.00037 -0.00044 -0.00008
Br22 0.00103 -0.00217 0.00019
Br23 -0.00651 -0.00727 0.00213
Br24 -0.00074 0.00093 -0.00103
Br25 -0.00071 0.00037 -0.00057
Br26 0.00092 -0.00052 -0.00087
Br27 -0.00087 -0.00030 -0.00107
Br28 0.00144 -0.00004 0.00198
Br29 -0.00613 0.00721 0.00149
Br30 0.00109 0.00000 -0.00163
Br31 -0.00056 0.00097 -0.00042
Br32 0.00188 0.00220 -0.00016
Br33 -0.00270 0.00077 0.00319
Br34 -0.00035 -0.00010 -0.00028
Br35 -0.00219 -0.00240 -0.00042
Br36 0.00195 0.00007 0.00261
Sn1 -0.00026 0.00025 0.00109
Sn2 0.00009 -0.00193 0.00129
Pb1 0.00120 0.00122 -0.00048

Br16 moved by 0.00631 0.01361 -0.00001
Ti1 0.02831 0.01104 -0.03275
Ti2 0.00046 -0.00267 0.00065
Ti3 0.00022 0.00190 0.00201
Ti4 -0.00105 -0.00015 0.00060
Ti5 0.00220 0.00370 0.00026
Ti6 0.00011 0.00022 -0.00030
Br1 0.00023 -0.00005 -0.00110
Br2 0.00015 -0.00033 -0.00068
Br3 -0.00054 0.00059 -0.00242
Br4 0.00249 0.00215 0.00249
Br5 -0.00139 0.00117 0.00069
Br6 -0.00123 0.00004 0.00124
Br7 -0.00256 -0.00427 0.00006
Br8 0.00014 -0.00019 -0.00087
Br9 0.00106 0.00123 0.00226
Br10 0.00072 -0.00026 -0.00053
Br11 -0.00163 -0.00217 0.00047
Br12 -0.00058 0.00293 -0.00099
Br13 -0.00155 0.00112 0.00010
Br14 -0.00005 0.00057 -0.00011
Br15 0.00050 -0.00007 0.00144
Br16 -0.03099 -0.01689 0.03199
Br17 -0.00025 0.00377 0.00141
Br18 0.00200 -0.00061 -0.00330
Br19 -0.00033 0.00065 -0.00062
Br20 0.00232 0.00342 0.00003
Br21 -0.00020 -0.00044 -0.00019
Br22 0.00148 -0.00307 0.00018
Br23 0.00176 -0.00281 -0.00495
Br24 0.00014 0.00074 -0.00039
Br25 -0.00092 0.00065 -0.00070
Br26 0.00138 -0.00048 -0.00175
Br27 -0.00157 -0.00032 -0.00192
Br28 0.00114 -0.00005 0.00149
Br29 -0.00138 -0.00118 0.00293
Br30 0.00127 -0.00012 -0.00204
Br31 -0.00079 0.00062 -0.00040
Br32 0.00243 0.00280 -0.00011
Br33 -0.00171 0.00078 0.00184
Br34 -0.00031 -0.00004 -0.00009
Br35 -0.00248 -0.00286 -0.00053
Br36 0.00068 0.00001 0.00117
Sn1 0.00064 -0.00104 0.00240
Sn2 -0.00099 -0.00068 0.00141
Pb1 0.00068 0.00067 -0.00039

Br16 moved by -0.00631 -0.01361 0.00001
Ti1 -0.02707 -0.01199 0.03187
Ti2 0.00082 -0.00247 -0.00093
Ti3 0.00003 0.00149 0.00154
Ti4 -0.00078 -0.00063 -0.00094
Ti5 0.00148 0.00356 -0.00119
Ti6 -0.00063 -0.00165 -0.00083
Br1 0.00103 -0.00061 -0.00032
Br2 0.00005 -0.00031 -0.00046
Br3 -0.00219 -0.00069 -0.00147
Br4 0.00217 -0.00172 0.00184
Br5 -0.00145 0.00125 0.00071
Br6 0.00530 0.00029 0.00309
Br7 -0.00231 -0.00405 0.00014
Br8 -0.00011 -0.00027 -0.00094
Br9 -0.00323 -0.00108 0.00179
Br10 0.00064 -0.00018 -0.00050
Br11 -0.00156 -0.00206 0.00045
Br12 -0.00010 -0.00276 -0.00025
Br13 -0.00138 0.00098 0.00018
Br14 -0.00006 0.00044 -0.00026
Br15 0.00053 -0.00010 0.00141
Br16 0.03267 0.01706 -0.03517
Br17 -0.00276 0.00126 -0.00069
Br18 0.00193 -0.00044 -0.00303
Br19 0.00090 -0.00018 0.00014
Br20 0.00219 0.00319 0.00007
Br21 -0.00029 -0.00046 -0.00013
Br22 0.00126 -0.00261 0.00020
Br23 -0.00532 -0.00263 0.00498
Br24 -0.00019 0.00070 -0.00060
Br25 -0.00077 0.00046 -0.00059
Br26 0.00111 -0.00052 -0.00123
Br27 -0.00109 -0.00029 -0.00137
Br28 0.00130 -0.00004 0.00175
Br29 -0.00199 0.00599 -0.00331
Br30 0.00127 0.00002 -0.00188
Br31 -0.00071 0.00080 -0.00044
Br32 0.00206 0.00244 -0.00012
Br33 -0.00208 0.00047 0.00264
Br34 -0.00036 -0.00013 -0.00016
Br35 -0.00233 -0.00260 -0.00049
Br36 0.00141 0.00006 0.00201
Sn1 0.00011 -0.00039 0.00116
Sn2 -0.00053 -0.00079 0.00175
Pb1 0.00102 0.00120 -0.00045

Br16 moved by 0.00630 0.00012 0.01361
Ti1 -0.04249 0.00081 0.08359
Ti2 0.00087 -0.00222 -0.00173
Ti3 0.00000 0.00109 0.00089
Ti4 0.00086 0.00000 0.00086
Ti5 0.00140 0.00365 -0.00154
Ti6 0.00017 -0.00168 -0.00090
Br1 0.00155 -0.00106 0.00017
Br2 -0.00001 -0.00037 -0.00039
Br3 -0.00234 -0.00036 -0.00246
Br4 0.00255 0.00054 0.00226
Br5 -0.00155 0.00138 0.00073
Br6 0.00101 0.00035 0.00963
Br7 -0.00233 -0.00406 0.00011
Br8 -0.00021 -0.00025 -0.00088
Br9 0.00026 0.00073 0.00275
Br10 0.00070 -0.00025 -0.00048
Br11 -0.00134 -0.00172 0.00042
Br12 -0.00027 -0.00039 -0.00073
Br13 -0.00134 0.00093 0.00016
Br14 -0.00024 0.00037 -0.00029
Br15 0.00049 -0.00025 0.00141
Br16 0.04342 -0.00176 -0.09374
Br17 -0.00022 0.00485 0.00161
Br18 0.00175 -0.00050 -0.00283
Br19 0.00219 -0.00192 0.00139
Br20 0.00207 0.00307 0.00011
Br21 -0.00034 -0.00046 -0.00008
Br22 0.00090 -0.00248 0.00019
Br23 -0.00433 -0.00830 -0.00229
Br24 -0.00018 0.00068 -0.00061
Br25 -0.00077 0.00030 -0.00061
Br26 0.00101 -0.00051 -0.00107
Br27 -0.00087 -0.00033 -0.00099
Br28 0.00148 -0.00004 0.00205
Br29 -0.00419 0.00819 -0.00256
Br30 0.00101 -0.00006 -0.00159
Br31 -0.00061 0.00079 -0.00049
Br32 0.00190 0.00230 -0.00021
Br33 -0.00248 0.00055 0.00314
Br34 -0.00036 -0.00011 -0.00020
Br35 -0.00223 -0.00239 -0.00046
Br36 0.00158 0.00005 0.00286
Sn1 0.00050 0.00064 0.00132
Sn2 -0.00015 -0.00106 0.00197
Pb1 0.00120 0.00124 -0.00051

Br16 moved by -0.00630 -0.00012 -0.01361
Ti1 0.04617 -0.00139 -0.08622
Ti2 0.00041 -0.00293 0.00145
Ti3 0.00025 0.00230 0.00265
Ti4 -0.00271 -0.00078 -0.00111
Ti5 0.00228 0.00361 0.00061
Ti6 -0.00068 0.00018 -0.00025
Br1 -0.00032 0.00042 -0.00162
Br2 0.00021 -0.00027 -0.00076
Br3 -0.00037 0.00029 -0.00148
Br4 0.00210 -0.00021 0.00205
Br5 -0.00129 0.00103 0.00067
Br6 0.00313 -0.00004 -0.00557
Br7 -0.00255 -0.00426 0.00009
Br8 0.00023 -0.00021 -0.00094
Br9 -0.00236 -0.00057 0.00127
Br10 0.00065 -0.00019 -0.00056
Br11 -0.00183 -0.00250 0.00049
Br12 -0.00043 0.00069 -0.00053
Br13 -0.00160 0.00117 0.00012
Br14 0.00013 0.00063 -0.00008
Br15 0.00055 0.00007 0.00144
Br16 -0.04419 0.00155 0.09231
Br17 -0.00278 0.00023 -0.00089
Br18 0.00218 -0.00055 -0.00350
Br19 -0.00155 0.00231 -0.00182
Br20 0.00244 0.00354 -0.00001
Br21 -0.00015 -0.00045 -0.00024
Br22 0.00185 -0.00321 0.00019
Br23 0.00062 0.00286 0.00251
Br24 0.00014 0.00077 -0.00038
Br25 -0.00092 0.00082 -0.00068
Br26 0.00148 -0.00048 -0.00191
Br27 -0.00178 -0.00027 -0.00230
Br28 0.00097 -0.00006 0.00119
Br29 0.00079 -0.00342 0.00221
Br30 0.00152 -0.00003 -0.00233
Br31 -0.00089 0.00062 -0.00035
Br32 0.00260 0.00296 -0.00002
Br33 -0.00131 0.00070 0.00134
Br34 -0.00030 -0.00006 -0.00004
Br35 -0.00258 -0.00307 -0.00056
Br36 0.00051 0.00003 0.00037
Sn1 0.00027 -0.00205 0.00227
Sn2 -0.00139 -0.00037 0.00120
Pb1 0.00050 0.00063 -0.00033

Br17 moved by 0.01500 0.00000 0.00000
Ti1 0.00159 0.00066 0.00027
Ti2 -0.00082 -0.00226 0.00020
Ti3 0.00023 0.00247 0.00237
Ti4 -0.00107 0.00102 -0.00049
Ti5 0.00251 0.00438 -0.00130
Ti6 0.06914 -0.08023 -0.00135
Br1 0.00093 -0.00038 -0.00068
Br2 -0.00022 -0.00067 -0.00054
Br3 -0.00122 -0.00008 -0.00175
Br4 0.00705 -0.00180 0.00677
Br5 -0.00124 0.00085 0.00062
Br6 0.00179 0.00016 0.00184
Br7 -0.00278 -0.00448 0.00052
Br8 0.00005 -0.00023 -0.00077
Br9 -0.00105 0.00005 0.00206
Br10 0.00318 0.00014 0.00098
Br11 -0.01019 -0.00451 0.00080
Br12 -0.00064 -0.00016 -0.00060
Br13 -0.00134 0.00081 0.00019
Br14 0.00135 0.00030 -0.00211
Br15 0.00072 -0.00020 0.00150
Br16 0.00159 0.00082 -0.00047
Br17 -0.07854 0.08523 0.00005
Br18 0.00211 -0.00056 -0.00336
Br19 -0.00070 -0.00036 -0.00026
Br20 0.00363 0.00331 0.00082
Br21 -0.00022 -0.00030 -0.00016
Br22 0.00224 -0.00385 0.00001
Br23 -0.00223 -0.00314 -0.00036
Br24 -0.00020 0.00072 -0.00076
Br25 -0.00075 -0.00022 -0.00060
Br26 0.00104 -0.00053 -0.00123
Br27 -0.00095 -0.00025 -0.00122
Br28 0.00103 -0.00013 0.00132
Br29 -0.00152 0.00208 -0.00024
Br30 0.00585 -0.00191 -0.00680
Br31 -0.00004 0.00124 -0.00064
Br32 0.00180 0.00206 -0.00012
Br33 -0.00153 0.00062 0.00155
Br34 -0.00020 -0.00017 -0.00015
Br35 -0.00262 -0.00309 -0.00052
Br36 0.00185 0.00084 0.00077
Sn1 0.00154 0.00117 0.00171
Sn2 -0.00162 -0.00041 0.00279
Pb1 0.00050 0.00102 -0.00070

Br17 moved by -0.01500 0.00000 0.00000
Ti1 0.00012 -0.00121 -0.00155
Ti2 0.00208 -0.00288 -0.00046
Ti3 0.00002 0.00092 0.00118
Ti4 -0.00078 -0.00178 0.00016
Ti5 0.00121 0.00288 0.00042
Ti6 -0.07087 0.08199 0.00021
Br1 0.00034 -0.00028 -0.00075
Br2 0.00042 0.00003 -0.00060
Br3 -0.00147 0.00000 -0.00215
Br4 -0.00244 0.00222 -0.00247
Br5 -0.00160 0.00157 0.00078
Br6 0.00226 0.00016 0.00246
Br7 -0.00210 -0.00385 -0.00033
Br8 -0.00002 -0.00023 -0.00104
Br9 -0.00103 0.00014 0.00201
Br10 -0.00174 -0.00055 -0.00195
Br11 0.00711 0.00027 0.00012
Br12 -0.00005 0.00046 -0.00064
Br13 -0.00161 0.00130 0.00009
Br14 -0.00143 0.00072 0.00169
Br15 0.00032 0.00002 0.00135
Br16 -0.00030 -0.00107 -0.00240
Br17 0.07653 -0.08359 0.00058
Br18 0.00183 -0.00049 -0.00297
Br19 0.00126 0.00084 -0.00022
Br20 0.00093 0.00328 -0.00068
Br21 -0.00027 -0.00061 -0.00016
Br22 0.00054 -0.00187 0.00035
Br23 -0.00146 -0.00232 0.00055
Br24 0.00015 0.00073 -0.00025
Br25 -0.00094 0.00134 -0.00069
Br26 0.00146 -0.00046 -0.00176
Br27 -0.00170 -0.00035 -0.00207
Br28 0.00142 0.00003 0.00192
Br29 -0.00186 0.00271 -0.00015
Br30 -0.00336 0.00188 0.00291
Br31 -0.00144 0.00019 -0.00021
Br32 0.00268 0.00319 -0.00010
Br33 -0.00225 0.00063 0.00291
Br34 -0.00047 0.00001 -0.00010
Br35 -0.00219 -0.00237 -0.00050
Br36 0.00020 -0.00078 0.00240
Sn1 -0.00077 -0.00261 0.00187
Sn2 0.00009 -0.00103 0.00040
Pb1 0.00120 0.00085 -0.00015

Br17 moved by 0.00631 0.01361 -0.00001
Ti1 0.00125 -0.00061 -0.00152
Ti2 0.00244 -0.00162 0.00027
Ti3 0.00003 0.00084 0.00122
Ti4 -0.00067 -0.00197 0.00023
Ti5 0.00223 0.00339 0.00049
Ti6 -0.04554 0.08409 -0.00033
Br1 0.00044 -0.00044 -0.00083
Br2 0.00024 -0.00017 -0.00057
Br3 -0.00154 0.00001 -0.00220
Br4 -0.00010 -0.00230 -0.00337
Br5 -0.00163 0.00154 0.00072
Br6 0.00226 0.00013 0.00252
Br7 -0.00228 -0.00416 -0.00020
Br8 -0.00002 -0.00023 -0.00107
Br9 -0.00103 0.00014 0.00201
Br10 0.00206 0.00057 0.00019
Br11 -0.00276 0.00550 0.00059
Br12 -0.00021 0.00028 -0.00064
Br13 -0.00169 0.00135 0.00015
Br14 0.00093 0.00142 -0.00099
Br15 0.00031 -0.00005 0.00141
Br16 0.00191 0.00111 0.00082
Br17 0.04348 -0.09077 -0.00024
Br18 0.00184 -0.00050 -0.00299
Br19 0.00092 0.00154 -0.00024
Br20 0.00126 0.00283 -0.00029
Br21 -0.00028 -0.00053 -0.00018
Br22 0.00075 -0.00192 0.00013
Br23 -0.00162 -0.00262 0.00044
Br24 0.00010 0.00065 -0.00041
Br25 -0.00091 0.00111 -0.00067
Br26 0.00147 -0.00049 -0.00184
Br27 -0.00168 -0.00039 -0.00198
Br28 0.00138 0.00000 0.00193
Br29 -0.00193 0.00276 -0.00021
Br30 -0.00115 -0.00243 0.00380
Br31 -0.00090 0.00059 -0.00046
Br32 0.00269 0.00327 -0.00015
Br33 -0.00238 0.00063 0.00259
Br34 -0.00043 0.00001 -0.00013
Br35 -0.00217 -0.00233 -0.00050
Br36 0.00209 0.00111 -0.00043
Sn1 -0.00025 -0.00182 0.00183
Sn2 -0.00012 -0.00035 0.00123
Pb1 0.00120 0.00083 -0.00012

Br17 moved by -0.00631 -0.01361 0.00001
Ti1 0.00040 0.00004 0.00032
Ti2 -0.00115 -0.00360 -0.00053
Ti3 0.00021 0.00256 0.00233
Ti4 -0.00117 0.00121 -0.00056
Ti5 0.00143 0.00385 -0.00143
Ti6 0.04303 -0.08420 -0.00081
Br1 0.00081 -0.00021 -0.00059
Br2 -0.00004 -0.00048 -0.00057
Br3 -0.00115 -0.00009 -0.00171
Br4 0.00480 0.00260 0.00767
Br5 -0.00121 0.00087 0.00068
Br6 0.00178 0.00019 0.00177
Br7 -0.00259 -0.00415 0.00040
Br8 0.00004 -0.00022 -0.00074
Br9 -0.00106 0.00005 0.00207
Br10 -0.00070 -0.00096 -0.00121
Br11 -0.00052 -0.00950 0.00033
Br12 -0.00048 0.00002 -0.00060
Br13 -0.00125 0.00075 0.00013
Br14 -0.00101 -0.00038 0.00061
Br15 0.00073 -0.00012 0.00144
Br16 -0.00063 -0.00138 -0.00379
Br17 -0.04448 0.09436 0.00091
Br18 0.00209 -0.00055 -0.00334
Br19 -0.00037 -0.00114 -0.00024
Br20 0.00327 0.00381 0.00040
Br21 -0.00022 -0.00038 -0.00014
Br22 0.00200 -0.00377 0.00025
Br23 -0.00206 -0.00282 -0.00026
Br24 -0.00015 0.00079 -0.00058
Br25 -0.00077 -0.00001 -0.00062
Br26 0.00102 -0.00050 -0.00114
Br27 -0.00098 -0.00021 -0.00132
Br28 0.00107 -0.00010 0.00131
Br29 -0.00143 0.00203 -0.00018
Br30 0.00372 0.00230 -0.00769
Br31 -0.00060 0.00082 -0.00037
Br32 0.00180 0.00198 -0.00008
Br33 -0.00141 0.00062 0.00188
Br34 -0.00023 -0.00018 -0.00012
Br35 -0.00264 -0.00314 -0.00052
Br36 -0.00006 -0.00107 0.00368
Sn1 0.00101 0.00040 0.00174
Sn2 -0.00137 -0.00112 0.00190
Pb1 0.00049 0.00104 -0.00072

Br17 moved by 0.00630 0.00012 0.01361
Ti1 0.00123 -0.00002 0.00026
Ti2 0.00051 -0.00175 0.00011
Ti3 0.00020 0.00194 0.00196
Ti4 -0.00112 0.00042 -0.00028
Ti5 0.00204 0.00413 -0.00035
Ti6 0.02798 -0.03330 0.01148
Br1 0.00064 -0.00026 -0.00067
Br2 0.00001 -0.00047 -0.00058
Br3 -0.00127 -0.00005 -0.00183
Br4 0.00592 -0.00471 0.00217
Br5 -0.00138 0.00106 0.00062
Br6 0.00198 0.00016 0.00209
Br7 -0.00297 -0.00477 0.00236
Br8 0.00000 -0.00022 -0.00088
Br9 -0.00100 0.00008 0.00200
Br10 0.00298 0.00005 0.00072
Br11 -0.00490 -0.00310 0.00035
Br12 -0.00049 0.00004 -0.00064
Br13 -0.00133 0.00090 0.00011
Br14 -0.00047 0.00010 0.00012
Br15 0.00064 -0.00006 0.00146
Br16 0.00190 0.00093 -0.00019
Br17 -0.03383 0.03647 -0.01703
Br18 0.00200 -0.00054 -0.00320
Br19 -0.00012 -0.00001 -0.00031
Br20 0.00311 0.00281 0.00075
Br21 -0.00022 -0.00042 -0.00012
Br22 0.00156 -0.00325 0.00035
Br23 -0.00170 -0.00242 0.00181
Br24 -0.00006 0.00074 -0.00058
Br25 -0.00081 0.00024 -0.00059
Br26 0.00109 -0.00052 -0.00131
Br27 -0.00113 -0.00030 -0.00146
Br28 0.00116 -0.00007 0.00151
Br29 -0.00169 0.00233 -0.00026
Br30 0.00147 0.00310 -0.00558
Br31 -0.00059 0.00081 -0.00040
Br32 0.00201 0.00235 -0.00013
Br33 -0.00177 0.00061 0.00199
Br34 -0.00028 -0.00012 -0.00011
Br35 -0.00248 -0.00286 -0.00052
Br36 0.00066 -0.00018 0.00200
Sn1 0.00084 0.00007 0.00184
Sn2 -0.00102 -0.00089 0.00164
Pb1 0.00068 0.00099 -0.00069

Br17 moved by -0.00630 -0.00012 -0.01361
Ti1 0.00043 -0.00056 -0.00154
Ti2 0.00077 -0.00338 -0.00037
Ti3 0.00005 0.00146 0.00160
Ti4 -0.00072 -0.00117 -0.00005
Ti5 0.00166 0.00314 -0.00057
Ti6 -0.02809 0.03150 -0.01223
Br1 0.00061 -0.00040 -0.00076
Br2 0.00019 -0.00017 -0.00056
Br3 -0.00141 -0.00002 -0.00207
Br4 -0.00138 0.00519 0.00215
Br5 -0.00145 0.00135 0.00078
Br6 0.00207 0.00015 0.00221
Br7 -0.00193 -0.00357 -0.00205
Br8 0.00002 -0.00024 -0.00093
Br9 -0.00108 0.00011 0.00208
Br10 -0.00154 -0.00046 -0.00171
Br11 0.00170 -0.00117 0.00055
Br12 -0.00021 0.00025 -0.00060
Br13 -0.00161 0.00120 0.00017
Br14 0.00035 0.00090 -0.00048
Br15 0.00040 -0.00012 0.00139
Br16 -0.00062 -0.00119 -0.00273
Br17 0.03043 -0.03119 0.01730
Br18 0.00194 -0.00052 -0.00313
Br19 0.00067 0.00048 -0.00017
Br20 0.00144 0.00378 -0.00062
Br21 -0.00027 -0.00049 -0.00021
Br22 0.00119 -0.00245 0.00003
Br23 -0.00198 -0.00303 -0.00172
Br24 0.00001 0.00070 -0.00042
Br25 -0.00088 0.00088 -0.00070
Br26 0.00140 -0.00047 -0.00167
Br27 -0.00152 -0.00031 -0.00183
Br28 0.00128 -0.00003 0.00173
Br29 -0.00168 0.00247 -0.00013
Br30 0.00106 -0.00320 0.00164
Br31 -0.00091 0.00061 -0.00044
Br32 0.00248 0.00290 -0.00010
Br33 -0.00201 0.00064 0.00247
Br34 -0.00038 -0.00004 -0.00013
Br35 -0.00233 -0.00260 -0.00051
Br36 0.00141 0.00026 0.00118
Sn1 -0.00007 -0.00149 0.00174
Sn2 -0.00050 -0.00058 0.00152
Pb1 0.00101 0.00088 -0.00015

Br18 moved by 0.01500 0.00000 0.00000
Ti1 0.00157 0.00068 0.00034
Ti2 0.00036 -0.00288 -0.00005
Ti3 0.07117 -0.00028 -0.08146
Ti4 -0.00109 -0.00072 0.00128
Ti5 0.00091 0.00466 -0.00052
Ti6 -0.00013 -0.00011 0.00017
Br1 0.00050 -0.00016 -0.00078
Br2 0.00019 -0.00032 -0.00134
Br3 -0.00178 -0.00005 -0.00254
Br4 0.00213 0.00016 0.00181
Br5 0.00302 -0.00354 -0.00102
Br6 0.00161 -0.00038 0.00171
Br7 -0.00271 -0.00443 0.00013
Br8 0.00024 -0.00017 -0.00074
Br9 -0.00017 -0.00009 0.00101
Br10 0.00068 -0.00020 -0.00047
Br11 -0.00179 -0.00243 0.00038
Br12 -0.00131 0.00013 -0.00119
Br13 0.00030 -0.00075 0.00074
Br14 -0.00001 0.00056 -0.00036
Br15 0.00207 0.00073 0.00080
Br16 0.00084 -0.00016 -0.00177
Br17 -0.00139 0.00230 0.00031
Br18 -0.07623 -0.00001 0.08291
Br19 -0.00004 0.00024 -0.00056
Br20 0.00240 0.00353 0.00001
Br21 0.00248 0.00146 0.00152
Br22 0.00137 -0.00282 0.00014
Br23 -0.00208 -0.00305 0.00009
Br24 -0.00024 0.00130 -0.00069
Br25 -0.00116 0.00057 -0.00097
Br26 0.00154 -0.00036 -0.00173
Br27 -0.00129 -0.00023 -0.00158
Br28 -0.00726 0.00026 -0.00109
Br29 -0.00077 0.00331 0.00072
Br30 0.00144 -0.00014 -0.00229
Br31 0.00021 -0.00013 0.00050
Br32 0.00238 0.00284 -0.00015
Br33 -0.00179 0.00063 0.00207
Br34 -0.00019 -0.00039 -0.00024
Br35 0.00249 0.00198 -0.00259
Br36 0.00147 0.00007 0.00206
Sn1 0.00152 -0.00073 0.00364
Sn2 -0.00015 -0.00170 0.00229
Pb1 -0.00133 0.00081 -0.00050

Br18 moved by -0.01500 0.00000 0.00000
Ti1 0.00007 -0.00119 -0.00157
Ti2 0.00091 -0.00226 -0.00021
Ti3 -0.06972 0.00361 0.08177
Ti4 -0.00073 -0.00005 -0.00161
Ti5 0.00280 0.00258 -0.00040
Ti6 -0.00040 -0.00136 -0.00132
Br1 0.00075 -0.00049 -0.00064
Br2 0.00001 -0.00033 0.00020
Br3 -0.00090 -0.00002 -0.00137
Br4 0.00253 0.00018 0.00252
Br5 -0.00581 0.00593 0.00236
Br6 0.00244 0.00068 0.00259
Br7 -0.00215 -0.00389 0.00007
Br8 -0.00022 -0.00029 -0.00107
Br9 -0.00195 0.00029 0.00310
Br10 0.00067 -0.00024 -0.00057
Br11 -0.00139 -0.00180 0.00054
Br12 0.00062 0.00017 -0.00007
Br13 -0.00329 0.00291 -0.00049
Br14 -0.00010 0.00045 -0.00001
Br15 -0.00108 -0.00094 0.00208
Br16 0.00050 -0.00007 -0.00113
Br17 -0.00167 0.00270 0.00037
Br18 0.07909 -0.00095 -0.08584
Br19 0.00060 0.00023 0.00008
Br20 0.00211 0.00307 0.00009
Br21 -0.00304 -0.00243 -0.00190
Br22 0.00138 -0.00286 0.00024
Br23 -0.00160 -0.00241 0.00009
Br24 0.00020 0.00017 -0.00031
Br25 -0.00053 0.00055 -0.00032
Br26 0.00095 -0.00063 -0.00125
Br27 -0.00137 -0.00038 -0.00171
Br28 0.00960 -0.00036 0.00434
Br29 -0.00256 0.00147 -0.00110
Br30 0.00110 0.00004 -0.00162
Br31 -0.00168 0.00154 -0.00132
Br32 0.00210 0.00241 -0.00007
Br33 -0.00200 0.00062 0.00239
Br34 -0.00048 0.00022 -0.00001
Br35 -0.00725 -0.00742 0.00149
Br36 0.00061 0.00001 0.00111
Sn1 -0.00077 -0.00071 -0.00006
Sn2 -0.00140 0.00019 0.00088
Pb1 0.00306 0.00106 -0.00035

Br18 moved by 0.00631 0.01361 -0.00001
Ti1 0.00121 0.00071 -0.00035
Ti2 0.00050 -0.00285 -0.00009
Ti3 0.02770 0.01273 -0.03058
Ti4 -0.00112 -0.00050 0.00063
Ti5 0.00161 0.00374 -0.00065
Ti6 -0.00017 -0.00054 -0.00036
Br1 0.00056 -0.00024 -0.00076
Br2 0.00014 -0.00028 -0.00087
Br3 -0.00157 -0.00005 -0.00222
Br4 0.00226 0.00016 0.00204
Br5 -0.00117 -0.00233 0.00380
Br6 0.00220 0.00230 0.00249
Br7 -0.00246 -0.00421 0.00012
Br8 0.00014 -0.00027 -0.00088
Br9 -0.00086 0.00025 0.00164
Br10 0.00065 -0.00015 -0.00050
Br11 -0.00166 -0.00224 0.00044
Br12 -0.00073 0.00008 -0.00084
Br13 -0.00165 0.00110 -0.00008
Br14 0.00000 0.00050 -0.00028
Br15 0.00157 0.00063 0.00053
Br16 0.00066 -0.00018 -0.00152
Br17 -0.00150 0.00245 0.00033
Br18 -0.03013 -0.01716 0.03020
Br19 0.00013 0.00021 -0.00035
Br20 0.00237 0.00342 0.00010
Br21 0.00228 0.00107 0.00124
Br22 0.00142 -0.00289 0.00018
Br23 -0.00189 -0.00280 0.00010
Br24 -0.00024 0.00323 -0.00082
Br25 -0.00093 0.00055 -0.00080
Br26 0.00124 -0.00045 -0.00145
Br27 -0.00133 -0.00031 -0.00160
Br28 -0.00186 0.00002 0.00045
Br29 -0.00047 0.00358 0.00080
Br30 0.00130 -0.00013 -0.00209
Br31 -0.00133 0.00110 -0.00078
Br32 0.00232 0.00275 -0.00013
Br33 -0.00184 0.00063 0.00216
Br34 -0.00030 -0.00016 -0.00022
Br35 0.00134 -0.00275 -0.00554
Br36 0.00120 0.00007 0.00174
Sn1 0.00083 -0.00065 0.00250
Sn2 -0.00052 -0.00107 0.00215
Pb1 0.00012 0.00095 0.00010

Br18 moved by -0.00631 -0.01361 0.00001
Ti1 0.00048 -0.00121 -0.00085
Ti2 0.00078 -0.00229 -0.00017
Ti3 -0.02789 -0.00974 0.03447
Ti4 -0.00070 -0.00027 -0.00097
Ti5 0.00208 0.00352 -0.00027
Ti6 -0.00036 -0.00094 -0.00080
Br1 0.00070 -0.00042 -0.00067
Br2 0.00006 -0.00036 -0.00027
Br3 -0.00112 -0.00002 -0.00168
Br4 0.00240 0.00018 0.00229
Br5 -0.00166 0.00477 -0.00239
Br6 0.00184 -0.00189 0.00180
Br7 -0.00242 -0.00411 0.00009
Br8 -0.00012 -0.00019 -0.00093
Br9 -0.00124 -0.00006 0.00245
Br10 0.00071 -0.00029 -0.00054
Br11 -0.00152 -0.00199 0.00048
Br12 0.00005 0.00022 -0.00040
Br13 -0.00128 0.00100 0.00036
Br14 -0.00011 0.00051 -0.00008
Br15 -0.00057 -0.00083 0.00235
Br16 0.00068 -0.00005 -0.00138
Br17 -0.00156 0.00254 0.00035
Br18 0.03440 0.01650 -0.03680
Br19 0.00044 0.00027 -0.00012
Br20 0.00213 0.00319 0.00001
Br21 -0.00286 -0.00202 -0.00163
Br22 0.00133 -0.00279 0.00020
Br23 -0.00180 -0.00267 0.00008
Br24 0.00020 -0.00190 -0.00016
Br25 -0.00075 0.00057 -0.00049
Br26 0.00126 -0.00054 -0.00153
Br27 -0.00133 -0.00030 -0.00170
Br28 0.00432 -0.00011 0.00283
Br29 -0.00285 0.00124 -0.00115
Br30 0.00123 0.00003 -0.00182
Br31 -0.00016 0.00032 -0.00006
Br32 0.00217 0.00250 -0.00010
Br33 -0.00194 0.00062 0.00230
Br34 -0.00037 0.00000 -0.00003
Br35 -0.00602 -0.00270 0.00437
Br36 0.00088 0.00001 0.00144
Sn1 -0.00009 -0.00080 0.00106
Sn2 -0.00100 -0.00039 0.00100
Pb1 0.00159 0.00092 -0.00094

Br18 moved by 0.00630 0.00012 0.01361
Ti1 0.00125 -0.00116 -0.00091
Ti2 0.00096 -0.00231 -0.00025
Ti3 -0.04346 0.00277 0.08470
Ti4 -0.00066 -0.00003 -0.00173
Ti5 0.00243 0.00317 -0.00017
Ti6 -0.00039 -0.00131 -0.00143
Br1 0.00070 -0.00056 -0.00069
Br2 0.00003 -0.00033 0.00000
Br3 -0.00091 -0.00006 -0.00132
Br4 0.00257 0.00018 0.00258
Br5 -0.00384 0.00696 -0.00162
Br6 0.00223 0.00056 0.00222
Br7 -0.00236 -0.00408 0.00008
Br8 -0.00024 -0.00033 -0.00108
Br9 -0.00167 0.00004 0.00297
Br10 0.00067 -0.00020 -0.00054
Br11 -0.00142 -0.00180 0.00051
Br12 0.00029 0.00016 0.00072
Br13 -0.00073 0.00069 0.00102
Br14 -0.00017 0.00047 0.00000
Br15 -0.00060 -0.00062 0.00147
Br16 0.00043 -0.00013 -0.00110
Br17 -0.00165 0.00267 0.00037
Br18 0.04486 -0.00249 -0.09457
Br19 0.00042 0.00022 -0.00009
Br20 0.00209 0.00313 0.00004
Br21 0.00103 0.00026 0.00082
Br22 0.00138 -0.00285 0.00024
Br23 -0.00161 -0.00236 0.00006
Br24 0.00008 0.00023 -0.00057
Br25 -0.00072 0.00058 -0.00052
Br26 0.00113 -0.00058 -0.00151
Br27 -0.00136 -0.00040 -0.00171
Br28 0.00043 0.00030 0.00864
Br29 -0.00044 0.00459 0.00099
Br30 0.00107 -0.00002 -0.00163
Br31 0.00104 -0.00128 0.00110
Br32 0.00205 0.00239 -0.00006
Br33 -0.00201 0.00062 0.00241
Br34 -0.00067 0.00003 -0.00009
Br35 -0.00495 -0.00835 -0.00292
Br36 0.00081 0.00000 0.00133
Sn1 -0.00022 -0.00074 0.00067
Sn2 -0.00066 0.00054 0.00111
Pb1 0.00276 0.00146 0.00046

Br18 moved by -0.00630 -0.00012 -0.01361
Ti1 0.00045 0.00059 -0.00031
Ti2 0.00032 -0.00284 -0.00002
Ti3 0.04567 0.00059 -0.08247
Ti4 -0.00117 -0.00074 0.00139
Ti5 0.00124 0.00413 -0.00075
Ti6 -0.00014 -0.00016 0.00026
Br1 0.00055 -0.00010 -0.00074
Br2 0.00017 -0.00032 -0.00113
Br3 -0.00178 -0.00001 -0.00258
Br4 0.00210 0.00016 0.00175
Br5 0.00097 -0.00456 0.00305
Br6 0.00180 -0.00025 0.00206
Br7 -0.00252 -0.00425 0.00012
Br8 0.00027 -0.00012 -0.00073
Br9 -0.00043 0.00014 0.00112
Br10 0.00068 -0.00024 -0.00050
Br11 -0.00176 -0.00243 0.00041
Br12 -0.00097 0.00013 -0.00190
Br13 -0.00224 0.00142 -0.00076
Br14 0.00006 0.00054 -0.00036
Br15 0.00162 0.00044 0.00136
Br16 0.00090 -0.00010 -0.00179
Br17 -0.00142 0.00233 0.00031
Br18 -0.04298 0.00148 0.08960
Br19 0.00014 0.00025 -0.00039
Br20 0.00241 0.00347 0.00007
Br21 -0.00155 -0.00119 -0.00120
Br22 0.00136 -0.00283 0.00014
Br23 -0.00207 -0.00309 0.00012
Br24 -0.00013 0.00122 -0.00043
Br25 -0.00096 0.00054 -0.00077
Br26 0.00137 -0.00041 -0.00149
Br27 -0.00130 -0.00020 -0.00159
Br28 0.00211 -0.00040 -0.00562
Br29 -0.00287 0.00028 -0.00134
Br30 0.00146 -0.00008 -0.00228
Br31 -0.00247 0.00263 -0.00189
Br32 0.00243 0.00286 -0.00016
Br33 -0.00177 0.00063 0.00206
Br34 0.00001 -0.00020 -0.00016
Br35 0.00011 0.00291 0.00193
Br36 0.00128 0.00008 0.00186
Sn1 0.00096 -0.00070 0.00289
Sn2 -0.00085 -0.00198 0.00206
Pb1 -0.00109 0.00040 -0.00123

Br19 moved by 0.01500 0.00000 0.00000
Ti1 0.00176 -0.00091 -0.00011
Ti2 0.00074 -0.00315 -0.00007
Ti3 -0.00097 0.00189 0.00054
Ti4 -0.00187 -0.00157 -0.00057
Ti5 0.00293 0.00286 -0.00098
Ti6 0.00050 -0.00237 -0.00056
Br1 0.00056 -0.00020 -0.00071
Br2 0.00370 0.00398 -0.00354
Br3 -0.00111 -0.00001 -0.00138
Br4 0.00214 0.00022 0.00193
Br5 -0.00068 0.00068 0.00054
Br6 0.00190 0.00020 0.00205
Br7 -0.00240 -0.00407 0.00015
Br8 0.00012 -0.00010 -0.00085
Br9 -0.00073 0.00009 0.00164
Br10 0.00038 0.00004 -0.00051
Br11 -0.00127 -0.00147 0.00043
Br12 0.00322 0.00434 0.00265
Br13 -0.00180 0.00135 0.00038
Br14 -0.00018 0.00064 -0.00010
Br15 0.00071 -0.00026 0.00173
Br16 0.00166 -0.00124 0.00015
Br17 -0.00251 0.00366 0.00035
Br18 0.00165 -0.00055 -0.00286
Br19 -0.07096 -0.07393 -0.00042
Br20 0.00297 0.00398 0.00040
Br21 -0.00026 -0.00036 -0.00018
Br22 0.00246 -0.00231 -0.00051
Br23 -0.00183 -0.00266 0.00004
Br24 0.00001 0.00076 -0.00045
Br25 -0.00214 -0.00047 -0.00071
Br26 0.00110 -0.00048 -0.00135
Br27 -0.00132 -0.00030 -0.00163
Br28 0.00319 -0.00080 0.00375
Br29 -0.00193 0.00262 -0.00037
Br30 0.00109 0.00000 -0.00173
Br31 -0.00078 0.00087 -0.00031
Br32 0.00494 0.00255 -0.00165
Br33 -0.00188 0.00065 0.00218
Br34 -0.00035 -0.00008 -0.00028
Br35 -0.00215 -0.00245 -0.00060
Br36 0.00207 -0.00118 -0.00011
Sn1 0.05714 0.06992 0.00286
Sn2 -0.00057 -0.00121 0.00128
Pb1 0.00073 0.00086 -0.00048

Br19 moved by -0.01500 0.00000 0.00000
Ti1 -0.00008 0.00037 -0.00115
Ti2 0.00053 -0.00201 -0.00019
Ti3 0.00121 0.00149 0.00301
Ti4 0.00005 0.00079 0.00024
Ti5 0.00077 0.00441 0.00009
Ti6 -0.00102 0.00090 -0.00060
Br1 0.00070 -0.00045 -0.00072
Br2 -0.00359 -0.00470 0.00249
Br3 -0.00157 -0.00006 -0.00252
Br4 0.00252 0.00012 0.00240
Br5 -0.00216 0.00173 0.00086
Br6 0.00214 0.00012 0.00225
Br7 -0.00248 -0.00426 0.00005
Br8 -0.00010 -0.00035 -0.00096
Br9 -0.00136 0.00010 0.00244
Br10 0.00097 -0.00048 -0.00052
Br11 -0.00191 -0.00276 0.00049
Br12 -0.00398 -0.00413 -0.00399
Br13 -0.00114 0.00075 -0.00012
Br14 0.00007 0.00037 -0.00026
Br15 0.00032 0.00009 0.00112
Br16 -0.00037 0.00105 -0.00306
Br17 -0.00055 0.00133 0.00033
Br18 0.00228 -0.00050 -0.00346
Br19 0.07251 0.07745 0.00000
Br20 0.00157 0.00266 -0.00028
Br21 -0.00023 -0.00055 -0.00014
Br22 0.00033 -0.00335 0.00086
Br23 -0.00186 -0.00280 0.00014
Br24 -0.00005 0.00069 -0.00054
Br25 0.00047 0.00161 -0.00059
Br26 0.00140 -0.00051 -0.00164
Br27 -0.00133 -0.00030 -0.00166
Br28 -0.00070 0.00067 -0.00047
Br29 -0.00144 0.00216 0.00000
Br30 0.00144 -0.00009 -0.00218
Br31 -0.00071 0.00055 -0.00053
Br32 -0.00038 0.00267 0.00137
Br33 -0.00190 0.00060 0.00228
Br34 -0.00032 -0.00008 0.00003
Br35 -0.00266 -0.00301 -0.00042
Br36 -0.00003 0.00130 0.00331
Sn1 -0.05736 -0.07431 0.00069
Sn2 -0.00095 -0.00026 0.00188
Pb1 0.00096 0.00101 -0.00035

Br19 moved by 0.00631 0.01361 -0.00001
Ti1 0.00087 -0.00102 0.00092
Ti2 0.00015 -0.00454 0.00073
Ti3 -0.00105 0.00233 0.00090
Ti4 -0.00293 0.00059 0.00011
Ti5 0.00200 0.00266 -0.00194
Ti6 0.00077 -0.00250 -0.00054
Br1 0.00051 0.00007 -0.00064
Br2 0.00457 0.00259 -0.00324
Br3 -0.00090 0.00001 -0.00139
Br4 0.00200 0.00021 0.00184
Br5 -0.00061 0.00064 0.00051
Br6 0.00172 0.00019 0.00169
Br7 -0.00212 -0.00366 0.00011
Br8 0.00021 -0.00005 -0.00086
Br9 -0.00061 -0.00004 0.00157
Br10 0.00007 0.00051 -0.00053
Br11 -0.00131 -0.00150 0.00042
Br12 0.00408 0.00306 0.00244
Br13 -0.00187 0.00123 0.00061
Br14 -0.00019 0.00074 0.00014
Br15 0.00077 -0.00024 0.00171
Br16 0.00030 0.00018 -0.00252
Br17 -0.00249 0.00462 0.00033
Br18 0.00184 -0.00057 -0.00306
Br19 -0.09536 -0.14389 -0.00139
Br20 0.00364 0.00494 0.00032
Br21 0.00003 -0.00040 -0.00005
Br22 0.00364 -0.00273 -0.00096
Br23 -0.00156 -0.00231 0.00006
Br24 0.00004 0.00084 -0.00035
Br25 -0.00071 0.00889 -0.00079
Br26 0.00092 -0.00052 -0.00100
Br27 -0.00138 -0.00025 -0.00172
Br28 0.00144 0.00035 0.00221
Br29 -0.00194 0.00246 -0.00054
Br30 0.00095 0.00001 -0.00166
Br31 -0.00070 0.00105 -0.00020
Br32 0.00210 0.00281 -0.00021
Br33 -0.00147 0.00093 0.00163
Br34 -0.00026 -0.00016 -0.00028
Br35 -0.00226 -0.00272 -0.00063
Br36 0.00062 0.00032 0.00265
Sn1 0.08677 0.12590 0.00325
Sn2 -0.00057 -0.00192 0.00069
Pb1 0.00027 0.00091 -0.00033

Br19 moved by -0.00631 -0.01361 0.00001
Ti1 0.00081 0.00049 -0.00215
Ti2 0.00111 -0.00061 -0.00100
Ti3 0.00131 0.00106 0.00268
Ti4 0.00111 -0.00130 -0.00042
Ti5 0.00170 0.00462 0.00102
Ti6 -0.00129 0.00102 -0.00062
Br1 0.00074 -0.00073 -0.00079
Br2 -0.00452 -0.00330 0.00222
Br3 -0.00179 -0.00008 -0.00251
Br4 0.00266 0.00013 0.00248
Br5 -0.00223 0.00178 0.00089
Br6 0.00233 0.00013 0.00261
Br7 -0.00276 -0.00467 0.00010
Br8 -0.00019 -0.00041 -0.00095
Br9 -0.00148 0.00022 0.00250
Br10 0.00128 -0.00095 -0.00050
Br11 -0.00187 -0.00273 0.00050
Br12 -0.00492 -0.00283 -0.00380
Br13 -0.00106 0.00085 -0.00035
Br14 0.00008 0.00027 -0.00051
Br15 0.00026 0.00007 0.00115
Br16 0.00103 -0.00042 -0.00035
Br17 -0.00058 0.00046 0.00035
Br18 0.00210 -0.00048 -0.00327
Br19 0.10244 0.15316 0.00105
Br20 0.00091 0.00171 -0.00019
Br21 -0.00052 -0.00051 -0.00028
Br22 -0.00082 -0.00294 0.00129
Br23 -0.00213 -0.00315 0.00011
Br24 -0.00008 0.00061 -0.00065
Br25 -0.00094 -0.00806 -0.00050
Br26 0.00158 -0.00047 -0.00199
Br27 -0.00127 -0.00036 -0.00157
Br28 0.00098 -0.00044 0.00100
Br29 -0.00142 0.00231 0.00016
Br30 0.00158 -0.00010 -0.00225
Br31 -0.00080 0.00037 -0.00064
Br32 0.00235 0.00243 0.00000
Br33 -0.00231 0.00031 0.00283
Br34 -0.00041 0.00000 0.00004
Br35 -0.00255 -0.00275 -0.00039
Br36 0.00146 -0.00026 0.00051
Sn1 -0.09237 -0.13583 0.00021
Sn2 -0.00095 0.00045 0.00248
Pb1 0.00142 0.00095 -0.00051

Br19 moved by 0.00630 0.00012 0.01361
Ti1 0.00130 0.00007 -0.00017
Ti2 0.00099 -0.00211 -0.00014
Ti3 -0.00010 0.00144 0.00063
Ti4 -0.00229 0.00069 0.00000
Ti5 0.00223 0.00267 -0.00034
Ti6 0.00009 -0.00142 -0.00043
Br1 0.00058 -0.00021 -0.00072
Br2 -0.00195 -0.00126 -0.00118
Br3 -0.00117 -0.00007 -0.00166
Br4 0.00224 0.00017 0.00198
Br5 -0.00131 0.00103 0.00075
Br6 0.00218 0.00014 0.00239
Br7 -0.00218 -0.00385 0.00007
Br8 0.00010 -0.00016 -0.00080
Br9 -0.00074 -0.00001 0.00171
Br10 0.00073 -0.00029 -0.00052
Br11 -0.00145 -0.00184 0.00050
Br12 0.00499 0.00492 0.00192
Br13 -0.00220 0.00207 0.00289
Br14 -0.00016 0.00064 -0.00010
Br15 0.00072 -0.00029 0.00188
Br16 0.00195 -0.00136 0.00039
Br17 -0.00197 0.00301 0.00027
Br18 0.00154 -0.00052 -0.00275
Br19 -0.03074 -0.03380 -0.01761
Br20 0.00251 0.00324 0.00048
Br21 -0.00027 -0.00039 -0.00002
Br22 0.00213 -0.00354 0.00007
Br23 -0.00205 -0.00291 0.00001
Br24 0.00002 0.00076 -0.00037
Br25 -0.00143 0.00019 -0.00222
Br26 0.00098 -0.00048 -0.00116
Br27 -0.00144 -0.00031 -0.00176
Br28 0.00312 -0.00093 0.00351
Br29 -0.00123 0.00171 0.00215
Br30 0.00118 -0.00001 -0.00192
Br31 -0.00072 0.00083 -0.00038
Br32 0.00184 0.00255 -0.00010
Br33 -0.00196 0.00066 0.00231
Br34 -0.00024 -0.00017 -0.00014
Br35 -0.00223 -0.00248 -0.00052
Br36 0.00056 0.00032 0.00206
Sn1 0.02593 0.03132 0.00888
Sn2 -0.00068 -0.00120 0.00124
Pb1 0.00062 0.00118 -0.00110

Br19 moved by -0.00630 -0.00012 -0.01361
Ti1 0.00036 -0.00059 -0.00111
Ti2 0.00029 -0.00303 -0.00012
Ti3 0.00034 0.00195 0.00291
Ti4 0.00044 -0.00144 -0.00032
Ti5 0.00148 0.00458 -0.00056
Ti6 -0.00061 -0.00006 -0.00073
Br1 0.00068 -0.00045 -0.00071
Br2 0.00218 0.00064 0.00002
Br3 -0.00152 0.00000 -0.00224
Br4 0.00242 0.00017 0.00234
Br5 -0.00152 0.00138 0.00065
Br6 0.00187 0.00017 0.00191
Br7 -0.00269 -0.00447 0.00013
Br8 -0.00008 -0.00030 -0.00101
Br9 -0.00134 0.00019 0.00237
Br10 0.00062 -0.00015 -0.00052
Br11 -0.00173 -0.00238 0.00042
Br12 -0.00579 -0.00470 -0.00322
Br13 -0.00076 0.00005 -0.00249
Br14 0.00005 0.00037 -0.00026
Br15 0.00032 0.00011 0.00097
Br16 -0.00068 0.00118 -0.00332
Br17 -0.00110 0.00199 0.00040
Br18 0.00239 -0.00054 -0.00358
Br19 0.03118 0.03421 0.01677
Br20 0.00202 0.00339 -0.00036
Br21 -0.00022 -0.00051 -0.00030
Br22 0.00063 -0.00215 0.00030
Br23 -0.00163 -0.00255 0.00017
Br24 -0.00007 0.00069 -0.00062
Br25 -0.00025 0.00096 0.00093
Br26 0.00151 -0.00051 -0.00182
Br27 -0.00122 -0.00029 -0.00154
Br28 -0.00060 0.00079 -0.00022
Br29 -0.00215 0.00309 -0.00265
Br30 0.00135 -0.00009 -0.00199
Br31 -0.00078 0.00059 -0.00045
Br32 0.00264 0.00269 -0.00012
Br33 -0.00182 0.00059 0.00215
Br34 -0.00043 0.00000 -0.00011
Br35 -0.00258 -0.00298 -0.00051
Br36 0.00152 -0.00025 0.00111
Sn1 -0.02495 -0.03275 -0.00487
Sn2 -0.00084 -0.00027 0.00192
Pb1 0.00108 0.00069 0.00026

Br20 moved by 0.01500 0.00000 0.00000
Ti1 0.00144 0.00028 -0.00007
Ti2 0.07257 0.08081 -0.00020
Ti3 0.00126 0.00024 0.00317
Ti4 -0.00018 -0.00127 -0.00097
Ti5 0.00036 0.00345 -0.00074
Ti6 -0.00120 0.00025 -0.00013
Br1 0.00064 -0.00032 -0.00085
Br2 0.00021 -0.00006 -0.00075
Br3 -0.00069 -0.00073 -0.00265
Br4 0.00262 0.00020 0.00242
Br5 -0.00187 0.00191 0.00064
Br6 0.00154 0.00013 0.00168
Br7 -0.00016 -0.00448 -0.00115
Br8 0.00002 0.00010 -0.00062
Br9 -0.00128 0.00011 0.00234
Br10 -0.00779 0.00245 -0.00054
Br11 -0.00186 -0.00227 0.00042
Br12 -0.00019 0.00039 -0.00048
Br13 0.00002 0.00110 -0.00064
Br14 0.00009 0.00060 -0.00033
Br15 0.00056 -0.00003 0.00153
Br16 0.00078 -0.00010 -0.00170
Br17 -0.00020 0.00079 0.00064
Br18 0.00212 -0.00046 -0.00341
Br19 0.00097 0.00140 -0.00031
Br20 -0.07709 -0.08419 0.00115
Br21 -0.00039 -0.00019 0.00008
Br22 0.00088 -0.00237 0.00071
Br23 -0.00212 -0.00315 0.00019
Br24 -0.00001 0.00060 -0.00055
Br25 -0.00114 0.00103 -0.00069
Br26 0.00166 -0.00053 -0.00194
Br27 0.00346 0.00168 0.00317
Br28 0.00072 0.00035 0.00085
Br29 -0.00165 0.00234 -0.00021
Br30 0.00164 0.00000 -0.00252
Br31 -0.00065 0.00087 -0.00043
Br32 0.00242 0.00291 -0.00006
Br33 0.00291 0.00255 -0.00256
Br34 -0.00044 0.00017 -0.00007
Br35 -0.00159 -0.00337 0.00028
Br36 0.00137 0.00008 0.00225
Sn1 0.00023 -0.00236 0.00226
Sn2 -0.00101 -0.00091 0.00190
Pb1 0.00103 0.00004 -0.00111

Br20 moved by -0.01500 0.00000 0.00000
Ti1 0.00024 -0.00082 -0.00115
Ti2 -0.07004 -0.08267 -0.00009
Ti3 -0.00105 0.00310 0.00037
Ti4 -0.00168 0.00050 0.00061
Ti5 0.00334 0.00382 -0.00018
Ti6 0.00068 -0.00174 -0.00103
Br1 0.00062 -0.00034 -0.00058
Br2 -0.00001 -0.00058 -0.00039
Br3 -0.00196 0.00065 -0.00125
Br4 0.00204 0.00014 0.00190
Br5 -0.00097 0.00052 0.00076
Br6 0.00250 0.00018 0.00260
Br7 -0.00479 -0.00381 0.00141
Br8 0.00000 -0.00056 -0.00119
Br9 -0.00081 0.00008 0.00175
Br10 0.00904 -0.00291 -0.00050
Br11 -0.00131 -0.00195 0.00050
Br12 -0.00052 -0.00010 -0.00077
Br13 -0.00301 0.00098 0.00096
Br14 -0.00020 0.00041 -0.00003
Br15 0.00047 -0.00015 0.00132
Br16 0.00055 -0.00013 -0.00119
Br17 -0.00291 0.00426 0.00001
Br18 0.00182 -0.00059 -0.00292
Br19 -0.00043 -0.00096 -0.00017
Br20 0.08050 0.08740 -0.00108
Br21 -0.00011 -0.00071 -0.00040
Br22 0.00187 -0.00332 -0.00031
Br23 -0.00156 -0.00231 -0.00002
Br24 -0.00003 0.00085 -0.00044
Br25 -0.00055 0.00008 -0.00060
Br26 0.00083 -0.00046 -0.00104
Br27 -0.00606 -0.00221 -0.00644
Br28 0.00174 -0.00044 0.00241
Br29 -0.00172 0.00245 -0.00018
Br30 0.00089 -0.00009 -0.00139
Br31 -0.00085 0.00055 -0.00041
Br32 0.00208 0.00235 -0.00016
Br33 -0.00663 -0.00123 0.00700
Br34 -0.00023 -0.00034 -0.00017
Br35 -0.00317 -0.00208 -0.00129
Br36 0.00071 0.00000 0.00091
Sn1 0.00054 0.00093 0.00131
Sn2 -0.00051 -0.00056 0.00126
Pb1 0.00067 0.00183 0.00027

Br20 moved by 0.00631 0.01361 -0.00001
Ti1 0.00185 0.00070 0.00026
Ti2 0.10847 0.15405 -0.00058
Ti3 0.00068 -0.00055 0.00292
Ti4 -0.00062 -0.00145 -0.00167
Ti5 -0.00127 0.00434 -0.00026
Ti6 -0.00164 0.00061 0.00010
Br1 0.00065 -0.00031 -0.00100
Br2 0.00034 0.00020 -0.00090
Br3 -0.00171 0.00027 -0.00073
Br4 0.00270 0.00022 0.00248
Br5 -0.00213 0.00239 0.00063
Br6 0.00116 0.00013 0.00149
Br7 -0.00173 -0.00368 -0.00036
Br8 0.00005 0.00032 -0.00049
Br9 -0.00146 0.00009 0.00263
Br10 -0.00546 0.00947 -0.00057
Br11 -0.00188 -0.00223 0.00034
Br12 -0.00010 0.00058 -0.00040
Br13 0.00078 0.00068 -0.00083
Br14 0.00022 0.00061 -0.00039
Br15 0.00057 0.00003 0.00160
Br16 0.00088 -0.00007 -0.00186
Br17 -0.00093 0.00125 -0.00002
Br18 0.00224 -0.00048 -0.00353
Br19 0.00116 0.00205 -0.00064
Br20 -0.11240 -0.16524 0.00101
Br21 -0.00044 -0.00003 0.00032
Br22 0.00073 -0.00236 0.00100
Br23 -0.00234 -0.00347 0.00033
Br24 0.00000 0.00055 -0.00060
Br25 -0.00127 0.00147 -0.00077
Br26 0.00197 -0.00059 -0.00223
Br27 0.00507 -0.00120 0.00794
Br28 0.00059 0.00182 0.00077
Br29 -0.00160 0.00227 -0.00019
Br30 0.00180 -0.00002 -0.00270
Br31 -0.00058 0.00099 -0.00045
Br32 0.00261 0.00316 -0.00008
Br33 0.00455 -0.00041 -0.00738
Br34 -0.00048 0.00040 0.00001
Br35 -0.00266 -0.00107 -0.00094
Br36 0.00178 0.00011 0.00251
Sn1 -0.00004 -0.00384 0.00264
Sn2 -0.00125 -0.00105 0.00219
Pb1 0.00114 -0.00070 -0.00164

Br20 moved by -0.00631 -0.01361 0.00001
Ti1 -0.00015 -0.00124 -0.00148
Ti2 -0.09993 -0.14954 0.00026
Ti3 -0.00047 0.00391 0.00062
Ti4 -0.00120 0.00066 0.00135
Ti5 0.00494 0.00283 -0.00066
Ti6 0.00108 -0.00204 -0.00125
Br1 0.00061 -0.00034 -0.00043
Br2 -0.00014 -0.00084 -0.00023
Br3 -0.00098 -0.00034 -0.00317
Br4 0.00197 0.00011 0.00185
Br5 -0.00070 0.00003 0.00077
Br6 0.00286 0.00018 0.00278
Br7 -0.00308 -0.00461 0.00055
Br8 -0.00003 -0.00078 -0.00132
Br9 -0.00064 0.00009 0.00146
Br10 0.00671 -0.00975 -0.00047
Br11 -0.00130 -0.00201 0.00058
Br12 -0.00061 -0.00030 -0.00085
Br13 -0.00380 0.00142 0.00116
Br14 -0.00034 0.00040 0.00003
Br15 0.00046 -0.00020 0.00125
Br16 0.00045 -0.00016 -0.00103
Br17 -0.00210 0.00370 0.00070
Br18 0.00169 -0.00057 -0.00279
Br19 -0.00063 -0.00161 0.00015
Br20 0.10969 0.16236 -0.00088
Br21 -0.00006 -0.00088 -0.00064
Br22 0.00201 -0.00330 -0.00061
Br23 -0.00135 -0.00199 -0.00016
Br24 -0.00004 0.00089 -0.00040
Br25 -0.00041 -0.00036 -0.00052
Br26 0.00053 -0.00040 -0.00076
Br27 -0.00767 0.00053 -0.01108
Br28 0.00187 -0.00201 0.00248
Br29 -0.00177 0.00252 -0.00021
Br30 0.00074 -0.00008 -0.00123
Br31 -0.00092 0.00043 -0.00039
Br32 0.00189 0.00210 -0.00015
Br33 -0.00827 0.00158 0.01169
Br34 -0.00019 -0.00057 -0.00026
Br35 -0.00213 -0.00436 -0.00009
Br36 0.00030 -0.00003 0.00067
Sn1 0.00081 0.00241 0.00093
Sn2 -0.00027 -0.00041 0.00097
Pb1 0.00056 0.00257 0.00079

Br20 moved by 0.00630 0.00012 0.01361
Ti1 0.00086 -0.00010 -0.00063
Ti2 0.03098 0.03214 0.01222
Ti3 0.00093 0.00102 0.00250
Ti4 -0.00055 -0.00104 -0.00003
Ti5 0.00076 0.00422 -0.00047
Ti6 -0.00075 -0.00008 -0.00035
Br1 0.00065 -0.00031 -0.00079
Br2 0.00012 -0.00023 -0.00063
Br3 -0.00171 0.00012 -0.00164
Br4 0.00249 0.00017 0.00232
Br5 -0.00161 0.00147 0.00067
Br6 0.00217 0.00022 0.00344
Br7 -0.00265 -0.00424 0.00012
Br8 0.00007 -0.00010 -0.00084
Br9 -0.00123 0.00011 0.00226
Br10 -0.00297 0.00101 -0.00072
Br11 -0.00176 -0.00229 0.00049
Br12 -0.00030 0.00023 -0.00057
Br13 -0.00122 0.00054 0.00023
Br14 -0.00003 0.00062 -0.00023
Br15 0.00056 -0.00004 0.00150
Br16 0.00067 -0.00010 -0.00147
Br17 -0.00031 0.00113 0.00083
Br18 0.00200 -0.00044 -0.00327
Br19 0.00088 0.00084 0.00000
Br20 -0.03045 -0.03337 -0.01503
Br21 -0.00033 -0.00030 -0.00005
Br22 0.00070 -0.00206 0.00243
Br23 -0.00188 -0.00274 0.00014
Br24 -0.00001 0.00066 -0.00046
Br25 -0.00092 0.00074 -0.00068
Br26 0.00138 -0.00052 -0.00167
Br27 0.00256 0.00464 -0.00131
Br28 0.00099 0.00019 0.00126
Br29 -0.00161 0.00225 -0.00023
Br30 0.00146 -0.00005 -0.00230
Br31 -0.00071 0.00078 -0.00040
Br32 0.00240 0.00281 -0.00014
Br33 -0.00155 -0.00273 -0.00154
Br34 -0.00039 0.00005 -0.00011
Br35 -0.00135 -0.00377 0.00047
Br36 0.00119 0.00005 0.00189
Sn1 0.00047 -0.00116 0.00204
Sn2 -0.00083 -0.00080 0.00153
Pb1 0.00087 0.00044 -0.00075

Br20 moved by -0.00630 -0.00012 -0.01361
Ti1 0.00083 -0.00046 -0.00059
Ti2 -0.03005 -0.03748 -0.01291
Ti3 -0.00070 0.00235 0.00104
Ti4 -0.00130 0.00028 -0.00030
Ti5 0.00295 0.00303 -0.00045
Ti6 0.00023 -0.00140 -0.00081
Br1 0.00061 -0.00035 -0.00064
Br2 0.00008 -0.00042 -0.00051
Br3 -0.00097 -0.00019 -0.00226
Br4 0.00217 0.00017 0.00200
Br5 -0.00123 0.00095 0.00073
Br6 0.00187 0.00009 0.00091
Br7 -0.00222 -0.00408 0.00009
Br8 -0.00005 -0.00036 -0.00097
Br9 -0.00085 0.00008 0.00182
Br10 0.00435 -0.00150 -0.00030
Br11 -0.00142 -0.00193 0.00043
Br12 -0.00040 0.00006 -0.00068
Br13 -0.00173 0.00157 0.00005
Br14 -0.00008 0.00039 -0.00013
Br15 0.00047 -0.00013 0.00135
Br16 0.00066 -0.00012 -0.00142
Br17 -0.00280 0.00391 -0.00017
Br18 0.00194 -0.00061 -0.00306
Br19 -0.00034 -0.00040 -0.00049
Br20 0.03517 0.04012 0.01559
Br21 -0.00016 -0.00061 -0.00027
Br22 0.00207 -0.00365 -0.00216
Br23 -0.00180 -0.00272 0.00003
Br24 -0.00003 0.00079 -0.00053
Br25 -0.00076 0.00037 -0.00061
Br26 0.00111 -0.00047 -0.00132
Br27 -0.00510 -0.00510 -0.00198
Br28 0.00147 -0.00028 0.00200
Br29 -0.00176 0.00254 -0.00016
Br30 0.00107 -0.00005 -0.00160
Br31 -0.00078 0.00064 -0.00043
Br32 0.00209 0.00244 -0.00009
Br33 -0.00223 0.00397 0.00604
Br34 -0.00027 -0.00022 -0.00013
Br35 -0.00341 -0.00171 -0.00147
Br36 0.00088 0.00003 0.00128
Sn1 0.00029 -0.00026 0.00153
Sn2 -0.00068 -0.00067 0.00162
Pb1 0.00082 0.00143 -0.00009

Br21 moved by 0.01500 0.00000 0.00000
Ti1 0.00081 -0.00018 -0.00038
Ti2 0.00171 -0.00211 0.00054
Ti3 -0.00044 0.00193 0.00345
Ti4 -0.00081 -0.00024 0.00009
Ti5 0.00225 0.00331 -0.00083
Ti6 -0.00029 -0.00082 -0.00027
Br1 0.00189 -0.00074 -0.00074
Br2 0.00143 -0.00160 0.00122
Br3 -0.00142 -0.00006 -0.00202
Br4 0.00213 0.00016 0.00203
Br5 -0.00128 0.00078 0.00068
Br6 0.00195 0.00029 0.00208
Br7 -0.00240 -0.00405 0.00008
Br8 0.00129 0.00042 -0.00350
Br9 -0.00103 0.00007 0.00194
Br10 0.00151 0.00129 0.00050
Br11 -0.00151 -0.00197 0.00037
Br12 -0.00061 0.00029 -0.00081
Br13 -0.00175 0.00107 0.00013
Br14 -0.00005 0.00054 -0.00005
Br15 0.00051 -0.00008 0.00322
Br16 0.00079 -0.00012 -0.00161
Br17 -0.00151 0.00245 0.00035
Br18 0.00476 0.00106 -0.00302
Br19 0.00026 0.00055 -0.00026
Br20 0.00211 0.00316 0.00002
Br21 -0.06091 -0.00106 0.06111
Br22 0.00142 -0.00286 0.00015
Br23 -0.00190 -0.00274 0.00006
Br24 0.00130 0.00085 0.00145
Br25 -0.00157 0.00141 -0.00241
Br26 0.00100 -0.00065 -0.00114
Br27 -0.00169 -0.00049 -0.00195
Br28 0.00231 0.00080 0.00051
Br29 -0.00149 0.00216 -0.00018
Br30 0.00204 -0.00053 -0.00268
Br31 -0.00053 0.00088 -0.00030
Br32 0.00215 0.00259 -0.00012
Br33 -0.00188 0.00057 0.00219
Br34 0.00167 -0.00115 -0.00319
Br35 -0.00208 -0.00238 -0.00051
Br36 0.00107 0.00006 0.00163
Sn1 0.00237 -0.00268 0.00240
Sn2 -0.00215 -0.00085 0.00040
Pb1 0.04858 0.00067 -0.06066

Br21 moved by -0.01500 0.00000 0.00000
Ti1 0.00086 -0.00037 -0.00086
Ti2 -0.00043 -0.00306 -0.00081
Ti3 0.00071 0.00146 0.00014
Ti4 -0.00103 -0.00053 -0.00042
Ti5 0.00143 0.00396 -0.00008
Ti6 -0.00025 -0.00065 -0.00089
Br1 -0.00062 0.00008 -0.00068
Br2 -0.00128 0.00100 -0.00240
Br3 -0.00127 -0.00002 -0.00188
Br4 0.00253 0.00018 0.00230
Br5 -0.00156 0.00164 0.00072
Br6 0.00210 0.00002 0.00222
Br7 -0.00248 -0.00428 0.00013
Br8 -0.00134 -0.00096 0.00176
Br9 -0.00106 0.00011 0.00214
Br10 -0.00019 -0.00176 -0.00157
Br11 -0.00167 -0.00225 0.00055
Br12 -0.00009 0.00001 -0.00043
Br13 -0.00117 0.00101 0.00015
Br14 -0.00007 0.00047 -0.00031
Br15 0.00054 -0.00009 -0.00037
Br16 0.00054 -0.00010 -0.00128
Br17 -0.00155 0.00254 0.00032
Br18 -0.00076 -0.00205 -0.00327
Br19 0.00030 -0.00007 -0.00021
Br20 0.00240 0.00345 0.00008
Br21 0.06129 0.00010 -0.06391
Br22 0.00133 -0.00282 0.00023
Br23 -0.00178 -0.00272 0.00011
Br24 -0.00132 0.00059 -0.00241
Br25 -0.00014 -0.00028 0.00112
Br26 0.00150 -0.00034 -0.00185
Br27 -0.00096 -0.00010 -0.00134
Br28 0.00016 -0.00086 0.00268
Br29 -0.00188 0.00263 -0.00021
Br30 0.00052 0.00041 -0.00127
Br31 -0.00096 0.00054 -0.00054
Br32 0.00234 0.00267 -0.00011
Br33 -0.00190 0.00068 0.00228
Br34 -0.00241 0.00107 0.00301
Br35 -0.00273 -0.00308 -0.00052
Br36 0.00101 0.00002 0.00155
Sn1 -0.00159 0.00124 0.00114
Sn2 0.00064 -0.00063 0.00275
Pb1 -0.04770 0.00117 0.06223

Br21 moved by 0.00631 0.01361 -0.00001
Ti1 0.00103 -0.00080 -0.00033
Ti2 0.00094 -0.00213 -0.00073
Ti3 0.00120 0.00219 0.00459
Ti4 -0.00084 -0.00052 -0.00036
Ti5 0.00252 0.00260 -0.00054
Ti6 -0.00068 -0.00081 0.00042
Br1 0.00124 -0.00035 -0.00104
Br2 -0.00050 -0.00004 -0.00103
Br3 -0.00134 -0.00006 -0.00188
Br4 0.00207 0.00017 0.00192
Br5 -0.00147 0.00111 0.00065
Br6 0.00186 0.00021 0.00200
Br7 -0.00217 -0.00367 0.00009
Br8 0.00299 0.00043 -0.00381
Br9 -0.00112 0.00007 0.00211
Br10 0.00188 0.00141 0.00056
Br11 -0.00146 -0.00194 0.00044
Br12 -0.00049 0.00021 -0.00087
Br13 -0.00234 0.00344 0.00025
Br14 0.00008 0.00041 -0.00026
Br15 0.00051 -0.00113 0.00225
Br16 0.00070 -0.00010 -0.00151
Br17 -0.00138 0.00234 0.00031
Br18 0.00494 0.00088 -0.00319
Br19 0.00036 0.00038 -0.00023
Br20 0.00243 0.00356 0.00008
Br21 -0.02657 -0.01456 0.02641
Br22 0.00132 -0.00273 0.00019
Br23 -0.00176 -0.00257 0.00011
Br24 -0.00007 0.00086 -0.00074
Br25 -0.00107 0.00101 -0.00122
Br26 0.00107 -0.00059 -0.00119
Br27 -0.00071 0.00224 -0.00084
Br28 0.00118 0.00047 -0.00013
Br29 -0.00185 0.00268 -0.00019
Br30 0.00168 0.00008 -0.00272
Br31 -0.00070 0.00054 -0.00058
Br32 0.00226 0.00266 -0.00007
Br33 -0.00214 0.00054 0.00250
Br34 -0.00235 0.00032 0.00075
Br35 -0.00254 -0.00279 -0.00067
Br36 0.00092 0.00001 0.00137
Sn1 0.00060 -0.00149 0.00239
Sn2 -0.00155 -0.00015 0.00179
Pb1 0.02128 0.00562 -0.02703

Br21 moved by -0.00631 -0.01361 0.00001
Ti1 0.00064 0.00025 -0.00091
Ti2 0.00032 -0.00305 0.00044
Ti3 -0.00090 0.00120 -0.00096
Ti4 -0.00099 -0.00025 0.00003
Ti5 0.00118 0.00466 -0.00038
Ti6 0.00014 -0.00067 -0.00157
Br1 0.00001 -0.00030 -0.00039
Br2 0.00070 -0.00061 -0.00010
Br3 -0.00135 -0.00001 -0.00202
Br4 0.00259 0.00017 0.00241
Br5 -0.00137 0.00131 0.00075
Br6 0.00219 0.00011 0.00230
Br7 -0.00271 -0.00465 0.00011
Br8 -0.00306 -0.00095 0.00206
Br9 -0.00097 0.00012 0.00197
Br10 -0.00058 -0.00190 -0.00164
Br11 -0.00172 -0.00228 0.00048
Br12 -0.00021 0.00008 -0.00037
Br13 -0.00062 -0.00124 0.00004
Br14 -0.00020 0.00060 -0.00011
Br15 0.00055 0.00096 0.00060
Br16 0.00063 -0.00013 -0.00137
Br17 -0.00168 0.00266 0.00036
Br18 -0.00091 -0.00188 -0.00311
Br19 0.00020 0.00009 -0.00025
Br20 0.00208 0.00305 0.00003
Br21 0.02592 0.01343 -0.02666
Br22 0.00142 -0.00295 0.00019
Br23 -0.00192 -0.00289 0.00006
Br24 0.00002 0.00059 -0.00026
Br25 -0.00063 0.00012 -0.00009
Br26 0.00142 -0.00040 -0.00179
Br27 -0.00195 -0.00296 -0.00246
Br28 0.00124 -0.00056 0.00331
Br29 -0.00151 0.00211 -0.00020
Br30 0.00086 -0.00017 -0.00120
Br31 -0.00080 0.00087 -0.00027
Br32 0.00223 0.00259 -0.00015
Br33 -0.00165 0.00071 0.00197
Br34 0.00169 -0.00047 -0.00100
Br35 -0.00228 -0.00268 -0.00036
Br36 0.00115 0.00006 0.00180
Sn1 0.00018 0.00002 0.00119
Sn2 0.00003 -0.00132 0.00138
Pb1 -0.01939 -0.00342 0.02610

Br21 moved by 0.00630 0.00012 0.01361
Ti1 0.00111 -0.00018 -0.00047
Ti2 0.00138 -0.00358 -0.00052
Ti3 0.00136 0.00241 0.00396
Ti4 -0.00107 -0.00086 -0.00074
Ti5 0.00151 0.00410 -0.00025
Ti6 0.00037 0.00005 -0.00197
Br1 0.00068 -0.00061 -0.00049
Br2 0.00194 -0.00186 0.00195
Br3 -0.00114 -0.00002 -0.00159
Br4 0.00265 0.00017 0.00261
Br5 -0.00165 0.00127 0.00074
Br6 0.00192 0.00016 0.00198
Br7 -0.00255 -0.00435 0.00011
Br8 -0.00003 0.00080 -0.00163
Br9 -0.00118 0.00012 0.00219
Br10 0.00165 0.00183 0.00051
Br11 -0.00205 -0.00273 0.00085
Br12 -0.00039 0.00021 -0.00021
Br13 -0.00116 0.00086 0.00017
Br14 0.00009 0.00042 -0.00031
Br15 -0.00130 -0.00001 0.00581
Br16 0.00065 -0.00011 -0.00140
Br17 -0.00152 0.00246 0.00039
Br18 0.00473 0.00088 -0.00281
Br19 0.00026 0.00048 -0.00011
Br20 0.00241 0.00363 0.00005
Br21 0.03150 -0.00062 -0.06967
Br22 0.00131 -0.00276 0.00021
Br23 -0.00196 -0.00281 0.00006
Br24 0.00146 -0.00010 0.00108
Br25 -0.00188 0.00153 0.00141
Br26 0.00139 -0.00049 -0.00172
Br27 -0.00124 -0.00011 -0.00176
Br28 -0.00048 -0.00080 0.00136
Br29 -0.00174 0.00248 -0.00020
Br30 0.00041 0.00001 -0.00081
Br31 -0.00075 0.00071 -0.00054
Br32 0.00239 0.00290 -0.00013
Br33 -0.00219 0.00058 0.00264
Br34 -0.00044 -0.00104 -0.00062
Br35 -0.00261 -0.00287 -0.00068
Br36 0.00104 0.00005 0.00160
Sn1 0.00181 -0.00191 -0.00032
Sn2 -0.00070 -0.00088 0.00164
Pb1 -0.03597 0.00059 0.05761

Br21 moved by -0.00630 -0.00012 -0.01361
Ti1 0.00056 -0.00037 -0.00077
Ti2 -0.00012 -0.00155 0.00024
Ti3 -0.00110 0.00100 -0.00046
Ti4 -0.00075 0.00009 0.00042
Ti5 0.00218 0.00317 -0.00067
Ti6 -0.00090 -0.00152 0.00083
Br1 0.00058 -0.00005 -0.00094
Br2 -0.00181 0.00127 -0.00315
Br3 -0.00155 -0.00006 -0.00232
Br4 0.00201 0.00017 0.00171
Br5 -0.00118 0.00115 0.00066
Br6 0.00212 0.00016 0.00232
Br7 -0.00232 -0.00398 0.00009
Br8 0.00003 -0.00127 -0.00018
Br9 -0.00091 0.00007 0.00189
Br10 -0.00034 -0.00233 -0.00158
Br11 -0.00114 -0.00150 0.00007
Br12 -0.00029 0.00008 -0.00103
Br13 -0.00178 0.00123 0.00011
Br14 -0.00020 0.00059 -0.00006
Br15 0.00235 -0.00017 -0.00275
Br16 0.00069 -0.00011 -0.00149
Br17 -0.00154 0.00253 0.00029
Br18 -0.00073 -0.00188 -0.00348
Br19 0.00030 -0.00002 -0.00037
Br20 0.00210 0.00298 0.00006
Br21 -0.03057 -0.00030 0.06828
Br22 0.00144 -0.00292 0.00017
Br23 -0.00173 -0.00265 0.00011
Br24 -0.00144 0.00149 -0.00204
Br25 0.00024 -0.00047 -0.00275
Br26 0.00111 -0.00050 -0.00126
Br27 -0.00141 -0.00049 -0.00152
Br28 0.00296 0.00071 0.00191
Br29 -0.00163 0.00231 -0.00019
Br30 0.00214 -0.00010 -0.00312
Br31 -0.00075 0.00071 -0.00030
Br32 0.00209 0.00235 -0.00010
Br33 -0.00159 0.00067 0.00183
Br34 -0.00025 0.00089 0.00037
Br35 -0.00220 -0.00259 -0.00034
Br36 0.00104 0.00003 0.00158
Sn1 -0.00112 0.00055 0.00390
Sn2 -0.00081 -0.00059 0.00154
Pb1 0.03623 0.00127 -0.05754

Br22 moved by 0.01500 0.00000 0.00000
Ti1 -0.00064 -0.00011 -0.00032
Ti2 0.00137 -0.00169 0.00071
Ti3 -0.00013 0.00185 0.00148
Ti4 0.07180 -0.08414 0.00011
Ti5 0.00245 0.00314 -0.00102
Ti6 -0.00045 0.00065 -0.00087
Br1 0.00137 0.00014 -0.00147
Br2 0.00077 -0.00010 -0.00086
Br3 0.00345 -0.00194 0.00295
Br4 0.00247 0.00013 0.00238
Br5 -0.00129 0.00101 0.00069
Br6 0.00243 0.00020 0.00260
Br7 -0.00241 -0.00413 0.00012
Br8 -0.00007 -0.00047 -0.00097
Br9 0.00381 -0.00170 -0.00274
Br10 0.00084 -0.00050 -0.00056
Br11 -0.00202 -0.00267 0.00044
Br12 -0.00004 0.00031 -0.00029
Br13 -0.00174 0.00145 0.00003
Br14 -0.00038 -0.00027 0.00035
Br15 0.00038 -0.00033 0.00118
Br16 0.00100 -0.00015 -0.00212
Br17 -0.00070 0.00143 0.00017
Br18 0.00196 -0.00048 -0.00315
Br19 0.00133 0.00217 0.00008
Br20 0.00176 0.00283 -0.00048
Br21 -0.00020 -0.00053 -0.00025
Br22 -0.07921 0.08469 -0.00112
Br23 -0.00032 -0.00278 0.00088
Br24 -0.00005 0.00058 -0.00032
Br25 -0.00099 0.00069 -0.00045
Br26 0.00076 -0.00047 -0.00102
Br27 -0.00157 -0.00032 -0.00197
Br28 0.00136 -0.00009 0.00185
Br29 0.00067 0.00276 0.00113
Br30 0.00128 -0.00008 -0.00196
Br31 -0.00103 0.00017 -0.00023
Br32 -0.00618 -0.00032 -0.00025
Br33 -0.00124 0.00131 0.00290
Br34 -0.00032 -0.00041 -0.00040
Br35 -0.00240 -0.00271 -0.00045
Br36 0.00116 0.00002 0.00186
Sn1 -0.00048 -0.00198 0.00092
Sn2 0.00040 0.00102 0.00020
Pb1 0.00102 0.00180 0.00026

Br22 moved by -0.01500 0.00000 0.00000
Ti1 0.00233 -0.00045 -0.00091
Ti2 -0.00013 -0.00345 -0.00093
Ti3 0.00038 0.00154 0.00208
Ti4 -0.07233 0.08004 -0.00040
Ti5 0.00125 0.00411 0.00009
Ti6 -0.00007 -0.00213 -0.00029
Br1 -0.00008 -0.00081 0.00003
Br2 -0.00059 -0.00055 -0.00027
Br3 -0.00608 0.00179 -0.00683
Br4 0.00219 0.00021 0.00194
Br5 -0.00155 0.00140 0.00071
Br6 0.00160 0.00012 0.00169
Br7 -0.00246 -0.00419 0.00009
Br8 0.00010 0.00001 -0.00084
Br9 -0.00584 0.00182 0.00679
Br10 0.00052 0.00005 -0.00047
Br11 -0.00116 -0.00156 0.00047
Br12 -0.00066 -0.00002 -0.00095
Br13 -0.00121 0.00066 0.00025
Br14 0.00029 0.00128 -0.00073
Br15 0.00066 0.00015 0.00167
Br16 0.00032 -0.00008 -0.00075
Br17 -0.00239 0.00360 0.00052
Br18 0.00197 -0.00058 -0.00318
Br19 -0.00081 -0.00175 -0.00055
Br20 0.00275 0.00378 0.00057
Br21 -0.00029 -0.00038 -0.00007
Br22 0.08081 -0.08690 0.00153
Br23 -0.00341 -0.00265 -0.00075
Br24 0.00001 0.00086 -0.00067
Br25 -0.00069 0.00042 -0.00084
Br26 0.00173 -0.00052 -0.00195
Br27 -0.00109 -0.00029 -0.00134
Br28 0.00108 -0.00001 0.00139
Br29 -0.00412 0.00199 -0.00158
Br30 0.00125 -0.00001 -0.00195
Br31 -0.00047 0.00124 -0.00061
Br32 0.01057 0.00558 0.00003
Br33 -0.00251 -0.00005 0.00156
Br34 -0.00035 0.00025 0.00016
Br35 -0.00241 -0.00276 -0.00057
Br36 0.00092 0.00006 0.00132
Sn1 0.00125 0.00056 0.00268
Sn2 -0.00196 -0.00245 0.00297
Pb1 0.00068 0.00007 -0.00110

Br22 moved by 0.00631 0.01361 -0.00001
Ti1 0.00269 0.00069 -0.00017
Ti2 0.00097 -0.00289 -0.00095
Ti3 0.00037 0.00157 0.00206
Ti4 -0.04442 0.08110 -0.00055
Ti5 0.00136 0.00410 0.00000
Ti6 -0.00001 -0.00220 -0.00027
Br1 0.00257 0.00178 -0.00234
Br2 -0.00005 -0.00028 -0.00061
Br3 -0.00363 -0.00263 -0.00742
Br4 0.00214 0.00022 0.00193
Br5 -0.00152 0.00138 0.00070
Br6 0.00165 0.00007 0.00181
Br7 -0.00249 -0.00423 0.00011
Br8 0.00004 0.00004 -0.00077
Br9 -0.00340 -0.00230 0.00752
Br10 0.00046 0.00007 -0.00054
Br11 -0.00119 -0.00154 0.00044
Br12 -0.00055 0.00008 -0.00076
Br13 -0.00122 0.00069 0.00030
Br14 -0.00014 0.00277 -0.00026
Br15 0.00060 0.00011 0.00172
Br16 0.00020 -0.00008 -0.00109
Br17 -0.00207 0.00339 0.00026
Br18 0.00198 -0.00056 -0.00318
Br19 0.00119 0.00094 -0.00101
Br20 0.00247 0.00337 0.00042
Br21 -0.00024 -0.00036 -0.00011
Br22 0.04458 -0.09283 0.00031
Br23 -0.00289 -0.00317 -0.00024
Br24 -0.00007 0.00083 -0.00055
Br25 -0.00084 0.00050 -0.00072
Br26 0.00171 -0.00050 -0.00178
Br27 -0.00113 -0.00031 -0.00132
Br28 0.00108 -0.00006 0.00146
Br29 -0.00032 0.00315 0.00049
Br30 0.00125 -0.00001 -0.00195
Br31 -0.00065 0.00111 -0.00050
Br32 0.00131 0.00955 -0.00021
Br33 -0.00099 0.00153 0.00399
Br34 -0.00037 0.00020 0.00004
Br35 -0.00241 -0.00276 -0.00061
Br36 0.00091 0.00007 0.00136
Sn1 0.00109 -0.00021 0.00200
Sn2 -0.00074 -0.00241 0.00200
Pb1 0.00071 0.00003 -0.00104

Br22 moved by -0.00631 -0.01361 0.00001
Ti1 -0.00103 -0.00117 -0.00107
Ti2 0.00032 -0.00225 0.00066
Ti3 -0.00011 0.00182 0.00149
Ti4 0.04450 -0.08310 0.00023
Ti5 0.00233 0.00317 -0.00091
Ti6 -0.00052 0.00071 -0.00089
Br1 -0.00123 -0.00238 0.00085
Br2 0.00026 -0.00035 -0.00054
Br3 0.00090 0.00260 0.00353
Br4 0.00253 0.00012 0.00240
Br5 -0.00132 0.00104 0.00070
Br6 0.00240 0.00024 0.00250
Br7 -0.00239 -0.00410 0.00009
Br8 -0.00002 -0.00050 -0.00104
Br9 0.00128 0.00253 -0.00346
Br10 0.00089 -0.00051 -0.00050
Br11 -0.00199 -0.00269 0.00048
Br12 -0.00014 0.00022 -0.00048
Br13 -0.00172 0.00141 -0.00002
Br14 0.00002 -0.00166 -0.00011
Br15 0.00044 -0.00028 0.00113
Br16 0.00113 -0.00015 -0.00180
Br17 -0.00099 0.00162 0.00041
Br18 0.00195 -0.00049 -0.00315
Br19 -0.00065 -0.00047 0.00056
Br20 0.00203 0.00323 -0.00032
Br21 -0.00025 -0.00054 -0.00021
Br22 -0.04381 0.08839 0.00006
Br23 -0.00082 -0.00232 0.00042
Br24 0.00002 0.00061 -0.00045
Br25 -0.00085 0.00063 -0.00057
Br26 0.00079 -0.00049 -0.00120
Br27 -0.00153 -0.00029 -0.00197
Br28 0.00136 -0.00004 0.00178
Br29 -0.00306 0.00159 -0.00090
Br30 0.00128 -0.00009 -0.00197
Br31 -0.00085 0.00031 -0.00033
Br32 0.00327 -0.00452 -0.00001
Br33 -0.00275 -0.00025 0.00054
Br34 -0.00029 -0.00037 -0.00029
Br35 -0.00240 -0.00271 -0.00042
Br36 0.00117 0.00001 0.00181
Sn1 -0.00035 -0.00128 0.00158
Sn2 -0.00078 0.00092 0.00117
Pb1 0.00098 0.00183 0.00020

Br22 moved by 0.00630 0.00012 0.01361
Ti1 0.00068 0.00048 -0.00036
Ti2 0.00090 -0.00246 0.00071
Ti3 0.00000 0.00176 0.00149
Ti4 0.02876 -0.03431 0.01232
Ti5 0.00234 0.00338 -0.00095
Ti6 -0.00048 0.00008 -0.00068
Br1 0.00000 -0.00084 -0.00034
Br2 0.00026 -0.00034 -0.00057
Br3 0.00249 -0.00508 -0.00167
Br4 0.00241 0.00015 0.00229
Br5 -0.00137 0.00112 0.00070
Br6 0.00224 0.00017 0.00235
Br7 -0.00248 -0.00426 0.00008
Br8 -0.00001 -0.00031 -0.00095
Br9 -0.00081 0.00331 -0.00164
Br10 0.00066 -0.00028 -0.00059
Br11 -0.00182 -0.00239 0.00044
Br12 -0.00022 0.00011 -0.00062
Br13 -0.00166 0.00139 0.00010
Br14 -0.00018 0.00028 0.00003
Br15 0.00048 -0.00015 0.00133
Br16 0.00080 -0.00014 -0.00172
Br17 -0.00134 0.00207 0.00049
Br18 0.00192 -0.00050 -0.00309
Br19 0.00011 0.00023 0.00006
Br20 0.00251 0.00370 0.00196
Br21 -0.00026 -0.00047 -0.00016
Br22 -0.03259 0.03264 -0.01597
Br23 -0.00083 -0.00328 0.00084
Br24 -0.00001 0.00070 -0.00044
Br25 -0.00090 0.00056 -0.00059
Br26 0.00069 -0.00041 0.00011
Br27 -0.00135 -0.00030 -0.00169
Br28 0.00133 0.00000 0.00174
Br29 0.00057 0.00263 0.00096
Br30 0.00131 -0.00007 -0.00200
Br31 -0.00086 0.00048 -0.00034
Br32 -0.00122 0.00159 -0.00026
Br33 -0.00096 0.00138 0.00313
Br34 -0.00038 -0.00023 -0.00029
Br35 -0.00242 -0.00270 -0.00052
Br36 0.00114 0.00003 0.00179
Sn1 0.00000 -0.00090 0.00164
Sn2 -0.00046 -0.00001 0.00107
Pb1 0.00098 0.00119 -0.00018

Br22 moved by -0.00630 -0.00012 -0.01361
Ti1 0.00099 -0.00104 -0.00087
Ti2 0.00039 -0.00265 -0.00094
Ti3 0.00025 0.00163 0.00207
Ti4 -0.03096 0.03377 -0.01308
Ti5 0.00134 0.00389 0.00005
Ti6 -0.00005 -0.00156 -0.00048
Br1 0.00126 0.00019 -0.00108
Br2 -0.00006 -0.00030 -0.00057
Br3 -0.00506 0.00486 -0.00222
Br4 0.00225 0.00019 0.00204
Br5 -0.00147 0.00129 0.00070
Br6 0.00179 0.00015 0.00194
Br7 -0.00239 -0.00406 0.00013
Br8 0.00003 -0.00014 -0.00086
Br9 -0.00128 -0.00312 0.00575
Br10 0.00070 -0.00017 -0.00045
Br11 -0.00136 -0.00184 0.00048
Br12 -0.00047 0.00019 -0.00062
Br13 -0.00127 0.00071 0.00018
Br14 0.00007 0.00073 -0.00041
Br15 0.00055 -0.00003 0.00153
Br16 0.00053 -0.00009 -0.00116
Br17 -0.00173 0.00293 0.00018
Br18 0.00201 -0.00055 -0.00324
Br19 0.00045 0.00025 -0.00055
Br20 0.00200 0.00291 -0.00177
Br21 -0.00023 -0.00044 -0.00016
Br22 0.03565 -0.03849 0.01674
Br23 -0.00290 -0.00216 -0.00069
Br24 -0.00004 0.00074 -0.00056
Br25 -0.00078 0.00056 -0.00071
Br26 0.00183 -0.00058 -0.00318
Br27 -0.00132 -0.00031 -0.00161
Br28 0.00111 -0.00009 0.00150
Br29 -0.00402 0.00213 -0.00139
Br30 0.00122 -0.00003 -0.00191
Br31 -0.00064 0.00095 -0.00050
Br32 0.00573 0.00370 0.00005
Br33 -0.00278 -0.00010 0.00136
Br34 -0.00029 0.00007 0.00005
Br35 -0.00239 -0.00276 -0.00051
Br36 0.00094 0.00005 0.00138
Sn1 0.00075 -0.00054 0.00194
Sn2 -0.00107 -0.00148 0.00211
Pb1 0.00072 0.00067 -0.00067

Br23 moved by 0.01500 0.00000 0.00000
Ti1 0.07411 0.08130 -0.00275
Ti2 0.00132 -0.00212 0.00052
Ti3 0.00034 0.00102 0.00116
Ti4 -0.00194 0.00068 0.00034
Ti5 0.00094 0.00366 0.00057
Ti6 0.00041 -0.00148 -0.00129
Br1 0.00069 -0.00074 -0.00070
Br2 0.00015 -0.00025 -0.00069
Br3 -0.00105 -0.00001 -0.00167
Br4 0.00277 -0.00030 0.00172
Br5 -0.00163 0.00158 0.00071
Br6 0.00693 0.00180 0.00680
Br7 -0.00218 -0.00393 0.00024
Br8 0.00075 -0.00063 -0.00010
Br9 -0.00063 0.00017 0.00142
Br10 0.00067 -0.00020 -0.00053
Br11 -0.00146 -0.00188 0.00050
Br12 -0.00045 0.00038 -0.00087
Br13 -0.00105 0.00064 0.00017
Br14 0.00176 0.00172 0.00050
Br15 0.00025 0.00062 0.00099
Br16 0.00533 0.00158 -0.00635
Br17 -0.00192 0.00292 0.00066
Br18 0.00173 -0.00046 -0.00280
Br19 0.00030 0.00054 -0.00048
Br20 0.00197 0.00289 0.00015
Br21 -0.00031 -0.00034 -0.00026
Br22 0.00294 -0.00472 0.00065
Br23 -0.08271 -0.08979 0.00139
Br24 0.00191 0.00183 -0.00107
Br25 -0.00095 0.00083 -0.00070
Br26 0.00285 -0.00099 -0.00314
Br27 -0.00188 -0.00034 -0.00215
Br28 0.00135 -0.00002 0.00177
Br29 -0.01016 0.00523 0.00019
Br30 0.00106 -0.00002 -0.00168
Br31 -0.00042 0.00089 -0.00040
Br32 0.00196 0.00243 -0.00016
Br33 -0.00175 0.00065 0.00195
Br34 -0.00056 0.00036 -0.00032
Br35 -0.00229 -0.00247 -0.00043
Br36 0.00076 -0.00001 0.00132
Sn1 0.00053 -0.00158 0.00245
Sn2 -0.00249 -0.00067 0.00151
Pb1 0.00201 -0.00075 0.00089

Br23 moved by -0.01500 0.00000 0.00000
Ti1 -0.07380 -0.08527 0.00159
Ti2 -0.00005 -0.00303 -0.00080
Ti3 -0.00010 0.00238 0.00240
Ti4 0.00009 -0.00144 -0.00066
Ti5 0.00273 0.00360 -0.00147
Ti6 -0.00092 0.00001 0.00017
Br1 0.00057 0.00007 -0.00073
Br2 0.00005 -0.00039 -0.00045
Br3 -0.00163 -0.00007 -0.00222
Br4 0.00186 0.00064 0.00260
Br5 -0.00121 0.00083 0.00069
Br6 -0.00295 -0.00156 -0.00254
Br7 -0.00269 -0.00438 -0.00003
Br8 -0.00076 0.00017 -0.00173
Br9 -0.00146 0.00002 0.00265
Br10 0.00069 -0.00024 -0.00051
Br11 -0.00173 -0.00236 0.00042
Br12 -0.00024 -0.00008 -0.00037
Br13 -0.00189 0.00146 0.00011
Br14 -0.00182 -0.00066 -0.00083
Br15 0.00077 -0.00080 0.00185
Br16 -0.00406 -0.00187 0.00349
Br17 -0.00114 0.00208 0.00000
Br18 0.00221 -0.00059 -0.00353
Br19 0.00026 -0.00007 0.00000
Br20 0.00254 0.00372 -0.00004
Br21 -0.00019 -0.00057 -0.00006
Br22 -0.00015 -0.00101 -0.00024
Br23 0.08026 0.08783 -0.00128
Br24 -0.00190 -0.00034 0.00005
Br25 -0.00074 0.00029 -0.00059
Br26 -0.00030 -0.00003 0.00010
Br27 -0.00077 -0.00027 -0.00112
Br28 0.00110 -0.00008 0.00146
Br29 0.00689 -0.00042 -0.00058
Br30 0.00148 -0.00007 -0.00225
Br31 -0.00107 0.00053 -0.00044
Br32 0.00252 0.00281 -0.00007
Br33 -0.00203 0.00060 0.00252
Br34 -0.00010 -0.00053 0.00008
Br35 -0.00252 -0.00300 -0.00059
Br36 0.00132 0.00009 0.00185
Sn1 0.00022 0.00014 0.00113
Sn2 0.00094 -0.00079 0.00165
Pb1 -0.00028 0.00267 -0.00172

Br23 moved by 0.00631 0.01361 -0.00001
Ti1 0.10393 0.14757 -0.00368
Ti2 0.00174 -0.00175 0.00088
Ti3 0.00050 0.00036 0.00072
Ti4 -0.00235 0.00098 0.00056
Ti5 0.00063 0.00395 0.00082
Ti6 0.00005 -0.00168 -0.00197
Br1 0.00103 -0.00087 -0.00070
Br2 0.00019 -0.00018 -0.00077
Br3 -0.00098 0.00002 -0.00163
Br4 0.00213 0.00039 0.00314
Br5 -0.00183 0.00194 0.00072
Br6 0.00847 -0.00084 0.01135
Br7 -0.00215 -0.00403 0.00030
Br8 -0.00145 0.00142 -0.00188
Br9 -0.00047 0.00017 0.00124
Br10 0.00070 -0.00025 -0.00050
Br11 -0.00129 -0.00167 0.00048
Br12 -0.00047 0.00053 -0.00109
Br13 -0.00091 0.00048 0.00020
Br14 0.00246 0.00206 0.00046
Br15 0.00040 0.00239 0.00109
Br16 0.00675 -0.00136 -0.01091
Br17 -0.00206 0.00293 0.00094
Br18 0.00158 -0.00043 -0.00252
Br19 0.00035 0.00076 -0.00056
Br20 0.00175 0.00257 0.00027
Br21 -0.00028 -0.00024 -0.00028
Br22 0.00195 -0.00399 -0.00016
Br23 -0.11309 -0.16311 0.00260
Br24 0.00268 0.00214 -0.00099
Br25 -0.00101 0.00107 -0.00075
Br26 0.00185 -0.00001 -0.00249
Br27 -0.00228 -0.00036 -0.00242
Br28 0.00142 0.00000 0.00187
Br29 -0.00736 0.01206 -0.00002
Br30 0.00090 -0.00002 -0.00141
Br31 -0.00004 0.00114 -0.00038
Br32 0.00197 0.00251 -0.00023
Br33 -0.00165 0.00068 0.00179
Br34 -0.00058 0.00061 -0.00040
Br35 -0.00216 -0.00226 -0.00044
Br36 0.00071 -0.00002 0.00125
Sn1 0.00059 -0.00230 0.00289
Sn2 -0.00417 -0.00110 0.00143
Pb1 0.00186 -0.00224 0.00115

Br23 moved by -0.00631 -0.01361 0.00001
Ti1 -0.10969 -0.15771 0.00268
Ti2 -0.00048 -0.00341 -0.00117
Ti3 -0.00026 0.00303 0.00284
Ti4 0.00055 -0.00179 -0.00089
Ti5 0.00308 0.00332 -0.00177
Ti6 -0.00059 0.00023 0.00081
Br1 0.00023 0.00021 -0.00072
Br2 0.00002 -0.00046 -0.00037
Br3 -0.00171 -0.00009 -0.00229
Br4 0.00254 -0.00006 0.00118
Br5 -0.00101 0.00047 0.00068
Br6 -0.00449 0.00122 -0.00721
Br7 -0.00273 -0.00431 -0.00010
Br8 0.00147 -0.00191 0.00008
Br9 -0.00162 0.00002 0.00285
Br10 0.00066 -0.00020 -0.00054
Br11 -0.00189 -0.00257 0.00044
Br12 -0.00022 -0.00023 -0.00015
Br13 -0.00203 0.00163 0.00008
Br14 -0.00250 -0.00100 -0.00078
Br15 0.00063 -0.00246 0.00176
Br16 -0.00548 0.00121 0.00818
Br17 -0.00099 0.00203 -0.00029
Br18 0.00236 -0.00062 -0.00382
Br19 0.00021 -0.00028 0.00008
Br20 0.00276 0.00405 -0.00016
Br21 -0.00021 -0.00067 -0.00005
Br22 0.00076 -0.00164 0.00053
Br23 0.11672 0.16708 -0.00268
Br24 -0.00265 -0.00065 -0.00005
Br25 -0.00067 0.00005 -0.00055
Br26 0.00062 -0.00097 -0.00045
Br27 -0.00036 -0.00024 -0.00084
Br28 0.00102 -0.00010 0.00136
Br29 0.00410 -0.00744 -0.00037
Br30 0.00163 -0.00007 -0.00251
Br31 -0.00146 0.00028 -0.00045
Br32 0.00253 0.00276 0.00000
Br33 -0.00214 0.00057 0.00268
Br34 -0.00009 -0.00077 0.00016
Br35 -0.00264 -0.00320 -0.00059
Br36 0.00138 0.00010 0.00193
Sn1 0.00016 0.00086 0.00067
Sn2 0.00263 -0.00036 0.00172
Pb1 -0.00013 0.00411 -0.00197

Br23 moved by 0.00630 0.00012 0.01361
Ti1 0.03110 0.03392 0.01120
Ti2 0.00066 -0.00246 -0.00009
Ti3 0.00014 0.00132 0.00150
Ti4 -0.00141 0.00026 0.00008
Ti5 0.00160 0.00381 -0.00036
Ti6 0.00005 -0.00130 -0.00048
Br1 0.00064 -0.00049 -0.00061
Br2 0.00010 -0.00030 -0.00059
Br3 -0.00119 -0.00004 -0.00179
Br4 0.00209 0.00027 0.00242
Br5 -0.00151 0.00138 0.00070
Br6 0.00577 0.00472 0.00216
Br7 -0.00245 -0.00421 0.00014
Br8 0.00130 -0.00101 0.00012
Br9 -0.00083 0.00011 0.00168
Br10 0.00073 -0.00034 -0.00056
Br11 -0.00146 -0.00197 0.00043
Br12 -0.00037 0.00021 -0.00072
Br13 -0.00131 0.00092 0.00017
Br14 0.00130 0.00158 0.00089
Br15 0.00041 0.00034 0.00128
Br16 0.00079 -0.00349 -0.00508
Br17 -0.00212 0.00323 0.00249
Br18 0.00186 -0.00049 -0.00304
Br19 0.00024 0.00037 -0.00040
Br20 0.00223 0.00333 0.00010
Br21 -0.00029 -0.00037 -0.00022
Br22 0.00279 -0.00432 0.00081
Br23 -0.03575 -0.03926 -0.01539
Br24 0.00016 0.00067 -0.00004
Br25 -0.00087 0.00064 -0.00067
Br26 0.00103 -0.00026 -0.00140
Br27 -0.00120 -0.00025 -0.00013
Br28 0.00130 -0.00003 0.00171
Br29 -0.00504 0.00364 -0.00026
Br30 0.00111 -0.00003 -0.00175
Br31 -0.00063 0.00077 -0.00036
Br32 0.00209 0.00244 -0.00009
Br33 -0.00188 0.00063 0.00220
Br34 -0.00044 0.00010 -0.00020
Br35 -0.00231 -0.00261 -0.00053
Br36 0.00103 0.00002 0.00154
Sn1 0.00049 -0.00097 0.00202
Sn2 -0.00140 -0.00071 0.00095
Pb1 0.00146 0.00022 0.00016

Br23 moved by -0.00630 -0.00012 -0.01361
Ti1 -0.02903 -0.03420 -0.01202
Ti2 0.00060 -0.00269 -0.00020
Ti3 0.00011 0.00207 0.00205
Ti4 -0.00043 -0.00102 -0.00040
Ti5 0.00209 0.00345 -0.00055
Ti6 -0.00057 -0.00018 -0.00068
Br1 0.00062 -0.00017 -0.00081
Br2 0.00010 -0.00034 -0.00055
Br3 -0.00149 -0.00004 -0.00211
Br4 0.00257 0.00007 0.00191
Br5 -0.00133 0.00104 0.00070
Br6 -0.00185 -0.00455 0.00212
Br7 -0.00243 -0.00411 0.00007
Br8 -0.00133 0.00058 -0.00195
Br9 -0.00125 0.00008 0.00239
Br10 0.00063 -0.00011 -0.00048
Br11 -0.00172 -0.00225 0.00049
Br12 -0.00033 0.00009 -0.00052
Br13 -0.00163 0.00118 0.00011
Br14 -0.00136 -0.00053 -0.00122
Br15 0.00062 -0.00051 0.00156
Br16 0.00054 0.00327 0.00217
Br17 -0.00096 0.00178 -0.00171
Br18 0.00207 -0.00056 -0.00329
Br19 0.00032 0.00011 -0.00008
Br20 0.00228 0.00328 0.00000
Br21 -0.00020 -0.00054 -0.00010
Br22 0.00001 -0.00141 -0.00041
Br23 0.03179 0.03357 0.01513
Br24 -0.00020 0.00078 -0.00095
Br25 -0.00081 0.00048 -0.00062
Br26 0.00147 -0.00073 -0.00158
Br27 -0.00145 -0.00036 -0.00323
Br28 0.00115 -0.00007 0.00152
Br29 0.00165 0.00120 -0.00015
Br30 0.00142 -0.00007 -0.00216
Br31 -0.00086 0.00065 -0.00048
Br32 0.00240 0.00280 -0.00014
Br33 -0.00190 0.00062 0.00227
Br34 -0.00023 -0.00027 -0.00005
Br35 -0.00250 -0.00285 -0.00049
Br36 0.00105 0.00006 0.00164
Sn1 0.00027 -0.00047 0.00156
Sn2 -0.00014 -0.00077 0.00220
Pb1 0.00026 0.00167 -0.00098

Br24 moved by 0.01500 0.00000 0.00000
Ti1 -0.00026 -0.00153 -0.00044
Ti2 0.00072 -0.00251 -0.00069
Ti3 0.00102 0.00218 0.00115
Ti4 -0.00100 -0.00039 -0.00031
Ti5 0.00289 0.00307 -0.00119
Ti6 0.00045 -0.00074 -0.00217
Br1 0.00443 -0.00349 0.00369
Br2 0.00004 -0.00032 -0.00045
Br3 -0.00125 -0.00004 -0.00180
Br4 0.00265 0.00015 0.00280
Br5 -0.00037 0.00287 -0.00051
Br6 0.00228 0.00007 0.00244
Br7 -0.00138 -0.00590 -0.00115
Br8 0.00006 -0.00001 -0.00069
Br9 -0.00107 -0.00002 0.00204
Br10 0.00070 -0.00028 -0.00050
Br11 -0.00176 -0.00233 0.00052
Br12 -0.00037 0.00026 -0.00046
Br13 -0.00161 0.00121 0.00015
Br14 -0.00131 0.00041 -0.00119
Br15 0.00345 -0.00210 -0.00005
Br16 0.00137 -0.00026 -0.00194
Br17 -0.00171 0.00272 0.00038
Br18 0.00175 -0.00068 -0.00294
Br19 0.00031 0.00028 -0.00020
Br20 0.00226 0.00332 0.00006
Br21 0.00104 -0.00109 0.00082
Br22 0.00134 -0.00287 0.00022
Br23 0.00004 -0.00069 -0.00060
Br24 -0.07135 -0.00031 -0.07687
Br25 -0.00096 0.00064 -0.00051
Br26 0.00094 -0.00022 -0.00122
Br27 -0.00062 0.00005 -0.00099
Br28 0.00125 -0.00009 0.00168
Br29 -0.00200 0.00271 -0.00022
Br30 0.00031 -0.00003 -0.00082
Br31 0.00287 0.00408 0.00390
Br32 0.00242 0.00281 -0.00014
Br33 -0.00217 0.00063 0.00248
Br34 -0.00010 -0.00018 -0.00017
Br35 -0.00250 -0.00282 -0.00048
Br36 0.00107 0.00009 0.00166
Sn1 0.00056 -0.00101 0.00131
Sn2 0.05655 0.00141 0.07472
Pb1 -0.00101 0.00096 -0.00132

Br24 moved by -0.01500 0.00000 0.00000
Ti1 0.00195 0.00099 -0.00078
Ti2 0.00056 -0.00264 0.00043
Ti3 -0.00078 0.00124 0.00239
Ti4 -0.00083 -0.00039 -0.00002
Ti5 0.00078 0.00417 0.00027
Ti6 -0.00099 -0.00073 0.00101
Br1 -0.00309 0.00274 -0.00503
Br2 0.00016 -0.00032 -0.00069
Br3 -0.00144 -0.00003 -0.00210
Br4 0.00201 0.00019 0.00153
Br5 -0.00243 -0.00043 0.00187
Br6 0.00175 0.00025 0.00185
Br7 -0.00346 -0.00246 0.00132
Br8 -0.00004 -0.00045 -0.00112
Br9 -0.00102 0.00021 0.00204
Br10 0.00065 -0.00016 -0.00054
Br11 -0.00142 -0.00189 0.00040
Br12 -0.00033 0.00003 -0.00079
Br13 -0.00133 0.00090 0.00012
Br14 0.00119 0.00060 0.00081
Br15 -0.00248 0.00199 0.00296
Br16 -0.00004 0.00003 -0.00094
Br17 -0.00135 0.00227 0.00029
Br18 0.00219 -0.00039 -0.00339
Br19 0.00025 0.00018 -0.00028
Br20 0.00224 0.00329 0.00005
Br21 -0.00158 0.00021 -0.00117
Br22 0.00140 -0.00281 0.00016
Br23 -0.00377 -0.00481 0.00080
Br24 0.07032 0.00166 0.07284
Br25 -0.00073 0.00048 -0.00079
Br26 0.00156 -0.00075 -0.00177
Br27 -0.00207 -0.00067 -0.00234
Br28 0.00120 -0.00001 0.00156
Br29 -0.00136 0.00207 -0.00017
Br30 0.00222 -0.00006 -0.00309
Br31 -0.00430 -0.00257 -0.00465
Br32 0.00207 0.00245 -0.00008
Br33 -0.00161 0.00062 0.00198
Br34 -0.00057 0.00001 -0.00007
Br35 -0.00231 -0.00265 -0.00055
Br36 0.00102 -0.00001 0.00152
Sn1 0.00020 -0.00043 0.00226
Sn2 -0.05713 -0.00281 -0.06863
Pb1 0.00272 0.00090 0.00049

Br24 moved by 0.00631 0.01361 -0.00001
Ti1 0.00061 -0.00141 -0.00085
Ti2 0.00098 -0.00258 0.00032
Ti3 0.00065 0.00216 0.00207
Ti4 -0.00113 -0.00097 0.00000
Ti5 0.00218 0.00375 -0.00135
Ti6 0.00003 -0.00060 -0.00127
Br1 -0.00142 -0.00094 -0.00169
Br2 0.00006 -0.00034 -0.00043
Br3 -0.00131 -0.00002 -0.00191
Br4 0.00248 0.00022 0.00245
Br5 -0.00005 0.00315 -0.00065
Br6 0.00218 0.00015 0.00239
Br7 -0.00292 -0.00369 0.00039
Br8 0.00020 -0.00012 -0.00101
Br9 -0.00093 0.00004 0.00191
Br10 0.00061 -0.00014 -0.00049
Br11 -0.00167 -0.00227 0.00046
Br12 -0.00032 0.00019 -0.00050
Br13 -0.00170 0.00137 0.00016
Br14 -0.00067 -0.00104 -0.00057
Br15 0.00003 -0.00005 0.00152
Br16 0.00077 -0.00007 -0.00161
Br17 -0.00161 0.00252 0.00038
Br18 0.00239 0.00180 -0.00383
Br19 0.00033 0.00036 -0.00021
Br20 0.00215 0.00320 0.00004
Br21 0.00042 -0.00064 -0.00059
Br22 0.00123 -0.00269 0.00024
Br23 -0.00009 -0.00095 -0.00071
Br24 -0.03060 -0.01666 -0.03445
Br25 -0.00094 0.00064 -0.00049
Br26 0.00058 0.00217 -0.00055
Br27 -0.00108 0.00012 -0.00173
Br28 0.00102 -0.00013 0.00143
Br29 -0.00210 0.00281 -0.00019
Br30 0.00086 -0.00012 -0.00147
Br31 0.00473 0.00337 0.00446
Br32 0.00255 0.00307 -0.00013
Br33 -0.00184 0.00062 0.00217
Br34 -0.00009 -0.00027 -0.00034
Br35 -0.00224 -0.00250 -0.00052
Br36 0.00128 0.00001 0.00188
Sn1 0.00047 -0.00105 0.00128
Sn2 0.02450 0.00635 0.03341
Pb1 -0.00055 0.00119 0.00058

Br24 moved by -0.00631 -0.01361 0.00001
Ti1 0.00108 0.00087 -0.00038
Ti2 0.00029 -0.00257 -0.00059
Ti3 -0.00039 0.00128 0.00146
Ti4 -0.00070 0.00020 -0.00032
Ti5 0.00149 0.00349 0.00045
Ti6 -0.00058 -0.00087 0.00013
Br1 0.00266 0.00030 0.00024
Br2 0.00014 -0.00030 -0.00071
Br3 -0.00138 -0.00005 -0.00200
Br4 0.00219 0.00012 0.00187
Br5 -0.00272 -0.00068 0.00200
Br6 0.00186 0.00017 0.00190
Br7 -0.00195 -0.00462 -0.00017
Br8 -0.00018 -0.00033 -0.00080
Br9 -0.00116 0.00015 0.00216
Br10 0.00075 -0.00031 -0.00055
Br11 -0.00151 -0.00196 0.00046
Br12 -0.00037 0.00010 -0.00075
Br13 -0.00123 0.00073 0.00012
Br14 0.00055 0.00205 0.00017
Br15 0.00102 -0.00013 0.00133
Br16 0.00055 -0.00016 -0.00127
Br17 -0.00145 0.00247 0.00030
Br18 0.00155 -0.00274 -0.00251
Br19 0.00023 0.00011 -0.00027
Br20 0.00237 0.00342 0.00006
Br21 -0.00091 -0.00026 0.00027
Br22 0.00151 -0.00299 0.00014
Br23 -0.00366 -0.00456 0.00092
Br24 0.03067 0.01846 0.03353
Br25 -0.00075 0.00047 -0.00080
Br26 0.00194 -0.00329 -0.00245
Br27 -0.00160 -0.00074 -0.00158
Br28 0.00143 0.00003 0.00181
Br29 -0.00126 0.00198 -0.00020
Br30 0.00169 0.00003 -0.00245
Br31 -0.00612 -0.00189 -0.00522
Br32 0.00194 0.00218 -0.00009
Br33 -0.00194 0.00063 0.00229
Br34 -0.00057 0.00010 0.00010
Br35 -0.00257 -0.00297 -0.00051
Br36 0.00080 0.00007 0.00130
Sn1 0.00029 -0.00038 0.00230
Sn2 -0.02623 -0.00825 -0.03027
Pb1 0.00226 0.00067 -0.00143

Br24 moved by 0.00630 0.00012 0.01361
Ti1 -0.00033 -0.00119 -0.00002
Ti2 0.00011 -0.00170 -0.00209
Ti3 0.00015 0.00317 0.00101
Ti4 -0.00139 -0.00028 -0.00028
Ti5 0.00196 0.00216 -0.00134
Ti6 0.00067 -0.00074 -0.00228
Br1 0.00536 -0.00323 0.00225
Br2 0.00001 -0.00024 -0.00018
Br3 -0.00116 -0.00003 -0.00167
Br4 0.00261 0.00015 0.00277
Br5 -0.00181 0.00013 0.00102
Br6 0.00218 0.00004 0.00218
Br7 -0.00285 -0.00310 0.00036
Br8 0.00021 -0.00009 -0.00075
Br9 -0.00098 -0.00001 0.00190
Br10 0.00112 -0.00084 -0.00019
Br11 -0.00188 -0.00239 0.00050
Br12 -0.00028 0.00039 -0.00027
Br13 -0.00179 0.00154 0.00012
Br14 -0.00001 0.00060 0.00796
Br15 0.00067 -0.00041 0.00126
Br16 0.00144 -0.00029 -0.00200
Br17 -0.00184 0.00278 0.00038
Br18 0.00170 -0.00082 -0.00306
Br19 0.00034 0.00039 -0.00012
Br20 0.00221 0.00323 0.00011
Br21 0.00202 -0.00175 0.00098
Br22 0.00152 -0.00298 0.00019
Br23 -0.00153 -0.00208 0.00047
Br24 -0.10101 -0.00255 -0.15382
Br25 -0.00097 0.00088 -0.00039
Br26 0.00088 0.00001 -0.00134
Br27 0.00004 -0.00001 -0.00002
Br28 0.00152 -0.00004 0.00203
Br29 -0.00182 0.00252 -0.00024
Br30 0.00036 -0.00003 0.00008
Br31 0.00382 0.00381 0.00263
Br32 0.00246 0.00290 -0.00012
Br33 -0.00248 0.00062 0.00294
Br34 -0.00006 -0.00017 -0.00038
Br35 -0.00270 -0.00317 -0.00050
Br36 0.00134 0.00005 0.00206
Sn1 0.00055 -0.00161 0.00058
Sn2 0.09162 0.00271 0.13693
Pb1 -0.00197 0.00171 0.00032

Br24 moved by -0.00630 -0.00012 -0.01361
Ti1 0.00199 0.00062 -0.00122
Ti2 0.00117 -0.00344 0.00184
Ti3 0.00010 0.00022 0.00252
Ti4 -0.00044 -0.00049 -0.00004
Ti5 0.00173 0.00510 0.00041
Ti6 -0.00121 -0.00073 0.00113
Br1 -0.00395 0.00245 -0.00359
Br2 0.00019 -0.00039 -0.00096
Br3 -0.00153 -0.00004 -0.00224
Br4 0.00204 0.00019 0.00155
Br5 -0.00103 0.00227 0.00039
Br6 0.00187 0.00028 0.00212
Br7 -0.00202 -0.00520 -0.00015
Br8 -0.00019 -0.00037 -0.00106
Br9 -0.00111 0.00020 0.00218
Br10 0.00023 0.00040 -0.00084
Br11 -0.00130 -0.00183 0.00043
Br12 -0.00041 -0.00009 -0.00097
Br13 -0.00116 0.00057 0.00016
Br14 -0.00013 0.00041 -0.00804
Br15 0.00041 0.00021 0.00159
Br16 -0.00010 0.00006 -0.00090
Br17 -0.00122 0.00221 0.00030
Br18 0.00222 -0.00024 -0.00325
Br19 0.00023 0.00008 -0.00036
Br20 0.00230 0.00338 -0.00001
Br21 -0.00259 0.00090 -0.00135
Br22 0.00123 -0.00270 0.00019
Br23 -0.00213 -0.00335 -0.00031
Br24 0.09447 0.00378 0.14403
Br25 -0.00072 0.00024 -0.00090
Br26 0.00161 -0.00098 -0.00163
Br27 -0.00275 -0.00062 -0.00332
Br28 0.00093 -0.00005 0.00121
Br29 -0.00155 0.00227 -0.00016
Br30 0.00219 -0.00006 -0.00407
Br31 -0.00517 -0.00227 -0.00340
Br32 0.00204 0.00235 -0.00010
Br33 -0.00130 0.00063 0.00152
Br34 -0.00060 0.00000 0.00013
Br35 -0.00212 -0.00230 -0.00052
Br36 0.00075 0.00003 0.00113
Sn1 0.00021 0.00016 0.00299
Sn2 -0.08681 -0.00396 -0.12525
Pb1 0.00365 0.00015 -0.00120

Br25 moved by 0.01500 0.00000 0.00000
Ti1 0.00098 0.00010 -0.00095
Ti2 0.00237 -0.00209 -0.00186
Ti3 -0.00098 0.00169 0.00054
Ti4 -0.00227 -0.00145 -0.00027
Ti5 0.00204 0.00399 -0.00016
Ti6 -0.00053 -0.00114 -0.00057
Br1 0.00058 -0.00037 -0.00076
Br2 0.00416 -0.00452 -0.00366
Br3 -0.00100 -0.00007 -0.00144
Br4 0.00382 -0.00102 0.00173
Br5 -0.00111 0.00085 0.00058
Br6 0.00210 0.00013 0.00225
Br7 -0.00256 -0.00433 0.00009
Br8 -0.00007 -0.00020 -0.00076
Br9 -0.00039 -0.00004 0.00157
Br10 0.00130 0.00137 -0.00145
Br11 -0.00154 -0.00172 0.00046
Br12 0.00328 -0.00377 0.00269
Br13 -0.00145 0.00095 0.00010
Br14 0.00083 0.00148 0.00083
Br15 0.00059 -0.00019 0.00189
Br16 0.00053 -0.00013 -0.00129
Br17 -0.00143 0.00237 0.00033
Br18 0.00165 -0.00048 -0.00288
Br19 -0.00102 0.00096 -0.00029
Br20 0.00196 0.00297 0.00010
Br21 -0.00095 -0.00037 -0.00102
Br22 0.00122 -0.00276 0.00019
Br23 -0.00194 -0.00287 0.00010
Br24 -0.00014 0.00067 -0.00058
Br25 -0.07653 0.07856 -0.00103
Br26 0.00131 -0.00051 -0.00156
Br27 -0.00119 -0.00035 -0.00141
Br28 0.00319 0.00069 0.00369
Br29 -0.00166 0.00228 -0.00015
Br30 0.00279 -0.00122 -0.00165
Br31 -0.00110 0.00058 -0.00051
Br32 0.00411 0.00475 -0.00083
Br33 -0.00262 -0.00024 0.00327
Br34 -0.00056 0.00017 -0.00021
Br35 -0.00176 -0.00230 -0.00065
Br36 0.00088 0.00002 0.00143
Sn1 0.06159 -0.07264 0.00306
Sn2 0.00005 -0.00041 0.00194
Pb1 0.00146 0.00062 -0.00095

Br25 moved by -0.01500 0.00000 0.00000
Ti1 0.00069 -0.00065 -0.00029
Ti2 -0.00108 -0.00308 0.00159
Ti3 0.00122 0.00171 0.00300
Ti4 0.00043 0.00066 -0.00006
Ti5 0.00165 0.00327 -0.00076
Ti6 -0.00001 -0.00033 -0.00059
Br1 0.00068 -0.00028 -0.00067
Br2 -0.00405 0.00397 0.00262
Br3 -0.00168 -0.00001 -0.00247
Br4 0.00089 0.00131 0.00258
Br5 -0.00172 0.00156 0.00082
Br6 0.00194 0.00019 0.00205
Br7 -0.00232 -0.00399 0.00011
Br8 0.00009 -0.00026 -0.00105
Br9 -0.00169 0.00022 0.00250
Br10 0.00002 -0.00183 0.00044
Br11 -0.00164 -0.00251 0.00046
Br12 -0.00406 0.00415 -0.00404
Br13 -0.00149 0.00115 0.00018
Br14 -0.00097 -0.00050 -0.00121
Br15 0.00045 0.00001 0.00096
Br16 0.00080 -0.00009 -0.00159
Br17 -0.00162 0.00261 0.00034
Br18 0.00228 -0.00057 -0.00344
Br19 0.00160 -0.00051 -0.00019
Br20 0.00255 0.00364 0.00000
Br21 0.00048 -0.00054 0.00066
Br22 0.00152 -0.00291 0.00019
Br23 -0.00174 -0.00259 0.00007
Br24 0.00009 0.00078 -0.00041
Br25 0.07614 -0.08071 -0.00019
Br26 0.00119 -0.00048 -0.00143
Br27 -0.00147 -0.00026 -0.00189
Br28 -0.00070 -0.00076 -0.00041
Br29 -0.00170 0.00251 -0.00024
Br30 -0.00021 0.00107 -0.00224
Br31 -0.00040 0.00084 -0.00030
Br32 0.00042 0.00055 0.00058
Br33 -0.00118 0.00150 0.00121
Br34 -0.00010 -0.00033 -0.00003
Br35 -0.00305 -0.00316 -0.00037
Br36 0.00120 0.00006 0.00175
Sn1 -0.06210 0.07441 0.00045
Sn2 -0.00156 -0.00107 0.00120
Pb1 0.00023 0.00125 0.00011

Br25 moved by 0.00631 0.01361 -0.00001
Ti1 0.00076 -0.00091 -0.00009
Ti2 0.00179 -0.00384 -0.00087
Ti3 0.00023 0.00208 0.00156
Ti4 -0.00097 -0.00030 -0.00011
Ti5 0.00175 0.00300 -0.00097
Ti6 0.00151 -0.00156 -0.00057
Br1 0.00049 -0.00012 -0.00067
Br2 -0.00112 -0.00129 -0.00059
Br3 -0.00132 -0.00009 -0.00194
Br4 0.00127 0.00078 0.00204
Br5 -0.00134 0.00097 0.00074
Br6 0.00193 0.00019 0.00202
Br7 -0.00223 -0.00380 0.00011
Br8 0.00004 -0.00026 -0.00093
Br9 -0.00103 0.00015 0.00193
Br10 0.00126 0.00218 -0.00156
Br11 -0.00192 -0.00228 0.00046
Br12 -0.00158 -0.00081 -0.00076
Br13 -0.00162 0.00124 0.00015
Br14 0.00123 0.00167 0.00145
Br15 0.00041 -0.00004 0.00107
Br16 0.00078 -0.00011 -0.00172
Br17 -0.00220 0.00333 0.00034
Br18 0.00185 -0.00053 -0.00304
Br19 -0.00122 0.00958 -0.00029
Br20 0.00256 0.00388 0.00005
Br21 0.00022 -0.00033 0.00012
Br22 0.00143 -0.00293 0.00013
Br23 -0.00164 -0.00239 0.00006
Br24 0.00000 0.00075 -0.00025
Br25 0.04013 -0.08013 0.00045
Br26 0.00116 -0.00050 -0.00137
Br27 -0.00139 -0.00031 -0.00168
Br28 0.00269 0.00104 0.00289
Br29 -0.00183 0.00259 -0.00021
Br30 0.00017 0.00062 -0.00183
Br31 -0.00078 0.00061 0.00009
Br32 0.00374 0.00388 -0.00120
Br33 -0.00213 0.00170 0.00257
Br34 -0.00014 -0.00030 -0.00015
Br35 -0.00249 -0.00279 -0.00045
Br36 0.00117 0.00004 0.00187
Sn1 -0.04159 0.06561 0.00091
Sn2 -0.00043 -0.00134 0.00026
Pb1 0.00035 0.00107 -0.00004

Br25 moved by -0.00631 -0.01361 0.00001
Ti1 0.00092 0.00037 -0.00114
Ti2 -0.00055 -0.00131 0.00064
Ti3 0.00003 0.00131 0.00201
Ti4 -0.00086 -0.00046 -0.00021
Ti5 0.00194 0.00427 0.00005
Ti6 -0.00206 0.00007 -0.00059
Br1 0.00076 -0.00054 -0.00076
Br2 0.00133 0.00062 -0.00056
Br3 -0.00136 0.00001 -0.00196
Br4 0.00341 -0.00043 0.00230
Br5 -0.00150 0.00145 0.00066
Br6 0.00211 0.00013 0.00227
Br7 -0.00264 -0.00453 0.00009
Br8 -0.00001 -0.00019 -0.00088
Br9 -0.00106 0.00003 0.00215
Br10 0.00004 -0.00269 0.00057
Br11 -0.00126 -0.00193 0.00046
Br12 0.00089 0.00108 -0.00047
Br13 -0.00132 0.00086 0.00013
Br14 -0.00140 -0.00069 -0.00187
Br15 0.00062 -0.00014 0.00178
Br16 0.00055 -0.00012 -0.00117
Br17 -0.00086 0.00166 0.00034
Br18 0.00209 -0.00052 -0.00330
Br19 0.00176 -0.00886 -0.00019
Br20 0.00195 0.00273 0.00005
Br21 -0.00071 -0.00058 -0.00046
Br22 0.00132 -0.00276 0.00025
Br23 -0.00204 -0.00307 0.00012
Br24 -0.00004 0.00070 -0.00075
Br25 -0.04016 0.08020 -0.00172
Br26 0.00133 -0.00049 -0.00162
Br27 -0.00127 -0.00030 -0.00161
Br28 -0.00020 -0.00111 0.00039
Br29 -0.00154 0.00220 -0.00018
Br30 0.00238 -0.00071 -0.00209
Br31 -0.00071 0.00082 -0.00092
Br32 0.00080 0.00140 0.00093
Br33 -0.00164 -0.00050 0.00188
Br34 -0.00052 0.00014 -0.00010
Br35 -0.00232 -0.00268 -0.00057
Br36 0.00091 0.00004 0.00130
Sn1 0.04066 -0.06612 0.00263
Sn2 -0.00109 -0.00013 0.00292
Pb1 0.00134 0.00079 -0.00079

Br25 moved by 0.00630 0.00012 0.01361
Ti1 0.00088 0.00014 -0.00096
Ti2 0.00074 -0.00229 -0.00057
Ti3 -0.00011 0.00204 0.00059
Ti4 -0.00158 -0.00044 0.00016
Ti5 0.00196 0.00355 -0.00043
Ti6 -0.00042 -0.00083 -0.00244
Br1 0.00049 -0.00020 -0.00073
Br2 -0.00180 0.00045 -0.00115
Br3 -0.00130 -0.00009 -0.00193
Br4 0.00319 0.00001 0.00302
Br5 -0.00124 0.00091 0.00069
Br6 0.00213 0.00013 0.00231
Br7 -0.00246 -0.00417 0.00009
Br8 -0.00025 -0.00031 -0.00077
Br9 -0.00058 -0.00007 0.00181
Br10 0.00035 -0.00062 -0.00030
Br11 -0.00159 -0.00197 0.00059
Br12 0.00507 -0.00429 0.00198
Br13 -0.00152 0.00109 0.00009
Br14 0.00122 0.00170 0.00104
Br15 0.00075 -0.00014 0.00260
Br16 0.00054 -0.00015 -0.00132
Br17 -0.00145 0.00241 0.00038
Br18 0.00154 -0.00052 -0.00279
Br19 -0.00033 0.00048 -0.00181
Br20 0.00209 0.00306 0.00006
Br21 -0.00217 -0.00024 0.00235
Br22 0.00149 -0.00296 0.00017
Br23 -0.00193 -0.00286 0.00009
Br24 0.00006 0.00079 -0.00034
Br25 -0.03270 0.03423 -0.01761
Br26 0.00123 -0.00048 -0.00145
Br27 -0.00122 -0.00025 -0.00153
Br28 0.00325 0.00093 0.00352
Br29 -0.00161 0.00228 -0.00021
Br30 0.00173 -0.00089 -0.00085
Br31 -0.00059 0.00132 0.00304
Br32 0.00214 0.00261 0.00008
Br33 -0.00211 0.00037 0.00258
Br34 -0.00061 0.00008 -0.00005
Br35 -0.00231 -0.00259 -0.00046
Br36 0.00102 0.00006 0.00153
Sn1 0.02648 -0.03141 0.00898
Sn2 -0.00062 -0.00166 0.00135
Pb1 0.00217 0.00082 -0.00141

Br25 moved by -0.00630 -0.00012 -0.01361
Ti1 0.00079 -0.00069 -0.00028
Ti2 0.00055 -0.00285 0.00029
Ti3 0.00035 0.00135 0.00295
Ti4 -0.00025 -0.00033 -0.00049
Ti5 0.00173 0.00371 -0.00048
Ti6 -0.00012 -0.00063 0.00125
Br1 0.00077 -0.00045 -0.00069
Br2 0.00203 -0.00111 0.00000
Br3 -0.00139 0.00001 -0.00198
Br4 0.00148 0.00032 0.00131
Br5 -0.00159 0.00150 0.00070
Br6 0.00192 0.00019 0.00199
Br7 -0.00241 -0.00415 0.00012
Br8 0.00026 -0.00016 -0.00104
Br9 -0.00151 0.00025 0.00227
Br10 0.00100 0.00019 -0.00075
Br11 -0.00159 -0.00226 0.00033
Br12 -0.00588 0.00466 -0.00328
Br13 -0.00142 0.00101 0.00019
Br14 -0.00137 -0.00073 -0.00143
Br15 0.00029 -0.00003 0.00029
Br16 0.00079 -0.00008 -0.00157
Br17 -0.00160 0.00259 0.00030
Br18 0.00239 -0.00053 -0.00354
Br19 0.00090 -0.00006 0.00134
Br20 0.00241 0.00355 0.00005
Br21 0.00162 -0.00066 -0.00259
Br22 0.00126 -0.00272 0.00021
Br23 -0.00175 -0.00260 0.00008
Br24 -0.00010 0.00065 -0.00065
Br25 0.03091 -0.03313 0.01599
Br26 0.00127 -0.00051 -0.00154
Br27 -0.00144 -0.00035 -0.00176
Br28 -0.00074 -0.00098 -0.00024
Br29 -0.00175 0.00251 -0.00018
Br30 0.00082 0.00077 -0.00304
Br31 -0.00090 0.00010 -0.00402
Br32 0.00235 0.00264 -0.00030
Br33 -0.00168 0.00087 0.00190
Br34 -0.00006 -0.00023 -0.00019
Br35 -0.00249 -0.00287 -0.00056
Br36 0.00106 0.00002 0.00164
Sn1 -0.02555 0.03000 -0.00497
Sn2 -0.00092 0.00017 0.00178
Pb1 -0.00044 0.00105 0.00058

Br26 moved by 0.01500 0.00000 0.00000
Ti1 -0.00047 -0.00023 -0.00087
Ti2 -0.00034 -0.00310 -0.00120
Ti3 -0.00073 0.00067 0.00184
Ti4 0.00016 -0.00171 0.00131
Ti5 0.07621 0.00414 -0.08441
Ti6 -0.00011 -0.00140 0.00017
Br1 0.00116 0.00015 -0.00013
Br2 0.00012 -0.00055 -0.00086
Br3 -0.00180 0.00002 -0.00263
Br4 0.00211 0.00019 0.00182
Br5 -0.00170 0.00145 0.00074
Br6 0.00225 0.00017 0.00277
Br7 0.00235 0.00098 -0.00162
Br8 0.00008 0.00037 -0.00104
Br9 -0.00025 -0.00063 0.00263
Br10 0.00095 -0.00048 -0.00055
Br11 -0.00144 -0.00191 0.00042
Br12 -0.00048 0.00010 -0.00091
Br13 0.00356 -0.00385 -0.00170
Br14 -0.00004 0.00043 -0.00036
Br15 0.00042 0.00006 0.00147
Br16 0.00099 -0.00012 -0.00185
Br17 -0.00174 0.00285 0.00026
Br18 0.00226 -0.00067 -0.00343
Br19 0.00014 -0.00006 -0.00046
Br20 0.00267 0.00390 0.00000
Br21 -0.00050 -0.00053 0.00011
Br22 0.00089 -0.00212 -0.00022
Br23 -0.00029 -0.00277 -0.00086
Br24 -0.00033 0.00011 -0.00075
Br25 -0.00079 0.00044 -0.00069
Br26 -0.08050 -0.00015 0.08776
Br27 0.00019 -0.00073 0.00017
Br28 0.00160 -0.00007 0.00200
Br29 -0.00002 0.00233 -0.00119
Br30 0.00140 0.00005 -0.00226
Br31 -0.00088 0.00052 -0.00049
Br32 0.00239 0.00286 -0.00018
Br33 -0.00217 0.00068 0.00243
Br34 -0.00133 -0.00038 0.00002
Br35 -0.00074 -0.00107 0.00000
Br36 -0.00751 -0.00027 -0.00132
Sn1 0.00059 -0.00002 0.00263
Sn2 -0.00012 0.00013 0.00225
Pb1 0.00180 0.00024 -0.00086

Br26 moved by -0.01500 0.00000 0.00000
Ti1 0.00217 -0.00033 -0.00036
Ti2 0.00163 -0.00204 0.00095
Ti3 0.00100 0.00274 0.00170
Ti4 -0.00203 0.00095 -0.00158
Ti5 -0.07110 0.00314 0.08005
Ti6 -0.00042 -0.00007 -0.00133
Br1 0.00012 -0.00081 -0.00130
Br2 0.00008 -0.00009 -0.00029
Br3 -0.00089 -0.00009 -0.00129
Br4 0.00255 0.00015 0.00251
Br5 -0.00113 0.00096 0.00066
Br6 0.00179 0.00015 0.00152
Br7 -0.00717 -0.00928 0.00175
Br8 -0.00006 -0.00083 -0.00077
Br9 -0.00180 0.00080 0.00143
Br10 0.00040 0.00004 -0.00049
Br11 -0.00174 -0.00232 0.00050
Br12 -0.00022 0.00019 -0.00033
Br13 -0.00644 0.00593 0.00190
Br14 -0.00006 0.00057 -0.00001
Br15 0.00061 -0.00024 0.00138
Br16 0.00033 -0.00011 -0.00102
Br17 -0.00132 0.00215 0.00041
Br18 0.00166 -0.00038 -0.00289
Br19 0.00043 0.00053 -0.00002
Br20 0.00183 0.00270 0.00011
Br21 0.00000 -0.00037 -0.00043
Br22 0.00187 -0.00358 0.00060
Br23 -0.00344 -0.00266 0.00108
Br24 0.00029 0.00132 -0.00024
Br25 -0.00090 0.00068 -0.00060
Br26 0.08172 -0.00087 -0.08723
Br27 -0.00290 0.00015 -0.00351
Br28 0.00084 -0.00003 0.00123
Br29 -0.00340 0.00245 0.00085
Br30 0.00113 -0.00014 -0.00165
Br31 -0.00062 0.00089 -0.00035
Br32 0.00210 0.00240 -0.00004
Br33 -0.00160 0.00057 0.00203
Br34 0.00065 0.00026 -0.00026
Br35 -0.00412 -0.00445 -0.00105
Br36 0.00949 0.00035 0.00451
Sn1 0.00017 -0.00142 0.00095
Sn2 -0.00143 -0.00155 0.00092
Pb1 -0.00010 0.00162 0.00001

Br26 moved by 0.00631 0.01361 -0.00001
Ti1 0.00025 -0.00078 -0.00068
Ti2 0.00029 -0.00280 -0.00039
Ti3 -0.00037 0.00090 0.00202
Ti4 -0.00072 -0.00080 0.00029
Ti5 0.03277 0.01566 -0.03493
Ti6 -0.00024 -0.00110 -0.00015
Br1 0.00154 0.00043 -0.00001
Br2 0.00007 -0.00048 -0.00071
Br3 -0.00152 -0.00002 -0.00225
Br4 0.00222 0.00018 0.00199
Br5 -0.00165 0.00136 0.00071
Br6 0.00211 0.00022 0.00240
Br7 0.00143 -0.00354 -0.00466
Br8 0.00011 0.00052 -0.00094
Br9 -0.00138 0.00038 0.00165
Br10 0.00075 -0.00027 -0.00055
Br11 -0.00149 -0.00198 0.00043
Br12 -0.00041 0.00013 -0.00074
Br13 -0.00078 -0.00275 0.00329
Br14 -0.00010 0.00045 -0.00023
Br15 0.00032 -0.00003 0.00138
Br16 0.00083 -0.00011 -0.00164
Br17 -0.00165 0.00266 0.00029
Br18 0.00221 -0.00060 -0.00342
Br19 0.00023 0.00008 -0.00032
Br20 0.00240 0.00347 0.00002
Br21 -0.00049 -0.00052 0.00002
Br22 0.00119 -0.00255 0.00009
Br23 -0.00161 -0.00207 0.00011
Br24 0.00009 0.00314 -0.00025
Br25 -0.00083 0.00051 -0.00065
Br26 -0.03247 -0.01666 0.03548
Br27 -0.00143 -0.00006 -0.00155
Br28 0.00138 -0.00004 0.00182
Br29 -0.00048 0.00296 -0.00108
Br30 0.00136 -0.00006 -0.00209
Br31 -0.00075 0.00067 -0.00042
Br32 0.00231 0.00270 -0.00008
Br33 -0.00197 0.00070 0.00221
Br34 -0.00190 0.00178 0.00004
Br35 -0.00073 -0.00123 0.00020
Br36 -0.00282 -0.00031 0.00038
Sn1 0.00053 -0.00039 0.00209
Sn2 -0.00057 -0.00035 0.00150
Pb1 0.00196 0.00060 -0.00071

Br26 moved by -0.00631 -0.01361 0.00001
Ti1 0.00145 0.00023 -0.00056
Ti2 0.00098 -0.00235 0.00013
Ti3 0.00063 0.00251 0.00153
Ti4 -0.00112 0.00004 -0.00063
Ti5 -0.02938 -0.00884 0.03414
Ti6 -0.00029 -0.00037 -0.00102
Br1 -0.00025 -0.00107 -0.00140
Br2 0.00013 -0.00016 -0.00043
Br3 -0.00116 -0.00005 -0.00165
Br4 0.00245 0.00016 0.00234
Br5 -0.00118 0.00105 0.00069
Br6 0.00193 0.00010 0.00189
Br7 -0.00619 -0.00478 0.00472
Br8 -0.00009 -0.00101 -0.00087
Br9 -0.00071 -0.00019 0.00243
Br10 0.00061 -0.00018 -0.00049
Br11 -0.00169 -0.00225 0.00049
Br12 -0.00029 0.00017 -0.00049
Br13 -0.00217 0.00489 -0.00300
Br14 0.00000 0.00055 -0.00014
Br15 0.00072 -0.00015 0.00148
Br16 0.00050 -0.00012 -0.00124
Br17 -0.00141 0.00233 0.00038
Br18 0.00171 -0.00045 -0.00291
Br19 0.00033 0.00039 -0.00016
Br20 0.00211 0.00314 0.00008
Br21 0.00000 -0.00039 -0.00035
Br22 0.00156 -0.00314 0.00029
Br23 -0.00207 -0.00339 0.00007
Br24 -0.00014 -0.00160 -0.00076
Br25 -0.00085 0.00061 -0.00065
Br26 0.03517 0.01609 -0.03855
Br27 -0.00123 -0.00055 -0.00174
Br28 0.00106 -0.00006 0.00141
Br29 -0.00294 0.00181 0.00072
Br30 0.00117 -0.00004 -0.00182
Br31 -0.00075 0.00074 -0.00042
Br32 0.00217 0.00256 -0.00014
Br33 -0.00181 0.00055 0.00225
Br34 0.00129 -0.00202 -0.00029
Br35 -0.00415 -0.00428 -0.00126
Br36 0.00492 0.00040 0.00284
Sn1 0.00023 -0.00105 0.00148
Sn2 -0.00093 -0.00109 0.00170
Pb1 -0.00030 0.00127 -0.00012

Br26 moved by 0.00630 0.00012 0.01361
Ti1 0.00256 -0.00028 -0.00093
Ti2 0.00124 -0.00225 0.00035
Ti3 0.00054 0.00206 0.00197
Ti4 -0.00050 -0.00035 -0.00123
Ti5 -0.04099 0.00358 0.07988
Ti6 -0.00039 -0.00020 -0.00136
Br1 0.00184 0.00117 0.00028
Br2 0.00006 -0.00020 -0.00034
Br3 -0.00101 -0.00005 -0.00139
Br4 0.00256 0.00015 0.00253
Br5 -0.00133 0.00113 0.00069
Br6 0.00155 0.00016 0.00173
Br7 -0.00471 -0.00971 -0.00246
Br8 -0.00008 -0.00070 -0.00080
Br9 -0.00016 -0.00095 0.00417
Br10 0.00057 -0.00012 -0.00049
Br11 -0.00171 -0.00227 0.00049
Br12 -0.00024 0.00020 -0.00031
Br13 -0.00371 0.00629 -0.00262
Br14 -0.00014 0.00056 -0.00002
Br15 0.00056 -0.00014 0.00134
Br16 0.00023 -0.00011 -0.00093
Br17 -0.00138 0.00218 0.00038
Br18 0.00188 -0.00045 -0.00319
Br19 0.00035 0.00054 -0.00006
Br20 0.00202 0.00302 0.00005
Br21 -0.00003 -0.00034 -0.00043
Br22 0.00159 -0.00302 0.00151
Br23 -0.00266 -0.00309 0.00046
Br24 0.00010 0.00132 -0.00058
Br25 -0.00088 0.00066 -0.00059
Br26 0.04559 -0.00033 -0.08967
Br27 -0.00061 -0.00102 -0.00126
Br28 0.00107 -0.00001 0.00145
Br29 -0.00253 0.00277 0.00021
Br30 0.00110 -0.00006 -0.00168
Br31 -0.00070 0.00094 -0.00039
Br32 0.00209 0.00245 -0.00011
Br33 -0.00186 0.00054 0.00226
Br34 0.00048 0.00020 -0.00017
Br35 -0.00167 -0.00232 0.00037
Br36 -0.00036 -0.00001 0.00888
Sn1 0.00024 -0.00130 0.00095
Sn2 -0.00070 -0.00193 0.00112
Pb1 0.00013 0.00133 -0.00005

Br26 moved by -0.00630 -0.00012 -0.01361
Ti1 -0.00086 -0.00027 -0.00030
Ti2 0.00002 -0.00290 -0.00065
Ti3 -0.00031 0.00131 0.00159
Ti4 -0.00132 -0.00043 0.00090
Ti5 0.04652 0.00371 -0.08191
Ti6 -0.00014 -0.00127 0.00019
Br1 -0.00053 -0.00177 -0.00167
Br2 0.00014 -0.00044 -0.00080
Br3 -0.00167 -0.00002 -0.00250
Br4 0.00211 0.00019 0.00180
Br5 -0.00151 0.00129 0.00071
Br6 0.00248 0.00016 0.00256
Br7 -0.00020 0.00141 0.00270
Br8 0.00010 0.00025 -0.00101
Br9 -0.00188 0.00109 -0.00002
Br10 0.00079 -0.00033 -0.00055
Br11 -0.00148 -0.00196 0.00043
Br12 -0.00045 0.00010 -0.00093
Br13 0.00074 -0.00420 0.00293
Br14 0.00003 0.00045 -0.00034
Br15 0.00048 -0.00003 0.00151
Br16 0.00110 -0.00011 -0.00195
Br17 -0.00168 0.00281 0.00029
Br18 0.00206 -0.00060 -0.00314
Br19 0.00021 -0.00007 -0.00042
Br20 0.00249 0.00360 0.00006
Br21 -0.00046 -0.00057 0.00010
Br22 0.00116 -0.00267 -0.00105
Br23 -0.00103 -0.00238 -0.00028
Br24 -0.00015 0.00012 -0.00042
Br25 -0.00081 0.00046 -0.00070
Br26 -0.04501 -0.00067 0.08783
Br27 -0.00206 0.00045 -0.00203
Br28 0.00137 -0.00008 0.00180
Br29 -0.00085 0.00202 -0.00060
Br30 0.00143 -0.00004 -0.00223
Br31 -0.00080 0.00048 -0.00045
Br32 0.00239 0.00280 -0.00011
Br33 -0.00193 0.00071 0.00221
Br34 -0.00114 -0.00035 -0.00006
Br35 -0.00317 -0.00315 -0.00142
Br36 0.00255 0.00009 -0.00594
Sn1 0.00052 -0.00013 0.00262
Sn2 -0.00081 0.00043 0.00204
Pb1 0.00157 0.00054 -0.00078

Br27 moved by 0.01500 0.00000 0.00000
Ti1 0.00203 0.00114 -0.00207
Ti2 0.07110 -0.00196 0.08021
Ti3 0.00070 0.00227 0.00229
Ti4 -0.00074 -0.00100 -0.00094
Ti5 0.00037 0.00335 -0.00061
Ti6 -0.00118 -0.00028 0.00041
Br1 0.00073 -0.00050 -0.00045
Br2 0.00009 -0.00045 -0.00056
Br3 -0.00117 0.00006 -0.00162
Br4 0.00205 0.00013 0.00199
Br5 -0.00129 0.00094 0.00072
Br6 0.00273 0.00087 0.00158
Br7 -0.00211 -0.00349 0.00013
Br8 0.00083 -0.00094 -0.00180
Br9 -0.00130 0.00010 0.00242
Br10 0.00527 -0.00495 0.00119
Br11 -0.00131 -0.00187 0.00050
Br12 -0.00024 0.00013 -0.00046
Br13 -0.00106 0.00062 0.00010
Br14 -0.00034 0.00044 0.00029
Br15 0.00052 0.00001 0.00157
Br16 0.00021 -0.00017 -0.00073
Br17 -0.00115 0.00193 0.00038
Br18 0.00200 -0.00054 -0.00322
Br19 0.00029 0.00017 -0.00037
Br20 0.00699 0.00810 0.00198
Br21 -0.00062 0.00039 0.00009
Br22 0.00113 -0.00251 0.00028
Br23 -0.00240 -0.00354 0.00049
Br24 0.00072 0.00067 0.00072
Br25 -0.00070 0.00042 -0.00059
Br26 0.00282 -0.00135 -0.00139
Br27 -0.07930 0.00005 -0.08573
Br28 0.00095 0.00005 0.00121
Br29 -0.00154 0.00214 -0.00013
Br30 0.00259 0.00025 -0.00368
Br31 -0.00057 0.00086 -0.00017
Br32 0.00238 0.00281 -0.00008
Br33 -0.01026 0.00070 0.00493
Br34 -0.00044 0.00011 -0.00006
Br35 -0.00288 -0.00319 -0.00052
Br36 0.00329 -0.00122 0.00126
Sn1 0.00014 -0.00039 0.00163
Sn2 -0.00091 -0.00030 -0.00009
Pb1 0.00158 -0.00005 -0.00114

Br27 moved by -0.01500 0.00000 0.00000
Ti1 -0.00031 -0.00167 0.00088
Ti2 -0.07107 -0.00319 -0.08375
Ti3 -0.00046 0.00112 0.00126
Ti4 -0.00110 0.00023 0.00061
Ti5 0.00330 0.00391 -0.00032
Ti6 0.00063 -0.00119 -0.00155
Br1 0.00053 -0.00016 -0.00098
Br2 0.00011 -0.00019 -0.00058
Br3 -0.00151 -0.00013 -0.00228
Br4 0.00261 0.00021 0.00233
Br5 -0.00155 0.00148 0.00068
Br6 0.00126 -0.00057 0.00270
Br7 -0.00276 -0.00482 0.00007
Br8 -0.00084 0.00049 0.00000
Br9 -0.00079 0.00008 0.00166
Br10 -0.00397 0.00453 -0.00229
Br11 -0.00186 -0.00235 0.00042
Br12 -0.00045 0.00017 -0.00078
Br13 -0.00187 0.00148 0.00018
Br14 0.00022 0.00057 -0.00065
Br15 0.00051 -0.00019 0.00128
Br16 0.00113 -0.00006 -0.00217
Br17 -0.00190 0.00306 0.00030
Br18 0.00193 -0.00051 -0.00311
Br19 0.00027 0.00029 -0.00011
Br20 -0.00254 -0.00153 -0.00195
Br21 0.00011 -0.00131 -0.00042
Br22 0.00161 -0.00317 0.00010
Br23 -0.00130 -0.00194 -0.00032
Br24 -0.00074 0.00078 -0.00168
Br25 -0.00099 0.00069 -0.00070
Br26 -0.00028 0.00031 -0.00157
Br27 0.07774 -0.00059 0.08582
Br28 0.00149 -0.00014 0.00203
Br29 -0.00184 0.00266 -0.00026
Br30 -0.00001 -0.00033 -0.00029
Br31 -0.00091 0.00056 -0.00067
Br32 0.00211 0.00245 -0.00014
Br33 0.00658 0.00055 -0.00045
Br34 -0.00022 -0.00028 -0.00019
Br35 -0.00192 -0.00225 -0.00050
Br36 -0.00114 0.00124 0.00188
Sn1 0.00062 -0.00105 0.00195
Sn2 -0.00062 -0.00116 0.00323
Pb1 0.00014 0.00196 0.00031

Br27 moved by 0.00631 0.01361 -0.00001
Ti1 0.00167 0.00048 -0.00129
Ti2 0.03099 0.01034 0.03449
Ti3 0.00009 0.00169 0.00193
Ti4 -0.00090 -0.00069 -0.00060
Ti5 0.00079 0.00362 0.00016
Ti6 -0.00074 -0.00050 0.00006
Br1 0.00064 -0.00038 -0.00061
Br2 0.00011 -0.00040 -0.00056
Br3 -0.00122 -0.00005 -0.00180
Br4 0.00217 0.00020 0.00199
Br5 -0.00141 0.00117 0.00071
Br6 0.00294 0.00103 0.00120
Br7 -0.00228 -0.00385 0.00010
Br8 -0.00058 0.00008 -0.00066
Br9 -0.00117 0.00010 0.00222
Br10 0.00117 -0.00410 -0.00373
Br11 -0.00144 -0.00197 0.00047
Br12 -0.00031 0.00016 -0.00055
Br13 -0.00136 0.00090 0.00011
Br14 -0.00013 0.00046 0.00000
Br15 0.00055 -0.00007 0.00153
Br16 0.00047 -0.00015 -0.00117
Br17 -0.00133 0.00215 0.00034
Br18 0.00205 -0.00057 -0.00332
Br19 0.00029 0.00026 -0.00031
Br20 0.00596 0.00364 0.00487
Br21 -0.00058 0.00265 0.00020
Br22 0.00126 -0.00270 0.00024
Br23 -0.00211 -0.00312 0.00032
Br24 0.00063 0.00099 0.00017
Br25 -0.00082 0.00051 -0.00055
Br26 0.00150 -0.00042 -0.00201
Br27 -0.03413 -0.01606 -0.03796
Br28 0.00120 0.00000 0.00164
Br29 -0.00165 0.00228 -0.00011
Br30 0.00248 0.00044 -0.00332
Br31 -0.00070 0.00078 -0.00032
Br32 0.00233 0.00274 -0.00009
Br33 -0.00551 0.00045 0.00351
Br34 -0.00039 0.00000 -0.00005
Br35 -0.00223 -0.00138 -0.00046
Br36 0.00081 0.00006 0.00149
Sn1 0.00031 -0.00075 0.00174
Sn2 -0.00065 -0.00050 0.00110
Pb1 0.00128 0.00050 -0.00115

Br27 moved by -0.00631 -0.01361 0.00001
Ti1 0.00003 -0.00101 0.00008
Ti2 -0.02936 -0.01505 -0.03454
Ti3 0.00015 0.00169 0.00162
Ti4 -0.00094 -0.00009 0.00026
Ti5 0.00288 0.00365 -0.00106
Ti6 0.00020 -0.00097 -0.00120
Br1 0.00062 -0.00028 -0.00081
Br2 0.00009 -0.00024 -0.00059
Br3 -0.00146 -0.00002 -0.00210
Br4 0.00249 0.00014 0.00233
Br5 -0.00143 0.00125 0.00069
Br6 0.00105 -0.00074 0.00311
Br7 -0.00259 -0.00447 0.00010
Br8 0.00060 -0.00054 -0.00115
Br9 -0.00093 0.00009 0.00186
Br10 0.00019 0.00363 0.00271
Br11 -0.00173 -0.00226 0.00045
Br12 -0.00039 0.00014 -0.00069
Br13 -0.00158 0.00120 0.00017
Br14 0.00002 0.00055 -0.00036
Br15 0.00049 -0.00011 0.00132
Br16 0.00086 -0.00008 -0.00171
Br17 -0.00173 0.00284 0.00034
Br18 0.00189 -0.00048 -0.00302
Br19 0.00028 0.00021 -0.00017
Br20 -0.00157 0.00296 -0.00491
Br21 0.00008 -0.00342 -0.00052
Br22 0.00149 -0.00298 0.00014
Br23 -0.00158 -0.00236 -0.00016
Br24 -0.00064 0.00047 -0.00113
Br25 -0.00086 0.00060 -0.00074
Br26 0.00100 -0.00058 -0.00098
Br27 0.03124 0.01500 0.03452
Br28 0.00125 -0.00010 0.00160
Br29 -0.00172 0.00251 -0.00028
Br30 0.00011 -0.00052 -0.00064
Br31 -0.00079 0.00065 -0.00051
Br32 0.00216 0.00252 -0.00013
Br33 0.00171 0.00078 0.00101
Br34 -0.00028 -0.00016 -0.00019
Br35 -0.00257 -0.00414 -0.00057
Br36 0.00127 0.00002 0.00169
Sn1 0.00044 -0.00068 0.00183
Sn2 -0.00087 -0.00096 0.00204
Pb1 0.00043 0.00135 0.00030

Br27 moved by 0.00630 0.00012 0.01361
Ti1 0.00151 0.00096 -0.00286
Ti2 0.10118 -0.00167 0.14730
Ti3 0.00108 0.00258 0.00268
Ti4 -0.00062 -0.00144 -0.00159
Ti5 -0.00122 0.00385 0.00036
Ti6 -0.00158 -0.00005 0.00071
Br1 0.00084 -0.00065 -0.00018
Br2 0.00007 -0.00060 -0.00054
Br3 -0.00102 0.00007 -0.00139
Br4 0.00205 0.00005 0.00205
Br5 -0.00119 0.00078 0.00075
Br6 0.00178 -0.00017 0.00371
Br7 -0.00171 -0.00325 0.00016
Br8 -0.00102 0.00094 -0.00036
Br9 -0.00150 0.00011 0.00275
Br10 0.00697 -0.00976 -0.00146
Br11 -0.00124 -0.00182 0.00053
Br12 -0.00017 0.00010 -0.00033
Br13 -0.00076 0.00034 0.00004
Br14 -0.00047 0.00033 0.00075
Br15 0.00059 0.00009 0.00168
Br16 -0.00006 -0.00017 -0.00024
Br17 -0.00099 0.00176 0.00037
Br18 0.00204 -0.00051 -0.00328
Br19 0.00030 0.00013 -0.00041
Br20 0.00860 0.01273 -0.00080
Br21 -0.00068 0.00085 -0.00006
Br22 0.00099 -0.00224 0.00032
Br23 -0.00255 -0.00365 0.00208
Br24 0.00091 0.00034 0.00140
Br25 -0.00056 0.00037 -0.00061
Br26 0.00360 -0.00154 -0.00184
Br27 -0.10859 -0.00054 -0.16085
Br28 0.00075 0.00018 0.00090
Br29 -0.00142 0.00200 -0.00015
Br30 0.00181 -0.00041 -0.00312
Br31 -0.00051 0.00097 0.00005
Br32 0.00247 0.00293 -0.00007
Br33 -0.00791 0.00077 0.01176
Br34 -0.00043 0.00027 -0.00004
Br35 -0.00323 -0.00335 -0.00052
Br36 0.00167 -0.00040 0.00202
Sn1 -0.00008 -0.00011 0.00147
Sn2 -0.00112 0.00007 -0.00161
Pb1 0.00143 -0.00122 -0.00152

Br27 moved by -0.00630 -0.00012 -0.01361
Ti1 0.00021 -0.00149 0.00166
Ti2 -0.10718 -0.00349 -0.15725
Ti3 -0.00085 0.00079 0.00088
Ti4 -0.00122 0.00068 0.00126
Ti5 0.00493 0.00341 -0.00120
Ti6 0.00107 -0.00143 -0.00192
Br1 0.00042 -0.00001 -0.00124
Br2 0.00013 -0.00004 -0.00060
Br3 -0.00167 -0.00014 -0.00251
Br4 0.00263 0.00029 0.00229
Br5 -0.00165 0.00164 0.00065
Br6 0.00224 0.00049 0.00055
Br7 -0.00316 -0.00507 0.00005
Br8 0.00104 -0.00141 -0.00147
Br9 -0.00059 0.00008 0.00133
Br10 -0.00568 0.00947 0.00049
Br11 -0.00194 -0.00242 0.00039
Br12 -0.00053 0.00019 -0.00091
Br13 -0.00218 0.00177 0.00024
Br14 0.00036 0.00068 -0.00110
Br15 0.00044 -0.00027 0.00117
Br16 0.00138 -0.00006 -0.00264
Br17 -0.00208 0.00325 0.00031
Br18 0.00189 -0.00054 -0.00306
Br19 0.00027 0.00034 -0.00007
Br20 -0.00415 -0.00627 0.00098
Br21 0.00019 -0.00179 -0.00028
Br22 0.00176 -0.00344 0.00007
Br23 -0.00115 -0.00183 -0.00180
Br24 -0.00093 0.00110 -0.00236
Br25 -0.00112 0.00075 -0.00068
Br26 -0.00103 0.00051 -0.00114
Br27 0.11315 -0.00001 0.16706
Br28 0.00169 -0.00028 0.00235
Br29 -0.00195 0.00278 -0.00024
Br30 0.00070 0.00031 -0.00074
Br31 -0.00097 0.00046 -0.00088
Br32 0.00202 0.00232 -0.00015
Br33 0.00424 0.00048 -0.00746
Br34 -0.00023 -0.00044 -0.00021
Br35 -0.00155 -0.00208 -0.00050
Br36 0.00036 0.00049 0.00112
Sn1 0.00084 -0.00133 0.00210
Sn2 -0.00041 -0.00153 0.00476
Pb1 0.00027 0.00309 0.00071

Br28 moved by 0.01500 0.00000 0.00000
Ti1 0.00106 -0.00092 -0.00132
Ti2 0.00128 -0.00199 0.00032
Ti3 0.07277 0.00050 0.08529
Ti4 0.00014 0.00091 -0.00160
Ti5 0.00102 0.00451 -0.00050
Ti6 0.00036 -0.00146 -0.00124
Br1 0.00077 -0.00046 -0.00068
Br2 0.00015 -0.00032 -0.00098
Br3 -0.00053 0.00073 -0.00257
Br4 0.00245 0.00022 0.00237
Br5 0.00341 -0.00377 0.00259
Br6 0.00214 0.00026 0.00242
Br7 -0.00266 -0.00436 0.00006
Br8 0.00085 0.00020 -0.00116
Br9 -0.00149 0.00004 0.00270
Br10 0.00081 -0.00048 -0.00049
Br11 -0.00108 -0.00262 -0.00005
Br12 -0.00004 0.00015 -0.00049
Br13 -0.00007 -0.00037 -0.00024
Br14 -0.00015 0.00046 0.00008
Br15 0.00037 -0.00036 0.00129
Br16 0.00044 -0.00010 -0.00106
Br17 -0.00173 0.00276 0.00036
Br18 -0.00651 -0.00002 -0.00020
Br19 0.00220 -0.00040 0.00089
Br20 0.00175 0.00282 0.00003
Br21 0.00082 -0.00098 -0.00253
Br22 0.00152 -0.00306 0.00025
Br23 -0.00172 -0.00256 0.00011
Br24 0.00000 0.00049 -0.00018
Br25 0.00108 0.00123 0.00062
Br26 0.00163 -0.00049 -0.00183
Br27 -0.00160 -0.00020 -0.00205
Br28 -0.07951 0.00033 -0.08769
Br29 -0.00193 0.00276 -0.00011
Br30 0.00088 0.00034 -0.00157
Br31 -0.00085 0.00044 -0.00018
Br32 0.00180 0.00194 0.00026
Br33 -0.00189 0.00061 0.00222
Br34 -0.00002 -0.00046 -0.00039
Br35 0.00280 0.00214 0.00172
Br36 0.00130 0.00018 0.00181
Sn1 -0.00129 -0.00067 0.00198
Sn2 -0.00070 0.00001 0.00071
Pb1 -0.00004 0.00207 0.00099

Br28 moved by -0.01500 0.00000 0.00000
Ti1 0.00062 0.00037 0.00009
Ti2 0.00001 -0.00314 -0.00058
Ti3 -0.07121 0.00284 -0.07838
Ti4 -0.00201 -0.00170 0.00122
Ti5 0.00269 0.00273 -0.00040
Ti6 -0.00092 -0.00005 0.00007
Br1 0.00048 -0.00020 -0.00075
Br2 0.00005 -0.00032 -0.00015
Br3 -0.00211 -0.00078 -0.00132
Br4 0.00222 0.00012 0.00196
Br5 -0.00620 0.00617 -0.00112
Br6 0.00190 0.00005 0.00188
Br7 -0.00221 -0.00396 0.00015
Br8 -0.00085 -0.00067 -0.00064
Br9 -0.00061 0.00015 0.00139
Br10 0.00055 0.00003 -0.00055
Br11 -0.00207 -0.00160 0.00096
Br12 -0.00066 0.00014 -0.00076
Br13 -0.00292 0.00252 0.00054
Br14 0.00003 0.00054 -0.00045
Br15 0.00067 0.00019 0.00158
Br16 0.00089 -0.00013 -0.00183
Br17 -0.00134 0.00224 0.00032
Br18 0.01035 -0.00102 -0.00615
Br19 -0.00169 0.00090 -0.00142
Br20 0.00276 0.00377 0.00008
Br21 -0.00133 0.00009 0.00225
Br22 0.00123 -0.00263 0.00013
Br23 -0.00197 -0.00289 0.00006
Br24 -0.00005 0.00096 -0.00081
Br25 -0.00282 -0.00014 -0.00196
Br26 0.00087 -0.00050 -0.00115
Br27 -0.00106 -0.00040 -0.00126
Br28 0.08079 -0.00040 0.08748
Br29 -0.00144 0.00203 -0.00028
Br30 0.00165 -0.00042 -0.00235
Br31 -0.00065 0.00098 -0.00066
Br32 0.00270 0.00333 -0.00048
Br33 -0.00190 0.00064 0.00224
Br34 -0.00065 0.00031 0.00015
Br35 -0.00755 -0.00757 -0.00267
Br36 0.00078 -0.00010 0.00135
Sn1 0.00207 -0.00077 0.00160
Sn2 -0.00082 -0.00148 0.00245
Pb1 0.00174 -0.00022 -0.00185

Br28 moved by 0.00631 0.01361 -0.00001
Ti1 0.00087 -0.00059 -0.00101
Ti2 0.00067 -0.00256 -0.00001
Ti3 0.02884 0.01335 0.03482
Ti4 -0.00018 0.00025 -0.00082
Ti5 0.00163 0.00364 -0.00031
Ti6 0.00004 -0.00062 -0.00110
Br1 0.00069 -0.00035 -0.00072
Br2 0.00011 -0.00023 -0.00074
Br3 -0.00029 0.00092 -0.00296
Br4 0.00245 0.00014 0.00229
Br5 -0.00127 -0.00249 -0.00267
Br6 0.00211 0.00016 0.00227
Br7 -0.00242 -0.00416 0.00009
Br8 0.00054 0.00012 -0.00114
Br9 -0.00122 0.00006 0.00227
Br10 0.00068 -0.00024 -0.00051
Br11 -0.00187 -0.00184 0.00058
Br12 -0.00023 0.00020 -0.00058
Br13 -0.00169 0.00118 0.00036
Br14 -0.00008 0.00049 -0.00010
Br15 0.00047 -0.00025 0.00132
Br16 0.00056 -0.00011 -0.00127
Br17 -0.00168 0.00269 0.00036
Br18 -0.00128 -0.00038 -0.00173
Br19 0.00043 0.00066 -0.00031
Br20 0.00240 0.00489 0.00010
Br21 0.00095 -0.00051 -0.00224
Br22 0.00140 -0.00293 0.00028
Br23 -0.00176 -0.00262 0.00010
Br24 -0.00005 0.00056 -0.00035
Br25 0.00060 0.00160 0.00051
Br26 0.00139 -0.00048 -0.00159
Br27 -0.00136 -0.00025 -0.00162
Br28 -0.03197 -0.01552 -0.03362
Br29 -0.00180 0.00253 -0.00015
Br30 0.00067 0.00188 -0.00128
Br31 -0.00076 0.00060 -0.00034
Br32 0.00205 0.00235 0.00012
Br33 -0.00183 0.00058 0.00211
Br34 -0.00020 -0.00040 -0.00039
Br35 0.00181 -0.00237 0.00463
Br36 0.00104 0.00008 0.00155
Sn1 -0.00026 -0.00125 0.00190
Sn2 -0.00073 -0.00045 0.00130
Pb1 0.00053 0.00168 0.00057

Br28 moved by -0.00631 -0.01361 0.00001
Ti1 0.00081 0.00004 -0.00022
Ti2 0.00062 -0.00257 -0.00025
Ti3 -0.02897 -0.01037 -0.03151
Ti4 -0.00167 -0.00104 0.00047
Ti5 0.00206 0.00362 -0.00060
Ti6 -0.00058 -0.00085 -0.00005
Br1 0.00056 -0.00030 -0.00071
Br2 0.00008 -0.00041 -0.00039
Br3 -0.00234 -0.00097 -0.00096
Br4 0.00222 0.00020 0.00204
Br5 -0.00157 0.00495 0.00406
Br6 0.00193 0.00016 0.00202
Br7 -0.00245 -0.00416 0.00012
Br8 -0.00053 -0.00060 -0.00067
Br9 -0.00087 0.00013 0.00181
Br10 0.00068 -0.00021 -0.00053
Br11 -0.00130 -0.00239 0.00034
Br12 -0.00047 0.00009 -0.00067
Br13 -0.00125 0.00092 -0.00009
Br14 -0.00003 0.00052 -0.00027
Br15 0.00057 0.00007 0.00154
Br16 0.00077 -0.00012 -0.00162
Br17 -0.00138 0.00230 0.00032
Br18 0.00524 -0.00067 -0.00466
Br19 0.00013 -0.00020 -0.00017
Br20 0.00210 0.00179 0.00001
Br21 -0.00147 -0.00039 0.00198
Br22 0.00135 -0.00276 0.00010
Br23 -0.00192 -0.00284 0.00007
Br24 0.00000 0.00089 -0.00065
Br25 -0.00235 -0.00052 -0.00186
Br26 0.00111 -0.00051 -0.00140
Br27 -0.00130 -0.00035 -0.00167
Br28 0.03468 0.01584 0.03705
Br29 -0.00157 0.00226 -0.00025
Br30 0.00188 -0.00208 -0.00266
Br31 -0.00074 0.00082 -0.00050
Br32 0.00245 0.00292 -0.00034
Br33 -0.00195 0.00066 0.00236
Br34 -0.00047 0.00025 0.00015
Br35 -0.00650 -0.00309 -0.00550
Br36 0.00104 0.00000 0.00162
Sn1 0.00104 -0.00019 0.00168
Sn2 -0.00079 -0.00102 0.00187
Pb1 0.00117 0.00017 -0.00143

Br28 moved by 0.00630 0.00012 0.01361
Ti1 0.00120 -0.00132 -0.00199
Ti2 0.00171 -0.00163 0.00070
Ti3 0.10931 0.00036 0.15914
Ti4 -0.00046 0.00067 -0.00248
Ti5 0.00068 0.00481 -0.00027
Ti6 -0.00003 -0.00218 -0.00143
Br1 0.00079 -0.00054 -0.00061
Br2 0.00048 -0.00032 -0.00111
Br3 -0.00157 -0.00047 -0.00027
Br4 0.00261 0.00020 0.00260
Br5 0.00487 -0.00858 -0.00050
Br6 0.00229 0.00026 0.00264
Br7 -0.00273 -0.00444 0.00005
Br8 0.00084 0.00004 -0.00107
Br9 -0.00176 0.00003 0.00317
Br10 0.00091 -0.00064 -0.00046
Br11 -0.00184 -0.00102 0.00072
Br12 0.00036 0.00015 -0.00023
Br13 -0.00089 0.00013 0.00064
Br14 -0.00021 0.00042 0.00033
Br15 0.00043 -0.00037 0.00127
Br16 0.00025 -0.00009 -0.00070
Br17 -0.00188 0.00304 0.00036
Br18 -0.00409 -0.00035 0.00644
Br19 0.00297 -0.00029 0.00120
Br20 0.00133 0.00258 0.00000
Br21 -0.00075 -0.00193 -0.00103
Br22 0.00164 -0.00319 0.00024
Br23 -0.00165 -0.00247 0.00013
Br24 0.00004 0.00040 0.00002
Br25 0.00180 0.00122 0.00089
Br26 0.00176 -0.00045 -0.00198
Br27 -0.00182 -0.00007 -0.00237
Br28 -0.11560 0.00143 -0.16874
Br29 -0.00206 0.00302 -0.00008
Br30 0.00076 0.00059 -0.00156
Br31 -0.00087 0.00020 -0.00004
Br32 0.00167 0.00193 0.00145
Br33 -0.00186 0.00065 0.00219
Br34 0.00012 -0.00055 -0.00043
Br35 0.00429 0.00674 -0.00136
Br36 0.00134 0.00023 0.00175
Sn1 -0.00304 -0.00075 0.00153
Sn2 -0.00062 0.00048 -0.00001
Pb1 -0.00070 0.00208 0.00122

Br28 moved by -0.00630 -0.00012 -0.01361
Ti1 0.00048 0.00076 0.00075
Ti2 -0.00042 -0.00349 -0.00096
Ti3 -0.10172 0.00290 -0.14593
Ti4 -0.00140 -0.00146 0.00213
Ti5 0.00299 0.00249 -0.00065
Ti6 -0.00050 0.00071 0.00024
Br1 0.00047 -0.00012 -0.00082
Br2 -0.00028 -0.00033 -0.00003
Br3 -0.00110 0.00039 -0.00360
Br4 0.00205 0.00014 0.00174
Br5 -0.00765 0.01084 0.00182
Br6 0.00175 0.00006 0.00166
Br7 -0.00215 -0.00389 0.00015
Br8 -0.00082 -0.00049 -0.00075
Br9 -0.00033 0.00016 0.00090
Br10 0.00045 0.00019 -0.00058
Br11 -0.00134 -0.00320 0.00020
Br12 -0.00106 0.00014 -0.00101
Br13 -0.00202 0.00194 -0.00036
Br14 0.00010 0.00059 -0.00070
Br15 0.00061 0.00019 0.00158
Br16 0.00108 -0.00014 -0.00218
Br17 -0.00118 0.00196 0.00032
Br18 0.00792 -0.00069 -0.01261
Br19 -0.00249 0.00081 -0.00173
Br20 0.00316 0.00399 0.00010
Br21 0.00030 0.00104 0.00062
Br22 0.00110 -0.00249 0.00014
Br23 -0.00203 -0.00298 0.00005
Br24 -0.00009 0.00104 -0.00102
Br25 -0.00357 -0.00015 -0.00223
Br26 0.00074 -0.00054 -0.00102
Br27 -0.00084 -0.00054 -0.00094
Br28 0.11080 -0.00141 0.16253
Br29 -0.00131 0.00177 -0.00031
Br30 0.00176 -0.00067 -0.00233
Br31 -0.00063 0.00121 -0.00080
Br32 0.00283 0.00333 -0.00176
Br33 -0.00192 0.00060 0.00228
Br34 -0.00079 0.00038 0.00017
Br35 -0.00903 -0.01205 0.00027
Br36 0.00075 -0.00015 0.00144
Sn1 0.00382 -0.00069 0.00204
Sn2 -0.00089 -0.00194 0.00318
Pb1 0.00237 -0.00019 -0.00201

Br29 moved by 0.01500 0.00000 0.00000
Ti1 0.06989 -0.07998 -0.00153
Ti2 0.00035 -0.00249 -0.00041
Ti3 0.00086 0.00264 0.00264
Ti4 -0.00231 -0.00012 0.00018
Ti5 0.00096 0.00360 0.00054
Ti6 -0.00014 0.00005 0.00007
Br1 0.00070 -0.00111 -0.00069
Br2 -0.00002 -0.00039 -0.00042
Br3 -0.00098 0.00001 -0.00154
Br4 0.00212 0.00009 0.00185
Br5 -0.00125 0.00090 0.00066
Br6 0.00687 -0.00188 0.00692
Br7 -0.00202 -0.00371 0.00013
Br8 -0.00027 -0.00059 -0.00086
Br9 -0.00071 0.00008 0.00138
Br10 0.00079 -0.00039 -0.00051
Br11 -0.00181 -0.00247 0.00046
Br12 0.00062 0.00109 -0.00151
Br13 -0.00120 0.00084 0.00029
Br14 -0.00033 0.00016 -0.00015
Br15 0.00057 -0.00034 0.00156
Br16 0.00511 -0.00182 -0.00624
Br17 -0.00136 0.00214 0.00026
Br18 0.00284 0.00036 -0.00225
Br19 0.00004 0.00006 0.00037
Br20 0.00229 0.00338 0.00012
Br21 -0.00005 -0.00073 -0.00031
Br22 0.00381 -0.00243 0.00163
Br23 -0.01032 -0.00510 0.00037
Br24 -0.00034 0.00041 -0.00049
Br25 -0.00083 0.00039 -0.00058
Br26 0.00297 0.00009 -0.00323
Br27 -0.00118 -0.00034 -0.00142
Br28 0.00098 -0.00006 0.00133
Br29 -0.07855 0.08509 -0.00055
Br30 0.00142 -0.00008 -0.00218
Br31 -0.00174 0.00013 -0.00043
Br32 0.00359 0.00265 0.00060
Br33 -0.00189 0.00067 0.00223
Br34 0.00048 -0.00142 0.00001
Br35 -0.00286 -0.00317 -0.00105
Br36 0.00076 0.00006 0.00132
Sn1 0.00103 -0.00006 0.00089
Sn2 0.00041 0.00115 0.00153
Pb1 0.00070 0.00266 -0.00099

Br29 moved by -0.01500 0.00000 0.00000
Ti1 -0.06941 0.08266 0.00031
Ti2 0.00092 -0.00265 0.00014
Ti3 -0.00058 0.00075 0.00087
Ti4 0.00046 -0.00064 -0.00050
Ti5 0.00271 0.00367 -0.00144
Ti6 -0.00039 -0.00152 -0.00123
Br1 0.00056 0.00045 -0.00074
Br2 0.00022 -0.00025 -0.00074
Br3 -0.00170 -0.00009 -0.00236
Br4 0.00255 0.00025 0.00248
Br5 -0.00160 0.00153 0.00074
Br6 -0.00289 0.00228 -0.00265
Br7 -0.00285 -0.00460 0.00008
Br8 0.00030 0.00013 -0.00095
Br9 -0.00137 0.00011 0.00268
Br10 0.00057 -0.00005 -0.00053
Br11 -0.00137 -0.00175 0.00046
Br12 -0.00134 -0.00081 0.00027
Br13 -0.00173 0.00125 -0.00001
Br14 0.00022 0.00085 -0.00021
Br15 0.00047 0.00016 0.00129
Br16 -0.00383 0.00166 0.00337
Br17 -0.00170 0.00285 0.00042
Br18 0.00105 -0.00143 -0.00407
Br19 0.00052 0.00041 -0.00087
Br20 0.00222 0.00323 -0.00001
Br21 -0.00043 -0.00018 -0.00002
Br22 -0.00098 -0.00322 -0.00119
Br23 0.00673 -0.00037 -0.00019
Br24 0.00030 0.00104 -0.00050
Br25 -0.00087 0.00073 -0.00072
Br26 -0.00042 -0.00105 0.00019
Br27 -0.00148 -0.00027 -0.00187
Br28 0.00147 -0.00003 0.00192
Br29 0.07623 -0.08365 0.00010
Br30 0.00111 -0.00001 -0.00173
Br31 0.00024 0.00130 -0.00041
Br32 0.00095 0.00258 -0.00079
Br33 -0.00189 0.00058 0.00224
Br34 -0.00113 0.00122 -0.00026
Br35 -0.00196 -0.00230 0.00004
Br36 0.00131 0.00002 0.00184
Sn1 -0.00025 -0.00139 0.00273
Sn2 -0.00192 -0.00262 0.00163
Pb1 0.00098 -0.00077 0.00014

Br29 moved by 0.00631 0.01361 -0.00001
Ti1 -0.04422 0.08442 -0.00039
Ti2 0.00096 -0.00268 0.00016
Ti3 0.00053 0.00140 0.00093
Ti4 0.00089 0.00054 0.00024
Ti5 0.00239 0.00390 -0.00090
Ti6 -0.00038 -0.00161 -0.00118
Br1 0.00059 0.00023 -0.00073
Br2 0.00016 -0.00030 -0.00079
Br3 -0.00170 -0.00013 -0.00229
Br4 0.00251 0.00021 0.00249
Br5 -0.00164 0.00155 0.00068
Br6 -0.00055 -0.00225 -0.00349
Br7 -0.00266 -0.00441 0.00007
Br8 0.00017 0.00024 -0.00102
Br9 -0.00152 0.00010 0.00240
Br10 0.00056 -0.00005 -0.00053
Br11 -0.00134 -0.00170 0.00046
Br12 0.00143 0.00162 -0.00255
Br13 -0.00158 0.00103 0.00005
Br14 0.00004 0.00068 -0.00017
Br15 0.00042 0.00019 0.00127
Br16 -0.00182 -0.00242 0.00440
Br17 -0.00174 0.00284 0.00036
Br18 0.00315 0.00061 -0.00106
Br19 0.00039 0.00014 -0.00077
Br20 0.00222 0.00324 -0.00004
Br21 -0.00038 -0.00019 -0.00004
Br22 0.00273 -0.00203 0.00088
Br23 -0.00291 0.00496 0.00016
Br24 0.00013 0.00087 -0.00051
Br25 -0.00094 0.00073 -0.00069
Br26 0.00192 0.00036 -0.00182
Br27 -0.00150 -0.00032 -0.00183
Br28 0.00145 -0.00007 0.00196
Br29 0.04336 -0.09076 -0.00103
Br30 0.00113 -0.00002 -0.00176
Br31 -0.00011 0.00208 -0.00043
Br32 0.00127 0.00216 -0.00044
Br33 -0.00189 0.00060 0.00223
Br34 -0.00066 0.00081 -0.00055
Br35 -0.00219 -0.00266 -0.00013
Br36 0.00113 0.00003 0.00168
Sn1 0.00046 -0.00117 0.00300
Sn2 -0.00138 -0.00182 0.00158
Pb1 0.00112 -0.00093 0.00011

Br29 moved by -0.00631 -0.01361 0.00001
Ti1 0.04391 -0.08361 -0.00083
Ti2 0.00031 -0.00246 -0.00042
Ti3 -0.00030 0.00198 0.00266
Ti4 -0.00270 -0.00138 -0.00055
Ti5 0.00132 0.00336 -0.00005
Ti6 -0.00015 0.00015 0.00002
Br1 0.00067 -0.00090 -0.00070
Br2 0.00004 -0.00034 -0.00035
Br3 -0.00099 0.00006 -0.00163
Br4 0.00215 0.00013 0.00184
Br5 -0.00119 0.00087 0.00071
Br6 0.00462 0.00253 0.00777
Br7 -0.00222 -0.00392 0.00014
Br8 -0.00015 -0.00070 -0.00079
Br9 -0.00057 0.00008 0.00168
Br10 0.00080 -0.00040 -0.00051
Br11 -0.00185 -0.00254 0.00046
Br12 -0.00219 -0.00137 0.00138
Br13 -0.00137 0.00109 0.00023
Br14 -0.00016 0.00033 -0.00019
Br15 0.00062 -0.00037 0.00158
Br16 0.00318 0.00215 -0.00727
Br17 -0.00132 0.00215 0.00031
Br18 0.00073 -0.00170 -0.00535
Br19 0.00018 0.00034 0.00028
Br20 0.00229 0.00337 0.00014
Br21 -0.00011 -0.00072 -0.00028
Br22 0.00002 -0.00360 -0.00048
Br23 -0.00087 -0.01018 0.00002
Br24 -0.00018 0.00057 -0.00049
Br25 -0.00074 0.00039 -0.00060
Br26 0.00060 -0.00132 -0.00117
Br27 -0.00115 -0.00028 -0.00146
Br28 0.00099 -0.00003 0.00127
Br29 -0.04464 0.09414 0.00063
Br30 0.00140 -0.00008 -0.00215
Br31 -0.00140 -0.00073 -0.00041
Br32 0.00324 0.00312 0.00021
Br33 -0.00189 0.00065 0.00223
Br34 -0.00001 -0.00098 0.00032
Br35 -0.00261 -0.00278 -0.00089
Br36 0.00096 0.00005 0.00151
Sn1 0.00028 -0.00028 0.00055
Sn2 -0.00012 0.00037 0.00158
Pb1 0.00057 0.00281 -0.00095

Br29 moved by 0.00630 0.00012 0.01361
Ti1 0.02887 -0.03305 0.01129
Ti2 0.00048 -0.00253 -0.00039
Ti3 0.00042 0.00185 0.00266
Ti4 -0.00103 0.00039 0.00007
Ti5 0.00167 0.00342 -0.00041
Ti6 -0.00017 -0.00049 -0.00038
Br1 0.00066 -0.00065 -0.00067
Br2 0.00003 -0.00037 -0.00048
Br3 -0.00115 -0.00003 -0.00176
Br4 0.00226 0.00015 0.00204
Br5 -0.00144 0.00115 0.00064
Br6 0.00561 -0.00476 0.00223
Br7 -0.00229 -0.00402 0.00013
Br8 -0.00016 -0.00037 -0.00090
Br9 -0.00093 0.00008 0.00181
Br10 0.00073 -0.00030 -0.00051
Br11 -0.00167 -0.00225 0.00046
Br12 -0.00095 -0.00020 -0.00024
Br13 -0.00150 0.00112 0.00018
Br14 -0.00013 0.00035 -0.00019
Br15 0.00056 -0.00019 0.00150
Br16 0.00095 0.00298 -0.00510
Br17 -0.00150 0.00235 0.00026
Br18 0.00315 0.00043 -0.00201
Br19 0.00001 -0.00011 0.00256
Br20 0.00226 0.00335 0.00005
Br21 -0.00016 -0.00057 -0.00023
Br22 0.00365 -0.00253 0.00141
Br23 -0.00506 -0.00365 -0.00002
Br24 -0.00018 0.00061 -0.00053
Br25 -0.00079 0.00045 -0.00065
Br26 0.00104 -0.00073 -0.00137
Br27 -0.00121 -0.00026 -0.00154
Br28 0.00120 -0.00004 0.00159
Br29 -0.03398 0.03612 -0.01756
Br30 0.00130 -0.00006 -0.00201
Br31 -0.00116 0.00047 -0.00050
Br32 0.00309 0.00215 0.00055
Br33 -0.00192 0.00064 0.00228
Br34 -0.00044 -0.00038 0.00025
Br35 -0.00217 -0.00235 0.00139
Br36 0.00103 0.00005 0.00155
Sn1 0.00065 -0.00011 0.00145
Sn2 -0.00029 0.00004 0.00165
Pb1 0.00065 0.00182 -0.00057

Br29 moved by -0.00630 -0.00012 -0.01361
Ti1 -0.02676 0.03216 -0.01212
Ti2 0.00079 -0.00262 0.00012
Ti3 -0.00018 0.00151 0.00085
Ti4 -0.00080 -0.00116 -0.00039
Ti5 0.00202 0.00384 -0.00051
Ti6 -0.00036 -0.00097 -0.00078
Br1 0.00059 -0.00001 -0.00076
Br2 0.00017 -0.00027 -0.00066
Br3 -0.00154 -0.00004 -0.00214
Br4 0.00240 0.00019 0.00228
Br5 -0.00141 0.00127 0.00076
Br6 -0.00169 0.00522 0.00205
Br7 -0.00259 -0.00430 0.00007
Br8 0.00019 -0.00009 -0.00091
Br9 -0.00115 0.00011 0.00226
Br10 0.00063 -0.00014 -0.00052
Br11 -0.00151 -0.00199 0.00046
Br12 0.00025 0.00050 -0.00100
Br13 -0.00144 0.00098 0.00010
Br14 0.00001 0.00065 -0.00018
Br15 0.00047 0.00001 0.00135
Br16 0.00038 -0.00321 0.00219
Br17 -0.00156 0.00264 0.00042
Br18 0.00073 -0.00152 -0.00435
Br19 0.00055 0.00058 -0.00291
Br20 0.00225 0.00326 0.00006
Br21 -0.00033 -0.00034 -0.00009
Br22 -0.00082 -0.00312 -0.00099
Br23 0.00136 -0.00184 0.00018
Br24 0.00013 0.00084 -0.00047
Br25 -0.00089 0.00066 -0.00064
Br26 0.00146 -0.00027 -0.00161
Br27 -0.00144 -0.00035 -0.00176
Br28 0.00125 -0.00006 0.00166
Br29 0.03027 -0.03105 0.01677
Br30 0.00123 -0.00004 -0.00191
Br31 -0.00035 0.00095 -0.00034
Br32 0.00144 0.00308 -0.00075
Br33 -0.00186 0.00061 0.00219
Br34 -0.00022 0.00020 -0.00048
Br35 -0.00263 -0.00311 -0.00251
Br36 0.00105 0.00003 0.00163
Sn1 0.00011 -0.00132 0.00212
Sn2 -0.00121 -0.00150 0.00152
Pb1 0.00104 0.00006 -0.00027

Br30 moved by 0.01500 0.00000 0.00000
Ti1 0.00095 0.00037 0.00017
Ti2 -0.00075 -0.00221 0.00021
Ti3 0.00076 0.00260 0.00264
Ti4 -0.00122 -0.00065 -0.00004
Ti5 0.00247 0.00279 0.00030
Ti6 0.06963 -0.00213 -0.08285
Br1 0.00035 -0.00030 -0.00106
Br2 0.00039 -0.00028 -0.00059
Br3 -0.00131 0.00002 -0.00189
Br4 -0.00638 0.00046 -0.00014
Br5 -0.00049 0.00212 0.00159
Br6 0.00179 0.00015 0.00178
Br7 -0.00154 -0.00507 0.00099
Br8 0.00005 -0.00010 -0.00114
Br9 -0.00091 0.00009 0.00185
Br10 0.00102 -0.00088 -0.00052
Br11 0.00328 0.00266 -0.00173
Br12 0.00033 -0.00005 -0.00012
Br13 -0.00167 0.00130 0.00011
Br14 0.00002 0.00052 -0.00095
Br15 0.00025 -0.00005 0.00111
Br16 0.00085 -0.00020 -0.00181
Br17 0.00310 -0.00233 -0.00156
Br18 0.00214 -0.00057 -0.00347
Br19 0.00011 -0.00002 -0.00025
Br20 0.00262 0.00371 0.00010
Br21 0.00050 -0.00036 -0.00145
Br22 0.00139 -0.00286 0.00024
Br23 -0.00205 -0.00304 0.00001
Br24 -0.00098 0.00071 -0.00107
Br25 0.00064 -0.00133 -0.00083
Br26 0.00139 -0.00045 -0.00174
Br27 -0.00005 0.00038 -0.00164
Br28 0.00084 -0.00054 0.00125
Br29 -0.00153 0.00217 -0.00023
Br30 -0.07645 0.00043 0.08389
Br31 -0.00104 0.00072 -0.00071
Br32 0.00240 0.00285 -0.00015
Br33 0.00057 0.00205 0.00255
Br34 -0.00018 -0.00021 -0.00038
Br35 -0.00263 -0.00302 -0.00053
Br36 0.00070 0.00047 0.00128
Sn1 -0.00049 0.00046 0.00211
Sn2 0.00036 -0.00079 0.00343
Pb1 0.00074 0.00041 0.00122

Br30 moved by -0.01500 0.00000 0.00000
Ti1 0.00072 -0.00092 -0.00141
Ti2 0.00204 -0.00294 -0.00049
Ti3 -0.00054 0.00084 0.00091
Ti4 -0.00061 -0.00012 -0.00029
Ti5 0.00119 0.00443 -0.00121
Ti6 -0.06898 0.00062 0.07848
Br1 0.00091 -0.00035 -0.00036
Br2 -0.00020 -0.00036 -0.00054
Br3 -0.00137 -0.00009 -0.00201
Br4 0.01095 -0.00012 0.00449
Br5 -0.00231 0.00029 -0.00018
Br6 0.00225 0.00016 0.00251
Br7 -0.00330 -0.00325 -0.00077
Br8 -0.00003 -0.00036 -0.00066
Br9 -0.00118 0.00010 0.00222
Br10 0.00032 0.00045 -0.00052
Br11 -0.00641 -0.00687 0.00257
Br12 -0.00104 0.00036 -0.00113
Br13 -0.00128 0.00081 0.00016
Br14 -0.00014 0.00049 0.00059
Br15 0.00078 -0.00013 0.00175
Br16 0.00048 -0.00002 -0.00107
Br17 -0.00611 0.00731 0.00217
Br18 0.00180 -0.00048 -0.00287
Br19 0.00046 0.00051 -0.00023
Br20 0.00188 0.00289 0.00001
Br21 -0.00102 -0.00055 0.00116
Br22 0.00136 -0.00282 0.00014
Br23 -0.00164 -0.00242 0.00016
Br24 0.00094 0.00074 0.00006
Br25 -0.00237 0.00250 -0.00047
Br26 0.00112 -0.00054 -0.00126
Br27 -0.00265 -0.00102 -0.00164
Br28 0.00161 0.00043 0.00199
Br29 -0.00184 0.00262 -0.00016
Br30 0.07796 -0.00046 -0.08447
Br31 -0.00045 0.00070 -0.00013
Br32 0.00209 0.00241 -0.00007
Br33 -0.00443 -0.00087 0.00189
Br34 -0.00050 0.00006 0.00014
Br35 -0.00218 -0.00245 -0.00050
Br36 0.00138 -0.00037 0.00190
Sn1 0.00126 -0.00193 0.00144
Sn2 -0.00189 -0.00068 -0.00026
Pb1 0.00097 0.00146 -0.00208

Br30 moved by 0.00631 0.01361 -0.00001
Ti1 0.00092 -0.00008 -0.00037
Ti2 0.00052 -0.00232 0.00069
Ti3 0.00046 0.00258 0.00197
Ti4 -0.00106 -0.00064 -0.00009
Ti5 0.00201 0.00376 0.00001
Ti6 0.02765 0.01068 -0.03343
Br1 0.00056 -0.00034 -0.00087
Br2 0.00012 -0.00028 -0.00049
Br3 -0.00134 -0.00004 -0.00192
Br4 -0.00093 0.00005 0.00124
Br5 -0.00017 0.00245 0.00172
Br6 0.00194 0.00016 0.00202
Br7 -0.00285 -0.00374 -0.00014
Br8 0.00005 -0.00016 -0.00101
Br9 -0.00099 0.00010 0.00195
Br10 0.00080 -0.00045 -0.00053
Br11 0.00221 -0.00203 -0.00466
Br12 -0.00019 0.00018 -0.00053
Br13 -0.00161 0.00122 0.00012
Br14 -0.00002 0.00055 -0.00050
Br15 0.00035 -0.00008 0.00129
Br16 0.00070 -0.00020 -0.00159
Br17 -0.00131 -0.00108 0.00352
Br18 0.00196 -0.00059 -0.00323
Br19 0.00025 0.00016 -0.00022
Br20 0.00245 0.00349 0.00005
Br21 -0.00036 -0.00010 -0.00046
Br22 0.00135 -0.00279 0.00020
Br23 -0.00190 -0.00284 0.00007
Br24 -0.00041 0.00064 -0.00073
Br25 -0.00125 0.00089 -0.00108
Br26 0.00139 -0.00053 -0.00165
Br27 -0.00054 0.00034 -0.00213
Br28 0.00140 0.00161 0.00192
Br29 -0.00165 0.00235 -0.00021
Br30 -0.03067 -0.01676 0.03247
Br31 -0.00089 0.00068 -0.00052
Br32 0.00236 0.00274 -0.00007
Br33 0.00037 0.00181 0.00246
Br34 -0.00025 -0.00014 -0.00023
Br35 -0.00244 -0.00278 -0.00051
Br36 0.00053 0.00217 0.00098
Sn1 0.00015 -0.00070 0.00163
Sn2 -0.00032 -0.00066 0.00235
Pb1 0.00066 0.00078 0.00046

Br30 moved by -0.00631 -0.01361 0.00001
Ti1 0.00075 -0.00047 -0.00087
Ti2 0.00076 -0.00283 -0.00097
Ti3 -0.00020 0.00086 0.00161
Ti4 -0.00076 -0.00013 -0.00023
Ti5 0.00167 0.00350 -0.00094
Ti6 -0.02860 -0.01256 0.03259
Br1 0.00070 -0.00032 -0.00056
Br2 0.00008 -0.00036 -0.00065
Br3 -0.00134 -0.00003 -0.00199
Br4 0.00561 0.00031 0.00312
Br5 -0.00262 0.00000 -0.00028
Br6 0.00210 0.00016 0.00228
Br7 -0.00203 -0.00458 0.00035
Br8 -0.00003 -0.00030 -0.00080
Br9 -0.00111 0.00009 0.00213
Br10 0.00056 0.00002 -0.00051
Br11 -0.00527 -0.00219 0.00543
Br12 -0.00050 0.00012 -0.00071
Br13 -0.00132 0.00087 0.00016
Br14 -0.00009 0.00046 0.00015
Br15 0.00069 -0.00009 0.00156
Br16 0.00063 -0.00003 -0.00129
Br17 -0.00175 0.00611 -0.00284
Br18 0.00198 -0.00047 -0.00311
Br19 0.00032 0.00031 -0.00026
Br20 0.00206 0.00312 0.00005
Br21 -0.00014 -0.00082 0.00014
Br22 0.00140 -0.00289 0.00018
Br23 -0.00178 -0.00261 0.00011
Br24 0.00037 0.00081 -0.00027
Br25 -0.00043 0.00022 -0.00021
Br26 0.00111 -0.00047 -0.00134
Br27 -0.00216 -0.00097 -0.00115
Br28 0.00104 -0.00163 0.00132
Br29 -0.00172 0.00244 -0.00018
Br30 0.03353 0.01709 -0.03666
Br31 -0.00060 0.00074 -0.00032
Br32 0.00213 0.00251 -0.00015
Br33 -0.00423 -0.00061 0.00197
Br34 -0.00042 -0.00002 -0.00001
Br35 -0.00238 -0.00269 -0.00052
Br36 0.00157 -0.00220 0.00221
Sn1 0.00061 -0.00074 0.00194
Sn2 -0.00122 -0.00081 0.00080
Pb1 0.00104 0.00109 -0.00131

Br30 moved by 0.00630 0.00012 0.01361
Ti1 0.00075 -0.00087 -0.00150
Ti2 0.00242 -0.00218 0.00086
Ti3 0.00058 0.00078 0.00153
Ti4 -0.00059 -0.00010 -0.00029
Ti5 0.00228 0.00456 -0.00069
Ti6 -0.04341 0.00003 0.08318
Br1 0.00074 -0.00032 -0.00054
Br2 -0.00009 -0.00044 -0.00070
Br3 -0.00138 -0.00012 -0.00201
Br4 0.00127 0.00037 0.00955
Br5 -0.00019 0.00349 0.00187
Br6 0.00227 0.00016 0.00256
Br7 -0.00122 -0.00632 0.00132
Br8 -0.00008 -0.00038 -0.00061
Br9 -0.00117 0.00009 0.00223
Br10 0.00020 0.00014 -0.00051
Br11 -0.00411 -0.00774 -0.00188
Br12 -0.00048 0.00010 -0.00072
Br13 -0.00126 0.00072 0.00014
Br14 -0.00011 0.00049 0.00038
Br15 0.00067 -0.00021 0.00188
Br16 0.00044 -0.00009 -0.00109
Br17 -0.00403 0.00824 -0.00203
Br18 0.00173 -0.00054 -0.00282
Br19 0.00041 0.00032 -0.00031
Br20 0.00190 0.00299 -0.00004
Br21 -0.00057 -0.00088 0.00075
Br22 0.00137 -0.00283 0.00016
Br23 -0.00167 -0.00242 0.00013
Br24 0.00061 0.00073 0.00090
Br25 0.00004 -0.00022 0.00023
Br26 0.00103 -0.00048 -0.00119
Br27 -0.00233 -0.00063 -0.00214
Br28 0.00142 0.00029 0.00167
Br29 -0.00182 0.00259 -0.00016
Br30 0.04416 -0.00089 -0.09423
Br31 -0.00060 0.00070 -0.00030
Br32 0.00207 0.00244 -0.00012
Br33 -0.00050 0.00133 0.00298
Br34 -0.00045 0.00002 0.00013
Br35 -0.00218 -0.00238 -0.00053
Br36 0.00120 -0.00027 0.00158
Sn1 0.00095 -0.00098 0.00217
Sn2 -0.00138 -0.00073 0.00050
Pb1 0.00113 0.00148 -0.00230

Br30 moved by -0.00630 -0.00012 -0.01361
Ti1 0.00093 0.00032 0.00026
Ti2 -0.00117 -0.00297 -0.00106
Ti3 -0.00031 0.00258 0.00204
Ti4 -0.00124 -0.00067 -0.00004
Ti5 0.00143 0.00273 -0.00022
Ti6 0.04488 -0.00153 -0.08573
Br1 0.00052 -0.00033 -0.00088
Br2 0.00030 -0.00020 -0.00045
Br3 -0.00131 0.00004 -0.00189
Br4 0.00349 -0.00003 -0.00545
Br5 -0.00259 -0.00099 -0.00043
Br6 0.00178 0.00015 0.00174
Br7 -0.00360 -0.00208 -0.00107
Br8 0.00011 -0.00008 -0.00119
Br9 -0.00092 0.00010 0.00186
Br10 0.00116 -0.00059 -0.00052
Br11 0.00089 0.00354 0.00284
Br12 -0.00021 0.00020 -0.00052
Br13 -0.00168 0.00138 0.00014
Br14 -0.00001 0.00052 -0.00073
Br15 0.00037 0.00004 0.00098
Br16 0.00089 -0.00014 -0.00179
Br17 0.00094 -0.00326 0.00274
Br18 0.00220 -0.00052 -0.00351
Br19 0.00015 0.00014 -0.00018
Br20 0.00261 0.00363 0.00014
Br21 0.00008 -0.00004 -0.00106
Br22 0.00138 -0.00285 0.00021
Br23 -0.00201 -0.00304 0.00004
Br24 -0.00064 0.00071 -0.00183
Br25 -0.00175 0.00135 -0.00155
Br26 0.00147 -0.00051 -0.00179
Br27 -0.00035 0.00003 -0.00119
Br28 0.00102 -0.00039 0.00155
Br29 -0.00155 0.00220 -0.00023
Br30 -0.04371 0.00081 0.09175
Br31 -0.00089 0.00072 -0.00054
Br32 0.00242 0.00281 -0.00010
Br33 -0.00329 -0.00011 0.00143
Br34 -0.00022 -0.00019 -0.00037
Br35 -0.00263 -0.00307 -0.00049
Br36 0.00087 0.00035 0.00158
Sn1 -0.00022 -0.00042 0.00141
Sn2 -0.00015 -0.00074 0.00265
Pb1 0.00057 0.00039 0.00144

Br31 moved by 0.01500 0.00000 0.00000
Ti1 0.00160 -0.00188 -0.00064
Ti2 0.00055 -0.00271 -0.00012
Ti3 0.00101 0.00111 0.00226
Ti4 -0.00087 -0.00096 -0.00010
Ti5 0.00200 0.00322 -0.00073
Ti6 -0.00138 -0.00059 -0.00181
Br1 -0.00061 -0.00131 -0.00081
Br2 -0.00003 -0.00028 -0.00046
Br3 -0.00131 -0.00004 -0.00192
Br4 0.00415 -0.00046 0.00417
Br5 -0.00163 0.00141 0.00058
Br6 0.00185 0.00021 0.00192
Br7 -0.00239 -0.00401 0.00014
Br8 0.00297 -0.00178 -0.00295
Br9 -0.00102 0.00011 0.00197
Br10 0.00065 -0.00023 -0.00063
Br11 -0.00133 -0.00182 0.00037
Br12 0.00119 -0.00143 -0.00227
Br13 -0.00159 0.00122 0.00014
Br14 0.00350 0.00465 -0.00316
Br15 0.00058 0.00013 0.00165
Br16 0.00048 -0.00007 -0.00120
Br17 -0.00083 0.00201 0.00019
Br18 0.00289 -0.00159 -0.00167
Br19 0.00025 0.00030 -0.00019
Br20 0.00235 0.00345 0.00004
Br21 -0.00003 -0.00050 -0.00026
Br22 0.00109 -0.00260 0.00019
Br23 -0.00151 -0.00210 0.00006
Br24 0.00353 0.00500 0.00271
Br25 -0.00120 0.00069 -0.00032
Br26 0.00112 -0.00044 -0.00137
Br27 -0.00116 -0.00033 -0.00147
Br28 0.00113 -0.00002 0.00153
Br29 -0.00268 0.00356 -0.00019
Br30 0.00097 -0.00007 -0.00166
Br31 -0.07151 -0.07279 -0.00015
Br32 0.00303 0.00335 0.00027
Br33 -0.00192 0.00065 0.00220
Br34 0.00105 0.00101 -0.00084
Br35 -0.00238 -0.00267 -0.00055
Br36 0.00110 0.00006 0.00167
Sn1 0.00137 -0.00119 0.00125
Sn2 0.05596 0.06973 0.00252
Pb1 -0.00098 0.00001 -0.00039

Br31 moved by -0.01500 0.00000 0.00000
Ti1 0.00008 0.00134 -0.00060
Ti2 0.00073 -0.00244 -0.00014
Ti3 -0.00075 0.00230 0.00127
Ti4 -0.00097 0.00018 -0.00021
Ti5 0.00168 0.00404 -0.00019
Ti6 0.00084 -0.00089 0.00063
Br1 0.00188 0.00067 -0.00062
Br2 0.00023 -0.00036 -0.00069
Br3 -0.00137 -0.00004 -0.00198
Br4 0.00056 0.00077 0.00021
Br5 -0.00121 0.00100 0.00083
Br6 0.00219 0.00010 0.00237
Br7 -0.00249 -0.00432 0.00006
Br8 -0.00288 0.00127 0.00108
Br9 -0.00107 0.00007 0.00210
Br10 0.00071 -0.00022 -0.00040
Br11 -0.00185 -0.00240 0.00055
Br12 -0.00193 0.00177 0.00106
Br13 -0.00135 0.00089 0.00014
Br14 -0.00369 -0.00372 0.00289
Br15 0.00046 -0.00030 0.00120
Br16 0.00085 -0.00015 -0.00168
Br17 -0.00223 0.00299 0.00048
Br18 0.00100 0.00058 -0.00469
Br19 0.00031 0.00016 -0.00029
Br20 0.00216 0.00316 0.00006
Br21 -0.00046 -0.00040 -0.00006
Br22 0.00165 -0.00308 0.00019
Br23 -0.00217 -0.00336 0.00011
Br24 -0.00364 -0.00364 -0.00380
Br25 -0.00049 0.00043 -0.00099
Br26 0.00138 -0.00056 -0.00161
Br27 -0.00150 -0.00027 -0.00183
Br28 0.00132 -0.00008 0.00171
Br29 -0.00069 0.00122 -0.00020
Br30 0.00156 -0.00003 -0.00225
Br31 0.07101 0.07727 -0.00065
Br32 0.00149 0.00193 -0.00048
Br33 -0.00186 0.00060 0.00226
Br34 -0.00168 -0.00114 0.00057
Br35 -0.00243 -0.00280 -0.00047
Br36 0.00098 0.00001 0.00151
Sn1 -0.00061 -0.00024 0.00235
Sn2 -0.05843 -0.07415 0.00062
Pb1 0.00266 0.00185 -0.00045

Br31 moved by 0.00631 0.01361 -0.00001
Ti1 0.00181 -0.00201 -0.00063
Ti2 0.00016 -0.00268 -0.00002
Ti3 0.00018 0.00094 0.00324
Ti4 -0.00142 -0.00239 0.00070
Ti5 0.00203 0.00258 -0.00120
Ti6 -0.00141 -0.00014 -0.00144
Br1 0.00071 0.00752 -0.00071
Br2 -0.00003 -0.00028 -0.00022
Br3 -0.00139 0.00003 -0.00201
Br4 0.00261 0.00058 0.00276
Br5 -0.00167 0.00129 0.00041
Br6 0.00172 0.00020 0.00186
Br7 -0.00221 -0.00378 0.00017
Br8 0.00010 -0.00039 -0.00120
Br9 -0.00061 0.00042 0.00143
Br10 0.00074 -0.00036 -0.00062
Br11 -0.00145 -0.00209 0.00034
Br12 -0.00120 0.00055 0.00034
Br13 -0.00176 0.00155 0.00014
Br14 0.00431 0.00325 -0.00286
Br15 0.00072 0.00006 0.00157
Br16 0.00035 -0.00008 -0.00114
Br17 -0.00076 0.00196 0.00016
Br18 0.00161 -0.00024 -0.00413
Br19 0.00041 0.00053 -0.00017
Br20 0.00244 0.00358 0.00005
Br21 0.00000 -0.00071 -0.00027
Br22 0.00077 -0.00212 0.00017
Br23 -0.00154 -0.00211 0.00006
Br24 0.00443 0.00373 0.00244
Br25 -0.00111 0.00056 0.00015
Br26 0.00103 -0.00043 -0.00114
Br27 -0.00112 -0.00031 -0.00138
Br28 0.00094 -0.00003 0.00119
Br29 -0.00264 0.00458 -0.00020
Br30 0.00115 -0.00009 -0.00185
Br31 -0.09559 -0.14375 -0.00122
Br32 0.00371 0.00434 0.00021
Br33 -0.00175 0.00062 0.00210
Br34 0.00210 0.00120 -0.00157
Br35 -0.00212 -0.00233 -0.00051
Br36 0.00119 0.00008 0.00179
Sn1 0.00079 -0.00172 -0.00007
Sn2 0.08569 0.12617 0.00284
Pb1 -0.00191 0.00171 0.00040

Br31 moved by -0.00631 -0.01361 0.00001
Ti1 -0.00012 0.00145 -0.00061
Ti2 0.00111 -0.00247 -0.00024
Ti3 0.00007 0.00247 0.00031
Ti4 -0.00042 0.00161 -0.00103
Ti5 0.00166 0.00468 0.00029
Ti6 0.00090 -0.00134 0.00030
Br1 0.00058 -0.00847 -0.00071
Br2 0.00024 -0.00036 -0.00092
Br3 -0.00129 -0.00011 -0.00189
Br4 0.00203 -0.00024 0.00154
Br5 -0.00116 0.00110 0.00100
Br6 0.00231 0.00012 0.00243
Br7 -0.00267 -0.00454 0.00003
Br8 -0.00012 -0.00006 -0.00059
Br9 -0.00148 -0.00023 0.00264
Br10 0.00062 -0.00008 -0.00042
Br11 -0.00174 -0.00214 0.00058
Br12 0.00052 -0.00027 -0.00160
Br13 -0.00118 0.00056 0.00014
Br14 -0.00458 -0.00232 0.00262
Br15 0.00031 -0.00024 0.00128
Br16 0.00098 -0.00015 -0.00174
Br17 -0.00230 0.00304 0.00051
Br18 0.00233 -0.00082 -0.00218
Br19 0.00015 -0.00007 -0.00031
Br20 0.00207 0.00303 0.00006
Br21 -0.00049 -0.00020 -0.00006
Br22 0.00197 -0.00356 0.00021
Br23 -0.00214 -0.00334 0.00012
Br24 -0.00462 -0.00236 -0.00356
Br25 -0.00057 0.00054 -0.00146
Br26 0.00147 -0.00056 -0.00185
Br27 -0.00154 -0.00029 -0.00191
Br28 0.00151 -0.00006 0.00205
Br29 -0.00074 0.00029 -0.00019
Br30 0.00138 0.00000 -0.00207
Br31 0.10061 0.15396 0.00046
Br32 0.00083 0.00096 -0.00041
Br33 -0.00204 0.00063 0.00237
Br34 -0.00269 -0.00132 0.00126
Br35 -0.00270 -0.00314 -0.00051
Br36 0.00089 0.00000 0.00138
Sn1 -0.00002 0.00031 0.00365
Sn2 -0.09356 -0.13616 0.00025
Pb1 0.00362 0.00020 -0.00123

Br31 moved by 0.00630 0.00012 0.01361
Ti1 0.00115 -0.00100 -0.00049
Ti2 0.00043 -0.00240 -0.00071
Ti3 0.00057 0.00207 0.00221
Ti4 -0.00056 0.00007 -0.00019
Ti5 0.00192 0.00320 -0.00076
Ti6 -0.00053 -0.00098 -0.00166
Br1 0.00000 -0.00067 -0.00226
Br2 0.00000 -0.00022 -0.00040
Br3 -0.00145 -0.00004 -0.00206
Br4 0.00402 -0.00058 0.00391
Br5 -0.00096 0.00053 0.00307
Br6 0.00194 0.00015 0.00200
Br7 -0.00236 -0.00402 0.00009
Br8 -0.00051 -0.00013 -0.00085
Br9 -0.00112 0.00013 0.00213
Br10 0.00079 -0.00036 -0.00057
Br11 -0.00143 -0.00187 0.00045
Br12 -0.00111 0.00068 -0.00025
Br13 -0.00156 0.00122 0.00012
Br14 -0.00203 -0.00043 -0.00078
Br15 0.00072 -0.00019 0.00156
Br16 0.00058 -0.00007 -0.00141
Br17 -0.00142 0.00233 0.00038
Br18 0.00316 -0.00169 -0.00145
Br19 0.00037 0.00044 -0.00023
Br20 0.00229 0.00334 0.00007
Br21 -0.00004 -0.00068 -0.00037
Br22 0.00142 -0.00290 0.00019
Br23 -0.00169 -0.00243 0.00013
Br24 0.00534 0.00555 0.00205
Br25 -0.00109 0.00116 0.00315
Br26 0.00113 -0.00044 -0.00138
Br27 -0.00103 -0.00032 -0.00121
Br28 0.00140 -0.00006 0.00186
Br29 -0.00212 0.00290 -0.00027
Br30 0.00087 -0.00003 -0.00159
Br31 -0.03116 -0.03288 -0.01774
Br32 0.00254 0.00257 0.00035
Br33 -0.00203 0.00067 0.00239
Br34 0.00034 -0.00053 -0.00031
Br35 -0.00261 -0.00292 -0.00059
Br36 0.00112 0.00006 0.00172
Sn1 0.00081 -0.00186 0.00131
Sn2 0.02443 0.03069 0.00857
Pb1 -0.00052 0.00197 -0.00019

Br31 moved by -0.00630 -0.00012 -0.01361
Ti1 0.00054 0.00043 -0.00074
Ti2 0.00085 -0.00275 0.00045
Ti3 -0.00033 0.00134 0.00130
Ti4 -0.00127 -0.00084 -0.00013
Ti5 0.00177 0.00406 -0.00016
Ti6 -0.00002 -0.00049 0.00049
Br1 0.00126 0.00005 0.00084
Br2 0.00020 -0.00042 -0.00075
Br3 -0.00124 -0.00003 -0.00185
Br4 0.00070 0.00088 0.00047
Br5 -0.00188 0.00190 -0.00179
Br6 0.00210 0.00016 0.00230
Br7 -0.00252 -0.00430 0.00012
Br8 0.00053 -0.00032 -0.00095
Br9 -0.00097 0.00006 0.00194
Br10 0.00056 -0.00008 -0.00047
Br11 -0.00175 -0.00235 0.00047
Br12 0.00042 -0.00039 -0.00100
Br13 -0.00138 0.00089 0.00015
Br14 0.00194 0.00146 0.00040
Br15 0.00032 0.00002 0.00129
Br16 0.00074 -0.00015 -0.00147
Br17 -0.00163 0.00266 0.00029
Br18 0.00072 0.00069 -0.00492
Br19 0.00020 0.00003 -0.00025
Br20 0.00222 0.00327 0.00004
Br21 -0.00045 -0.00022 0.00005
Br22 0.00133 -0.00278 0.00019
Br23 -0.00199 -0.00302 0.00004
Br24 -0.00549 -0.00419 -0.00310
Br25 -0.00060 -0.00004 -0.00428
Br26 0.00137 -0.00055 -0.00160
Br27 -0.00163 -0.00028 -0.00209
Br28 0.00105 -0.00004 0.00138
Br29 -0.00126 0.00190 -0.00012
Br30 0.00166 -0.00006 -0.00233
Br31 0.02952 0.03421 0.01654
Br32 0.00198 0.00270 -0.00056
Br33 -0.00175 0.00058 0.00208
Br34 -0.00100 0.00035 0.00006
Br35 -0.00220 -0.00255 -0.00043
Br36 0.00096 0.00002 0.00145
Sn1 -0.00004 0.00041 0.00227
Sn2 -0.02572 -0.03212 -0.00498
Pb1 0.00220 -0.00009 -0.00065

Br32 moved by 0.01500 0.00000 0.00000
Ti1 -0.00007 0.00072 -0.00019
Ti2 0.00083 -0.00335 -0.00075
Ti3 0.00069 0.00219 0.00236
Ti4 0.07024 0.08288 -0.00016
Ti5 0.00163 0.00346 -0.00013
Ti6 0.00080 -0.00217 0.00079
Br1 0.00036 0.00014 -0.00079
Br2 0.00043 -0.00045 -0.00069
Br3 0.00337 0.00212 0.00276
Br4 0.00183 0.00053 0.00139
Br5 -0.00139 0.00116 0.00069
Br6 0.00230 0.00020 0.00240
Br7 -0.00232 -0.00396 0.00009
Br8 0.00002 -0.00008 -0.00080
Br9 0.00362 0.00188 -0.00271
Br10 0.00044 0.00016 -0.00052
Br11 -0.00082 -0.00264 0.00120
Br12 -0.00014 0.00024 -0.00026
Br13 -0.00149 0.00104 0.00007
Br14 0.00005 0.00076 -0.00035
Br15 0.00137 -0.00101 0.00071
Br16 0.00102 -0.00008 -0.00199
Br17 -0.00197 0.00320 0.00028
Br18 0.00211 -0.00051 -0.00344
Br19 0.00291 -0.00111 -0.00187
Br20 0.00242 0.00362 0.00015
Br21 -0.00034 -0.00039 0.00005
Br22 -0.00705 -0.00005 0.00022
Br23 -0.00212 -0.00290 0.00005
Br24 0.00014 0.00097 -0.00035
Br25 0.00097 0.00131 -0.00160
Br26 0.00139 -0.00048 -0.00172
Br27 -0.00120 -0.00027 -0.00147
Br28 0.00077 -0.00006 0.00118
Br29 -0.00039 0.00072 0.00011
Br30 0.00142 0.00001 -0.00222
Br31 0.00001 0.00192 -0.00048
Br32 -0.07620 -0.08458 0.00108
Br33 -0.00213 0.00072 0.00257
Br34 -0.00069 0.00019 0.00078
Br35 -0.00266 -0.00313 -0.00043
Br36 0.00103 -0.00001 0.00154
Sn1 -0.00181 -0.00070 0.00187
Sn2 -0.00093 -0.00237 0.00205
Pb1 0.00154 0.00019 -0.00146

Br32 moved by -0.01500 0.00000 0.00000
Ti1 0.00176 -0.00129 -0.00105
Ti2 0.00045 -0.00180 0.00048
Ti3 -0.00043 0.00121 0.00120
Ti4 -0.07088 -0.08042 -0.00019
Ti5 0.00206 0.00380 -0.00080
Ti6 -0.00138 0.00065 -0.00197
Br1 0.00090 -0.00080 -0.00064
Br2 -0.00023 -0.00019 -0.00044
Br3 -0.00600 -0.00211 -0.00664
Br4 0.00285 -0.00018 0.00295
Br5 -0.00145 0.00126 0.00071
Br6 0.00173 0.00012 0.00189
Br7 -0.00256 -0.00436 0.00012
Br8 0.00001 -0.00037 -0.00101
Br9 -0.00566 -0.00162 0.00677
Br10 0.00092 -0.00061 -0.00052
Br11 -0.00231 -0.00157 -0.00026
Br12 -0.00056 0.00006 -0.00099
Br13 -0.00145 0.00106 0.00021
Br14 -0.00016 0.00025 -0.00001
Br15 -0.00031 0.00082 0.00214
Br16 0.00030 -0.00015 -0.00089
Br17 -0.00109 0.00181 0.00040
Br18 0.00183 -0.00054 -0.00289
Br19 -0.00242 0.00163 0.00146
Br20 0.00209 0.00299 -0.00004
Br21 -0.00015 -0.00052 -0.00037
Br22 0.00970 -0.00565 0.00016
Br23 -0.00156 -0.00255 0.00013
Br24 -0.00020 0.00047 -0.00065
Br25 -0.00271 -0.00023 0.00035
Br26 0.00111 -0.00051 -0.00126
Br27 -0.00146 -0.00033 -0.00183
Br28 0.00167 -0.00004 0.00204
Br29 -0.00303 0.00412 -0.00052
Br30 0.00111 -0.00010 -0.00170
Br31 -0.00153 -0.00054 -0.00036
Br32 0.07963 0.08647 -0.00133
Br33 -0.00166 0.00053 0.00190
Br34 0.00004 -0.00035 -0.00101
Br35 -0.00215 -0.00234 -0.00060
Br36 0.00105 0.00009 0.00164
Sn1 0.00260 -0.00073 0.00171
Sn2 -0.00058 0.00092 0.00111
Pb1 0.00013 0.00167 0.00058

Br32 moved by 0.00631 0.01361 -0.00001
Ti1 -0.00051 0.00108 0.00006
Ti2 0.00095 -0.00401 -0.00119
Ti3 0.00108 0.00257 0.00270
Ti4 0.10673 0.15732 -0.00062
Ti5 0.00141 0.00329 0.00012
Ti6 0.00028 -0.00298 0.00062
Br1 0.00023 0.00059 -0.00090
Br2 0.00071 -0.00059 -0.00083
Br3 0.00497 -0.00077 0.00759
Br4 0.00170 0.00181 0.00128
Br5 -0.00135 0.00110 0.00071
Br6 0.00238 0.00023 0.00246
Br7 -0.00221 -0.00379 0.00008
Br8 0.00009 0.00004 -0.00072
Br9 0.00537 -0.00099 -0.00770
Br10 0.00024 0.00050 -0.00052
Br11 -0.00178 -0.00049 0.00011
Br12 0.00025 0.00025 -0.00016
Br13 -0.00151 0.00104 -0.00002
Br14 0.00017 0.00102 -0.00050
Br15 -0.00054 0.00051 0.00261
Br16 0.00120 -0.00010 -0.00219
Br17 -0.00223 0.00367 0.00027
Br18 0.00222 -0.00048 -0.00361
Br19 0.00137 -0.00012 -0.00100
Br20 0.00258 0.00386 0.00016
Br21 -0.00033 -0.00037 0.00022
Br22 -0.00488 0.00669 0.00031
Br23 -0.00213 -0.00285 -0.00003
Br24 0.00020 0.00120 -0.00025
Br25 0.00180 0.00122 -0.00193
Br26 0.00152 -0.00052 -0.00186
Br27 -0.00111 -0.00025 -0.00134
Br28 0.00039 -0.00005 0.00101
Br29 -0.00108 0.00116 -0.00054
Br30 0.00153 0.00000 -0.00235
Br31 0.00020 0.00260 -0.00082
Br32 -0.11178 -0.16666 0.00118
Br33 -0.00228 0.00076 0.00284
Br34 -0.00076 0.00004 0.00128
Br35 -0.00286 -0.00344 -0.00029
Br36 0.00102 -0.00003 0.00153
Sn1 -0.00351 0.00009 0.00239
Sn2 -0.00115 -0.00390 0.00242
Pb1 0.00139 -0.00023 -0.00261

Br32 moved by -0.00631 -0.01361 0.00001
Ti1 0.00216 -0.00159 -0.00129
Ti2 0.00033 -0.00113 0.00091
Ti3 -0.00081 0.00083 0.00087
Ti4 -0.10132 -0.14835 0.00022
Ti5 0.00228 0.00397 -0.00104
Ti6 -0.00085 0.00148 -0.00179
Br1 0.00103 -0.00126 -0.00053
Br2 -0.00050 -0.00005 -0.00032
Br3 -0.00760 0.00063 -0.01133
Br4 0.00298 -0.00156 0.00307
Br5 -0.00149 0.00132 0.00068
Br6 0.00166 0.00008 0.00184
Br7 -0.00266 -0.00454 0.00013
Br8 -0.00007 -0.00049 -0.00108
Br9 -0.00740 0.00111 0.01162
Br10 0.00112 -0.00094 -0.00052
Br11 -0.00139 -0.00371 0.00080
Br12 -0.00094 0.00005 -0.00108
Br13 -0.00143 0.00106 0.00030
Br14 -0.00028 -0.00001 0.00014
Br15 0.00157 -0.00067 0.00025
Br16 0.00014 -0.00013 -0.00071
Br17 -0.00083 0.00132 0.00041
Br18 0.00172 -0.00057 -0.00272
Br19 -0.00076 0.00060 0.00050
Br20 0.00193 0.00275 -0.00005
Br21 -0.00017 -0.00053 -0.00054
Br22 0.00752 -0.01221 0.00007
Br23 -0.00156 -0.00261 0.00021
Br24 -0.00027 0.00024 -0.00076
Br25 -0.00356 -0.00014 0.00070
Br26 0.00098 -0.00047 -0.00113
Br27 -0.00155 -0.00035 -0.00196
Br28 0.00203 -0.00005 0.00219
Br29 -0.00225 0.00358 0.00015
Br30 0.00100 -0.00009 -0.00157
Br31 -0.00173 -0.00122 -0.00002
Br32 0.10908 0.16236 -0.00137
Br33 -0.00151 0.00049 0.00164
Br34 0.00009 -0.00019 -0.00150
Br35 -0.00195 -0.00203 -0.00073
Br36 0.00106 0.00011 0.00165
Sn1 0.00425 -0.00160 0.00118
Sn2 -0.00035 0.00244 0.00073
Pb1 0.00030 0.00207 0.00176

Br32 moved by 0.00630 0.00012 0.01361
Ti1 0.00036 0.00036 -0.00038
Ti2 0.00067 -0.00301 -0.00043
Ti3 0.00011 0.00185 0.00180
Ti4 0.02896 0.03395 0.01202
Ti5 0.00178 0.00357 -0.00049
Ti6 0.00052 -0.00142 0.00014
Br1 0.00056 -0.00015 -0.00076
Br2 0.00019 -0.00042 -0.00065
Br3 0.00251 0.00502 -0.00167
Br4 0.00209 0.00040 0.00181
Br5 -0.00135 0.00107 0.00066
Br6 0.00217 0.00016 0.00229
Br7 -0.00239 -0.00408 0.00010
Br8 0.00004 -0.00013 -0.00089
Br9 -0.00057 -0.00318 -0.00177
Br10 0.00056 -0.00003 -0.00052
Br11 -0.00062 -0.00307 0.00138
Br12 -0.00023 0.00014 -0.00042
Br13 -0.00147 0.00106 0.00007
Br14 -0.00004 0.00060 -0.00023
Br15 -0.00008 0.00016 0.00172
Br16 0.00086 -0.00012 -0.00179
Br17 -0.00173 0.00277 0.00030
Br18 0.00199 -0.00051 -0.00322
Br19 0.00003 0.00019 -0.00030
Br20 0.00237 0.00345 0.00004
Br21 -0.00029 -0.00039 -0.00008
Br22 -0.00229 -0.00165 0.00011
Br23 -0.00200 -0.00290 0.00012
Br24 0.00002 0.00082 -0.00043
Br25 -0.00070 0.00013 -0.00057
Br26 0.00125 -0.00043 -0.00156
Br27 -0.00125 -0.00028 -0.00154
Br28 0.00136 0.00002 0.00291
Br29 -0.00052 0.00108 0.00029
Br30 0.00130 0.00003 -0.00207
Br31 -0.00010 0.00137 -0.00016
Br32 -0.03000 -0.03365 -0.01520
Br33 -0.00200 0.00068 0.00237
Br34 -0.00064 0.00031 0.00296
Br35 -0.00243 -0.00272 -0.00047
Br36 0.00108 0.00002 0.00165
Sn1 -0.00068 -0.00012 0.00186
Sn2 -0.00066 -0.00119 0.00181
Pb1 0.00125 0.00022 -0.00081

Br32 moved by -0.00630 -0.00012 -0.01361
Ti1 0.00133 -0.00092 -0.00086
Ti2 0.00061 -0.00213 0.00017
Ti3 0.00015 0.00154 0.00177
Ti4 -0.03115 -0.03494 -0.01276
Ti5 0.00191 0.00369 -0.00043
Ti6 -0.00108 -0.00007 -0.00131
Br1 0.00070 -0.00052 -0.00067
Br2 0.00001 -0.00022 -0.00049
Br3 -0.00508 -0.00494 -0.00223
Br4 0.00259 -0.00005 0.00253
Br5 -0.00150 0.00135 0.00074
Br6 0.00187 0.00015 0.00200
Br7 -0.00249 -0.00424 0.00011
Br8 -0.00002 -0.00033 -0.00092
Br9 -0.00152 0.00335 0.00588
Br10 0.00080 -0.00041 -0.00052
Br11 -0.00251 -0.00118 -0.00043
Br12 -0.00046 0.00015 -0.00082
Br13 -0.00147 0.00104 0.00021
Br14 -0.00007 0.00041 -0.00013
Br15 0.00112 -0.00034 0.00113
Br16 0.00046 -0.00011 -0.00109
Br17 -0.00133 0.00223 0.00037
Br18 0.00194 -0.00054 -0.00311
Br19 0.00054 0.00028 -0.00018
Br20 0.00213 0.00315 0.00006
Br21 -0.00020 -0.00052 -0.00024
Br22 0.00506 -0.00408 0.00028
Br23 -0.00168 -0.00255 0.00006
Br24 -0.00007 0.00062 -0.00056
Br25 -0.00100 0.00100 -0.00072
Br26 0.00125 -0.00056 -0.00142
Br27 -0.00141 -0.00032 -0.00176
Br28 0.00107 -0.00012 0.00038
Br29 -0.00289 0.00375 -0.00070
Br30 0.00124 -0.00013 -0.00185
Br31 -0.00143 0.00001 -0.00069
Br32 0.03472 0.03905 0.01543
Br33 -0.00178 0.00057 0.00209
Br34 -0.00001 -0.00048 -0.00334
Br35 -0.00238 -0.00274 -0.00056
Br36 0.00100 0.00006 0.00153
Sn1 0.00145 -0.00133 0.00171
Sn2 -0.00085 -0.00026 0.00134
Pb1 0.00043 0.00166 -0.00002

Br33 moved by 0.01500 0.00000 0.00000
Ti1 0.00067 -0.00055 0.00077
Ti2 0.07223 -0.00329 -0.08074
Ti3 -0.00010 0.00137 0.00192
Ti4 -0.00017 0.00043 0.00072
Ti5 0.00091 0.00319 -0.00148
Ti6 -0.00180 -0.00044 -0.00035
Br1 0.00030 0.00022 -0.00148
Br2 -0.00011 -0.00041 -0.00028
Br3 -0.00182 -0.00053 -0.00241
Br4 0.00388 0.00098 0.00209
Br5 -0.00144 0.00125 0.00075
Br6 0.00159 0.00014 0.00159
Br7 -0.00208 -0.00360 0.00004
Br8 -0.00014 -0.00048 -0.00114
Br9 -0.00088 0.00005 0.00176
Br10 0.00542 -0.00500 -0.00212
Br11 -0.00116 -0.00164 0.00049
Br12 -0.00038 0.00028 -0.00054
Br13 -0.00117 0.00078 0.00011
Br14 0.00063 -0.00022 0.00030
Br15 0.00043 -0.00015 0.00119
Br16 0.00147 -0.00028 -0.00247
Br17 -0.00117 0.00179 0.00031
Br18 0.00207 -0.00052 -0.00335
Br19 0.00029 0.00070 -0.00033
Br20 0.00700 0.00815 -0.00179
Br21 -0.00024 -0.00073 -0.00049
Br22 0.00199 -0.00216 0.00088
Br23 -0.00170 -0.00252 0.00003
Br24 -0.00031 0.00091 -0.00101
Br25 -0.00156 0.00061 -0.00055
Br26 0.00096 -0.00046 -0.00132
Br27 -0.00970 -0.00038 -0.00445
Br28 0.00123 0.00002 0.00165
Br29 -0.00168 0.00239 -0.00023
Br30 0.00381 0.00136 -0.00157
Br31 -0.00078 0.00088 -0.00056
Br32 0.00201 0.00232 -0.00012
Br33 -0.08103 0.00033 0.08653
Br34 -0.00029 -0.00018 -0.00019
Br35 -0.00226 -0.00249 -0.00055
Br36 0.00244 -0.00029 0.00334
Sn1 0.00117 -0.00131 0.00129
Sn2 0.00044 -0.00210 0.00329
Pb1 0.00103 0.00162 0.00045

Br33 moved by -0.01500 0.00000 0.00000
Ti1 0.00100 0.00000 -0.00199
Ti2 -0.07226 -0.00184 0.08380
Ti3 0.00035 0.00202 0.00164
Ti4 -0.00163 -0.00124 -0.00105
Ti5 0.00277 0.00407 0.00054
Ti6 0.00125 -0.00102 -0.00080
Br1 0.00094 -0.00086 0.00006
Br2 0.00031 -0.00023 -0.00086
Br3 -0.00087 0.00047 -0.00150
Br4 0.00083 -0.00060 0.00221
Br5 -0.00139 0.00117 0.00065
Br6 0.00245 0.00017 0.00271
Br7 -0.00279 -0.00471 0.00016
Br8 0.00017 0.00003 -0.00067
Br9 -0.00121 0.00014 0.00232
Br10 -0.00412 0.00459 0.00115
Br11 -0.00201 -0.00258 0.00043
Br12 -0.00032 0.00001 -0.00070
Br13 -0.00176 0.00132 0.00017
Br14 -0.00078 0.00125 -0.00066
Br15 0.00060 -0.00002 0.00166
Br16 -0.00012 0.00004 -0.00045
Br17 -0.00189 0.00319 0.00036
Br18 0.00186 -0.00053 -0.00298
Br19 0.00027 -0.00023 -0.00015
Br20 -0.00254 -0.00157 0.00197
Br21 -0.00026 -0.00018 0.00017
Br22 0.00072 -0.00351 -0.00052
Br23 -0.00198 -0.00293 0.00014
Br24 0.00026 0.00054 0.00003
Br25 -0.00012 0.00048 -0.00074
Br26 0.00153 -0.00054 -0.00166
Br27 0.00714 -0.00022 0.00114
Br28 0.00122 -0.00011 0.00159
Br29 -0.00168 0.00239 -0.00016
Br30 -0.00120 -0.00139 -0.00231
Br31 -0.00072 0.00054 -0.00028
Br32 0.00248 0.00294 -0.00010
Br33 0.07841 0.00084 -0.08552
Br34 -0.00037 0.00001 -0.00005
Br35 -0.00255 -0.00298 -0.00047
Br36 -0.00031 0.00034 -0.00012
Sn1 -0.00042 -0.00012 0.00229
Sn2 -0.00191 0.00063 -0.00018
Pb1 0.00066 0.00025 -0.00129

Br33 moved by 0.00631 0.01361 -0.00001
Ti1 0.00062 -0.00038 0.00023
Ti2 0.03041 0.00985 -0.03416
Ti3 -0.00001 0.00139 0.00184
Ti4 -0.00066 0.00043 -0.00006
Ti5 0.00154 0.00349 -0.00066
Ti6 -0.00045 -0.00049 0.00020
Br1 0.00051 -0.00011 -0.00094
Br2 -0.00006 -0.00039 -0.00040
Br3 -0.00109 0.00195 -0.00155
Br4 0.00339 0.00091 0.00161
Br5 -0.00147 0.00128 0.00072
Br6 0.00178 0.00014 0.00186
Br7 -0.00233 -0.00403 0.00006
Br8 -0.00003 -0.00033 -0.00097
Br9 -0.00106 0.00003 0.00199
Br10 0.00107 -0.00390 0.00275
Br11 -0.00135 -0.00189 0.00046
Br12 -0.00045 0.00019 -0.00064
Br13 -0.00138 0.00098 0.00011
Br14 -0.00067 0.00086 -0.00068
Br15 0.00050 -0.00013 0.00134
Br16 0.00087 0.00003 -0.00189
Br17 -0.00138 0.00221 0.00032
Br18 0.00202 -0.00052 -0.00325
Br19 0.00031 0.00074 -0.00025
Br20 0.00592 0.00356 -0.00480
Br21 -0.00029 -0.00063 -0.00032
Br22 0.00224 -0.00197 0.00092
Br23 -0.00175 -0.00260 0.00006
Br24 -0.00014 0.00080 -0.00072
Br25 -0.00195 0.00209 -0.00051
Br26 0.00118 -0.00043 -0.00153
Br27 -0.00481 -0.00054 -0.00274
Br28 0.00121 -0.00005 0.00166
Br29 -0.00164 0.00235 -0.00021
Br30 0.00369 0.00115 -0.00169
Br31 -0.00074 0.00077 -0.00044
Br32 0.00224 0.00260 -0.00010
Br33 -0.03584 -0.01587 0.03766
Br34 -0.00035 -0.00009 -0.00014
Br35 -0.00228 -0.00260 -0.00047
Br36 0.00094 0.00028 0.00167
Sn1 0.00122 -0.00106 0.00150
Sn2 -0.00044 -0.00124 0.00229
Pb1 0.00099 0.00119 -0.00014

Br33 moved by -0.00631 -0.01361 0.00001
Ti1 0.00104 -0.00017 -0.00145
Ti2 -0.02876 -0.01457 0.03365
Ti3 0.00026 0.00200 0.00172
Ti4 -0.00118 -0.00125 -0.00029
Ti5 0.00215 0.00377 -0.00026
Ti6 -0.00008 -0.00098 -0.00135
Br1 0.00075 -0.00054 -0.00049
Br2 0.00026 -0.00025 -0.00074
Br3 -0.00160 -0.00211 -0.00235
Br4 0.00132 -0.00055 0.00270
Br5 -0.00137 0.00114 0.00067
Br6 0.00226 0.00017 0.00243
Br7 -0.00255 -0.00429 0.00014
Br8 0.00005 -0.00012 -0.00084
Br9 -0.00103 0.00016 0.00210
Br10 0.00029 0.00343 -0.00380
Br11 -0.00182 -0.00233 0.00046
Br12 -0.00025 0.00010 -0.00060
Br13 -0.00156 0.00112 0.00017
Br14 0.00055 0.00015 0.00031
Br15 0.00054 -0.00004 0.00151
Br16 0.00046 -0.00025 -0.00100
Br17 -0.00167 0.00278 0.00036
Br18 0.00192 -0.00053 -0.00308
Br19 0.00025 -0.00025 -0.00022
Br20 -0.00153 0.00304 0.00505
Br21 -0.00020 -0.00028 0.00000
Br22 0.00047 -0.00374 -0.00057
Br23 -0.00193 -0.00285 0.00012
Br24 0.00009 0.00065 -0.00028
Br25 0.00023 -0.00090 -0.00078
Br26 0.00132 -0.00056 -0.00145
Br27 0.00213 -0.00008 -0.00060
Br28 0.00123 -0.00004 0.00158
Br29 -0.00172 0.00244 -0.00018
Br30 -0.00107 -0.00120 -0.00220
Br31 -0.00075 0.00066 -0.00040
Br32 0.00226 0.00267 -0.00012
Br33 0.03174 0.01673 -0.03301
Br34 -0.00032 -0.00008 -0.00011
Br35 -0.00252 -0.00286 -0.00056
Br36 0.00113 -0.00020 0.00151
Sn1 -0.00044 -0.00038 0.00207
Sn2 -0.00107 -0.00025 0.00089
Pb1 0.00071 0.00068 -0.00069

Br33 moved by 0.00630 0.00012 0.01361
Ti1 0.00109 0.00004 -0.00206
Ti2 -0.04463 -0.00212 0.08271
Ti3 0.00037 0.00199 0.00165
Ti4 -0.00062 -0.00115 -0.00050
Ti5 0.00243 0.00394 0.00010
Ti6 0.00157 -0.00028 0.00029
Br1 0.00055 -0.00039 0.00137
Br2 0.00028 -0.00019 -0.00085
Br3 -0.00109 0.00036 -0.00185
Br4 0.00132 -0.00015 0.00178
Br5 -0.00139 0.00118 0.00066
Br6 0.00242 0.00014 0.00272
Br7 -0.00265 -0.00443 0.00010
Br8 0.00009 0.00008 -0.00072
Br9 -0.00127 0.00007 0.00233
Br10 -0.00163 0.00526 -0.00305
Br11 -0.00196 -0.00246 0.00038
Br12 -0.00036 0.00007 -0.00073
Br13 -0.00160 0.00116 0.00017
Br14 0.00177 -0.00102 0.00186
Br15 0.00055 0.00004 0.00168
Br16 0.00014 -0.00018 -0.00058
Br17 -0.00200 0.00285 0.00037
Br18 0.00187 -0.00053 -0.00300
Br19 0.00024 -0.00015 -0.00017
Br20 -0.00005 -0.00220 -0.00250
Br21 -0.00028 -0.00028 0.00012
Br22 0.00223 -0.00114 0.00106
Br23 -0.00204 -0.00297 0.00015
Br24 0.00008 0.00064 -0.00011
Br25 -0.00022 0.00051 -0.00070
Br26 0.00132 -0.00058 -0.00149
Br27 -0.00247 -0.00021 0.00577
Br28 0.00121 -0.00014 0.00159
Br29 -0.00169 0.00240 -0.00016
Br30 0.00264 0.00066 -0.00114
Br31 -0.00079 0.00066 -0.00031
Br32 0.00245 0.00295 -0.00012
Br33 0.04365 -0.00053 -0.08900
Br34 -0.00033 -0.00002 -0.00004
Br35 -0.00255 -0.00291 -0.00053
Br36 0.00161 -0.00061 0.00181
Sn1 -0.00025 -0.00028 0.00225
Sn2 -0.00073 -0.00034 -0.00006
Pb1 0.00070 0.00028 -0.00130

Br33 moved by -0.00630 -0.00012 -0.01361
Ti1 0.00058 -0.00059 0.00084
Ti2 0.04399 -0.00302 -0.08175
Ti3 -0.00012 0.00140 0.00191
Ti4 -0.00123 0.00040 0.00017
Ti5 0.00128 0.00332 -0.00098
Ti6 -0.00209 -0.00119 -0.00152
Br1 0.00071 -0.00026 -0.00289
Br2 -0.00008 -0.00045 -0.00029
Br3 -0.00159 -0.00043 -0.00204
Br4 0.00337 0.00049 0.00258
Br5 -0.00145 0.00123 0.00073
Br6 0.00162 0.00018 0.00157
Br7 -0.00223 -0.00390 0.00010
Br8 -0.00007 -0.00053 -0.00109
Br9 -0.00082 0.00011 0.00174
Br10 0.00301 -0.00568 0.00197
Br11 -0.00123 -0.00177 0.00054
Br12 -0.00033 0.00023 -0.00051
Br13 -0.00135 0.00095 0.00011
Br14 -0.00196 0.00209 -0.00228
Br15 0.00049 -0.00022 0.00116
Br16 0.00119 -0.00005 -0.00232
Br17 -0.00107 0.00215 0.00031
Br18 0.00207 -0.00053 -0.00333
Br19 0.00032 0.00062 -0.00031
Br20 0.00459 0.00879 0.00257
Br21 -0.00021 -0.00062 -0.00045
Br22 0.00047 -0.00461 -0.00072
Br23 -0.00164 -0.00249 0.00002
Br24 -0.00013 0.00081 -0.00089
Br25 -0.00147 0.00060 -0.00060
Br26 0.00119 -0.00041 -0.00151
Br27 -0.00028 -0.00039 -0.00884
Br28 0.00123 0.00005 0.00165
Br29 -0.00168 0.00239 -0.00023
Br30 -0.00009 -0.00073 -0.00272
Br31 -0.00071 0.00076 -0.00053
Br32 0.00203 0.00230 -0.00010
Br33 -0.04544 0.00176 0.09222
Br34 -0.00033 -0.00014 -0.00021
Br35 -0.00226 -0.00255 -0.00050
Br36 0.00049 0.00067 0.00136
Sn1 0.00100 -0.00116 0.00132
Sn2 -0.00079 -0.00114 0.00324
Pb1 0.00099 0.00158 0.00047

Br34 moved by 0.01500 0.00000 0.00000
Ti1 0.00087 0.00005 -0.00069
Ti2 0.00078 -0.00225 0.00003
Ti3 -0.00046 0.00331 0.00200
Ti4 0.00013 0.00031 0.00029
Ti5 0.00401 0.00400 -0.00262
Ti6 -0.00031 -0.00048 -0.00053
Br1 0.00063 -0.00018 -0.00067
Br2 -0.00034 -0.00025 -0.00091
Br3 -0.00148 -0.00007 -0.00208
Br4 0.00229 0.00015 0.00217
Br5 0.00133 0.00130 0.00219
Br6 0.00208 0.00006 0.00227
Br7 -0.00276 -0.00452 0.00016
Br8 -0.00001 0.00152 -0.00094
Br9 -0.00019 0.00117 0.00359
Br10 0.00070 -0.00032 -0.00054
Br11 -0.00167 -0.00219 0.00059
Br12 -0.00033 0.00009 -0.00035
Br13 -0.00060 0.00315 -0.00109
Br14 0.00119 0.00049 -0.00060
Br15 0.00196 -0.00282 0.00224
Br16 0.00069 -0.00010 -0.00148
Br17 -0.00140 0.00232 0.00033
Br18 0.00212 -0.00055 -0.00361
Br19 0.00027 0.00033 -0.00013
Br20 0.00215 0.00319 0.00004
Br21 0.00183 -0.00366 -0.00122
Br22 0.00139 -0.00289 0.00013
Br23 -0.00207 -0.00289 0.00008
Br24 0.00021 0.00088 -0.00031
Br25 -0.00107 0.00088 -0.00085
Br26 0.00027 -0.00180 -0.00014
Br27 -0.00144 -0.00032 -0.00171
Br28 0.00154 -0.00004 0.00197
Br29 -0.00090 0.00167 -0.00067
Br30 0.00143 -0.00003 -0.00217
Br31 0.00060 0.00270 -0.00033
Br32 0.00188 0.00232 -0.00030
Br33 -0.00185 0.00059 0.00222
Br34 -0.06138 0.06328 -0.00102
Br35 -0.00132 -0.00378 0.00030
Br36 0.00122 -0.00001 0.00191
Sn1 0.00089 -0.00117 0.00142
Sn2 -0.00216 -0.00195 0.00144
Pb1 0.04926 -0.06148 -0.00042

Br34 moved by -0.01500 0.00000 0.00000
Ti1 0.00081 -0.00060 -0.00054
Ti2 0.00049 -0.00289 -0.00030
Ti3 0.00068 0.00005 0.00155
Ti4 -0.00196 -0.00107 -0.00059
Ti5 -0.00034 0.00330 0.00171
Ti6 -0.00023 -0.00099 -0.00063
Br1 0.00063 -0.00048 -0.00076
Br2 0.00053 -0.00039 -0.00021
Br3 -0.00121 -0.00001 -0.00183
Br4 0.00238 0.00019 0.00215
Br5 -0.00423 0.00108 -0.00085
Br6 0.00195 0.00025 0.00202
Br7 -0.00212 -0.00381 0.00004
Br8 0.00002 -0.00199 -0.00087
Br9 -0.00186 -0.00095 0.00052
Br10 0.00066 -0.00012 -0.00049
Br11 -0.00152 -0.00204 0.00033
Br12 -0.00036 0.00020 -0.00089
Br13 -0.00229 -0.00102 0.00133
Br14 -0.00131 0.00051 0.00024
Br15 -0.00085 0.00258 0.00070
Br16 0.00064 -0.00013 -0.00140
Br17 -0.00166 0.00267 0.00034
Br18 0.00182 -0.00050 -0.00272
Br19 0.00030 0.00014 -0.00035
Br20 0.00236 0.00341 0.00007
Br21 -0.00225 0.00269 0.00082
Br22 0.00136 -0.00279 0.00025
Br23 -0.00161 -0.00256 0.00009
Br24 -0.00026 0.00056 -0.00069
Br25 -0.00062 0.00025 -0.00045
Br26 0.00225 0.00080 -0.00286
Br27 -0.00122 -0.00029 -0.00159
Br28 0.00091 -0.00005 0.00127
Br29 -0.00250 0.00314 0.00031
Br30 0.00110 -0.00006 -0.00175
Br31 -0.00213 -0.00132 -0.00050
Br32 0.00261 0.00293 0.00005
Br33 -0.00193 0.00066 0.00225
Br34 0.05985 -0.06095 0.00080
Br35 -0.00351 -0.00163 -0.00136
Br36 0.00086 0.00009 0.00127
Sn1 -0.00012 -0.00028 0.00214
Sn2 0.00064 0.00049 0.00174
Pb1 -0.04674 0.06094 -0.00039

Br34 moved by 0.00631 0.01361 -0.00001
Ti1 0.00152 -0.00165 0.00020
Ti2 0.00051 -0.00314 -0.00057
Ti3 0.00137 0.00387 0.00247
Ti4 -0.00016 -0.00075 -0.00120
Ti5 0.00366 0.00240 -0.00211
Ti6 0.00001 -0.00060 -0.00047
Br1 0.00079 -0.00043 -0.00079
Br2 0.00043 -0.00023 -0.00053
Br3 -0.00118 -0.00004 -0.00162
Br4 0.00222 0.00014 0.00208
Br5 0.00124 0.00153 0.00200
Br6 0.00154 0.00058 0.00151
Br7 -0.00226 -0.00370 0.00013
Br8 -0.00175 0.00413 -0.00084
Br9 0.00000 0.00119 0.00422
Br10 0.00055 -0.00006 -0.00050
Br11 -0.00168 -0.00227 0.00046
Br12 -0.00040 0.00016 -0.00089
Br13 -0.00067 0.00387 -0.00109
Br14 0.00000 0.00073 -0.00046
Br15 0.00043 -0.00079 0.00241
Br16 0.00068 -0.00007 -0.00149
Br17 -0.00156 0.00256 0.00033
Br18 0.00175 -0.00049 -0.00311
Br19 0.00027 0.00019 -0.00027
Br20 0.00244 0.00364 0.00007
Br21 -0.00038 -0.00092 -0.00111
Br22 0.00108 -0.00244 0.00015
Br23 -0.00153 -0.00229 0.00008
Br24 -0.00001 0.00064 -0.00046
Br25 -0.00071 0.00037 -0.00068
Br26 0.00052 0.00102 -0.00050
Br27 -0.00120 -0.00031 -0.00140
Br28 0.00100 -0.00021 0.00146
Br29 -0.00255 0.00355 -0.00015
Br30 0.00121 -0.00005 -0.00188
Br31 0.00077 0.00234 -0.00126
Br32 0.00233 0.00249 0.00009
Br33 -0.00196 0.00064 0.00232
Br34 0.02983 -0.06915 0.00012
Br35 -0.00410 -0.00300 -0.00124
Br36 0.00105 0.00002 0.00168
Sn1 -0.00001 -0.00054 0.00222
Sn2 -0.00072 -0.00075 0.00138
Pb1 -0.03440 0.05782 -0.00079

Br34 moved by -0.00631 -0.01361 0.00001
Ti1 0.00016 0.00108 -0.00143
Ti2 0.00076 -0.00201 0.00031
Ti3 -0.00113 -0.00043 0.00106
Ti4 -0.00165 -0.00001 0.00086
Ti5 0.00010 0.00486 0.00111
Ti6 -0.00054 -0.00087 -0.00070
Br1 0.00046 -0.00022 -0.00064
Br2 -0.00023 -0.00041 -0.00060
Br3 -0.00151 -0.00003 -0.00228
Br4 0.00245 0.00020 0.00225
Br5 -0.00414 0.00084 -0.00065
Br6 0.00250 -0.00026 0.00279
Br7 -0.00263 -0.00463 0.00007
Br8 0.00177 -0.00479 -0.00096
Br9 -0.00204 -0.00097 -0.00008
Br10 0.00080 -0.00038 -0.00054
Br11 -0.00150 -0.00196 0.00046
Br12 -0.00029 0.00014 -0.00035
Br13 -0.00221 -0.00169 0.00132
Br14 -0.00012 0.00028 0.00009
Br15 0.00063 0.00062 0.00046
Br16 0.00064 -0.00016 -0.00139
Br17 -0.00150 0.00244 0.00034
Br18 0.00218 -0.00057 -0.00322
Br19 0.00029 0.00028 -0.00020
Br20 0.00207 0.00297 0.00004
Br21 -0.00009 0.00003 0.00077
Br22 0.00167 -0.00324 0.00023
Br23 -0.00214 -0.00316 0.00009
Br24 -0.00004 0.00080 -0.00053
Br25 -0.00097 0.00075 -0.00062
Br26 0.00194 -0.00196 -0.00243
Br27 -0.00146 -0.00029 -0.00189
Br28 0.00144 0.00011 0.00177
Br29 -0.00083 0.00126 -0.00024
Br30 0.00132 -0.00005 -0.00203
Br31 -0.00233 -0.00096 0.00047
Br32 0.00215 0.00274 -0.00033
Br33 -0.00182 0.00061 0.00214
Br34 -0.03191 0.07000 -0.00035
Br35 -0.00074 -0.00250 0.00021
Br36 0.00103 0.00006 0.00150
Sn1 0.00077 -0.00090 0.00135
Sn2 -0.00080 -0.00074 0.00179
Pb1 0.03753 -0.05685 -0.00004

Br34 moved by 0.00630 0.00012 0.01361
Ti1 0.00045 0.00074 -0.00070
Ti2 0.00072 -0.00276 -0.00026
Ti3 0.00114 0.00442 0.00222
Ti4 -0.00063 -0.00099 0.00031
Ti5 0.00194 0.00401 -0.00106
Ti6 -0.00008 -0.00046 -0.00110
Br1 0.00077 -0.00040 -0.00080
Br2 -0.00123 -0.00015 0.00150
Br3 -0.00115 0.00000 -0.00168
Br4 0.00241 0.00020 0.00233
Br5 0.00149 0.00113 0.00202
Br6 0.00215 0.00014 0.00232
Br7 -0.00262 -0.00446 0.00011
Br8 -0.00003 0.00062 -0.00194
Br9 0.00019 0.00123 0.00371
Br10 0.00060 -0.00015 -0.00054
Br11 -0.00175 -0.00225 0.00050
Br12 -0.00017 0.00011 0.00024
Br13 -0.00191 0.00054 0.00037
Br14 0.00053 0.00020 -0.00020
Br15 0.00363 -0.00312 0.00220
Br16 0.00081 -0.00014 -0.00161
Br17 -0.00150 0.00243 0.00036
Br18 0.00192 -0.00058 -0.00327
Br19 0.00014 0.00018 -0.00014
Br20 0.00226 0.00338 0.00003
Br21 -0.00221 0.00040 0.00018
Br22 0.00112 -0.00257 0.00011
Br23 -0.00211 -0.00299 0.00009
Br24 0.00003 0.00059 -0.00065
Br25 -0.00102 0.00070 -0.00062
Br26 0.00096 -0.00091 -0.00104
Br27 -0.00131 -0.00027 -0.00162
Br28 0.00111 -0.00021 0.00158
Br29 -0.00124 0.00161 -0.00009
Br30 0.00110 -0.00005 -0.00168
Br31 -0.00080 0.00045 -0.00027
Br32 0.00291 0.00352 0.00264
Br33 -0.00194 0.00063 0.00234
Br34 -0.02605 0.02572 -0.01450
Br35 -0.00239 -0.00442 -0.00002
Br36 0.00120 0.00009 0.00178
Sn1 0.00137 -0.00081 0.00081
Sn2 -0.00156 -0.00054 0.00213
Pb1 0.02073 -0.02481 0.00392

Br34 moved by -0.00630 -0.00012 -0.01361
Ti1 0.00124 -0.00130 -0.00053
Ti2 0.00055 -0.00238 -0.00001
Ti3 -0.00094 -0.00110 0.00133
Ti4 -0.00119 0.00023 -0.00060
Ti5 0.00172 0.00324 0.00018
Ti6 -0.00045 -0.00101 -0.00006
Br1 0.00049 -0.00026 -0.00062
Br2 0.00146 -0.00050 -0.00272
Br3 -0.00153 -0.00007 -0.00223
Br4 0.00225 0.00014 0.00200
Br5 -0.00442 0.00125 -0.00067
Br6 0.00189 0.00018 0.00197
Br7 -0.00225 -0.00386 0.00009
Br8 0.00004 -0.00108 0.00013
Br9 -0.00222 -0.00100 0.00042
Br10 0.00075 -0.00029 -0.00049
Br11 -0.00143 -0.00198 0.00042
Br12 -0.00052 0.00018 -0.00150
Br13 -0.00103 0.00155 -0.00008
Br14 -0.00064 0.00081 -0.00016
Br15 -0.00251 0.00289 0.00071
Br16 0.00052 -0.00009 -0.00128
Br17 -0.00156 0.00256 0.00032
Br18 0.00201 -0.00047 -0.00307
Br19 0.00043 0.00029 -0.00034
Br20 0.00225 0.00323 0.00008
Br21 0.00172 -0.00130 -0.00052
Br22 0.00163 -0.00311 0.00027
Br23 -0.00157 -0.00247 0.00008
Br24 -0.00007 0.00086 -0.00034
Br25 -0.00066 0.00041 -0.00067
Br26 0.00155 -0.00007 -0.00196
Br27 -0.00134 -0.00034 -0.00168
Br28 0.00134 0.00011 0.00166
Br29 -0.00214 0.00319 -0.00031
Br30 0.00143 -0.00005 -0.00223
Br31 -0.00069 0.00098 -0.00057
Br32 0.00159 0.00174 -0.00274
Br33 -0.00184 0.00062 0.00213
Br34 0.02553 -0.02597 0.01449
Br35 -0.00241 -0.00099 -0.00102
Br36 0.00088 -0.00001 0.00140
Sn1 -0.00064 -0.00062 0.00276
Sn2 0.00003 -0.00093 0.00103
Pb1 -0.01924 0.02677 -0.00509

Br35 moved by 0.01500 0.00000 0.00000
Ti1 0.00157 -0.00100 -0.00134
Ti2 0.00176 -0.00391 0.00121
Ti3 0.07147 0.08119 0.00024
Ti4 -0.00030 0.00005 0.00040
Ti5 0.00059 0.00400 -0.00039
Ti6 -0.00008 -0.00143 -0.00122
Br1 0.00053 -0.00008 -0.00076
Br2 0.00148 -0.00006 -0.00232
Br3 -0.00183 -0.00007 -0.00240
Br4 0.00248 0.00019 0.00234
Br5 -0.00991 0.00423 0.00119
Br6 0.00251 -0.00039 0.00160
Br7 -0.00214 -0.00380 0.00010
Br8 -0.00014 -0.00039 -0.00117
Br9 -0.00092 0.00012 0.00178
Br10 0.00026 0.00041 -0.00059
Br11 -0.00146 -0.00184 0.00056
Br12 -0.00051 0.00014 -0.00081
Br13 -0.00123 0.00040 0.00017
Br14 0.00009 0.00054 -0.00031
Br15 0.00139 -0.00034 0.00187
Br16 0.00045 -0.00009 -0.00115
Br17 -0.00175 0.00286 0.00035
Br18 0.00681 0.00124 -0.00821
Br19 0.00054 0.00028 -0.00017
Br20 0.00302 0.00264 0.00082
Br21 0.00008 -0.00075 -0.00054
Br22 0.00138 -0.00285 0.00018
Br23 -0.00173 -0.00252 0.00014
Br24 -0.00012 0.00095 -0.00078
Br25 -0.00019 0.00016 -0.00085
Br26 0.00297 0.00063 -0.00145
Br27 -0.00181 0.00010 -0.00236
Br28 0.00636 0.00210 0.00653
Br29 -0.00213 0.00284 0.00025
Br30 0.00104 0.00002 -0.00160
Br31 -0.00072 0.00101 -0.00066
Br32 0.00199 0.00225 -0.00001
Br33 -0.00175 0.00069 0.00201
Br34 0.00077 -0.00247 -0.00060
Br35 -0.08230 -0.08771 0.00056
Br36 0.00267 0.00101 0.00154
Sn1 -0.00042 -0.00112 0.00283
Sn2 -0.00069 -0.00158 0.00235
Pb1 -0.00006 0.00237 0.00069

Br35 moved by -0.01500 0.00000 0.00000
Ti1 0.00013 0.00046 0.00015
Ti2 -0.00044 -0.00118 -0.00146
Ti3 -0.07257 -0.08116 0.00338
Ti4 -0.00154 -0.00083 -0.00074
Ti5 0.00308 0.00327 -0.00053
Ti6 -0.00045 -0.00004 0.00006
Br1 0.00073 -0.00058 -0.00066
Br2 -0.00124 -0.00058 0.00113
Br3 -0.00085 0.00000 -0.00149
Br4 0.00219 0.00015 0.00199
Br5 0.00717 -0.00180 0.00020
Br6 0.00150 0.00071 0.00269
Br7 -0.00273 -0.00452 0.00011
Br8 0.00016 -0.00008 -0.00064
Br9 -0.00117 0.00006 0.00230
Br10 0.00110 -0.00087 -0.00045
Br11 -0.00172 -0.00239 0.00036
Br12 -0.00019 0.00016 -0.00044
Br13 -0.00170 0.00169 0.00011
Br14 -0.00020 0.00047 -0.00005
Br15 -0.00033 0.00015 0.00100
Br16 0.00089 -0.00014 -0.00174
Br17 -0.00131 0.00214 0.00032
Br18 -0.00293 -0.00236 0.00191
Br19 0.00003 0.00019 -0.00032
Br20 0.00145 0.00395 -0.00073
Br21 -0.00056 -0.00016 0.00020
Br22 0.00137 -0.00283 0.00020
Br23 -0.00196 -0.00295 0.00004
Br24 0.00007 0.00050 -0.00022
Br25 -0.00148 0.00095 -0.00045
Br26 -0.00042 -0.00157 -0.00152
Br27 -0.00086 -0.00071 -0.00095
Br28 -0.00398 -0.00227 -0.00332
Br29 -0.00124 0.00196 -0.00066
Br30 0.00149 -0.00012 -0.00231
Br31 -0.00077 0.00040 -0.00018
Br32 0.00250 0.00301 -0.00021
Br33 -0.00204 0.00056 0.00246
Br34 -0.00142 0.00225 0.00035
Br35 0.07869 0.08571 -0.00162
Br36 -0.00054 -0.00089 0.00162
Sn1 0.00117 -0.00034 0.00077
Sn2 -0.00083 0.00011 0.00082
Pb1 0.00175 -0.00047 -0.00151

Br35 moved by 0.00631 0.01361 -0.00001
Ti1 0.00116 -0.00121 -0.00212
Ti2 0.00114 -0.00482 0.00101
Ti3 0.10162 0.14768 -0.00022
Ti4 0.00013 0.00043 0.00075
Ti5 -0.00099 0.00362 -0.00046
Ti6 0.00006 -0.00208 -0.00159
Br1 0.00045 0.00017 -0.00081
Br2 0.00032 0.00081 -0.00118
Br3 -0.00225 -0.00008 -0.00264
Br4 0.00254 0.00020 0.00242
Br5 -0.00734 0.01065 0.00076
Br6 0.00173 0.00043 0.00326
Br7 -0.00174 -0.00333 0.00010
Br8 -0.00007 -0.00038 -0.00118
Br9 -0.00082 0.00014 0.00163
Br10 -0.00002 0.00089 -0.00061
Br11 -0.00132 -0.00162 0.00054
Br12 -0.00062 0.00008 -0.00088
Br13 -0.00079 0.00007 0.00018
Br14 0.00011 0.00061 -0.00039
Br15 0.00135 -0.00023 0.00168
Br16 0.00028 -0.00009 -0.00084
Br17 -0.00195 0.00320 0.00036
Br18 0.00825 -0.00174 -0.01280
Br19 0.00064 0.00015 -0.00008
Br20 0.00199 0.00493 -0.00039
Br21 0.00021 -0.00078 -0.00060
Br22 0.00140 -0.00288 0.00020
Br23 -0.00155 -0.00228 0.00012
Br24 -0.00014 0.00109 -0.00102
Br25 -0.00018 0.00016 -0.00076
Br26 0.00353 0.00081 -0.00177
Br27 -0.00197 0.00149 -0.00241
Br28 0.00776 -0.00078 0.01098
Br29 -0.00226 0.00281 0.00055
Br30 0.00091 0.00006 -0.00135
Br31 -0.00068 0.00122 -0.00074
Br32 0.00178 0.00193 0.00011
Br33 -0.00161 0.00068 0.00186
Br34 -0.00087 -0.00084 -0.00160
Br35 -0.11138 -0.16189 0.00157
Br36 0.00326 0.00123 0.00195
Sn1 -0.00078 -0.00070 0.00295
Sn2 -0.00062 -0.00230 0.00281
Pb1 -0.00068 0.00249 0.00065

Br35 moved by -0.00631 -0.01361 0.00001
Ti1 0.00050 0.00068 0.00088
Ti2 0.00017 -0.00030 -0.00125
Ti3 -0.10869 -0.15383 0.00396
Ti4 -0.00198 -0.00120 -0.00109
Ti5 0.00466 0.00365 -0.00045
Ti6 -0.00060 0.00061 0.00044
Br1 0.00080 -0.00083 -0.00062
Br2 -0.00013 -0.00146 0.00008
Br3 -0.00042 0.00001 -0.00123
Br4 0.00212 0.00014 0.00190
Br5 0.00461 -0.00840 0.00064
Br6 0.00231 -0.00012 0.00103
Br7 -0.00312 -0.00499 0.00010
Br8 0.00010 -0.00008 -0.00063
Br9 -0.00128 0.00004 0.00246
Br10 0.00137 -0.00133 -0.00043
Br11 -0.00186 -0.00260 0.00037
Br12 -0.00008 0.00022 -0.00036
Br13 -0.00214 0.00202 0.00010
Br14 -0.00022 0.00040 0.00003
Br15 -0.00031 0.00006 0.00117
Br16 0.00106 -0.00014 -0.00205
Br17 -0.00111 0.00179 0.00031
Br18 -0.00438 0.00076 0.00663
Br19 -0.00008 0.00032 -0.00040
Br20 0.00250 0.00165 0.00051
Br21 -0.00070 -0.00012 0.00028
Br22 0.00135 -0.00280 0.00018
Br23 -0.00213 -0.00318 0.00006
Br24 0.00009 0.00036 0.00003
Br25 -0.00151 0.00096 -0.00052
Br26 -0.00096 -0.00175 -0.00119
Br27 -0.00071 -0.00200 -0.00091
Br28 -0.00539 0.00075 -0.00790
Br29 -0.00110 0.00195 -0.00095
Br30 0.00162 -0.00015 -0.00257
Br31 -0.00081 0.00020 -0.00010
Br32 0.00272 0.00333 -0.00034
Br33 -0.00217 0.00057 0.00261
Br34 0.00016 0.00075 0.00134
Br35 0.11380 0.16575 -0.00275
Br36 -0.00111 -0.00110 0.00120
Sn1 0.00156 -0.00073 0.00059
Sn2 -0.00091 0.00082 0.00034
Pb1 0.00240 -0.00068 -0.00150

Br35 moved by 0.00630 0.00012 0.01361
Ti1 0.00123 -0.00087 -0.00046
Ti2 0.00141 -0.00319 0.00054
Ti3 0.02961 0.03529 0.01370
Ti4 -0.00089 -0.00026 -0.00018
Ti5 0.00134 0.00381 -0.00094
Ti6 -0.00024 -0.00112 -0.00089
Br1 0.00059 -0.00024 -0.00073
Br2 -0.00033 0.00011 -0.00022
Br3 -0.00120 0.00002 -0.00058
Br4 0.00241 0.00019 0.00227
Br5 -0.00472 0.00276 0.00078
Br6 0.00171 0.00028 0.00240
Br7 -0.00232 -0.00402 0.00011
Br8 -0.00005 -0.00035 -0.00107
Br9 -0.00105 0.00010 0.00203
Br10 0.00050 0.00001 -0.00056
Br11 -0.00150 -0.00199 0.00046
Br12 -0.00037 0.00012 -0.00065
Br13 -0.00137 0.00078 0.00019
Br14 0.00001 0.00050 -0.00021
Br15 0.00107 -0.00032 0.00179
Br16 0.00049 -0.00009 -0.00122
Br17 -0.00163 0.00267 0.00034
Br18 0.00220 -0.00388 -0.00691
Br19 0.00031 0.00017 -0.00017
Br20 0.00327 0.00230 0.00101
Br21 -0.00010 -0.00074 -0.00049
Br22 0.00143 -0.00297 0.00015
Br23 -0.00172 -0.00259 0.00005
Br24 -0.00003 0.00080 -0.00062
Br25 -0.00069 0.00051 -0.00062
Br26 0.00248 0.00050 -0.00080
Br27 -0.00155 -0.00006 -0.00197
Br28 0.00536 0.00492 0.00198
Br29 -0.00239 0.00321 0.00223
Br30 0.00116 -0.00001 -0.00182
Br31 -0.00078 0.00086 -0.00059
Br32 0.00221 0.00264 -0.00006
Br33 -0.00187 0.00071 0.00214
Br34 0.00089 -0.00217 -0.00017
Br35 -0.03608 -0.03871 -0.01641
Br36 0.00124 0.00002 0.00221
Sn1 0.00015 -0.00060 0.00174
Sn2 -0.00072 -0.00102 0.00188
Pb1 0.00050 0.00195 0.00034

Br35 moved by -0.00630 -0.00012 -0.01361
Ti1 0.00046 0.00031 -0.00077
Ti2 -0.00012 -0.00193 -0.00079
Ti3 -0.02900 -0.03169 -0.00973
Ti4 -0.00096 -0.00051 -0.00017
Ti5 0.00232 0.00345 0.00002
Ti6 -0.00029 -0.00035 -0.00027
Br1 0.00066 -0.00041 -0.00069
Br2 0.00053 -0.00074 -0.00091
Br3 -0.00148 -0.00010 -0.00338
Br4 0.00225 0.00015 0.00206
Br5 0.00186 -0.00029 0.00061
Br6 0.00233 0.00004 0.00189
Br7 -0.00255 -0.00430 0.00009
Br8 0.00007 -0.00011 -0.00075
Br9 -0.00105 0.00009 0.00206
Br10 0.00085 -0.00045 -0.00048
Br11 -0.00168 -0.00224 0.00046
Br12 -0.00032 0.00018 -0.00059
Br13 -0.00156 0.00132 0.00009
Br14 -0.00012 0.00051 -0.00016
Br15 -0.00001 0.00014 0.00108
Br16 0.00084 -0.00014 -0.00165
Br17 -0.00143 0.00233 0.00033
Br18 0.00173 0.00284 0.00054
Br19 0.00025 0.00030 -0.00031
Br20 0.00119 0.00433 -0.00093
Br21 -0.00038 -0.00017 0.00016
Br22 0.00132 -0.00272 0.00023
Br23 -0.00196 -0.00286 0.00012
Br24 -0.00001 0.00065 -0.00038
Br25 -0.00099 0.00061 -0.00067
Br26 0.00007 -0.00145 -0.00216
Br27 -0.00112 -0.00055 -0.00135
Br28 -0.00305 -0.00517 0.00125
Br29 -0.00101 0.00160 -0.00251
Br30 0.00138 -0.00009 -0.00210
Br31 -0.00072 0.00056 -0.00026
Br32 0.00228 0.00261 -0.00016
Br33 -0.00192 0.00054 0.00233
Br34 -0.00152 0.00195 -0.00008
Br35 0.03103 0.03308 0.01495
Br36 0.00085 0.00007 0.00097
Sn1 0.00061 -0.00084 0.00184
Sn2 -0.00080 -0.00046 0.00129
Pb1 0.00119 -0.00006 -0.00116

Br36 moved by 0.01500 0.00000 0.00000
Ti1 0.00177 -0.00027 -0.00237
Ti2 -0.00079 -0.00289 -0.00033
Ti3 -0.00078 0.00074 0.00186
Ti4 -0.00103 -0.00007 -0.00162
Ti5 0.07193 0.00570 0.08252
Ti6 0.00035 0.00013 -0.00136
Br1 0.00051 -0.00007 -0.00046
Br2 -0.00018 0.00046 -0.00029
Br3 -0.00043 0.00017 -0.00089
Br4 0.00248 0.00012 0.00243
Br5 -0.00167 0.00144 0.00067
Br6 0.00234 0.00014 0.00278
Br7 0.00208 0.00067 0.00194
Br8 0.00004 -0.00024 -0.00106
Br9 -0.00153 0.00010 0.00263
Br10 0.00103 -0.00063 -0.00056
Br11 -0.00180 -0.00237 0.00049
Br12 -0.00029 0.00021 -0.00038
Br13 0.00319 -0.00346 0.00214
Br14 -0.00017 0.00054 0.00010
Br15 0.00063 -0.00007 0.00154
Br16 -0.00024 -0.00010 -0.00043
Br17 -0.00069 0.00329 -0.00047
Br18 0.00240 -0.00055 -0.00362
Br19 0.00135 -0.00071 -0.00125
Br20 0.00258 0.00396 0.00006
Br21 -0.00022 -0.00059 -0.00017
Br22 0.00149 -0.00304 0.00024
Br23 -0.00212 -0.00297 0.00020
Br24 0.00000 0.00098 -0.00018
Br25 -0.00100 0.00078 -0.00060
Br26 -0.00730 -0.00082 0.00084
Br27 0.00085 -0.00155 -0.00193
Br28 0.00148 -0.00016 0.00182
Br29 -0.00196 0.00261 -0.00008
Br30 0.00093 -0.00047 -0.00162
Br31 -0.00069 0.00085 -0.00036
Br32 0.00223 0.00260 -0.00007
Br33 -0.00054 -0.00010 0.00221
Br34 -0.00015 -0.00015 -0.00003
Br35 -0.00083 -0.00109 -0.00104
Br36 -0.07629 -0.00107 -0.08445
Sn1 0.00111 -0.00180 0.00088
Sn2 -0.00060 -0.00143 0.00073
Pb1 0.00053 0.00120 -0.00048

Br36 moved by -0.01500 0.00000 0.00000
Ti1 -0.00010 -0.00028 0.00114
Ti2 0.00208 -0.00226 0.00008
Ti3 0.00105 0.00267 0.00170
Ti4 -0.00079 -0.00071 0.00131
Ti5 -0.06710 0.00162 -0.08025
Ti6 -0.00091 -0.00156 0.00020
Br1 0.00075 -0.00059 -0.00096
Br2 0.00039 -0.00108 -0.00085
Br3 -0.00228 -0.00026 -0.00304
Br4 0.00219 0.00022 0.00190
Br5 -0.00116 0.00097 0.00073
Br6 0.00170 0.00018 0.00151
Br7 -0.00691 -0.00897 -0.00167
Br8 -0.00001 -0.00022 -0.00074
Br9 -0.00056 0.00009 0.00144
Br10 0.00032 0.00019 -0.00048
Br11 -0.00139 -0.00187 0.00043
Br12 -0.00039 0.00009 -0.00086
Br13 -0.00608 0.00554 -0.00179
Br14 0.00006 0.00047 -0.00046
Br15 0.00041 -0.00010 0.00131
Br16 0.00157 -0.00013 -0.00245
Br17 -0.00234 0.00170 0.00113
Br18 0.00153 -0.00050 -0.00270
Br19 -0.00075 0.00118 0.00076
Br20 0.00192 0.00264 0.00004
Br21 -0.00027 -0.00031 -0.00015
Br22 0.00125 -0.00263 0.00014
Br23 -0.00156 -0.00249 -0.00003
Br24 -0.00005 0.00047 -0.00081
Br25 -0.00069 0.00034 -0.00069
Br26 0.00970 -0.00018 -0.00384
Br27 -0.00358 0.00101 -0.00134
Br28 0.00096 0.00007 0.00141
Br29 -0.00141 0.00217 -0.00030
Br30 0.00161 0.00036 -0.00230
Br31 -0.00081 0.00057 -0.00048
Br32 0.00225 0.00265 -0.00016
Br33 -0.00329 0.00138 0.00224
Br34 -0.00052 -0.00001 -0.00022
Br35 -0.00404 -0.00443 0.00005
Br36 0.07737 0.00105 0.08432
Sn1 -0.00039 0.00032 0.00269
Sn2 -0.00091 -0.00004 0.00243
Pb1 0.00116 0.00067 -0.00036

Br36 moved by 0.00631 0.01361 -0.00001
Ti1 0.00126 -0.00019 -0.00138
Ti2 -0.00042 -0.00261 0.00045
Ti3 -0.00041 0.00099 0.00165
Ti4 -0.00082 -0.00023 -0.00059
Ti5 0.03266 0.01650 0.03572
Ti6 0.00006 0.00010 -0.00073
Br1 0.00056 -0.00021 -0.00057
Br2 -0.00011 0.00261 -0.00015
Br3 -0.00075 0.00030 -0.00145
Br4 0.00231 0.00010 0.00223
Br5 -0.00162 0.00136 0.00070
Br6 0.00216 0.00016 0.00242
Br7 0.00121 -0.00367 0.00493
Br8 0.00001 -0.00020 -0.00101
Br9 -0.00121 0.00008 0.00226
Br10 0.00079 -0.00038 -0.00055
Br11 -0.00161 -0.00214 0.00046
Br12 -0.00029 0.00014 -0.00048
Br13 -0.00097 -0.00285 -0.00299
Br14 -0.00012 0.00051 -0.00004
Br15 0.00056 -0.00007 0.00147
Br16 0.00026 -0.00012 -0.00100
Br17 -0.00042 0.00359 -0.00058
Br18 0.00217 -0.00052 -0.00340
Br19 -0.00040 0.00065 0.00014
Br20 0.00243 0.00363 0.00005
Br21 -0.00022 -0.00054 -0.00016
Br22 0.00140 -0.00289 0.00021
Br23 -0.00200 -0.00286 0.00014
Br24 0.00003 0.00078 -0.00038
Br25 -0.00092 0.00066 -0.00060
Br26 -0.00260 -0.00085 -0.00045
Br27 -0.00151 -0.00030 -0.00170
Br28 0.00145 -0.00011 0.00184
Br29 -0.00178 0.00246 -0.00015
Br30 0.00150 0.00183 -0.00231
Br31 -0.00070 0.00080 -0.00039
Br32 0.00219 0.00257 -0.00009
Br33 -0.00161 0.00068 0.00172
Br34 -0.00030 -0.00011 -0.00001
Br35 -0.00090 -0.00129 -0.00115
Br36 -0.03208 -0.01709 -0.03589
Sn1 0.00073 -0.00108 0.00108
Sn2 -0.00072 -0.00108 0.00114
Pb1 0.00075 0.00089 -0.00040

Br36 moved by -0.00631 -0.01361 0.00001
Ti1 0.00041 -0.00037 0.00016
Ti2 0.00171 -0.00254 -0.00072
Ti3 0.00067 0.00243 0.00191
Ti4 -0.00101 -0.00055 0.00028
Ti5 -0.02930 -0.00969 -0.03680
Ti6 -0.00058 -0.00153 -0.00046
Br1 0.00070 -0.00045 -0.00086
Br2 0.00032 -0.00339 -0.00100
Br3 -0.00197 -0.00038 -0.00248
Br4 0.00236 0.00024 0.00210
Br5 -0.00121 0.00105 0.00070
Br6 0.00188 0.00016 0.00187
Br7 -0.00597 -0.00464 -0.00458
Br8 0.00002 -0.00026 -0.00080
Br9 -0.00088 0.00010 0.00181
Br10 0.00057 -0.00006 -0.00049
Br11 -0.00158 -0.00210 0.00046
Br12 -0.00040 0.00015 -0.00077
Br13 -0.00196 0.00498 0.00326
Br14 0.00001 0.00050 -0.00032
Br15 0.00048 -0.00011 0.00138
Br16 0.00107 -0.00011 -0.00189
Br17 -0.00259 0.00143 0.00123
Br18 0.00176 -0.00053 -0.00292
Br19 0.00097 -0.00018 -0.00062
Br20 0.00208 0.00298 0.00006
Br21 -0.00028 -0.00036 -0.00016
Br22 0.00134 -0.00279 0.00016
Br23 -0.00168 -0.00259 0.00003
Br24 -0.00008 0.00067 -0.00062
Br25 -0.00076 0.00045 -0.00069
Br26 0.00511 -0.00013 -0.00258
Br27 -0.00114 -0.00030 -0.00159
Br28 0.00098 0.00002 0.00139
Br29 -0.00159 0.00232 -0.00024
Br30 0.00103 -0.00184 -0.00160
Br31 -0.00080 0.00062 -0.00045
Br32 0.00230 0.00268 -0.00014
Br33 -0.00219 0.00056 0.00275
Br34 -0.00037 -0.00006 -0.00024
Br35 -0.00397 -0.00423 0.00016
Br36 0.03437 0.01761 0.03917
Sn1 0.00001 -0.00035 0.00251
Sn2 -0.00079 -0.00039 0.00203
Pb1 0.00094 0.00098 -0.00044

Br36 moved by 0.00630 0.00012 0.01361
Ti1 0.00206 -0.00025 -0.00317
Ti2 -0.00237 -0.00242 0.00064
Ti3 -0.00124 0.00043 0.00216
Ti4 -0.00121 0.00028 -0.00304
Ti5 0.10819 0.00690 0.15787
Ti6 -0.00017 0.00094 -0.00147
Br1 0.00047 0.00018 -0.00030
Br2 -0.00026 0.00102 -0.00031
Br3 0.00005 0.00009 -0.00012
Br4 0.00268 0.00014 0.00269
Br5 -0.00170 0.00149 0.00065
Br6 0.00251 0.00012 0.00310
Br7 0.00382 0.00575 -0.00085
Br8 0.00007 -0.00026 -0.00112
Br9 -0.00193 0.00006 0.00321
Br10 0.00133 -0.00091 -0.00063
Br11 -0.00199 -0.00267 0.00049
Br12 -0.00018 0.00024 -0.00018
Br13 0.00504 -0.00847 -0.00059
Br14 -0.00024 0.00059 0.00037
Br15 0.00071 -0.00007 0.00164
Br16 -0.00063 -0.00009 0.00062
Br17 -0.00191 0.00112 0.00077
Br18 0.00258 -0.00058 -0.00383
Br19 -0.00084 0.00164 0.00053
Br20 0.00300 0.00422 0.00008
Br21 -0.00020 -0.00075 -0.00017
Br22 0.00167 -0.00326 0.00030
Br23 -0.00220 -0.00305 0.00020
Br24 0.00005 0.00109 0.00006
Br25 -0.00106 0.00101 -0.00062
Br26 -0.00503 -0.00064 0.00820
Br27 -0.00066 -0.00081 -0.00117
Br28 0.00155 -0.00023 0.00177
Br29 -0.00203 0.00268 -0.00008
Br30 0.00084 -0.00070 -0.00167
Br31 -0.00065 0.00094 -0.00029
Br32 0.00219 0.00257 -0.00001
Br33 0.00022 -0.00031 0.00173
Br34 0.00003 -0.00015 -0.00002
Br35 -0.00175 -0.00161 -0.00011
Br36 -0.11145 -0.00282 -0.16710
Sn1 0.00094 -0.00291 0.00041
Sn2 -0.00053 -0.00197 -0.00006
Pb1 0.00023 0.00145 -0.00060

Br36 moved by -0.00630 -0.00012 -0.01361
Ti1 -0.00040 -0.00030 0.00194
Ti2 0.00363 -0.00273 -0.00098
Ti3 0.00147 0.00293 0.00139
Ti4 -0.00060 -0.00106 0.00272
Ti5 -0.09730 0.00058 -0.14899
Ti6 -0.00036 -0.00241 0.00029
Br1 0.00079 -0.00084 -0.00113
Br2 0.00046 -0.00164 -0.00081
Br3 -0.00278 -0.00018 -0.00383
Br4 0.00199 0.00020 0.00164
Br5 -0.00114 0.00094 0.00075
Br6 0.00153 0.00019 0.00119
Br7 -0.00864 -0.01392 0.00098
Br8 -0.00005 -0.00020 -0.00069
Br9 -0.00016 0.00013 0.00086
Br10 0.00003 0.00046 -0.00040
Br11 -0.00120 -0.00156 0.00043
Br12 -0.00051 0.00005 -0.00105
Br13 -0.00792 0.01042 0.00081
Br14 0.00013 0.00042 -0.00073
Br15 0.00032 -0.00010 0.00121
Br16 0.00198 -0.00013 -0.00357
Br17 -0.00114 0.00386 -0.00009
Br18 0.00136 -0.00047 -0.00251
Br19 0.00140 -0.00115 -0.00100
Br20 0.00151 0.00239 0.00003
Br21 -0.00029 -0.00016 -0.00015
Br22 0.00107 -0.00241 0.00008
Br23 -0.00148 -0.00239 -0.00003
Br24 -0.00010 0.00036 -0.00106
Br25 -0.00063 0.00011 -0.00067
Br26 0.00741 -0.00036 -0.01103
Br27 -0.00194 0.00019 -0.00209
Br28 0.00090 0.00013 0.00147
Br29 -0.00133 0.00210 -0.00031
Br30 0.00168 0.00058 -0.00222
Br31 -0.00084 0.00048 -0.00055
Br32 0.00229 0.00267 -0.00021
Br33 -0.00407 0.00160 0.00274
Br34 -0.00070 -0.00001 -0.00022
Br35 -0.00304 -0.00381 -0.00092
Br36 0.10637 0.00265 0.16056
Sn1 -0.00018 0.00147 0.00313
Sn2 -0.00099 0.00049 0.00322
Pb1 0.00147 0.00042 -0.00024

Sn1 moved by 0.01500 0.00000 0.00000
Ti1 -0.00054 -0.00043 -0.00076
Ti2 -0.00069 -0.00161 0.00145
Ti3 0.00319 0.00148 0.00584
Ti4 0.00587 0.00171 0.00191
Ti5 0.00024 0.00362 -0.00035
Ti6 0.00276 0.00332 -0.00065
Br1 0.00083 -0.00048 -0.00068
Br2 0.06209 0.00031 -0.07386
Br3 -0.00358 -0.00025 -0.00522
Br4 0.00146 0.00027 0.00118
Br5 -0.00234 0.00235 0.00081
Br6 0.00218 0.00020 0.00232
Br7 -0.00227 -0.00397 0.00006
Br8 0.00000 -0.00060 -0.00116
Br9 -0.00187 0.00009 0.00322
Br10 0.00191 -0.00082 -0.00071
Br11 -0.00325 -0.00508 0.00053
Br12 0.05577 0.00100 0.06942
Br13 -0.00079 0.00073 0.00003
Br14 0.00078 0.00028 -0.00020
Br15 0.00064 0.00045 0.00063
Br16 0.00129 -0.00011 -0.00160
Br17 -0.00038 0.00127 0.00031
Br18 0.00312 -0.00056 -0.00435
Br19 0.05802 0.07380 0.00064
Br20 0.00210 0.00291 0.00023
Br21 0.00173 -0.00113 0.00052
Br22 0.00051 -0.00166 0.00017
Br23 -0.00168 -0.00256 0.00013
Br24 0.00016 0.00074 -0.00039
Br25 0.06163 -0.07500 0.00009
Br26 0.00146 -0.00043 -0.00175
Br27 -0.00157 -0.00026 -0.00204
Br28 -0.00047 0.00001 -0.00140
Br29 -0.00105 0.00220 -0.00018
Br30 0.00039 0.00011 -0.00091
Br31 0.00024 0.00070 -0.00041
Br32 0.00002 -0.00064 -0.00023
Br33 -0.00110 0.00117 0.00117
Br34 0.00017 -0.00074 0.00076
Br35 -0.00320 -0.00366 -0.00039
Br36 0.00179 0.00008 0.00186
Sn1 -0.24213 -0.00101 0.00224
Sn2 -0.00255 -0.00042 0.00146
Pb1 -0.00091 0.00264 0.00023

Sn1 moved by -0.01500 0.00000 0.00000
Ti1 0.00221 -0.00012 -0.00048
Ti2 0.00196 -0.00354 -0.00171
Ti3 -0.00291 0.00191 -0.00225
Ti4 -0.00770 -0.00244 -0.00228
Ti5 0.00345 0.00364 -0.00056
Ti6 -0.00332 -0.00483 -0.00051
Br1 0.00042 -0.00017 -0.00075
Br2 -0.06316 -0.00099 0.07587
Br3 0.00093 0.00017 0.00134
Br4 0.00321 0.00007 0.00315
Br5 -0.00051 0.00008 0.00058
Br6 0.00187 0.00012 0.00198
Br7 -0.00260 -0.00435 0.00014
Br8 0.00001 0.00014 -0.00065
Br9 -0.00024 0.00010 0.00088
Br10 -0.00055 0.00039 -0.00033
Br11 0.00010 0.00088 0.00039
Br12 -0.05743 -0.00075 -0.07353
Br13 -0.00216 0.00137 0.00024
Br14 -0.00088 0.00073 -0.00016
Br15 0.00041 -0.00062 0.00223
Br16 0.00004 -0.00013 -0.00128
Br17 -0.00269 0.00373 0.00036
Br18 0.00082 -0.00050 -0.00198
Br19 -0.05648 -0.07045 -0.00108
Br20 0.00241 0.00370 -0.00012
Br21 -0.00223 0.00023 -0.00088
Br22 0.00225 -0.00405 0.00021
Br23 -0.00200 -0.00289 0.00004
Br24 -0.00021 0.00071 -0.00060
Br25 -0.06205 0.07298 -0.00131
Br26 0.00104 -0.00056 -0.00124
Br27 -0.00109 -0.00034 -0.00125
Br28 0.00288 -0.00010 0.00460
Br29 -0.00232 0.00259 -0.00020
Br30 0.00215 -0.00021 -0.00302
Br31 -0.00174 0.00073 -0.00043
Br32 0.00443 0.00587 0.00002
Br33 -0.00268 0.00008 0.00329
Br34 -0.00084 0.00058 -0.00100
Br35 -0.00161 -0.00181 -0.00064
Br36 0.00029 -0.00001 0.00131
Sn1 0.24288 -0.00008 0.00093
Sn2 0.00103 -0.00105 0.00170
Pb1 0.00260 -0.00077 -0.00107

Sn1 moved by 0.00631 0.01361 -0.00001
Ti1 0.00067 0.00176 -0.00377
Ti2 0.00039 0.00326 -0.00096
Ti3 0.00157 0.00176 0.00354
Ti4 0.00333 -0.00147 -0.00108
Ti5 0.00157 0.00591 0.00255
Ti6 -0.00263 0.00410 -0.00069
Br1 0.00108 -0.00132 -0.00100
Br2 0.02745 0.00680 -0.03330
Br3 -0.00222 -0.00005 -0.00277
Br4 0.00304 -0.00023 0.00258
Br5 -0.00150 0.00193 0.00045
Br6 0.00274 0.00010 0.00312
Br7 -0.00318 -0.00543 0.00001
Br8 -0.00019 -0.00040 -0.00077
Br9 -0.00220 0.00031 0.00312
Br10 0.00280 -0.00286 -0.00058
Br11 -0.00220 -0.00374 0.00051
Br12 0.02474 0.00720 0.03072
Br13 -0.00053 0.00010 -0.00025
Br14 0.00061 0.00013 -0.00171
Br15 0.00081 -0.00001 0.00232
Br16 0.00002 -0.00002 0.00027
Br17 0.00067 0.00007 0.00033
Br18 0.00244 -0.00046 -0.00368
Br19 0.09300 0.13533 0.00100
Br20 0.00070 0.00071 0.00039
Br21 -0.00119 -0.00067 -0.00028
Br22 -0.00015 -0.00127 0.00053
Br23 -0.00256 -0.00388 0.00023
Br24 -0.00021 0.00051 -0.00120
Br25 -0.04074 0.06578 -0.00103
Br26 0.00198 -0.00043 -0.00248
Br27 -0.00113 -0.00046 -0.00135
Br28 0.00055 -0.00057 0.00030
Br29 -0.00081 0.00158 0.00015
Br30 0.00199 -0.00047 -0.00230
Br31 -0.00077 -0.00011 -0.00134
Br32 0.00131 0.00209 0.00044
Br33 -0.00211 0.00076 0.00249
Br34 -0.00053 0.00001 0.00034
Br35 -0.00309 -0.00294 -0.00018
Br36 0.00040 0.00013 -0.00006
Sn1 -0.10626 -0.21654 0.00238
Sn2 -0.00167 0.00182 0.00482
Pb1 0.00199 0.00117 -0.00182

Sn1 moved by -0.00631 -0.01361 0.00001
Ti1 0.00101 -0.00230 0.00251
Ti2 0.00091 -0.00844 0.00069
Ti3 -0.00131 0.00163 0.00002
Ti4 -0.00514 0.00071 0.00077
Ti5 0.00213 0.00136 -0.00344
Ti6 0.00208 -0.00558 -0.00048
Br1 0.00018 0.00066 -0.00043
Br2 -0.02702 -0.00702 0.03209
Br3 -0.00047 -0.00002 -0.00114
Br4 0.00163 0.00057 0.00176
Br5 -0.00134 0.00048 0.00095
Br6 0.00130 0.00022 0.00118
Br7 -0.00169 -0.00289 0.00019
Br8 0.00021 -0.00006 -0.00104
Br9 0.00011 -0.00012 0.00095
Br10 -0.00147 0.00245 -0.00046
Br11 -0.00097 -0.00047 0.00041
Br12 -0.02518 -0.00651 -0.03183
Br13 -0.00241 0.00200 0.00051
Br14 -0.00074 0.00088 0.00138
Br15 0.00023 -0.00015 0.00054
Br16 0.00131 -0.00022 -0.00313
Br17 -0.00373 0.00491 0.00035
Br18 0.00149 -0.00059 -0.00265
Br19 -0.08613 -0.12639 -0.00135
Br20 0.00381 0.00591 -0.00029
Br21 0.00069 -0.00023 -0.00006
Br22 0.00289 -0.00441 -0.00015
Br23 -0.00113 -0.00158 -0.00006
Br24 0.00017 0.00093 0.00022
Br25 0.04066 -0.06556 -0.00023
Br26 0.00053 -0.00056 -0.00051
Br27 -0.00153 -0.00015 -0.00195
Br28 0.00187 0.00048 0.00291
Br29 -0.00256 0.00320 -0.00052
Br30 0.00055 0.00037 -0.00162
Br31 -0.00074 0.00152 0.00051
Br32 0.00314 0.00315 -0.00065
Br33 -0.00168 0.00049 0.00199
Br34 -0.00014 -0.00018 -0.00058
Br35 -0.00172 -0.00252 -0.00084
Br36 0.00169 -0.00006 0.00321
Sn1 0.09863 0.20673 0.00099
Sn2 0.00018 -0.00327 -0.00169
Pb1 -0.00028 0.00070 0.00097

Sn1 moved by 0.00630 0.00012 0.01361
Ti1 0.00065 -0.00321 0.00144
Ti2 0.00156 -0.00382 0.00000
Ti3 -0.00221 0.00182 0.00653
Ti4 0.00328 -0.00135 -0.00121
Ti5 0.00097 0.00653 0.00190
Ti6 0.00104 0.00083 -0.00055
Br1 0.00101 -0.00106 -0.00088
Br2 -0.04197 -0.00088 0.06603
Br3 -0.00226 0.00048 -0.00248
Br4 0.00165 0.00051 0.00202
Br5 -0.00067 0.00081 0.00031
Br6 0.00132 0.00028 0.00101
Br7 -0.00304 -0.00508 0.00004
Br8 -0.00007 -0.00042 -0.00170
Br9 -0.00253 0.00041 0.00359
Br10 -0.00008 0.00058 -0.00053
Br11 -0.00229 -0.00333 -0.00013
Br12 0.08520 0.00121 0.12539
Br13 -0.00037 -0.00062 0.00017
Br14 0.00059 -0.00058 -0.00095
Br15 0.00028 0.00121 -0.00075
Br16 0.00156 0.00020 -0.00226
Br17 -0.00110 0.00204 0.00041
Br18 0.00413 -0.00059 -0.00554
Br19 0.02580 0.03247 0.00633
Br20 0.00261 0.00378 0.00017
Br21 0.00115 -0.00040 -0.00227
Br22 0.00020 -0.00175 0.00040
Br23 -0.00119 -0.00184 0.00005
Br24 -0.00038 0.00042 -0.00146
Br25 0.02560 -0.03102 0.00587
Br26 0.00211 -0.00052 -0.00280
Br27 -0.00157 -0.00026 -0.00206
Br28 0.00068 0.00000 0.00002
Br29 -0.00225 0.00390 -0.00014
Br30 0.00121 -0.00028 -0.00128
Br31 -0.00084 -0.00092 -0.00065
Br32 0.00140 0.00184 -0.00012
Br33 -0.00202 0.00078 0.00247
Br34 -0.00045 0.00023 -0.00059
Br35 -0.00181 -0.00238 -0.00095
Br36 0.00054 -0.00028 0.00072
Sn1 -0.09681 -0.00245 -0.20562
Sn2 -0.00117 0.00280 0.00394
Pb1 0.00056 -0.00007 0.00610

Sn1 moved by -0.00630 -0.00012 -0.01361
Ti1 0.00102 0.00269 -0.00269
Ti2 -0.00029 -0.00132 -0.00027
Ti3 0.00248 0.00158 -0.00297
Ti4 -0.00514 0.00057 0.00087
Ti5 0.00269 0.00076 -0.00284
Ti6 -0.00158 -0.00231 -0.00061
Br1 0.00025 0.00041 -0.00055
Br2 0.04056 0.00022 -0.06628
Br3 -0.00039 -0.00056 -0.00141
Br4 0.00301 -0.00017 0.00231
Br5 -0.00217 0.00161 0.00109
Br6 0.00272 0.00003 0.00329
Br7 -0.00184 -0.00325 0.00017
Br8 0.00009 -0.00004 -0.00011
Br9 0.00045 -0.00022 0.00049
Br10 0.00144 -0.00103 -0.00050
Br11 -0.00087 -0.00088 0.00105
Br12 -0.09218 -0.00104 -0.13511
Br13 -0.00255 0.00269 0.00011
Br14 -0.00070 0.00161 0.00059
Br15 0.00078 -0.00136 0.00361
Br16 -0.00023 -0.00045 -0.00061
Br17 -0.00196 0.00295 0.00027
Br18 -0.00020 -0.00046 -0.00078
Br19 -0.02548 -0.03210 -0.00722
Br20 0.00191 0.00284 -0.00007
Br21 -0.00163 -0.00050 0.00190
Br22 0.00255 -0.00394 -0.00002
Br23 -0.00250 -0.00362 0.00012
Br24 0.00034 0.00103 0.00047
Br25 -0.02753 0.03222 -0.00758
Br26 0.00039 -0.00047 -0.00019
Br27 -0.00108 -0.00034 -0.00123
Br28 0.00175 -0.00010 0.00320
Br29 -0.00112 0.00086 -0.00023
Br30 0.00133 0.00019 -0.00264
Br31 -0.00067 0.00236 -0.00018
Br32 0.00310 0.00342 -0.00010
Br33 -0.00176 0.00047 0.00199
Br34 -0.00021 -0.00040 0.00034
Br35 -0.00301 -0.00309 -0.00007
Br36 0.00156 0.00035 0.00248
Sn1 0.10594 0.00117 0.21759
Sn2 -0.00036 -0.00430 -0.00079
Pb1 0.00110 0.00194 -0.00690

Sn2 moved by 0.01500 0.00000 0.00000
Ti1 0.00382 0.00380 -0.00078
Ti2 -0.00063 -0.00097 0.00066
Ti3 -0.00110 0.00163 0.00172
Ti4 -0.00216 0.00048 0.00142
Ti5 0.00037 0.00385 -0.00052
Ti6 0.00279 -0.00085 0.00351
Br1 0.06074 -0.07526 0.00157
Br2 0.00028 -0.00027 -0.00075
Br3 -0.00160 -0.00001 -0.00238
Br4 0.00064 0.00024 -0.00082
Br5 -0.00082 0.00106 0.00068
Br6 0.00117 0.00027 0.00123
Br7 -0.00177 -0.00399 0.00019
Br8 -0.00149 -0.00232 -0.00194
Br9 -0.00030 0.00070 0.00102
Br10 0.00145 -0.00126 0.00010
Br11 -0.00246 -0.00305 0.00057
Br12 0.00058 0.00024 -0.00069
Br13 -0.00127 0.00077 0.00022
Br14 0.05922 0.00247 -0.07224
Br15 -0.00094 -0.00116 -0.00063
Br16 -0.00017 0.00002 -0.00038
Br17 -0.00239 0.00359 0.00044
Br18 0.00259 -0.00055 -0.00335
Br19 0.00047 0.00035 -0.00024
Br20 0.00200 0.00288 0.00009
Br21 -0.00164 -0.00068 0.00055
Br22 0.00256 -0.00336 -0.00002
Br23 -0.00354 -0.00566 0.00021
Br24 0.05635 0.00235 0.07002
Br25 -0.00004 0.00055 -0.00086
Br26 0.00190 -0.00060 -0.00173
Br27 -0.00148 -0.00012 -0.00198
Br28 0.00128 -0.00004 0.00174
Br29 -0.00052 0.00116 -0.00022
Br30 0.00239 -0.00008 -0.00316
Br31 0.05692 0.07435 0.00009
Br32 0.00207 0.00227 0.00007
Br33 -0.00072 0.00043 0.00171
Br34 -0.00173 0.00061 -0.00035
Br35 -0.00234 -0.00260 -0.00050
Br36 0.00119 0.00001 0.00177
Sn1 -0.00141 -0.00091 0.00217
Sn2 -0.23817 -0.00356 -0.00008
Pb1 0.00787 0.00325 0.00181

Sn2 moved by -0.01500 0.00000 0.00000
Ti1 -0.00217 -0.00438 -0.00046
Ti2 0.00190 -0.00417 -0.00092
Ti3 0.00135 0.00176 0.00183
Ti4 0.00033 -0.00125 -0.00175
Ti5 0.00331 0.00341 -0.00039
Ti6 -0.00330 -0.00062 -0.00464
Br1 -0.05833 0.07158 -0.00292
Br2 -0.00008 -0.00037 -0.00040
Br3 -0.00109 -0.00006 -0.00152
Br4 0.00400 0.00010 0.00510
Br5 -0.00202 0.00135 0.00073
Br6 0.00288 0.00005 0.00307
Br7 -0.00311 -0.00433 0.00002
Br8 0.00146 0.00182 0.00016
Br9 -0.00179 -0.00051 0.00305
Br10 -0.00010 0.00081 -0.00114
Br11 -0.00073 -0.00119 0.00035
Br12 -0.00127 0.00006 -0.00056
Br13 -0.00167 0.00133 0.00005
Br14 -0.06050 -0.00153 0.07491
Br15 0.00203 0.00096 0.00353
Br16 0.00151 -0.00025 -0.00252
Br17 -0.00068 0.00141 0.00024
Br18 0.00134 -0.00051 -0.00298
Br19 0.00009 0.00012 -0.00024
Br20 0.00251 0.00373 0.00001
Br21 0.00115 -0.00023 -0.00087
Br22 0.00019 -0.00231 0.00039
Br23 -0.00011 0.00024 -0.00004
Br24 -0.05733 -0.00098 -0.07386
Br25 -0.00165 0.00057 -0.00044
Br26 0.00059 -0.00039 -0.00125
Br27 -0.00118 -0.00049 -0.00132
Br28 0.00116 -0.00006 0.00150
Br29 -0.00286 0.00363 -0.00017
Br30 0.00015 -0.00002 -0.00076
Br31 -0.05746 -0.07006 -0.00089
Br32 0.00242 0.00299 -0.00030
Br33 -0.00307 0.00082 0.00274
Br34 0.00107 -0.00078 0.00011
Br35 -0.00247 -0.00286 -0.00053
Br36 0.00089 0.00007 0.00141
Sn1 0.00217 -0.00053 0.00140
Sn2 0.23665 0.00241 0.00292
Pb1 -0.00618 -0.00134 -0.00270

Sn2 moved by 0.00631 0.01361 -0.00001
Ti1 -0.00149 0.00456 -0.00062
Ti2 0.00154 -0.00239 -0.00137
Ti3 -0.00009 0.00380 -0.00133
Ti4 -0.00110 0.00545 -0.00096
Ti5 0.00104 0.00596 0.00230
Ti6 0.00119 -0.00066 0.00113
Br1 -0.03928 0.06663 -0.00242
Br2 0.00043 -0.00043 -0.00137
Br3 -0.00114 -0.00022 -0.00168
Br4 0.00157 -0.00042 0.00083
Br5 -0.00052 0.00036 0.00099
Br6 0.00272 -0.00025 0.00253
Br7 -0.00296 -0.00502 -0.00024
Br8 -0.00208 0.00002 0.00073
Br9 -0.00128 0.00025 0.00229
Br10 0.00058 -0.00004 -0.00034
Br11 -0.00230 -0.00233 0.00080
Br12 -0.00039 -0.00011 -0.00223
Br13 -0.00068 -0.00023 0.00012
Br14 0.02689 0.00818 -0.03330
Br15 0.00005 -0.00031 0.00143
Br16 0.00139 -0.00050 -0.00183
Br17 -0.00161 0.00321 0.00010
Br18 0.00137 -0.00049 -0.00157
Br19 -0.00007 -0.00071 -0.00050
Br20 0.00199 0.00287 0.00008
Br21 -0.00093 0.00008 0.00003
Br22 0.00344 -0.00544 0.00013
Br23 -0.00250 -0.00436 0.00015
Br24 0.02587 0.00804 0.03212
Br25 -0.00020 -0.00019 -0.00179
Br26 0.00228 -0.00052 -0.00311
Br27 -0.00100 -0.00018 -0.00117
Br28 0.00193 -0.00007 0.00257
Br29 0.00052 -0.00002 -0.00021
Br30 0.00169 0.00004 -0.00243
Br31 0.09178 0.13623 0.00008
Br32 0.00068 0.00000 0.00021
Br33 -0.00264 0.00062 0.00299
Br34 -0.00203 0.00072 0.00048
Br35 -0.00315 -0.00388 -0.00042
Br36 0.00048 -0.00003 0.00073
Sn1 -0.00008 0.00162 0.00536
Sn2 -0.10756 -0.21945 0.00259
Pb1 0.00567 -0.00038 -0.00189

Sn2 moved by -0.00631 -0.01361 0.00001
Ti1 0.00315 -0.00512 -0.00061
Ti2 -0.00026 -0.00275 0.00110
Ti3 0.00034 -0.00040 0.00486
Ti4 -0.00070 -0.00626 0.00063
Ti5 0.00268 0.00132 -0.00325
Ti6 -0.00171 -0.00081 -0.00228
Br1 0.04221 -0.06829 0.00104
Br2 -0.00023 -0.00021 0.00022
Br3 -0.00155 0.00015 -0.00223
Br4 0.00307 0.00076 0.00347
Br5 -0.00232 0.00205 0.00042
Br6 0.00133 0.00057 0.00178
Br7 -0.00193 -0.00332 0.00045
Br8 0.00206 -0.00048 -0.00251
Br9 -0.00082 -0.00006 0.00180
Br10 0.00077 -0.00040 -0.00069
Br11 -0.00088 -0.00190 0.00012
Br12 -0.00029 0.00039 0.00096
Br13 -0.00226 0.00233 0.00016
Br14 -0.02679 -0.00674 0.03289
Br15 0.00099 0.00012 0.00142
Br16 -0.00005 0.00027 -0.00106
Br17 -0.00145 0.00178 0.00058
Br18 0.00256 -0.00058 -0.00473
Br19 0.00063 0.00117 0.00002
Br20 0.00252 0.00373 0.00002
Br21 0.00044 -0.00098 -0.00036
Br22 -0.00071 -0.00021 0.00025
Br23 -0.00117 -0.00108 0.00003
Br24 -0.02568 -0.00618 -0.03303
Br25 -0.00148 0.00130 0.00048
Br26 0.00020 -0.00047 0.00015
Br27 -0.00166 -0.00043 -0.00213
Br28 0.00052 -0.00002 0.00067
Br29 -0.00389 0.00480 -0.00018
Br30 0.00084 -0.00013 -0.00148
Br31 -0.08698 -0.12632 -0.00084
Br32 0.00381 0.00526 -0.00044
Br33 -0.00115 0.00063 0.00147
Br34 0.00136 -0.00088 -0.00073
Br35 -0.00167 -0.00158 -0.00060
Br36 0.00160 0.00011 0.00245
Sn1 0.00085 -0.00305 -0.00176
Sn2 0.09763 0.20968 0.00040
Pb1 -0.00394 0.00226 0.00106

Sn2 moved by 0.00630 0.00012 0.01361
Ti1 0.00227 0.00151 -0.00056
Ti2 0.00048 -0.00336 0.00568
Ti3 -0.00005 -0.00141 0.00389
Ti4 -0.00003 -0.00160 0.00006
Ti5 0.00165 0.00663 0.00162
Ti6 -0.00255 -0.00072 0.00420
Br1 0.02677 -0.03272 0.00666
Br2 0.00049 -0.00060 -0.00154
Br3 -0.00160 -0.00002 -0.00239
Br4 0.00170 0.00020 0.00053
Br5 -0.00205 0.00287 0.00077
Br6 0.00131 0.00050 0.00192
Br7 -0.00307 -0.00576 0.00026
Br8 -0.00042 -0.00017 -0.00112
Br9 -0.00115 0.00026 0.00222
Br10 0.00042 0.00007 -0.00035
Br11 -0.00091 -0.00176 0.00006
Br12 -0.00042 -0.00086 -0.00145
Br13 -0.00079 0.00008 0.00020
Br14 -0.04168 -0.00090 0.06753
Br15 -0.00152 0.00148 0.00161
Br16 0.00058 -0.00035 -0.00073
Br17 -0.00081 0.00212 -0.00006
Br18 0.00286 -0.00026 -0.00400
Br19 0.00009 -0.00050 -0.00045
Br20 0.00244 0.00360 -0.00012
Br21 -0.00190 0.00016 0.00067
Br22 0.00063 -0.00209 0.00016
Br23 -0.00261 -0.00408 -0.00046
Br24 0.08582 0.00314 0.12646
Br25 -0.00016 -0.00095 -0.00110
Br26 0.00213 -0.00091 -0.00234
Br27 -0.00289 0.00001 -0.00427
Br28 0.00046 0.00004 0.00045
Br29 -0.00123 0.00188 -0.00012
Br30 0.00341 -0.00006 -0.00430
Br31 0.02462 0.03280 0.00596
Br32 0.00258 0.00310 0.00000
Br33 0.00017 0.00052 -0.00037
Br34 -0.00107 0.00007 0.00040
Br35 -0.00169 -0.00178 -0.00054
Br36 0.00033 -0.00006 0.00038
Sn1 -0.00050 0.00255 0.00436
Sn2 -0.09776 -0.00215 -0.20810
Pb1 0.00562 -0.00052 -0.00169

Sn2 moved by -0.00630 -0.00012 -0.01361
Ti1 -0.00061 -0.00207 -0.00068
Ti2 0.00076 -0.00178 -0.00591
Ti3 0.00029 0.00483 -0.00034
Ti4 -0.00181 0.00083 -0.00040
Ti5 0.00203 0.00061 -0.00255
Ti6 0.00204 -0.00075 -0.00535
Br1 -0.02574 0.03213 -0.00850
Br2 -0.00028 -0.00004 0.00040
Br3 -0.00109 -0.00005 -0.00151
Br4 0.00295 0.00014 0.00377
Br5 -0.00079 -0.00048 0.00064
Br6 0.00273 -0.00018 0.00238
Br7 -0.00180 -0.00254 -0.00004
Br8 0.00045 -0.00029 -0.00068
Br9 -0.00094 -0.00008 0.00186
Br10 0.00094 -0.00052 -0.00068
Br11 -0.00228 -0.00248 0.00086
Br12 -0.00027 0.00115 0.00022
Br13 -0.00215 0.00202 0.00008
Br14 0.03990 0.00187 -0.06690
Br15 0.00260 -0.00168 0.00125
Br16 0.00076 0.00012 -0.00216
Br17 -0.00226 0.00288 0.00073
Br18 0.00107 -0.00081 -0.00232
Br19 0.00048 0.00096 -0.00003
Br20 0.00207 0.00301 0.00022
Br21 0.00141 -0.00106 -0.00100
Br22 0.00212 -0.00359 0.00022
Br23 -0.00104 -0.00135 0.00063
Br24 -0.09214 -0.00192 -0.13595
Br25 -0.00151 0.00204 -0.00019
Br26 0.00036 -0.00006 -0.00064
Br27 0.00024 -0.00061 0.00097
Br28 0.00199 -0.00014 0.00279
Br29 -0.00214 0.00291 -0.00027
Br30 -0.00088 -0.00003 0.00040
Br31 -0.02637 -0.03150 -0.00720
Br32 0.00191 0.00215 -0.00023
Br33 -0.00394 0.00073 0.00480
Br34 0.00040 -0.00023 -0.00064
Br35 -0.00312 -0.00369 -0.00048
Br36 0.00175 0.00014 0.00280
Sn1 0.00122 -0.00396 -0.00080
Sn2 0.10466 0.00101 0.21957
Pb1 -0.00396 0.00238 0.00084

Pb1 moved by 0.01500 0.00000 0.00000
Ti1 -0.00053 -0.00123 -0.00252
Ti2 -0.00097 -0.00267 -0.00004
Ti3 0.00677 -0.00009 -0.00004
Ti4 -0.00242 -0.00030 -0.00026
Ti5 0.00037 0.00446 0.00145
Ti6 -0.00156 -0.00265 -0.00148
Br1 -0.00078 0.00043 -0.00099
Br2 0.00170 -0.00086 -0.00053
Br3 -0.00117 -0.00009 -0.00173
Br4 0.00344 0.00031 0.00268
Br5 -0.00358 0.00432 0.00088
Br6 0.00294 -0.00054 0.00338
Br7 -0.00252 -0.00443 0.00028
Br8 0.04831 0.06095 -0.00153
Br9 -0.00034 -0.00005 0.00176
Br10 0.00138 -0.00054 -0.00063
Br11 -0.00070 -0.00091 -0.00022
Br12 -0.00019 0.00053 -0.00115
Br13 -0.00029 0.00048 0.00002
Br14 -0.00144 0.00024 0.00056
Br15 0.04900 -0.00003 0.06446
Br16 0.00032 -0.00014 -0.00089
Br17 -0.00188 0.00305 0.00031
Br18 -0.00025 -0.00032 -0.00001
Br19 0.00017 -0.00034 -0.00043
Br20 0.00244 0.00354 -0.00001
Br21 0.04829 -0.00038 -0.06342
Br22 0.00155 -0.00307 0.00025
Br23 -0.00069 -0.00216 0.00021
Br24 -0.00191 0.00004 -0.00274
Br25 -0.00023 -0.00027 0.00051
Br26 0.00220 0.00031 -0.00274
Br27 -0.00061 -0.00017 -0.00134
Br28 0.00034 0.00001 0.00035
Br29 -0.00182 0.00276 -0.00035
Br30 0.00115 -0.00020 -0.00160
Br31 -0.00255 -0.00148 -0.00106
Br32 0.00295 0.00290 0.00001
Br33 -0.00171 0.00069 0.00199
Br34 0.04727 -0.06079 0.00023
Br35 -0.00332 -0.00402 -0.00046
Br36 0.00072 0.00008 0.00105
Sn1 -0.00137 0.00134 0.00228
Sn2 0.00627 0.00128 0.00361
Pb1 -0.19473 0.00000 -0.00013

Pb1 moved by -0.01500 0.00000 0.00000
Ti1 0.00220 0.00068 0.00129
Ti2 0.00224 -0.00248 -0.00022
Ti3 -0.00652 0.00353 0.00354
Ti4 0.00059 -0.00047 -0.00006
Ti5 0.00331 0.00280 -0.00237
Ti6 0.00104 0.00118 0.00032
Br1 0.00202 -0.00107 -0.00044
Br2 -0.00150 0.00022 -0.00060
Br3 -0.00152 0.00001 -0.00217
Br4 0.00123 0.00003 0.00164
Br5 0.00077 -0.00193 0.00053
Br6 0.00110 0.00086 0.00092
Br7 -0.00235 -0.00390 -0.00007
Br8 -0.04908 -0.06378 -0.00026
Br9 -0.00175 0.00023 0.00231
Br10 -0.00002 0.00010 -0.00041
Br11 -0.00248 -0.00333 0.00113
Br12 -0.00051 -0.00024 -0.00009
Br13 -0.00265 0.00162 0.00026
Br14 0.00134 0.00077 -0.00094
Br15 -0.04719 -0.00014 -0.05926
Br16 0.00101 -0.00009 -0.00199
Br17 -0.00118 0.00194 0.00036
Br18 0.00415 -0.00074 -0.00629
Br19 0.00040 0.00081 -0.00005
Br20 0.00207 0.00307 0.00011
Br21 -0.04799 -0.00052 0.06075
Br22 0.00120 -0.00261 0.00013
Br23 -0.00299 -0.00329 -0.00004
Br24 0.00183 0.00141 0.00171
Br25 -0.00146 0.00139 -0.00181
Br26 0.00030 -0.00130 -0.00025
Br27 -0.00205 -0.00043 -0.00195
Br28 0.00212 -0.00011 0.00291
Br29 -0.00155 0.00203 -0.00004
Br30 0.00138 0.00010 -0.00232
Br31 0.00109 0.00294 0.00021
Br32 0.00154 0.00235 -0.00024
Br33 -0.00208 0.00056 0.00248
Br34 -0.04873 0.06298 -0.00048
Br35 -0.00151 -0.00146 -0.00057
Br36 0.00136 0.00000 0.00212
Sn1 0.00213 -0.00278 0.00129
Sn2 -0.00778 -0.00280 -0.00040
Pb1 0.19645 0.00187 -0.00071

Pb1 moved by 0.00631 0.01361 -0.00001
Ti1 -0.00015 0.00474 -0.00280
Ti2 0.00037 -0.00041 0.00291
Ti3 0.00145 -0.00105 -0.00095
Ti4 -0.00200 0.00182 0.00272
Ti5 0.00164 0.00960 -0.00104
Ti6 -0.00211 -0.00213 -0.00267
Br1 -0.00121 0.00042 -0.00010
Br2 -0.00062 -0.00049 -0.00018
Br3 -0.00186 -0.00010 -0.00274
Br4 0.00396 0.00026 0.00338
Br5 -0.00232 0.00337 0.00132
Br6 0.00301 -0.00018 0.00336
Br7 -0.00406 -0.00696 0.00036
Br8 0.07406 0.10653 -0.00239
Br9 0.00015 0.00004 0.00022
Br10 0.00164 -0.00121 -0.00093
Br11 -0.00081 -0.00100 0.00007
Br12 -0.00005 0.00023 0.00030
Br13 0.00066 -0.00171 0.00012
Br14 -0.00126 0.00106 0.00024
Br15 0.02112 0.00423 0.02757
Br16 0.00026 -0.00027 -0.00079
Br17 -0.00160 0.00259 0.00035
Br18 0.00092 -0.00037 -0.00125
Br19 0.00017 0.00001 -0.00004
Br20 0.00152 0.00214 -0.00008
Br21 0.01969 0.00405 -0.02651
Br22 0.00223 -0.00420 0.00013
Br23 -0.00291 -0.00493 0.00015
Br24 -0.00078 0.00069 -0.00067
Br25 -0.00087 0.00048 -0.00014
Br26 0.00103 -0.00020 -0.00134
Br27 -0.00194 -0.00024 -0.00324
Br28 0.00189 0.00026 0.00174
Br29 -0.00018 -0.00004 -0.00008
Br30 0.00074 -0.00005 -0.00104
Br31 -0.00234 0.00093 0.00071
Br32 0.00187 0.00192 -0.00046
Br33 -0.00119 0.00062 0.00120
Br34 -0.03637 0.05741 -0.00081
Br35 -0.00150 -0.00229 -0.00009
Br36 0.00115 -0.00010 0.00177
Sn1 0.00118 -0.00033 0.00028
Sn2 0.00426 -0.00217 0.00003
Pb1 -0.07883 -0.17293 0.00140

Pb1 moved by -0.00631 -0.01361 0.00001
Ti1 0.00181 -0.00532 0.00156
Ti2 0.00090 -0.00475 -0.00320
Ti3 -0.00121 0.00445 0.00447
Ti4 0.00014 -0.00261 -0.00301
Ti5 0.00201 -0.00231 0.00014
Ti6 0.00159 0.00067 0.00152
Br1 0.00246 -0.00108 -0.00132
Br2 0.00083 -0.00015 -0.00096
Br3 -0.00083 0.00003 -0.00117
Br4 0.00069 0.00008 0.00092
Br5 -0.00049 -0.00097 0.00009
Br6 0.00104 0.00049 0.00094
Br7 -0.00081 -0.00136 -0.00016
Br8 -0.07915 -0.11369 0.00066
Br9 -0.00222 0.00014 0.00382
Br10 -0.00028 0.00078 -0.00009
Br11 -0.00237 -0.00324 0.00085
Br12 -0.00064 0.00006 -0.00154
Br13 -0.00358 0.00378 0.00016
Br14 0.00115 -0.00005 -0.00060
Br15 -0.02031 -0.00470 -0.02487
Br16 0.00107 0.00004 -0.00210
Br17 -0.00146 0.00241 0.00033
Br18 0.00300 -0.00068 -0.00506
Br19 0.00040 0.00047 -0.00044
Br20 0.00299 0.00447 0.00019
Br21 -0.02040 -0.00526 0.02633
Br22 0.00052 -0.00148 0.00025
Br23 -0.00077 -0.00049 0.00001
Br24 0.00074 0.00077 -0.00032
Br25 -0.00081 0.00064 -0.00115
Br26 0.00148 -0.00078 -0.00166
Br27 -0.00072 -0.00035 -0.00003
Br28 0.00057 -0.00035 0.00151
Br29 -0.00318 0.00484 -0.00032
Br30 0.00179 -0.00005 -0.00288
Br31 0.00087 0.00050 -0.00157
Br32 0.00263 0.00335 0.00023
Br33 -0.00259 0.00063 0.00328
Br34 0.03432 -0.05670 0.00055
Br35 -0.00331 -0.00318 -0.00094
Br36 0.00093 0.00018 0.00141
Sn1 -0.00043 -0.00111 0.00330
Sn2 -0.00581 0.00068 0.00313
Pb1 0.08745 0.18125 -0.00231

Pb1 moved by 0.00630 0.00012 0.01361
Ti1 -0.00104 -0.00236 -0.00203
Ti2 -0.00047 0.00040 0.00206
Ti3 0.00145 -0.00098 -0.00103
Ti4 -0.00110 0.00273 0.00194
Ti5 0.00251 0.00221 -0.00017
Ti6 -0.00121 -0.00284 0.00442
Br1 -0.00061 0.00011 -0.00016
Br2 0.00149 -0.00028 -0.00298
Br3 -0.00208 -0.00019 -0.00313
Br4 0.00129 0.00019 -0.00005
Br5 -0.00240 0.00306 0.00083
Br6 0.00283 -0.00023 0.00328
Br7 -0.00196 -0.00345 0.00024
Br8 0.02092 0.02613 0.00334
Br9 -0.00008 -0.00038 0.00109
Br10 0.00191 -0.00204 -0.00054
Br11 -0.00064 -0.00093 0.00017
Br12 -0.00095 0.00109 -0.00309
Br13 -0.00219 0.00187 0.00010
Br14 -0.00186 0.00109 0.00056
Br15 0.07890 -0.00046 0.11453
Br16 0.00057 -0.00012 -0.00132
Br17 -0.00193 0.00314 0.00017
Br18 0.00096 0.00011 -0.00096
Br19 0.00017 0.00011 -0.00097
Br20 0.00170 0.00247 -0.00001
Br21 -0.03507 -0.00107 0.05671
Br22 0.00207 -0.00386 0.00018
Br23 -0.00019 -0.00149 0.00015
Br24 -0.00165 0.00183 -0.00030
Br25 -0.00107 0.00081 -0.00094
Br26 0.00125 -0.00027 -0.00146
Br27 -0.00170 -0.00066 -0.00235
Br28 0.00215 0.00039 0.00211
Br29 -0.00224 0.00329 -0.00018
Br30 0.00271 0.00008 -0.00437
Br31 -0.00149 0.00059 -0.00047
Br32 0.00161 0.00097 -0.00002
Br33 -0.00102 0.00056 0.00087
Br34 0.01944 -0.02577 0.00469
Br35 -0.00178 -0.00265 -0.00021
Br36 0.00085 0.00010 0.00121
Sn1 0.00026 -0.00153 0.00821
Sn2 0.00427 -0.00232 0.00022
Pb1 -0.08460 0.00057 -0.18034

Pb1 moved by -0.00630 -0.00012 -0.01361
Ti1 0.00270 0.00179 0.00079
Ti2 0.00177 -0.00558 -0.00231
Ti3 -0.00120 0.00440 0.00457
Ti4 -0.00072 -0.00347 -0.00225
Ti5 0.00118 0.00505 -0.00074
Ti6 0.00070 0.00138 -0.00554
Br1 0.00187 -0.00076 -0.00126
Br2 -0.00131 -0.00036 0.00188
Br3 -0.00061 0.00012 -0.00078
Br4 0.00337 0.00016 0.00435
Br5 -0.00042 -0.00066 0.00057
Br6 0.00122 0.00055 0.00102
Br7 -0.00292 -0.00487 -0.00004
Br8 -0.02067 -0.02642 -0.00485
Br9 -0.00201 0.00055 0.00298
Br10 -0.00058 0.00163 -0.00049
Br11 -0.00255 -0.00330 0.00076
Br12 0.00025 -0.00081 0.00185
Br13 -0.00075 0.00023 0.00018
Br14 0.00175 -0.00009 -0.00093
Br15 -0.07279 0.00029 -0.10498
Br16 0.00076 -0.00011 -0.00156
Br17 -0.00113 0.00186 0.00051
Br18 0.00295 -0.00117 -0.00536
Br19 0.00039 0.00036 0.00049
Br20 0.00281 0.00415 0.00011
Br21 0.03597 0.00018 -0.05791
Br22 0.00068 -0.00183 0.00020
Br23 -0.00349 -0.00394 0.00002
Br24 0.00157 -0.00037 -0.00070
Br25 -0.00062 0.00031 -0.00036
Br26 0.00125 -0.00072 -0.00152
Br27 -0.00097 0.00006 -0.00096
Br28 0.00030 -0.00048 0.00114
Br29 -0.00113 0.00150 -0.00021
Br30 -0.00018 -0.00017 0.00044
Br31 -0.00001 0.00083 -0.00038
Br32 0.00288 0.00426 -0.00021
Br33 -0.00276 0.00069 0.00360
Br34 -0.01987 0.02545 -0.00463
Br35 -0.00304 -0.00282 -0.00082
Br36 0.00123 -0.00002 0.00196
Sn1 0.00053 0.00008 -0.00466
Sn2 -0.00576 0.00086 0.00296
Pb1 0.07938 0.00128 0.17308
```

### The stretched cell

Its vectors, as rows in Å, are:

```
11.0635  -0.0021   0.0000
 5.5000  11.8974   0.0010
 5.4974   0.1145  11.8947
```

It returned this stress in GPa, positive in tension:

```
 0.1010   0.0015   0.0003
 0.0015   0.1019  -0.0002
 0.0003  -0.0002   0.1014
```

So its pressure is -0.0953 GPa from the relaxed cell's -0.0061, at a volume +1.20% from it. The largest force left on an atom is 4.8 meV/Å. Its displaced cells returned these forces in eV/Å, with the shifts in Å:

```
at rest
Ti1 0.00083 -0.00014 -0.00077
Ti2 0.00064 -0.00270 -0.00001
Ti3 0.00013 0.00185 0.00164
Ti4 -0.00091 -0.00054 -0.00001
Ti5 0.00183 0.00375 -0.00057
Ti6 -0.00027 -0.00059 -0.00072
Br1 0.00072 -0.00042 -0.00070
Br2 0.00001 -0.00034 -0.00048
Br3 -0.00130 -0.00003 -0.00199
Br4 0.00232 0.00017 0.00221
Br5 -0.00134 0.00112 0.00070
Br6 0.00200 0.00015 0.00220
Br7 -0.00239 -0.00419 0.00012
Br8 -0.00004 -0.00021 -0.00091
Br9 -0.00096 0.00010 0.00196
Br10 0.00061 -0.00014 -0.00052
Br11 -0.00158 -0.00216 0.00047
Br12 -0.00042 0.00014 -0.00062
Br13 -0.00141 0.00098 0.00016
Br14 -0.00015 0.00049 -0.00010
Br15 0.00058 -0.00009 0.00141
Br16 0.00059 -0.00011 -0.00136
Br17 -0.00145 0.00241 0.00034
Br18 0.00189 -0.00053 -0.00308
Br19 0.00035 0.00024 -0.00022
Br20 0.00222 0.00335 0.00005
Br21 -0.00016 -0.00045 -0.00023
Br22 0.00130 -0.00276 0.00018
Br23 -0.00183 -0.00278 0.00009
Br24 -0.00010 0.00071 -0.00050
Br25 -0.00075 0.00049 -0.00064
Br26 0.00119 -0.00050 -0.00143
Br27 -0.00130 -0.00029 -0.00169
Br28 0.00120 -0.00006 0.00167
Br29 -0.00160 0.00231 -0.00020
Br30 0.00119 -0.00005 -0.00188
Br31 -0.00068 0.00071 -0.00041
Br32 0.00221 0.00265 -0.00012
Br33 -0.00182 0.00062 0.00217
Br34 -0.00042 -0.00001 -0.00012
Br35 -0.00239 -0.00278 -0.00051
Br36 0.00100 0.00003 0.00162
Sn1 0.00038 -0.00060 0.00167
Sn2 -0.00076 -0.00060 0.00145
Pb1 0.00084 0.00083 -0.00031

Ti1 moved by 0.01500 0.00000 0.00000
Ti1 -0.29214 -0.00042 0.00113
Ti2 -0.00024 -0.00395 -0.00062
Ti3 -0.00106 0.00196 0.00135
Ti4 0.00542 -0.00208 -0.00148
Ti5 0.00494 0.00381 -0.00416
Ti6 -0.00144 -0.00090 -0.00065
Br1 0.00040 0.00170 -0.00081
Br2 0.00016 -0.00036 -0.00061
Br3 -0.00223 -0.00012 -0.00306
Br4 0.00295 0.00020 0.00230
Br5 -0.00120 0.00092 0.00075
Br6 0.07462 0.00006 0.08224
Br7 -0.00327 -0.00519 -0.00005
Br8 0.00190 -0.00105 -0.00006
Br9 -0.00247 0.00051 0.00464
Br10 0.00039 0.00022 -0.00058
Br11 -0.00137 -0.00187 0.00041
Br12 0.00042 0.00019 -0.00097
Br13 -0.00228 0.00191 0.00000
Br14 -0.00121 0.00071 0.00056
Br15 0.00095 -0.00056 0.00195
Br16 0.06926 -0.00174 -0.08027
Br17 -0.00078 0.00253 0.00042
Br18 0.00259 -0.00047 -0.00298
Br19 0.00121 -0.00014 -0.00014
Br20 0.00281 0.00414 -0.00021
Br21 -0.00018 -0.00023 0.00007
Br22 -0.00025 -0.00003 0.00062
Br23 0.07311 0.08203 -0.00173
Br24 -0.00119 0.00096 -0.00126
Br25 -0.00061 0.00033 -0.00066
Br26 -0.00020 -0.00055 0.00108
Br27 -0.00018 0.00004 -0.00151
Br28 0.00142 -0.00012 0.00196
Br29 0.06847 -0.07979 -0.00114
Br30 0.00130 -0.00001 -0.00202
Br31 0.00001 0.00141 -0.00043
Br32 0.00131 0.00163 -0.00022
Br33 -0.00198 0.00048 0.00251
Br34 -0.00041 0.00070 -0.00052
Br35 -0.00171 -0.00273 -0.00041
Br36 0.00188 0.00006 0.00250
Sn1 -0.00090 -0.00015 0.00209
Sn2 0.00225 -0.00445 0.00169
Pb1 -0.00047 0.00041 -0.00171

Ti1 moved by -0.01500 0.00000 0.00000
Ti1 0.29382 -0.00022 -0.00226
Ti2 0.00151 -0.00145 0.00060
Ti3 0.00132 0.00174 0.00192
Ti4 -0.00724 0.00097 0.00149
Ti5 -0.00127 0.00369 0.00298
Ti6 0.00090 -0.00029 -0.00079
Br1 0.00106 -0.00257 -0.00059
Br2 -0.00014 -0.00031 -0.00035
Br3 -0.00038 0.00006 -0.00093
Br4 0.00169 0.00012 0.00212
Br5 -0.00147 0.00131 0.00066
Br6 -0.07220 0.00027 -0.08149
Br7 -0.00152 -0.00320 0.00029
Br8 -0.00199 0.00059 -0.00176
Br9 0.00055 -0.00032 -0.00075
Br10 0.00082 -0.00050 -0.00047
Br11 -0.00178 -0.00246 0.00054
Br12 -0.00127 0.00009 -0.00029
Br13 -0.00053 0.00006 0.00032
Br14 0.00091 0.00026 -0.00075
Br15 0.00021 0.00039 0.00087
Br16 -0.06940 0.00160 0.08097
Br17 -0.00213 0.00228 0.00025
Br18 0.00119 -0.00057 -0.00317
Br19 -0.00051 0.00063 -0.00031
Br20 0.00164 0.00255 0.00030
Br21 -0.00013 -0.00066 -0.00055
Br22 0.00283 -0.00546 -0.00027
Br23 -0.07521 -0.08392 0.00183
Br24 0.00100 0.00046 0.00027
Br25 -0.00090 0.00064 -0.00062
Br26 0.00256 -0.00044 -0.00392
Br27 -0.00241 -0.00063 -0.00184
Br28 0.00098 0.00001 0.00138
Br29 -0.07033 0.08096 0.00068
Br30 0.00108 -0.00009 -0.00173
Br31 -0.00137 0.00001 -0.00039
Br32 0.00311 0.00370 -0.00002
Br33 -0.00166 0.00076 0.00182
Br34 -0.00044 -0.00071 0.00029
Br35 -0.00308 -0.00283 -0.00059
Br36 0.00013 -0.00001 0.00074
Sn1 0.00166 -0.00105 0.00124
Sn2 -0.00378 0.00328 0.00121
Pb1 0.00216 0.00126 0.00108

Ti1 moved by 0.00629 0.01362 0.00000
Ti1 -0.12774 -0.26930 -0.00035
Ti2 -0.00107 -0.00382 -0.00162
Ti3 -0.00067 0.00406 0.00416
Ti4 0.00058 -0.00265 -0.00190
Ti5 0.00311 0.00351 -0.00211
Ti6 -0.00066 0.00148 0.00188
Br1 0.00016 -0.00011 -0.00070
Br2 -0.00017 -0.00053 0.00006
Br3 -0.00131 -0.00001 -0.00196
Br4 0.00192 0.00057 0.00114
Br5 -0.00059 -0.00016 0.00064
Br6 0.03246 0.01291 0.03604
Br7 -0.00272 -0.00430 -0.00012
Br8 0.00052 -0.00201 -0.00032
Br9 -0.00135 0.00036 0.00342
Br10 0.00063 -0.00017 -0.00053
Br11 -0.00214 -0.00308 0.00037
Br12 0.00035 0.00037 0.00039
Br13 -0.00181 0.00166 0.00025
Br14 -0.00160 -0.00011 0.00055
Br15 0.00104 -0.00108 0.00217
Br16 0.02848 0.01197 -0.03345
Br17 -0.00034 0.00174 0.00025
Br18 0.00301 0.00000 -0.00430
Br19 0.00015 -0.00042 0.00040
Br20 0.00297 0.00442 -0.00012
Br21 -0.00010 -0.00091 -0.00002
Br22 0.00079 -0.00078 0.00101
Br23 0.10845 0.15407 -0.00266
Br24 -0.00167 0.00022 -0.00120
Br25 -0.00035 -0.00037 -0.00039
Br26 0.00063 -0.00103 -0.00039
Br27 0.00041 -0.00001 -0.00095
Br28 0.00071 -0.00013 0.00103
Br29 -0.04457 0.08617 -0.00001
Br30 0.00182 -0.00011 -0.00279
Br31 -0.00181 -0.00007 -0.00045
Br32 0.00272 0.00312 0.00005
Br33 -0.00213 0.00058 0.00272
Br34 -0.00008 -0.00121 0.00055
Br35 -0.00276 -0.00342 -0.00074
Br36 0.00138 0.00013 0.00201
Sn1 -0.00028 0.00166 -0.00097
Sn2 0.00417 0.00082 0.00159
Pb1 -0.00053 0.00600 -0.00259

Ti1 moved by -0.00629 -0.01362 0.00000
Ti1 0.11855 0.25950 -0.00078
Ti2 0.00233 -0.00160 0.00158
Ti3 0.00095 -0.00032 -0.00091
Ti4 -0.00240 0.00155 0.00189
Ti5 0.00056 0.00400 0.00094
Ti6 0.00011 -0.00266 -0.00328
Br1 0.00128 -0.00070 -0.00070
Br2 0.00019 -0.00015 -0.00103
Br3 -0.00129 -0.00005 -0.00202
Br4 0.00272 -0.00024 0.00325
Br5 -0.00208 0.00239 0.00077
Br6 -0.02812 -0.01197 -0.03179
Br7 -0.00208 -0.00409 0.00036
Br8 -0.00059 0.00155 -0.00148
Br9 -0.00057 -0.00018 0.00048
Br10 0.00058 -0.00011 -0.00051
Br11 -0.00102 -0.00125 0.00057
Br12 -0.00121 -0.00010 -0.00167
Br13 -0.00101 0.00031 0.00007
Br14 0.00127 0.00108 -0.00073
Br15 0.00012 0.00088 0.00065
Br16 -0.02690 -0.01157 0.03078
Br17 -0.00255 0.00308 0.00041
Br18 0.00075 -0.00105 -0.00182
Br19 0.00054 0.00088 -0.00084
Br20 0.00149 0.00229 0.00020
Br21 -0.00021 0.00002 -0.00045
Br22 0.00178 -0.00470 -0.00067
Br23 -0.10443 -0.14988 0.00261
Br24 0.00146 0.00120 0.00020
Br25 -0.00116 0.00133 -0.00090
Br26 0.00170 0.00003 -0.00243
Br27 -0.00298 -0.00057 -0.00239
Br28 0.00169 0.00001 0.00232
Br29 0.04383 -0.08303 -0.00043
Br30 0.00058 0.00001 -0.00097
Br31 0.00046 0.00150 -0.00038
Br32 0.00170 0.00219 -0.00028
Br33 -0.00152 0.00067 0.00163
Br34 -0.00077 0.00118 -0.00077
Br35 -0.00204 -0.00217 -0.00027
Br36 0.00063 -0.00007 0.00123
Sn1 0.00108 -0.00282 0.00433
Sn2 -0.00564 -0.00206 0.00131
Pb1 0.00220 -0.00429 0.00193

Ti1 moved by 0.00629 0.00013 0.01362
Ti1 -0.11517 -0.00333 -0.25819
Ti2 -0.00014 -0.00454 0.00448
Ti3 -0.00027 0.00451 0.00369
Ti4 0.00055 -0.00248 -0.00201
Ti5 0.00636 0.00368 0.00074
Ti6 -0.00103 0.00198 0.00151
Br1 0.00043 0.00041 -0.00239
Br2 0.00044 -0.00009 -0.00132
Br3 -0.00082 0.00015 -0.00155
Br4 0.00191 -0.00006 0.00156
Br5 -0.00069 0.00018 0.00066
Br6 0.10295 0.00036 0.14724
Br7 -0.00359 -0.00539 -0.00027
Br8 0.00260 -0.00111 -0.00031
Br9 -0.00142 0.00092 0.00384
Br10 0.00022 0.00045 -0.00071
Br11 -0.00208 -0.00286 0.00046
Br12 -0.00056 0.00079 -0.00123
Br13 -0.00269 0.00224 -0.00026
Br14 -0.00064 0.00088 0.00059
Br15 0.00108 -0.00022 0.00203
Br16 -0.04475 0.00117 0.08457
Br17 -0.00034 0.00115 0.00084
Br18 0.00302 -0.00064 -0.00375
Br19 0.00117 0.00139 0.00001
Br20 0.00295 0.00430 -0.00030
Br21 0.00005 -0.00018 -0.00007
Br22 0.00089 -0.00129 0.00049
Br23 0.02795 0.03108 0.01184
Br24 -0.00039 0.00053 -0.00030
Br25 -0.00099 0.00108 -0.00085
Br26 0.00040 -0.00049 -0.00060
Br27 -0.00214 -0.00021 -0.00328
Br28 0.00066 -0.00018 0.00073
Br29 0.02573 -0.02957 0.01150
Br30 0.00196 -0.00012 -0.00315
Br31 -0.00042 0.00099 -0.00029
Br32 0.00222 0.00272 -0.00010
Br33 -0.00066 0.00080 0.00032
Br34 -0.00048 0.00108 -0.00033
Br35 -0.00277 -0.00392 -0.00005
Br36 -0.00018 0.00001 0.00019
Sn1 -0.00031 -0.00342 0.00391
Sn2 0.00038 -0.00210 0.00164
Pb1 -0.00139 -0.00063 -0.00150

Ti1 moved by -0.00629 -0.00013 -0.01362
Ti1 0.12768 0.00285 0.26611
Ti2 0.00142 -0.00083 -0.00455
Ti3 0.00053 -0.00084 -0.00043
Ti4 -0.00239 0.00139 0.00201
Ti5 -0.00275 0.00382 -0.00186
Ti6 0.00046 -0.00314 -0.00298
Br1 0.00106 -0.00129 0.00099
Br2 -0.00042 -0.00058 0.00036
Br3 -0.00179 -0.00021 -0.00243
Br4 0.00274 0.00039 0.00288
Br5 -0.00199 0.00206 0.00075
Br6 -0.10656 0.00003 -0.15248
Br7 -0.00118 -0.00299 0.00052
Br8 -0.00271 0.00063 -0.00151
Br9 -0.00048 -0.00073 0.00005
Br10 0.00100 -0.00074 -0.00034
Br11 -0.00107 -0.00147 0.00049
Br12 -0.00028 -0.00052 0.00001
Br13 -0.00010 -0.00029 0.00058
Br14 0.00034 0.00009 -0.00078
Br15 0.00007 0.00006 0.00079
Br16 0.04346 -0.00134 -0.08581
Br17 -0.00254 0.00364 -0.00017
Br18 0.00075 -0.00039 -0.00240
Br19 -0.00045 -0.00088 -0.00045
Br20 0.00149 0.00237 0.00041
Br21 -0.00036 -0.00071 -0.00041
Br22 0.00169 -0.00421 -0.00014
Br23 -0.03198 -0.03653 -0.01230
Br24 0.00021 0.00090 -0.00069
Br25 -0.00052 -0.00011 -0.00043
Br26 0.00199 -0.00051 -0.00229
Br27 -0.00046 -0.00039 -0.00005
Br28 0.00175 0.00007 0.00261
Br29 -0.02932 0.03413 -0.01252
Br30 0.00043 0.00003 -0.00060
Br31 -0.00094 0.00043 -0.00053
Br32 0.00219 0.00259 -0.00014
Br33 -0.00300 0.00044 0.00404
Br34 -0.00038 -0.00110 0.00010
Br35 -0.00202 -0.00161 -0.00095
Br36 0.00219 0.00004 0.00304
Sn1 0.00105 0.00218 -0.00062
Sn2 -0.00192 0.00093 0.00124
Pb1 0.00311 0.00232 0.00090

Ti2 moved by 0.01500 0.00000 0.00000
Ti1 -0.00004 -0.00161 -0.00120
Ti2 -0.29269 -0.00175 -0.00023
Ti3 -0.00072 0.00134 0.00020
Ti4 -0.00215 -0.00076 0.00017
Ti5 0.00815 0.00505 0.00076
Ti6 0.00606 -0.00189 -0.00203
Br1 0.00109 -0.00103 -0.00022
Br2 0.00044 0.00014 -0.00110
Br3 -0.00058 0.00003 -0.00199
Br4 0.00131 0.00010 0.00110
Br5 -0.00146 0.00143 0.00056
Br6 0.00304 0.00042 0.00224
Br7 -0.00382 -0.00678 -0.00030
Br8 0.00101 -0.00049 -0.00078
Br9 -0.00077 0.00016 0.00171
Br10 0.07190 -0.08032 -0.00003
Br11 -0.00257 -0.00329 0.00041
Br12 -0.00053 -0.00002 -0.00111
Br13 -0.00240 0.00211 0.00021
Br14 0.00151 -0.00022 0.00041
Br15 0.00072 -0.00010 0.00158
Br16 0.00049 -0.00025 -0.00107
Br17 -0.00293 0.00502 0.00079
Br18 0.00161 -0.00056 -0.00259
Br19 0.00045 -0.00031 0.00008
Br20 0.07278 0.08283 -0.00005
Br21 0.00085 -0.00060 0.00007
Br22 0.00200 -0.00276 0.00011
Br23 -0.00117 -0.00191 -0.00018
Br24 -0.00003 0.00101 -0.00109
Br25 0.00088 0.00094 -0.00131
Br26 0.00020 -0.00042 -0.00032
Br27 0.07050 0.00013 0.08147
Br28 0.00183 -0.00031 0.00253
Br29 -0.00189 0.00280 -0.00024
Br30 -0.00026 0.00042 0.00073
Br31 -0.00077 0.00023 -0.00059
Br32 0.00239 0.00290 -0.00017
Br33 0.07117 -0.00022 -0.08152
Br34 -0.00027 -0.00021 -0.00009
Br35 -0.00134 -0.00273 -0.00020
Br36 -0.00048 -0.00043 -0.00100
Sn1 -0.00087 -0.00030 0.00327
Sn2 -0.00197 0.00095 0.00183
Pb1 -0.00069 0.00127 -0.00080

Ti2 moved by -0.01500 0.00000 0.00000
Ti1 0.00171 0.00133 -0.00032
Ti2 0.29398 -0.00370 0.00033
Ti3 0.00098 0.00236 0.00307
Ti4 0.00032 -0.00031 -0.00019
Ti5 -0.00450 0.00241 -0.00187
Ti6 -0.00660 0.00074 0.00055
Br1 0.00035 0.00020 -0.00118
Br2 -0.00042 -0.00081 0.00013
Br3 -0.00203 -0.00007 -0.00198
Br4 0.00333 0.00023 0.00334
Br5 -0.00121 0.00081 0.00084
Br6 0.00097 -0.00013 0.00216
Br7 -0.00096 -0.00159 0.00054
Br8 -0.00110 0.00007 -0.00105
Br9 -0.00116 0.00004 0.00220
Br10 -0.07216 0.08363 -0.00106
Br11 -0.00059 -0.00106 0.00054
Br12 -0.00032 0.00029 -0.00013
Br13 -0.00042 -0.00013 0.00011
Br14 -0.00181 0.00119 -0.00058
Br15 0.00044 -0.00007 0.00123
Br16 0.00069 0.00002 -0.00165
Br17 0.00005 -0.00022 -0.00012
Br18 0.00216 -0.00050 -0.00356
Br19 0.00026 0.00079 -0.00052
Br20 -0.06976 -0.07967 0.00015
Br21 -0.00116 -0.00029 -0.00054
Br22 0.00060 -0.00275 0.00025
Br23 -0.00250 -0.00366 0.00037
Br24 -0.00017 0.00040 0.00009
Br25 -0.00239 0.00001 0.00003
Br26 0.00217 -0.00057 -0.00256
Br27 -0.07168 -0.00071 -0.08131
Br28 0.00058 0.00020 0.00081
Br29 -0.00132 0.00182 -0.00016
Br30 0.00263 -0.00052 -0.00446
Br31 -0.00058 0.00119 -0.00024
Br32 0.00202 0.00240 -0.00006
Br33 -0.07333 0.00145 0.08226
Br34 -0.00057 0.00019 -0.00015
Br35 -0.00345 -0.00281 -0.00082
Br36 0.00247 0.00049 0.00422
Sn1 0.00163 -0.00090 0.00007
Sn2 0.00046 -0.00217 0.00107
Pb1 0.00237 0.00039 0.00017

Ti2 moved by 0.00629 0.01362 0.00000
Ti1 -0.00066 -0.00133 -0.00226
Ti2 -0.11640 -0.26097 0.00026
Ti3 -0.00071 0.00638 -0.00027
Ti4 -0.00123 0.00153 0.00261
Ti5 0.00586 0.00281 -0.00133
Ti6 0.00102 -0.00252 -0.00255
Br1 0.00060 -0.00027 -0.00047
Br2 -0.00024 -0.00096 -0.00012
Br3 -0.00174 0.00045 -0.00317
Br4 0.00236 0.00017 0.00227
Br5 -0.00014 -0.00086 0.00085
Br6 0.00357 0.00039 0.00277
Br7 -0.00320 -0.00446 0.00058
Br8 -0.00021 -0.00099 -0.00168
Br9 -0.00033 0.00008 0.00107
Br10 -0.04484 0.08306 -0.00133
Br11 -0.00107 -0.00174 0.00063
Br12 -0.00050 -0.00047 -0.00066
Br13 -0.00276 0.00239 0.00035
Br14 -0.00096 0.00039 0.00009
Br15 0.00046 -0.00026 0.00093
Br16 0.00028 -0.00014 -0.00078
Br17 -0.00178 0.00430 0.00118
Br18 0.00150 -0.00069 -0.00248
Br19 -0.00014 -0.00169 0.00057
Br20 0.10224 0.14977 -0.00052
Br21 0.00068 -0.00030 -0.00131
Br22 0.00237 -0.00345 -0.00010
Br23 -0.00115 -0.00179 -0.00009
Br24 -0.00001 0.00081 0.00006
Br25 0.00040 -0.00085 -0.00081
Br26 0.00031 -0.00047 -0.00043
Br27 0.02895 0.01228 0.03311
Br28 0.00197 -0.00039 0.00269
Br29 -0.00165 0.00238 -0.00020
Br30 0.00089 0.00024 -0.00056
Br31 -0.00083 0.00047 -0.00026
Br32 0.00159 0.00165 -0.00024
Br33 0.02771 0.01275 -0.03166
Br34 -0.00006 -0.00079 -0.00042
Br35 -0.00317 -0.00446 -0.00041
Br36 0.00013 -0.00008 0.00080
Sn1 0.00066 0.00488 0.00068
Sn2 0.00015 -0.00046 0.00019
Pb1 0.00010 0.00317 0.00240

Ti2 moved by -0.00629 -0.01362 0.00000
Ti1 0.00235 0.00107 0.00075
Ti2 0.12822 0.26537 -0.00030
Ti3 0.00098 -0.00273 0.00357
Ti4 -0.00059 -0.00261 -0.00268
Ti5 -0.00228 0.00469 0.00019
Ti6 -0.00156 0.00136 0.00109
Br1 0.00085 -0.00056 -0.00095
Br2 0.00026 0.00027 -0.00085
Br3 -0.00086 -0.00050 -0.00077
Br4 0.00228 0.00016 0.00216
Br5 -0.00254 0.00311 0.00055
Br6 0.00041 -0.00010 0.00160
Br7 -0.00155 -0.00391 -0.00035
Br8 0.00013 0.00059 -0.00014
Br9 -0.00161 0.00011 0.00285
Br10 0.04365 -0.08203 0.00026
Br11 -0.00209 -0.00259 0.00032
Br12 -0.00034 0.00075 -0.00058
Br13 -0.00002 -0.00044 -0.00004
Br14 0.00066 0.00060 -0.00028
Br15 0.00070 0.00009 0.00188
Br16 0.00091 -0.00008 -0.00195
Br17 -0.00109 0.00049 -0.00050
Br18 0.00228 -0.00036 -0.00368
Br19 0.00086 0.00219 -0.00101
Br20 -0.10529 -0.15291 0.00065
Br21 -0.00098 -0.00059 0.00081
Br22 0.00022 -0.00205 0.00048
Br23 -0.00253 -0.00379 0.00029
Br24 -0.00018 0.00061 -0.00105
Br25 -0.00189 0.00181 -0.00047
Br26 0.00208 -0.00053 -0.00245
Br27 -0.03187 -0.01353 -0.03632
Br28 0.00042 0.00029 0.00063
Br29 -0.00155 0.00223 -0.00020
Br30 0.00149 -0.00034 -0.00319
Br31 -0.00052 0.00096 -0.00056
Br32 0.00282 0.00366 0.00001
Br33 -0.03170 -0.01216 0.03586
Br34 -0.00078 0.00077 0.00018
Br35 -0.00162 -0.00106 -0.00062
Br36 0.00190 0.00013 0.00246
Sn1 0.00007 -0.00608 0.00264
Sn2 -0.00167 -0.00077 0.00273
Pb1 0.00156 -0.00155 -0.00301

Ti2 moved by 0.00629 0.00013 0.01362
Ti1 -0.00010 -0.00212 0.00384
Ti2 -0.12796 -0.00444 -0.26868
Ti3 -0.00136 0.00026 0.00048
Ti4 -0.00161 0.00190 0.00226
Ti5 0.00589 0.00300 -0.00151
Ti6 0.00101 -0.00245 -0.00266
Br1 0.00052 -0.00008 -0.00133
Br2 -0.00006 -0.00008 -0.00037
Br3 -0.00181 -0.00025 -0.00272
Br4 0.00283 0.00033 0.00264
Br5 -0.00168 0.00174 0.00066
Br6 0.00122 0.00014 0.00052
Br7 -0.00329 -0.00505 0.00002
Br8 -0.00001 -0.00158 -0.00060
Br9 -0.00017 0.00003 0.00075
Br10 0.03077 -0.03425 0.01268
Br11 -0.00152 -0.00210 0.00046
Br12 -0.00059 0.00031 -0.00088
Br13 -0.00228 0.00197 0.00021
Br14 0.00098 0.00041 -0.00142
Br15 0.00040 -0.00047 0.00082
Br16 0.00181 0.00002 -0.00339
Br17 -0.00179 0.00376 0.00063
Br18 0.00183 -0.00053 -0.00301
Br19 0.00043 0.00080 -0.00013
Br20 0.03296 0.03811 0.01320
Br21 0.00086 -0.00136 -0.00078
Br22 0.00232 -0.00389 0.00058
Br23 -0.00096 -0.00168 -0.00026
Br24 -0.00060 0.00147 -0.00246
Br25 -0.00155 0.00068 -0.00065
Br26 -0.00019 -0.00028 -0.00001
Br27 0.10634 0.00022 0.15500
Br28 0.00188 -0.00024 0.00268
Br29 -0.00197 0.00293 -0.00036
Br30 0.00087 0.00080 0.00000
Br31 -0.00070 0.00063 -0.00105
Br32 0.00173 0.00196 -0.00018
Br33 -0.04461 0.00104 0.08385
Br34 -0.00020 -0.00062 -0.00030
Br35 -0.00078 -0.00217 -0.00028
Br36 0.00018 0.00048 0.00136
Sn1 0.00126 -0.00189 0.00182
Sn2 -0.00056 -0.00147 0.00697
Pb1 0.00028 0.00398 0.00160

Ti2 moved by -0.00629 -0.00013 -0.01362
Ti1 0.00176 0.00181 -0.00532
Ti2 0.11875 -0.00097 0.25884
Ti3 0.00160 0.00343 0.00277
Ti4 -0.00018 -0.00301 -0.00225
Ti5 -0.00217 0.00449 0.00036
Ti6 -0.00154 0.00127 0.00119
Br1 0.00092 -0.00075 -0.00006
Br2 0.00009 -0.00058 -0.00060
Br3 -0.00081 0.00019 -0.00128
Br4 0.00181 0.00000 0.00178
Br5 -0.00099 0.00051 0.00074
Br6 0.00279 0.00016 0.00385
Br7 -0.00151 -0.00336 0.00022
Br8 -0.00007 0.00113 -0.00123
Br9 -0.00175 0.00016 0.00316
Br10 -0.02924 0.03414 -0.01307
Br11 -0.00163 -0.00224 0.00050
Br12 -0.00026 -0.00003 -0.00037
Br13 -0.00055 0.00001 0.00011
Br14 -0.00129 0.00057 0.00124
Br15 0.00076 0.00029 0.00200
Br16 -0.00061 -0.00024 0.00065
Br17 -0.00111 0.00106 0.00005
Br18 0.00194 -0.00052 -0.00314
Br19 0.00027 -0.00031 -0.00032
Br20 -0.02820 -0.03159 -0.01245
Br21 -0.00117 0.00044 0.00030
Br22 0.00026 -0.00160 -0.00023
Br23 -0.00269 -0.00386 0.00043
Br24 0.00039 -0.00006 0.00145
Br25 0.00004 0.00030 -0.00063
Br26 0.00253 -0.00071 -0.00283
Br27 -0.10144 -0.00079 -0.14852
Br28 0.00053 0.00012 0.00068
Br29 -0.00124 0.00170 -0.00004
Br30 0.00149 -0.00091 -0.00373
Br31 -0.00065 0.00078 0.00023
Br32 0.00268 0.00334 -0.00006
Br33 0.04335 0.00019 -0.08082
Br34 -0.00065 0.00059 0.00006
Br35 -0.00399 -0.00336 -0.00073
Br36 0.00179 -0.00042 0.00187
Sn1 -0.00050 0.00067 0.00154
Sn2 -0.00094 0.00027 -0.00407
Pb1 0.00140 -0.00228 -0.00223

Ti3 moved by 0.01500 0.00000 0.00000
Ti1 -0.00036 -0.00048 -0.00065
Ti2 -0.00021 -0.00324 -0.00124
Ti3 -0.29108 0.00384 0.00334
Ti4 -0.00170 -0.00179 -0.00052
Ti5 0.00498 0.00021 -0.00035
Ti6 -0.00132 -0.00049 -0.00111
Br1 0.00080 -0.00054 -0.00068
Br2 -0.00035 -0.00041 0.00162
Br3 -0.00025 0.00032 -0.00191
Br4 0.00252 0.00010 0.00253
Br5 0.06847 -0.08150 -0.00025
Br6 0.00268 0.00020 0.00224
Br7 -0.00156 -0.00336 0.00013
Br8 -0.00135 -0.00076 -0.00082
Br9 -0.00113 -0.00005 0.00226
Br10 0.00044 0.00016 -0.00067
Br11 -0.00098 -0.00215 0.00051
Br12 0.00025 0.00013 0.00010
Br13 -0.00278 0.00347 0.00005
Br14 -0.00007 0.00050 -0.00024
Br15 -0.00074 -0.00001 0.00088
Br16 0.00072 -0.00007 -0.00154
Br17 -0.00135 0.00227 0.00038
Br18 0.07137 -0.00251 -0.08259
Br19 -0.00072 -0.00055 0.00005
Br20 0.00332 0.00345 0.00038
Br21 -0.00082 0.00088 0.00136
Br22 0.00105 -0.00238 0.00015
Br23 -0.00161 -0.00247 0.00001
Br24 0.00074 0.00085 -0.00088
Br25 -0.00185 0.00111 -0.00039
Br26 0.00032 -0.00064 -0.00056
Br27 -0.00073 -0.00057 -0.00091
Br28 0.07281 -0.00141 0.08233
Br29 -0.00094 0.00243 -0.00021
Br30 0.00180 0.00001 -0.00169
Br31 0.00014 0.00037 -0.00033
Br32 0.00276 0.00342 -0.00038
Br33 -0.00204 0.00058 0.00254
Br34 -0.00111 0.00165 0.00116
Br35 0.07080 0.08105 -0.00231
Br36 0.00010 -0.00013 0.00055
Sn1 0.00346 -0.00043 -0.00229
Sn2 -0.00189 -0.00026 0.00184
Pb1 0.00738 -0.00080 -0.00189

Ti3 moved by -0.01500 0.00000 0.00000
Ti1 0.00202 0.00020 -0.00088
Ti2 0.00149 -0.00215 0.00123
Ti3 0.29131 -0.00053 0.00018
Ti4 -0.00013 0.00071 0.00050
Ti5 -0.00134 0.00732 -0.00080
Ti6 0.00078 -0.00070 -0.00033
Br1 0.00065 -0.00029 -0.00072
Br2 0.00035 -0.00027 -0.00255
Br3 -0.00235 -0.00038 -0.00205
Br4 0.00212 0.00023 0.00189
Br5 -0.06985 0.08031 0.00160
Br6 0.00133 0.00008 0.00215
Br7 -0.00324 -0.00503 0.00011
Br8 0.00126 0.00034 -0.00101
Br9 -0.00080 0.00024 0.00165
Br10 0.00077 -0.00045 -0.00037
Br11 -0.00218 -0.00217 0.00045
Br12 -0.00109 0.00014 -0.00135
Br13 -0.00002 -0.00153 0.00027
Br14 -0.00023 0.00048 0.00005
Br15 0.00190 -0.00016 0.00193
Br16 0.00047 -0.00016 -0.00118
Br17 -0.00155 0.00255 0.00030
Br18 -0.06895 0.00156 0.07993
Br19 0.00142 0.00103 -0.00050
Br20 0.00112 0.00323 -0.00029
Br21 0.00054 -0.00176 -0.00187
Br22 0.00154 -0.00314 0.00021
Br23 -0.00205 -0.00309 0.00018
Br24 -0.00093 0.00057 -0.00011
Br25 0.00034 -0.00014 -0.00089
Br26 0.00205 -0.00036 -0.00231
Br27 -0.00187 -0.00002 -0.00247
Br28 -0.07190 0.00136 -0.08260
Br29 -0.00227 0.00218 -0.00021
Br30 0.00059 -0.00009 -0.00206
Br31 -0.00149 0.00106 -0.00050
Br32 0.00166 0.00189 0.00015
Br33 -0.00160 0.00067 0.00180
Br34 0.00023 -0.00163 -0.00140
Br35 -0.07405 -0.08299 0.00122
Br36 0.00191 0.00018 0.00269
Sn1 -0.00268 -0.00077 0.00558
Sn2 0.00037 -0.00094 0.00106
Pb1 -0.00570 0.00243 0.00130

Ti3 moved by 0.00629 0.01362 0.00000
Ti1 0.00043 0.00186 0.00191
Ti2 -0.00019 0.00187 -0.00196
Ti3 -0.12561 -0.26539 0.00175
Ti4 -0.00252 -0.00159 -0.00150
Ti5 0.00638 0.00495 -0.00049
Ti6 -0.00098 0.00163 0.00174
Br1 0.00113 -0.00126 -0.00046
Br2 -0.00021 -0.00213 0.00030
Br3 0.00034 0.00025 -0.00138
Br4 0.00183 0.00013 0.00154
Br5 -0.04406 0.08542 0.00083
Br6 0.00162 0.00054 0.00106
Br7 -0.00355 -0.00557 0.00012
Br8 0.00030 0.00004 -0.00042
Br9 -0.00125 0.00004 0.00247
Br10 0.00179 -0.00205 -0.00032
Br11 -0.00199 -0.00283 0.00025
Br12 -0.00015 0.00027 -0.00038
Br13 -0.00221 0.00187 0.00012
Br14 -0.00045 0.00034 0.00048
Br15 -0.00015 0.00040 0.00111
Br16 0.00123 -0.00017 -0.00231
Br17 -0.00071 0.00117 0.00027
Br18 0.02975 0.01130 -0.03526
Br19 0.00009 0.00044 -0.00044
Br20 0.00141 0.00170 0.00016
Br21 -0.00024 0.00048 0.00102
Br22 0.00133 -0.00278 0.00017
Br23 -0.00235 -0.00368 -0.00003
Br24 0.00066 0.00096 0.00059
Br25 -0.00124 0.00112 -0.00022
Br26 -0.00010 -0.00091 -0.00025
Br27 -0.00054 -0.00066 -0.00070
Br28 0.03071 0.01233 0.03531
Br29 -0.00048 0.00167 -0.00042
Br30 0.00223 0.00041 -0.00306
Br31 -0.00086 0.00004 0.00023
Br32 0.00289 0.00364 -0.00029
Br33 -0.00221 0.00044 0.00278
Br34 0.00069 0.00210 0.00236
Br35 0.10530 0.15245 -0.00300
Br36 -0.00024 -0.00034 0.00033
Sn1 0.00149 -0.00039 0.00020
Sn2 -0.00130 0.00164 -0.00141
Pb1 0.00199 -0.00179 -0.00283

Ti3 moved by -0.00629 -0.01362 0.00000
Ti1 0.00123 -0.00214 -0.00340
Ti2 0.00145 -0.00722 0.00191
Ti3 0.11502 0.25958 0.00182
Ti4 0.00068 0.00048 0.00145
Ti5 -0.00268 0.00252 -0.00065
Ti6 0.00047 -0.00279 -0.00321
Br1 0.00032 0.00042 -0.00094
Br2 0.00018 0.00145 -0.00121
Br3 -0.00292 -0.00030 -0.00257
Br4 0.00281 0.00021 0.00288
Br5 0.04387 -0.08469 0.00053
Br6 0.00238 -0.00026 0.00331
Br7 -0.00123 -0.00280 0.00012
Br8 -0.00038 -0.00048 -0.00140
Br9 -0.00069 0.00015 0.00145
Br10 -0.00057 0.00175 -0.00072
Br11 -0.00118 -0.00152 0.00070
Br12 -0.00069 0.00001 -0.00086
Br13 -0.00062 0.00013 0.00020
Br14 0.00014 0.00063 -0.00068
Br15 0.00131 -0.00057 0.00171
Br16 -0.00004 -0.00006 -0.00043
Br17 -0.00219 0.00364 0.00041
Br18 -0.02557 -0.01172 0.02916
Br19 0.00060 0.00004 -0.00002
Br20 0.00304 0.00495 -0.00005
Br21 -0.00005 -0.00137 -0.00152
Br22 0.00126 -0.00272 0.00019
Br23 -0.00131 -0.00188 0.00021
Br24 -0.00087 0.00045 -0.00161
Br25 -0.00027 -0.00016 -0.00106
Br26 0.00245 -0.00009 -0.00260
Br27 -0.00204 0.00005 -0.00265
Br28 -0.02793 -0.01180 -0.03209
Br29 -0.00272 0.00295 0.00000
Br30 0.00014 -0.00050 -0.00067
Br31 -0.00050 0.00136 -0.00105
Br32 0.00154 0.00168 0.00005
Br33 -0.00143 0.00080 0.00157
Br34 -0.00159 -0.00206 -0.00263
Br35 -0.10250 -0.14832 0.00181
Br36 0.00222 0.00039 0.00289
Sn1 -0.00070 -0.00079 0.00309
Sn2 -0.00019 -0.00281 0.00434
Pb1 -0.00030 0.00342 0.00222

Ti3 moved by 0.00629 0.00013 0.01362
Ti1 0.00006 0.00241 0.00145
Ti2 -0.00101 -0.00419 -0.00106
Ti3 -0.11526 -0.00062 -0.25740
Ti4 -0.00176 -0.00240 0.00455
Ti5 0.00297 0.00242 -0.00066
Ti6 -0.00057 0.00196 0.00113
Br1 0.00043 0.00016 -0.00085
Br2 -0.00048 -0.00037 -0.00023
Br3 -0.00211 0.00003 -0.00363
Br4 0.00181 0.00004 0.00134
Br5 0.02594 -0.03109 0.01238
Br6 0.00161 -0.00012 0.00157
Br7 -0.00206 -0.00388 0.00022
Br8 -0.00079 -0.00052 -0.00042
Br9 0.00024 0.00027 0.00002
Br10 0.00033 0.00036 -0.00058
Br11 -0.00197 -0.00325 0.00088
Br12 -0.00156 0.00012 -0.00137
Br13 -0.00187 0.00183 -0.00039
Br14 0.00023 0.00072 -0.00094
Br15 0.00093 0.00042 0.00166
Br16 0.00134 -0.00019 -0.00263
Br17 -0.00087 0.00155 0.00029
Br18 -0.04359 0.00065 0.08173
Br19 -0.00117 -0.00046 -0.00071
Br20 0.00388 0.00395 0.00031
Br21 0.00102 0.00210 0.00184
Br22 0.00092 -0.00218 0.00000
Br23 -0.00231 -0.00345 0.00005
Br24 -0.00028 0.00132 -0.00114
Br25 -0.00228 0.00105 -0.00117
Br26 0.00086 -0.00037 -0.00089
Br27 -0.00059 -0.00047 -0.00068
Br28 0.10180 -0.00157 0.14882
Br29 -0.00051 0.00110 0.00029
Br30 0.00222 -0.00019 -0.00244
Br31 0.00011 0.00182 -0.00018
Br32 0.00294 0.00362 -0.00045
Br33 -0.00179 0.00060 0.00214
Br34 -0.00052 0.00130 0.00077
Br35 0.02709 0.03135 0.01109
Br36 0.00071 -0.00019 0.00152
Sn1 0.00523 -0.00046 0.00302
Sn2 -0.00133 -0.00345 0.00368
Pb1 0.00198 -0.00177 -0.00295

Ti3 moved by -0.00629 -0.00013 -0.01362
Ti1 0.00158 -0.00266 -0.00301
Ti2 0.00231 -0.00118 0.00107
Ti3 0.12628 0.00401 0.27031
Ti4 -0.00006 0.00136 -0.00462
Ti5 0.00066 0.00511 -0.00049
Ti6 0.00003 -0.00319 -0.00258
Br1 0.00102 -0.00099 -0.00055
Br2 0.00051 -0.00031 -0.00075
Br3 -0.00050 -0.00011 -0.00031
Br4 0.00282 0.00029 0.00308
Br5 -0.02901 0.03327 -0.01162
Br6 0.00241 0.00041 0.00286
Br7 -0.00273 -0.00452 0.00002
Br8 0.00070 0.00009 -0.00140
Br9 -0.00219 -0.00008 0.00391
Br10 0.00089 -0.00066 -0.00046
Br11 -0.00118 -0.00105 0.00007
Br12 0.00072 0.00016 0.00011
Br13 -0.00091 0.00009 0.00071
Br14 -0.00053 0.00026 0.00075
Br15 0.00023 -0.00059 0.00116
Br16 -0.00016 -0.00004 -0.00008
Br17 -0.00204 0.00329 0.00039
Br18 0.04490 -0.00165 -0.08644
Br19 0.00189 0.00095 0.00026
Br20 0.00054 0.00271 -0.00022
Br21 -0.00127 -0.00296 -0.00237
Br22 0.00168 -0.00334 0.00036
Br23 -0.00136 -0.00211 0.00014
Br24 0.00009 0.00010 0.00017
Br25 0.00080 -0.00009 -0.00011
Br26 0.00151 -0.00063 -0.00198
Br27 -0.00202 -0.00012 -0.00271
Br28 -0.10700 0.00159 -0.15530
Br29 -0.00268 0.00349 -0.00069
Br30 0.00017 0.00011 -0.00131
Br31 -0.00144 -0.00037 -0.00064
Br32 0.00146 0.00166 0.00023
Br33 -0.00185 0.00064 0.00219
Br34 -0.00035 -0.00129 -0.00101
Br35 -0.03223 -0.03677 -0.01276
Br36 0.00131 0.00024 0.00173
Sn1 -0.00452 -0.00074 0.00034
Sn2 -0.00023 0.00221 -0.00082
Pb1 -0.00030 0.00342 0.00235

Ti4 moved by 0.01500 0.00000 0.00000
Ti1 0.00716 -0.00141 -0.00208
Ti2 -0.00060 -0.00248 -0.00023
Ti3 -0.00065 0.00046 0.00108
Ti4 -0.29334 -0.00109 -0.00003
Ti5 0.00097 0.00518 -0.00016
Ti6 -0.00102 -0.00109 -0.00215
Br1 0.00237 0.00008 -0.00142
Br2 -0.00136 -0.00045 0.00008
Br3 0.07084 0.00100 0.08164
Br4 0.00294 -0.00006 0.00305
Br5 -0.00162 0.00160 0.00068
Br6 0.00101 0.00007 0.00110
Br7 -0.00267 -0.00468 0.00016
Br8 0.00009 -0.00003 -0.00093
Br9 0.07136 0.00012 -0.08152
Br10 0.00079 -0.00041 -0.00045
Br11 -0.00062 -0.00217 0.00074
Br12 -0.00141 -0.00082 -0.00235
Br13 -0.00075 0.00013 0.00045
Br14 0.00022 0.00100 -0.00071
Br15 0.00160 0.00005 0.00111
Br16 -0.00089 0.00036 0.00125
Br17 -0.00159 0.00274 0.00020
Br18 0.00172 -0.00066 -0.00273
Br19 -0.00068 -0.00152 -0.00118
Br20 0.00294 0.00333 0.00011
Br21 -0.00004 -0.00041 -0.00045
Br22 0.07275 -0.08297 0.00042
Br23 -0.00285 -0.00391 0.00004
Br24 -0.00018 0.00053 -0.00097
Br25 -0.00210 0.00106 -0.00076
Br26 0.00222 -0.00076 -0.00147
Br27 -0.00112 -0.00035 -0.00144
Br28 0.00222 0.00025 0.00168
Br29 -0.00303 0.00490 0.00024
Br30 0.00089 -0.00007 -0.00138
Br31 -0.00063 0.00016 -0.00008
Br32 0.07203 0.08228 -0.00033
Br33 -0.00114 0.00056 0.00215
Br34 0.00056 0.00031 -0.00029
Br35 -0.00179 -0.00194 -0.00075
Br36 0.00089 0.00017 0.00135
Sn1 0.00706 0.00089 0.00315
Sn2 -0.00196 -0.00027 0.00299
Pb1 -0.00060 0.00036 0.00017

Ti4 moved by -0.01500 0.00000 0.00000
Ti1 -0.00550 0.00116 0.00051
Ti2 0.00187 -0.00292 0.00021
Ti3 0.00092 0.00326 0.00220
Ti4 0.29151 -0.00014 0.00003
Ti5 0.00269 0.00231 -0.00099
Ti6 0.00047 -0.00010 0.00070
Br1 -0.00092 -0.00094 0.00001
Br2 0.00138 -0.00022 -0.00106
Br3 -0.07205 -0.00101 -0.08208
Br4 0.00170 0.00039 0.00137
Br5 -0.00105 0.00063 0.00072
Br6 0.00300 0.00022 0.00332
Br7 -0.00211 -0.00371 0.00008
Br8 -0.00017 -0.00039 -0.00090
Br9 -0.07183 0.00009 0.08186
Br10 0.00042 0.00012 -0.00059
Br11 -0.00254 -0.00215 0.00021
Br12 0.00055 0.00110 0.00108
Br13 -0.00206 0.00184 -0.00014
Br14 -0.00052 -0.00002 0.00052
Br15 -0.00045 -0.00022 0.00171
Br16 0.00206 -0.00058 -0.00395
Br17 -0.00131 0.00209 0.00048
Br18 0.00205 -0.00039 -0.00342
Br19 0.00139 0.00203 0.00073
Br20 0.00151 0.00336 -0.00003
Br21 -0.00027 -0.00048 -0.00001
Br22 -0.07163 0.08106 -0.00009
Br23 -0.00082 -0.00167 0.00015
Br24 -0.00001 0.00089 -0.00002
Br25 0.00059 -0.00008 -0.00053
Br26 0.00015 -0.00024 -0.00138
Br27 -0.00148 -0.00024 -0.00193
Br28 0.00018 -0.00036 0.00164
Br29 -0.00016 -0.00029 -0.00064
Br30 0.00150 -0.00002 -0.00238
Br31 -0.00071 0.00126 -0.00074
Br32 -0.06897 -0.08047 0.00011
Br33 -0.00251 0.00067 0.00218
Br34 -0.00141 -0.00032 0.00006
Br35 -0.00300 -0.00362 -0.00026
Br36 0.00112 -0.00012 0.00189
Sn1 -0.00630 -0.00213 0.00021
Sn2 0.00044 -0.00094 -0.00008
Pb1 0.00229 0.00130 -0.00079

Ti4 moved by 0.00629 0.01362 0.00000
Ti1 0.00210 -0.00212 -0.00259
Ti2 -0.00010 -0.00046 0.00244
Ti3 -0.00132 0.00077 0.00006
Ti4 -0.11892 -0.26004 -0.00001
Ti5 0.00259 0.00389 -0.00178
Ti6 -0.00113 0.00389 -0.00268
Br1 0.00183 -0.00176 -0.00076
Br2 -0.00065 0.00002 -0.00014
Br3 0.02945 0.01291 0.03340
Br4 0.00314 -0.00012 0.00327
Br5 -0.00137 0.00117 0.00069
Br6 0.00205 0.00013 0.00226
Br7 -0.00260 -0.00458 0.00017
Br8 -0.00022 -0.00081 -0.00129
Br9 0.02882 0.01237 -0.03236
Br10 0.00137 -0.00134 -0.00056
Br11 -0.00240 -0.00384 0.00045
Br12 -0.00120 0.00005 -0.00091
Br13 -0.00151 0.00120 0.00021
Br14 -0.00037 -0.00013 0.00024
Br15 0.00063 0.00019 0.00007
Br16 0.00025 0.00018 -0.00003
Br17 -0.00026 0.00042 0.00049
Br18 0.00153 -0.00056 -0.00246
Br19 -0.00109 0.00087 0.00084
Br20 0.00175 0.00266 -0.00019
Br21 0.00003 -0.00063 -0.00086
Br22 -0.04375 0.07986 -0.00030
Br23 -0.00132 -0.00233 0.00025
Br24 -0.00012 0.00006 -0.00056
Br25 -0.00224 0.00124 -0.00032
Br26 0.00046 -0.00048 -0.00085
Br27 -0.00177 -0.00037 -0.00238
Br28 0.00276 0.00016 0.00220
Br29 -0.00196 0.00420 0.00062
Br30 0.00083 -0.00020 -0.00127
Br31 -0.00119 -0.00125 0.00039
Br32 0.10184 0.15019 -0.00099
Br33 -0.00079 0.00103 0.00102
Br34 0.00059 -0.00053 -0.00104
Br35 -0.00175 -0.00181 -0.00067
Br36 0.00123 0.00011 0.00202
Sn1 0.00500 -0.00188 0.00053
Sn2 -0.00052 0.00492 0.00052
Pb1 0.00032 0.00278 0.00282

Ti4 moved by -0.00629 -0.01362 0.00000
Ti1 -0.00044 0.00187 0.00105
Ti2 0.00134 -0.00497 -0.00243
Ti3 0.00160 0.00297 0.00323
Ti4 0.12757 0.26893 -0.00011
Ti5 0.00106 0.00358 0.00065
Ti6 0.00060 -0.00513 0.00127
Br1 -0.00038 0.00092 -0.00064
Br2 0.00069 -0.00070 -0.00083
Br3 -0.03237 -0.01363 -0.03719
Br4 0.00148 0.00046 0.00113
Br5 -0.00130 0.00106 0.00071
Br6 0.00196 0.00016 0.00216
Br7 -0.00218 -0.00379 0.00007
Br8 0.00014 0.00039 -0.00053
Br9 -0.03106 -0.01284 0.03609
Br10 -0.00016 0.00106 -0.00048
Br11 -0.00076 -0.00046 0.00048
Br12 0.00037 0.00023 -0.00032
Br13 -0.00132 0.00078 0.00010
Br14 0.00007 0.00110 -0.00043
Br15 0.00052 -0.00036 0.00278
Br16 0.00093 -0.00041 -0.00268
Br17 -0.00265 0.00443 0.00019
Br18 0.00225 -0.00049 -0.00371
Br19 0.00184 -0.00039 -0.00131
Br20 0.00272 0.00406 0.00029
Br21 -0.00035 -0.00026 0.00040
Br22 0.04397 -0.08406 0.00065
Br23 -0.00235 -0.00324 -0.00007
Br24 -0.00007 0.00136 -0.00042
Br25 0.00076 -0.00028 -0.00096
Br26 0.00192 -0.00052 -0.00202
Br27 -0.00082 -0.00022 -0.00099
Br28 -0.00038 -0.00027 0.00111
Br29 -0.00121 0.00040 -0.00102
Br30 0.00156 0.00011 -0.00250
Br31 -0.00015 0.00269 -0.00121
Br32 -0.10489 -0.15482 0.00082
Br33 -0.00284 0.00021 0.00329
Br34 -0.00144 0.00052 0.00083
Br35 -0.00305 -0.00377 -0.00034
Br36 0.00077 -0.00006 0.00121
Sn1 -0.00431 0.00069 0.00281
Sn2 -0.00102 -0.00613 0.00238
Pb1 0.00137 -0.00112 -0.00349

Ti4 moved by 0.00629 0.00013 0.01362
Ti1 0.00214 -0.00196 -0.00271
Ti2 0.00028 0.00000 0.00209
Ti3 -0.00068 -0.00001 0.00622
Ti4 -0.12896 -0.00325 -0.26894
Ti5 0.00207 0.00303 0.00450
Ti6 -0.00173 -0.00216 -0.00183
Br1 -0.00008 -0.00027 -0.00082
Br2 -0.00152 0.00002 0.00028
Br3 0.10656 0.00136 0.15547
Br4 0.00296 0.00001 0.00318
Br5 -0.00173 0.00172 0.00054
Br6 0.00252 0.00030 0.00263
Br7 -0.00229 -0.00403 -0.00001
Br8 -0.00015 -0.00064 -0.00109
Br9 -0.04367 0.00003 0.08340
Br10 0.00125 -0.00107 -0.00052
Br11 -0.00005 -0.00161 0.00071
Br12 -0.00192 0.00125 -0.00002
Br13 -0.00173 0.00134 0.00005
Br14 -0.00027 0.00074 0.00002
Br15 0.00040 -0.00087 0.00065
Br16 0.00023 0.00071 0.00054
Br17 -0.00178 0.00304 0.00029
Br18 0.00311 -0.00041 -0.00507
Br19 -0.00044 -0.00008 -0.00030
Br20 0.00181 0.00215 0.00049
Br21 0.00014 -0.00073 -0.00102
Br22 0.03125 -0.03643 0.01348
Br23 -0.00180 -0.00274 0.00010
Br24 -0.00027 0.00084 -0.00076
Br25 -0.00144 0.00085 -0.00033
Br26 0.00290 -0.00072 -0.00315
Br27 -0.00193 -0.00043 -0.00269
Br28 0.00038 0.00005 -0.00008
Br29 -0.00191 0.00364 0.00008
Br30 0.00116 -0.00004 -0.00182
Br31 -0.00062 0.00127 -0.00032
Br32 0.03272 0.03751 0.01280
Br33 -0.00074 0.00034 0.00143
Br34 0.00037 -0.00106 0.00003
Br35 -0.00162 -0.00175 -0.00086
Br36 -0.00036 0.00026 -0.00073
Sn1 0.00512 -0.00174 0.00039
Sn2 0.00015 -0.00186 0.00166
Pb1 0.00016 0.00346 0.00201

Ti4 moved by -0.00629 -0.00013 -0.01362
Ti1 -0.00046 0.00169 0.00115
Ti2 0.00099 -0.00536 -0.00209
Ti3 0.00093 0.00369 -0.00290
Ti4 0.11660 0.00210 0.25898
Ti5 0.00160 0.00447 -0.00564
Ti6 0.00117 0.00096 0.00036
Br1 0.00152 -0.00056 -0.00059
Br2 0.00151 -0.00068 -0.00123
Br3 -0.10167 -0.00133 -0.14953
Br4 0.00168 0.00032 0.00126
Br5 -0.00094 0.00052 0.00086
Br6 0.00150 -0.00001 0.00178
Br7 -0.00250 -0.00437 0.00025
Br8 0.00006 0.00023 -0.00074
Br9 0.04413 0.00018 -0.08082
Br10 -0.00003 0.00077 -0.00053
Br11 -0.00309 -0.00269 0.00024
Br12 0.00103 -0.00095 -0.00123
Br13 -0.00109 0.00063 0.00028
Br14 -0.00002 0.00025 -0.00022
Br15 0.00075 0.00069 0.00214
Br16 0.00093 -0.00094 -0.00323
Br17 -0.00113 0.00180 0.00038
Br18 0.00068 -0.00064 -0.00110
Br19 0.00113 0.00055 -0.00015
Br20 0.00264 0.00451 -0.00041
Br21 -0.00046 -0.00016 0.00055
Br22 -0.02831 0.03105 -0.01248
Br23 -0.00187 -0.00284 0.00009
Br24 0.00007 0.00058 -0.00024
Br25 -0.00009 0.00013 -0.00095
Br26 -0.00054 -0.00027 0.00030
Br27 -0.00067 -0.00016 -0.00069
Br28 0.00202 -0.00014 0.00338
Br29 -0.00128 0.00097 -0.00048
Br30 0.00122 -0.00005 -0.00192
Br31 -0.00073 0.00015 -0.00050
Br32 -0.02797 -0.03235 -0.01237
Br33 -0.00289 0.00088 0.00290
Br34 -0.00124 0.00107 -0.00027
Br35 -0.00315 -0.00379 -0.00017
Br36 0.00235 -0.00021 0.00395
Sn1 -0.00428 0.00054 0.00293
Sn2 -0.00167 0.00063 0.00127
Pb1 0.00156 -0.00182 -0.00260

Ti5 moved by 0.01500 0.00000 0.00000
Ti1 0.00395 -0.00018 0.00283
Ti2 0.00696 -0.00112 0.00148
Ti3 0.00328 0.00536 0.00141
Ti4 -0.00178 0.00070 0.00064
Ti5 -0.29155 0.00417 -0.00227
Ti6 -0.00124 -0.00087 -0.00103
Br1 0.00155 -0.00023 -0.00091
Br2 0.00082 -0.00053 -0.00034
Br3 -0.00148 0.00012 -0.00236
Br4 0.00247 0.00022 0.00239
Br5 -0.00051 0.00032 0.00069
Br6 0.00066 0.00019 -0.00031
Br7 0.06698 0.07744 0.00085
Br8 -0.00005 -0.00098 -0.00047
Br9 0.00016 -0.00022 0.00179
Br10 -0.00027 0.00088 -0.00045
Br11 -0.00144 -0.00200 0.00052
Br12 -0.00025 0.00014 -0.00050
Br13 0.07409 -0.08377 0.00208
Br14 0.00004 0.00053 -0.00029
Br15 0.00059 -0.00031 0.00108
Br16 0.00147 -0.00015 -0.00223
Br17 -0.00086 0.00256 0.00026
Br18 0.00096 -0.00036 -0.00199
Br19 0.00136 -0.00008 -0.00029
Br20 0.00068 0.00063 -0.00040
Br21 0.00025 0.00007 -0.00079
Br22 0.00188 -0.00354 0.00044
Br23 -0.00272 -0.00372 0.00024
Br24 0.00090 0.00061 -0.00085
Br25 -0.00056 0.00029 -0.00060
Br26 0.07422 -0.00027 -0.08157
Br27 -0.00281 -0.00072 -0.00436
Br28 0.00037 0.00009 0.00078
Br29 -0.00247 0.00332 -0.00001
Br30 0.00178 -0.00015 -0.00170
Br31 -0.00052 0.00083 -0.00041
Br32 0.00199 0.00227 -0.00008
Br33 -0.00274 0.00070 0.00323
Br34 0.00164 0.00089 -0.00096
Br35 -0.00370 -0.00529 -0.00044
Br36 0.06976 0.00189 0.08049
Sn1 -0.00116 -0.00017 0.00146
Sn2 -0.00217 -0.00082 0.00192
Pb1 -0.00056 0.00128 0.00106

Ti5 moved by -0.01500 0.00000 0.00000
Ti1 -0.00226 -0.00011 -0.00433
Ti2 -0.00568 -0.00424 -0.00153
Ti3 -0.00304 -0.00169 0.00186
Ti4 -0.00005 -0.00178 -0.00065
Ti5 0.29521 0.00381 0.00072
Ti6 0.00070 -0.00032 -0.00041
Br1 -0.00010 -0.00061 -0.00050
Br2 -0.00080 -0.00014 -0.00061
Br3 -0.00113 -0.00018 -0.00161
Br4 0.00216 0.00012 0.00203
Br5 -0.00217 0.00192 0.00071
Br6 0.00333 0.00010 0.00469
Br7 -0.07047 -0.08242 -0.00057
Br8 -0.00005 0.00055 -0.00136
Br9 -0.00209 0.00042 0.00211
Br10 0.00148 -0.00118 -0.00059
Br11 -0.00172 -0.00233 0.00043
Br12 -0.00059 0.00014 -0.00074
Br13 -0.07527 0.08201 -0.00166
Br14 -0.00034 0.00044 0.00010
Br15 0.00057 0.00014 0.00174
Br16 -0.00028 -0.00008 -0.00049
Br17 -0.00205 0.00226 0.00043
Br18 0.00282 -0.00069 -0.00418
Br19 -0.00066 0.00057 -0.00015
Br20 0.00375 0.00605 0.00049
Br21 -0.00056 -0.00096 0.00032
Br22 0.00072 -0.00198 -0.00009
Br23 -0.00095 -0.00185 -0.00005
Br24 -0.00109 0.00080 -0.00015
Br25 -0.00095 0.00068 -0.00068
Br26 -0.07346 -0.00078 0.08239
Br27 0.00023 0.00014 0.00101
Br28 0.00203 -0.00020 0.00256
Br29 -0.00073 0.00131 -0.00039
Br30 0.00061 0.00004 -0.00204
Br31 -0.00084 0.00058 -0.00042
Br32 0.00242 0.00303 -0.00015
Br33 -0.00090 0.00054 0.00112
Br34 -0.00248 -0.00087 0.00072
Br35 -0.00108 -0.00025 -0.00057
Br36 -0.06907 -0.00193 -0.08068
Sn1 0.00192 -0.00103 0.00187
Sn2 0.00065 -0.00039 0.00098
Pb1 0.00225 0.00038 -0.00169

Ti5 moved by 0.00629 0.01362 0.00000
Ti1 0.00220 -0.00042 0.00066
Ti2 0.00453 -0.00354 -0.00066
Ti3 -0.00179 0.00605 0.00167
Ti4 0.00003 -0.00045 -0.00106
Ti5 -0.12634 -0.26490 -0.00092
Ti6 -0.00035 0.00130 -0.00352
Br1 0.00152 -0.00096 -0.00152
Br2 0.00073 -0.00025 -0.00147
Br3 -0.00113 0.00005 -0.00174
Br4 0.00292 0.00014 0.00303
Br5 0.00052 -0.00098 0.00068
Br6 0.00143 -0.00037 0.00115
Br7 0.10318 0.15337 0.00074
Br8 -0.00038 -0.00204 0.00011
Br9 -0.00170 0.00009 0.00253
Br10 -0.00066 0.00125 -0.00031
Br11 -0.00219 -0.00317 0.00062
Br12 -0.00063 -0.00006 -0.00127
Br13 -0.04425 0.08134 -0.00111
Br14 0.00021 0.00034 -0.00077
Br15 0.00055 -0.00077 0.00135
Br16 0.00091 -0.00004 -0.00169
Br17 -0.00054 0.00192 0.00049
Br18 0.00241 -0.00077 -0.00353
Br19 0.00009 -0.00056 -0.00085
Br20 0.00141 0.00301 0.00051
Br21 -0.00028 -0.00110 0.00013
Br22 0.00111 -0.00243 0.00024
Br23 -0.00217 -0.00288 0.00031
Br24 -0.00016 0.00096 -0.00189
Br25 -0.00034 -0.00038 -0.00085
Br26 0.03288 0.01233 -0.03628
Br27 -0.00217 -0.00038 -0.00250
Br28 0.00165 -0.00035 0.00209
Br29 -0.00202 0.00302 -0.00030
Br30 0.00072 0.00032 -0.00054
Br31 -0.00099 -0.00011 -0.00066
Br32 0.00196 0.00223 -0.00009
Br33 -0.00260 0.00070 0.00311
Br34 0.00077 -0.00106 -0.00022
Br35 -0.00264 -0.00400 -0.00045
Br36 0.03206 0.01371 0.03745
Sn1 -0.00026 0.00184 0.00435
Sn2 -0.00115 0.00151 0.00450
Pb1 0.00098 0.00651 -0.00150

Ti5 moved by -0.00629 -0.01362 0.00000
Ti1 -0.00051 0.00014 -0.00216
Ti2 -0.00318 -0.00186 0.00064
Ti3 0.00201 -0.00232 0.00161
Ti4 -0.00185 -0.00061 0.00103
Ti5 0.11979 0.26223 -0.00033
Ti6 -0.00019 -0.00248 0.00203
Br1 -0.00007 0.00012 0.00009
Br2 -0.00073 -0.00043 0.00053
Br3 -0.00147 -0.00011 -0.00223
Br4 0.00172 0.00020 0.00140
Br5 -0.00317 0.00318 0.00072
Br6 0.00254 0.00066 0.00322
Br7 -0.10058 -0.15176 -0.00042
Br8 0.00026 0.00159 -0.00195
Br9 -0.00023 0.00010 0.00139
Br10 0.00184 -0.00152 -0.00073
Br11 -0.00097 -0.00116 0.00033
Br12 -0.00022 0.00033 0.00003
Br13 0.04375 -0.08052 0.00148
Br14 -0.00051 0.00064 0.00057
Br15 0.00061 0.00060 0.00147
Br16 0.00028 -0.00019 -0.00104
Br17 -0.00236 0.00289 0.00021
Br18 0.00137 -0.00028 -0.00264
Br19 0.00060 0.00101 0.00040
Br20 0.00300 0.00367 -0.00040
Br21 -0.00004 0.00022 -0.00060
Br22 0.00149 -0.00309 0.00012
Br23 -0.00150 -0.00269 -0.00011
Br24 -0.00003 0.00045 0.00087
Br25 -0.00117 0.00135 -0.00043
Br26 -0.03024 -0.01264 0.03364
Br27 -0.00044 -0.00021 -0.00089
Br28 0.00076 0.00023 0.00126
Br29 -0.00118 0.00160 -0.00010
Br30 0.00167 -0.00043 -0.00318
Br31 -0.00036 0.00153 -0.00017
Br32 0.00244 0.00306 -0.00015
Br33 -0.00106 0.00055 0.00125
Br34 -0.00162 0.00107 -0.00003
Br35 -0.00214 -0.00155 -0.00056
Br36 -0.02978 -0.01298 -0.03444
Sn1 0.00106 -0.00300 -0.00104
Sn2 -0.00037 -0.00271 -0.00156
Pb1 0.00074 -0.00484 0.00087

Ti5 moved by 0.00629 0.00013 0.01362
Ti1 -0.00108 -0.00019 0.00352
Ti2 0.00446 -0.00337 -0.00086
Ti3 0.00162 0.00333 0.00136
Ti4 -0.00090 -0.00141 0.00515
Ti5 -0.11756 0.00179 -0.25932
Ti6 -0.00038 -0.00342 0.00119
Br1 0.00143 -0.00146 -0.00056
Br2 0.00084 -0.00115 -0.00107
Br3 -0.00263 0.00026 -0.00421
Br4 0.00172 0.00029 0.00122
Br5 -0.00103 0.00080 0.00078
Br6 0.00167 0.00020 0.00094
Br7 0.02792 0.03128 0.01259
Br8 0.00002 0.00030 -0.00081
Br9 0.00087 -0.00008 0.00017
Br10 -0.00014 0.00077 -0.00046
Br11 -0.00094 -0.00130 0.00041
Br12 -0.00075 -0.00008 -0.00148
Br13 0.03096 -0.03496 0.01335
Br14 0.00024 0.00026 -0.00096
Br15 0.00035 0.00000 0.00123
Br16 0.00249 -0.00014 -0.00349
Br17 -0.00196 0.00377 0.00072
Br18 0.00143 -0.00061 -0.00231
Br19 0.00030 -0.00112 0.00003
Br20 0.00135 0.00253 -0.00003
Br21 -0.00034 -0.00016 -0.00008
Br22 0.00105 -0.00242 0.00002
Br23 -0.00131 -0.00233 -0.00017
Br24 -0.00032 0.00009 -0.00121
Br25 -0.00040 -0.00023 -0.00073
Br26 -0.04330 -0.00046 0.07982
Br27 -0.00205 0.00016 -0.00201
Br28 0.00083 0.00015 0.00151
Br29 -0.00110 0.00191 -0.00046
Br30 0.00209 0.00007 -0.00235
Br31 -0.00086 0.00012 -0.00059
Br32 0.00242 0.00294 -0.00028
Br33 -0.00308 0.00087 0.00355
Br34 -0.00141 -0.00025 -0.00019
Br35 -0.00287 -0.00386 -0.00098
Br36 0.09998 0.00290 0.14972
Sn1 -0.00016 0.00245 0.00387
Sn2 -0.00143 0.00207 0.00371
Pb1 0.00195 -0.00028 -0.00027

Ti5 moved by -0.00629 -0.00013 -0.01362
Ti1 0.00279 -0.00010 -0.00508
Ti2 -0.00326 -0.00203 0.00085
Ti3 -0.00138 0.00035 0.00191
Ti4 -0.00095 0.00034 -0.00518
Ti5 0.13146 0.00606 0.26831
Ti6 -0.00016 0.00228 -0.00264
Br1 0.00003 0.00061 -0.00083
Br2 -0.00083 0.00051 0.00011
Br3 0.00004 -0.00032 0.00025
Br4 0.00292 0.00004 0.00320
Br5 -0.00165 0.00144 0.00062
Br6 0.00233 0.00009 0.00346
Br7 -0.03299 -0.03947 -0.01301
Br8 -0.00011 -0.00073 -0.00102
Br9 -0.00279 0.00028 0.00373
Br10 0.00137 -0.00108 -0.00059
Br11 -0.00222 -0.00304 0.00054
Br12 -0.00009 0.00036 0.00024
Br13 -0.03403 0.03668 -0.01371
Br14 -0.00054 0.00072 0.00077
Br15 0.00081 -0.00018 0.00159
Br16 -0.00133 -0.00008 0.00081
Br17 -0.00094 0.00102 -0.00003
Br18 0.00234 -0.00044 -0.00385
Br19 0.00040 0.00164 -0.00047
Br20 0.00311 0.00418 0.00012
Br21 0.00003 -0.00074 -0.00038
Br22 0.00155 -0.00310 0.00033
Br23 -0.00237 -0.00324 0.00036
Br24 0.00013 0.00133 0.00024
Br25 -0.00112 0.00121 -0.00056
Br26 0.04337 -0.00058 -0.08151
Br27 -0.00050 -0.00077 -0.00135
Br28 0.00158 -0.00027 0.00183
Br29 -0.00211 0.00272 0.00006
Br30 0.00029 -0.00019 -0.00140
Br31 -0.00049 0.00130 -0.00023
Br32 0.00200 0.00237 0.00004
Br33 -0.00053 0.00036 0.00077
Br34 0.00057 0.00024 -0.00005
Br35 -0.00189 -0.00166 -0.00004
Br36 -0.10538 -0.00308 -0.15647
Sn1 0.00092 -0.00369 -0.00055
Sn2 -0.00012 -0.00325 -0.00085
Pb1 -0.00027 0.00196 -0.00038

Ti6 moved by 0.01500 0.00000 0.00000
Ti1 -0.00033 -0.00003 -0.00105
Ti2 0.00696 -0.00422 -0.00150
Ti3 -0.00092 0.00154 0.00180
Ti4 -0.00165 -0.00115 -0.00125
Ti5 0.00086 0.00410 -0.00025
Ti6 -0.29268 0.00009 -0.00104
Br1 -0.00034 0.00025 -0.00045
Br2 -0.00110 -0.00005 0.00019
Br3 -0.00075 -0.00024 -0.00122
Br4 0.07535 -0.00044 0.08342
Br5 -0.00070 0.00127 0.00076
Br6 0.00220 0.00008 0.00249
Br7 -0.00182 -0.00439 0.00019
Br8 0.00033 0.00033 -0.00138
Br9 -0.00122 0.00006 0.00234
Br10 -0.00095 0.00256 -0.00013
Br11 0.07224 0.08193 -0.00042
Br12 -0.00149 0.00035 -0.00132
Br13 -0.00125 0.00078 0.00011
Br14 -0.00051 0.00040 0.00204
Br15 0.00249 0.00076 0.00063
Br16 0.00126 -0.00005 -0.00123
Br17 0.06907 -0.08012 -0.00051
Br18 0.00201 -0.00049 -0.00327
Br19 0.00104 0.00100 -0.00021
Br20 0.00129 0.00230 -0.00004
Br21 -0.00018 -0.00084 0.00045
Br22 0.00111 -0.00240 0.00004
Br23 -0.00121 -0.00271 0.00014
Br24 0.00057 0.00071 0.00019
Br25 -0.00110 0.00255 -0.00071
Br26 0.00134 -0.00054 -0.00163
Br27 -0.00219 -0.00039 -0.00273
Br28 0.00181 -0.00001 0.00165
Br29 -0.00148 0.00214 -0.00016
Br30 0.06961 -0.00130 -0.08038
Br31 -0.00177 -0.00004 -0.00017
Br32 0.00324 0.00276 0.00023
Br33 -0.00338 0.00108 0.00486
Br34 -0.00046 0.00031 0.00008
Br35 -0.00221 -0.00251 -0.00057
Br36 0.00158 0.00008 0.00142
Sn1 0.00343 -0.00451 0.00175
Sn2 0.00231 -0.00042 -0.00242
Pb1 -0.00041 -0.00058 -0.00074

Ti6 moved by -0.01500 0.00000 0.00000
Ti1 0.00200 -0.00026 -0.00048
Ti2 -0.00569 -0.00121 0.00151
Ti3 0.00118 0.00216 0.00148
Ti4 -0.00017 0.00008 0.00123
Ti5 0.00279 0.00339 -0.00089
Ti6 0.29216 -0.00156 -0.00004
Br1 0.00178 -0.00108 -0.00095
Br2 0.00112 -0.00063 -0.00116
Br3 -0.00186 0.00018 -0.00275
Br4 -0.07227 0.00082 -0.08266
Br5 -0.00198 0.00096 0.00063
Br6 0.00181 0.00021 0.00191
Br7 -0.00297 -0.00399 0.00004
Br8 -0.00041 -0.00075 -0.00044
Br9 -0.00071 0.00013 0.00157
Br10 0.00214 -0.00282 -0.00091
Br11 -0.07386 -0.08263 0.00129
Br12 0.00064 -0.00007 0.00007
Br13 -0.00157 0.00119 0.00021
Br14 0.00019 0.00057 -0.00220
Br15 -0.00133 -0.00093 0.00222
Br16 -0.00008 -0.00017 -0.00148
Br17 -0.07062 0.08149 0.00114
Br18 0.00176 -0.00057 -0.00289
Br19 -0.00034 -0.00052 -0.00024
Br20 0.00316 0.00440 0.00013
Br21 -0.00012 -0.00006 -0.00092
Br22 0.00148 -0.00311 0.00032
Br23 -0.00246 -0.00284 0.00006
Br24 -0.00075 0.00071 -0.00118
Br25 -0.00039 -0.00161 -0.00057
Br26 0.00103 -0.00045 -0.00124
Br27 -0.00040 -0.00020 -0.00066
Br28 0.00060 -0.00011 0.00168
Br29 -0.00172 0.00249 -0.00024
Br30 -0.06855 0.00127 0.08006
Br31 0.00042 0.00146 -0.00065
Br32 0.00117 0.00253 -0.00046
Br33 -0.00024 0.00016 -0.00054
Br34 -0.00039 -0.00032 -0.00032
Br35 -0.00258 -0.00305 -0.00045
Br36 0.00043 -0.00002 0.00181
Sn1 -0.00268 0.00334 0.00158
Sn2 -0.00381 -0.00079 0.00529
Pb1 0.00209 0.00224 0.00011

Ti6 moved by 0.00629 0.01362 0.00000
Ti1 0.00008 0.00212 0.00176
Ti2 0.00210 -0.00473 -0.00193
Ti3 -0.00022 0.00390 0.00424
Ti4 -0.00167 0.00394 -0.00195
Ti5 0.00119 0.00592 -0.00318
Ti6 -0.12772 -0.26893 -0.00107
Br1 0.00024 0.00028 -0.00032
Br2 -0.00156 -0.00085 0.00019
Br3 -0.00056 -0.00034 -0.00099
Br4 0.03263 0.01301 0.03624
Br5 -0.00024 0.00047 0.00061
Br6 0.00150 0.00012 0.00152
Br7 -0.00283 -0.00482 0.00034
Br8 0.00048 0.00040 -0.00105
Br9 -0.00137 -0.00008 0.00257
Br10 0.00013 0.00178 0.00028
Br11 0.10704 0.15450 -0.00087
Br12 -0.00193 -0.00038 -0.00120
Br13 -0.00068 -0.00016 0.00026
Br14 -0.00049 -0.00120 0.00083
Br15 0.00320 0.00052 0.00057
Br16 0.00170 0.00040 -0.00261
Br17 -0.04412 0.08612 0.00065
Br18 0.00251 -0.00058 -0.00399
Br19 -0.00080 -0.00052 -0.00020
Br20 0.00271 0.00380 0.00024
Br21 -0.00023 -0.00064 0.00083
Br22 0.00247 -0.00462 0.00036
Br23 -0.00224 -0.00342 -0.00013
Br24 0.00018 0.00084 -0.00021
Br25 -0.00126 0.00074 -0.00061
Br26 0.00065 -0.00060 -0.00070
Br27 -0.00127 -0.00029 -0.00163
Br28 0.00083 0.00032 0.00052
Br29 -0.00084 0.00103 -0.00027
Br30 0.02902 0.01223 -0.03407
Br31 -0.00099 0.00091 -0.00061
Br32 0.00138 0.00100 -0.00002
Br33 -0.00224 0.00093 0.00362
Br34 -0.00021 0.00015 0.00013
Br35 -0.00294 -0.00371 -0.00062
Br36 0.00200 0.00045 0.00284
Sn1 0.00532 0.00080 0.00154
Sn2 0.00042 -0.00043 -0.00011
Pb1 -0.00140 -0.00037 -0.00178

Ti6 moved by -0.00629 -0.01362 0.00000
Ti1 0.00162 -0.00237 -0.00332
Ti2 -0.00082 -0.00069 0.00193
Ti3 0.00048 -0.00018 -0.00093
Ti4 -0.00016 -0.00497 0.00189
Ti5 0.00250 0.00161 0.00207
Ti6 0.11641 0.25812 -0.00009
Br1 0.00120 -0.00112 -0.00108
Br2 0.00155 0.00018 -0.00115
Br3 -0.00203 0.00027 -0.00296
Br4 -0.02764 -0.01202 -0.03195
Br5 -0.00243 0.00176 0.00077
Br6 0.00251 0.00017 0.00289
Br7 -0.00198 -0.00359 -0.00010
Br8 -0.00056 -0.00082 -0.00079
Br9 -0.00057 0.00027 0.00135
Br10 0.00105 -0.00204 -0.00133
Br11 -0.10258 -0.14905 0.00164
Br12 0.00106 0.00065 -0.00005
Br13 -0.00213 0.00212 0.00006
Br14 0.00015 0.00217 -0.00097
Br15 -0.00202 -0.00068 0.00230
Br16 -0.00054 -0.00062 -0.00008
Br17 0.04367 -0.08274 -0.00001
Br18 0.00128 -0.00048 -0.00218
Br19 0.00150 0.00102 -0.00025
Br20 0.00175 0.00290 -0.00014
Br21 -0.00008 -0.00026 -0.00130
Br22 0.00013 -0.00091 -0.00001
Br23 -0.00145 -0.00217 0.00032
Br24 -0.00036 0.00058 -0.00077
Br25 -0.00026 0.00025 -0.00068
Br26 0.00172 -0.00040 -0.00216
Br27 -0.00133 -0.00030 -0.00176
Br28 0.00157 -0.00044 0.00279
Br29 -0.00236 0.00359 -0.00013
Br30 -0.02626 -0.01170 0.03039
Br31 -0.00037 0.00050 -0.00023
Br32 0.00303 0.00427 -0.00020
Br33 -0.00140 0.00031 0.00071
Br34 -0.00064 -0.00015 -0.00036
Br35 -0.00185 -0.00186 -0.00039
Br36 -0.00001 -0.00040 0.00037
Sn1 -0.00451 -0.00203 0.00179
Sn2 -0.00192 -0.00076 0.00298
Pb1 0.00306 0.00201 0.00113

Ti6 moved by 0.00629 0.00013 0.01362
Ti1 0.00040 0.00246 0.00133
Ti2 0.00210 -0.00463 -0.00201
Ti3 -0.00068 0.00439 0.00371
Ti4 -0.00252 -0.00211 -0.00102
Ti5 0.00112 0.00125 0.00159
Ti6 -0.11801 -0.00318 -0.26037
Br1 -0.00071 0.00023 -0.00128
Br2 -0.00054 0.00009 0.00028
Br3 -0.00062 -0.00015 -0.00098
Br4 0.10440 -0.00044 0.14968
Br5 -0.00022 -0.00014 0.00124
Br6 0.00144 0.00004 0.00128
Br7 -0.00142 -0.00301 0.00054
Br8 0.00041 0.00054 -0.00189
Br9 -0.00093 0.00009 0.00190
Br10 0.00020 0.00132 -0.00026
Br11 0.02844 0.03217 0.01224
Br12 -0.00074 -0.00008 -0.00041
Br13 -0.00189 0.00165 0.00007
Br14 -0.00070 0.00050 0.00019
Br15 0.00114 0.00048 -0.00026
Br16 0.00173 -0.00021 -0.00206
Br17 0.02622 -0.02972 0.01217
Br18 0.00262 -0.00061 -0.00431
Br19 0.00064 0.00058 -0.00008
Br20 0.00224 0.00340 0.00005
Br21 0.00015 0.00018 -0.00145
Br22 0.00099 -0.00222 0.00013
Br23 -0.00222 -0.00381 0.00047
Br24 -0.00123 0.00068 -0.00127
Br25 -0.00089 0.00133 -0.00242
Br26 0.00192 -0.00039 -0.00258
Br27 -0.00080 -0.00012 -0.00122
Br28 0.00088 -0.00028 0.00109
Br29 -0.00097 0.00137 -0.00025
Br30 -0.04382 0.00070 0.08360
Br31 -0.00220 0.00004 -0.00086
Br32 0.00382 0.00331 0.00016
Br33 -0.00228 0.00147 0.00407
Br34 -0.00041 0.00024 -0.00056
Br35 -0.00290 -0.00341 -0.00057
Br36 0.00058 0.00023 0.00100
Sn1 0.00161 -0.00226 0.00173
Sn2 0.00412 -0.00053 0.00286
Pb1 -0.00047 -0.00142 0.00473

Ti6 moved by -0.00629 -0.00013 -0.01362
Ti1 0.00127 -0.00278 -0.00287
Ti2 -0.00084 -0.00078 0.00202
Ti3 0.00091 -0.00066 -0.00046
Ti4 0.00071 0.00106 0.00102
Ti5 0.00250 0.00621 -0.00276
Ti6 0.12835 0.00177 0.26848
Br1 0.00219 -0.00107 -0.00012
Br2 0.00056 -0.00077 -0.00124
Br3 -0.00200 0.00010 -0.00300
Br4 -0.10743 0.00088 -0.15503
Br5 -0.00244 0.00235 0.00016
Br6 0.00257 0.00026 0.00312
Br7 -0.00335 -0.00534 -0.00030
Br8 -0.00051 -0.00098 0.00009
Br9 -0.00099 0.00010 0.00200
Br10 0.00101 -0.00160 -0.00078
Br11 -0.03194 -0.03635 -0.01194
Br12 -0.00009 0.00036 -0.00083
Br13 -0.00093 0.00032 0.00025
Br14 0.00040 0.00048 -0.00040
Br15 0.00000 -0.00068 0.00312
Br16 -0.00055 0.00001 -0.00065
Br17 -0.02950 0.03447 -0.01212
Br18 0.00116 -0.00045 -0.00184
Br19 0.00005 -0.00010 -0.00037
Br20 0.00221 0.00330 0.00004
Br21 -0.00047 -0.00109 0.00099
Br22 0.00161 -0.00330 0.00022
Br23 -0.00145 -0.00172 -0.00027
Br24 0.00104 0.00074 0.00027
Br25 -0.00057 -0.00040 0.00115
Br26 0.00045 -0.00060 -0.00028
Br27 -0.00180 -0.00047 -0.00216
Br28 0.00154 0.00016 0.00227
Br29 -0.00224 0.00326 -0.00015
Br30 0.04374 -0.00075 -0.08587
Br31 0.00087 0.00139 0.00004
Br32 0.00057 0.00196 -0.00039
Br33 -0.00133 -0.00022 0.00024
Br34 -0.00044 -0.00026 0.00033
Br35 -0.00189 -0.00215 -0.00045
Br36 0.00145 -0.00018 0.00226
Sn1 -0.00087 0.00109 0.00159
Sn2 -0.00569 -0.00068 0.00007
Pb1 0.00217 0.00311 -0.00541

Br1 moved by 0.01500 0.00000 0.00000
Ti1 0.00050 -0.00060 -0.00096
Ti2 0.00100 -0.00300 -0.00039
Ti3 0.00021 0.00226 0.00127
Ti4 0.00075 -0.00010 -0.00166
Ti5 0.00265 0.00424 -0.00019
Ti6 -0.00133 -0.00063 -0.00183
Br1 -0.07274 0.07653 -0.00209
Br2 0.00005 -0.00038 -0.00052
Br3 -0.00117 -0.00008 -0.00176
Br4 0.00402 0.00073 0.00404
Br5 -0.00128 0.00095 0.00074
Br6 0.00335 -0.00093 0.00202
Br7 -0.00268 -0.00446 -0.00004
Br8 0.00121 0.00204 -0.00060
Br9 -0.00163 -0.00073 0.00293
Br10 0.00040 0.00014 -0.00062
Br11 -0.00094 -0.00175 0.00036
Br12 -0.00054 0.00004 -0.00072
Br13 -0.00141 0.00095 0.00011
Br14 0.00430 -0.00405 -0.00357
Br15 0.00085 0.00022 0.00170
Br16 0.00179 -0.00104 -0.00108
Br17 -0.00116 0.00207 0.00023
Br18 0.00176 -0.00054 -0.00293
Br19 0.00027 0.00014 -0.00025
Br20 0.00224 0.00337 0.00006
Br21 0.00103 -0.00034 -0.00075
Br22 0.00185 -0.00121 -0.00070
Br23 -0.00175 -0.00236 0.00007
Br24 0.00363 -0.00327 0.00292
Br25 -0.00080 0.00036 -0.00077
Br26 0.00157 0.00012 -0.00053
Br27 -0.00120 -0.00033 -0.00151
Br28 0.00134 -0.00005 0.00179
Br29 -0.00153 0.00223 -0.00019
Br30 0.00093 0.00000 -0.00164
Br31 -0.00197 0.00134 -0.00053
Br32 0.00194 0.00234 -0.00007
Br33 -0.00212 0.00064 0.00224
Br34 -0.00042 0.00017 0.00002
Br35 -0.00250 -0.00293 -0.00050
Br36 0.00088 0.00000 0.00149
Sn1 0.00059 -0.00019 0.00199
Sn2 0.05858 -0.07138 0.00340
Pb1 -0.00055 -0.00051 -0.00099

Br1 moved by -0.01500 0.00000 0.00000
Ti1 0.00116 0.00032 -0.00058
Ti2 0.00026 -0.00238 0.00038
Ti3 0.00005 0.00144 0.00200
Ti4 -0.00255 -0.00101 0.00164
Ti5 0.00101 0.00325 -0.00097
Ti6 0.00079 -0.00055 0.00038
Br1 0.07541 -0.08058 0.00075
Br2 -0.00003 -0.00029 -0.00044
Br3 -0.00144 0.00002 -0.00222
Br4 0.00065 -0.00037 0.00042
Br5 -0.00140 0.00129 0.00066
Br6 0.00071 0.00118 0.00237
Br7 -0.00211 -0.00393 0.00030
Br8 -0.00128 -0.00243 -0.00122
Br9 -0.00032 0.00092 0.00099
Br10 0.00081 -0.00043 -0.00042
Br11 -0.00221 -0.00257 0.00059
Br12 -0.00030 0.00023 -0.00052
Br13 -0.00141 0.00102 0.00021
Br14 -0.00469 0.00512 0.00349
Br15 0.00031 -0.00039 0.00112
Br16 -0.00057 0.00077 -0.00162
Br17 -0.00174 0.00274 0.00045
Br18 0.00201 -0.00051 -0.00322
Br19 0.00043 0.00034 -0.00020
Br20 0.00221 0.00332 0.00003
Br21 -0.00133 -0.00054 0.00027
Br22 0.00070 -0.00433 0.00108
Br23 -0.00191 -0.00320 0.00012
Br24 -0.00390 0.00477 -0.00401
Br25 -0.00071 0.00061 -0.00052
Br26 0.00078 -0.00113 -0.00234
Br27 -0.00139 -0.00026 -0.00187
Br28 0.00107 -0.00006 0.00155
Br29 -0.00167 0.00239 -0.00021
Br30 0.00146 -0.00009 -0.00212
Br31 0.00063 0.00005 -0.00030
Br32 0.00247 0.00297 -0.00016
Br33 -0.00151 0.00060 0.00208
Br34 -0.00044 -0.00018 -0.00026
Br35 -0.00229 -0.00263 -0.00052
Br36 0.00113 0.00005 0.00175
Sn1 0.00018 -0.00101 0.00134
Sn2 -0.06129 0.07330 -0.00059
Pb1 0.00224 0.00216 0.00034

Br1 moved by 0.00629 0.01362 0.00000
Ti1 0.00262 -0.00095 -0.00089
Ti2 0.00023 -0.00243 0.00042
Ti3 0.00005 0.00124 0.00212
Ti4 0.00023 -0.00190 -0.00074
Ti5 0.00234 0.00333 -0.00151
Ti6 -0.00010 -0.00019 -0.00081
Br1 0.04176 -0.08227 0.00175
Br2 -0.00001 -0.00027 -0.00040
Br3 -0.00138 -0.00003 -0.00204
Br4 0.00356 0.00113 0.00325
Br5 -0.00148 0.00131 0.00069
Br6 0.00110 0.00065 0.00207
Br7 -0.00226 -0.00416 0.00038
Br8 0.00184 0.00173 -0.00207
Br9 -0.00120 0.00096 0.00232
Br10 0.00079 -0.00042 -0.00050
Br11 -0.00170 -0.00226 0.00052
Br12 -0.00039 0.00025 -0.00038
Br13 -0.00166 0.00132 0.00013
Br14 -0.00146 -0.00049 -0.00001
Br15 0.00057 -0.00010 0.00144
Br16 -0.00043 0.00047 -0.00112
Br17 -0.00138 0.00219 0.00038
Br18 0.00199 -0.00052 -0.00333
Br19 0.00044 0.00054 -0.00017
Br20 0.00223 0.00336 0.00007
Br21 -0.00002 -0.00028 -0.00054
Br22 0.00182 -0.00035 -0.00082
Br23 -0.00216 -0.00296 0.00010
Br24 -0.00137 -0.00032 -0.00062
Br25 -0.00082 0.00066 -0.00055
Br26 0.00166 0.00023 0.00008
Br27 -0.00140 -0.00029 -0.00185
Br28 0.00113 -0.00002 0.00155
Br29 -0.00225 0.00312 -0.00020
Br30 0.00111 -0.00005 -0.00179
Br31 -0.00215 0.00958 -0.00049
Br32 0.00252 0.00324 -0.00012
Br33 -0.00147 0.00063 0.00190
Br34 -0.00029 -0.00010 -0.00019
Br35 -0.00221 -0.00246 -0.00053
Br36 0.00119 0.00003 0.00196
Sn1 0.00033 -0.00134 0.00113
Sn2 -0.04287 0.06743 -0.00018
Pb1 0.00093 0.00073 -0.00046

Br1 moved by -0.00629 -0.01362 0.00000
Ti1 -0.00098 0.00064 -0.00064
Ti2 0.00104 -0.00297 -0.00044
Ti3 0.00021 0.00247 0.00116
Ti4 -0.00208 0.00083 0.00075
Ti5 0.00130 0.00415 0.00038
Ti6 -0.00042 -0.00100 -0.00062
Br1 -0.03863 0.08028 -0.00310
Br2 0.00003 -0.00041 -0.00056
Br3 -0.00123 -0.00003 -0.00193
Br4 0.00111 -0.00077 0.00120
Br5 -0.00119 0.00092 0.00072
Br6 0.00292 -0.00035 0.00234
Br7 -0.00252 -0.00421 -0.00014
Br8 -0.00185 -0.00211 0.00018
Br9 -0.00072 -0.00082 0.00157
Br10 0.00042 0.00014 -0.00055
Br11 -0.00146 -0.00207 0.00043
Br12 -0.00046 0.00003 -0.00086
Br13 -0.00116 0.00064 0.00019
Br14 0.00117 0.00144 -0.00018
Br15 0.00059 -0.00007 0.00137
Br16 0.00163 -0.00069 -0.00162
Br17 -0.00153 0.00264 0.00030
Br18 0.00179 -0.00054 -0.00283
Br19 0.00026 -0.00007 -0.00028
Br20 0.00221 0.00333 0.00003
Br21 -0.00029 -0.00061 0.00007
Br22 0.00073 -0.00523 0.00122
Br23 -0.00149 -0.00258 0.00009
Br24 0.00118 0.00171 -0.00037
Br25 -0.00069 0.00030 -0.00073
Br26 0.00068 -0.00126 -0.00299
Br27 -0.00119 -0.00030 -0.00152
Br28 0.00127 -0.00009 0.00179
Br29 -0.00095 0.00149 -0.00020
Br30 0.00128 -0.00004 -0.00197
Br31 0.00078 -0.00791 -0.00034
Br32 0.00189 0.00206 -0.00012
Br33 -0.00217 0.00061 0.00243
Br34 -0.00055 0.00007 -0.00005
Br35 -0.00258 -0.00311 -0.00049
Br36 0.00081 0.00002 0.00127
Sn1 0.00044 0.00015 0.00220
Sn2 0.03961 -0.06762 0.00303
Pb1 0.00076 0.00094 -0.00018

Br1 moved by 0.00629 0.00013 0.01362
Ti1 0.00061 -0.00030 -0.00250
Ti2 0.00123 -0.00279 -0.00100
Ti3 0.00018 0.00225 0.00133
Ti4 -0.00086 -0.00012 -0.00053
Ti5 0.00199 0.00322 -0.00021
Ti6 -0.00049 -0.00033 -0.00188
Br1 -0.03101 0.03444 -0.01606
Br2 -0.00001 -0.00032 -0.00040
Br3 -0.00116 0.00002 -0.00183
Br4 0.00404 0.00091 0.00394
Br5 -0.00126 0.00098 0.00069
Br6 0.00283 0.00003 0.00302
Br7 -0.00184 -0.00334 0.00224
Br8 -0.00017 -0.00055 -0.00070
Br9 -0.00118 -0.00015 0.00232
Br10 0.00045 0.00013 -0.00060
Br11 -0.00148 -0.00202 0.00052
Br12 -0.00043 0.00019 -0.00063
Br13 -0.00160 0.00117 0.00008
Br14 -0.00243 0.00148 -0.00064
Br15 0.00071 -0.00025 0.00128
Br16 0.00083 -0.00073 -0.00033
Br17 -0.00131 0.00215 0.00032
Br18 0.00178 -0.00055 -0.00297
Br19 0.00032 0.00027 -0.00024
Br20 0.00211 0.00314 0.00004
Br21 0.00031 -0.00069 -0.00024
Br22 0.00099 -0.00325 0.00041
Br23 -0.00179 -0.00260 0.00017
Br24 0.00539 -0.00375 0.00203
Br25 -0.00082 0.00050 -0.00070
Br26 0.00176 0.00014 -0.00042
Br27 -0.00102 -0.00032 -0.00121
Br28 0.00129 -0.00007 0.00181
Br29 -0.00156 0.00226 -0.00016
Br30 0.00078 -0.00003 -0.00146
Br31 -0.00131 0.00108 -0.00200
Br32 0.00203 0.00238 -0.00011
Br33 -0.00261 0.00072 0.00435
Br34 -0.00038 -0.00003 -0.00016
Br35 -0.00248 -0.00292 -0.00050
Br36 0.00118 0.00005 0.00187
Sn1 0.00050 -0.00073 0.00162
Sn2 0.02583 -0.03261 0.00940
Pb1 0.00003 0.00097 0.00003

Br1 moved by -0.00629 -0.00013 -0.01362
Ti1 0.00105 0.00002 0.00095
Ti2 0.00006 -0.00261 0.00098
Ti3 0.00008 0.00146 0.00194
Ti4 -0.00095 -0.00095 0.00048
Ti5 0.00166 0.00426 -0.00097
Ti6 -0.00006 -0.00086 0.00042
Br1 0.03233 -0.03527 0.01432
Br2 0.00002 -0.00035 -0.00056
Br3 -0.00144 -0.00008 -0.00214
Br4 0.00066 -0.00054 0.00052
Br5 -0.00141 0.00125 0.00072
Br6 0.00119 0.00026 0.00139
Br7 -0.00295 -0.00506 -0.00210
Br8 0.00008 0.00013 -0.00111
Br9 -0.00076 0.00034 0.00160
Br10 0.00076 -0.00040 -0.00045
Br11 -0.00167 -0.00230 0.00043
Br12 -0.00042 0.00008 -0.00062
Br13 -0.00122 0.00080 0.00024
Br14 0.00215 -0.00052 0.00043
Br15 0.00044 0.00008 0.00153
Br16 0.00037 0.00048 -0.00237
Br17 -0.00159 0.00267 0.00036
Br18 0.00200 -0.00050 -0.00319
Br19 0.00038 0.00020 -0.00021
Br20 0.00233 0.00355 0.00006
Br21 -0.00063 -0.00020 -0.00023
Br22 0.00160 -0.00226 -0.00006
Br23 -0.00188 -0.00296 0.00001
Br24 -0.00570 0.00525 -0.00308
Br25 -0.00069 0.00047 -0.00059
Br26 0.00058 -0.00116 -0.00247
Br27 -0.00157 -0.00027 -0.00216
Br28 0.00111 -0.00004 0.00153
Br29 -0.00164 0.00236 -0.00024
Br30 0.00161 -0.00006 -0.00229
Br31 -0.00003 0.00030 0.00117
Br32 0.00237 0.00292 -0.00012
Br33 -0.00105 0.00053 0.00008
Br34 -0.00047 0.00001 -0.00007
Br35 -0.00231 -0.00265 -0.00051
Br36 0.00083 0.00000 0.00138
Sn1 0.00026 -0.00047 0.00172
Sn2 -0.02716 0.03141 -0.00605
Pb1 0.00166 0.00070 -0.00066

Br2 moved by 0.01500 0.00000 0.00000
Ti1 0.00099 -0.00041 -0.00036
Ti2 0.00107 -0.00318 -0.00029
Ti3 -0.00022 0.00180 0.00125
Ti4 -0.00228 -0.00064 -0.00104
Ti5 0.00263 0.00419 -0.00002
Ti6 -0.00138 -0.00179 -0.00080
Br1 0.00076 -0.00046 -0.00074
Br2 -0.07749 -0.00037 0.08154
Br3 0.00036 -0.00057 -0.00005
Br4 0.00299 0.00004 0.00267
Br5 -0.00003 0.00135 -0.00025
Br6 0.00189 0.00017 0.00204
Br7 -0.00252 -0.00434 0.00010
Br8 -0.00009 -0.00006 -0.00094
Br9 -0.00110 0.00009 0.00202
Br10 0.00025 0.00000 -0.00050
Br11 0.00019 -0.00024 0.00105
Br12 -0.00176 0.00007 0.00020
Br13 -0.00106 0.00178 0.00069
Br14 -0.00020 0.00041 -0.00022
Br15 0.00041 0.00002 0.00127
Br16 0.00063 -0.00007 -0.00151
Br17 -0.00175 0.00270 0.00038
Br18 0.00197 -0.00052 -0.00319
Br19 0.00406 0.00364 -0.00429
Br20 0.00233 0.00355 0.00002
Br21 0.00098 -0.00157 0.00107
Br22 0.00194 -0.00323 0.00006
Br23 -0.00178 -0.00271 0.00007
Br24 -0.00016 0.00069 -0.00058
Br25 0.00342 -0.00285 -0.00471
Br26 0.00121 -0.00054 -0.00150
Br27 -0.00131 -0.00028 -0.00170
Br28 0.00127 -0.00006 0.00207
Br29 -0.00172 0.00244 -0.00022
Br30 0.00148 -0.00016 -0.00221
Br31 -0.00081 0.00061 -0.00047
Br32 0.00254 0.00317 -0.00017
Br33 -0.00203 0.00055 0.00247
Br34 -0.00083 0.00054 -0.00129
Br35 -0.00122 -0.00302 -0.00144
Br36 0.00073 -0.00008 0.00136
Sn1 0.06380 0.00035 -0.07416
Sn2 -0.00058 -0.00032 0.00180
Pb1 0.00237 -0.00065 0.00051

Br2 moved by -0.01500 0.00000 0.00000
Ti1 0.00068 0.00013 -0.00117
Ti2 0.00021 -0.00223 0.00026
Ti3 0.00048 0.00191 0.00202
Ti4 0.00046 -0.00043 0.00103
Ti5 0.00101 0.00333 -0.00111
Ti6 0.00084 0.00061 -0.00065
Br1 0.00068 -0.00038 -0.00067
Br2 0.07617 -0.00031 -0.07921
Br3 -0.00300 0.00054 -0.00396
Br4 0.00165 0.00029 0.00175
Br5 -0.00269 0.00087 0.00169
Br6 0.00212 0.00013 0.00237
Br7 -0.00227 -0.00405 0.00014
Br8 0.00001 -0.00036 -0.00088
Br9 -0.00082 0.00010 0.00189
Br10 0.00095 -0.00027 -0.00055
Br11 -0.00339 -0.00413 -0.00013
Br12 0.00090 0.00020 -0.00142
Br13 -0.00173 0.00020 -0.00035
Br14 -0.00010 0.00057 0.00003
Br15 0.00074 -0.00019 0.00154
Br16 0.00055 -0.00015 -0.00122
Br17 -0.00115 0.00212 0.00030
Br18 0.00179 -0.00053 -0.00296
Br19 -0.00327 -0.00306 0.00376
Br20 0.00212 0.00314 0.00008
Br21 -0.00126 0.00064 -0.00151
Br22 0.00065 -0.00228 0.00029
Br23 -0.00189 -0.00286 0.00012
Br24 -0.00003 0.00072 -0.00041
Br25 -0.00484 0.00372 0.00334
Br26 0.00117 -0.00046 -0.00137
Br27 -0.00129 -0.00031 -0.00167
Br28 0.00113 -0.00005 0.00126
Br29 -0.00148 0.00218 -0.00018
Br30 0.00090 0.00007 -0.00154
Br31 -0.00055 0.00080 -0.00036
Br32 0.00187 0.00213 -0.00006
Br33 -0.00161 0.00070 0.00187
Br34 0.00000 -0.00057 0.00104
Br35 -0.00362 -0.00252 0.00046
Br36 0.00127 0.00012 0.00188
Sn1 -0.06175 -0.00150 0.07425
Sn2 -0.00094 -0.00089 0.00111
Pb1 -0.00070 0.00231 -0.00110

Br2 moved by 0.00629 0.01362 0.00000
Ti1 0.00088 -0.00043 -0.00034
Ti2 0.00124 -0.00371 -0.00007
Ti3 -0.00008 0.00009 0.00149
Ti4 -0.00159 -0.00017 -0.00005
Ti5 0.00200 0.00411 -0.00108
Ti6 -0.00047 -0.00173 -0.00045
Br1 0.00070 -0.00034 -0.00068
Br2 -0.03219 -0.01460 0.03430
Br3 -0.00137 0.00015 -0.00198
Br4 0.00241 0.00022 0.00235
Br5 -0.00107 0.00216 0.00006
Br6 0.00191 0.00016 0.00206
Br7 -0.00222 -0.00395 0.00014
Br8 0.00000 -0.00015 -0.00092
Br9 -0.00085 0.00007 0.00183
Br10 -0.00018 0.00196 -0.00046
Br11 0.00015 -0.00041 0.00123
Br12 -0.00105 -0.00152 -0.00032
Br13 -0.00092 0.00192 0.00071
Br14 -0.00022 0.00043 -0.00007
Br15 0.00049 -0.00003 0.00121
Br16 0.00067 -0.00013 -0.00151
Br17 -0.00188 0.00283 0.00035
Br18 0.00193 -0.00049 -0.00313
Br19 0.00591 0.00278 -0.00477
Br20 0.00250 0.00382 0.00002
Br21 -0.00071 -0.00017 -0.00064
Br22 0.00176 -0.00302 0.00002
Br23 -0.00175 -0.00264 0.00007
Br24 -0.00012 0.00069 -0.00045
Br25 -0.00291 -0.00007 0.00026
Br26 0.00099 -0.00058 -0.00125
Br27 -0.00141 -0.00031 -0.00190
Br28 0.00124 0.00003 0.00185
Br29 -0.00171 0.00241 -0.00023
Br30 0.00134 -0.00007 -0.00214
Br31 -0.00069 0.00069 -0.00036
Br32 0.00224 0.00266 -0.00018
Br33 -0.00198 0.00056 0.00244
Br34 -0.00053 0.00029 -0.00048
Br35 -0.00159 -0.00194 -0.00066
Br36 0.00154 0.00234 0.00246
Sn1 0.02720 0.00645 -0.03031
Sn2 -0.00063 -0.00062 0.00130
Pb1 0.00101 0.00028 0.00029

Br2 moved by -0.00629 -0.01362 0.00000
Ti1 0.00079 0.00015 -0.00119
Ti2 0.00002 -0.00168 0.00005
Ti3 0.00035 0.00365 0.00177
Ti4 -0.00024 -0.00090 0.00003
Ti5 0.00166 0.00342 -0.00004
Ti6 -0.00006 0.00055 -0.00100
Br1 0.00074 -0.00049 -0.00072
Br2 0.03233 0.01426 -0.03526
Br3 -0.00123 -0.00022 -0.00198
Br4 0.00222 0.00011 0.00206
Br5 -0.00162 0.00005 0.00136
Br6 0.00210 0.00013 0.00235
Br7 -0.00257 -0.00444 0.00010
Br8 -0.00009 -0.00027 -0.00091
Br9 -0.00108 0.00012 0.00208
Br10 0.00141 -0.00234 -0.00059
Br11 -0.00337 -0.00397 -0.00032
Br12 0.00020 0.00179 -0.00088
Br13 -0.00187 0.00007 -0.00037
Br14 -0.00008 0.00055 -0.00012
Br15 0.00066 -0.00014 0.00160
Br16 0.00051 -0.00009 -0.00121
Br17 -0.00102 0.00199 0.00033
Br18 0.00184 -0.00057 -0.00302
Br19 -0.00510 -0.00224 0.00424
Br20 0.00195 0.00286 0.00008
Br21 0.00039 -0.00072 0.00017
Br22 0.00084 -0.00250 0.00033
Br23 -0.00192 -0.00292 0.00012
Br24 -0.00007 0.00073 -0.00054
Br25 0.00139 0.00106 -0.00153
Br26 0.00138 -0.00042 -0.00162
Br27 -0.00118 -0.00028 -0.00146
Br28 0.00116 -0.00014 0.00149
Br29 -0.00149 0.00221 -0.00017
Br30 0.00104 -0.00002 -0.00161
Br31 -0.00066 0.00073 -0.00047
Br32 0.00218 0.00264 -0.00005
Br33 -0.00166 0.00069 0.00189
Br34 -0.00031 -0.00031 0.00025
Br35 -0.00320 -0.00362 -0.00035
Br36 0.00047 -0.00218 0.00080
Sn1 -0.02662 -0.00809 0.03363
Sn2 -0.00089 -0.00059 0.00160
Pb1 0.00066 0.00139 -0.00093

Br2 moved by 0.00629 0.00013 0.01362
Ti1 0.00078 0.00034 -0.00139
Ti2 0.00026 -0.00228 0.00025
Ti3 0.00189 0.00169 0.00087
Ti4 -0.00097 -0.00047 0.00006
Ti5 0.00230 0.00286 -0.00098
Ti6 -0.00013 -0.00073 -0.00027
Br1 0.00071 -0.00034 -0.00062
Br2 0.03989 0.00059 -0.07919
Br3 -0.00006 -0.00092 -0.00091
Br4 0.00219 0.00021 0.00211
Br5 -0.00242 0.00134 0.00131
Br6 0.00219 0.00013 0.00252
Br7 -0.00220 -0.00386 0.00012
Br8 -0.00006 -0.00012 -0.00075
Br9 -0.00091 0.00004 0.00186
Br10 0.00094 -0.00041 -0.00050
Br11 -0.00028 -0.00106 0.00145
Br12 -0.00196 0.00013 0.00845
Br13 -0.00101 0.00235 0.00079
Br14 -0.00021 0.00060 0.00009
Br15 0.00064 -0.00015 0.00185
Br16 0.00044 -0.00013 -0.00115
Br17 -0.00155 0.00252 0.00033
Br18 0.00125 -0.00050 -0.00228
Br19 -0.00086 0.00015 -0.00126
Br20 0.00212 0.00319 0.00005
Br21 0.00181 -0.00206 0.00205
Br22 0.00132 -0.00287 0.00024
Br23 -0.00192 -0.00290 0.00012
Br24 -0.00001 0.00079 -0.00018
Br25 -0.00193 0.00045 -0.00158
Br26 0.00094 -0.00053 -0.00111
Br27 -0.00129 -0.00028 -0.00168
Br28 0.00085 -0.00006 0.00147
Br29 -0.00151 0.00207 -0.00018
Br30 0.00129 -0.00001 -0.00213
Br31 -0.00063 0.00097 -0.00031
Br32 0.00222 0.00266 -0.00016
Br33 -0.00165 0.00064 0.00190
Br34 -0.00088 0.00037 0.00133
Br35 -0.00330 -0.00288 0.00006
Br36 0.00115 0.00030 0.00168
Sn1 -0.04008 -0.00125 0.06740
Sn2 -0.00084 -0.00120 0.00071
Pb1 0.00149 0.00061 -0.00240

Br2 moved by -0.00629 -0.00013 -0.01362
Ti1 0.00089 -0.00062 -0.00015
Ti2 0.00101 -0.00312 -0.00026
Ti3 -0.00160 0.00201 0.00242
Ti4 -0.00086 -0.00060 -0.00010
Ti5 0.00137 0.00462 -0.00015
Ti6 -0.00043 -0.00048 -0.00116
Br1 0.00074 -0.00050 -0.00078
Br2 -0.04154 -0.00126 0.07932
Br3 -0.00259 0.00090 -0.00308
Br4 0.00244 0.00012 0.00231
Br5 -0.00027 0.00090 0.00009
Br6 0.00182 0.00017 0.00189
Br7 -0.00258 -0.00452 0.00012
Br8 -0.00002 -0.00029 -0.00107
Br9 -0.00103 0.00015 0.00206
Br10 0.00027 0.00013 -0.00054
Br11 -0.00291 -0.00330 -0.00053
Br12 0.00114 0.00015 -0.00995
Br13 -0.00178 -0.00034 -0.00045
Br14 -0.00009 0.00038 -0.00027
Br15 0.00052 -0.00002 0.00096
Br16 0.00074 -0.00010 -0.00156
Br17 -0.00135 0.00231 0.00034
Br18 0.00252 -0.00055 -0.00387
Br19 0.00155 0.00032 0.00083
Br20 0.00233 0.00350 0.00004
Br21 -0.00205 0.00111 -0.00247
Br22 0.00128 -0.00265 0.00012
Br23 -0.00175 -0.00266 0.00007
Br24 -0.00018 0.00063 -0.00080
Br25 0.00042 0.00053 0.00033
Br26 0.00143 -0.00047 -0.00176
Br27 -0.00130 -0.00031 -0.00170
Br28 0.00155 -0.00005 0.00186
Br29 -0.00170 0.00255 -0.00022
Br30 0.00110 -0.00009 -0.00163
Br31 -0.00072 0.00044 -0.00052
Br32 0.00219 0.00265 -0.00007
Br33 -0.00199 0.00060 0.00244
Br34 0.00001 -0.00038 -0.00151
Br35 -0.00150 -0.00269 -0.00108
Br36 0.00085 -0.00026 0.00155
Sn1 0.04254 0.00007 -0.06500
Sn2 -0.00068 -0.00001 0.00219
Pb1 0.00021 0.00104 0.00176

Br3 moved by 0.01500 0.00000 0.00000
Ti1 -0.00010 0.00028 0.00020
Ti2 0.00137 -0.00350 -0.00088
Ti3 0.00120 0.00317 0.00028
Ti4 0.06992 0.00047 0.07995
Ti5 0.00164 0.00401 -0.00197
Ti6 0.00028 -0.00005 -0.00023
Br1 0.00086 -0.00056 -0.00061
Br2 0.00171 -0.00121 0.00016
Br3 -0.07843 0.00027 -0.08628
Br4 0.00206 0.00024 0.00182
Br5 -0.00118 0.00087 0.00076
Br6 0.00175 0.00011 0.00205
Br7 -0.00238 -0.00418 0.00015
Br8 0.00000 -0.00012 -0.00085
Br9 -0.00932 0.00005 0.00468
Br10 0.00037 0.00017 -0.00052
Br11 -0.00200 -0.00255 0.00046
Br12 0.00212 -0.00146 -0.00185
Br13 -0.00126 0.00078 0.00021
Br14 -0.00014 0.00036 -0.00008
Br15 0.00059 0.00019 0.00172
Br16 0.00175 0.00007 -0.00291
Br17 -0.00133 0.00215 0.00036
Br18 0.00146 -0.00057 -0.00241
Br19 0.00060 0.00063 -0.00015
Br20 0.00274 0.00277 -0.00053
Br21 -0.00024 -0.00040 0.00003
Br22 0.00603 -0.00744 0.00220
Br23 -0.00155 -0.00252 0.00012
Br24 0.00000 0.00070 -0.00034
Br25 -0.00040 0.00034 -0.00074
Br26 0.00074 -0.00049 -0.00086
Br27 -0.00113 -0.00024 -0.00141
Br28 0.00185 0.00058 0.00117
Br29 -0.00125 0.00177 -0.00015
Br30 0.00123 -0.00006 -0.00193
Br31 -0.00065 0.00064 -0.00054
Br32 0.00685 0.00739 0.00187
Br33 -0.00227 0.00108 0.00265
Br34 -0.00055 0.00023 0.00014
Br35 -0.00287 -0.00354 -0.00014
Br36 0.00179 0.00017 0.00263
Sn1 -0.00189 -0.00051 0.00168
Sn2 -0.00101 -0.00026 0.00129
Pb1 0.00102 0.00019 -0.00118

Br3 moved by -0.01500 0.00000 0.00000
Ti1 0.00176 -0.00056 -0.00171
Ti2 -0.00007 -0.00186 0.00087
Ti3 -0.00090 0.00055 0.00304
Ti4 -0.07297 -0.00157 -0.08324
Ti5 0.00199 0.00348 0.00082
Ti6 -0.00083 -0.00115 -0.00122
Br1 0.00059 -0.00027 -0.00079
Br2 -0.00165 0.00051 -0.00109
Br3 0.07693 -0.00025 0.08571
Br4 0.00258 0.00009 0.00261
Br5 -0.00150 0.00137 0.00064
Br6 0.00225 0.00019 0.00235
Br7 -0.00240 -0.00420 0.00009
Br8 -0.00008 -0.00030 -0.00098
Br9 0.00749 0.00015 -0.00076
Br10 0.00085 -0.00047 -0.00053
Br11 -0.00115 -0.00176 0.00049
Br12 -0.00289 0.00168 0.00056
Br13 -0.00155 0.00118 0.00011
Br14 -0.00016 0.00062 -0.00011
Br15 0.00056 -0.00036 0.00109
Br16 -0.00052 -0.00028 0.00014
Br17 -0.00157 0.00267 0.00032
Br18 0.00232 -0.00048 -0.00376
Br19 0.00011 -0.00015 -0.00030
Br20 0.00167 0.00391 0.00064
Br21 -0.00008 -0.00049 -0.00050
Br22 -0.00349 0.00195 -0.00192
Br23 -0.00211 -0.00304 0.00007
Br24 -0.00019 0.00072 -0.00065
Br25 -0.00110 0.00063 -0.00054
Br26 0.00163 -0.00051 -0.00200
Br27 -0.00147 -0.00035 -0.00197
Br28 0.00051 -0.00071 0.00216
Br29 -0.00195 0.00285 -0.00024
Br30 0.00116 -0.00004 -0.00182
Br31 -0.00070 0.00078 -0.00029
Br32 -0.00249 -0.00212 -0.00218
Br33 -0.00137 0.00015 0.00169
Br34 -0.00029 -0.00025 -0.00038
Br35 -0.00193 -0.00204 -0.00088
Br36 0.00024 -0.00011 0.00064
Sn1 0.00262 -0.00069 0.00165
Sn2 -0.00051 -0.00094 0.00162
Pb1 0.00067 0.00148 0.00055

Br3 moved by 0.00629 0.01362 0.00000
Ti1 0.00036 0.00010 -0.00014
Ti2 0.00099 -0.00259 -0.00063
Ti3 0.00090 0.00254 0.00099
Ti4 0.03016 0.01296 0.03511
Ti5 0.00189 0.00388 -0.00094
Ti6 -0.00023 -0.00059 -0.00055
Br1 0.00074 -0.00046 -0.00060
Br2 0.00021 -0.00028 -0.00090
Br3 -0.03376 -0.01518 -0.03917
Br4 0.00227 0.00021 0.00218
Br5 -0.00130 0.00101 0.00078
Br6 0.00185 0.00017 0.00204
Br7 -0.00243 -0.00423 0.00013
Br8 0.00000 -0.00014 -0.00086
Br9 -0.00470 -0.00007 0.00317
Br10 0.00043 0.00007 -0.00051
Br11 -0.00146 -0.00137 0.00053
Br12 -0.00062 0.00007 -0.00066
Br13 -0.00137 0.00093 0.00018
Br14 -0.00013 0.00042 -0.00008
Br15 0.00063 -0.00002 0.00154
Br16 0.00160 0.00024 -0.00255
Br17 -0.00144 0.00237 0.00035
Br18 0.00169 -0.00055 -0.00281
Br19 0.00048 0.00043 -0.00024
Br20 0.00191 0.00363 0.00018
Br21 -0.00021 -0.00044 -0.00009
Br22 0.00156 -0.00660 -0.00318
Br23 -0.00169 -0.00263 0.00010
Br24 -0.00006 0.00073 -0.00043
Br25 -0.00063 0.00039 -0.00072
Br26 0.00105 -0.00050 -0.00123
Br27 -0.00114 -0.00032 -0.00150
Br28 0.00204 0.00076 0.00080
Br29 -0.00141 0.00197 -0.00020
Br30 0.00125 -0.00008 -0.00200
Br31 -0.00066 0.00075 -0.00047
Br32 0.00607 0.00303 0.00483
Br33 -0.00244 0.00279 0.00293
Br34 -0.00051 0.00010 0.00004
Br35 -0.00263 -0.00312 -0.00028
Br36 0.00145 0.00028 0.00203
Sn1 -0.00075 -0.00049 0.00227
Sn2 -0.00084 -0.00065 0.00139
Pb1 0.00087 0.00051 -0.00081

Br3 moved by -0.00629 -0.01362 0.00000
Ti1 0.00130 -0.00037 -0.00138
Ti2 0.00030 -0.00280 0.00060
Ti3 -0.00062 0.00119 0.00230
Ti4 -0.03164 -0.01360 -0.03496
Ti5 0.00176 0.00362 -0.00022
Ti6 -0.00032 -0.00062 -0.00089
Br1 0.00071 -0.00037 -0.00081
Br2 -0.00019 -0.00039 -0.00007
Br3 0.03097 0.01467 0.03508
Br4 0.00236 0.00012 0.00224
Br5 -0.00137 0.00122 0.00062
Br6 0.00215 0.00012 0.00236
Br7 -0.00236 -0.00415 0.00011
Br8 -0.00008 -0.00028 -0.00096
Br9 0.00275 0.00025 0.00079
Br10 0.00078 -0.00035 -0.00053
Br11 -0.00168 -0.00300 0.00041
Br12 -0.00023 0.00021 -0.00058
Br13 -0.00144 0.00103 0.00014
Br14 -0.00017 0.00056 -0.00011
Br15 0.00052 -0.00015 0.00127
Br16 -0.00037 -0.00045 -0.00021
Br17 -0.00147 0.00246 0.00033
Br18 0.00208 -0.00050 -0.00334
Br19 0.00023 0.00005 -0.00021
Br20 0.00253 0.00305 -0.00009
Br21 -0.00011 -0.00045 -0.00037
Br22 0.00104 0.00105 0.00354
Br23 -0.00197 -0.00292 0.00009
Br24 -0.00013 0.00069 -0.00056
Br25 -0.00088 0.00058 -0.00056
Br26 0.00132 -0.00049 -0.00163
Br27 -0.00145 -0.00027 -0.00187
Br28 0.00031 -0.00089 0.00255
Br29 -0.00179 0.00265 -0.00020
Br30 0.00114 -0.00002 -0.00176
Br31 -0.00069 0.00067 -0.00035
Br32 -0.00178 0.00226 -0.00521
Br33 -0.00122 -0.00144 0.00143
Br34 -0.00034 -0.00012 -0.00027
Br35 -0.00217 -0.00246 -0.00074
Br36 0.00058 -0.00022 0.00124
Sn1 0.00149 -0.00070 0.00108
Sn2 -0.00068 -0.00055 0.00151
Pb1 0.00081 0.00114 0.00018

Br3 moved by 0.00629 0.00013 0.01362
Ti1 -0.00052 0.00051 0.00050
Ti2 0.00093 -0.00424 -0.00107
Ti3 0.00065 0.00298 -0.00062
Ti4 0.09981 0.00093 0.14753
Ti5 0.00141 0.00426 -0.00323
Ti6 0.00065 0.00029 0.00017
Br1 0.00099 -0.00063 -0.00060
Br2 0.00252 -0.00154 0.00006
Br3 -0.10840 -0.00105 -0.16096
Br4 0.00186 0.00035 0.00151
Br5 -0.00106 0.00073 0.00075
Br6 0.00174 0.00004 0.00210
Br7 -0.00237 -0.00417 0.00019
Br8 0.00001 -0.00006 -0.00079
Br9 -0.00703 0.00020 0.01141
Br10 0.00020 0.00046 -0.00053
Br11 -0.00235 -0.00272 0.00049
Br12 0.00063 -0.00059 -0.00095
Br13 -0.00108 0.00058 0.00027
Br14 -0.00013 0.00021 -0.00007
Br15 0.00062 0.00031 0.00194
Br16 0.00118 -0.00045 -0.00252
Br17 -0.00123 0.00199 0.00039
Br18 0.00118 -0.00057 -0.00192
Br19 0.00097 0.00073 -0.00015
Br20 0.00192 0.00452 0.00033
Br21 -0.00027 -0.00033 0.00027
Br22 0.00769 -0.01219 -0.00069
Br23 -0.00147 -0.00246 0.00015
Br24 0.00008 0.00069 -0.00021
Br25 -0.00015 0.00021 -0.00087
Br26 0.00040 -0.00051 -0.00036
Br27 -0.00093 -0.00026 -0.00115
Br28 0.00103 -0.00043 0.00328
Br29 -0.00109 0.00159 -0.00016
Br30 0.00127 -0.00004 -0.00200
Br31 -0.00064 0.00060 -0.00057
Br32 0.00842 0.01205 -0.00097
Br33 -0.00242 0.00138 0.00267
Br34 -0.00060 0.00047 0.00031
Br35 -0.00300 -0.00360 0.00101
Br36 0.00220 0.00010 0.00336
Sn1 -0.00350 -0.00002 0.00253
Sn2 -0.00125 0.00000 0.00113
Pb1 0.00111 -0.00030 -0.00192

Br3 moved by -0.00629 -0.00013 -0.01362
Ti1 0.00220 -0.00080 -0.00208
Ti2 0.00034 -0.00116 0.00108
Ti3 -0.00036 0.00075 0.00392
Ti4 -0.10889 -0.00208 -0.15724
Ti5 0.00223 0.00323 0.00208
Ti6 -0.00121 -0.00149 -0.00161
Br1 0.00046 -0.00021 -0.00081
Br2 -0.00243 0.00082 -0.00100
Br3 0.11302 0.00110 0.16651
Br4 0.00278 -0.00002 0.00291
Br5 -0.00161 0.00150 0.00065
Br6 0.00227 0.00025 0.00231
Br7 -0.00241 -0.00421 0.00006
Br8 -0.00009 -0.00036 -0.00104
Br9 0.00521 -0.00001 -0.00765
Br10 0.00102 -0.00076 -0.00051
Br11 -0.00079 -0.00158 0.00047
Br12 -0.00152 0.00089 -0.00031
Br13 -0.00173 0.00138 0.00005
Br14 -0.00017 0.00077 -0.00012
Br15 0.00053 -0.00049 0.00088
Br16 -0.00002 0.00022 -0.00016
Br17 -0.00167 0.00284 0.00029
Br18 0.00259 -0.00048 -0.00423
Br19 -0.00027 -0.00025 -0.00030
Br20 0.00252 0.00216 -0.00024
Br21 -0.00004 -0.00057 -0.00074
Br22 -0.00516 0.00683 0.00112
Br23 -0.00220 -0.00311 0.00004
Br24 -0.00027 0.00073 -0.00077
Br25 -0.00137 0.00076 -0.00042
Br26 0.00197 -0.00048 -0.00250
Br27 -0.00167 -0.00033 -0.00223
Br28 0.00135 0.00033 0.00003
Br29 -0.00212 0.00304 -0.00024
Br30 0.00112 -0.00005 -0.00176
Br31 -0.00071 0.00082 -0.00025
Br32 -0.00406 -0.00690 0.00081
Br33 -0.00121 -0.00015 0.00164
Br34 -0.00025 -0.00050 -0.00054
Br35 -0.00181 -0.00198 -0.00194
Br36 -0.00016 -0.00003 -0.00009
Sn1 0.00427 -0.00118 0.00086
Sn2 -0.00027 -0.00121 0.00177
Pb1 0.00057 0.00197 0.00129

Br4 moved by 0.01500 0.00000 0.00000
Ti1 0.00145 -0.00089 -0.00151
Ti2 -0.00036 -0.00219 0.00100
Ti3 0.00033 0.00122 0.00099
Ti4 -0.00029 0.00009 0.00040
Ti5 0.00198 0.00434 -0.00131
Ti6 0.07422 -0.00153 0.08349
Br1 0.00238 0.00014 0.00036
Br2 0.00067 -0.00053 -0.00092
Br3 -0.00156 0.00004 -0.00237
Br4 -0.07880 0.00045 -0.08809
Br5 -0.00157 0.00149 0.00075
Br6 0.00215 0.00019 0.00244
Br7 -0.00259 -0.00450 0.00020
Br8 -0.00028 -0.00063 -0.00025
Br9 -0.00097 0.00008 0.00197
Br10 0.00102 -0.00074 -0.00045
Br11 0.00339 0.00257 0.00224
Br12 -0.00018 0.00019 -0.00060
Br13 -0.00128 0.00081 0.00019
Br14 -0.00007 0.00050 -0.00050
Br15 0.00118 0.00058 0.00112
Br16 0.00022 0.00022 -0.00094
Br17 0.00333 -0.00252 0.00230
Br18 0.00168 -0.00051 -0.00272
Br19 0.00018 -0.00002 -0.00024
Br20 0.00250 0.00361 0.00008
Br21 -0.00036 -0.00063 0.00021
Br22 0.00143 -0.00303 0.00020
Br23 -0.00147 -0.00309 -0.00027
Br24 0.00022 0.00072 -0.00032
Br25 0.00050 -0.00113 -0.00028
Br26 0.00096 -0.00053 -0.00108
Br27 -0.00155 -0.00034 -0.00186
Br28 0.00131 0.00002 0.00192
Br29 -0.00181 0.00261 -0.00018
Br30 -0.00755 0.00036 0.00089
Br31 0.00094 0.00034 0.00045
Br32 0.00171 0.00219 -0.00015
Br33 -0.00047 0.00094 0.00049
Br34 -0.00046 -0.00013 -0.00001
Br35 -0.00225 -0.00262 -0.00049
Br36 0.00115 -0.00006 0.00193
Sn1 -0.00049 0.00053 0.00136
Sn2 -0.00246 -0.00065 0.00152
Pb1 0.00189 0.00208 -0.00197

Br4 moved by -0.01500 0.00000 0.00000
Ti1 0.00019 0.00057 -0.00003
Ti2 0.00165 -0.00321 -0.00104
Ti3 -0.00007 0.00248 0.00228
Ti4 -0.00153 -0.00116 -0.00042
Ti5 0.00167 0.00316 0.00017
Ti6 -0.07340 0.00031 -0.08152
Br1 -0.00099 -0.00100 -0.00180
Br2 -0.00067 -0.00013 -0.00003
Br3 -0.00104 -0.00010 -0.00160
Br4 0.08219 -0.00010 0.08901
Br5 -0.00111 0.00075 0.00065
Br6 0.00187 0.00011 0.00197
Br7 -0.00220 -0.00388 0.00004
Br8 0.00021 0.00022 -0.00157
Br9 -0.00096 0.00011 0.00194
Br10 0.00019 0.00046 -0.00060
Br11 -0.00648 -0.00687 -0.00122
Br12 -0.00067 0.00009 -0.00065
Br13 -0.00154 0.00116 0.00012
Br14 -0.00023 0.00048 0.00031
Br15 0.00001 -0.00073 0.00171
Br16 0.00097 -0.00044 -0.00179
Br17 -0.00618 0.00732 -0.00154
Br18 0.00209 -0.00054 -0.00343
Br19 0.00052 0.00051 -0.00021
Br20 0.00194 0.00308 0.00002
Br21 0.00004 -0.00026 -0.00067
Br22 0.00116 -0.00249 0.00015
Br23 -0.00217 -0.00246 0.00045
Br24 -0.00042 0.00070 -0.00067
Br25 -0.00205 0.00215 -0.00100
Br26 0.00141 -0.00047 -0.00178
Br27 -0.00104 -0.00025 -0.00150
Br28 0.00109 -0.00013 0.00142
Br29 -0.00140 0.00202 -0.00022
Br30 0.00984 -0.00045 -0.00466
Br31 -0.00234 0.00110 -0.00131
Br32 0.00269 0.00310 -0.00008
Br33 -0.00322 0.00028 0.00389
Br34 -0.00038 0.00010 -0.00023
Br35 -0.00254 -0.00294 -0.00053
Br36 0.00085 0.00011 0.00131
Sn1 0.00126 -0.00176 0.00199
Sn2 0.00097 -0.00056 0.00138
Pb1 -0.00024 -0.00042 0.00129

Br4 moved by 0.00629 0.01362 0.00000
Ti1 0.00113 -0.00006 -0.00131
Ti2 0.00016 -0.00245 0.00061
Ti3 0.00015 0.00158 0.00128
Ti4 -0.00085 -0.00046 0.00010
Ti5 0.00193 0.00394 -0.00077
Ti6 0.02995 0.01159 0.03326
Br1 0.00190 0.00052 0.00022
Br2 0.00017 -0.00031 -0.00057
Br3 -0.00134 0.00001 -0.00199
Br4 -0.03109 -0.01463 -0.03458
Br5 -0.00144 0.00125 0.00073
Br6 0.00213 0.00012 0.00234
Br7 -0.00246 -0.00432 0.00014
Br8 -0.00014 -0.00033 -0.00053
Br9 -0.00092 0.00006 0.00186
Br10 0.00081 -0.00049 -0.00051
Br11 0.00242 -0.00207 0.00532
Br12 -0.00040 0.00018 -0.00070
Br13 -0.00138 0.00095 0.00017
Br14 -0.00013 0.00059 -0.00025
Br15 0.00171 0.00081 0.00073
Br16 0.00004 0.00178 -0.00068
Br17 -0.00135 -0.00127 -0.00302
Br18 0.00179 -0.00052 -0.00291
Br19 0.00032 0.00016 -0.00025
Br20 0.00236 0.00349 0.00005
Br21 -0.00025 -0.00052 -0.00005
Br22 0.00132 -0.00280 0.00018
Br23 -0.00201 -0.00256 0.00017
Br24 0.00002 0.00077 -0.00044
Br25 -0.00111 0.00076 -0.00024
Br26 0.00111 -0.00051 -0.00132
Br27 -0.00144 -0.00028 -0.00185
Br28 0.00129 -0.00007 0.00179
Br29 -0.00176 0.00250 -0.00018
Br30 -0.00219 -0.00015 -0.00066
Br31 -0.00045 0.00114 -0.00045
Br32 0.00230 0.00373 -0.00007
Br33 -0.00066 0.00109 0.00090
Br34 -0.00046 -0.00007 -0.00003
Br35 -0.00232 -0.00269 -0.00049
Br36 0.00102 -0.00006 0.00173
Sn1 0.00010 -0.00053 0.00181
Sn2 -0.00140 -0.00121 0.00149
Pb1 0.00139 0.00137 -0.00103

Br4 moved by -0.00629 -0.01362 0.00000
Ti1 0.00053 -0.00022 -0.00020
Ti2 0.00113 -0.00295 -0.00064
Ti3 0.00011 0.00213 0.00200
Ti4 -0.00096 -0.00059 -0.00013
Ti5 0.00172 0.00355 -0.00036
Ti6 -0.03086 -0.01320 -0.03494
Br1 -0.00051 -0.00138 -0.00167
Br2 -0.00016 -0.00036 -0.00039
Br3 -0.00126 -0.00007 -0.00198
Br4 0.03598 0.01541 0.03920
Br5 -0.00123 0.00098 0.00067
Br6 0.00187 0.00018 0.00206
Br7 -0.00233 -0.00406 0.00010
Br8 0.00007 -0.00007 -0.00130
Br9 -0.00101 0.00013 0.00205
Br10 0.00040 0.00021 -0.00054
Br11 -0.00544 -0.00225 -0.00423
Br12 -0.00044 0.00010 -0.00054
Br13 -0.00144 0.00102 0.00015
Br14 -0.00017 0.00039 0.00006
Br15 -0.00050 -0.00096 0.00207
Br16 0.00116 -0.00210 -0.00206
Br17 -0.00155 0.00612 0.00369
Br18 0.00198 -0.00053 -0.00325
Br19 0.00038 0.00032 -0.00020
Br20 0.00208 0.00319 0.00004
Br21 -0.00006 -0.00037 -0.00042
Br22 0.00128 -0.00272 0.00017
Br23 -0.00165 -0.00300 0.00002
Br24 -0.00022 0.00065 -0.00056
Br25 -0.00040 0.00020 -0.00104
Br26 0.00126 -0.00049 -0.00155
Br27 -0.00115 -0.00031 -0.00151
Br28 0.00111 -0.00004 0.00155
Br29 -0.00144 0.00211 -0.00022
Br30 0.00460 0.00006 -0.00314
Br31 -0.00091 0.00027 -0.00038
Br32 0.00210 0.00163 -0.00017
Br33 -0.00303 0.00013 0.00348
Br34 -0.00039 0.00006 -0.00020
Br35 -0.00247 -0.00288 -0.00052
Br36 0.00098 0.00011 0.00150
Sn1 0.00067 -0.00067 0.00152
Sn2 -0.00009 0.00001 0.00142
Pb1 0.00027 0.00027 0.00039

Br4 moved by 0.00629 0.00013 0.01362
Ti1 0.00119 -0.00154 -0.00178
Ti2 -0.00081 -0.00196 0.00134
Ti3 0.00050 0.00078 0.00038
Ti4 0.00012 0.00045 0.00076
Ti5 0.00206 0.00474 -0.00195
Ti6 0.10982 -0.00166 0.15619
Br1 0.00304 0.00007 0.00068
Br2 0.00071 -0.00047 -0.00097
Br3 -0.00177 0.00014 -0.00268
Br4 -0.11554 0.00046 -0.16667
Br5 -0.00173 0.00179 0.00078
Br6 0.00231 0.00017 0.00266
Br7 -0.00269 -0.00475 0.00024
Br8 -0.00017 -0.00055 0.00111
Br9 -0.00094 0.00011 0.00194
Br10 0.00120 -0.00094 -0.00045
Br11 0.00486 0.00718 -0.00067
Br12 -0.00006 0.00028 -0.00072
Br13 -0.00119 0.00069 0.00022
Br14 0.00026 0.00049 -0.00062
Br15 -0.00076 -0.00102 0.00301
Br16 0.00004 0.00053 -0.00085
Br17 0.00473 -0.00721 -0.00082
Br18 0.00148 -0.00049 -0.00238
Br19 0.00008 -0.00009 -0.00030
Br20 0.00257 0.00367 0.00010
Br21 -0.00038 -0.00070 0.00046
Br22 0.00154 -0.00318 0.00022
Br23 -0.00197 -0.00187 0.00030
Br24 0.00060 0.00074 -0.00007
Br25 -0.00047 -0.00026 0.00047
Br26 0.00078 -0.00054 -0.00078
Br27 -0.00155 -0.00041 -0.00182
Br28 0.00143 0.00001 0.00211
Br29 -0.00198 0.00289 -0.00018
Br30 -0.00454 0.00017 0.00787
Br31 0.00162 0.00044 0.00074
Br32 0.00131 0.00192 -0.00015
Br33 -0.00118 0.00031 0.00100
Br34 -0.00042 -0.00016 0.00009
Br35 -0.00218 -0.00252 -0.00046
Br36 0.00131 -0.00005 0.00216
Sn1 -0.00089 0.00072 0.00178
Sn2 -0.00413 -0.00071 0.00110
Pb1 0.00175 0.00234 -0.00340

Br4 moved by -0.00629 -0.00013 -0.01362
Ti1 0.00049 0.00126 0.00022
Ti2 0.00206 -0.00343 -0.00131
Ti3 -0.00024 0.00291 0.00290
Ti4 -0.00193 -0.00151 -0.00078
Ti5 0.00160 0.00277 0.00081
Ti6 -0.10296 0.00037 -0.14808
Br1 -0.00167 -0.00095 -0.00213
Br2 -0.00069 -0.00021 0.00000
Br3 -0.00084 -0.00019 -0.00129
Br4 0.11288 -0.00002 0.16168
Br5 -0.00095 0.00045 0.00062
Br6 0.00170 0.00012 0.00175
Br7 -0.00211 -0.00365 0.00000
Br8 0.00009 0.00014 -0.00303
Br9 -0.00099 0.00008 0.00198
Br10 0.00002 0.00064 -0.00060
Br11 -0.00795 -0.01135 0.00155
Br12 -0.00077 -0.00001 -0.00052
Br13 -0.00162 0.00127 0.00010
Br14 -0.00057 0.00048 0.00044
Br15 0.00192 0.00084 -0.00017
Br16 0.00113 -0.00074 -0.00184
Br17 -0.00757 0.01187 0.00142
Br18 0.00229 -0.00056 -0.00378
Br19 0.00062 0.00056 -0.00015
Br20 0.00188 0.00303 -0.00001
Br21 0.00006 -0.00019 -0.00093
Br22 0.00106 -0.00234 0.00013
Br23 -0.00169 -0.00369 -0.00011
Br24 -0.00080 0.00068 -0.00092
Br25 -0.00103 0.00120 -0.00174
Br26 0.00159 -0.00045 -0.00209
Br27 -0.00105 -0.00018 -0.00156
Br28 0.00097 -0.00012 0.00122
Br29 -0.00123 0.00174 -0.00022
Br30 0.00681 -0.00026 -0.01146
Br31 -0.00304 0.00101 -0.00161
Br32 0.00308 0.00336 -0.00009
Br33 -0.00243 0.00094 0.00329
Br34 -0.00042 0.00014 -0.00033
Br35 -0.00261 -0.00304 -0.00055
Br36 0.00070 0.00010 0.00107
Sn1 0.00163 -0.00188 0.00154
Sn2 0.00263 -0.00050 0.00180
Pb1 -0.00009 -0.00070 0.00277

Br5 moved by 0.01500 0.00000 0.00000
Ti1 0.00097 0.00061 -0.00012
Ti2 0.00050 -0.00131 -0.00034
Ti3 0.06873 -0.07699 0.00074
Ti4 -0.00120 -0.00045 -0.00032
Ti5 0.00266 0.00539 -0.00063
Ti6 0.00038 0.00031 0.00018
Br1 0.00078 -0.00060 -0.00065
Br2 0.00136 -0.00065 -0.00231
Br3 -0.00115 -0.00006 -0.00175
Br4 0.00209 0.00016 0.00190
Br5 -0.07637 0.08306 0.00044
Br6 0.00179 0.00005 0.00187
Br7 -0.00321 -0.00512 0.00011
Br8 0.00131 -0.00068 -0.00024
Br9 -0.00095 0.00014 0.00197
Br10 0.00128 -0.00099 -0.00057
Br11 -0.00193 -0.00257 0.00003
Br12 -0.00059 0.00014 -0.00091
Br13 -0.00110 0.00039 0.00018
Br14 -0.00027 0.00043 0.00008
Br15 0.00082 0.00006 0.00147
Br16 0.00074 -0.00015 -0.00157
Br17 -0.00127 0.00210 0.00030
Br18 0.00627 -0.00235 -0.00775
Br19 0.00107 0.00078 -0.00045
Br20 0.00178 0.00277 0.00005
Br21 0.00001 -0.00056 -0.00056
Br22 0.00142 -0.00292 0.00018
Br23 -0.00205 -0.00314 0.00009
Br24 0.00076 0.00155 -0.00126
Br25 -0.00045 0.00042 -0.00060
Br26 0.00092 -0.00062 -0.00121
Br27 -0.00117 -0.00034 -0.00150
Br28 0.00598 -0.00215 0.00633
Br29 -0.00142 0.00198 -0.00029
Br30 0.00197 0.00074 -0.00113
Br31 -0.00087 0.00052 0.00014
Br32 0.00224 0.00272 -0.00006
Br33 -0.00185 0.00058 0.00221
Br34 0.00222 0.00151 0.00170
Br35 -0.01092 -0.00530 -0.00016
Br36 0.00077 -0.00008 0.00144
Sn1 -0.00054 -0.00030 0.00288
Sn2 -0.00019 0.00009 0.00051
Pb1 -0.00134 0.00083 -0.00040

Br5 moved by -0.01500 0.00000 0.00000
Ti1 0.00070 -0.00090 -0.00141
Ti2 0.00076 -0.00407 0.00032
Ti3 -0.06959 0.08386 0.00255
Ti4 -0.00062 -0.00063 0.00029
Ti5 0.00100 0.00210 -0.00052
Ti6 -0.00089 -0.00150 -0.00166
Br1 0.00066 -0.00023 -0.00076
Br2 -0.00131 -0.00002 0.00129
Br3 -0.00146 0.00001 -0.00222
Br4 0.00255 0.00017 0.00253
Br5 0.07471 -0.08413 0.00092
Br6 0.00222 0.00024 0.00253
Br7 -0.00158 -0.00326 0.00013
Br8 -0.00136 0.00023 -0.00155
Br9 -0.00097 0.00005 0.00194
Br10 -0.00005 0.00068 -0.00049
Br11 -0.00123 -0.00176 0.00094
Br12 -0.00026 0.00014 -0.00035
Br13 -0.00172 0.00158 0.00013
Br14 -0.00002 0.00055 -0.00028
Br15 0.00034 -0.00024 0.00135
Br16 0.00044 -0.00008 -0.00115
Br17 -0.00164 0.00274 0.00038
Br18 -0.00254 0.00136 0.00162
Br19 -0.00035 -0.00029 -0.00001
Br20 0.00266 0.00392 0.00004
Br21 -0.00032 -0.00034 0.00009
Br22 0.00117 -0.00259 0.00017
Br23 -0.00162 -0.00242 0.00010
Br24 -0.00099 -0.00014 0.00027
Br25 -0.00105 0.00054 -0.00068
Br26 0.00145 -0.00038 -0.00165
Br27 -0.00142 -0.00025 -0.00187
Br28 -0.00363 0.00211 -0.00301
Br29 -0.00178 0.00264 -0.00011
Br30 0.00038 -0.00085 -0.00261
Br31 -0.00049 0.00089 -0.00099
Br32 0.00217 0.00258 -0.00018
Br33 -0.00179 0.00067 0.00212
Br34 -0.00300 -0.00147 -0.00188
Br35 0.00623 -0.00027 -0.00085
Br36 0.00124 0.00013 0.00180
Sn1 0.00129 -0.00088 0.00047
Sn2 -0.00130 -0.00130 0.00244
Pb1 0.00299 0.00083 -0.00023

Br5 moved by 0.00629 0.01362 0.00000
Ti1 0.00071 -0.00101 -0.00134
Ti2 0.00086 -0.00422 0.00036
Ti3 -0.04527 0.08782 0.00186
Ti4 -0.00060 -0.00064 0.00026
Ti5 0.00145 0.00270 -0.00056
Ti6 0.00013 -0.00093 -0.00163
Br1 0.00060 -0.00022 -0.00075
Br2 0.00080 0.00049 -0.00113
Br3 -0.00147 -0.00004 -0.00217
Br4 0.00255 0.00014 0.00258
Br5 0.04387 -0.09237 0.00013
Br6 0.00217 0.00020 0.00253
Br7 -0.00190 -0.00330 0.00012
Br8 -0.00102 -0.00021 -0.00135
Br9 -0.00097 0.00008 0.00197
Br10 0.00008 0.00071 -0.00062
Br11 -0.00135 -0.00202 0.00083
Br12 -0.00031 0.00007 -0.00053
Br13 -0.00164 0.00139 0.00014
Br14 -0.00007 0.00051 -0.00035
Br15 0.00032 -0.00026 0.00131
Br16 0.00047 -0.00008 -0.00118
Br17 -0.00170 0.00277 0.00033
Br18 -0.00054 -0.00289 0.00273
Br19 0.00017 0.00010 -0.00026
Br20 0.00266 0.00398 0.00001
Br21 -0.00049 -0.00042 -0.00013
Br22 0.00118 -0.00258 0.00017
Br23 -0.00159 -0.00236 0.00010
Br24 0.00156 0.00216 -0.00246
Br25 -0.00094 0.00038 -0.00075
Br26 0.00129 -0.00050 -0.00152
Br27 -0.00148 -0.00024 -0.00191
Br28 -0.00130 -0.00262 -0.00398
Br29 -0.00181 0.00265 -0.00017
Br30 0.00220 0.00103 0.00014
Br31 -0.00057 0.00068 -0.00092
Br32 0.00217 0.00259 -0.00020
Br33 -0.00180 0.00066 0.00214
Br34 0.00067 0.00088 0.00048
Br35 -0.00333 0.00461 -0.00020
Br36 0.00110 0.00004 0.00171
Sn1 0.00105 -0.00024 0.00127
Sn2 -0.00065 -0.00109 0.00275
Pb1 0.00273 0.00162 0.00016

Br5 moved by -0.00629 -0.01362 0.00000
Ti1 0.00095 0.00074 -0.00019
Ti2 0.00041 -0.00116 -0.00038
Ti3 0.04351 -0.08269 0.00143
Ti4 -0.00123 -0.00043 -0.00029
Ti5 0.00221 0.00482 -0.00058
Ti6 -0.00069 -0.00027 0.00021
Br1 0.00085 -0.00061 -0.00066
Br2 -0.00076 -0.00114 0.00016
Br3 -0.00114 -0.00002 -0.00180
Br4 0.00208 0.00019 0.00183
Br5 -0.04444 0.09312 0.00126
Br6 0.00183 0.00009 0.00188
Br7 -0.00290 -0.00513 0.00012
Br8 0.00095 -0.00020 -0.00047
Br9 -0.00096 0.00011 0.00194
Br10 0.00114 -0.00101 -0.00042
Br11 -0.00179 -0.00229 0.00012
Br12 -0.00053 0.00021 -0.00071
Br13 -0.00117 0.00056 0.00018
Br14 -0.00023 0.00047 0.00016
Br15 0.00083 0.00009 0.00150
Br16 0.00072 -0.00014 -0.00154
Br17 -0.00120 0.00205 0.00035
Br18 0.00435 0.00180 -0.00887
Br19 0.00053 0.00037 -0.00019
Br20 0.00178 0.00270 0.00008
Br21 0.00018 -0.00047 -0.00034
Br22 0.00142 -0.00293 0.00018
Br23 -0.00208 -0.00320 0.00009
Br24 -0.00182 -0.00079 0.00154
Br25 -0.00057 0.00060 -0.00053
Br26 0.00108 -0.00050 -0.00134
Br27 -0.00111 -0.00035 -0.00146
Br28 0.00374 0.00247 0.00729
Br29 -0.00139 0.00197 -0.00023
Br30 0.00014 -0.00117 -0.00398
Br31 -0.00078 0.00075 0.00009
Br32 0.00224 0.00272 -0.00004
Br33 -0.00184 0.00058 0.00220
Br34 -0.00150 -0.00085 -0.00070
Br35 -0.00155 -0.00994 -0.00081
Br36 0.00090 0.00001 0.00153
Sn1 -0.00026 -0.00097 0.00203
Sn2 -0.00088 -0.00012 0.00012
Pb1 -0.00103 -0.00002 -0.00079

Br5 moved by 0.00629 0.00013 0.01362
Ti1 0.00093 0.00008 -0.00056
Ti2 0.00046 -0.00192 -0.00013
Ti3 0.02781 -0.03036 0.01385
Ti4 -0.00105 -0.00050 -0.00029
Ti5 0.00216 0.00441 -0.00051
Ti6 0.00005 -0.00035 0.00015
Br1 0.00078 -0.00052 -0.00071
Br2 -0.00031 -0.00071 -0.00022
Br3 -0.00118 0.00001 -0.00187
Br4 0.00227 0.00017 0.00214
Br5 -0.03267 0.03461 -0.01597
Br6 0.00193 0.00012 0.00208
Br7 -0.00273 -0.00457 0.00012
Br8 0.00081 -0.00093 -0.00033
Br9 -0.00099 0.00011 0.00202
Br10 0.00083 -0.00055 -0.00038
Br11 -0.00143 -0.00185 0.00206
Br12 -0.00045 0.00016 -0.00071
Br13 -0.00129 0.00075 0.00018
Br14 -0.00022 0.00045 -0.00001
Br15 0.00070 -0.00007 0.00138
Br16 0.00062 -0.00012 -0.00141
Br17 -0.00145 0.00234 0.00028
Br18 0.00209 0.00257 -0.00665
Br19 0.00051 0.00035 -0.00021
Br20 0.00199 0.00307 0.00004
Br21 -0.00011 -0.00053 -0.00033
Br22 0.00135 -0.00283 0.00018
Br23 -0.00191 -0.00291 0.00009
Br24 -0.00067 0.00033 -0.00008
Br25 -0.00073 0.00055 -0.00058
Br26 0.00111 -0.00056 -0.00137
Br27 -0.00123 -0.00031 -0.00157
Br28 0.00485 -0.00510 0.00163
Br29 -0.00157 0.00218 -0.00028
Br30 0.00221 0.00083 -0.00086
Br31 -0.00088 0.00040 0.00199
Br32 0.00221 0.00270 -0.00012
Br33 -0.00179 0.00061 0.00214
Br34 0.00197 0.00124 0.00128
Br35 -0.00554 -0.00390 -0.00052
Br36 0.00088 -0.00001 0.00151
Sn1 0.00011 -0.00075 0.00175
Sn2 -0.00054 -0.00003 0.00110
Pb1 0.00010 0.00136 -0.00030

Br5 moved by -0.00629 -0.00013 -0.01362
Ti1 0.00074 -0.00036 -0.00096
Ti2 0.00081 -0.00346 0.00011
Ti3 -0.02711 0.03372 -0.01017
Ti4 -0.00078 -0.00057 0.00026
Ti5 0.00150 0.00310 -0.00063
Ti6 -0.00060 -0.00087 -0.00163
Br1 0.00066 -0.00031 -0.00069
Br2 0.00033 0.00003 -0.00074
Br3 -0.00142 -0.00007 -0.00210
Br4 0.00237 0.00016 0.00229
Br5 0.02967 -0.03210 0.01699
Br6 0.00208 0.00017 0.00233
Br7 -0.00207 -0.00383 0.00012
Br8 -0.00086 0.00049 -0.00148
Br9 -0.00094 0.00008 0.00189
Br10 0.00040 0.00025 -0.00067
Br11 -0.00172 -0.00247 -0.00119
Br12 -0.00039 0.00012 -0.00054
Br13 -0.00153 0.00122 0.00014
Br14 -0.00008 0.00053 -0.00018
Br15 0.00046 -0.00011 0.00144
Br16 0.00056 -0.00010 -0.00132
Br17 -0.00146 0.00249 0.00040
Br18 0.00168 -0.00363 0.00046
Br19 0.00019 0.00013 -0.00024
Br20 0.00245 0.00362 0.00005
Br21 -0.00020 -0.00036 -0.00014
Br22 0.00125 -0.00269 0.00017
Br23 -0.00176 -0.00266 0.00010
Br24 0.00047 0.00108 -0.00091
Br25 -0.00077 0.00042 -0.00070
Br26 0.00126 -0.00044 -0.00149
Br27 -0.00137 -0.00028 -0.00180
Br28 -0.00257 0.00514 0.00169
Br29 -0.00164 0.00244 -0.00012
Br30 0.00014 -0.00096 -0.00292
Br31 -0.00048 0.00101 -0.00270
Br32 0.00220 0.00261 -0.00011
Br33 -0.00185 0.00064 0.00220
Br34 -0.00274 -0.00120 -0.00148
Br35 0.00073 -0.00170 -0.00050
Br36 0.00112 0.00006 0.00172
Sn1 0.00066 -0.00045 0.00159
Sn2 -0.00098 -0.00117 0.00179
Pb1 0.00157 0.00030 -0.00033

Br6 moved by 0.01500 0.00000 0.00000
Ti1 0.07494 -0.00072 0.08235
Ti2 0.00165 -0.00144 -0.00139
Ti3 0.00079 0.00111 0.00089
Ti4 -0.00190 -0.00003 0.00100
Ti5 0.00050 0.00375 -0.00032
Ti6 -0.00008 -0.00124 -0.00143
Br1 0.00202 -0.00201 -0.00039
Br2 -0.00011 -0.00039 -0.00022
Br3 -0.00155 -0.00008 -0.00216
Br4 0.00246 0.00024 0.00248
Br5 -0.00155 0.00141 0.00072
Br6 -0.07865 0.00015 -0.08688
Br7 -0.00098 -0.00404 0.00092
Br8 -0.00094 0.00000 -0.00102
Br9 0.00042 0.00043 0.00027
Br10 0.00075 -0.00037 -0.00045
Br11 -0.00143 -0.00199 0.00048
Br12 -0.00042 -0.00010 -0.00034
Br13 0.00005 0.00096 0.00104
Br14 0.00048 0.00030 -0.00051
Br15 0.00034 -0.00002 0.00114
Br16 -0.00812 0.00028 0.00142
Br17 -0.00169 0.00278 0.00040
Br18 0.00149 -0.00015 -0.00266
Br19 0.00023 -0.00004 0.00000
Br20 0.00177 0.00266 0.00042
Br21 -0.00023 -0.00059 -0.00030
Br22 0.00171 -0.00335 0.00023
Br23 0.00315 0.00208 0.00206
Br24 0.00016 0.00076 -0.00045
Br25 -0.00068 0.00034 -0.00056
Br26 0.00144 -0.00050 -0.00205
Br27 -0.00064 0.00032 -0.00216
Br28 0.00133 -0.00001 0.00191
Br29 0.00328 -0.00282 0.00168
Br30 0.00097 -0.00003 -0.00150
Br31 -0.00083 0.00048 -0.00042
Br32 0.00247 0.00291 -0.00009
Br33 -0.00225 0.00056 0.00280
Br34 -0.00036 -0.00054 -0.00001
Br35 -0.00199 -0.00320 -0.00096
Br36 0.00131 0.00003 0.00201
Sn1 0.00054 0.00011 0.00082
Sn2 -0.00161 0.00051 0.00111
Pb1 0.00174 0.00149 0.00014

Br6 moved by -0.01500 0.00000 0.00000
Ti1 -0.07187 0.00042 -0.08047
Ti2 -0.00042 -0.00396 0.00132
Ti3 -0.00055 0.00256 0.00238
Ti4 0.00009 -0.00105 -0.00104
Ti5 0.00317 0.00374 -0.00082
Ti6 -0.00046 0.00005 -0.00001
Br1 -0.00062 0.00122 -0.00101
Br2 0.00013 -0.00029 -0.00074
Br3 -0.00105 0.00002 -0.00181
Br4 0.00218 0.00009 0.00194
Br5 -0.00113 0.00084 0.00068
Br6 0.08139 0.00016 0.08778
Br7 -0.00385 -0.00433 -0.00072
Br8 0.00085 -0.00046 -0.00080
Br9 -0.00239 -0.00027 0.00369
Br10 0.00047 0.00008 -0.00059
Br11 -0.00172 -0.00234 0.00047
Br12 -0.00043 0.00038 -0.00091
Br13 -0.00292 0.00099 -0.00077
Br14 -0.00079 0.00068 0.00033
Br15 0.00081 -0.00016 0.00167
Br16 0.00920 -0.00051 -0.00416
Br17 -0.00122 0.00204 0.00028
Br18 0.00228 -0.00089 -0.00350
Br19 0.00047 0.00052 -0.00045
Br20 0.00268 0.00404 -0.00032
Br21 -0.00008 -0.00031 -0.00017
Br22 0.00088 -0.00216 0.00012
Br23 -0.00675 -0.00761 -0.00179
Br24 -0.00036 0.00066 -0.00055
Br25 -0.00083 0.00063 -0.00072
Br26 0.00093 -0.00049 -0.00080
Br27 -0.00192 -0.00089 -0.00120
Br28 0.00108 -0.00010 0.00144
Br29 -0.00643 0.00741 -0.00201
Br30 0.00142 -0.00006 -0.00225
Br31 -0.00052 0.00095 -0.00041
Br32 0.00193 0.00239 -0.00015
Br33 -0.00140 0.00069 0.00154
Br34 -0.00049 0.00052 -0.00023
Br35 -0.00277 -0.00235 -0.00006
Br36 0.00068 0.00002 0.00122
Sn1 0.00023 -0.00131 0.00251
Sn2 0.00011 -0.00174 0.00181
Pb1 -0.00005 0.00018 -0.00076

Br6 moved by 0.00629 0.01362 0.00000
Ti1 0.03137 0.01188 0.03338
Ti2 0.00131 -0.00205 -0.00072
Ti3 0.00046 0.00192 0.00104
Ti4 -0.00140 -0.00031 0.00060
Ti5 0.00132 0.00322 -0.00042
Ti6 -0.00025 -0.00086 -0.00110
Br1 0.00032 -0.00016 -0.00026
Br2 -0.00002 -0.00035 -0.00040
Br3 -0.00144 -0.00001 -0.00215
Br4 0.00241 0.00015 0.00233
Br5 -0.00151 0.00133 0.00072
Br6 -0.03147 -0.01544 -0.03446
Br7 -0.00217 -0.00359 0.00010
Br8 0.00058 0.00145 -0.00089
Br9 0.00023 0.00058 0.00067
Br10 0.00066 -0.00026 -0.00044
Br11 -0.00151 -0.00207 0.00049
Br12 -0.00046 -0.00001 -0.00050
Br13 -0.00044 0.00161 0.00091
Br14 0.00001 0.00051 -0.00018
Br15 0.00059 -0.00009 0.00135
Br16 -0.00275 -0.00022 -0.00016
Br17 -0.00155 0.00254 0.00037
Br18 0.00129 0.00153 -0.00235
Br19 0.00033 0.00014 -0.00016
Br20 0.00202 0.00306 0.00028
Br21 -0.00007 -0.00051 -0.00032
Br22 0.00150 -0.00310 0.00019
Br23 0.00189 -0.00252 0.00498
Br24 -0.00007 0.00075 -0.00055
Br25 -0.00075 0.00047 -0.00063
Br26 0.00130 -0.00045 -0.00169
Br27 -0.00044 0.00050 -0.00247
Br28 0.00134 -0.00008 0.00182
Br29 -0.00151 -0.00136 -0.00358
Br30 0.00109 -0.00004 -0.00171
Br31 -0.00070 0.00063 -0.00044
Br32 0.00235 0.00281 -0.00012
Br33 -0.00201 0.00059 0.00242
Br34 -0.00048 0.00020 -0.00006
Br35 -0.00262 -0.00253 -0.00042
Br36 0.00111 0.00004 0.00176
Sn1 0.00048 -0.00038 0.00143
Sn2 -0.00102 -0.00057 0.00158
Pb1 0.00064 0.00106 -0.00022

Br6 moved by -0.00629 -0.01362 0.00000
Ti1 -0.03006 -0.01260 -0.03511
Ti2 -0.00006 -0.00337 0.00068
Ti3 -0.00022 0.00178 0.00225
Ti4 -0.00042 -0.00077 -0.00063
Ti5 0.00236 0.00428 -0.00071
Ti6 -0.00029 -0.00032 -0.00034
Br1 0.00112 -0.00068 -0.00115
Br2 0.00004 -0.00032 -0.00056
Br3 -0.00116 -0.00005 -0.00182
Br4 0.00222 0.00018 0.00209
Br5 -0.00116 0.00090 0.00068
Br6 0.03571 0.01615 0.03903
Br7 -0.00263 -0.00480 0.00014
Br8 -0.00067 -0.00180 -0.00093
Br9 -0.00220 -0.00041 0.00329
Br10 0.00056 -0.00002 -0.00061
Br11 -0.00165 -0.00226 0.00046
Br12 -0.00038 0.00029 -0.00075
Br13 -0.00242 0.00034 -0.00063
Br14 -0.00031 0.00047 -0.00001
Br15 0.00057 -0.00009 0.00146
Br16 0.00396 0.00001 -0.00261
Br17 -0.00135 0.00229 0.00031
Br18 0.00251 -0.00269 -0.00382
Br19 0.00037 0.00034 -0.00029
Br20 0.00244 0.00365 -0.00018
Br21 -0.00025 -0.00039 -0.00015
Br22 0.00109 -0.00241 0.00016
Br23 -0.00543 -0.00303 -0.00465
Br24 -0.00013 0.00066 -0.00044
Br25 -0.00076 0.00050 -0.00065
Br26 0.00107 -0.00055 -0.00116
Br27 -0.00211 -0.00106 -0.00092
Br28 0.00106 -0.00004 0.00151
Br29 -0.00170 0.00601 0.00317
Br30 0.00130 -0.00005 -0.00205
Br31 -0.00065 0.00079 -0.00038
Br32 0.00206 0.00249 -0.00012
Br33 -0.00163 0.00066 0.00192
Br34 -0.00037 -0.00021 -0.00018
Br35 -0.00216 -0.00303 -0.00059
Br36 0.00089 0.00001 0.00147
Sn1 0.00028 -0.00083 0.00191
Sn2 -0.00049 -0.00065 0.00133
Pb1 0.00105 0.00063 -0.00042

Br6 moved by 0.00629 0.00013 0.01362
Ti1 0.10968 -0.00073 0.15362
Ti2 0.00110 -0.00161 -0.00227
Ti3 0.00046 0.00041 0.00066
Ti4 -0.00235 0.00020 0.00133
Ti5 -0.00100 0.00376 -0.00068
Ti6 0.00007 -0.00167 -0.00205
Br1 0.00112 -0.00117 0.00032
Br2 -0.00019 -0.00043 0.00001
Br3 -0.00155 -0.00015 -0.00210
Br4 0.00259 0.00024 0.00268
Br5 -0.00173 0.00170 0.00072
Br6 -0.11452 -0.00006 -0.16422
Br7 -0.00047 -0.00367 0.00115
Br8 -0.00158 0.00016 -0.00105
Br9 -0.00034 -0.00021 0.00080
Br10 0.00088 -0.00051 -0.00046
Br11 -0.00136 -0.00187 0.00049
Br12 -0.00037 -0.00018 -0.00014
Br13 0.00059 0.00060 0.00126
Br14 0.00049 0.00037 -0.00053
Br15 0.00018 0.00006 0.00093
Br16 -0.00514 0.00012 0.00852
Br17 -0.00183 0.00307 0.00042
Br18 0.00132 0.00015 -0.00260
Br19 0.00020 -0.00029 0.00014
Br20 0.00164 0.00263 0.00134
Br21 -0.00025 -0.00062 -0.00039
Br22 0.00188 -0.00355 0.00021
Br23 0.00454 0.00662 -0.00111
Br24 0.00027 0.00083 -0.00056
Br25 -0.00063 0.00025 -0.00049
Br26 0.00186 -0.00050 -0.00236
Br27 -0.00142 -0.00069 -0.00013
Br28 0.00150 -0.00002 0.00214
Br29 0.00475 -0.00756 -0.00138
Br30 0.00077 -0.00002 -0.00117
Br31 -0.00093 0.00042 -0.00047
Br32 0.00254 0.00297 -0.00007
Br33 -0.00250 0.00055 0.00324
Br34 -0.00030 -0.00088 0.00004
Br35 -0.00261 -0.00174 -0.00030
Br36 0.00170 0.00004 0.00246
Sn1 0.00060 0.00059 0.00011
Sn2 -0.00197 0.00064 0.00145
Pb1 0.00231 0.00179 0.00048

Br6 moved by -0.00629 -0.00013 -0.01362
Ti1 -0.10066 0.00038 -0.14573
Ti2 0.00015 -0.00381 0.00223
Ti3 -0.00019 0.00330 0.00259
Ti4 0.00050 -0.00127 -0.00131
Ti5 0.00466 0.00374 -0.00047
Ti6 -0.00061 0.00047 0.00061
Br1 0.00034 0.00030 -0.00172
Br2 0.00021 -0.00024 -0.00098
Br3 -0.00106 0.00009 -0.00188
Br4 0.00204 0.00009 0.00174
Br5 -0.00095 0.00054 0.00069
Br6 0.11128 0.00045 0.15936
Br7 -0.00438 -0.00469 -0.00095
Br8 0.00147 -0.00063 -0.00079
Br9 -0.00156 0.00041 0.00306
Br10 0.00033 0.00023 -0.00059
Br11 -0.00179 -0.00245 0.00046
Br12 -0.00047 0.00045 -0.00111
Br13 -0.00346 0.00134 -0.00099
Br14 -0.00078 0.00060 0.00034
Br15 0.00098 -0.00023 0.00189
Br16 0.00622 -0.00034 -0.01107
Br17 -0.00108 0.00176 0.00025
Br18 0.00244 -0.00118 -0.00353
Br19 0.00050 0.00077 -0.00060
Br20 0.00282 0.00408 -0.00133
Br21 -0.00006 -0.00027 -0.00008
Br22 0.00072 -0.00198 0.00014
Br23 -0.00814 -0.01202 0.00122
Br24 -0.00046 0.00058 -0.00042
Br25 -0.00088 0.00072 -0.00079
Br26 0.00050 -0.00050 -0.00049
Br27 -0.00116 0.00009 -0.00322
Br28 0.00091 -0.00009 0.00121
Br29 -0.00789 0.01202 0.00090
Br30 0.00162 -0.00008 -0.00259
Br31 -0.00043 0.00099 -0.00036
Br32 0.00187 0.00234 -0.00017
Br33 -0.00114 0.00070 0.00110
Br34 -0.00055 0.00086 -0.00028
Br35 -0.00218 -0.00381 -0.00071
Br36 0.00030 0.00001 0.00077
Sn1 0.00017 -0.00178 0.00322
Sn2 0.00043 -0.00182 0.00144
Pb1 -0.00060 -0.00011 -0.00111

Br7 moved by 0.01500 0.00000 0.00000
Ti1 -0.00005 -0.00009 -0.00170
Ti2 -0.00080 -0.00295 -0.00032
Ti3 0.00097 0.00019 0.00163
Ti4 -0.00119 -0.00064 0.00023
Ti5 0.06999 0.08254 0.00043
Ti6 0.00032 -0.00132 0.00006
Br1 0.00043 -0.00014 0.00003
Br2 -0.00012 -0.00009 -0.00022
Br3 -0.00129 -0.00007 -0.00197
Br4 0.00213 0.00019 0.00198
Br5 -0.00216 0.00204 0.00071
Br6 0.00346 -0.00028 0.00372
Br7 -0.07724 -0.08638 0.00016
Br8 0.00062 0.00098 -0.00113
Br9 -0.00083 0.00012 0.00174
Br10 0.00178 -0.00025 -0.00111
Br11 -0.00144 -0.00191 0.00042
Br12 -0.00035 0.00021 -0.00045
Br13 -0.00991 0.00320 -0.00014
Br14 -0.00030 0.00055 0.00010
Br15 0.00074 0.00019 0.00154
Br16 0.00035 -0.00013 -0.00113
Br17 -0.00177 0.00273 -0.00004
Br18 0.00163 -0.00042 -0.00288
Br19 0.00039 0.00057 0.00002
Br20 0.00437 0.00312 -0.00114
Br21 -0.00011 -0.00018 -0.00038
Br22 0.00133 -0.00282 0.00012
Br23 -0.00158 -0.00258 -0.00003
Br24 0.00078 -0.00015 -0.00128
Br25 -0.00088 0.00077 -0.00061
Br26 0.00590 0.00152 -0.00610
Br27 -0.00096 -0.00028 -0.00103
Br28 0.00098 0.00006 0.00146
Br29 -0.00119 0.00187 -0.00022
Br30 0.00193 -0.00077 -0.00113
Br31 -0.00063 0.00094 -0.00035
Br32 0.00232 0.00284 -0.00012
Br33 -0.00147 0.00058 0.00177
Br34 -0.00074 0.00035 -0.00018
Br35 -0.00210 -0.00217 -0.00052
Br36 0.00547 0.00195 0.00636
Sn1 0.00054 -0.00149 0.00095
Sn2 -0.00011 -0.00146 0.00049
Pb1 0.00075 -0.00089 0.00023

Br7 moved by -0.01500 0.00000 0.00000
Ti1 0.00170 -0.00020 0.00015
Ti2 0.00206 -0.00246 0.00030
Ti3 -0.00071 0.00352 0.00164
Ti4 -0.00063 -0.00043 -0.00026
Ti5 -0.06746 -0.07819 -0.00159
Ti6 -0.00083 0.00014 -0.00154
Br1 0.00100 -0.00069 -0.00145
Br2 0.00014 -0.00058 -0.00075
Br3 -0.00131 0.00001 -0.00201
Br4 0.00251 0.00015 0.00245
Br5 -0.00052 0.00019 0.00069
Br6 0.00059 0.00054 0.00074
Br7 0.07344 0.08127 0.00013
Br8 -0.00069 -0.00137 -0.00070
Br9 -0.00110 0.00007 0.00217
Br10 -0.00053 -0.00002 0.00004
Br11 -0.00173 -0.00243 0.00052
Br12 -0.00049 0.00007 -0.00079
Br13 0.00718 -0.00121 0.00046
Br14 0.00000 0.00042 -0.00030
Br15 0.00043 -0.00035 0.00128
Br16 0.00082 -0.00009 -0.00158
Br17 -0.00114 0.00210 0.00073
Br18 0.00215 -0.00063 -0.00328
Br19 0.00031 -0.00010 -0.00047
Br20 0.00014 0.00355 0.00118
Br21 -0.00020 -0.00071 -0.00009
Br22 0.00127 -0.00269 0.00023
Br23 -0.00207 -0.00297 0.00021
Br24 -0.00100 0.00159 0.00029
Br25 -0.00063 0.00020 -0.00067
Br26 -0.00358 -0.00259 0.00326
Br27 -0.00163 -0.00031 -0.00233
Br28 0.00142 -0.00017 0.00187
Br29 -0.00201 0.00274 -0.00018
Br30 0.00042 0.00068 -0.00261
Br31 -0.00073 0.00047 -0.00048
Br32 0.00209 0.00246 -0.00011
Br33 -0.00217 0.00066 0.00256
Br34 -0.00011 -0.00037 -0.00006
Br35 -0.00269 -0.00339 -0.00049
Br36 -0.00351 -0.00196 -0.00315
Sn1 0.00022 0.00029 0.00238
Sn2 -0.00138 0.00026 0.00246
Pb1 0.00092 0.00253 -0.00085

Br7 moved by 0.00629 0.01362 0.00000
Ti1 -0.00043 0.00019 -0.00192
Ti2 -0.00231 -0.00195 0.00010
Ti3 0.00125 -0.00059 0.00162
Ti4 -0.00147 -0.00077 0.00047
Ti5 0.09973 0.15159 0.00052
Ti6 -0.00021 -0.00142 0.00087
Br1 0.00036 -0.00018 0.00057
Br2 -0.00018 0.00007 0.00002
Br3 -0.00129 -0.00009 -0.00196
Br4 0.00196 0.00017 0.00170
Br5 -0.00253 0.00283 0.00071
Br6 0.00273 0.00052 0.00326
Br7 -0.10663 -0.16219 -0.00024
Br8 0.00079 0.00167 -0.00156
Br9 -0.00068 0.00010 0.00159
Br10 0.00251 -0.00073 -0.00130
Br11 -0.00124 -0.00165 0.00044
Br12 -0.00030 0.00027 -0.00033
Br13 -0.00755 0.01047 -0.00004
Br14 -0.00035 0.00055 0.00031
Br15 0.00081 0.00043 0.00164
Br16 0.00033 -0.00015 -0.00110
Br17 -0.00186 0.00268 -0.00025
Br18 0.00155 -0.00042 -0.00280
Br19 0.00046 0.00084 0.00013
Br20 0.00288 0.00380 -0.00042
Br21 -0.00003 0.00009 -0.00053
Br22 0.00134 -0.00287 0.00005
Br23 -0.00154 -0.00265 -0.00009
Br24 -0.00112 0.00144 0.00084
Br25 -0.00096 0.00104 -0.00057
Br26 0.00780 -0.00116 -0.01100
Br27 -0.00056 -0.00026 -0.00079
Br28 0.00093 0.00007 0.00140
Br29 -0.00103 0.00169 -0.00025
Br30 0.00083 0.00036 -0.00319
Br31 -0.00051 0.00112 -0.00031
Br32 0.00243 0.00302 -0.00013
Br33 -0.00118 0.00050 0.00151
Br34 -0.00088 0.00078 -0.00029
Br35 -0.00194 -0.00186 -0.00053
Br36 0.00723 -0.00067 0.01135
Sn1 0.00061 -0.00231 0.00041
Sn2 -0.00034 -0.00187 -0.00061
Pb1 0.00056 -0.00252 0.00071

Br7 moved by -0.00629 -0.01362 0.00000
Ti1 0.00212 -0.00048 0.00042
Ti2 0.00360 -0.00337 -0.00011
Ti3 -0.00097 0.00428 0.00165
Ti4 -0.00035 -0.00031 -0.00049
Ti5 -0.10323 -0.15390 -0.00173
Ti6 -0.00033 0.00026 -0.00232
Br1 0.00108 -0.00068 -0.00199
Br2 0.00020 -0.00074 -0.00099
Br3 -0.00132 0.00003 -0.00201
Br4 0.00268 0.00016 0.00273
Br5 -0.00015 -0.00055 0.00069
Br6 0.00126 -0.00023 0.00112
Br7 0.10896 0.16354 0.00057
Br8 -0.00086 -0.00206 -0.00028
Br9 -0.00125 0.00009 0.00232
Br10 -0.00123 0.00044 0.00022
Br11 -0.00192 -0.00269 0.00051
Br12 -0.00054 0.00000 -0.00091
Br13 0.00484 -0.00865 0.00036
Br14 0.00006 0.00042 -0.00051
Br15 0.00037 -0.00059 0.00119
Br16 0.00086 -0.00008 -0.00163
Br17 -0.00103 0.00211 0.00094
Br18 0.00223 -0.00064 -0.00335
Br19 0.00024 -0.00036 -0.00059
Br20 0.00151 0.00286 0.00053
Br21 -0.00028 -0.00098 0.00006
Br22 0.00125 -0.00265 0.00030
Br23 -0.00214 -0.00291 0.00028
Br24 0.00092 -0.00004 -0.00184
Br25 -0.00054 -0.00007 -0.00072
Br26 -0.00549 0.00023 0.00829
Br27 -0.00204 -0.00033 -0.00259
Br28 0.00147 -0.00018 0.00194
Br29 -0.00218 0.00294 -0.00015
Br30 0.00155 -0.00046 -0.00055
Br31 -0.00085 0.00029 -0.00052
Br32 0.00198 0.00229 -0.00011
Br33 -0.00246 0.00074 0.00283
Br34 0.00003 -0.00078 0.00005
Br35 -0.00284 -0.00370 -0.00048
Br36 -0.00528 0.00079 -0.00826
Sn1 0.00015 0.00110 0.00293
Sn2 -0.00118 0.00069 0.00352
Pb1 0.00111 0.00417 -0.00133

Br7 moved by 0.00629 0.00013 0.01362
Ti1 0.00029 -0.00028 -0.00149
Ti2 -0.00038 -0.00215 -0.00006
Ti3 0.00051 0.00113 0.00173
Ti4 -0.00099 -0.00055 -0.00005
Ti5 0.03217 0.03898 0.01258
Ti6 0.00003 -0.00070 -0.00001
Br1 0.00044 0.00004 0.00192
Br2 -0.00007 -0.00020 -0.00036
Br3 -0.00127 -0.00005 -0.00193
Br4 0.00231 0.00016 0.00220
Br5 -0.00170 0.00153 0.00071
Br6 0.00338 -0.00040 0.00356
Br7 -0.03483 -0.04106 -0.01623
Br8 0.00059 0.00049 -0.00074
Br9 -0.00096 0.00016 0.00189
Br10 0.00091 -0.00062 -0.00045
Br11 -0.00160 -0.00211 0.00041
Br12 -0.00037 0.00017 -0.00051
Br13 -0.00532 0.00198 -0.00023
Br14 -0.00024 0.00055 0.00001
Br15 0.00063 0.00003 0.00147
Br16 0.00039 -0.00011 -0.00120
Br17 -0.00123 0.00210 0.00185
Br18 0.00180 -0.00048 -0.00302
Br19 0.00041 0.00038 -0.00017
Br20 0.00207 0.00329 0.00005
Br21 -0.00016 -0.00033 -0.00028
Br22 0.00132 -0.00278 0.00012
Br23 -0.00161 -0.00256 0.00002
Br24 -0.00074 0.00108 -0.00010
Br25 -0.00082 0.00063 -0.00063
Br26 0.00165 -0.00368 -0.00534
Br27 -0.00113 -0.00030 -0.00137
Br28 0.00107 -0.00001 0.00155
Br29 -0.00140 0.00208 -0.00019
Br30 0.00215 -0.00086 -0.00086
Br31 -0.00062 0.00086 -0.00041
Br32 0.00224 0.00271 -0.00012
Br33 -0.00172 0.00059 0.00202
Br34 -0.00051 0.00016 -0.00016
Br35 -0.00227 -0.00252 -0.00050
Br36 0.00458 0.00483 0.00197
Sn1 0.00042 -0.00106 0.00130
Sn2 -0.00040 -0.00135 0.00111
Pb1 0.00094 0.00026 -0.00002

Br7 moved by -0.00629 -0.00013 -0.01362
Ti1 0.00136 0.00000 -0.00006
Ti2 0.00163 -0.00323 0.00005
Ti3 -0.00024 0.00257 0.00155
Ti4 -0.00083 -0.00053 0.00003
Ti5 -0.02818 -0.03130 -0.01328
Ti6 -0.00058 -0.00045 -0.00148
Br1 0.00099 -0.00086 -0.00320
Br2 0.00008 -0.00047 -0.00061
Br3 -0.00134 -0.00001 -0.00205
Br4 0.00233 0.00017 0.00223
Br5 -0.00098 0.00072 0.00070
Br6 0.00068 0.00067 0.00089
Br7 0.02983 0.03254 0.01606
Br8 -0.00065 -0.00088 -0.00108
Br9 -0.00096 0.00003 0.00202
Br10 0.00031 0.00033 -0.00059
Br11 -0.00156 -0.00223 0.00054
Br12 -0.00047 0.00010 -0.00073
Br13 0.00248 0.00002 0.00053
Br14 -0.00006 0.00043 -0.00019
Br15 0.00053 -0.00020 0.00135
Br16 0.00079 -0.00011 -0.00151
Br17 -0.00168 0.00272 -0.00124
Br18 0.00197 -0.00057 -0.00313
Br19 0.00029 0.00011 -0.00028
Br20 0.00237 0.00340 0.00005
Br21 -0.00016 -0.00056 -0.00019
Br22 0.00128 -0.00274 0.00023
Br23 -0.00205 -0.00299 0.00017
Br24 0.00054 0.00034 -0.00089
Br25 -0.00069 0.00034 -0.00065
Br26 0.00072 0.00269 0.00245
Br27 -0.00146 -0.00029 -0.00200
Br28 0.00133 -0.00011 0.00179
Br29 -0.00180 0.00254 -0.00021
Br30 0.00019 0.00079 -0.00292
Br31 -0.00073 0.00056 -0.00041
Br32 0.00217 0.00259 -0.00012
Br33 -0.00193 0.00065 0.00232
Br34 -0.00034 -0.00017 -0.00008
Br35 -0.00252 -0.00304 -0.00051
Br36 -0.00269 -0.00492 0.00126
Sn1 0.00035 -0.00014 0.00202
Sn2 -0.00111 0.00012 0.00179
Pb1 0.00074 0.00138 -0.00060

Br8 moved by 0.01500 0.00000 0.00000
Ti1 0.00277 -0.00045 0.00126
Ti2 0.00169 -0.00338 -0.00046
Ti3 -0.00118 0.00283 0.00141
Ti4 -0.00078 -0.00080 -0.00019
Ti5 0.00183 0.00340 -0.00050
Ti6 0.00011 -0.00019 -0.00039
Br1 0.00195 0.00102 -0.00141
Br2 -0.00005 -0.00026 -0.00048
Br3 -0.00126 0.00000 -0.00195
Br4 0.00207 0.00016 0.00217
Br5 -0.00002 -0.00057 0.00101
Br6 0.00112 0.00125 0.00093
Br7 -0.00175 -0.00360 0.00049
Br8 -0.05958 -0.06418 0.00037
Br9 -0.00108 0.00011 0.00203
Br10 0.00028 0.00017 -0.00037
Br11 -0.00181 -0.00251 0.00059
Br12 -0.00022 0.00002 -0.00036
Br13 -0.00163 0.00115 0.00016
Br14 0.00011 0.00052 -0.00024
Br15 0.00257 0.00313 0.00252
Br16 0.00079 -0.00007 -0.00169
Br17 -0.00141 0.00235 0.00032
Br18 0.00212 -0.00050 -0.00346
Br19 0.00046 0.00041 -0.00019
Br20 0.00224 0.00339 0.00011
Br21 0.00127 0.00236 -0.00105
Br22 0.00121 -0.00267 0.00019
Br23 -0.00120 -0.00457 0.00110
Br24 -0.00002 0.00088 -0.00029
Br25 -0.00083 0.00055 -0.00088
Br26 0.00125 -0.00042 -0.00155
Br27 -0.00060 -0.00122 -0.00303
Br28 0.00201 0.00012 0.00217
Br29 -0.00189 0.00263 -0.00026
Br30 0.00124 -0.00003 -0.00201
Br31 0.00204 -0.00032 -0.00214
Br32 0.00222 0.00274 -0.00009
Br33 -0.00197 0.00065 0.00233
Br34 -0.00050 -0.00190 -0.00013
Br35 -0.00252 -0.00280 -0.00050
Br36 0.00102 0.00001 0.00167
Sn1 0.00038 -0.00082 0.00160
Sn2 -0.00229 -0.00210 0.00167
Pb1 0.04985 0.06350 -0.00049

Br8 moved by -0.01500 0.00000 0.00000
Ti1 -0.00112 0.00013 -0.00279
Ti2 -0.00042 -0.00203 0.00042
Ti3 0.00143 0.00087 0.00186
Ti4 -0.00104 -0.00028 0.00016
Ti5 0.00183 0.00410 -0.00065
Ti6 -0.00064 -0.00099 -0.00105
Br1 -0.00053 -0.00190 0.00003
Br2 0.00006 -0.00041 -0.00049
Br3 -0.00134 -0.00006 -0.00202
Br4 0.00256 0.00017 0.00223
Br5 -0.00268 0.00284 0.00037
Br6 0.00291 -0.00095 0.00349
Br7 -0.00306 -0.00481 -0.00026
Br8 0.05861 0.06124 -0.00220
Br9 -0.00085 0.00008 0.00189
Br10 0.00094 -0.00046 -0.00066
Br11 -0.00134 -0.00183 0.00036
Br12 -0.00062 0.00026 -0.00088
Br13 -0.00118 0.00082 0.00015
Br14 -0.00040 0.00046 0.00004
Br15 -0.00134 -0.00324 0.00038
Br16 0.00040 -0.00015 -0.00103
Br17 -0.00149 0.00247 0.00036
Br18 0.00165 -0.00056 -0.00269
Br19 0.00024 0.00008 -0.00026
Br20 0.00221 0.00330 -0.00001
Br21 -0.00151 -0.00318 0.00050
Br22 0.00139 -0.00284 0.00016
Br23 -0.00243 -0.00102 -0.00087
Br24 -0.00017 0.00053 -0.00070
Br25 -0.00068 0.00042 -0.00041
Br26 0.00112 -0.00057 -0.00131
Br27 -0.00196 0.00060 -0.00037
Br28 0.00039 -0.00023 0.00116
Br29 -0.00132 0.00200 -0.00014
Br30 0.00115 -0.00007 -0.00175
Br31 -0.00345 0.00179 0.00137
Br32 0.00219 0.00256 -0.00014
Br33 -0.00167 0.00060 0.00201
Br34 -0.00035 0.00189 -0.00011
Br35 -0.00226 -0.00276 -0.00051
Br36 0.00098 0.00004 0.00157
Sn1 0.00039 -0.00038 0.00173
Sn2 0.00076 0.00092 0.00123
Pb1 -0.04735 -0.05943 -0.00018

Br8 moved by 0.00629 0.01362 0.00000
Ti1 0.00090 -0.00172 -0.00042
Ti2 0.00082 -0.00366 -0.00143
Ti3 -0.00093 0.00277 0.00146
Ti4 -0.00069 -0.00133 -0.00060
Ti5 0.00113 0.00210 0.00032
Ti6 0.00039 -0.00004 -0.00004
Br1 0.00324 0.00115 -0.00226
Br2 0.00012 -0.00031 -0.00046
Br3 -0.00120 0.00001 -0.00186
Br4 0.00182 0.00021 0.00202
Br5 -0.00118 0.00057 0.00031
Br6 0.00183 0.00209 0.00194
Br7 -0.00107 -0.00258 0.00044
Br8 -0.08447 -0.12560 0.00006
Br9 -0.00119 0.00011 0.00225
Br10 0.00022 0.00006 -0.00016
Br11 -0.00191 -0.00268 0.00058
Br12 -0.00017 0.00004 -0.00032
Br13 -0.00189 0.00155 0.00016
Br14 0.00022 0.00026 -0.00025
Br15 0.00249 0.00213 0.00139
Br16 0.00076 -0.00009 -0.00158
Br17 -0.00143 0.00238 0.00034
Br18 0.00205 -0.00057 -0.00338
Br19 0.00051 0.00044 -0.00020
Br20 0.00253 0.00378 0.00007
Br21 0.00121 0.00117 0.00004
Br22 0.00104 -0.00235 0.00020
Br23 -0.00184 -0.00174 -0.00008
Br24 0.00015 0.00079 -0.00035
Br25 -0.00076 0.00046 -0.00084
Br26 0.00173 0.00001 -0.00217
Br27 -0.00154 -0.00011 -0.00086
Br28 0.00192 0.00018 0.00197
Br29 -0.00206 0.00308 -0.00022
Br30 0.00133 -0.00002 -0.00214
Br31 -0.00071 0.00062 -0.00055
Br32 0.00235 0.00290 -0.00007
Br33 -0.00212 0.00064 0.00265
Br34 0.00110 0.00317 -0.00005
Br35 -0.00259 -0.00288 -0.00056
Br36 0.00100 0.00006 0.00160
Sn1 0.00005 -0.00072 0.00165
Sn2 -0.00330 -0.00014 0.00243
Pb1 0.08012 0.11383 -0.00107

Br8 moved by -0.00629 -0.01362 0.00000
Ti1 0.00076 0.00139 -0.00109
Ti2 0.00045 -0.00176 0.00140
Ti3 0.00116 0.00097 0.00181
Ti4 -0.00113 0.00024 0.00056
Ti5 0.00252 0.00538 -0.00145
Ti6 -0.00091 -0.00114 -0.00138
Br1 -0.00186 -0.00204 0.00092
Br2 -0.00010 -0.00036 -0.00050
Br3 -0.00140 -0.00007 -0.00211
Br4 0.00280 0.00012 0.00238
Br5 -0.00148 0.00163 0.00109
Br6 0.00217 -0.00190 0.00245
Br7 -0.00375 -0.00583 -0.00023
Br8 0.07911 0.11823 -0.00182
Br9 -0.00074 0.00009 0.00166
Br10 0.00098 -0.00033 -0.00087
Br11 -0.00125 -0.00166 0.00037
Br12 -0.00067 0.00023 -0.00092
Br13 -0.00092 0.00042 0.00016
Br14 -0.00051 0.00072 0.00006
Br15 -0.00119 -0.00223 0.00153
Br16 0.00043 -0.00014 -0.00115
Br17 -0.00147 0.00245 0.00034
Br18 0.00173 -0.00048 -0.00278
Br19 0.00019 0.00004 -0.00025
Br20 0.00193 0.00292 0.00003
Br21 -0.00138 -0.00199 -0.00061
Br22 0.00155 -0.00316 0.00015
Br23 -0.00182 -0.00379 0.00026
Br24 -0.00034 0.00063 -0.00063
Br25 -0.00075 0.00051 -0.00045
Br26 0.00064 -0.00100 -0.00069
Br27 -0.00105 -0.00047 -0.00249
Br28 0.00049 -0.00029 0.00138
Br29 -0.00116 0.00156 -0.00019
Br30 0.00106 -0.00007 -0.00163
Br31 -0.00061 0.00079 -0.00030
Br32 0.00206 0.00241 -0.00017
Br33 -0.00153 0.00061 0.00169
Br34 -0.00197 -0.00293 -0.00019
Br35 -0.00220 -0.00269 -0.00046
Br36 0.00100 0.00000 0.00163
Sn1 0.00072 -0.00049 0.00169
Sn2 0.00173 -0.00108 0.00047
Pb1 -0.07330 -0.10543 0.00033

Br8 moved by 0.00629 0.00013 0.01362
Ti1 0.00241 -0.00006 0.00031
Ti2 0.00119 -0.00380 0.00005
Ti3 -0.00033 0.00272 0.00199
Ti4 -0.00087 -0.00103 -0.00025
Ti5 0.00222 0.00442 -0.00062
Ti6 -0.00054 -0.00036 -0.00137
Br1 0.00155 -0.00105 -0.00093
Br2 -0.00004 -0.00030 -0.00031
Br3 -0.00123 0.00000 -0.00187
Br4 0.00281 0.00028 0.00403
Br5 -0.00021 -0.00029 0.00113
Br6 0.00154 0.00069 0.00159
Br7 -0.00231 -0.00447 0.00054
Br8 -0.02417 -0.02698 -0.01251
Br9 -0.00107 0.00015 0.00204
Br10 -0.00022 0.00092 0.00189
Br11 -0.00162 -0.00219 0.00049
Br12 -0.00019 0.00001 -0.00014
Br13 -0.00133 0.00087 0.00017
Br14 0.00023 0.00022 -0.00030
Br15 0.00434 0.00353 0.00271
Br16 0.00058 -0.00002 -0.00143
Br17 -0.00132 0.00218 0.00031
Br18 0.00212 -0.00056 -0.00347
Br19 0.00044 0.00033 -0.00013
Br20 0.00247 0.00365 0.00002
Br21 -0.00201 -0.00115 -0.00014
Br22 0.00120 -0.00256 0.00016
Br23 -0.00093 -0.00475 0.00115
Br24 0.00012 0.00059 -0.00036
Br25 -0.00066 0.00043 -0.00066
Br26 0.00111 -0.00044 -0.00135
Br27 -0.00170 -0.00011 -0.00138
Br28 0.00132 -0.00010 0.00182
Br29 -0.00168 0.00231 -0.00024
Br30 0.00100 -0.00004 -0.00155
Br31 -0.00120 0.00071 -0.00034
Br32 0.00230 0.00283 -0.00013
Br33 -0.00209 0.00066 0.00252
Br34 -0.00047 -0.00071 -0.00118
Br35 -0.00267 -0.00295 -0.00055
Br36 0.00088 -0.00001 0.00150
Sn1 0.00016 -0.00046 0.00096
Sn2 -0.00229 0.00072 0.00176
Pb1 0.02116 0.02621 0.00406

Br8 moved by -0.00629 -0.00013 -0.01362
Ti1 -0.00075 -0.00024 -0.00186
Ti2 0.00007 -0.00158 -0.00009
Ti3 0.00060 0.00098 0.00129
Ti4 -0.00096 -0.00004 0.00023
Ti5 0.00142 0.00306 -0.00052
Ti6 0.00000 -0.00083 -0.00008
Br1 -0.00010 0.00022 -0.00047
Br2 0.00006 -0.00038 -0.00065
Br3 -0.00138 -0.00006 -0.00210
Br4 0.00183 0.00006 0.00047
Br5 -0.00251 0.00256 0.00025
Br6 0.00249 -0.00040 0.00284
Br7 -0.00249 -0.00391 -0.00031
Br8 0.02418 0.02668 0.01098
Br9 -0.00086 0.00004 0.00187
Br10 0.00146 -0.00123 -0.00305
Br11 -0.00153 -0.00213 0.00046
Br12 -0.00065 0.00026 -0.00110
Br13 -0.00148 0.00109 0.00015
Br14 -0.00053 0.00076 0.00011
Br15 -0.00310 -0.00364 0.00016
Br16 0.00060 -0.00021 -0.00129
Br17 -0.00158 0.00264 0.00037
Br18 0.00165 -0.00050 -0.00268
Br19 0.00026 0.00015 -0.00032
Br20 0.00197 0.00304 0.00008
Br21 0.00168 0.00024 -0.00032
Br22 0.00140 -0.00295 0.00019
Br23 -0.00268 -0.00085 -0.00093
Br24 -0.00032 0.00083 -0.00063
Br25 -0.00084 0.00054 -0.00062
Br26 0.00127 -0.00056 -0.00152
Br27 -0.00089 -0.00047 -0.00198
Br28 0.00108 -0.00002 0.00151
Br29 -0.00152 0.00230 -0.00016
Br30 0.00138 -0.00005 -0.00220
Br31 -0.00014 0.00071 -0.00049
Br32 0.00211 0.00248 -0.00010
Br33 -0.00155 0.00058 0.00182
Br34 -0.00038 0.00067 0.00093
Br35 -0.00211 -0.00261 -0.00047
Br36 0.00113 0.00007 0.00174
Sn1 0.00060 -0.00074 0.00236
Sn2 0.00079 -0.00194 0.00114
Pb1 -0.01968 -0.02463 -0.00501

Br9 moved by 0.01500 0.00000 0.00000
Ti1 -0.00069 0.00013 -0.00058
Ti2 0.00083 -0.00208 0.00077
Ti3 -0.00004 0.00162 0.00306
Ti4 0.07004 -0.00065 -0.07982
Ti5 0.00297 0.00241 0.00091
Ti6 -0.00052 -0.00092 -0.00056
Br1 0.00007 -0.00039 -0.00064
Br2 -0.00013 -0.00014 -0.00035
Br3 -0.00965 -0.00025 -0.00485
Br4 0.00231 0.00022 0.00224
Br5 -0.00132 0.00111 0.00067
Br6 0.00343 0.00085 0.00221
Br7 -0.00226 -0.00395 0.00005
Br8 -0.00016 -0.00040 -0.00098
Br9 -0.07876 -0.00069 0.08543
Br10 0.00073 -0.00032 -0.00055
Br11 -0.00143 -0.00193 0.00046
Br12 0.00048 0.00052 0.00114
Br13 -0.00195 0.00175 -0.00024
Br14 -0.00035 0.00040 0.00019
Br15 0.00023 -0.00087 0.00114
Br16 0.00283 0.00107 -0.00113
Br17 -0.00147 0.00244 0.00038
Br18 0.00264 -0.00064 -0.00406
Br19 0.00067 0.00058 -0.00005
Br20 0.00199 0.00300 -0.00004
Br21 -0.00014 -0.00053 -0.00039
Br22 0.00610 -0.00755 -0.00179
Br23 -0.00142 -0.00233 0.00013
Br24 -0.00012 0.00084 -0.00041
Br25 -0.00013 0.00022 -0.00044
Br26 0.00185 -0.00112 -0.00095
Br27 -0.00155 -0.00031 -0.00207
Br28 0.00077 -0.00005 0.00109
Br29 -0.00126 0.00163 -0.00022
Br30 0.00133 -0.00004 -0.00207
Br31 -0.00065 0.00115 -0.00050
Br32 0.00682 0.00753 -0.00182
Br33 -0.00166 0.00053 0.00185
Br34 0.00024 0.00058 0.00065
Br35 -0.00227 -0.00259 -0.00056
Br36 0.00053 0.00007 0.00088
Sn1 -0.00044 -0.00146 0.00043
Sn2 -0.00003 -0.00119 0.00100
Pb1 0.00153 0.00177 0.00040

Br9 moved by -0.01500 0.00000 0.00000
Ti1 0.00234 -0.00041 -0.00094
Ti2 0.00045 -0.00332 -0.00078
Ti3 0.00029 0.00209 0.00023
Ti4 -0.07315 -0.00044 0.08309
Ti5 0.00072 0.00507 -0.00210
Ti6 -0.00001 -0.00027 -0.00088
Br1 0.00138 -0.00046 -0.00077
Br2 0.00015 -0.00053 -0.00061
Br3 0.00715 0.00019 0.00087
Br4 0.00232 0.00012 0.00218
Br5 -0.00134 0.00112 0.00074
Br6 0.00062 -0.00053 0.00217
Br7 -0.00254 -0.00445 0.00019
Br8 0.00007 -0.00001 -0.00085
Br9 0.07798 0.00084 -0.08496
Br10 0.00048 0.00003 -0.00050
Br11 -0.00172 -0.00240 0.00049
Br12 -0.00129 -0.00025 -0.00234
Br13 -0.00089 0.00023 0.00056
Br14 0.00005 0.00058 -0.00038
Br15 0.00092 0.00072 0.00167
Br16 -0.00158 -0.00124 -0.00156
Br17 -0.00144 0.00239 0.00029
Br18 0.00116 -0.00043 -0.00213
Br19 0.00004 -0.00010 -0.00040
Br20 0.00246 0.00369 0.00014
Br21 -0.00018 -0.00036 -0.00008
Br22 -0.00356 0.00207 0.00222
Br23 -0.00224 -0.00322 0.00006
Br24 -0.00007 0.00058 -0.00058
Br25 -0.00136 0.00074 -0.00084
Br26 0.00049 0.00014 -0.00189
Br27 -0.00104 -0.00028 -0.00130
Br28 0.00163 -0.00006 0.00225
Br29 -0.00194 0.00298 -0.00018
Br30 0.00106 -0.00005 -0.00168
Br31 -0.00070 0.00026 -0.00032
Br32 -0.00246 -0.00225 0.00165
Br33 -0.00199 0.00071 0.00249
Br34 -0.00111 -0.00060 -0.00089
Br35 -0.00251 -0.00296 -0.00045
Br36 0.00148 -0.00001 0.00236
Sn1 0.00120 0.00025 0.00288
Sn2 -0.00149 -0.00001 0.00191
Pb1 0.00019 -0.00015 -0.00104

Br9 moved by 0.00629 0.01362 0.00000
Ti1 0.00057 0.00007 -0.00003
Ti2 0.00077 -0.00248 0.00023
Ti3 -0.00007 0.00176 0.00247
Ti4 0.02931 0.01223 -0.03448
Ti5 0.00201 0.00331 0.00002
Ti6 -0.00041 -0.00089 -0.00064
Br1 -0.00032 0.00087 -0.00058
Br2 -0.00005 -0.00028 -0.00048
Br3 -0.00488 -0.00027 -0.00308
Br4 0.00230 0.00016 0.00224
Br5 -0.00129 0.00108 0.00069
Br6 0.00293 0.00080 0.00174
Br7 -0.00231 -0.00409 0.00015
Br8 -0.00007 -0.00028 -0.00089
Br9 -0.03468 -0.01558 0.03815
Br10 0.00063 -0.00018 -0.00053
Br11 -0.00146 -0.00203 0.00052
Br12 -0.00055 0.00044 -0.00060
Br13 -0.00160 0.00129 0.00006
Br14 -0.00032 0.00042 0.00009
Br15 0.00060 0.00186 0.00158
Br16 0.00270 0.00090 -0.00124
Br17 -0.00150 0.00249 0.00036
Br18 0.00212 -0.00039 -0.00352
Br19 0.00048 0.00026 -0.00024
Br20 0.00214 0.00320 0.00002
Br21 -0.00017 -0.00050 -0.00026
Br22 0.00166 -0.00649 0.00337
Br23 -0.00160 -0.00256 0.00009
Br24 -0.00021 0.00076 -0.00051
Br25 -0.00060 0.00048 -0.00066
Br26 0.00091 -0.00024 -0.00190
Br27 -0.00139 -0.00030 -0.00184
Br28 0.00097 -0.00006 0.00139
Br29 -0.00146 0.00203 -0.00022
Br30 0.00125 -0.00004 -0.00197
Br31 -0.00065 0.00119 -0.00043
Br32 0.00575 0.00291 -0.00482
Br33 -0.00180 0.00054 0.00204
Br34 0.00068 0.00080 0.00077
Br35 -0.00232 -0.00266 -0.00053
Br36 0.00080 0.00003 0.00127
Sn1 0.00003 -0.00076 0.00145
Sn2 0.00006 -0.00097 0.00118
Pb1 0.00099 0.00121 -0.00042

Br9 moved by -0.00629 -0.01362 0.00000
Ti1 0.00109 -0.00035 -0.00149
Ti2 0.00050 -0.00291 -0.00025
Ti3 0.00032 0.00194 0.00082
Ti4 -0.03079 -0.01287 0.03425
Ti5 0.00165 0.00417 -0.00115
Ti6 -0.00013 -0.00030 -0.00080
Br1 0.00173 -0.00164 -0.00082
Br2 0.00007 -0.00040 -0.00048
Br3 0.00226 0.00020 -0.00093
Br4 0.00233 0.00018 0.00218
Br5 -0.00138 0.00116 0.00072
Br6 0.00112 -0.00048 0.00265
Br7 -0.00248 -0.00429 0.00009
Br8 -0.00001 -0.00013 -0.00093
Br9 0.03247 0.01536 -0.03410
Br10 0.00058 -0.00011 -0.00052
Br11 -0.00169 -0.00229 0.00043
Br12 -0.00030 -0.00016 -0.00065
Br13 -0.00122 0.00069 0.00025
Br14 0.00002 0.00056 -0.00027
Br15 0.00056 -0.00211 0.00124
Br16 -0.00144 -0.00109 -0.00146
Br17 -0.00141 0.00234 0.00032
Br18 0.00166 -0.00066 -0.00265
Br19 0.00022 0.00022 -0.00021
Br20 0.00231 0.00349 0.00007
Br21 -0.00015 -0.00039 -0.00020
Br22 0.00094 0.00095 -0.00303
Br23 -0.00206 -0.00300 0.00010
Br24 0.00001 0.00066 -0.00048
Br25 -0.00091 0.00049 -0.00062
Br26 0.00146 -0.00076 -0.00097
Br27 -0.00120 -0.00029 -0.00154
Br28 0.00143 -0.00005 0.00195
Br29 -0.00173 0.00258 -0.00018
Br30 0.00114 -0.00005 -0.00179
Br31 -0.00070 0.00025 -0.00040
Br32 -0.00146 0.00239 0.00473
Br33 -0.00185 0.00070 0.00229
Br34 -0.00156 -0.00084 -0.00104
Br35 -0.00247 -0.00289 -0.00048
Br36 0.00120 0.00002 0.00196
Sn1 0.00073 -0.00044 0.00187
Sn2 -0.00155 -0.00025 0.00172
Pb1 0.00068 0.00043 -0.00023

Br9 moved by 0.00629 0.00013 0.01362
Ti1 0.00266 0.00031 0.00004
Ti2 0.00050 -0.00322 -0.00077
Ti3 0.00034 0.00213 0.00016
Ti4 -0.04597 -0.00044 0.08282
Ti5 0.00214 0.00383 -0.00165
Ti6 -0.00003 -0.00028 -0.00087
Br1 0.00132 -0.00042 -0.00072
Br2 0.00001 -0.00041 -0.00055
Br3 -0.00241 -0.00008 0.00532
Br4 0.00233 0.00009 0.00220
Br5 -0.00132 0.00112 0.00075
Br6 0.00105 -0.00015 0.00182
Br7 -0.00253 -0.00436 0.00012
Br8 -0.00003 -0.00003 -0.00088
Br9 0.04447 0.00002 -0.08868
Br10 0.00050 0.00000 -0.00051
Br11 -0.00172 -0.00234 0.00045
Br12 0.00033 -0.00054 -0.00005
Br13 -0.00117 0.00077 0.00138
Br14 0.00002 0.00062 -0.00036
Br15 0.00071 0.00052 0.00134
Br16 0.00171 0.00045 -0.00066
Br17 -0.00143 0.00237 0.00031
Br18 0.00138 -0.00059 -0.00223
Br19 0.00012 0.00008 -0.00031
Br20 0.00240 0.00366 0.00010
Br21 -0.00024 -0.00037 -0.00010
Br22 -0.00100 0.00270 -0.00242
Br23 -0.00221 -0.00314 0.00002
Br24 -0.00010 0.00064 -0.00060
Br25 -0.00091 0.00047 -0.00060
Br26 0.00188 -0.00132 0.00051
Br27 -0.00106 -0.00028 -0.00131
Br28 0.00161 -0.00010 0.00227
Br29 -0.00205 0.00266 -0.00017
Br30 0.00109 -0.00006 -0.00170
Br31 -0.00072 0.00035 -0.00034
Br32 -0.00011 -0.00298 -0.00269
Br33 -0.00200 0.00064 0.00245
Br34 0.00105 0.00161 0.00108
Br35 -0.00257 -0.00299 -0.00044
Br36 0.00134 0.00002 0.00222
Sn1 0.00109 -0.00036 0.00222
Sn2 -0.00135 -0.00019 0.00186
Pb1 0.00088 -0.00040 -0.00082

Br9 moved by -0.00629 -0.00013 -0.01362
Ti1 -0.00098 -0.00059 -0.00164
Ti2 0.00078 -0.00217 0.00076
Ti3 -0.00008 0.00157 0.00313
Ti4 0.04224 -0.00065 -0.08160
Ti5 0.00150 0.00367 0.00052
Ti6 -0.00051 -0.00090 -0.00057
Br1 0.00013 -0.00041 -0.00069
Br2 0.00001 -0.00026 -0.00042
Br3 -0.00029 0.00002 -0.00906
Br4 0.00231 0.00025 0.00222
Br5 -0.00135 0.00111 0.00065
Br6 0.00297 0.00044 0.00262
Br7 -0.00226 -0.00402 0.00012
Br8 -0.00006 -0.00040 -0.00094
Br9 -0.04441 0.00017 0.09134
Br10 0.00071 -0.00029 -0.00054
Br11 -0.00143 -0.00199 0.00050
Br12 -0.00116 0.00079 -0.00120
Br13 -0.00165 0.00120 -0.00113
Br14 -0.00033 0.00036 0.00018
Br15 0.00045 -0.00069 0.00148
Br16 -0.00051 -0.00065 -0.00201
Br17 -0.00148 0.00245 0.00037
Br18 0.00240 -0.00046 -0.00394
Br19 0.00058 0.00040 -0.00015
Br20 0.00205 0.00303 0.00000
Br21 -0.00007 -0.00052 -0.00037
Br22 0.00363 -0.00820 0.00273
Br23 -0.00146 -0.00242 0.00017
Br24 -0.00009 0.00078 -0.00039
Br25 -0.00060 0.00051 -0.00068
Br26 0.00045 0.00037 -0.00344
Br27 -0.00154 -0.00031 -0.00207
Br28 0.00079 -0.00002 0.00106
Br29 -0.00116 0.00196 -0.00023
Br30 0.00130 -0.00004 -0.00206
Br31 -0.00064 0.00107 -0.00049
Br32 0.00456 0.00826 0.00241
Br33 -0.00164 0.00060 0.00189
Br34 -0.00196 -0.00169 -0.00136
Br35 -0.00222 -0.00257 -0.00058
Br36 0.00066 0.00003 0.00101
Sn1 -0.00031 -0.00084 0.00115
Sn2 -0.00017 -0.00102 0.00103
Pb1 0.00080 0.00209 0.00019

Br10 moved by 0.01500 0.00000 0.00000
Ti1 0.00062 -0.00001 -0.00109
Ti2 0.07331 -0.08642 0.00058
Ti3 -0.00003 0.00322 0.00139
Ti4 -0.00072 0.00022 0.00060
Ti5 0.00096 0.00278 -0.00099
Ti6 -0.00181 -0.00039 -0.00046
Br1 0.00052 -0.00012 -0.00078
Br2 -0.00033 -0.00106 0.00005
Br3 -0.00154 -0.00011 -0.00233
Br4 0.00272 0.00021 0.00266
Br5 -0.00068 0.00024 0.00064
Br6 0.00214 0.00013 0.00244
Br7 -0.00126 -0.00269 -0.00009
Br8 -0.00037 -0.00047 -0.00170
Br9 -0.00084 0.00007 0.00178
Br10 -0.07850 0.08741 -0.00198
Br11 -0.00022 -0.00211 0.00113
Br12 -0.00045 0.00000 -0.00042
Br13 -0.00167 0.00114 0.00020
Br14 -0.00083 0.00055 -0.00003
Br15 0.00046 -0.00015 0.00120
Br16 0.00056 -0.00006 -0.00132
Br17 0.00079 0.00266 0.00153
Br18 0.00189 -0.00056 -0.00308
Br19 0.00006 -0.00029 -0.00003
Br20 -0.00629 0.00060 -0.00006
Br21 0.00054 0.00035 0.00031
Br22 0.00146 -0.00307 0.00009
Br23 -0.00184 -0.00275 0.00015
Br24 -0.00007 0.00063 -0.00004
Br25 -0.00020 0.00076 -0.00121
Br26 0.00145 -0.00054 -0.00167
Br27 0.00336 -0.00201 0.00318
Br28 0.00132 -0.00011 0.00185
Br29 -0.00150 0.00213 -0.00019
Br30 0.00155 -0.00008 -0.00256
Br31 -0.00070 0.00079 -0.00028
Br32 0.00196 0.00228 -0.00014
Br33 0.00299 -0.00128 -0.00261
Br34 -0.00039 -0.00017 -0.00021
Br35 -0.00281 -0.00334 -0.00050
Br36 0.00135 -0.00001 0.00216
Sn1 0.00153 0.00117 0.00030
Sn2 -0.00001 -0.00107 0.00082
Pb1 0.00149 0.00156 0.00071

Br10 moved by -0.01500 0.00000 0.00000
Ti1 0.00105 -0.00027 -0.00043
Ti2 -0.07075 0.07771 -0.00055
Ti3 0.00030 0.00047 0.00189
Ti4 -0.00110 -0.00129 -0.00062
Ti5 0.00271 0.00473 -0.00015
Ti6 0.00129 -0.00081 -0.00099
Br1 0.00093 -0.00071 -0.00063
Br2 0.00037 0.00038 -0.00102
Br3 -0.00107 0.00005 -0.00165
Br4 0.00190 0.00013 0.00175
Br5 -0.00201 0.00202 0.00077
Br6 0.00186 0.00016 0.00197
Br7 -0.00357 -0.00574 0.00035
Br8 0.00029 0.00006 -0.00015
Br9 -0.00109 0.00013 0.00213
Br10 0.07856 -0.08425 0.00095
Br11 -0.00297 -0.00220 -0.00022
Br12 -0.00039 0.00028 -0.00082
Br13 -0.00114 0.00082 0.00012
Br14 0.00052 0.00043 -0.00014
Br15 0.00069 -0.00003 0.00161
Br16 0.00062 -0.00016 -0.00140
Br17 -0.00377 0.00214 -0.00090
Br18 0.00188 -0.00049 -0.00307
Br19 0.00064 0.00076 -0.00042
Br20 0.01063 0.00610 0.00016
Br21 -0.00083 -0.00123 -0.00078
Br22 0.00114 -0.00245 0.00026
Br23 -0.00182 -0.00281 0.00003
Br24 -0.00012 0.00078 -0.00095
Br25 -0.00127 0.00020 -0.00009
Br26 0.00092 -0.00045 -0.00118
Br27 -0.00590 0.00135 -0.00652
Br28 0.00108 0.00000 0.00148
Br29 -0.00171 0.00249 -0.00021
Br30 0.00083 -0.00002 -0.00118
Br31 -0.00065 0.00063 -0.00054
Br32 0.00245 0.00303 -0.00010
Br33 -0.00658 0.00245 0.00691
Br34 -0.00045 0.00014 -0.00003
Br35 -0.00198 -0.00221 -0.00051
Br36 0.00065 0.00006 0.00107
Sn1 -0.00081 -0.00233 0.00304
Sn2 -0.00151 -0.00014 0.00207
Pb1 0.00017 0.00011 -0.00130

Br10 moved by 0.00629 0.01362 0.00000
Ti1 0.00107 -0.00027 -0.00046
Ti2 -0.04256 0.07919 -0.00071
Ti3 0.00034 0.00039 0.00194
Ti4 -0.00107 -0.00132 -0.00056
Ti5 0.00238 0.00427 -0.00026
Ti6 0.00152 0.00031 -0.00029
Br1 0.00090 -0.00069 -0.00059
Br2 -0.00002 0.00150 -0.00060
Br3 -0.00111 0.00002 -0.00165
Br4 0.00195 0.00008 0.00186
Br5 -0.00182 0.00196 0.00061
Br6 0.00185 0.00012 0.00203
Br7 -0.00202 -0.00409 -0.00038
Br8 0.00010 -0.00026 -0.00029
Br9 -0.00107 0.00012 0.00210
Br10 0.04453 -0.08949 -0.00017
Br11 -0.00254 -0.00259 0.00019
Br12 -0.00046 0.00025 -0.00070
Br13 -0.00135 0.00098 0.00008
Br14 0.00045 0.00047 -0.00013
Br15 0.00060 -0.00006 0.00160
Br16 0.00062 -0.00015 -0.00139
Br17 -0.00030 0.00308 0.00089
Br18 0.00190 -0.00048 -0.00307
Br19 0.00047 0.00065 -0.00032
Br20 0.00110 0.01059 0.00005
Br21 0.00136 0.00082 0.00135
Br22 0.00111 -0.00248 0.00020
Br23 -0.00183 -0.00280 0.00001
Br24 -0.00014 0.00078 -0.00087
Br25 0.00082 0.00234 -0.00192
Br26 0.00107 -0.00046 -0.00133
Br27 -0.00367 -0.00287 -0.00724
Br28 0.00103 0.00001 0.00146
Br29 -0.00171 0.00248 -0.00021
Br30 0.00074 -0.00002 -0.00153
Br31 -0.00069 0.00060 -0.00049
Br32 0.00245 0.00305 -0.00010
Br33 -0.00419 -0.00181 0.00766
Br34 -0.00051 0.00013 -0.00004
Br35 -0.00199 -0.00218 -0.00055
Br36 0.00078 0.00002 0.00134
Sn1 0.00035 -0.00228 0.00216
Sn2 -0.00135 -0.00018 0.00189
Pb1 0.00085 0.00028 -0.00156

Br10 moved by -0.00629 -0.01362 0.00000
Ti1 0.00060 -0.00001 -0.00107
Ti2 0.04575 -0.08583 0.00071
Ti3 -0.00008 0.00330 0.00134
Ti4 -0.00075 0.00023 0.00054
Ti5 0.00125 0.00319 -0.00088
Ti6 -0.00207 -0.00143 -0.00116
Br1 0.00055 -0.00014 -0.00082
Br2 0.00003 -0.00209 -0.00036
Br3 -0.00149 -0.00007 -0.00232
Br4 0.00269 0.00025 0.00256
Br5 -0.00086 0.00029 0.00079
Br6 0.00215 0.00017 0.00238
Br7 -0.00278 -0.00429 0.00065
Br8 -0.00019 -0.00017 -0.00153
Br9 -0.00086 0.00007 0.00181
Br10 -0.04533 0.09048 -0.00089
Br11 -0.00063 -0.00177 0.00076
Br12 -0.00039 0.00003 -0.00055
Br13 -0.00148 0.00099 0.00024
Br14 -0.00075 0.00051 -0.00005
Br15 0.00055 -0.00012 0.00122
Br16 0.00056 -0.00008 -0.00133
Br17 -0.00261 0.00169 -0.00024
Br18 0.00187 -0.00057 -0.00308
Br19 0.00023 -0.00016 -0.00013
Br20 0.00344 -0.00414 0.00005
Br21 -0.00162 -0.00166 -0.00176
Br22 0.00148 -0.00303 0.00015
Br23 -0.00184 -0.00276 0.00018
Br24 -0.00006 0.00064 -0.00013
Br25 -0.00226 -0.00132 0.00059
Br26 0.00131 -0.00054 -0.00154
Br27 0.00105 0.00232 0.00389
Br28 0.00137 -0.00012 0.00188
Br29 -0.00150 0.00214 -0.00019
Br30 0.00165 -0.00008 -0.00223
Br31 -0.00066 0.00082 -0.00034
Br32 0.00196 0.00226 -0.00013
Br33 0.00051 0.00309 -0.00334
Br34 -0.00034 -0.00015 -0.00019
Br35 -0.00279 -0.00337 -0.00046
Br36 0.00123 0.00003 0.00190
Sn1 0.00042 0.00105 0.00118
Sn2 -0.00016 -0.00103 0.00101
Pb1 0.00085 0.00138 0.00090

Br10 moved by 0.00629 0.00013 0.01362
Ti1 0.00070 -0.00008 -0.00106
Ti2 0.03042 -0.03688 0.01268
Ti3 -0.00007 0.00267 0.00154
Ti4 -0.00078 -0.00030 0.00021
Ti5 0.00153 0.00353 -0.00071
Ti6 -0.00054 0.00014 -0.00052
Br1 0.00055 -0.00023 -0.00077
Br2 -0.00011 -0.00056 -0.00025
Br3 -0.00139 -0.00005 -0.00214
Br4 0.00255 0.00017 0.00243
Br5 -0.00111 0.00068 0.00084
Br6 0.00212 0.00020 0.00233
Br7 -0.00243 -0.00407 0.00034
Br8 -0.00005 -0.00003 0.00122
Br9 -0.00094 0.00009 0.00192
Br10 -0.03276 0.03554 -0.01609
Br11 -0.00072 -0.00258 0.00109
Br12 -0.00042 0.00011 -0.00056
Br13 -0.00148 0.00096 0.00022
Br14 -0.00117 0.00061 0.00112
Br15 0.00054 -0.00007 0.00132
Br16 0.00054 -0.00009 -0.00129
Br17 0.00066 0.00255 0.00136
Br18 0.00193 -0.00054 -0.00312
Br19 0.00024 0.00001 -0.00015
Br20 -0.00131 0.00226 -0.00022
Br21 0.00097 0.00048 0.00056
Br22 0.00132 -0.00288 0.00009
Br23 -0.00184 -0.00275 0.00009
Br24 -0.00007 0.00070 -0.00003
Br25 -0.00127 0.00001 -0.00032
Br26 0.00127 -0.00053 -0.00149
Br27 0.00231 -0.00510 -0.00140
Br28 0.00128 -0.00008 0.00179
Br29 -0.00155 0.00223 -0.00019
Br30 0.00134 -0.00007 -0.00216
Br31 -0.00078 0.00069 -0.00036
Br32 0.00211 0.00250 -0.00013
Br33 -0.00143 0.00387 -0.00161
Br34 -0.00043 -0.00005 -0.00017
Br35 -0.00262 -0.00306 -0.00051
Br36 0.00111 0.00000 0.00175
Sn1 0.00070 0.00014 0.00117
Sn2 0.00004 -0.00088 0.00109
Pb1 0.00102 0.00078 0.00012

Br10 moved by -0.00629 -0.00013 -0.01362
Ti1 0.00097 -0.00020 -0.00046
Ti2 -0.02950 0.03170 -0.01313
Ti3 0.00034 0.00102 0.00174
Ti4 -0.00105 -0.00078 -0.00024
Ti5 0.00212 0.00396 -0.00043
Ti6 0.00000 -0.00134 -0.00093
Br1 0.00090 -0.00060 -0.00064
Br2 0.00014 -0.00011 -0.00072
Br3 -0.00121 0.00000 -0.00183
Br4 0.00208 0.00017 0.00198
Br5 -0.00157 0.00157 0.00056
Br6 0.00188 0.00010 0.00207
Br7 -0.00236 -0.00431 -0.00010
Br8 -0.00004 -0.00040 -0.00296
Br9 -0.00099 0.00010 0.00200
Br10 0.03427 -0.03596 0.01546
Br11 -0.00248 -0.00173 -0.00017
Br12 -0.00043 0.00016 -0.00069
Br13 -0.00134 0.00101 0.00010
Br14 0.00090 0.00036 -0.00138
Br15 0.00061 -0.00010 0.00149
Br16 0.00064 -0.00014 -0.00144
Br17 -0.00364 0.00225 -0.00072
Br18 0.00184 -0.00051 -0.00304
Br19 0.00047 0.00048 -0.00030
Br20 0.00578 0.00448 0.00033
Br21 -0.00125 -0.00135 -0.00101
Br22 0.00127 -0.00263 0.00026
Br23 -0.00182 -0.00282 0.00010
Br24 -0.00012 0.00072 -0.00097
Br25 -0.00023 0.00096 -0.00096
Br26 0.00110 -0.00047 -0.00137
Br27 -0.00479 0.00437 -0.00196
Br28 0.00112 -0.00003 0.00155
Br29 -0.00165 0.00240 -0.00021
Br30 0.00104 -0.00003 -0.00159
Br31 -0.00057 0.00073 -0.00046
Br32 0.00230 0.00280 -0.00011
Br33 -0.00222 -0.00261 0.00598
Br34 -0.00041 0.00002 -0.00007
Br35 -0.00216 -0.00249 -0.00050
Br36 0.00089 0.00006 0.00149
Sn1 0.00005 -0.00136 0.00218
Sn2 -0.00159 -0.00033 0.00182
Pb1 0.00068 0.00091 -0.00071

Br11 moved by 0.01500 0.00000 0.00000
Ti1 0.00104 -0.00085 -0.00141
Ti2 -0.00036 -0.00166 0.00050
Ti3 0.00074 0.00113 0.00095
Ti4 0.00007 -0.00186 0.00123
Ti5 0.00197 0.00301 0.00008
Ti6 0.07210 0.07931 -0.00199
Br1 0.00136 -0.00085 -0.00089
Br2 0.00182 0.00080 0.00014
Br3 -0.00173 0.00029 -0.00266
Br4 0.00722 0.00217 0.00695
Br5 -0.00169 0.00152 0.00101
Br6 0.00215 0.00016 0.00237
Br7 -0.00225 -0.00389 0.00003
Br8 -0.00028 -0.00047 -0.00085
Br9 -0.00082 0.00016 0.00173
Br10 0.00200 -0.00185 -0.00016
Br11 -0.08051 -0.08832 0.00119
Br12 0.00126 0.00108 -0.00104
Br13 -0.00163 0.00133 0.00014
Br14 0.00120 0.00078 -0.00175
Br15 -0.00029 -0.00020 0.00166
Br16 0.00035 -0.00005 -0.00098
Br17 -0.01008 0.00517 0.00069
Br18 0.00170 -0.00051 -0.00281
Br19 0.00068 0.00041 -0.00022
Br20 0.00197 0.00316 -0.00001
Br21 -0.00008 -0.00035 -0.00075
Br22 0.00088 -0.00214 0.00012
Br23 -0.00170 -0.00252 0.00017
Br24 -0.00025 0.00070 -0.00073
Br25 -0.00068 0.00009 -0.00065
Br26 0.00134 -0.00046 -0.00163
Br27 -0.00103 -0.00026 -0.00143
Br28 0.00157 -0.00048 0.00129
Br29 -0.00183 0.00269 -0.00019
Br30 0.00599 0.00182 -0.00690
Br31 -0.00042 0.00075 -0.00037
Br32 0.00283 0.00221 0.00047
Br33 -0.00140 0.00067 0.00157
Br34 -0.00050 -0.00007 -0.00025
Br35 -0.00227 -0.00255 -0.00047
Br36 0.00080 0.00010 0.00128
Sn1 -0.00135 -0.00051 0.00166
Sn2 -0.00163 -0.00095 0.00259
Pb1 0.00171 0.00128 0.00031

Br11 moved by -0.01500 0.00000 0.00000
Ti1 0.00063 0.00057 -0.00012
Ti2 0.00162 -0.00371 -0.00052
Ti3 -0.00046 0.00258 0.00236
Ti4 -0.00185 0.00083 -0.00125
Ti5 0.00169 0.00449 -0.00122
Ti6 -0.07399 -0.08388 0.00059
Br1 0.00010 0.00000 -0.00052
Br2 -0.00176 -0.00142 -0.00108
Br3 -0.00089 -0.00035 -0.00133
Br4 -0.00265 -0.00192 -0.00256
Br5 -0.00098 0.00071 0.00038
Br6 0.00186 0.00013 0.00203
Br7 -0.00254 -0.00450 0.00021
Br8 0.00019 0.00005 -0.00098
Br9 -0.00111 0.00003 0.00219
Br10 -0.00074 0.00152 -0.00086
Br11 0.07857 0.08746 -0.00029
Br12 -0.00206 -0.00077 -0.00023
Br13 -0.00118 0.00063 0.00018
Br14 -0.00147 0.00020 0.00152
Br15 0.00145 0.00003 0.00119
Br16 0.00083 -0.00018 -0.00174
Br17 0.00728 -0.00033 -0.00001
Br18 0.00209 -0.00054 -0.00336
Br19 0.00003 0.00008 -0.00023
Br20 0.00247 0.00352 0.00010
Br21 -0.00023 -0.00054 0.00028
Br22 0.00172 -0.00339 0.00024
Br23 -0.00197 -0.00304 0.00002
Br24 0.00006 0.00072 -0.00027
Br25 -0.00082 0.00087 -0.00063
Br26 0.00104 -0.00054 -0.00123
Br27 -0.00156 -0.00033 -0.00194
Br28 0.00080 0.00037 0.00204
Br29 -0.00138 0.00193 -0.00021
Br30 -0.00366 -0.00199 0.00317
Br31 -0.00093 0.00067 -0.00046
Br32 0.00154 0.00307 -0.00072
Br33 -0.00224 0.00057 0.00276
Br34 -0.00035 0.00005 0.00001
Br35 -0.00253 -0.00302 -0.00055
Br36 0.00121 -0.00005 0.00196
Sn1 0.00209 -0.00069 0.00167
Sn2 0.00010 -0.00028 0.00034
Pb1 -0.00003 0.00038 -0.00095

Br11 moved by 0.00629 0.01362 0.00000
Ti1 0.00119 -0.00148 -0.00183
Ti2 -0.00078 -0.00139 0.00073
Ti3 0.00039 0.00090 0.00024
Ti4 -0.00050 -0.00278 0.00108
Ti5 0.00203 0.00236 0.00051
Ti6 0.10148 0.14611 -0.00257
Br1 0.00136 -0.00086 -0.00081
Br2 0.00257 0.00112 0.00009
Br3 -0.00185 0.00112 -0.00269
Br4 0.00864 -0.00083 0.01143
Br5 -0.00185 0.00158 0.00130
Br6 0.00222 0.00017 0.00249
Br7 -0.00210 -0.00365 0.00003
Br8 -0.00045 -0.00069 -0.00077
Br9 -0.00069 0.00015 0.00159
Br10 0.00121 -0.00125 -0.00082
Br11 -0.11119 -0.16123 0.00157
Br12 0.00196 0.00140 -0.00098
Br13 -0.00181 0.00163 0.00012
Br14 0.00023 0.00150 -0.00084
Br15 -0.00091 -0.00021 0.00183
Br16 0.00021 -0.00001 -0.00069
Br17 -0.00713 0.01203 0.00045
Br18 0.00153 -0.00051 -0.00252
Br19 0.00106 0.00066 -0.00023
Br20 0.00198 0.00323 -0.00008
Br21 -0.00001 -0.00031 -0.00109
Br22 0.00062 -0.00169 0.00011
Br23 -0.00156 -0.00232 0.00016
Br24 -0.00034 0.00065 -0.00077
Br25 -0.00035 -0.00002 -0.00066
Br26 0.00143 -0.00043 -0.00176
Br27 -0.00097 -0.00024 -0.00139
Br28 0.00102 0.00017 0.00268
Br29 -0.00202 0.00303 -0.00018
Br30 0.00748 -0.00117 -0.01152
Br31 -0.00032 0.00063 -0.00029
Br32 0.00209 0.00421 -0.00052
Br33 -0.00123 0.00066 0.00138
Br34 -0.00052 -0.00015 -0.00027
Br35 -0.00209 -0.00232 -0.00048
Br36 0.00069 0.00014 0.00103
Sn1 -0.00303 -0.00093 0.00168
Sn2 -0.00196 -0.00057 0.00266
Pb1 0.00227 0.00162 0.00060

Br11 moved by -0.00629 -0.01362 0.00000
Ti1 0.00048 0.00120 0.00032
Ti2 0.00208 -0.00404 -0.00076
Ti3 -0.00014 0.00283 0.00303
Ti4 -0.00129 0.00172 -0.00108
Ti5 0.00161 0.00513 -0.00166
Ti6 -0.10938 -0.15686 0.00128
Br1 0.00008 0.00003 -0.00059
Br2 -0.00247 -0.00174 -0.00101
Br3 -0.00077 -0.00111 -0.00130
Br4 -0.00407 0.00124 -0.00716
Br5 -0.00081 0.00063 0.00008
Br6 0.00178 0.00012 0.00191
Br7 -0.00269 -0.00473 0.00021
Br8 0.00036 0.00026 -0.00105
Br9 -0.00124 0.00004 0.00232
Br10 -0.00003 0.00102 -0.00024
Br11 0.11530 0.16630 -0.00080
Br12 -0.00273 -0.00108 -0.00030
Br13 -0.00100 0.00033 0.00020
Br14 -0.00055 -0.00053 0.00069
Br15 0.00209 0.00006 0.00104
Br16 0.00098 -0.00021 -0.00204
Br17 0.00434 -0.00737 0.00023
Br18 0.00226 -0.00055 -0.00364
Br19 -0.00036 -0.00017 -0.00022
Br20 0.00247 0.00347 0.00017
Br21 -0.00031 -0.00059 0.00062
Br22 0.00197 -0.00382 0.00025
Br23 -0.00210 -0.00324 0.00003
Br24 0.00015 0.00077 -0.00021
Br25 -0.00115 0.00099 -0.00062
Br26 0.00094 -0.00056 -0.00110
Br27 -0.00162 -0.00035 -0.00199
Br28 0.00138 -0.00028 0.00065
Br29 -0.00118 0.00159 -0.00022
Br30 -0.00515 0.00115 0.00793
Br31 -0.00104 0.00078 -0.00054
Br32 0.00230 0.00107 0.00029
Br33 -0.00242 0.00058 0.00297
Br34 -0.00032 0.00014 0.00004
Br35 -0.00270 -0.00325 -0.00053
Br36 0.00132 -0.00008 0.00221
Sn1 0.00377 -0.00026 0.00164
Sn2 0.00046 -0.00063 0.00021
Pb1 -0.00060 0.00003 -0.00125

Br11 moved by 0.00629 0.00013 0.01362
Ti1 0.00086 -0.00053 -0.00103
Ti2 0.00015 -0.00207 0.00022
Ti3 0.00042 0.00130 0.00172
Ti4 -0.00026 -0.00123 0.00064
Ti5 0.00192 0.00355 -0.00037
Ti6 0.03050 0.03398 0.01140
Br1 0.00089 -0.00050 -0.00069
Br2 0.00134 0.00068 0.00053
Br3 -0.00150 0.00018 -0.00226
Br4 0.00594 0.00498 0.00240
Br5 -0.00191 0.00185 0.00270
Br6 0.00207 0.00016 0.00229
Br7 -0.00238 -0.00408 0.00003
Br8 -0.00004 -0.00027 -0.00092
Br9 -0.00091 0.00017 0.00184
Br10 0.00182 -0.00145 -0.00002
Br11 -0.03517 -0.03947 -0.01516
Br12 -0.00022 0.00010 -0.00022
Br13 -0.00148 0.00110 0.00015
Br14 -0.00053 0.00093 0.00014
Br15 0.00117 -0.00004 0.00296
Br16 0.00049 -0.00008 -0.00123
Br17 -0.00482 0.00364 0.00021
Br18 0.00173 -0.00050 -0.00288
Br19 0.00047 0.00029 -0.00017
Br20 0.00208 0.00318 0.00007
Br21 -0.00020 -0.00039 -0.00006
Br22 0.00111 -0.00251 0.00014
Br23 -0.00174 -0.00266 0.00008
Br24 -0.00012 0.00068 -0.00058
Br25 -0.00072 0.00032 -0.00053
Br26 0.00122 -0.00049 -0.00147
Br27 -0.00115 -0.00029 -0.00153
Br28 0.00100 0.00003 0.00192
Br29 -0.00170 0.00249 -0.00020
Br30 0.00125 -0.00345 -0.00551
Br31 -0.00064 0.00065 -0.00037
Br32 0.00301 0.00192 0.00065
Br33 -0.00161 0.00063 0.00183
Br34 -0.00034 -0.00010 -0.00018
Br35 -0.00225 -0.00263 -0.00053
Br36 0.00094 0.00005 0.00149
Sn1 -0.00031 -0.00055 0.00107
Sn2 -0.00104 -0.00047 0.00151
Pb1 0.00065 0.00093 -0.00009

Br11 moved by -0.00629 -0.00013 -0.01362
Ti1 0.00080 0.00024 -0.00050
Ti2 0.00112 -0.00331 -0.00023
Ti3 -0.00015 0.00240 0.00155
Ti4 -0.00155 0.00018 -0.00065
Ti5 0.00173 0.00394 -0.00077
Ti6 -0.03068 -0.03494 -0.01242
Br1 0.00056 -0.00033 -0.00072
Br2 -0.00127 -0.00131 -0.00146
Br3 -0.00111 -0.00024 -0.00173
Br4 -0.00143 -0.00479 0.00201
Br5 -0.00078 0.00041 -0.00119
Br6 0.00194 0.00013 0.00212
Br7 -0.00241 -0.00431 0.00021
Br8 -0.00005 -0.00015 -0.00091
Br9 -0.00101 0.00002 0.00207
Br10 -0.00056 0.00112 -0.00101
Br11 0.03178 0.03495 0.01569
Br12 -0.00062 0.00018 -0.00102
Br13 -0.00134 0.00087 0.00017
Br14 0.00024 0.00006 -0.00033
Br15 -0.00002 -0.00013 -0.00021
Br16 0.00069 -0.00015 -0.00149
Br17 0.00189 0.00123 0.00046
Br18 0.00204 -0.00055 -0.00327
Br19 0.00024 0.00019 -0.00028
Br20 0.00236 0.00351 0.00003
Br21 -0.00011 -0.00050 -0.00042
Br22 0.00149 -0.00301 0.00021
Br23 -0.00193 -0.00290 0.00011
Br24 -0.00008 0.00074 -0.00042
Br25 -0.00078 0.00065 -0.00075
Br26 0.00116 -0.00050 -0.00139
Br27 -0.00144 -0.00030 -0.00184
Br28 0.00140 -0.00014 0.00142
Br29 -0.00150 0.00214 -0.00020
Br30 0.00113 0.00337 0.00172
Br31 -0.00071 0.00077 -0.00045
Br32 0.00136 0.00340 -0.00091
Br33 -0.00202 0.00061 0.00251
Br34 -0.00051 0.00007 -0.00006
Br35 -0.00253 -0.00293 -0.00048
Br36 0.00106 0.00001 0.00175
Sn1 0.00104 -0.00066 0.00225
Sn2 -0.00048 -0.00074 0.00140
Pb1 0.00103 0.00074 -0.00057

Br12 moved by 0.01500 0.00000 0.00000
Ti1 0.00167 0.00034 -0.00132
Ti2 0.00054 -0.00274 -0.00015
Ti3 0.00080 0.00184 0.00007
Ti4 -0.00189 -0.00094 -0.00117
Ti5 0.00200 0.00344 -0.00101
Ti6 -0.00133 -0.00174 -0.00058
Br1 0.00060 -0.00032 -0.00065
Br2 -0.00133 -0.00041 -0.00158
Br3 0.00117 -0.00137 -0.00193
Br4 0.00256 0.00008 0.00249
Br5 -0.00150 0.00131 0.00074
Br6 0.00201 0.00010 0.00226
Br7 -0.00232 -0.00410 0.00015
Br8 0.00015 -0.00003 -0.00075
Br9 -0.00010 -0.00044 0.00236
Br10 0.00058 -0.00017 -0.00050
Br11 0.00006 -0.00037 -0.00007
Br12 -0.07098 -0.00025 -0.07720
Br13 -0.00155 0.00112 0.00021
Br14 -0.00052 0.00083 0.00003
Br15 0.00101 -0.00015 0.00215
Br16 0.00038 -0.00028 -0.00117
Br17 -0.00173 0.00268 0.00032
Br18 0.00099 -0.00051 -0.00201
Br19 0.00400 0.00363 0.00410
Br20 0.00237 0.00353 0.00002
Br21 -0.00042 -0.00047 -0.00016
Br22 0.00161 -0.00313 0.00017
Br23 -0.00194 -0.00288 0.00012
Br24 -0.00011 0.00075 -0.00041
Br25 0.00296 -0.00265 0.00379
Br26 0.00105 -0.00050 -0.00125
Br27 -0.00120 -0.00030 -0.00154
Br28 0.00152 -0.00006 0.00230
Br29 -0.00076 0.00367 -0.00121
Br30 0.00185 -0.00019 -0.00235
Br31 0.00069 -0.00080 -0.00183
Br32 0.00243 0.00321 -0.00010
Br33 -0.00185 0.00053 0.00216
Br34 -0.00041 -0.00007 0.00005
Br35 -0.00254 -0.00298 -0.00046
Br36 0.00106 0.00006 0.00178
Sn1 0.05730 0.00078 0.07423
Sn2 0.00013 -0.00110 0.00094
Pb1 0.00099 0.00104 -0.00106

Br12 moved by -0.01500 0.00000 0.00000
Ti1 -0.00002 -0.00059 -0.00022
Ti2 0.00074 -0.00266 0.00013
Ti3 -0.00054 0.00187 0.00320
Ti4 0.00006 -0.00013 0.00116
Ti5 0.00166 0.00405 -0.00013
Ti6 0.00080 0.00056 -0.00086
Br1 0.00084 -0.00051 -0.00075
Br2 0.00134 -0.00026 0.00060
Br3 -0.00384 0.00137 -0.00201
Br4 0.00207 0.00026 0.00193
Br5 -0.00117 0.00092 0.00066
Br6 0.00200 0.00019 0.00215
Br7 -0.00246 -0.00429 0.00010
Br8 -0.00025 -0.00040 -0.00108
Br9 -0.00187 0.00066 0.00153
Br10 0.00064 -0.00012 -0.00055
Br11 -0.00325 -0.00400 0.00105
Br12 0.06916 0.00046 0.07294
Br13 -0.00126 0.00084 0.00011
Br14 0.00022 0.00016 -0.00022
Br15 0.00013 -0.00002 0.00064
Br16 0.00080 0.00004 -0.00155
Br17 -0.00117 0.00214 0.00036
Br18 0.00278 -0.00055 -0.00414
Br19 -0.00323 -0.00306 -0.00447
Br20 0.00208 0.00316 0.00007
Br21 0.00010 -0.00042 -0.00032
Br22 0.00098 -0.00238 0.00018
Br23 -0.00173 -0.00269 0.00007
Br24 -0.00008 0.00067 -0.00058
Br25 -0.00439 0.00353 -0.00498
Br26 0.00132 -0.00049 -0.00162
Br27 -0.00140 -0.00029 -0.00184
Br28 0.00088 -0.00005 0.00105
Br29 -0.00241 0.00097 0.00077
Br30 0.00053 0.00009 -0.00140
Br31 -0.00200 0.00219 0.00096
Br32 0.00197 0.00209 -0.00014
Br33 -0.00180 0.00071 0.00218
Br34 -0.00044 0.00006 -0.00030
Br35 -0.00224 -0.00258 -0.00055
Br36 0.00095 -0.00001 0.00145
Sn1 -0.05558 -0.00195 -0.06798
Sn2 -0.00166 -0.00014 0.00195
Pb1 0.00071 0.00061 0.00045

Br12 moved by 0.00629 0.01362 0.00000
Ti1 0.00124 0.00029 -0.00037
Ti2 0.00045 -0.00326 0.00018
Ti3 0.00040 0.00198 0.00097
Ti4 -0.00219 -0.00040 0.00099
Ti5 0.00190 0.00342 -0.00098
Ti6 -0.00052 -0.00167 -0.00097
Br1 0.00059 -0.00023 -0.00059
Br2 -0.00061 -0.00199 -0.00093
Br3 -0.00167 -0.00002 -0.00206
Br4 0.00246 0.00015 0.00245
Br5 -0.00140 0.00113 0.00074
Br6 0.00179 0.00007 0.00201
Br7 -0.00230 -0.00404 0.00014
Br8 -0.00007 -0.00018 -0.00092
Br9 -0.00025 0.00001 0.00131
Br10 0.00047 0.00002 -0.00048
Br11 -0.00007 -0.00057 -0.00018
Br12 -0.03008 -0.01621 -0.03321
Br13 -0.00154 0.00110 0.00021
Br14 -0.00049 0.00360 0.00052
Br15 0.00087 0.00032 0.00135
Br16 0.00107 0.00207 -0.00210
Br17 -0.00184 0.00279 0.00035
Br18 0.00150 -0.00056 -0.00261
Br19 0.00580 0.00284 0.00467
Br20 0.00250 0.00375 0.00001
Br21 -0.00014 -0.00045 -0.00020
Br22 0.00158 -0.00306 0.00007
Br23 -0.00168 -0.00255 0.00007
Br24 0.00000 0.00072 -0.00027
Br25 -0.00283 -0.00011 -0.00165
Br26 0.00109 -0.00050 -0.00129
Br27 -0.00127 -0.00028 -0.00166
Br28 0.00134 -0.00001 0.00194
Br29 -0.00051 0.00390 -0.00131
Br30 0.00129 0.00000 -0.00203
Br31 -0.00141 0.00110 0.00011
Br32 0.00238 0.00294 -0.00015
Br33 -0.00172 0.00058 0.00203
Br34 -0.00046 -0.00001 -0.00006
Br35 -0.00247 -0.00293 -0.00051
Br36 0.00108 0.00001 0.00176
Sn1 0.02482 0.00650 0.03229
Sn2 -0.00030 -0.00111 0.00025
Pb1 0.00121 0.00085 0.00011

Br12 moved by -0.00629 -0.01362 0.00000
Ti1 0.00044 -0.00053 -0.00118
Ti2 0.00082 -0.00214 -0.00019
Ti3 -0.00015 0.00173 0.00232
Ti4 0.00038 -0.00068 -0.00103
Ti5 0.00175 0.00407 -0.00016
Ti6 -0.00001 0.00050 -0.00048
Br1 0.00086 -0.00060 -0.00082
Br2 0.00062 0.00132 -0.00007
Br3 -0.00092 -0.00005 -0.00191
Br4 0.00217 0.00019 0.00196
Br5 -0.00127 0.00110 0.00066
Br6 0.00222 0.00022 0.00239
Br7 -0.00249 -0.00434 0.00011
Br8 -0.00002 -0.00024 -0.00091
Br9 -0.00169 0.00019 0.00261
Br10 0.00075 -0.00030 -0.00056
Br11 -0.00314 -0.00380 0.00116
Br12 0.02939 0.01684 0.03204
Br13 -0.00128 0.00086 0.00011
Br14 0.00020 -0.00275 -0.00072
Br15 0.00027 -0.00051 0.00145
Br16 0.00012 -0.00219 -0.00064
Br17 -0.00106 0.00203 0.00033
Br18 0.00229 -0.00049 -0.00355
Br19 -0.00499 -0.00230 -0.00504
Br20 0.00195 0.00295 0.00008
Br21 -0.00017 -0.00044 -0.00027
Br22 0.00102 -0.00246 0.00028
Br23 -0.00199 -0.00302 0.00012
Br24 -0.00019 0.00070 -0.00072
Br25 0.00130 0.00109 0.00035
Br26 0.00128 -0.00049 -0.00158
Br27 -0.00132 -0.00031 -0.00171
Br28 0.00106 -0.00010 0.00140
Br29 -0.00264 0.00076 0.00087
Br30 0.00109 -0.00010 -0.00172
Br31 0.00006 0.00033 -0.00093
Br32 0.00203 0.00236 -0.00008
Br33 -0.00193 0.00067 0.00230
Br34 -0.00039 -0.00001 -0.00018
Br35 -0.00232 -0.00263 -0.00050
Br36 0.00092 0.00004 0.00148
Sn1 -0.02428 -0.00812 -0.02900
Sn2 -0.00123 -0.00010 0.00267
Pb1 0.00048 0.00081 -0.00074

Br12 moved by 0.00629 0.00013 0.01362
Ti1 0.00088 0.00123 -0.00149
Ti2 0.00015 -0.00255 -0.00011
Ti3 0.00106 0.00178 -0.00006
Ti4 -0.00290 -0.00028 0.00080
Ti5 0.00201 0.00292 -0.00165
Ti6 -0.00136 -0.00138 -0.00016
Br1 0.00058 -0.00009 -0.00065
Br2 0.00017 -0.00045 0.00807
Br3 -0.00134 -0.00014 -0.00178
Br4 0.00244 0.00004 0.00222
Br5 -0.00166 0.00140 0.00075
Br6 0.00227 0.00013 0.00260
Br7 -0.00221 -0.00393 0.00016
Br8 0.00026 0.00005 -0.00048
Br9 0.00095 -0.00082 0.00197
Br10 0.00077 -0.00031 -0.00053
Br11 -0.00123 -0.00155 0.00081
Br12 -0.10125 -0.00137 -0.15225
Br13 -0.00167 0.00137 0.00021
Br14 -0.00047 0.00130 -0.00005
Br15 0.00128 -0.00073 0.00299
Br16 0.00033 -0.00045 -0.00126
Br17 -0.00156 0.00251 0.00030
Br18 0.00101 -0.00050 -0.00142
Br19 0.00503 0.00348 0.00279
Br20 0.00240 0.00357 0.00002
Br21 -0.00044 -0.00062 0.00030
Br22 0.00173 -0.00321 0.00005
Br23 -0.00211 -0.00319 0.00011
Br24 0.00005 0.00079 -0.00017
Br25 0.00390 -0.00244 0.00242
Br26 0.00087 -0.00050 -0.00093
Br27 -0.00111 -0.00030 -0.00141
Br28 0.00146 -0.00007 0.00226
Br29 -0.00192 0.00138 0.00008
Br30 0.00192 -0.00022 -0.00240
Br31 -0.00148 0.00169 0.00001
Br32 0.00264 0.00320 -0.00007
Br33 -0.00175 0.00053 0.00201
Br34 -0.00018 -0.00040 0.00065
Br35 -0.00263 -0.00304 -0.00044
Br36 0.00125 0.00009 0.00202
Sn1 0.09183 0.00146 0.13607
Sn2 -0.00044 -0.00236 0.00043
Pb1 0.00043 0.00199 -0.00283

Br12 moved by -0.00629 -0.00013 -0.01362
Ti1 0.00079 -0.00151 -0.00006
Ti2 0.00112 -0.00284 0.00010
Ti3 -0.00081 0.00193 0.00334
Ti4 0.00106 -0.00080 -0.00089
Ti5 0.00165 0.00457 0.00051
Ti6 0.00080 0.00017 -0.00128
Br1 0.00086 -0.00074 -0.00075
Br2 -0.00019 -0.00023 -0.00874
Br3 -0.00122 0.00007 -0.00217
Br4 0.00220 0.00029 0.00220
Br5 -0.00101 0.00083 0.00066
Br6 0.00175 0.00016 0.00182
Br7 -0.00258 -0.00446 0.00008
Br8 -0.00037 -0.00049 -0.00135
Br9 -0.00295 0.00105 0.00193
Br10 0.00044 0.00002 -0.00052
Br11 -0.00191 -0.00275 0.00014
Br12 0.09393 0.00149 0.14220
Br13 -0.00115 0.00060 0.00010
Br14 0.00017 -0.00030 -0.00012
Br15 -0.00013 0.00058 -0.00021
Br16 0.00084 0.00021 -0.00144
Br17 -0.00135 0.00232 0.00038
Br18 0.00278 -0.00055 -0.00480
Br19 -0.00419 -0.00289 -0.00317
Br20 0.00205 0.00312 0.00007
Br21 0.00012 -0.00027 -0.00078
Br22 0.00086 -0.00231 0.00031
Br23 -0.00157 -0.00238 0.00008
Br24 -0.00024 0.00063 -0.00081
Br25 -0.00527 0.00330 -0.00363
Br26 0.00151 -0.00050 -0.00194
Br27 -0.00148 -0.00029 -0.00196
Br28 0.00093 -0.00004 0.00107
Br29 -0.00128 0.00323 -0.00047
Br30 0.00047 0.00012 -0.00136
Br31 0.00012 -0.00025 -0.00082
Br32 0.00178 0.00211 -0.00017
Br33 -0.00189 0.00071 0.00232
Br34 -0.00067 0.00039 -0.00090
Br35 -0.00216 -0.00252 -0.00058
Br36 0.00076 -0.00003 0.00121
Sn1 -0.08475 -0.00253 -0.12425
Sn2 -0.00108 0.00115 0.00245
Pb1 0.00126 -0.00034 0.00221

Br13 moved by 0.01500 0.00000 0.00000
Ti1 -0.00005 -0.00017 -0.00179
Ti2 -0.00036 -0.00376 -0.00050
Ti3 -0.00126 0.00161 0.00175
Ti4 -0.00026 -0.00094 -0.00066
Ti5 0.07578 -0.07754 0.00148
Ti6 -0.00011 0.00013 -0.00133
Br1 0.00072 -0.00069 -0.00091
Br2 0.00034 0.00003 -0.00022
Br3 -0.00116 -0.00006 -0.00170
Br4 0.00245 0.00014 0.00239
Br5 -0.00102 0.00071 0.00069
Br6 0.00351 0.00056 0.00377
Br7 -0.01089 -0.00708 -0.00019
Br8 -0.00027 -0.00064 -0.00072
Br9 -0.00149 0.00013 0.00245
Br10 0.00034 0.00005 -0.00048
Br11 -0.00180 -0.00251 0.00050
Br12 -0.00057 0.00006 -0.00083
Br13 -0.08220 0.08753 -0.00113
Br14 -0.00009 0.00043 -0.00020
Br15 0.00052 -0.00022 0.00152
Br16 0.00031 -0.00007 -0.00109
Br17 -0.00131 0.00211 0.00043
Br18 0.00351 -0.00143 -0.00317
Br19 0.00004 -0.00006 -0.00081
Br20 0.00361 0.00505 -0.00029
Br21 -0.00044 -0.00120 0.00024
Br22 0.00104 -0.00237 0.00009
Br23 -0.00142 -0.00236 0.00007
Br24 -0.00024 0.00052 -0.00078
Br25 -0.00073 0.00031 -0.00071
Br26 0.00617 -0.00209 -0.00618
Br27 -0.00089 -0.00035 -0.00109
Br28 0.00250 -0.00085 0.00173
Br29 -0.00134 0.00207 -0.00034
Br30 0.00100 -0.00012 -0.00156
Br31 -0.00080 0.00044 -0.00046
Br32 0.00219 0.00262 -0.00011
Br33 -0.00153 0.00059 0.00190
Br34 0.00025 0.00034 -0.00085
Br35 -0.00213 -0.00214 -0.00052
Br36 0.00562 -0.00160 0.00663
Sn1 0.00105 0.00011 0.00250
Sn2 -0.00056 0.00016 0.00210
Pb1 0.00199 0.00255 -0.00163

Br13 moved by -0.01500 0.00000 0.00000
Ti1 0.00170 -0.00010 0.00024
Ti2 0.00162 -0.00166 0.00047
Ti3 0.00150 0.00209 0.00152
Ti4 -0.00157 -0.00013 0.00065
Ti5 -0.07357 0.08850 -0.00271
Ti6 -0.00043 -0.00132 -0.00011
Br1 0.00072 -0.00014 -0.00049
Br2 -0.00034 -0.00071 -0.00074
Br3 -0.00145 0.00000 -0.00227
Br4 0.00219 0.00020 0.00203
Br5 -0.00164 0.00152 0.00071
Br6 0.00054 -0.00024 0.00069
Br7 0.00620 -0.00133 0.00044
Br8 0.00018 0.00023 -0.00110
Br9 -0.00043 0.00006 0.00144
Br10 0.00087 -0.00033 -0.00057
Br11 -0.00135 -0.00182 0.00044
Br12 -0.00028 0.00021 -0.00040
Br13 0.08070 -0.08911 0.00151
Br14 -0.00021 0.00055 0.00001
Br15 0.00063 0.00005 0.00130
Br16 0.00087 -0.00016 -0.00162
Br17 -0.00159 0.00272 0.00025
Br18 0.00032 0.00034 -0.00297
Br19 0.00066 0.00053 0.00038
Br20 0.00088 0.00169 0.00036
Br21 0.00011 0.00031 -0.00070
Br22 0.00156 -0.00315 0.00027
Br23 -0.00224 -0.00319 0.00012
Br24 0.00005 0.00090 -0.00021
Br25 -0.00078 0.00067 -0.00057
Br26 -0.00386 0.00117 0.00335
Br27 -0.00169 -0.00024 -0.00227
Br28 -0.00006 0.00070 0.00159
Br29 -0.00185 0.00254 -0.00006
Br30 0.00139 0.00002 -0.00220
Br31 -0.00056 0.00098 -0.00037
Br32 0.00222 0.00268 -0.00013
Br33 -0.00210 0.00065 0.00243
Br34 -0.00113 -0.00034 0.00063
Br35 -0.00265 -0.00341 -0.00050
Br36 -0.00367 0.00172 -0.00342
Sn1 -0.00026 -0.00132 0.00080
Sn2 -0.00096 -0.00137 0.00080
Pb1 -0.00026 -0.00094 0.00100

Br13 moved by 0.00629 0.01362 0.00000
Ti1 0.00132 0.00013 -0.00030
Ti2 0.00125 -0.00218 0.00029
Ti3 0.00181 0.00157 0.00151
Ti4 -0.00141 -0.00015 0.00042
Ti5 -0.04297 0.08517 -0.00190
Ti6 -0.00039 -0.00133 -0.00021
Br1 0.00069 -0.00018 -0.00060
Br2 0.00085 0.00040 0.00062
Br3 -0.00142 0.00000 -0.00218
Br4 0.00221 0.00019 0.00206
Br5 -0.00174 0.00161 0.00071
Br6 0.00262 0.00097 0.00248
Br7 -0.00403 0.00335 -0.00004
Br8 0.00001 0.00010 -0.00102
Br9 -0.00050 0.00009 0.00163
Br10 0.00065 -0.00014 -0.00060
Br11 -0.00136 -0.00181 0.00045
Br12 -0.00035 0.00017 -0.00039
Br13 0.04552 -0.08748 0.00190
Br14 -0.00018 0.00057 -0.00001
Br15 0.00055 0.00003 0.00136
Br16 0.00070 -0.00013 -0.00147
Br17 -0.00162 0.00269 0.00033
Br18 0.00106 -0.00017 -0.00266
Br19 0.00049 0.00022 0.00038
Br20 0.00276 0.00360 -0.00057
Br21 -0.00022 0.00118 -0.00028
Br22 0.00154 -0.00311 0.00030
Br23 -0.00203 -0.00300 0.00013
Br24 -0.00001 0.00087 -0.00020
Br25 -0.00084 0.00064 -0.00059
Br26 -0.00112 -0.00300 0.00388
Br27 -0.00152 -0.00030 -0.00198
Br28 0.00054 0.00028 0.00135
Br29 -0.00168 0.00228 -0.00012
Br30 0.00133 -0.00001 -0.00217
Br31 -0.00057 0.00102 -0.00034
Br32 0.00219 0.00263 -0.00010
Br33 -0.00195 0.00065 0.00228
Br34 0.00154 0.00193 -0.00169
Br35 -0.00287 -0.00320 -0.00050
Br36 -0.00111 -0.00272 -0.00381
Sn1 0.00036 -0.00111 0.00056
Sn2 -0.00092 -0.00142 0.00089
Pb1 0.00081 -0.00090 0.00020

Br13 moved by -0.00629 -0.01362 0.00000
Ti1 0.00037 -0.00042 -0.00120
Ti2 0.00004 -0.00318 -0.00030
Ti3 -0.00157 0.00213 0.00177
Ti4 -0.00041 -0.00094 -0.00044
Ti5 0.04478 -0.07658 0.00071
Ti6 -0.00015 0.00016 -0.00123
Br1 0.00076 -0.00066 -0.00081
Br2 -0.00087 -0.00110 -0.00162
Br3 -0.00118 -0.00006 -0.00179
Br4 0.00242 0.00014 0.00236
Br5 -0.00093 0.00062 0.00070
Br6 0.00140 -0.00065 0.00193
Br7 -0.00086 -0.01151 0.00028
Br8 -0.00010 -0.00053 -0.00081
Br9 -0.00143 0.00010 0.00227
Br10 0.00057 -0.00016 -0.00045
Br11 -0.00180 -0.00253 0.00050
Br12 -0.00049 0.00011 -0.00086
Br13 -0.04641 0.08828 -0.00156
Br14 -0.00012 0.00041 -0.00017
Br15 0.00060 -0.00021 0.00146
Br16 0.00049 -0.00010 -0.00126
Br17 -0.00128 0.00213 0.00035
Br18 0.00272 -0.00089 -0.00351
Br19 0.00021 0.00027 -0.00083
Br20 0.00170 0.00309 0.00064
Br21 -0.00009 -0.00215 -0.00019
Br22 0.00106 -0.00240 0.00005
Br23 -0.00164 -0.00256 0.00006
Br24 -0.00018 0.00054 -0.00079
Br25 -0.00067 0.00033 -0.00070
Br26 0.00353 0.00197 -0.00673
Br27 -0.00107 -0.00029 -0.00140
Br28 0.00187 -0.00039 0.00200
Br29 -0.00153 0.00235 -0.00028
Br30 0.00106 -0.00009 -0.00158
Br31 -0.00078 0.00040 -0.00048
Br32 0.00222 0.00268 -0.00014
Br33 -0.00170 0.00059 0.00206
Br34 -0.00246 -0.00201 0.00151
Br35 -0.00191 -0.00235 -0.00051
Br36 0.00315 0.00273 0.00703
Sn1 0.00039 -0.00009 0.00280
Sn2 -0.00060 0.00023 0.00201
Pb1 0.00088 0.00259 -0.00084

Br13 moved by 0.00629 0.00013 0.01362
Ti1 0.00032 0.00001 -0.00155
Ti2 0.00028 -0.00295 -0.00018
Ti3 -0.00054 0.00176 0.00118
Ti4 -0.00037 -0.00077 -0.00053
Ti5 0.03426 -0.03208 0.01328
Ti6 -0.00025 -0.00018 -0.00104
Br1 0.00068 -0.00054 -0.00085
Br2 0.00062 0.00014 0.00003
Br3 -0.00120 -0.00004 -0.00178
Br4 0.00240 0.00015 0.00233
Br5 -0.00119 0.00092 0.00071
Br6 0.00348 0.00073 0.00361
Br7 -0.00624 -0.00541 -0.00028
Br8 -0.00013 -0.00039 -0.00082
Br9 -0.00155 0.00018 0.00363
Br10 0.00053 -0.00016 -0.00046
Br11 -0.00169 -0.00234 0.00049
Br12 -0.00043 0.00014 -0.00067
Br13 -0.03610 0.03912 -0.01557
Br14 -0.00015 0.00047 -0.00012
Br15 0.00057 -0.00011 0.00143
Br16 0.00037 -0.00009 -0.00118
Br17 -0.00135 0.00227 0.00033
Br18 0.00301 -0.00130 -0.00254
Br19 0.00045 0.00047 0.00171
Br20 0.00218 0.00347 0.00028
Br21 -0.00028 -0.00066 0.00001
Br22 0.00110 -0.00241 0.00015
Br23 -0.00164 -0.00256 0.00011
Br24 -0.00014 0.00064 -0.00063
Br25 -0.00078 0.00044 -0.00070
Br26 0.00155 0.00277 -0.00543
Br27 -0.00116 -0.00033 -0.00153
Br28 0.00146 -0.00005 0.00230
Br29 -0.00137 0.00207 -0.00027
Br30 0.00109 -0.00009 -0.00174
Br31 -0.00073 0.00061 -0.00044
Br32 0.00214 0.00252 -0.00015
Br33 -0.00173 0.00060 0.00210
Br34 -0.00108 -0.00048 0.00022
Br35 -0.00226 -0.00249 -0.00048
Br36 0.00470 -0.00464 0.00213
Sn1 0.00055 -0.00065 0.00205
Sn2 -0.00060 -0.00035 0.00173
Pb1 0.00121 0.00159 -0.00085

Br13 moved by -0.00629 -0.00013 -0.01362
Ti1 0.00134 -0.00029 0.00000
Ti2 0.00100 -0.00245 0.00016
Ti3 0.00077 0.00195 0.00210
Ti4 -0.00144 -0.00031 0.00049
Ti5 -0.03032 0.03946 -0.01397
Ti6 -0.00029 -0.00100 -0.00041
Br1 0.00077 -0.00029 -0.00055
Br2 -0.00063 -0.00083 -0.00100
Br3 -0.00141 -0.00001 -0.00219
Br4 0.00223 0.00018 0.00210
Br5 -0.00148 0.00130 0.00069
Br6 0.00059 -0.00041 0.00084
Br7 0.00144 -0.00302 0.00050
Br8 0.00005 -0.00003 -0.00100
Br9 -0.00039 0.00001 0.00037
Br10 0.00068 -0.00013 -0.00059
Br11 -0.00147 -0.00199 0.00046
Br12 -0.00041 0.00014 -0.00057
Br13 0.03307 -0.03711 0.01547
Br14 -0.00015 0.00051 -0.00007
Br15 0.00058 -0.00007 0.00138
Br16 0.00081 -0.00014 -0.00154
Br17 -0.00155 0.00255 0.00035
Br18 0.00081 0.00022 -0.00360
Br19 0.00026 0.00001 -0.00224
Br20 0.00227 0.00322 -0.00018
Br21 -0.00004 -0.00024 -0.00047
Br22 0.00149 -0.00310 0.00021
Br23 -0.00202 -0.00299 0.00008
Br24 -0.00005 0.00077 -0.00036
Br25 -0.00073 0.00053 -0.00058
Br26 0.00082 -0.00377 0.00254
Br27 -0.00143 -0.00026 -0.00185
Br28 0.00095 -0.00006 0.00105
Br29 -0.00183 0.00254 -0.00013
Br30 0.00129 -0.00001 -0.00201
Br31 -0.00063 0.00081 -0.00038
Br32 0.00227 0.00278 -0.00009
Br33 -0.00191 0.00065 0.00224
Br34 0.00023 0.00045 -0.00046
Br35 -0.00252 -0.00307 -0.00054
Br36 -0.00281 0.00483 0.00110
Sn1 0.00020 -0.00058 0.00126
Sn2 -0.00092 -0.00085 0.00117
Pb1 0.00048 0.00009 0.00021

Br14 moved by 0.01500 0.00000 0.00000
Ti1 -0.00022 -0.00123 -0.00081
Ti2 0.00228 -0.00436 0.00051
Ti3 0.00021 0.00149 0.00203
Ti4 -0.00054 -0.00096 -0.00032
Ti5 0.00202 0.00405 -0.00023
Ti6 -0.00061 -0.00079 -0.00117
Br1 0.00527 -0.00400 -0.00532
Br2 -0.00004 -0.00039 -0.00053
Br3 -0.00129 -0.00001 -0.00197
Br4 0.00240 0.00015 0.00263
Br5 -0.00146 0.00127 0.00068
Br6 0.00264 0.00003 0.00261
Br7 -0.00255 -0.00435 0.00009
Br8 0.00021 0.00007 -0.00062
Br9 -0.00117 0.00000 0.00224
Br10 -0.00006 0.00083 -0.00136
Br11 -0.00027 -0.00234 -0.00054
Br12 -0.00079 -0.00008 -0.00080
Br13 -0.00135 0.00092 0.00013
Br14 -0.07510 -0.00050 0.08010
Br15 0.00181 0.00025 0.00359
Br16 0.00087 -0.00023 -0.00168
Br17 -0.00028 0.00268 -0.00056
Br18 0.00194 -0.00049 -0.00323
Br19 0.00023 0.00014 -0.00028
Br20 0.00236 0.00359 0.00000
Br21 -0.00014 -0.00031 -0.00009
Br22 0.00097 -0.00266 0.00019
Br23 -0.00021 -0.00104 0.00059
Br24 -0.00140 0.00062 0.00015
Br25 -0.00003 0.00137 0.00022
Br26 0.00120 -0.00055 -0.00153
Br27 -0.00157 -0.00025 -0.00201
Br28 0.00111 -0.00004 0.00153
Br29 -0.00186 0.00254 -0.00016
Br30 0.00127 -0.00004 -0.00197
Br31 0.00298 0.00404 -0.00438
Br32 0.00231 0.00285 -0.00015
Br33 -0.00123 -0.00026 0.00373
Br34 0.00074 -0.00050 -0.00004
Br35 -0.00226 -0.00266 -0.00051
Br36 0.00089 0.00001 0.00146
Sn1 0.00117 -0.00023 0.00199
Sn2 0.06009 0.00120 -0.07263
Pb1 -0.00054 0.00018 -0.00161

Br14 moved by -0.01500 0.00000 0.00000
Ti1 0.00190 0.00095 -0.00073
Ti2 -0.00103 -0.00103 -0.00049
Ti3 0.00005 0.00222 0.00125
Ti4 -0.00128 -0.00013 0.00029
Ti5 0.00163 0.00344 -0.00091
Ti6 0.00008 -0.00039 -0.00028
Br1 -0.00373 0.00306 0.00382
Br2 0.00006 -0.00029 -0.00044
Br3 -0.00131 -0.00005 -0.00201
Br4 0.00224 0.00018 0.00179
Br5 -0.00121 0.00097 0.00072
Br6 0.00137 0.00026 0.00179
Br7 -0.00224 -0.00404 0.00015
Br8 -0.00030 -0.00049 -0.00121
Br9 -0.00077 0.00019 0.00167
Br10 0.00129 -0.00113 0.00031
Br11 -0.00293 -0.00197 0.00154
Br12 -0.00005 0.00033 -0.00045
Br13 -0.00147 0.00105 0.00019
Br14 0.07356 0.00143 -0.07707
Br15 -0.00067 -0.00043 -0.00081
Br16 0.00031 0.00000 -0.00103
Br17 -0.00266 0.00213 0.00128
Br18 0.00184 -0.00056 -0.00293
Br19 0.00047 0.00033 -0.00017
Br20 0.00208 0.00311 0.00009
Br21 -0.00017 -0.00059 -0.00039
Br22 0.00161 -0.00284 0.00016
Br23 -0.00349 -0.00456 -0.00042
Br24 0.00120 0.00080 -0.00112
Br25 -0.00146 -0.00039 -0.00148
Br26 0.00117 -0.00044 -0.00133
Br27 -0.00102 -0.00034 -0.00136
Br28 0.00130 -0.00007 0.00180
Br29 -0.00134 0.00208 -0.00024
Br30 0.00111 -0.00005 -0.00178
Br31 -0.00426 -0.00253 0.00347
Br32 0.00210 0.00246 -0.00009
Br33 -0.00238 0.00148 0.00063
Br34 -0.00161 0.00050 -0.00021
Br35 -0.00253 -0.00290 -0.00051
Br36 0.00112 0.00004 0.00178
Sn1 -0.00042 -0.00095 0.00135
Sn2 -0.06041 -0.00233 0.07239
Pb1 0.00223 0.00150 0.00100

Br14 moved by 0.00629 0.01362 0.00000
Ti1 0.00060 -0.00128 -0.00048
Ti2 0.00068 -0.00319 0.00041
Ti3 0.00017 0.00156 0.00203
Ti4 -0.00030 -0.00154 -0.00010
Ti5 0.00195 0.00370 -0.00068
Ti6 -0.00049 -0.00232 -0.00085
Br1 -0.00156 -0.00093 0.00031
Br2 -0.00009 -0.00039 -0.00035
Br3 -0.00142 -0.00004 -0.00220
Br4 0.00236 0.00025 0.00239
Br5 -0.00145 0.00122 0.00068
Br6 0.00209 0.00020 0.00233
Br7 -0.00240 -0.00422 0.00014
Br8 0.00009 -0.00033 -0.00107
Br9 -0.00113 0.00003 0.00224
Br10 0.00038 0.00022 -0.00077
Br11 -0.00076 -0.00135 0.00034
Br12 -0.00028 0.00314 -0.00006
Br13 -0.00144 0.00107 0.00016
Br14 -0.03216 -0.01455 0.03557
Br15 0.00047 0.00011 0.00110
Br16 0.00074 -0.00012 -0.00163
Br17 -0.00122 0.00342 -0.00028
Br18 0.00196 -0.00054 -0.00321
Br19 0.00042 0.00037 -0.00017
Br20 0.00236 0.00351 0.00009
Br21 -0.00012 -0.00049 -0.00027
Br22 0.00052 -0.00059 0.00025
Br23 -0.00022 -0.00113 0.00076
Br24 -0.00073 -0.00086 -0.00007
Br25 0.00033 0.00155 0.00044
Br26 0.00113 -0.00054 -0.00138
Br27 -0.00147 -0.00029 -0.00196
Br28 0.00112 -0.00005 0.00154
Br29 -0.00201 0.00272 -0.00019
Br30 0.00124 -0.00001 -0.00194
Br31 0.00474 0.00315 -0.00485
Br32 0.00247 0.00312 -0.00014
Br33 -0.00212 0.00085 0.00167
Br34 0.00007 -0.00002 -0.00037
Br35 -0.00230 -0.00264 -0.00053
Br36 0.00099 0.00001 0.00163
Sn1 0.00052 -0.00073 0.00084
Sn2 0.02618 0.00678 -0.03119
Pb1 0.00003 0.00118 -0.00020

Br14 moved by -0.00629 -0.01362 0.00000
Ti1 0.00108 0.00101 -0.00106
Ti2 0.00057 -0.00218 -0.00044
Ti3 0.00009 0.00215 0.00124
Ti4 -0.00154 0.00047 0.00008
Ti5 0.00170 0.00379 -0.00047
Ti6 -0.00004 0.00115 -0.00060
Br1 0.00299 0.00011 -0.00169
Br2 0.00010 -0.00029 -0.00061
Br3 -0.00119 -0.00002 -0.00177
Br4 0.00228 0.00008 0.00203
Br5 -0.00123 0.00101 0.00073
Br6 0.00191 0.00010 0.00207
Br7 -0.00239 -0.00417 0.00010
Br8 -0.00017 -0.00008 -0.00075
Br9 -0.00080 0.00016 0.00167
Br10 0.00084 -0.00051 -0.00027
Br11 -0.00240 -0.00298 0.00061
Br12 -0.00058 -0.00275 -0.00118
Br13 -0.00138 0.00090 0.00016
Br14 0.03197 0.01587 -0.03573
Br15 0.00069 -0.00029 0.00172
Br16 0.00043 -0.00010 -0.00109
Br17 -0.00170 0.00138 0.00098
Br18 0.00181 -0.00051 -0.00295
Br19 0.00028 0.00010 -0.00028
Br20 0.00208 0.00318 0.00000
Br21 -0.00020 -0.00040 -0.00020
Br22 0.00210 -0.00502 0.00010
Br23 -0.00350 -0.00448 -0.00060
Br24 0.00053 0.00228 -0.00088
Br25 -0.00180 -0.00056 -0.00169
Br26 0.00125 -0.00045 -0.00148
Br27 -0.00112 -0.00030 -0.00141
Br28 0.00128 -0.00006 0.00180
Br29 -0.00119 0.00190 -0.00021
Br30 0.00114 -0.00009 -0.00182
Br31 -0.00598 -0.00168 0.00394
Br32 0.00194 0.00218 -0.00009
Br33 -0.00151 0.00040 0.00267
Br34 -0.00091 -0.00001 0.00013
Br35 -0.00249 -0.00293 -0.00049
Br36 0.00101 0.00004 0.00161
Sn1 0.00026 -0.00044 0.00250
Sn2 -0.02788 -0.00844 0.03406
Pb1 0.00165 0.00048 -0.00043

Br14 moved by 0.00629 0.00013 0.01362
Ti1 0.00098 -0.00025 -0.00037
Ti2 0.00179 -0.00344 -0.00134
Ti3 0.00003 0.00234 0.00101
Ti4 -0.00131 -0.00013 0.00023
Ti5 0.00173 0.00329 -0.00121
Ti6 0.00152 -0.00068 -0.00149
Br1 -0.00064 -0.00032 -0.00165
Br2 -0.00013 -0.00028 -0.00027
Br3 -0.00129 -0.00001 -0.00196
Br4 0.00198 0.00017 0.00202
Br5 -0.00123 0.00085 0.00071
Br6 0.00188 0.00020 0.00212
Br7 -0.00227 -0.00393 0.00012
Br8 -0.00006 -0.00019 -0.00094
Br9 -0.00079 0.00012 0.00169
Br10 0.00037 0.00021 0.00038
Br11 -0.00251 -0.00232 0.00096
Br12 -0.00046 0.00064 -0.00072
Br13 -0.00148 0.00108 0.00017
Br14 0.03914 0.00261 -0.08040
Br15 0.00236 -0.00113 0.00329
Br16 0.00067 -0.00007 -0.00159
Br17 -0.00249 0.00264 0.00092
Br18 0.00175 -0.00054 -0.00288
Br19 0.00038 0.00050 -0.00020
Br20 0.00215 0.00329 0.00005
Br21 -0.00005 -0.00051 -0.00034
Br22 0.00164 -0.00300 0.00019
Br23 -0.00068 -0.00180 0.00099
Br24 -0.00157 0.00071 0.00813
Br25 0.00036 0.00202 0.00045
Br26 0.00103 -0.00049 -0.00124
Br27 -0.00099 -0.00029 -0.00110
Br28 0.00140 -0.00008 0.00201
Br29 -0.00169 0.00240 -0.00020
Br30 0.00056 -0.00004 -0.00108
Br31 -0.00191 0.00059 -0.00139
Br32 0.00211 0.00250 -0.00011
Br33 -0.00124 -0.00038 0.00463
Br34 -0.00030 -0.00030 0.00005
Br35 -0.00246 -0.00289 -0.00047
Br36 0.00121 0.00004 0.00199
Sn1 0.00069 -0.00197 0.00105
Sn2 -0.04113 -0.00184 0.06819
Pb1 0.00093 0.00069 -0.00042

Br14 moved by -0.00629 -0.00013 -0.01362
Ti1 0.00068 -0.00005 -0.00116
Ti2 -0.00049 -0.00199 0.00132
Ti3 0.00023 0.00137 0.00226
Ti4 -0.00052 -0.00095 -0.00025
Ti5 0.00192 0.00421 0.00006
Ti6 -0.00204 -0.00051 0.00007
Br1 0.00207 -0.00051 0.00027
Br2 0.00014 -0.00039 -0.00070
Br3 -0.00132 -0.00005 -0.00201
Br4 0.00265 0.00016 0.00239
Br5 -0.00145 0.00139 0.00069
Br6 0.00212 0.00010 0.00229
Br7 -0.00252 -0.00445 0.00012
Br8 -0.00002 -0.00023 -0.00089
Br9 -0.00114 0.00008 0.00222
Br10 0.00083 -0.00048 -0.00138
Br11 -0.00066 -0.00202 -0.00002
Br12 -0.00039 -0.00037 -0.00054
Br13 -0.00134 0.00088 0.00015
Br14 -0.04113 -0.00168 0.08135
Br15 -0.00127 0.00102 -0.00051
Br16 0.00052 -0.00015 -0.00114
Br17 -0.00043 0.00219 -0.00025
Br18 0.00203 -0.00051 -0.00327
Br19 0.00032 -0.00002 -0.00025
Br20 0.00230 0.00340 0.00005
Br21 -0.00027 -0.00038 -0.00012
Br22 0.00096 -0.00250 0.00016
Br23 -0.00302 -0.00379 -0.00083
Br24 0.00139 0.00071 -0.00937
Br25 -0.00183 -0.00100 -0.00170
Br26 0.00134 -0.00051 -0.00162
Br27 -0.00161 -0.00030 -0.00227
Br28 0.00100 -0.00003 0.00133
Br29 -0.00152 0.00222 -0.00020
Br30 0.00183 -0.00005 -0.00267
Br31 0.00055 0.00083 0.00058
Br32 0.00231 0.00281 -0.00013
Br33 -0.00235 0.00158 -0.00023
Br34 -0.00055 0.00028 -0.00029
Br35 -0.00233 -0.00267 -0.00054
Br36 0.00080 0.00001 0.00126
Sn1 0.00008 0.00074 0.00229
Sn2 0.04134 0.00068 -0.06630
Pb1 0.00075 0.00097 -0.00023

Br15 moved by 0.01500 0.00000 0.00000
Ti1 0.00120 0.00019 -0.00039
Ti2 0.00078 -0.00290 -0.00027
Ti3 -0.00119 0.00166 0.00264
Ti4 0.00012 -0.00094 -0.00067
Ti5 0.00184 0.00371 -0.00083
Ti6 0.00165 0.00140 -0.00098
Br1 0.00099 -0.00055 -0.00068
Br2 -0.00016 -0.00035 -0.00034
Br3 -0.00129 0.00003 -0.00195
Br4 0.00288 0.00110 0.00047
Br5 -0.00110 0.00073 0.00073
Br6 0.00177 0.00026 0.00187
Br7 -0.00224 -0.00402 0.00010
Br8 0.00187 0.00087 0.00223
Br9 -0.00131 0.00027 0.00226
Br10 0.00049 -0.00006 -0.00051
Br11 -0.00245 -0.00342 0.00154
Br12 0.00002 0.00027 -0.00004
Br13 -0.00146 0.00098 0.00018
Br14 0.00110 -0.00021 0.00136
Br15 -0.05765 0.00049 -0.05961
Br16 0.00063 -0.00014 -0.00142
Br17 -0.00126 0.00210 0.00038
Br18 0.00331 -0.00018 -0.00487
Br19 0.00052 0.00041 -0.00010
Br20 0.00227 0.00339 0.00008
Br21 -0.00023 -0.00046 -0.00220
Br22 0.00116 -0.00261 0.00020
Br23 -0.00208 -0.00281 0.00010
Br24 0.00270 -0.00107 -0.00154
Br25 -0.00068 0.00035 -0.00043
Br26 0.00110 -0.00066 -0.00135
Br27 -0.00128 -0.00027 -0.00160
Br28 0.00106 -0.00005 0.00164
Br29 -0.00155 0.00218 -0.00018
Br30 0.00093 -0.00011 -0.00159
Br31 -0.00060 0.00092 -0.00024
Br32 0.00288 0.00129 -0.00101
Br33 -0.00191 0.00064 0.00226
Br34 0.00100 -0.00081 0.00263
Br35 -0.00158 -0.00227 -0.00033
Br36 0.00111 0.00002 0.00178
Sn1 0.00047 -0.00038 0.00128
Sn2 -0.00229 -0.00042 -0.00006
Pb1 0.04847 0.00146 0.05942

Br15 moved by -0.01500 0.00000 0.00000
Ti1 0.00046 -0.00048 -0.00115
Ti2 0.00050 -0.00250 0.00026
Ti3 0.00145 0.00205 0.00065
Ti4 -0.00194 -0.00011 0.00065
Ti5 0.00182 0.00379 -0.00031
Ti6 -0.00217 -0.00258 -0.00044
Br1 0.00045 -0.00028 -0.00072
Br2 0.00018 -0.00032 -0.00062
Br3 -0.00132 -0.00008 -0.00203
Br4 0.00171 -0.00080 0.00397
Br5 -0.00158 0.00151 0.00068
Br6 0.00224 0.00002 0.00254
Br7 -0.00255 -0.00437 0.00014
Br8 -0.00203 -0.00137 -0.00413
Br9 -0.00062 -0.00009 0.00165
Br10 0.00073 -0.00023 -0.00054
Br11 -0.00072 -0.00092 -0.00060
Br12 -0.00085 0.00001 -0.00119
Br13 -0.00135 0.00099 0.00014
Br14 -0.00138 0.00117 -0.00151
Br15 0.05967 -0.00062 0.06491
Br16 0.00055 -0.00009 -0.00130
Br17 -0.00164 0.00273 0.00030
Br18 0.00050 -0.00085 -0.00132
Br19 0.00019 0.00007 -0.00035
Br20 0.00218 0.00330 0.00002
Br21 -0.00008 -0.00043 0.00172
Br22 0.00144 -0.00291 0.00015
Br23 -0.00158 -0.00274 0.00009
Br24 -0.00283 0.00243 0.00050
Br25 -0.00082 0.00062 -0.00085
Br26 0.00128 -0.00033 -0.00152
Br27 -0.00131 -0.00032 -0.00177
Br28 0.00133 -0.00006 0.00169
Br29 -0.00165 0.00244 -0.00022
Br30 0.00146 0.00001 -0.00217
Br31 -0.00076 0.00050 -0.00059
Br32 0.00150 0.00404 0.00081
Br33 -0.00173 0.00061 0.00208
Br34 -0.00192 0.00088 -0.00294
Br35 -0.00321 -0.00329 -0.00068
Br36 0.00090 0.00003 0.00145
Sn1 0.00030 -0.00081 0.00206
Sn2 0.00079 -0.00079 0.00293
Pb1 -0.04758 0.00020 -0.06244

Br15 moved by 0.00629 0.01362 0.00000
Ti1 0.00056 -0.00078 -0.00054
Ti2 0.00069 -0.00295 -0.00050
Ti3 -0.00036 0.00222 0.00253
Ti4 -0.00035 -0.00048 -0.00113
Ti5 0.00163 0.00315 -0.00049
Ti6 0.00130 0.00050 -0.00060
Br1 0.00111 -0.00062 -0.00098
Br2 0.00004 -0.00034 -0.00053
Br3 -0.00105 -0.00006 -0.00168
Br4 0.00313 0.00116 0.00029
Br5 -0.00110 0.00072 0.00067
Br6 0.00197 0.00017 0.00218
Br7 -0.00208 -0.00373 0.00011
Br8 0.00362 0.00108 0.00264
Br9 -0.00184 0.00254 0.00301
Br10 0.00050 -0.00005 -0.00048
Br11 -0.00205 -0.00279 0.00102
Br12 -0.00029 0.00065 -0.00102
Br13 -0.00155 0.00116 0.00020
Br14 0.00068 0.00026 -0.00072
Br15 -0.02359 -0.01239 -0.02518
Br16 0.00072 -0.00016 -0.00159
Br17 -0.00147 0.00235 0.00043
Br18 0.00314 -0.00006 -0.00462
Br19 0.00027 0.00022 -0.00030
Br20 0.00230 0.00346 0.00008
Br21 -0.00018 -0.00152 -0.00096
Br22 0.00103 -0.00240 0.00022
Br23 -0.00134 -0.00104 0.00018
Br24 -0.00062 0.00079 -0.00049
Br25 -0.00081 0.00051 -0.00056
Br26 0.00128 -0.00057 -0.00151
Br27 -0.00120 -0.00030 -0.00151
Br28 0.00091 -0.00010 0.00150
Br29 -0.00180 0.00263 -0.00019
Br30 0.00111 -0.00009 -0.00188
Br31 -0.00046 0.00085 -0.00053
Br32 0.00179 0.00296 0.00005
Br33 -0.00192 0.00061 0.00236
Br34 -0.00229 0.00006 -0.00084
Br35 -0.00226 -0.00261 -0.00055
Br36 0.00106 0.00004 0.00169
Sn1 0.00086 -0.00065 0.00249
Sn2 -0.00231 -0.00030 0.00276
Pb1 0.02122 0.00593 0.02495

Br15 moved by -0.00629 -0.01362 0.00000
Ti1 0.00111 0.00050 -0.00099
Ti2 0.00059 -0.00245 0.00047
Ti3 0.00061 0.00149 0.00075
Ti4 -0.00146 -0.00058 0.00109
Ti5 0.00202 0.00436 -0.00065
Ti6 -0.00183 -0.00166 -0.00082
Br1 0.00034 -0.00022 -0.00042
Br2 -0.00002 -0.00034 -0.00044
Br3 -0.00156 0.00000 -0.00229
Br4 0.00145 -0.00086 0.00417
Br5 -0.00157 0.00152 0.00073
Br6 0.00204 0.00012 0.00223
Br7 -0.00271 -0.00466 0.00013
Br8 -0.00380 -0.00155 -0.00452
Br9 -0.00011 -0.00225 0.00093
Br10 0.00071 -0.00023 -0.00057
Br11 -0.00112 -0.00156 -0.00007
Br12 -0.00054 -0.00035 -0.00024
Br13 -0.00127 0.00081 0.00012
Br14 -0.00098 0.00071 0.00052
Br15 0.02465 0.01192 0.02790
Br16 0.00047 -0.00007 -0.00113
Br17 -0.00143 0.00247 0.00025
Br18 0.00068 -0.00097 -0.00158
Br19 0.00043 0.00025 -0.00016
Br20 0.00215 0.00323 0.00002
Br21 -0.00012 0.00064 0.00050
Br22 0.00157 -0.00311 0.00013
Br23 -0.00233 -0.00460 0.00000
Br24 0.00043 0.00064 -0.00050
Br25 -0.00070 0.00046 -0.00071
Br26 0.00109 -0.00043 -0.00135
Br27 -0.00139 -0.00028 -0.00186
Br28 0.00149 -0.00002 0.00184
Br29 -0.00141 0.00199 -0.00021
Br30 0.00127 -0.00001 -0.00187
Br31 -0.00089 0.00057 -0.00030
Br32 0.00261 0.00233 -0.00029
Br33 -0.00172 0.00063 0.00198
Br34 0.00145 -0.00008 0.00061
Br35 -0.00252 -0.00294 -0.00046
Br36 0.00095 0.00001 0.00155
Sn1 -0.00008 -0.00055 0.00086
Sn2 0.00078 -0.00091 0.00016
Pb1 -0.01933 -0.00395 -0.02551

Br15 moved by 0.00629 0.00013 0.01362
Ti1 0.00146 0.00051 -0.00022
Ti2 0.00085 -0.00333 -0.00078
Ti3 -0.00089 0.00170 0.00251
Ti4 -0.00075 -0.00194 -0.00089
Ti5 0.00153 0.00380 -0.00072
Ti6 -0.00018 -0.00030 -0.00217
Br1 0.00110 -0.00056 -0.00094
Br2 -0.00018 -0.00048 0.00008
Br3 -0.00101 0.00000 -0.00157
Br4 0.00230 0.00003 0.00317
Br5 -0.00118 0.00083 0.00066
Br6 0.00167 0.00025 0.00170
Br7 -0.00221 -0.00395 0.00012
Br8 0.00171 -0.00030 0.00123
Br9 -0.00135 0.00047 0.00212
Br10 0.00037 0.00017 -0.00052
Br11 -0.00173 -0.00239 0.00246
Br12 0.00046 -0.00017 0.00091
Br13 -0.00133 0.00089 0.00015
Br14 0.00241 -0.00107 0.00151
Br15 -0.07797 -0.00037 -0.11668
Br16 0.00063 -0.00012 -0.00141
Br17 -0.00130 0.00222 0.00036
Br18 0.00203 -0.00093 -0.00359
Br19 0.00068 0.00044 0.00013
Br20 0.00234 0.00350 0.00009
Br21 0.00142 -0.00038 0.00248
Br22 0.00101 -0.00229 0.00019
Br23 -0.00231 -0.00294 0.00015
Br24 -0.00015 0.00060 -0.00057
Br25 -0.00032 -0.00010 0.00034
Br26 0.00119 -0.00064 -0.00149
Br27 -0.00115 -0.00024 -0.00145
Br28 0.00101 -0.00010 0.00157
Br29 -0.00147 0.00206 -0.00017
Br30 0.00079 -0.00007 -0.00116
Br31 -0.00043 0.00085 -0.00032
Br32 0.00196 0.00347 0.00003
Br33 -0.00208 0.00065 0.00257
Br34 0.00087 0.00026 0.00142
Br35 -0.00168 -0.00249 -0.00027
Br36 0.00115 0.00002 0.00185
Sn1 -0.00029 0.00063 -0.00032
Sn2 -0.00327 0.00034 0.00189
Pb1 0.07429 0.00148 0.10555

Br15 moved by -0.00629 -0.00013 -0.01362
Ti1 0.00018 -0.00082 -0.00132
Ti2 0.00042 -0.00206 0.00077
Ti3 0.00117 0.00201 0.00073
Ti4 -0.00107 0.00087 0.00089
Ti5 0.00212 0.00369 -0.00042
Ti6 -0.00036 -0.00091 0.00077
Br1 0.00034 -0.00027 -0.00046
Br2 0.00020 -0.00019 -0.00105
Br3 -0.00160 -0.00006 -0.00241
Br4 0.00233 0.00031 0.00122
Br5 -0.00149 0.00141 0.00074
Br6 0.00235 0.00004 0.00272
Br7 -0.00258 -0.00444 0.00013
Br8 -0.00194 -0.00023 -0.00314
Br9 -0.00056 -0.00029 0.00177
Br10 0.00085 -0.00046 -0.00053
Br11 -0.00142 -0.00193 -0.00141
Br12 -0.00128 0.00045 -0.00213
Br13 -0.00148 0.00108 0.00017
Br14 -0.00264 0.00198 -0.00164
Br15 0.08436 0.00023 0.12641
Br16 0.00056 -0.00011 -0.00131
Br17 -0.00161 0.00261 0.00031
Br18 0.00173 -0.00012 -0.00253
Br19 0.00004 0.00005 -0.00058
Br20 0.00211 0.00319 0.00000
Br21 -0.00171 -0.00051 -0.00320
Br22 0.00159 -0.00323 0.00016
Br23 -0.00134 -0.00260 0.00005
Br24 -0.00008 0.00084 -0.00041
Br25 -0.00119 0.00106 -0.00163
Br26 0.00118 -0.00035 -0.00137
Br27 -0.00144 -0.00035 -0.00193
Br28 0.00140 -0.00001 0.00178
Br29 -0.00174 0.00257 -0.00023
Br30 0.00161 -0.00003 -0.00261
Br31 -0.00093 0.00056 -0.00051
Br32 0.00245 0.00182 -0.00027
Br33 -0.00157 0.00060 0.00177
Br34 -0.00187 -0.00017 -0.00173
Br35 -0.00311 -0.00307 -0.00074
Br36 0.00086 0.00003 0.00139
Sn1 0.00106 -0.00183 0.00367
Sn2 0.00180 -0.00154 0.00103
Pb1 -0.07769 0.00019 -0.11290

Br16 moved by 0.01500 0.00000 0.00000
Ti1 0.07074 -0.00170 -0.08297
Ti2 0.00054 -0.00299 0.00137
Ti3 0.00026 0.00249 0.00240
Ti4 -0.00238 -0.00023 0.00028
Ti5 0.00270 0.00369 0.00113
Ti6 0.00039 0.00035 0.00022
Br1 0.00188 -0.00207 -0.00098
Br2 0.00005 -0.00026 -0.00067
Br3 -0.00019 0.00052 -0.00185
Br4 0.00194 -0.00029 0.00179
Br5 -0.00119 0.00091 0.00067
Br6 -0.00670 0.00045 -0.00005
Br7 -0.00263 -0.00437 0.00001
Br8 0.00015 -0.00012 -0.00102
Br9 0.00121 0.00133 0.00213
Br10 0.00058 -0.00010 -0.00057
Br11 -0.00182 -0.00248 0.00048
Br12 -0.00063 0.00077 -0.00081
Br13 -0.00169 0.00122 0.00004
Br14 0.00013 0.00053 -0.00014
Br15 0.00062 0.00003 0.00142
Br16 -0.07570 0.00060 0.08420
Br17 -0.00061 0.00320 0.00115
Br18 0.00206 -0.00061 -0.00342
Br19 0.00123 -0.00049 0.00062
Br20 0.00233 0.00352 0.00000
Br21 -0.00004 -0.00046 -0.00032
Br22 0.00165 -0.00342 0.00018
Br23 0.00290 0.00178 -0.00210
Br24 0.00057 0.00052 0.00001
Br25 -0.00089 0.00068 -0.00072
Br26 0.00151 -0.00047 -0.00205
Br27 -0.00175 -0.00030 -0.00226
Br28 0.00098 -0.00007 0.00131
Br29 0.00288 -0.00253 -0.00201
Br30 0.00138 -0.00009 -0.00221
Br31 -0.00084 0.00047 -0.00041
Br32 0.00256 0.00306 -0.00007
Br33 -0.00117 0.00057 0.00135
Br34 -0.00040 0.00001 0.00002
Br35 -0.00261 -0.00311 -0.00059
Br36 0.00015 0.00000 0.00064
Sn1 0.00095 -0.00160 0.00237
Sn2 -0.00160 0.00053 0.00167
Pb1 0.00050 0.00055 -0.00025

Br16 moved by -0.01500 0.00000 0.00000
Ti1 -0.06792 0.00137 0.07827
Ti2 0.00075 -0.00240 -0.00140
Ti3 0.00000 0.00122 0.00088
Ti4 0.00058 -0.00085 -0.00031
Ti5 0.00095 0.00381 -0.00227
Ti6 -0.00096 -0.00150 -0.00166
Br1 -0.00047 0.00129 -0.00043
Br2 -0.00003 -0.00041 -0.00030
Br3 -0.00246 -0.00060 -0.00211
Br4 0.00270 0.00061 0.00264
Br5 -0.00149 0.00133 0.00073
Br6 0.01062 -0.00016 0.00447
Br7 -0.00216 -0.00401 0.00023
Br8 -0.00024 -0.00030 -0.00081
Br9 -0.00321 -0.00120 0.00175
Br10 0.00063 -0.00018 -0.00048
Br11 -0.00134 -0.00185 0.00047
Br12 -0.00021 -0.00048 -0.00043
Br13 -0.00112 0.00074 0.00027
Br14 -0.00044 0.00045 -0.00004
Br15 0.00054 -0.00021 0.00139
Br16 0.07587 -0.00074 -0.08362
Br17 -0.00225 0.00162 -0.00045
Br18 0.00171 -0.00044 -0.00274
Br19 -0.00049 0.00097 -0.00106
Br20 0.00211 0.00317 0.00010
Br21 -0.00028 -0.00043 -0.00015
Br22 0.00094 -0.00209 0.00018
Br23 -0.00651 -0.00732 0.00221
Br24 -0.00078 0.00091 -0.00101
Br25 -0.00062 0.00030 -0.00056
Br26 0.00086 -0.00052 -0.00082
Br27 -0.00084 -0.00029 -0.00111
Br28 0.00142 -0.00004 0.00203
Br29 -0.00604 0.00713 0.00155
Br30 0.00101 0.00000 -0.00155
Br31 -0.00050 0.00096 -0.00042
Br32 0.00185 0.00223 -0.00016
Br33 -0.00250 0.00068 0.00301
Br34 -0.00044 -0.00003 -0.00026
Br35 -0.00218 -0.00245 -0.00042
Br36 0.00186 0.00005 0.00260
Sn1 -0.00021 0.00036 0.00097
Sn2 0.00009 -0.00176 0.00121
Pb1 0.00119 0.00112 -0.00037

Br16 moved by 0.00629 0.01362 0.00000
Ti1 0.02819 0.01149 -0.03256
Ti2 0.00047 -0.00279 0.00075
Ti3 0.00022 0.00205 0.00186
Ti4 -0.00111 -0.00031 0.00074
Ti5 0.00216 0.00381 0.00012
Ti6 0.00007 0.00030 -0.00045
Br1 0.00039 -0.00016 -0.00105
Br2 0.00006 -0.00034 -0.00059
Br3 -0.00069 0.00047 -0.00234
Br4 0.00246 0.00182 0.00251
Br5 -0.00131 0.00108 0.00069
Br6 -0.00126 0.00000 0.00134
Br7 -0.00251 -0.00429 0.00008
Br8 0.00008 -0.00016 -0.00088
Br9 0.00097 0.00111 0.00208
Br10 0.00064 -0.00018 -0.00054
Br11 -0.00162 -0.00223 0.00048
Br12 -0.00065 0.00254 -0.00098
Br13 -0.00148 0.00105 0.00012
Br14 -0.00014 0.00055 -0.00003
Br15 0.00057 -0.00007 0.00142
Br16 -0.03043 -0.01595 0.03188
Br17 -0.00036 0.00353 0.00127
Br18 0.00192 -0.00060 -0.00321
Br19 -0.00021 0.00065 -0.00059
Br20 0.00229 0.00345 0.00003
Br21 -0.00011 -0.00043 -0.00027
Br22 0.00142 -0.00299 0.00017
Br23 0.00183 -0.00289 -0.00505
Br24 0.00006 0.00073 -0.00039
Br25 -0.00083 0.00058 -0.00070
Br26 0.00132 -0.00048 -0.00169
Br27 -0.00153 -0.00031 -0.00196
Br28 0.00112 -0.00006 0.00154
Br29 -0.00138 -0.00126 0.00297
Br30 0.00120 -0.00011 -0.00196
Br31 -0.00071 0.00063 -0.00039
Br32 0.00238 0.00282 -0.00011
Br33 -0.00162 0.00076 0.00178
Br34 -0.00040 0.00003 -0.00009
Br35 -0.00246 -0.00290 -0.00053
Br36 0.00067 0.00002 0.00123
Sn1 0.00064 -0.00093 0.00226
Sn2 -0.00100 -0.00055 0.00129
Pb1 0.00068 0.00057 -0.00028

Br16 moved by -0.00629 -0.01362 0.00000
Ti1 -0.02695 -0.01217 0.03139
Ti2 0.00081 -0.00260 -0.00078
Ti3 0.00004 0.00166 0.00141
Ti4 -0.00072 -0.00077 -0.00077
Ti5 0.00148 0.00368 -0.00128
Ti6 -0.00060 -0.00144 -0.00096
Br1 0.00105 -0.00068 -0.00035
Br2 -0.00004 -0.00033 -0.00037
Br3 -0.00195 -0.00055 -0.00162
Br4 0.00217 -0.00141 0.00191
Br5 -0.00137 0.00116 0.00071
Br6 0.00529 0.00031 0.00310
Br7 -0.00227 -0.00409 0.00016
Br8 -0.00016 -0.00026 -0.00094
Br9 -0.00298 -0.00096 0.00180
Br10 0.00057 -0.00011 -0.00051
Br11 -0.00154 -0.00211 0.00047
Br12 -0.00018 -0.00238 -0.00026
Br13 -0.00133 0.00092 0.00020
Br14 -0.00016 0.00043 -0.00016
Br15 0.00059 -0.00011 0.00139
Br16 0.03195 0.01611 -0.03490
Br17 -0.00250 0.00133 -0.00055
Br18 0.00186 -0.00045 -0.00295
Br19 0.00092 -0.00017 0.00014
Br20 0.00216 0.00324 0.00007
Br21 -0.00020 -0.00046 -0.00020
Br22 0.00118 -0.00252 0.00019
Br23 -0.00538 -0.00266 0.00509
Br24 -0.00026 0.00069 -0.00060
Br25 -0.00068 0.00039 -0.00058
Br26 0.00105 -0.00052 -0.00118
Br27 -0.00106 -0.00028 -0.00141
Br28 0.00128 -0.00005 0.00180
Br29 -0.00182 0.00591 -0.00337
Br30 0.00119 0.00001 -0.00180
Br31 -0.00064 0.00078 -0.00044
Br32 0.00203 0.00247 -0.00012
Br33 -0.00203 0.00048 0.00257
Br34 -0.00044 -0.00005 -0.00015
Br35 -0.00232 -0.00266 -0.00049
Br36 0.00135 0.00004 0.00202
Sn1 0.00012 -0.00026 0.00106
Sn2 -0.00052 -0.00066 0.00162
Pb1 0.00101 0.00110 -0.00035

Br16 moved by 0.00629 0.00013 0.01362
Ti1 -0.04226 0.00101 0.08371
Ti2 0.00086 -0.00235 -0.00158
Ti3 0.00002 0.00126 0.00076
Ti4 0.00082 -0.00017 0.00094
Ti5 0.00140 0.00377 -0.00165
Ti6 0.00014 -0.00153 -0.00106
Br1 0.00144 -0.00097 0.00007
Br2 -0.00011 -0.00039 -0.00029
Br3 -0.00222 -0.00032 -0.00249
Br4 0.00254 0.00051 0.00234
Br5 -0.00147 0.00130 0.00073
Br6 0.00096 0.00032 0.00976
Br7 -0.00229 -0.00410 0.00013
Br8 -0.00026 -0.00025 -0.00088
Br9 0.00016 0.00064 0.00259
Br10 0.00063 -0.00018 -0.00048
Br11 -0.00133 -0.00178 0.00044
Br12 -0.00034 -0.00039 -0.00069
Br13 -0.00129 0.00087 0.00018
Br14 -0.00033 0.00037 -0.00020
Br15 0.00054 -0.00024 0.00139
Br16 0.04391 -0.00178 -0.09314
Br17 -0.00036 0.00458 0.00147
Br18 0.00167 -0.00050 -0.00274
Br19 0.00203 -0.00177 0.00125
Br20 0.00205 0.00312 0.00010
Br21 -0.00026 -0.00046 -0.00015
Br22 0.00083 -0.00240 0.00018
Br23 -0.00434 -0.00835 -0.00235
Br24 -0.00027 0.00067 -0.00063
Br25 -0.00067 0.00022 -0.00061
Br26 0.00095 -0.00051 -0.00102
Br27 -0.00084 -0.00033 -0.00103
Br28 0.00146 -0.00004 0.00209
Br29 -0.00411 0.00810 -0.00260
Br30 0.00094 -0.00006 -0.00150
Br31 -0.00055 0.00079 -0.00048
Br32 0.00187 0.00232 -0.00021
Br33 -0.00236 0.00053 0.00304
Br34 -0.00045 -0.00004 -0.00020
Br35 -0.00222 -0.00245 -0.00046
Br36 0.00153 0.00004 0.00262
Sn1 0.00051 0.00075 0.00119
Sn2 -0.00014 -0.00095 0.00182
Pb1 0.00120 0.00114 -0.00040

Br16 moved by -0.00629 -0.00013 -0.01362
Ti1 0.04594 -0.00133 -0.08666
Ti2 0.00042 -0.00304 0.00154
Ti3 0.00024 0.00245 0.00250
Ti4 -0.00267 -0.00091 -0.00090
Ti5 0.00225 0.00373 0.00049
Ti6 -0.00065 0.00032 -0.00037
Br1 -0.00002 0.00015 -0.00150
Br2 0.00012 -0.00028 -0.00067
Br3 -0.00040 0.00026 -0.00151
Br4 0.00209 -0.00018 0.00206
Br5 -0.00121 0.00094 0.00067
Br6 0.00315 -0.00003 -0.00559
Br7 -0.00250 -0.00429 0.00011
Br8 0.00017 -0.00018 -0.00094
Br9 -0.00210 -0.00047 0.00127
Br10 0.00058 -0.00011 -0.00056
Br11 -0.00182 -0.00254 0.00051
Br12 -0.00051 0.00067 -0.00057
Br13 -0.00153 0.00110 0.00014
Br14 0.00003 0.00060 0.00001
Br15 0.00061 0.00007 0.00142
Br16 -0.04484 0.00157 0.09191
Br17 -0.00250 0.00033 -0.00075
Br18 0.00210 -0.00055 -0.00342
Br19 -0.00126 0.00217 -0.00166
Br20 0.00240 0.00357 -0.00001
Br21 -0.00006 -0.00044 -0.00032
Br22 0.00177 -0.00312 0.00017
Br23 0.00064 0.00281 0.00258
Br24 0.00008 0.00074 -0.00036
Br25 -0.00084 0.00075 -0.00068
Br26 0.00142 -0.00048 -0.00184
Br27 -0.00174 -0.00026 -0.00233
Br28 0.00095 -0.00007 0.00125
Br29 0.00087 -0.00350 0.00223
Br30 0.00145 -0.00004 -0.00225
Br31 -0.00080 0.00062 -0.00035
Br32 0.00255 0.00299 -0.00003
Br33 -0.00129 0.00071 0.00131
Br34 -0.00039 0.00002 -0.00004
Br35 -0.00257 -0.00311 -0.00055
Br36 0.00049 0.00001 0.00066
Sn1 0.00027 -0.00192 0.00214
Sn2 -0.00140 -0.00022 0.00109
Pb1 0.00049 0.00052 -0.00023

Br17 moved by 0.01500 0.00000 0.00000
Ti1 0.00152 0.00077 0.00011
Ti2 -0.00086 -0.00238 0.00030
Ti3 0.00023 0.00263 0.00222
Ti4 -0.00106 0.00085 -0.00032
Ti5 0.00244 0.00447 -0.00140
Ti6 0.06898 -0.07966 -0.00151
Br1 0.00102 -0.00047 -0.00068
Br2 -0.00029 -0.00067 -0.00045
Br3 -0.00118 -0.00007 -0.00180
Br4 0.00704 -0.00188 0.00680
Br5 -0.00116 0.00076 0.00062
Br6 0.00177 0.00015 0.00190
Br7 -0.00271 -0.00450 0.00051
Br8 0.00000 -0.00020 -0.00079
Br9 -0.00098 0.00005 0.00199
Br10 0.00293 0.00009 0.00082
Br11 -0.01021 -0.00448 0.00081
Br12 -0.00070 -0.00016 -0.00061
Br13 -0.00127 0.00074 0.00021
Br14 0.00106 0.00020 -0.00180
Br15 0.00077 -0.00019 0.00149
Br16 0.00139 0.00068 -0.00056
Br17 -0.07724 0.08509 0.00013
Br18 0.00203 -0.00056 -0.00327
Br19 -0.00056 -0.00034 -0.00024
Br20 0.00341 0.00346 0.00067
Br21 -0.00014 -0.00030 -0.00023
Br22 0.00202 -0.00364 0.00009
Br23 -0.00220 -0.00319 -0.00032
Br24 -0.00026 0.00071 -0.00075
Br25 -0.00066 -0.00026 -0.00060
Br26 0.00098 -0.00053 -0.00117
Br27 -0.00092 -0.00025 -0.00126
Br28 0.00101 -0.00013 0.00138
Br29 -0.00143 0.00200 -0.00024
Br30 0.00575 -0.00196 -0.00671
Br31 0.00000 0.00122 -0.00062
Br32 0.00177 0.00209 -0.00013
Br33 -0.00145 0.00062 0.00149
Br34 -0.00029 -0.00010 -0.00014
Br35 -0.00261 -0.00314 -0.00052
Br36 0.00171 0.00072 0.00094
Sn1 0.00148 0.00125 0.00159
Sn2 -0.00163 -0.00034 0.00262
Pb1 0.00050 0.00091 -0.00059

Br17 moved by -0.01500 0.00000 0.00000
Ti1 0.00018 -0.00105 -0.00168
Ti2 0.00212 -0.00300 -0.00032
Ti3 0.00003 0.00108 0.00105
Ti4 -0.00078 -0.00191 0.00030
Ti5 0.00124 0.00302 0.00029
Ti6 -0.07071 0.08168 0.00009
Br1 0.00044 -0.00037 -0.00073
Br2 0.00031 0.00000 -0.00051
Br3 -0.00142 0.00001 -0.00217
Br4 -0.00246 0.00229 -0.00241
Br5 -0.00152 0.00148 0.00078
Br6 0.00224 0.00015 0.00252
Br7 -0.00208 -0.00389 -0.00028
Br8 -0.00008 -0.00022 -0.00104
Br9 -0.00095 0.00014 0.00192
Br10 -0.00164 -0.00035 -0.00181
Br11 0.00715 0.00013 0.00014
Br12 -0.00014 0.00044 -0.00064
Br13 -0.00155 0.00124 0.00011
Br14 -0.00132 0.00078 0.00156
Br15 0.00039 0.00002 0.00132
Br16 -0.00025 -0.00092 -0.00215
Br17 0.07538 -0.08361 0.00050
Br18 0.00175 -0.00049 -0.00288
Br19 0.00125 0.00083 -0.00021
Br20 0.00107 0.00322 -0.00054
Br21 -0.00018 -0.00059 -0.00024
Br22 0.00060 -0.00190 0.00025
Br23 -0.00147 -0.00238 0.00052
Br24 0.00006 0.00071 -0.00026
Br25 -0.00085 0.00123 -0.00068
Br26 0.00140 -0.00047 -0.00170
Br27 -0.00166 -0.00034 -0.00210
Br28 0.00139 0.00002 0.00197
Br29 -0.00178 0.00263 -0.00016
Br30 -0.00341 0.00193 0.00298
Br31 -0.00134 0.00021 -0.00022
Br32 0.00264 0.00321 -0.00011
Br33 -0.00219 0.00063 0.00284
Br34 -0.00055 0.00008 -0.00010
Br35 -0.00218 -0.00242 -0.00050
Br36 0.00027 -0.00068 0.00229
Sn1 -0.00070 -0.00245 0.00174
Sn2 0.00009 -0.00085 0.00031
Pb1 0.00119 0.00075 -0.00004

Br17 moved by 0.00629 0.01362 0.00000
Ti1 0.00122 -0.00049 -0.00167
Ti2 0.00240 -0.00180 0.00037
Ti3 0.00005 0.00101 0.00108
Ti4 -0.00068 -0.00209 0.00036
Ti5 0.00220 0.00350 0.00038
Ti6 -0.04528 0.08459 -0.00040
Br1 0.00054 -0.00052 -0.00081
Br2 0.00015 -0.00018 -0.00049
Br3 -0.00149 0.00002 -0.00222
Br4 -0.00014 -0.00236 -0.00333
Br5 -0.00155 0.00146 0.00072
Br6 0.00224 0.00012 0.00257
Br7 -0.00224 -0.00416 -0.00016
Br8 -0.00008 -0.00022 -0.00107
Br9 -0.00094 0.00014 0.00192
Br10 0.00180 0.00056 0.00007
Br11 -0.00277 0.00553 0.00058
Br12 -0.00029 0.00027 -0.00064
Br13 -0.00162 0.00128 0.00016
Br14 0.00061 0.00129 -0.00070
Br15 0.00037 -0.00006 0.00138
Br16 0.00163 0.00097 0.00072
Br17 0.04410 -0.09033 -0.00031
Br18 0.00176 -0.00050 -0.00290
Br19 0.00095 0.00124 -0.00023
Br20 0.00130 0.00287 -0.00026
Br21 -0.00019 -0.00052 -0.00026
Br22 0.00073 -0.00188 0.00010
Br23 -0.00161 -0.00264 0.00041
Br24 0.00002 0.00064 -0.00041
Br25 -0.00082 0.00100 -0.00067
Br26 0.00141 -0.00049 -0.00178
Br27 -0.00164 -0.00038 -0.00202
Br28 0.00136 -0.00001 0.00197
Br29 -0.00185 0.00268 -0.00021
Br30 -0.00123 -0.00246 0.00388
Br31 -0.00085 0.00057 -0.00045
Br32 0.00264 0.00329 -0.00015
Br33 -0.00230 0.00063 0.00253
Br34 -0.00052 0.00008 -0.00013
Br35 -0.00216 -0.00238 -0.00050
Br36 0.00189 0.00098 -0.00026
Sn1 -0.00021 -0.00171 0.00171
Sn2 -0.00012 -0.00024 0.00108
Pb1 0.00120 0.00073 -0.00001

Br17 moved by -0.00629 -0.01362 0.00000
Ti1 0.00043 0.00019 0.00016
Ti2 -0.00111 -0.00366 -0.00038
Ti3 0.00021 0.00271 0.00219
Ti4 -0.00115 0.00103 -0.00039
Ti5 0.00143 0.00398 -0.00155
Ti6 0.04275 -0.08439 -0.00102
Br1 0.00090 -0.00030 -0.00059
Br2 -0.00013 -0.00050 -0.00047
Br3 -0.00112 -0.00008 -0.00175
Br4 0.00480 0.00265 0.00773
Br5 -0.00112 0.00077 0.00068
Br6 0.00176 0.00018 0.00183
Br7 -0.00254 -0.00421 0.00040
Br8 -0.00001 -0.00020 -0.00076
Br9 -0.00098 0.00005 0.00199
Br10 -0.00058 -0.00079 -0.00110
Br11 -0.00048 -0.00963 0.00037
Br12 -0.00056 0.00000 -0.00060
Br13 -0.00119 0.00068 0.00016
Br14 -0.00089 -0.00029 0.00051
Br15 0.00079 -0.00012 0.00144
Br16 -0.00049 -0.00124 -0.00352
Br17 -0.04494 0.09371 0.00098
Br18 0.00202 -0.00055 -0.00326
Br19 -0.00026 -0.00081 -0.00022
Br20 0.00316 0.00385 0.00035
Br21 -0.00013 -0.00037 -0.00021
Br22 0.00187 -0.00365 0.00026
Br23 -0.00205 -0.00290 -0.00022
Br24 -0.00021 0.00078 -0.00058
Br25 -0.00068 -0.00005 -0.00061
Br26 0.00096 -0.00050 -0.00108
Br27 -0.00096 -0.00021 -0.00136
Br28 0.00104 -0.00011 0.00137
Br29 -0.00135 0.00194 -0.00019
Br30 0.00365 0.00233 -0.00762
Br31 -0.00051 0.00084 -0.00038
Br32 0.00176 0.00201 -0.00008
Br33 -0.00135 0.00062 0.00181
Br34 -0.00032 -0.00010 -0.00011
Br35 -0.00263 -0.00318 -0.00052
Br36 0.00008 -0.00097 0.00357
Sn1 0.00099 0.00053 0.00162
Sn2 -0.00138 -0.00097 0.00179
Pb1 0.00048 0.00093 -0.00062

Br17 moved by 0.00629 0.00013 0.01362
Ti1 0.00119 0.00010 0.00005
Ti2 0.00045 -0.00191 0.00021
Ti3 0.00021 0.00209 0.00181
Ti4 -0.00110 0.00024 -0.00012
Ti5 0.00201 0.00423 -0.00051
Ti6 0.02778 -0.03276 0.01164
Br1 0.00074 -0.00035 -0.00066
Br2 -0.00008 -0.00048 -0.00049
Br3 -0.00123 -0.00004 -0.00187
Br4 0.00595 -0.00481 0.00218
Br5 -0.00130 0.00098 0.00062
Br6 0.00196 0.00015 0.00214
Br7 -0.00288 -0.00476 0.00204
Br8 -0.00005 -0.00020 -0.00089
Br9 -0.00093 0.00008 0.00192
Br10 0.00271 0.00002 0.00058
Br11 -0.00489 -0.00311 0.00034
Br12 -0.00056 0.00003 -0.00065
Br13 -0.00127 0.00083 0.00013
Br14 -0.00048 0.00013 0.00018
Br15 0.00069 -0.00006 0.00145
Br16 0.00165 0.00079 -0.00026
Br17 -0.03305 0.03613 -0.01606
Br18 0.00192 -0.00054 -0.00312
Br19 -0.00002 0.00000 -0.00028
Br20 0.00290 0.00297 0.00061
Br21 -0.00014 -0.00042 -0.00019
Br22 0.00151 -0.00316 0.00032
Br23 -0.00170 -0.00250 0.00152
Br24 -0.00013 0.00073 -0.00057
Br25 -0.00072 0.00018 -0.00058
Br26 0.00103 -0.00052 -0.00125
Br27 -0.00111 -0.00029 -0.00150
Br28 0.00114 -0.00008 0.00156
Br29 -0.00160 0.00224 -0.00026
Br30 0.00132 0.00314 -0.00551
Br31 -0.00052 0.00082 -0.00040
Br32 0.00198 0.00238 -0.00013
Br33 -0.00169 0.00061 0.00192
Br34 -0.00037 -0.00005 -0.00011
Br35 -0.00247 -0.00291 -0.00051
Br36 0.00068 -0.00017 0.00202
Sn1 0.00081 0.00016 0.00172
Sn2 -0.00102 -0.00075 0.00152
Pb1 0.00067 0.00089 -0.00059

Br17 moved by -0.00629 -0.00013 -0.01362
Ti1 0.00047 -0.00041 -0.00162
Ti2 0.00082 -0.00348 -0.00023
Ti3 0.00005 0.00162 0.00146
Ti4 -0.00074 -0.00130 0.00010
Ti5 0.00165 0.00328 -0.00064
Ti6 -0.02789 0.03124 -0.01268
Br1 0.00070 -0.00048 -0.00074
Br2 0.00009 -0.00020 -0.00047
Br3 -0.00137 -0.00001 -0.00210
Br4 -0.00144 0.00529 0.00223
Br5 -0.00137 0.00126 0.00078
Br6 0.00205 0.00014 0.00227
Br7 -0.00192 -0.00364 -0.00170
Br8 -0.00004 -0.00022 -0.00094
Br9 -0.00100 0.00011 0.00199
Br10 -0.00142 -0.00028 -0.00158
Br11 0.00171 -0.00126 0.00060
Br12 -0.00029 0.00024 -0.00060
Br13 -0.00154 0.00113 0.00019
Br14 0.00018 0.00084 -0.00036
Br15 0.00046 -0.00011 0.00137
Br16 -0.00051 -0.00105 -0.00249
Br17 0.02982 -0.03102 0.01635
Br18 0.00186 -0.00052 -0.00304
Br19 0.00071 0.00048 -0.00017
Br20 0.00159 0.00371 -0.00050
Br21 -0.00018 -0.00047 -0.00028
Br22 0.00109 -0.00236 0.00004
Br23 -0.00196 -0.00306 -0.00140
Br24 -0.00007 0.00069 -0.00043
Br25 -0.00079 0.00079 -0.00070
Br26 0.00133 -0.00047 -0.00161
Br27 -0.00148 -0.00029 -0.00186
Br28 0.00126 -0.00004 0.00178
Br29 -0.00160 0.00239 -0.00014
Br30 0.00106 -0.00324 0.00172
Br31 -0.00083 0.00060 -0.00043
Br32 0.00243 0.00292 -0.00010
Br33 -0.00195 0.00063 0.00241
Br34 -0.00047 0.00003 -0.00013
Br35 -0.00232 -0.00266 -0.00050
Br36 0.00132 0.00023 0.00122
Sn1 -0.00003 -0.00135 0.00162
Sn2 -0.00050 -0.00046 0.00139
Pb1 0.00101 0.00078 -0.00005

Br18 moved by 0.01500 0.00000 0.00000
Ti1 0.00151 0.00080 0.00016
Ti2 0.00036 -0.00300 0.00006
Ti3 0.07088 -0.00013 -0.08113
Ti4 -0.00107 -0.00085 0.00140
Ti5 0.00090 0.00474 -0.00065
Ti6 -0.00014 0.00002 0.00002
Br1 0.00060 -0.00024 -0.00077
Br2 0.00010 -0.00033 -0.00122
Br3 -0.00173 -0.00004 -0.00256
Br4 0.00211 0.00016 0.00186
Br5 0.00310 -0.00363 -0.00110
Br6 0.00161 -0.00035 0.00178
Br7 -0.00265 -0.00444 0.00015
Br8 0.00019 -0.00014 -0.00076
Br9 -0.00023 0.00001 0.00106
Br10 0.00061 -0.00013 -0.00048
Br11 -0.00177 -0.00248 0.00040
Br12 -0.00131 0.00012 -0.00119
Br13 0.00016 -0.00064 0.00063
Br14 -0.00010 0.00055 -0.00028
Br15 0.00196 0.00061 0.00093
Br16 0.00077 -0.00016 -0.00169
Br17 -0.00131 0.00221 0.00031
Br18 -0.07506 0.00006 0.08289
Br19 0.00005 0.00024 -0.00054
Br20 0.00237 0.00357 0.00001
Br21 0.00239 0.00131 0.00126
Br22 0.00129 -0.00273 0.00013
Br23 -0.00208 -0.00310 0.00009
Br24 -0.00029 0.00125 -0.00068
Br25 -0.00105 0.00050 -0.00096
Br26 0.00147 -0.00037 -0.00166
Br27 -0.00126 -0.00023 -0.00161
Br28 -0.00731 0.00025 -0.00093
Br29 -0.00079 0.00308 0.00060
Br30 0.00136 -0.00013 -0.00221
Br31 0.00014 0.00001 0.00037
Br32 0.00234 0.00285 -0.00016
Br33 -0.00172 0.00063 0.00201
Br34 -0.00026 -0.00032 -0.00022
Br35 0.00250 0.00190 -0.00266
Br36 0.00142 0.00005 0.00209
Sn1 0.00146 -0.00061 0.00348
Sn2 -0.00020 -0.00156 0.00214
Pb1 -0.00132 0.00071 -0.00039

Br18 moved by -0.01500 0.00000 0.00000
Ti1 0.00012 -0.00104 -0.00169
Ti2 0.00091 -0.00239 -0.00008
Ti3 -0.06944 0.00377 0.08118
Ti4 -0.00074 -0.00022 -0.00144
Ti5 0.00277 0.00273 -0.00050
Ti6 -0.00040 -0.00121 -0.00146
Br1 0.00085 -0.00058 -0.00063
Br2 -0.00008 -0.00034 0.00026
Br3 -0.00087 -0.00002 -0.00140
Br4 0.00252 0.00018 0.00256
Br5 -0.00572 0.00584 0.00244
Br6 0.00240 0.00063 0.00263
Br7 -0.00213 -0.00394 0.00009
Br8 -0.00028 -0.00028 -0.00106
Br9 -0.00172 0.00019 0.00288
Br10 0.00060 -0.00016 -0.00057
Br11 -0.00138 -0.00185 0.00055
Br12 0.00048 0.00016 -0.00007
Br13 -0.00303 0.00266 -0.00034
Br14 -0.00020 0.00043 0.00008
Br15 -0.00085 -0.00081 0.00191
Br16 0.00042 -0.00007 -0.00104
Br17 -0.00159 0.00262 0.00037
Br18 0.07777 -0.00102 -0.08567
Br19 0.00065 0.00024 0.00009
Br20 0.00208 0.00312 0.00008
Br21 -0.00278 -0.00226 -0.00178
Br22 0.00131 -0.00278 0.00022
Br23 -0.00160 -0.00247 0.00010
Br24 0.00011 0.00019 -0.00031
Br25 -0.00046 0.00047 -0.00033
Br26 0.00090 -0.00063 -0.00120
Br27 -0.00134 -0.00036 -0.00176
Br28 0.00962 -0.00036 0.00428
Br29 -0.00238 0.00153 -0.00099
Br30 0.00102 0.00004 -0.00154
Br31 -0.00147 0.00141 -0.00118
Br32 0.00207 0.00245 -0.00008
Br33 -0.00192 0.00061 0.00232
Br34 -0.00059 0.00030 -0.00002
Br35 -0.00723 -0.00743 0.00157
Br36 0.00058 0.00000 0.00114
Sn1 -0.00070 -0.00059 -0.00015
Sn2 -0.00135 0.00031 0.00077
Pb1 0.00305 0.00096 -0.00025

Br18 moved by 0.00629 0.01362 0.00000
Ti1 0.00117 0.00077 -0.00051
Ti2 0.00050 -0.00297 0.00003
Ti3 0.02749 0.01320 -0.03034
Ti4 -0.00110 -0.00064 0.00075
Ti5 0.00158 0.00386 -0.00076
Ti6 -0.00018 -0.00040 -0.00051
Br1 0.00065 -0.00033 -0.00074
Br2 0.00005 -0.00030 -0.00077
Br3 -0.00152 -0.00004 -0.00225
Br4 0.00225 0.00016 0.00209
Br5 -0.00117 -0.00242 0.00385
Br6 0.00217 0.00194 0.00252
Br7 -0.00241 -0.00423 0.00013
Br8 0.00008 -0.00024 -0.00089
Br9 -0.00075 0.00023 0.00156
Br10 0.00058 -0.00008 -0.00051
Br11 -0.00164 -0.00228 0.00046
Br12 -0.00077 0.00009 -0.00084
Br13 -0.00154 0.00102 -0.00003
Br14 -0.00010 0.00048 -0.00020
Br15 0.00145 0.00051 0.00067
Br16 0.00059 -0.00018 -0.00144
Br17 -0.00142 0.00237 0.00033
Br18 -0.02951 -0.01624 0.03004
Br19 0.00021 0.00021 -0.00033
Br20 0.00234 0.00346 0.00009
Br21 0.00217 0.00094 0.00099
Br22 0.00134 -0.00280 0.00016
Br23 -0.00188 -0.00285 0.00010
Br24 -0.00031 0.00285 -0.00081
Br25 -0.00084 0.00047 -0.00078
Br26 0.00118 -0.00046 -0.00140
Br27 -0.00129 -0.00030 -0.00164
Br28 -0.00190 -0.00003 0.00057
Br29 -0.00053 0.00337 0.00068
Br30 0.00123 -0.00012 -0.00200
Br31 -0.00121 0.00110 -0.00075
Br32 0.00228 0.00277 -0.00013
Br33 -0.00177 0.00063 0.00210
Br34 -0.00038 -0.00009 -0.00021
Br35 0.00138 -0.00284 -0.00562
Br36 0.00116 0.00005 0.00177
Sn1 0.00080 -0.00053 0.00236
Sn2 -0.00053 -0.00095 0.00201
Pb1 0.00011 0.00084 0.00019

Br18 moved by -0.00629 -0.01362 0.00000
Ti1 0.00050 -0.00101 -0.00099
Ti2 0.00078 -0.00242 -0.00005
Ti3 -0.02767 -0.00990 0.03396
Ti4 -0.00071 -0.00043 -0.00079
Ti5 0.00207 0.00364 -0.00039
Ti6 -0.00036 -0.00079 -0.00094
Br1 0.00079 -0.00051 -0.00066
Br2 -0.00003 -0.00038 -0.00019
Br3 -0.00108 -0.00001 -0.00172
Br4 0.00239 0.00017 0.00233
Br5 -0.00150 0.00468 -0.00244
Br6 0.00183 -0.00156 0.00189
Br7 -0.00238 -0.00415 0.00011
Br8 -0.00017 -0.00018 -0.00093
Br9 -0.00118 -0.00005 0.00237
Br10 0.00064 -0.00021 -0.00054
Br11 -0.00151 -0.00204 0.00049
Br12 -0.00006 0.00019 -0.00040
Br13 -0.00127 0.00094 0.00035
Br14 -0.00020 0.00049 0.00001
Br15 -0.00034 -0.00071 0.00218
Br16 0.00060 -0.00005 -0.00129
Br17 -0.00148 0.00246 0.00035
Br18 0.03362 0.01556 -0.03647
Br19 0.00050 0.00027 -0.00011
Br20 0.00210 0.00322 0.00001
Br21 -0.00257 -0.00188 -0.00152
Br22 0.00126 -0.00272 0.00019
Br23 -0.00179 -0.00272 0.00009
Br24 0.00013 -0.00154 -0.00018
Br25 -0.00067 0.00050 -0.00050
Br26 0.00119 -0.00054 -0.00147
Br27 -0.00130 -0.00029 -0.00173
Br28 0.00432 -0.00007 0.00281
Br29 -0.00262 0.00128 -0.00105
Br30 0.00116 0.00003 -0.00175
Br31 -0.00014 0.00032 -0.00007
Br32 0.00213 0.00253 -0.00010
Br33 -0.00187 0.00062 0.00224
Br34 -0.00047 0.00008 -0.00003
Br35 -0.00605 -0.00271 0.00446
Br36 0.00085 0.00000 0.00147
Sn1 -0.00005 -0.00067 0.00095
Sn2 -0.00099 -0.00024 0.00089
Pb1 0.00160 0.00083 -0.00082

Br18 moved by 0.00629 0.00013 0.01362
Ti1 0.00123 -0.00104 -0.00107
Ti2 0.00096 -0.00243 -0.00012
Ti3 -0.04321 0.00300 0.08508
Ti4 -0.00067 -0.00019 -0.00156
Ti5 0.00242 0.00328 -0.00029
Ti6 -0.00039 -0.00116 -0.00156
Br1 0.00080 -0.00066 -0.00068
Br2 -0.00006 -0.00034 0.00006
Br3 -0.00087 -0.00005 -0.00135
Br4 0.00255 0.00018 0.00262
Br5 -0.00377 0.00687 -0.00165
Br6 0.00222 0.00052 0.00230
Br7 -0.00232 -0.00412 0.00010
Br8 -0.00029 -0.00032 -0.00108
Br9 -0.00153 0.00002 0.00284
Br10 0.00060 -0.00013 -0.00054
Br11 -0.00141 -0.00185 0.00052
Br12 0.00017 0.00015 0.00041
Br13 -0.00085 0.00076 0.00092
Br14 -0.00027 0.00045 0.00009
Br15 -0.00045 -0.00056 0.00141
Br16 0.00036 -0.00012 -0.00101
Br17 -0.00157 0.00259 0.00037
Br18 0.04529 -0.00253 -0.09412
Br19 0.00049 0.00022 -0.00007
Br20 0.00206 0.00317 0.00003
Br21 0.00093 0.00015 0.00060
Br22 0.00131 -0.00278 0.00022
Br23 -0.00160 -0.00241 0.00007
Br24 0.00001 0.00022 -0.00054
Br25 -0.00063 0.00050 -0.00051
Br26 0.00107 -0.00058 -0.00144
Br27 -0.00133 -0.00038 -0.00175
Br28 0.00037 0.00027 0.00879
Br29 -0.00053 0.00438 0.00087
Br30 0.00099 -0.00002 -0.00154
Br31 0.00090 -0.00115 0.00096
Br32 0.00202 0.00242 -0.00007
Br33 -0.00194 0.00062 0.00235
Br34 -0.00076 0.00011 -0.00010
Br35 -0.00497 -0.00841 -0.00296
Br36 0.00077 -0.00001 0.00135
Sn1 -0.00018 -0.00062 0.00053
Sn2 -0.00065 0.00066 0.00098
Pb1 0.00272 0.00133 0.00054

Br18 moved by -0.00629 -0.00013 -0.01362
Ti1 0.00046 0.00073 -0.00044
Ti2 0.00032 -0.00297 0.00010
Ti3 0.04546 0.00067 -0.08317
Ti4 -0.00115 -0.00088 0.00152
Ti5 0.00121 0.00425 -0.00085
Ti6 -0.00015 -0.00002 0.00011
Br1 0.00064 -0.00018 -0.00073
Br2 0.00007 -0.00033 -0.00101
Br3 -0.00173 -0.00001 -0.00261
Br4 0.00208 0.00015 0.00181
Br5 0.00107 -0.00466 0.00309
Br6 0.00178 -0.00023 0.00209
Br7 -0.00247 -0.00428 0.00014
Br8 0.00021 -0.00010 -0.00075
Br9 -0.00040 0.00017 0.00108
Br10 0.00061 -0.00015 -0.00050
Br11 -0.00174 -0.00248 0.00043
Br12 -0.00100 0.00012 -0.00160
Br13 -0.00199 0.00121 -0.00062
Br14 -0.00004 0.00053 -0.00028
Br15 0.00159 0.00038 0.00139
Br16 0.00083 -0.00010 -0.00171
Br17 -0.00133 0.00224 0.00031
Br18 -0.04359 0.00151 0.08938
Br19 0.00022 0.00026 -0.00038
Br20 0.00239 0.00352 0.00006
Br21 -0.00127 -0.00106 -0.00112
Br22 0.00129 -0.00274 0.00013
Br23 -0.00206 -0.00314 0.00012
Br24 -0.00021 0.00120 -0.00046
Br25 -0.00087 0.00047 -0.00077
Br26 0.00131 -0.00042 -0.00143
Br27 -0.00126 -0.00020 -0.00162
Br28 0.00212 -0.00039 -0.00567
Br29 -0.00263 0.00032 -0.00123
Br30 0.00139 -0.00008 -0.00220
Br31 -0.00219 0.00250 -0.00174
Br32 0.00239 0.00288 -0.00017
Br33 -0.00170 0.00063 0.00200
Br34 -0.00008 -0.00013 -0.00015
Br35 0.00015 0.00287 0.00199
Br36 0.00124 0.00006 0.00189
Sn1 0.00093 -0.00059 0.00278
Sn2 -0.00085 -0.00184 0.00193
Pb1 -0.00106 0.00033 -0.00110

Br19 moved by 0.01500 0.00000 0.00000
Ti1 0.00170 -0.00075 -0.00027
Ti2 0.00072 -0.00330 0.00004
Ti3 -0.00095 0.00206 0.00044
Ti4 -0.00195 -0.00168 -0.00039
Ti5 0.00284 0.00300 -0.00107
Ti6 0.00042 -0.00218 -0.00070
Br1 0.00065 -0.00028 -0.00070
Br2 0.00363 0.00399 -0.00350
Br3 -0.00106 0.00000 -0.00141
Br4 0.00215 0.00021 0.00199
Br5 -0.00063 0.00059 0.00056
Br6 0.00189 0.00018 0.00210
Br7 -0.00236 -0.00409 0.00017
Br8 0.00007 -0.00009 -0.00086
Br9 -0.00065 0.00009 0.00156
Br10 0.00032 0.00012 -0.00052
Br11 -0.00125 -0.00153 0.00044
Br12 0.00316 0.00437 0.00270
Br13 -0.00172 0.00128 0.00040
Br14 -0.00027 0.00062 -0.00001
Br15 0.00075 -0.00025 0.00168
Br16 0.00143 -0.00112 0.00005
Br17 -0.00236 0.00349 0.00035
Br18 0.00159 -0.00055 -0.00279
Br19 -0.06956 -0.07394 -0.00043
Br20 0.00278 0.00390 0.00027
Br21 -0.00018 -0.00035 -0.00026
Br22 0.00221 -0.00237 -0.00038
Br23 -0.00181 -0.00271 0.00004
Br24 -0.00007 0.00075 -0.00044
Br25 -0.00211 -0.00056 -0.00070
Br26 0.00104 -0.00049 -0.00129
Br27 -0.00129 -0.00029 -0.00167
Br28 0.00298 -0.00067 0.00361
Br29 -0.00183 0.00254 -0.00038
Br30 0.00103 0.00000 -0.00168
Br31 -0.00071 0.00087 -0.00031
Br32 0.00471 0.00270 -0.00150
Br33 -0.00181 0.00065 0.00212
Br34 -0.00044 -0.00001 -0.00027
Br35 -0.00214 -0.00251 -0.00059
Br36 0.00187 -0.00106 0.00011
Sn1 0.05701 0.06970 0.00268
Sn2 -0.00057 -0.00108 0.00115
Pb1 0.00073 0.00075 -0.00036

Br19 moved by -0.01500 0.00000 0.00000
Ti1 -0.00002 0.00048 -0.00128
Ti2 0.00054 -0.00211 -0.00006
Ti3 0.00120 0.00164 0.00282
Ti4 0.00012 0.00059 0.00036
Ti5 0.00082 0.00450 -0.00004
Ti6 -0.00096 0.00099 -0.00074
Br1 0.00080 -0.00055 -0.00071
Br2 -0.00370 -0.00475 0.00263
Br3 -0.00154 -0.00005 -0.00255
Br4 0.00249 0.00012 0.00242
Br5 -0.00204 0.00164 0.00085
Br6 0.00213 0.00011 0.00231
Br7 -0.00244 -0.00430 0.00007
Br8 -0.00015 -0.00033 -0.00096
Br9 -0.00128 0.00010 0.00235
Br10 0.00090 -0.00041 -0.00053
Br11 -0.00190 -0.00280 0.00051
Br12 -0.00407 -0.00417 -0.00403
Br13 -0.00110 0.00069 -0.00009
Br14 -0.00003 0.00036 -0.00018
Br15 0.00041 0.00008 0.00113
Br16 -0.00029 0.00092 -0.00279
Br17 -0.00055 0.00133 0.00033
Br18 0.00218 -0.00050 -0.00336
Br19 0.07124 0.07745 0.00003
Br20 0.00169 0.00282 -0.00017
Br21 -0.00014 -0.00054 -0.00021
Br22 0.00042 -0.00313 0.00071
Br23 -0.00186 -0.00286 0.00015
Br24 -0.00012 0.00067 -0.00055
Br25 0.00061 0.00156 -0.00059
Br26 0.00133 -0.00051 -0.00158
Br27 -0.00130 -0.00030 -0.00170
Br28 -0.00053 0.00053 -0.00023
Br29 -0.00138 0.00208 0.00000
Br30 0.00135 -0.00009 -0.00208
Br31 -0.00064 0.00054 -0.00052
Br32 -0.00024 0.00258 0.00121
Br33 -0.00183 0.00060 0.00221
Br34 -0.00041 -0.00001 0.00003
Br35 -0.00264 -0.00304 -0.00042
Br36 0.00010 0.00115 0.00315
Sn1 -0.05721 -0.07383 0.00062
Sn2 -0.00095 -0.00012 0.00175
Pb1 0.00096 0.00091 -0.00026

Br19 moved by 0.00629 0.01362 0.00000
Ti1 0.00084 -0.00088 0.00075
Ti2 0.00018 -0.00466 0.00081
Ti3 -0.00103 0.00248 0.00077
Ti4 -0.00295 0.00039 0.00025
Ti5 0.00196 0.00279 -0.00203
Ti6 0.00072 -0.00235 -0.00068
Br1 0.00060 -0.00001 -0.00063
Br2 0.00452 0.00257 -0.00321
Br3 -0.00085 0.00001 -0.00142
Br4 0.00200 0.00021 0.00191
Br5 -0.00056 0.00054 0.00053
Br6 0.00170 0.00018 0.00175
Br7 -0.00208 -0.00369 0.00013
Br8 0.00015 -0.00003 -0.00088
Br9 -0.00053 -0.00003 0.00149
Br10 0.00001 0.00060 -0.00054
Br11 -0.00129 -0.00155 0.00044
Br12 0.00406 0.00306 0.00250
Br13 -0.00180 0.00120 0.00061
Br14 -0.00029 0.00072 0.00023
Br15 0.00080 -0.00024 0.00165
Br16 0.00029 0.00017 -0.00243
Br17 -0.00237 0.00417 0.00034
Br18 0.00176 -0.00057 -0.00298
Br19 -0.09473 -0.14317 -0.00136
Br20 0.00339 0.00481 0.00018
Br21 0.00011 -0.00039 -0.00015
Br22 0.00331 -0.00279 -0.00079
Br23 -0.00155 -0.00236 0.00007
Br24 -0.00003 0.00083 -0.00033
Br25 -0.00065 0.00884 -0.00079
Br26 0.00085 -0.00052 -0.00095
Br27 -0.00135 -0.00024 -0.00177
Br28 0.00148 0.00031 0.00229
Br29 -0.00185 0.00241 -0.00053
Br30 0.00089 0.00001 -0.00160
Br31 -0.00062 0.00106 -0.00020
Br32 0.00214 0.00284 -0.00023
Br33 -0.00142 0.00090 0.00160
Br34 -0.00034 -0.00009 -0.00027
Br35 -0.00225 -0.00277 -0.00062
Br36 0.00066 0.00030 0.00267
Sn1 0.08641 0.12593 0.00307
Sn2 -0.00058 -0.00179 0.00056
Pb1 0.00028 0.00081 -0.00020

Br19 moved by -0.00629 -0.01362 0.00000
Ti1 0.00082 0.00062 -0.00228
Ti2 0.00109 -0.00074 -0.00083
Ti3 0.00131 0.00123 0.00252
Ti4 0.00114 -0.00141 -0.00027
Ti5 0.00170 0.00472 0.00088
Ti6 -0.00125 0.00116 -0.00076
Br1 0.00085 -0.00082 -0.00078
Br2 -0.00464 -0.00332 0.00236
Br3 -0.00176 -0.00007 -0.00255
Br4 0.00263 0.00012 0.00251
Br5 -0.00212 0.00170 0.00087
Br6 0.00231 0.00012 0.00266
Br7 -0.00272 -0.00470 0.00011
Br8 -0.00024 -0.00039 -0.00095
Br9 -0.00140 0.00022 0.00242
Br10 0.00120 -0.00088 -0.00051
Br11 -0.00186 -0.00277 0.00051
Br12 -0.00504 -0.00286 -0.00386
Br13 -0.00100 0.00075 -0.00030
Br14 -0.00001 0.00026 -0.00043
Br15 0.00035 0.00007 0.00117
Br16 0.00089 -0.00040 -0.00028
Br17 -0.00054 0.00072 0.00034
Br18 0.00202 -0.00049 -0.00319
Br19 0.10193 0.15246 0.00104
Br20 0.00109 0.00191 -0.00007
Br21 -0.00042 -0.00050 -0.00032
Br22 -0.00064 -0.00272 0.00110
Br23 -0.00212 -0.00321 0.00012
Br24 -0.00016 0.00059 -0.00066
Br25 -0.00082 -0.00816 -0.00049
Br26 0.00152 -0.00047 -0.00192
Br27 -0.00124 -0.00035 -0.00159
Br28 0.00090 -0.00042 0.00103
Br29 -0.00134 0.00219 0.00014
Br30 0.00149 -0.00011 -0.00215
Br31 -0.00073 0.00036 -0.00063
Br32 0.00223 0.00245 0.00001
Br33 -0.00222 0.00034 0.00273
Br34 -0.00050 0.00008 0.00004
Br35 -0.00254 -0.00280 -0.00039
Br36 0.00135 -0.00026 0.00056
Sn1 -0.09197 -0.13563 0.00015
Sn2 -0.00095 0.00058 0.00235
Pb1 0.00141 0.00085 -0.00043

Br19 moved by 0.00629 0.00013 0.01362
Ti1 0.00126 0.00019 -0.00037
Ti2 0.00095 -0.00230 -0.00001
Ti3 -0.00008 0.00162 0.00053
Ti4 -0.00224 0.00048 0.00015
Ti5 0.00219 0.00282 -0.00051
Ti6 0.00005 -0.00126 -0.00058
Br1 0.00067 -0.00029 -0.00070
Br2 -0.00207 -0.00129 -0.00112
Br3 -0.00112 -0.00007 -0.00170
Br4 0.00223 0.00016 0.00204
Br5 -0.00123 0.00095 0.00075
Br6 0.00215 0.00013 0.00243
Br7 -0.00215 -0.00389 0.00009
Br8 0.00004 -0.00015 -0.00082
Br9 -0.00067 0.00000 0.00163
Br10 0.00065 -0.00020 -0.00052
Br11 -0.00143 -0.00190 0.00051
Br12 0.00496 0.00496 0.00193
Br13 -0.00209 0.00197 0.00254
Br14 -0.00025 0.00063 -0.00001
Br15 0.00076 -0.00028 0.00183
Br16 0.00168 -0.00123 0.00031
Br17 -0.00185 0.00289 0.00030
Br18 0.00148 -0.00052 -0.00267
Br19 -0.03012 -0.03377 -0.01652
Br20 0.00234 0.00320 0.00037
Br21 -0.00019 -0.00039 -0.00010
Br22 0.00204 -0.00342 0.00008
Br23 -0.00203 -0.00296 0.00002
Br24 -0.00005 0.00075 -0.00037
Br25 -0.00136 0.00010 -0.00225
Br26 0.00093 -0.00048 -0.00110
Br27 -0.00140 -0.00031 -0.00179
Br28 0.00287 -0.00078 0.00338
Br29 -0.00118 0.00166 0.00179
Br30 0.00112 -0.00001 -0.00185
Br31 -0.00065 0.00084 -0.00038
Br32 0.00185 0.00258 -0.00011
Br33 -0.00188 0.00065 0.00224
Br34 -0.00033 -0.00009 -0.00013
Br35 -0.00223 -0.00255 -0.00051
Br36 0.00059 0.00029 0.00208
Sn1 0.02584 0.03128 0.00898
Sn2 -0.00068 -0.00108 0.00111
Pb1 0.00063 0.00106 -0.00097

Br19 moved by -0.00629 -0.00013 -0.01362
Ti1 0.00039 -0.00045 -0.00120
Ti2 0.00033 -0.00310 0.00000
Ti3 0.00033 0.00208 0.00273
Ti4 0.00040 -0.00154 -0.00017
Ti5 0.00148 0.00466 -0.00062
Ti6 -0.00058 0.00006 -0.00087
Br1 0.00078 -0.00054 -0.00070
Br2 0.00211 0.00064 0.00014
Br3 -0.00148 0.00001 -0.00227
Br4 0.00240 0.00017 0.00237
Br5 -0.00144 0.00128 0.00066
Br6 0.00186 0.00016 0.00198
Br7 -0.00264 -0.00450 0.00015
Br8 -0.00012 -0.00027 -0.00101
Br9 -0.00126 0.00019 0.00228
Br10 0.00056 -0.00009 -0.00052
Br11 -0.00172 -0.00243 0.00043
Br12 -0.00591 -0.00476 -0.00324
Br13 -0.00075 0.00002 -0.00211
Br14 -0.00005 0.00035 -0.00018
Br15 0.00039 0.00011 0.00098
Br16 -0.00055 0.00105 -0.00307
Br17 -0.00106 0.00194 0.00038
Br18 0.00229 -0.00054 -0.00348
Br19 0.03070 0.03418 0.01572
Br20 0.00212 0.00351 -0.00026
Br21 -0.00013 -0.00050 -0.00038
Br22 0.00056 -0.00210 0.00027
Br23 -0.00163 -0.00261 0.00017
Br24 -0.00014 0.00067 -0.00062
Br25 -0.00015 0.00091 0.00097
Br26 0.00144 -0.00051 -0.00176
Br27 -0.00119 -0.00028 -0.00158
Br28 -0.00041 0.00064 0.00001
Br29 -0.00203 0.00298 -0.00229
Br30 0.00127 -0.00009 -0.00190
Br31 -0.00071 0.00058 -0.00045
Br32 0.00255 0.00272 -0.00013
Br33 -0.00176 0.00059 0.00210
Br34 -0.00051 0.00007 -0.00011
Br35 -0.00255 -0.00300 -0.00050
Br36 0.00141 -0.00024 0.00114
Sn1 -0.02485 -0.03246 -0.00521
Sn2 -0.00084 -0.00014 0.00179
Pb1 0.00106 0.00060 0.00035

Br20 moved by 0.01500 0.00000 0.00000
Ti1 0.00142 0.00040 -0.00023
Ti2 0.07253 0.08020 -0.00006
Ti3 0.00121 0.00043 0.00297
Ti4 -0.00022 -0.00140 -0.00081
Ti5 0.00030 0.00359 -0.00082
Ti6 -0.00120 0.00036 -0.00029
Br1 0.00074 -0.00041 -0.00083
Br2 0.00011 -0.00009 -0.00065
Br3 -0.00075 -0.00062 -0.00255
Br4 0.00259 0.00019 0.00246
Br5 -0.00178 0.00181 0.00065
Br6 0.00155 0.00012 0.00176
Br7 -0.00031 -0.00440 -0.00099
Br8 -0.00003 0.00012 -0.00064
Br9 -0.00120 0.00011 0.00226
Br10 -0.00790 0.00247 -0.00055
Br11 -0.00182 -0.00231 0.00044
Br12 -0.00028 0.00037 -0.00050
Br13 -0.00007 0.00093 -0.00051
Br14 -0.00001 0.00058 -0.00024
Br15 0.00062 -0.00002 0.00151
Br16 0.00071 -0.00010 -0.00161
Br17 -0.00030 0.00087 0.00052
Br18 0.00204 -0.00046 -0.00333
Br19 0.00089 0.00123 -0.00037
Br20 -0.07604 -0.08400 0.00110
Br21 -0.00030 -0.00020 0.00000
Br22 0.00083 -0.00229 0.00066
Br23 -0.00211 -0.00320 0.00019
Br24 -0.00009 0.00060 -0.00055
Br25 -0.00104 0.00096 -0.00068
Br26 0.00159 -0.00053 -0.00187
Br27 0.00348 0.00175 0.00312
Br28 0.00072 0.00032 0.00092
Br29 -0.00156 0.00225 -0.00021
Br30 0.00156 -0.00001 -0.00242
Br31 -0.00058 0.00087 -0.00043
Br32 0.00238 0.00294 -0.00007
Br33 0.00296 0.00261 -0.00262
Br34 -0.00053 0.00025 -0.00006
Br35 -0.00171 -0.00328 0.00016
Br36 0.00134 0.00006 0.00228
Sn1 0.00023 -0.00221 0.00209
Sn2 -0.00101 -0.00077 0.00178
Pb1 0.00103 -0.00005 -0.00099

Br20 moved by -0.01500 0.00000 0.00000
Ti1 0.00025 -0.00068 -0.00129
Ti2 -0.07001 -0.08233 0.00002
Ti3 -0.00099 0.00323 0.00029
Ti4 -0.00164 0.00032 0.00074
Ti5 0.00337 0.00392 -0.00032
Ti6 0.00067 -0.00156 -0.00116
Br1 0.00071 -0.00042 -0.00057
Br2 -0.00010 -0.00059 -0.00031
Br3 -0.00182 0.00055 -0.00141
Br4 0.00204 0.00014 0.00195
Br5 -0.00090 0.00044 0.00076
Br6 0.00246 0.00017 0.00263
Br7 -0.00454 -0.00396 0.00129
Br8 -0.00005 -0.00053 -0.00118
Br9 -0.00073 0.00008 0.00166
Br10 0.00901 -0.00277 -0.00050
Br11 -0.00132 -0.00201 0.00051
Br12 -0.00057 -0.00010 -0.00075
Br13 -0.00279 0.00102 0.00086
Br14 -0.00029 0.00040 0.00006
Br15 0.00053 -0.00015 0.00130
Br16 0.00048 -0.00013 -0.00112
Br17 -0.00264 0.00400 0.00013
Br18 0.00174 -0.00059 -0.00283
Br19 -0.00021 -0.00078 -0.00008
Br20 0.07937 0.08729 -0.00105
Br21 -0.00002 -0.00070 -0.00047
Br22 0.00177 -0.00323 -0.00029
Br23 -0.00155 -0.00237 0.00000
Br24 -0.00010 0.00082 -0.00044
Br25 -0.00046 0.00001 -0.00060
Br26 0.00077 -0.00047 -0.00098
Br27 -0.00602 -0.00226 -0.00647
Br28 0.00169 -0.00043 0.00244
Br29 -0.00164 0.00237 -0.00019
Br30 0.00083 -0.00009 -0.00132
Br31 -0.00077 0.00055 -0.00040
Br32 0.00204 0.00238 -0.00017
Br33 -0.00655 -0.00129 0.00693
Br34 -0.00031 -0.00027 -0.00017
Br35 -0.00304 -0.00226 -0.00116
Br36 0.00066 -0.00001 0.00094
Sn1 0.00054 0.00102 0.00123
Sn2 -0.00051 -0.00043 0.00112
Pb1 0.00066 0.00171 0.00036

Br20 moved by 0.00629 0.01362 0.00000
Ti1 0.00181 0.00082 0.00009
Ti2 0.10800 0.15346 -0.00041
Ti3 0.00068 -0.00042 0.00279
Ti4 -0.00063 -0.00160 -0.00151
Ti5 -0.00129 0.00445 -0.00037
Ti6 -0.00162 0.00072 -0.00005
Br1 0.00075 -0.00041 -0.00097
Br2 0.00024 0.00016 -0.00080
Br3 -0.00159 0.00026 -0.00081
Br4 0.00268 0.00022 0.00253
Br5 -0.00204 0.00228 0.00064
Br6 0.00118 0.00013 0.00157
Br7 -0.00167 -0.00371 -0.00033
Br8 0.00000 0.00034 -0.00052
Br9 -0.00138 0.00010 0.00254
Br10 -0.00549 0.00956 -0.00057
Br11 -0.00185 -0.00227 0.00037
Br12 -0.00020 0.00055 -0.00043
Br13 0.00066 0.00051 -0.00068
Br14 0.00013 0.00059 -0.00032
Br15 0.00064 0.00003 0.00159
Br16 0.00080 -0.00007 -0.00176
Br17 -0.00084 0.00119 0.00001
Br18 0.00216 -0.00048 -0.00346
Br19 0.00106 0.00187 -0.00068
Br20 -0.11181 -0.16412 0.00093
Br21 -0.00035 -0.00004 0.00025
Br22 0.00067 -0.00225 0.00093
Br23 -0.00233 -0.00351 0.00032
Br24 -0.00008 0.00055 -0.00061
Br25 -0.00118 0.00140 -0.00077
Br26 0.00190 -0.00059 -0.00216
Br27 0.00509 -0.00119 0.00790
Br28 0.00059 0.00151 0.00085
Br29 -0.00151 0.00218 -0.00019
Br30 0.00172 -0.00002 -0.00261
Br31 -0.00051 0.00098 -0.00045
Br32 0.00257 0.00319 -0.00008
Br33 0.00461 -0.00040 -0.00743
Br34 -0.00058 0.00048 0.00002
Br35 -0.00258 -0.00117 -0.00091
Br36 0.00175 0.00009 0.00253
Sn1 -0.00003 -0.00366 0.00246
Sn2 -0.00125 -0.00092 0.00207
Pb1 0.00113 -0.00078 -0.00151

Br20 moved by -0.00629 -0.01362 0.00000
Ti1 -0.00013 -0.00109 -0.00160
Ti2 -0.09949 -0.14924 0.00034
Ti3 -0.00045 0.00410 0.00047
Ti4 -0.00119 0.00050 0.00148
Ti5 0.00492 0.00297 -0.00077
Ti6 0.00106 -0.00187 -0.00138
Br1 0.00070 -0.00043 -0.00043
Br2 -0.00023 -0.00084 -0.00016
Br3 -0.00101 -0.00031 -0.00315
Br4 0.00196 0.00011 0.00190
Br5 -0.00063 -0.00005 0.00077
Br6 0.00281 0.00016 0.00281
Br7 -0.00306 -0.00464 0.00056
Br8 -0.00009 -0.00076 -0.00130
Br9 -0.00056 0.00009 0.00138
Br10 0.00660 -0.00968 -0.00048
Br11 -0.00131 -0.00206 0.00058
Br12 -0.00066 -0.00028 -0.00083
Br13 -0.00354 0.00145 0.00104
Br14 -0.00043 0.00039 0.00013
Br15 0.00052 -0.00021 0.00123
Br16 0.00039 -0.00015 -0.00097
Br17 -0.00204 0.00359 0.00068
Br18 0.00162 -0.00058 -0.00270
Br19 -0.00038 -0.00142 0.00023
Br20 0.10906 0.16134 -0.00082
Br21 0.00003 -0.00085 -0.00071
Br22 0.00191 -0.00324 -0.00057
Br23 -0.00134 -0.00206 -0.00013
Br24 -0.00011 0.00087 -0.00039
Br25 -0.00033 -0.00044 -0.00051
Br26 0.00048 -0.00041 -0.00071
Br27 -0.00763 0.00053 -0.01112
Br28 0.00183 -0.00171 0.00251
Br29 -0.00169 0.00244 -0.00021
Br30 0.00068 -0.00007 -0.00116
Br31 -0.00084 0.00043 -0.00038
Br32 0.00185 0.00212 -0.00016
Br33 -0.00819 0.00157 0.01161
Br34 -0.00027 -0.00050 -0.00025
Br35 -0.00219 -0.00436 -0.00011
Br36 0.00026 -0.00003 0.00071
Sn1 0.00080 0.00247 0.00087
Sn2 -0.00027 -0.00029 0.00084
Pb1 0.00056 0.00244 0.00087

Br20 moved by 0.00629 0.00013 0.01362
Ti1 0.00086 0.00004 -0.00077
Ti2 0.03099 0.03188 0.01263
Ti3 0.00088 0.00120 0.00232
Ti4 -0.00056 -0.00117 0.00007
Ti5 0.00077 0.00432 -0.00057
Ti6 -0.00075 0.00004 -0.00050
Br1 0.00074 -0.00040 -0.00077
Br2 0.00003 -0.00025 -0.00054
Br3 -0.00161 0.00011 -0.00168
Br4 0.00246 0.00017 0.00236
Br5 -0.00152 0.00138 0.00067
Br6 0.00214 0.00021 0.00321
Br7 -0.00256 -0.00427 0.00013
Br8 0.00002 -0.00008 -0.00085
Br9 -0.00114 0.00011 0.00217
Br10 -0.00305 0.00106 -0.00075
Br11 -0.00173 -0.00233 0.00050
Br12 -0.00038 0.00022 -0.00058
Br13 -0.00112 0.00049 0.00024
Br14 -0.00013 0.00059 -0.00014
Br15 0.00062 -0.00004 0.00148
Br16 0.00060 -0.00010 -0.00139
Br17 -0.00043 0.00121 0.00071
Br18 0.00192 -0.00044 -0.00319
Br19 0.00077 0.00069 -0.00007
Br20 -0.03006 -0.03331 -0.01424
Br21 -0.00024 -0.00030 -0.00013
Br22 0.00067 -0.00202 0.00211
Br23 -0.00188 -0.00280 0.00014
Br24 -0.00009 0.00065 -0.00046
Br25 -0.00083 0.00067 -0.00067
Br26 0.00132 -0.00052 -0.00161
Br27 0.00263 0.00473 -0.00137
Br28 0.00097 0.00017 0.00133
Br29 -0.00153 0.00218 -0.00023
Br30 0.00138 -0.00005 -0.00221
Br31 -0.00064 0.00077 -0.00040
Br32 0.00236 0.00284 -0.00014
Br33 -0.00154 -0.00277 -0.00162
Br34 -0.00048 0.00012 -0.00011
Br35 -0.00150 -0.00367 0.00035
Br36 0.00116 0.00003 0.00192
Sn1 0.00046 -0.00104 0.00188
Sn2 -0.00083 -0.00067 0.00141
Pb1 0.00087 0.00034 -0.00064

Br20 moved by -0.00629 -0.00013 -0.01362
Ti1 0.00082 -0.00032 -0.00074
Ti2 -0.03006 -0.03747 -0.01308
Ti3 -0.00065 0.00248 0.00093
Ti4 -0.00128 0.00011 -0.00010
Ti5 0.00291 0.00316 -0.00057
Ti6 0.00021 -0.00124 -0.00095
Br1 0.00070 -0.00043 -0.00063
Br2 -0.00001 -0.00043 -0.00043
Br3 -0.00099 -0.00017 -0.00229
Br4 0.00217 0.00017 0.00206
Br5 -0.00115 0.00086 0.00073
Br6 0.00186 0.00008 0.00123
Br7 -0.00222 -0.00412 0.00011
Br8 -0.00010 -0.00035 -0.00097
Br9 -0.00078 0.00008 0.00174
Br10 0.00429 -0.00140 -0.00028
Br11 -0.00142 -0.00200 0.00045
Br12 -0.00046 0.00006 -0.00067
Br13 -0.00170 0.00148 0.00008
Br14 -0.00017 0.00038 -0.00005
Br15 0.00053 -0.00013 0.00133
Br16 0.00059 -0.00012 -0.00134
Br17 -0.00251 0.00365 -0.00005
Br18 0.00186 -0.00061 -0.00297
Br19 -0.00010 -0.00024 -0.00039
Br20 0.03470 0.04014 0.01478
Br21 -0.00007 -0.00059 -0.00034
Br22 0.00195 -0.00352 -0.00186
Br23 -0.00179 -0.00276 0.00004
Br24 -0.00010 0.00077 -0.00053
Br25 -0.00067 0.00030 -0.00061
Br26 0.00105 -0.00048 -0.00125
Br27 -0.00510 -0.00517 -0.00200
Br28 0.00144 -0.00028 0.00203
Br29 -0.00167 0.00245 -0.00017
Br30 0.00100 -0.00004 -0.00154
Br31 -0.00071 0.00064 -0.00043
Br32 0.00205 0.00246 -0.00010
Br33 -0.00210 0.00400 0.00599
Br34 -0.00036 -0.00015 -0.00013
Br35 -0.00324 -0.00191 -0.00134
Br36 0.00084 0.00002 0.00131
Sn1 0.00031 -0.00015 0.00144
Sn2 -0.00069 -0.00054 0.00149
Pb1 0.00082 0.00133 0.00002

Br21 moved by 0.01500 0.00000 0.00000
Ti1 0.00081 -0.00007 -0.00053
Ti2 0.00165 -0.00225 0.00063
Ti3 -0.00054 0.00206 0.00323
Ti4 -0.00080 -0.00038 0.00026
Ti5 0.00222 0.00343 -0.00095
Ti6 -0.00031 -0.00067 -0.00036
Br1 0.00191 -0.00081 -0.00072
Br2 0.00111 -0.00144 0.00112
Br3 -0.00138 -0.00005 -0.00207
Br4 0.00212 0.00016 0.00206
Br5 -0.00118 0.00067 0.00068
Br6 0.00193 0.00028 0.00213
Br7 -0.00235 -0.00408 0.00010
Br8 0.00131 0.00054 -0.00356
Br9 -0.00095 0.00008 0.00185
Br10 0.00127 0.00117 0.00035
Br11 -0.00150 -0.00203 0.00039
Br12 -0.00068 0.00028 -0.00081
Br13 -0.00168 0.00103 0.00015
Br14 -0.00014 0.00053 0.00003
Br15 0.00051 -0.00008 0.00317
Br16 0.00071 -0.00012 -0.00152
Br17 -0.00143 0.00237 0.00035
Br18 0.00450 0.00092 -0.00306
Br19 0.00033 0.00054 -0.00025
Br20 0.00208 0.00320 0.00002
Br21 -0.05964 -0.00099 0.06107
Br22 0.00134 -0.00278 0.00014
Br23 -0.00189 -0.00278 0.00007
Br24 0.00107 0.00089 0.00127
Br25 -0.00143 0.00130 -0.00223
Br26 0.00094 -0.00064 -0.00108
Br27 -0.00164 -0.00048 -0.00199
Br28 0.00211 0.00063 0.00076
Br29 -0.00144 0.00210 -0.00019
Br30 0.00180 -0.00038 -0.00246
Br31 -0.00045 0.00089 -0.00029
Br32 0.00210 0.00260 -0.00013
Br33 -0.00181 0.00057 0.00212
Br34 0.00162 -0.00115 -0.00321
Br35 -0.00206 -0.00242 -0.00051
Br36 0.00103 0.00004 0.00166
Sn1 0.00229 -0.00247 0.00227
Sn2 -0.00214 -0.00072 0.00029
Pb1 0.04864 0.00054 -0.06028

Br21 moved by -0.01500 0.00000 0.00000
Ti1 0.00086 -0.00022 -0.00101
Ti2 -0.00036 -0.00316 -0.00066
Ti3 0.00082 0.00165 0.00008
Ti4 -0.00103 -0.00070 -0.00029
Ti5 0.00142 0.00408 -0.00018
Ti6 -0.00024 -0.00053 -0.00108
Br1 -0.00046 -0.00003 -0.00068
Br2 -0.00113 0.00080 -0.00212
Br3 -0.00122 -0.00001 -0.00190
Br4 0.00252 0.00018 0.00236
Br5 -0.00150 0.00156 0.00072
Br6 0.00208 0.00001 0.00228
Br7 -0.00244 -0.00431 0.00014
Br8 -0.00147 -0.00104 0.00180
Br9 -0.00098 0.00012 0.00206
Br10 -0.00009 -0.00148 -0.00143
Br11 -0.00165 -0.00229 0.00056
Br12 -0.00016 0.00000 -0.00043
Br13 -0.00113 0.00092 0.00016
Br14 -0.00017 0.00045 -0.00021
Br15 0.00066 -0.00009 -0.00035
Br16 0.00047 -0.00011 -0.00120
Br17 -0.00147 0.00246 0.00033
Br18 -0.00067 -0.00191 -0.00306
Br19 0.00037 -0.00006 -0.00019
Br20 0.00237 0.00349 0.00007
Br21 0.06020 0.00005 -0.06402
Br22 0.00126 -0.00273 0.00021
Br23 -0.00178 -0.00278 0.00012
Br24 -0.00124 0.00052 -0.00223
Br25 -0.00011 -0.00032 0.00095
Br26 0.00144 -0.00035 -0.00179
Br27 -0.00096 -0.00009 -0.00138
Br28 0.00032 -0.00071 0.00254
Br29 -0.00176 0.00252 -0.00022
Br30 0.00061 0.00027 -0.00131
Br31 -0.00090 0.00053 -0.00054
Br32 0.00231 0.00271 -0.00011
Br33 -0.00184 0.00068 0.00222
Br34 -0.00254 0.00121 0.00304
Br35 -0.00273 -0.00314 -0.00051
Br36 0.00097 0.00001 0.00157
Sn1 -0.00150 0.00126 0.00102
Sn2 0.00063 -0.00050 0.00260
Pb1 -0.04778 0.00110 0.06206

Br21 moved by 0.00629 0.01362 0.00000
Ti1 0.00102 -0.00066 -0.00048
Ti2 0.00091 -0.00231 -0.00058
Ti3 0.00106 0.00231 0.00431
Ti4 -0.00083 -0.00067 -0.00020
Ti5 0.00247 0.00274 -0.00065
Ti6 -0.00064 -0.00066 0.00023
Br1 0.00131 -0.00045 -0.00100
Br2 -0.00053 -0.00007 -0.00093
Br3 -0.00129 -0.00005 -0.00192
Br4 0.00207 0.00017 0.00197
Br5 -0.00137 0.00101 0.00065
Br6 0.00185 0.00020 0.00206
Br7 -0.00213 -0.00372 0.00011
Br8 0.00301 0.00051 -0.00387
Br9 -0.00104 0.00007 0.00203
Br10 0.00159 0.00130 0.00041
Br11 -0.00146 -0.00201 0.00045
Br12 -0.00056 0.00020 -0.00087
Br13 -0.00222 0.00303 0.00025
Br14 -0.00002 0.00040 -0.00017
Br15 0.00054 -0.00115 0.00223
Br16 0.00063 -0.00010 -0.00143
Br17 -0.00131 0.00226 0.00031
Br18 0.00464 0.00075 -0.00321
Br19 0.00043 0.00038 -0.00022
Br20 0.00239 0.00359 0.00007
Br21 -0.02585 -0.01351 0.02617
Br22 0.00125 -0.00265 0.00018
Br23 -0.00175 -0.00262 0.00012
Br24 -0.00009 0.00084 -0.00069
Br25 -0.00096 0.00093 -0.00116
Br26 0.00102 -0.00058 -0.00115
Br27 -0.00073 0.00189 -0.00090
Br28 0.00102 0.00035 0.00013
Br29 -0.00177 0.00258 -0.00020
Br30 0.00161 0.00007 -0.00261
Br31 -0.00062 0.00055 -0.00056
Br32 0.00222 0.00269 -0.00008
Br33 -0.00206 0.00054 0.00242
Br34 -0.00245 0.00035 0.00075
Br35 -0.00251 -0.00283 -0.00066
Br36 0.00090 0.00001 0.00142
Sn1 0.00060 -0.00132 0.00227
Sn2 -0.00153 -0.00006 0.00164
Pb1 0.02119 0.00572 -0.02662

Br21 moved by -0.00629 -0.01362 0.00000
Ti1 0.00065 0.00038 -0.00105
Ti2 0.00035 -0.00312 0.00055
Ti3 -0.00076 0.00139 -0.00097
Ti4 -0.00099 -0.00041 0.00017
Ti5 0.00120 0.00475 -0.00049
Ti6 0.00009 -0.00054 -0.00166
Br1 0.00014 -0.00038 -0.00040
Br2 0.00054 -0.00061 -0.00003
Br3 -0.00131 -0.00001 -0.00205
Br4 0.00257 0.00016 0.00245
Br5 -0.00131 0.00123 0.00075
Br6 0.00216 0.00009 0.00235
Br7 -0.00265 -0.00467 0.00013
Br8 -0.00319 -0.00099 0.00210
Br9 -0.00089 0.00012 0.00189
Br10 -0.00042 -0.00163 -0.00150
Br11 -0.00169 -0.00231 0.00049
Br12 -0.00029 0.00008 -0.00038
Br13 -0.00061 -0.00098 0.00007
Br14 -0.00028 0.00058 -0.00002
Br15 0.00063 0.00099 0.00058
Br16 0.00055 -0.00013 -0.00129
Br17 -0.00159 0.00256 0.00036
Br18 -0.00077 -0.00176 -0.00292
Br19 0.00027 0.00010 -0.00023
Br20 0.00205 0.00310 0.00002
Br21 0.02537 0.01239 -0.02656
Br22 0.00135 -0.00287 0.00018
Br23 -0.00192 -0.00294 0.00007
Br24 -0.00010 0.00058 -0.00030
Br25 -0.00056 0.00005 -0.00014
Br26 0.00135 -0.00041 -0.00171
Br27 -0.00187 -0.00259 -0.00248
Br28 0.00136 -0.00045 0.00316
Br29 -0.00143 0.00204 -0.00020
Br30 0.00079 -0.00016 -0.00115
Br31 -0.00073 0.00086 -0.00027
Br32 0.00219 0.00262 -0.00015
Br33 -0.00159 0.00070 0.00192
Br34 0.00160 -0.00035 -0.00100
Br35 -0.00228 -0.00274 -0.00036
Br36 0.00111 0.00005 0.00182
Sn1 0.00019 0.00009 0.00107
Sn2 0.00002 -0.00115 0.00127
Pb1 -0.01930 -0.00372 0.02590

Br21 moved by 0.00629 0.00013 0.01362
Ti1 0.00111 -0.00003 -0.00062
Ti2 0.00132 -0.00368 -0.00040
Ti3 0.00133 0.00255 0.00371
Ti4 -0.00106 -0.00101 -0.00058
Ti5 0.00149 0.00420 -0.00035
Ti6 0.00034 0.00016 -0.00207
Br1 0.00076 -0.00067 -0.00050
Br2 0.00161 -0.00172 0.00189
Br3 -0.00110 -0.00001 -0.00163
Br4 0.00263 0.00016 0.00265
Br5 -0.00157 0.00117 0.00074
Br6 0.00191 0.00014 0.00204
Br7 -0.00250 -0.00437 0.00013
Br8 -0.00015 0.00077 -0.00165
Br9 -0.00110 0.00012 0.00211
Br10 0.00138 0.00172 0.00038
Br11 -0.00201 -0.00275 0.00084
Br12 -0.00045 0.00019 -0.00020
Br13 -0.00110 0.00078 0.00020
Br14 0.00000 0.00041 -0.00022
Br15 -0.00123 0.00000 0.00591
Br16 0.00057 -0.00011 -0.00131
Br17 -0.00144 0.00237 0.00039
Br18 0.00439 0.00071 -0.00284
Br19 0.00032 0.00046 -0.00009
Br20 0.00238 0.00367 0.00004
Br21 0.03218 -0.00066 -0.06878
Br22 0.00123 -0.00267 0.00019
Br23 -0.00195 -0.00287 0.00007
Br24 0.00116 0.00001 0.00086
Br25 -0.00168 0.00137 0.00105
Br26 0.00133 -0.00049 -0.00166
Br27 -0.00119 -0.00010 -0.00175
Br28 -0.00036 -0.00073 0.00140
Br29 -0.00165 0.00238 -0.00021
Br30 0.00044 -0.00003 -0.00080
Br31 -0.00068 0.00071 -0.00052
Br32 0.00235 0.00292 -0.00013
Br33 -0.00211 0.00059 0.00257
Br34 -0.00058 -0.00092 -0.00063
Br35 -0.00260 -0.00292 -0.00067
Br36 0.00100 0.00003 0.00162
Sn1 0.00170 -0.00166 -0.00043
Sn2 -0.00071 -0.00072 0.00153
Pb1 -0.03571 0.00055 0.05773

Br21 moved by -0.00629 -0.00013 -0.01362
Ti1 0.00056 -0.00025 -0.00091
Ti2 -0.00007 -0.00170 0.00038
Ti3 -0.00106 0.00118 -0.00049
Ti4 -0.00076 -0.00007 0.00056
Ti5 0.00216 0.00330 -0.00079
Ti6 -0.00088 -0.00134 0.00065
Br1 0.00069 -0.00016 -0.00090
Br2 -0.00166 0.00110 -0.00291
Br3 -0.00151 -0.00005 -0.00235
Br4 0.00200 0.00017 0.00176
Br5 -0.00111 0.00106 0.00067
Br6 0.00210 0.00015 0.00236
Br7 -0.00228 -0.00402 0.00011
Br8 0.00004 -0.00120 -0.00018
Br9 -0.00083 0.00007 0.00180
Br10 -0.00021 -0.00206 -0.00146
Br11 -0.00114 -0.00158 0.00011
Br12 -0.00038 0.00008 -0.00104
Br13 -0.00171 0.00117 0.00012
Br14 -0.00029 0.00057 0.00003
Br15 0.00239 -0.00017 -0.00289
Br16 0.00061 -0.00011 -0.00141
Br17 -0.00146 0.00245 0.00029
Br18 -0.00056 -0.00172 -0.00328
Br19 0.00038 0.00001 -0.00036
Br20 0.00206 0.00302 0.00005
Br21 -0.03107 -0.00025 0.06723
Br22 0.00136 -0.00284 0.00016
Br23 -0.00171 -0.00269 0.00012
Br24 -0.00130 0.00136 -0.00182
Br25 0.00022 -0.00044 -0.00237
Br26 0.00104 -0.00051 -0.00120
Br27 -0.00139 -0.00048 -0.00160
Br28 0.00279 0.00063 0.00198
Br29 -0.00155 0.00224 -0.00019
Br30 0.00196 -0.00006 -0.00297
Br31 -0.00068 0.00071 -0.00031
Br32 0.00206 0.00238 -0.00011
Br33 -0.00153 0.00066 0.00177
Br34 -0.00028 0.00092 0.00039
Br35 -0.00219 -0.00264 -0.00034
Br36 0.00101 0.00002 0.00162
Sn1 -0.00099 0.00052 0.00377
Sn2 -0.00081 -0.00049 0.00139
Pb1 0.03596 0.00110 -0.05744

Br22 moved by 0.01500 0.00000 0.00000
Ti1 -0.00069 0.00002 -0.00050
Ti2 0.00133 -0.00184 0.00081
Ti3 -0.00012 0.00201 0.00134
Ti4 0.07193 -0.08391 0.00024
Ti5 0.00241 0.00327 -0.00111
Ti6 -0.00045 0.00077 -0.00099
Br1 0.00131 -0.00008 -0.00132
Br2 0.00065 -0.00013 -0.00075
Br3 0.00349 -0.00199 0.00292
Br4 0.00245 0.00012 0.00241
Br5 -0.00121 0.00093 0.00070
Br6 0.00241 0.00018 0.00265
Br7 -0.00237 -0.00415 0.00013
Br8 -0.00013 -0.00045 -0.00098
Br9 0.00390 -0.00177 -0.00283
Br10 0.00077 -0.00042 -0.00057
Br11 -0.00200 -0.00271 0.00046
Br12 -0.00011 0.00030 -0.00029
Br13 -0.00167 0.00137 0.00006
Br14 -0.00046 -0.00023 0.00043
Br15 0.00044 -0.00032 0.00115
Br16 0.00094 -0.00014 -0.00204
Br17 -0.00075 0.00147 0.00026
Br18 0.00188 -0.00048 -0.00306
Br19 0.00123 0.00198 0.00016
Br20 0.00176 0.00288 -0.00044
Br21 -0.00012 -0.00052 -0.00033
Br22 -0.07837 0.08480 -0.00109
Br23 -0.00047 -0.00273 0.00077
Br24 -0.00012 0.00057 -0.00031
Br25 -0.00089 0.00061 -0.00046
Br26 0.00072 -0.00048 -0.00099
Br27 -0.00154 -0.00031 -0.00200
Br28 0.00134 -0.00009 0.00190
Br29 0.00057 0.00256 0.00099
Br30 0.00120 -0.00008 -0.00188
Br31 -0.00096 0.00018 -0.00023
Br32 -0.00626 -0.00024 -0.00026
Br33 -0.00128 0.00119 0.00270
Br34 -0.00041 -0.00034 -0.00039
Br35 -0.00239 -0.00275 -0.00045
Br36 0.00112 0.00001 0.00188
Sn1 -0.00049 -0.00182 0.00084
Sn2 0.00036 0.00112 0.00012
Pb1 0.00102 0.00169 0.00036

Br22 moved by -0.01500 0.00000 0.00000
Ti1 0.00238 -0.00031 -0.00104
Ti2 -0.00008 -0.00355 -0.00079
Ti3 0.00038 0.00170 0.00194
Ti4 -0.07245 0.07951 -0.00024
Ti5 0.00125 0.00423 -0.00004
Ti6 -0.00008 -0.00197 -0.00045
Br1 0.00017 -0.00076 -0.00010
Br2 -0.00064 -0.00055 -0.00020
Br3 -0.00604 0.00185 -0.00687
Br4 0.00218 0.00021 0.00200
Br5 -0.00146 0.00131 0.00071
Br6 0.00158 0.00011 0.00175
Br7 -0.00242 -0.00423 0.00011
Br8 0.00005 0.00003 -0.00085
Br9 -0.00577 0.00189 0.00671
Br10 0.00045 0.00013 -0.00048
Br11 -0.00116 -0.00161 0.00049
Br12 -0.00074 -0.00002 -0.00096
Br13 -0.00115 0.00060 0.00026
Br14 0.00018 0.00121 -0.00063
Br15 0.00072 0.00015 0.00166
Br16 0.00024 -0.00008 -0.00067
Br17 -0.00218 0.00338 0.00043
Br18 0.00190 -0.00057 -0.00310
Br19 -0.00056 -0.00155 -0.00060
Br20 0.00269 0.00382 0.00052
Br21 -0.00020 -0.00037 -0.00014
Br22 0.07980 -0.08685 0.00148
Br23 -0.00324 -0.00281 -0.00061
Br24 -0.00007 0.00085 -0.00068
Br25 -0.00062 0.00035 -0.00082
Br26 0.00164 -0.00052 -0.00186
Br27 -0.00106 -0.00028 -0.00138
Br28 0.00106 -0.00002 0.00144
Br29 -0.00384 0.00203 -0.00144
Br30 0.00118 -0.00001 -0.00187
Br31 -0.00040 0.00123 -0.00059
Br32 0.01057 0.00555 0.00002
Br33 -0.00233 0.00006 0.00163
Br34 -0.00044 0.00032 0.00015
Br35 -0.00240 -0.00281 -0.00056
Br36 0.00088 0.00005 0.00136
Sn1 0.00126 0.00064 0.00250
Sn2 -0.00192 -0.00228 0.00280
Pb1 0.00067 -0.00003 -0.00099

Br22 moved by 0.00629 0.01362 0.00000
Ti1 0.00265 0.00078 -0.00034
Ti2 0.00094 -0.00303 -0.00082
Ti3 0.00037 0.00173 0.00193
Ti4 -0.04409 0.08094 -0.00038
Ti5 0.00136 0.00421 -0.00013
Ti6 -0.00002 -0.00203 -0.00043
Br1 0.00241 0.00154 -0.00215
Br2 -0.00015 -0.00031 -0.00051
Br3 -0.00358 -0.00267 -0.00745
Br4 0.00213 0.00022 0.00199
Br5 -0.00143 0.00128 0.00070
Br6 0.00164 0.00006 0.00186
Br7 -0.00244 -0.00426 0.00013
Br8 0.00000 0.00006 -0.00079
Br9 -0.00332 -0.00236 0.00743
Br10 0.00039 0.00015 -0.00054
Br11 -0.00118 -0.00159 0.00045
Br12 -0.00063 0.00007 -0.00077
Br13 -0.00116 0.00063 0.00030
Br14 -0.00020 0.00241 -0.00018
Br15 0.00066 0.00010 0.00170
Br16 0.00014 -0.00008 -0.00101
Br17 -0.00195 0.00326 0.00025
Br18 0.00191 -0.00056 -0.00310
Br19 0.00106 0.00079 -0.00087
Br20 0.00245 0.00344 0.00040
Br21 -0.00016 -0.00036 -0.00018
Br22 0.04500 -0.09180 0.00027
Br23 -0.00281 -0.00322 -0.00020
Br24 -0.00014 0.00082 -0.00056
Br25 -0.00075 0.00043 -0.00071
Br26 0.00163 -0.00049 -0.00171
Br27 -0.00110 -0.00030 -0.00136
Br28 0.00106 -0.00007 0.00150
Br29 -0.00043 0.00297 0.00037
Br30 0.00118 -0.00001 -0.00187
Br31 -0.00056 0.00112 -0.00050
Br32 0.00119 0.00966 -0.00021
Br33 -0.00109 0.00141 0.00376
Br34 -0.00047 0.00028 0.00004
Br35 -0.00240 -0.00281 -0.00059
Br36 0.00088 0.00005 0.00140
Sn1 0.00108 -0.00008 0.00190
Sn2 -0.00075 -0.00229 0.00189
Pb1 0.00071 -0.00006 -0.00093

Br22 moved by -0.00629 -0.01362 0.00000
Ti1 -0.00100 -0.00100 -0.00120
Ti2 0.00036 -0.00236 0.00078
Ti3 -0.00011 0.00198 0.00134
Ti4 0.04417 -0.08324 0.00037
Ti5 0.00229 0.00329 -0.00101
Ti6 -0.00051 0.00083 -0.00102
Br1 -0.00090 -0.00231 0.00069
Br2 0.00017 -0.00036 -0.00046
Br3 0.00095 0.00265 0.00349
Br4 0.00250 0.00012 0.00243
Br5 -0.00124 0.00095 0.00070
Br6 0.00237 0.00022 0.00255
Br7 -0.00235 -0.00413 0.00011
Br8 -0.00009 -0.00048 -0.00104
Br9 0.00136 0.00259 -0.00354
Br10 0.00082 -0.00043 -0.00051
Br11 -0.00197 -0.00273 0.00050
Br12 -0.00021 0.00021 -0.00047
Br13 -0.00165 0.00134 0.00001
Br14 -0.00010 -0.00134 -0.00001
Br15 0.00050 -0.00028 0.00111
Br16 0.00105 -0.00015 -0.00172
Br17 -0.00096 0.00157 0.00042
Br18 0.00187 -0.00049 -0.00305
Br19 -0.00038 -0.00031 0.00045
Br20 0.00199 0.00324 -0.00031
Br21 -0.00015 -0.00053 -0.00029
Br22 -0.04438 0.08754 0.00008
Br23 -0.00087 -0.00237 0.00039
Br24 -0.00005 0.00060 -0.00043
Br25 -0.00076 0.00055 -0.00057
Br26 0.00074 -0.00051 -0.00115
Br27 -0.00150 -0.00029 -0.00200
Br28 0.00134 -0.00005 0.00184
Br29 -0.00278 0.00160 -0.00080
Br30 0.00120 -0.00009 -0.00188
Br31 -0.00079 0.00031 -0.00033
Br32 0.00332 -0.00458 -0.00002
Br33 -0.00251 -0.00013 0.00064
Br34 -0.00038 -0.00029 -0.00028
Br35 -0.00239 -0.00275 -0.00042
Br36 0.00113 0.00000 0.00183
Sn1 -0.00033 -0.00116 0.00143
Sn2 -0.00076 0.00105 0.00102
Pb1 0.00098 0.00171 0.00030

Br22 moved by 0.00629 0.00013 0.01362
Ti1 0.00062 0.00058 -0.00053
Ti2 0.00087 -0.00259 0.00077
Ti3 0.00000 0.00192 0.00135
Ti4 0.02869 -0.03414 0.01275
Ti5 0.00229 0.00350 -0.00105
Ti6 -0.00047 0.00020 -0.00082
Br1 0.00017 -0.00090 -0.00035
Br2 0.00017 -0.00035 -0.00049
Br3 0.00258 -0.00515 -0.00172
Br4 0.00239 0.00015 0.00232
Br5 -0.00128 0.00103 0.00070
Br6 0.00222 0.00015 0.00240
Br7 -0.00243 -0.00428 0.00010
Br8 -0.00006 -0.00029 -0.00096
Br9 -0.00080 0.00336 -0.00173
Br10 0.00060 -0.00020 -0.00059
Br11 -0.00180 -0.00243 0.00046
Br12 -0.00029 0.00010 -0.00061
Br13 -0.00159 0.00130 0.00013
Br14 -0.00027 0.00027 0.00013
Br15 0.00054 -0.00014 0.00131
Br16 0.00073 -0.00014 -0.00163
Br17 -0.00124 0.00198 0.00048
Br18 0.00184 -0.00050 -0.00301
Br19 0.00024 0.00026 0.00006
Br20 0.00246 0.00370 0.00167
Br21 -0.00017 -0.00046 -0.00024
Br22 -0.03213 0.03257 -0.01515
Br23 -0.00098 -0.00322 0.00073
Br24 -0.00008 0.00069 -0.00043
Br25 -0.00081 0.00048 -0.00059
Br26 0.00066 -0.00042 -0.00013
Br27 -0.00132 -0.00029 -0.00173
Br28 0.00131 -0.00001 0.00179
Br29 0.00044 0.00245 0.00083
Br30 0.00124 -0.00007 -0.00192
Br31 -0.00079 0.00048 -0.00034
Br32 -0.00127 0.00164 -0.00031
Br33 -0.00105 0.00125 0.00293
Br34 -0.00047 -0.00015 -0.00028
Br35 -0.00240 -0.00275 -0.00051
Br36 0.00110 0.00002 0.00181
Sn1 0.00001 -0.00078 0.00152
Sn2 -0.00046 0.00011 0.00096
Pb1 0.00097 0.00108 -0.00008

Br22 moved by -0.00629 -0.00013 -0.01362
Ti1 0.00105 -0.00087 -0.00100
Ti2 0.00041 -0.00277 -0.00075
Ti3 0.00026 0.00179 0.00193
Ti4 -0.03089 0.03330 -0.01320
Ti5 0.00135 0.00400 -0.00008
Ti6 -0.00007 -0.00140 -0.00062
Br1 0.00128 0.00007 -0.00105
Br2 -0.00015 -0.00032 -0.00048
Br3 -0.00507 0.00494 -0.00223
Br4 0.00224 0.00019 0.00209
Br5 -0.00139 0.00120 0.00070
Br6 0.00179 0.00014 0.00200
Br7 -0.00235 -0.00410 0.00014
Br8 -0.00002 -0.00013 -0.00087
Br9 -0.00113 -0.00316 0.00568
Br10 0.00062 -0.00009 -0.00046
Br11 -0.00135 -0.00189 0.00049
Br12 -0.00055 0.00018 -0.00063
Br13 -0.00122 0.00066 0.00019
Br14 -0.00003 0.00071 -0.00033
Br15 0.00061 -0.00003 0.00151
Br16 0.00045 -0.00009 -0.00108
Br17 -0.00167 0.00285 0.00020
Br18 0.00193 -0.00055 -0.00315
Br19 0.00047 0.00022 -0.00052
Br20 0.00199 0.00299 -0.00150
Br21 -0.00014 -0.00043 -0.00023
Br22 0.03503 -0.03825 0.01589
Br23 -0.00273 -0.00232 -0.00057
Br24 -0.00011 0.00073 -0.00056
Br25 -0.00070 0.00049 -0.00070
Br26 0.00173 -0.00058 -0.00281
Br27 -0.00128 -0.00030 -0.00165
Br28 0.00109 -0.00010 0.00154
Br29 -0.00372 0.00214 -0.00127
Br30 0.00115 -0.00003 -0.00183
Br31 -0.00056 0.00094 -0.00049
Br32 0.00570 0.00371 0.00009
Br33 -0.00256 0.00001 0.00143
Br34 -0.00038 0.00013 0.00004
Br35 -0.00239 -0.00281 -0.00050
Br36 0.00091 0.00003 0.00142
Sn1 0.00075 -0.00042 0.00181
Sn2 -0.00107 -0.00134 0.00196
Pb1 0.00072 0.00057 -0.00055

Br23 moved by 0.01500 0.00000 0.00000
Ti1 0.07430 0.08102 -0.00279
Ti2 0.00130 -0.00225 0.00063
Ti3 0.00035 0.00118 0.00102
Ti4 -0.00193 0.00051 0.00049
Ti5 0.00093 0.00378 0.00043
Ti6 0.00037 -0.00131 -0.00141
Br1 0.00081 -0.00083 -0.00069
Br2 0.00006 -0.00027 -0.00060
Br3 -0.00102 0.00000 -0.00171
Br4 0.00265 -0.00019 0.00189
Br5 -0.00155 0.00149 0.00071
Br6 0.00692 0.00185 0.00687
Br7 -0.00214 -0.00397 0.00024
Br8 0.00056 -0.00051 -0.00024
Br9 -0.00055 0.00016 0.00134
Br10 0.00060 -0.00013 -0.00053
Br11 -0.00144 -0.00193 0.00051
Br12 -0.00053 0.00036 -0.00087
Br13 -0.00100 0.00057 0.00018
Br14 0.00151 0.00156 0.00044
Br15 0.00032 0.00057 0.00098
Br16 0.00527 0.00164 -0.00628
Br17 -0.00182 0.00283 0.00064
Br18 0.00165 -0.00046 -0.00272
Br19 0.00037 0.00054 -0.00046
Br20 0.00194 0.00294 0.00013
Br21 -0.00021 -0.00033 -0.00034
Br22 0.00271 -0.00449 0.00053
Br23 -0.08194 -0.08971 0.00131
Br24 0.00166 0.00168 -0.00093
Br25 -0.00086 0.00075 -0.00069
Br26 0.00260 -0.00087 -0.00292
Br27 -0.00182 -0.00033 -0.00217
Br28 0.00133 -0.00003 0.00183
Br29 -0.01011 0.00512 0.00017
Br30 0.00099 -0.00002 -0.00160
Br31 -0.00034 0.00089 -0.00040
Br32 0.00194 0.00247 -0.00016
Br33 -0.00169 0.00065 0.00190
Br34 -0.00065 0.00042 -0.00031
Br35 -0.00228 -0.00252 -0.00043
Br36 0.00074 -0.00002 0.00136
Sn1 0.00054 -0.00145 0.00232
Sn2 -0.00252 -0.00056 0.00138
Pb1 0.00196 -0.00081 0.00095

Br23 moved by -0.01500 0.00000 0.00000
Ti1 -0.07402 -0.08473 0.00134
Ti2 -0.00003 -0.00315 -0.00065
Ti3 -0.00009 0.00253 0.00225
Ti4 0.00009 -0.00156 -0.00051
Ti5 0.00271 0.00370 -0.00155
Ti6 -0.00088 0.00013 0.00000
Br1 0.00064 -0.00001 -0.00072
Br2 -0.00005 -0.00041 -0.00036
Br3 -0.00158 -0.00006 -0.00225
Br4 0.00195 0.00053 0.00252
Br5 -0.00112 0.00075 0.00069
Br6 -0.00298 -0.00164 -0.00249
Br7 -0.00264 -0.00441 0.00000
Br8 -0.00068 0.00008 -0.00160
Br9 -0.00137 0.00003 0.00256
Br10 0.00061 -0.00016 -0.00051
Br11 -0.00172 -0.00240 0.00044
Br12 -0.00031 -0.00008 -0.00037
Br13 -0.00181 0.00139 0.00013
Br14 -0.00176 -0.00054 -0.00061
Br15 0.00082 -0.00075 0.00183
Br16 -0.00414 -0.00194 0.00359
Br17 -0.00109 0.00200 0.00003
Br18 0.00213 -0.00059 -0.00344
Br19 0.00033 -0.00006 0.00001
Br20 0.00250 0.00376 -0.00004
Br21 -0.00011 -0.00057 -0.00013
Br22 -0.00006 -0.00107 -0.00015
Br23 0.07953 0.08766 -0.00118
Br24 -0.00180 -0.00022 -0.00009
Br25 -0.00065 0.00022 -0.00059
Br26 -0.00019 -0.00015 0.00000
Br27 -0.00077 -0.00026 -0.00118
Br28 0.00108 -0.00008 0.00152
Br29 0.00700 -0.00049 -0.00058
Br30 0.00140 -0.00007 -0.00216
Br31 -0.00100 0.00053 -0.00043
Br32 0.00246 0.00283 -0.00007
Br33 -0.00196 0.00059 0.00244
Br34 -0.00019 -0.00045 0.00007
Br35 -0.00251 -0.00304 -0.00058
Br36 0.00126 0.00007 0.00187
Sn1 0.00023 0.00025 0.00101
Sn2 0.00097 -0.00065 0.00152
Pb1 -0.00024 0.00252 -0.00157

Br23 moved by 0.00629 0.01362 0.00000
Ti1 0.10365 0.14702 -0.00365
Ti2 0.00170 -0.00188 0.00097
Ti3 0.00050 0.00054 0.00059
Ti4 -0.00234 0.00080 0.00070
Ti5 0.00062 0.00406 0.00068
Ti6 0.00005 -0.00154 -0.00209
Br1 0.00114 -0.00096 -0.00069
Br2 0.00010 -0.00020 -0.00069
Br3 -0.00095 0.00002 -0.00166
Br4 0.00218 0.00036 0.00311
Br5 -0.00175 0.00184 0.00073
Br6 0.00844 -0.00086 0.01139
Br7 -0.00212 -0.00406 0.00030
Br8 -0.00140 0.00142 -0.00185
Br9 -0.00039 0.00016 0.00116
Br10 0.00063 -0.00018 -0.00050
Br11 -0.00128 -0.00172 0.00050
Br12 -0.00055 0.00051 -0.00109
Br13 -0.00086 0.00042 0.00022
Br14 0.00217 0.00189 0.00040
Br15 0.00044 0.00203 0.00105
Br16 0.00667 -0.00134 -0.01082
Br17 -0.00196 0.00287 0.00091
Br18 0.00150 -0.00043 -0.00243
Br19 0.00043 0.00076 -0.00053
Br20 0.00173 0.00262 0.00024
Br21 -0.00018 -0.00023 -0.00037
Br22 0.00190 -0.00390 -0.00015
Br23 -0.11265 -0.16182 0.00251
Br24 0.00238 0.00198 -0.00083
Br25 -0.00093 0.00099 -0.00074
Br26 0.00181 -0.00004 -0.00243
Br27 -0.00220 -0.00034 -0.00242
Br28 0.00140 -0.00001 0.00193
Br29 -0.00721 0.01198 -0.00003
Br30 0.00084 -0.00002 -0.00133
Br31 0.00003 0.00114 -0.00038
Br32 0.00195 0.00253 -0.00023
Br33 -0.00159 0.00067 0.00175
Br34 -0.00068 0.00068 -0.00038
Br35 -0.00215 -0.00232 -0.00043
Br36 0.00069 -0.00003 0.00130
Sn1 0.00059 -0.00216 0.00276
Sn2 -0.00416 -0.00097 0.00131
Pb1 0.00182 -0.00230 0.00123

Br23 moved by -0.00629 -0.01362 0.00000
Ti1 -0.10940 -0.15685 0.00234
Ti2 -0.00045 -0.00352 -0.00100
Ti3 -0.00025 0.00316 0.00269
Ti4 0.00054 -0.00192 -0.00074
Ti5 0.00306 0.00344 -0.00185
Ti6 -0.00059 0.00037 0.00064
Br1 0.00031 0.00012 -0.00072
Br2 -0.00008 -0.00047 -0.00027
Br3 -0.00166 -0.00008 -0.00232
Br4 0.00245 -0.00003 0.00130
Br5 -0.00092 0.00039 0.00068
Br6 -0.00450 0.00123 -0.00715
Br7 -0.00268 -0.00434 -0.00007
Br8 0.00131 -0.00187 0.00003
Br9 -0.00154 0.00003 0.00276
Br10 0.00058 -0.00011 -0.00054
Br11 -0.00187 -0.00261 0.00045
Br12 -0.00029 -0.00023 -0.00015
Br13 -0.00196 0.00155 0.00010
Br14 -0.00240 -0.00087 -0.00054
Br15 0.00071 -0.00211 0.00176
Br16 -0.00554 0.00120 0.00826
Br17 -0.00092 0.00193 -0.00024
Br18 0.00228 -0.00062 -0.00373
Br19 0.00027 -0.00028 0.00009
Br20 0.00272 0.00407 -0.00015
Br21 -0.00013 -0.00066 -0.00010
Br22 0.00066 -0.00157 0.00050
Br23 0.11629 0.16565 -0.00256
Br24 -0.00250 -0.00052 -0.00020
Br25 -0.00057 -0.00002 -0.00054
Br26 0.00053 -0.00095 -0.00040
Br27 -0.00037 -0.00025 -0.00092
Br28 0.00100 -0.00010 0.00141
Br29 0.00412 -0.00753 -0.00038
Br30 0.00156 -0.00007 -0.00242
Br31 -0.00138 0.00028 -0.00045
Br32 0.00247 0.00278 -0.00001
Br33 -0.00206 0.00057 0.00259
Br34 -0.00017 -0.00070 0.00015
Br35 -0.00263 -0.00324 -0.00058
Br36 0.00132 0.00008 0.00195
Sn1 0.00017 0.00096 0.00056
Sn2 0.00262 -0.00023 0.00159
Pb1 -0.00011 0.00396 -0.00184

Br23 moved by 0.00629 0.00013 0.01362
Ti1 0.03125 0.03399 0.01140
Ti2 0.00067 -0.00258 0.00003
Ti3 0.00015 0.00147 0.00136
Ti4 -0.00140 0.00009 0.00023
Ti5 0.00157 0.00392 -0.00047
Ti6 0.00003 -0.00115 -0.00067
Br1 0.00074 -0.00057 -0.00060
Br2 0.00001 -0.00032 -0.00050
Br3 -0.00115 -0.00003 -0.00183
Br4 0.00213 0.00025 0.00244
Br5 -0.00144 0.00129 0.00071
Br6 0.00581 0.00479 0.00222
Br7 -0.00240 -0.00423 0.00015
Br8 0.00107 -0.00089 -0.00002
Br9 -0.00076 0.00011 0.00161
Br10 0.00066 -0.00025 -0.00056
Br11 -0.00145 -0.00202 0.00044
Br12 -0.00044 0.00020 -0.00072
Br13 -0.00125 0.00085 0.00019
Br14 0.00104 0.00143 0.00083
Br15 0.00047 0.00030 0.00127
Br16 0.00065 -0.00354 -0.00504
Br17 -0.00200 0.00309 0.00215
Br18 0.00178 -0.00049 -0.00295
Br19 0.00031 0.00037 -0.00038
Br20 0.00219 0.00335 0.00009
Br21 -0.00020 -0.00036 -0.00030
Br22 0.00253 -0.00409 0.00069
Br23 -0.03548 -0.03930 -0.01453
Br24 0.00013 0.00068 -0.00006
Br25 -0.00079 0.00057 -0.00066
Br26 0.00103 -0.00029 -0.00136
Br27 -0.00118 -0.00024 -0.00048
Br28 0.00128 -0.00004 0.00177
Br29 -0.00498 0.00356 -0.00029
Br30 0.00104 -0.00003 -0.00168
Br31 -0.00055 0.00077 -0.00035
Br32 0.00206 0.00248 -0.00010
Br33 -0.00181 0.00063 0.00214
Br34 -0.00052 0.00017 -0.00020
Br35 -0.00230 -0.00265 -0.00052
Br36 0.00099 0.00001 0.00158
Sn1 0.00049 -0.00085 0.00189
Sn2 -0.00142 -0.00059 0.00085
Pb1 0.00143 0.00014 0.00025

Br23 moved by -0.00629 -0.00013 -0.01362
Ti1 -0.02920 -0.03403 -0.01250
Ti2 0.00059 -0.00282 -0.00007
Ti3 0.00011 0.00223 0.00191
Ti4 -0.00043 -0.00116 -0.00025
Ti5 0.00208 0.00358 -0.00066
Ti6 -0.00056 -0.00005 -0.00077
Br1 0.00071 -0.00026 -0.00080
Br2 0.00001 -0.00035 -0.00046
Br3 -0.00145 -0.00003 -0.00214
Br4 0.00250 0.00008 0.00198
Br5 -0.00124 0.00095 0.00070
Br6 -0.00193 -0.00465 0.00218
Br7 -0.00239 -0.00415 0.00009
Br8 -0.00121 0.00049 -0.00183
Br9 -0.00117 0.00008 0.00230
Br10 0.00056 -0.00004 -0.00049
Br11 -0.00170 -0.00230 0.00050
Br12 -0.00040 0.00008 -0.00052
Br13 -0.00156 0.00112 0.00013
Br14 -0.00129 -0.00041 -0.00100
Br15 0.00068 -0.00047 0.00153
Br16 0.00054 0.00332 0.00228
Br17 -0.00092 0.00175 -0.00138
Br18 0.00199 -0.00056 -0.00321
Br19 0.00039 0.00012 -0.00007
Br20 0.00226 0.00334 0.00000
Br21 -0.00012 -0.00053 -0.00017
Br22 0.00011 -0.00147 -0.00032
Br23 0.03156 0.03352 0.01429
Br24 -0.00031 0.00074 -0.00092
Br25 -0.00072 0.00041 -0.00062
Br26 0.00134 -0.00070 -0.00150
Br27 -0.00141 -0.00035 -0.00294
Br28 0.00113 -0.00007 0.00158
Br29 0.00175 0.00111 -0.00012
Br30 0.00135 -0.00007 -0.00207
Br31 -0.00080 0.00065 -0.00047
Br32 0.00235 0.00282 -0.00014
Br33 -0.00183 0.00061 0.00220
Br34 -0.00032 -0.00019 -0.00005
Br35 -0.00249 -0.00290 -0.00049
Br36 0.00102 0.00004 0.00166
Sn1 0.00028 -0.00036 0.00144
Sn2 -0.00012 -0.00063 0.00205
Pb1 0.00028 0.00154 -0.00086

Br24 moved by 0.01500 0.00000 0.00000
Ti1 -0.00025 -0.00136 -0.00058
Ti2 0.00071 -0.00264 -0.00058
Ti3 0.00096 0.00232 0.00104
Ti4 -0.00100 -0.00053 -0.00016
Ti5 0.00281 0.00320 -0.00128
Ti6 0.00039 -0.00060 -0.00227
Br1 0.00453 -0.00361 0.00374
Br2 -0.00006 -0.00033 -0.00036
Br3 -0.00121 -0.00003 -0.00184
Br4 0.00264 0.00015 0.00283
Br5 -0.00044 0.00258 -0.00037
Br6 0.00226 0.00006 0.00248
Br7 -0.00149 -0.00574 -0.00100
Br8 0.00003 0.00002 -0.00071
Br9 -0.00099 -0.00001 0.00196
Br10 0.00062 -0.00019 -0.00051
Br11 -0.00173 -0.00236 0.00053
Br12 -0.00044 0.00025 -0.00045
Br13 -0.00155 0.00114 0.00017
Br14 -0.00146 0.00040 -0.00113
Br15 0.00331 -0.00191 0.00014
Br16 0.00126 -0.00025 -0.00186
Br17 -0.00161 0.00261 0.00038
Br18 0.00169 -0.00068 -0.00286
Br19 0.00038 0.00029 -0.00019
Br20 0.00223 0.00336 0.00005
Br21 0.00098 -0.00096 0.00058
Br22 0.00127 -0.00280 0.00021
Br23 -0.00013 -0.00092 -0.00047
Br24 -0.07007 -0.00036 -0.07690
Br25 -0.00087 0.00057 -0.00050
Br26 0.00090 -0.00023 -0.00116
Br27 -0.00074 -0.00007 -0.00115
Br28 0.00123 -0.00010 0.00174
Br29 -0.00190 0.00262 -0.00022
Br30 0.00031 -0.00003 -0.00082
Br31 0.00294 0.00412 0.00393
Br32 0.00235 0.00282 -0.00015
Br33 -0.00210 0.00063 0.00242
Br34 -0.00018 -0.00011 -0.00016
Br35 -0.00249 -0.00287 -0.00047
Br36 0.00103 0.00007 0.00170
Sn1 0.00057 -0.00090 0.00118
Sn2 0.05632 0.00152 0.07423
Pb1 -0.00103 0.00087 -0.00118

Br24 moved by -0.01500 0.00000 0.00000
Ti1 0.00193 0.00109 -0.00094
Ti2 0.00057 -0.00276 0.00058
Ti3 -0.00071 0.00141 0.00223
Ti4 -0.00082 -0.00055 0.00013
Ti5 0.00082 0.00427 0.00013
Ti6 -0.00093 -0.00059 0.00083
Br1 -0.00301 0.00268 -0.00506
Br2 0.00008 -0.00034 -0.00061
Br3 -0.00140 -0.00002 -0.00213
Br4 0.00199 0.00018 0.00159
Br5 -0.00220 -0.00033 0.00174
Br6 0.00174 0.00023 0.00191
Br7 -0.00326 -0.00267 0.00121
Br8 -0.00012 -0.00044 -0.00112
Br9 -0.00094 0.00020 0.00196
Br10 0.00058 -0.00009 -0.00054
Br11 -0.00142 -0.00196 0.00042
Br12 -0.00040 0.00003 -0.00079
Br13 -0.00127 0.00083 0.00014
Br14 0.00115 0.00058 0.00092
Br15 -0.00222 0.00180 0.00273
Br16 -0.00008 0.00002 -0.00085
Br17 -0.00129 0.00221 0.00030
Br18 0.00209 -0.00039 -0.00330
Br19 0.00032 0.00019 -0.00026
Br20 0.00222 0.00333 0.00004
Br21 -0.00133 0.00009 -0.00108
Br22 0.00132 -0.00272 0.00015
Br23 -0.00358 -0.00469 0.00068
Br24 0.06891 0.00169 0.07289
Br25 -0.00064 0.00040 -0.00078
Br26 0.00148 -0.00075 -0.00171
Br27 -0.00188 -0.00054 -0.00225
Br28 0.00118 -0.00002 0.00161
Br29 -0.00130 0.00200 -0.00018
Br30 0.00208 -0.00006 -0.00293
Br31 -0.00422 -0.00261 -0.00468
Br32 0.00206 0.00249 -0.00009
Br33 -0.00154 0.00061 0.00191
Br34 -0.00067 0.00009 -0.00007
Br35 -0.00230 -0.00269 -0.00054
Br36 0.00098 -0.00002 0.00154
Sn1 0.00020 -0.00030 0.00215
Sn2 -0.05691 -0.00267 -0.06843
Pb1 0.00273 0.00079 0.00055

Br24 moved by 0.00629 0.01362 0.00000
Ti1 0.00061 -0.00124 -0.00097
Ti2 0.00094 -0.00270 0.00039
Ti3 0.00061 0.00226 0.00193
Ti4 -0.00111 -0.00111 0.00014
Ti5 0.00215 0.00382 -0.00144
Ti6 0.00000 -0.00046 -0.00140
Br1 -0.00135 -0.00106 -0.00169
Br2 -0.00003 -0.00035 -0.00034
Br3 -0.00127 -0.00001 -0.00194
Br4 0.00246 0.00021 0.00249
Br5 -0.00018 0.00287 -0.00050
Br6 0.00215 0.00014 0.00242
Br7 -0.00281 -0.00373 0.00038
Br8 0.00015 -0.00011 -0.00102
Br9 -0.00086 0.00005 0.00183
Br10 0.00055 -0.00007 -0.00049
Br11 -0.00165 -0.00230 0.00047
Br12 -0.00039 0.00018 -0.00049
Br13 -0.00164 0.00129 0.00018
Br14 -0.00078 -0.00108 -0.00049
Br15 0.00015 -0.00006 0.00147
Br16 0.00069 -0.00007 -0.00152
Br17 -0.00152 0.00243 0.00038
Br18 0.00229 0.00144 -0.00372
Br19 0.00040 0.00036 -0.00019
Br20 0.00212 0.00324 0.00004
Br21 0.00049 -0.00061 -0.00064
Br22 0.00116 -0.00260 0.00022
Br23 -0.00028 -0.00116 -0.00056
Br24 -0.03014 -0.01562 -0.03448
Br25 -0.00085 0.00057 -0.00049
Br26 0.00056 0.00180 -0.00053
Br27 -0.00119 0.00002 -0.00185
Br28 0.00101 -0.00013 0.00149
Br29 -0.00200 0.00272 -0.00019
Br30 0.00081 -0.00010 -0.00142
Br31 0.00483 0.00338 0.00452
Br32 0.00249 0.00307 -0.00014
Br33 -0.00178 0.00062 0.00212
Br34 -0.00018 -0.00019 -0.00033
Br35 -0.00224 -0.00256 -0.00051
Br36 0.00123 0.00000 0.00190
Sn1 0.00047 -0.00094 0.00116
Sn2 0.02442 0.00672 0.03318
Pb1 -0.00051 0.00109 0.00064

Br24 moved by -0.00629 -0.01362 0.00000
Ti1 0.00107 0.00097 -0.00055
Ti2 0.00033 -0.00269 -0.00040
Ti3 -0.00034 0.00149 0.00132
Ti4 -0.00071 0.00003 -0.00016
Ti5 0.00149 0.00366 0.00031
Ti6 -0.00055 -0.00073 -0.00003
Br1 0.00278 0.00024 0.00026
Br2 0.00005 -0.00033 -0.00062
Br3 -0.00133 -0.00005 -0.00203
Br4 0.00217 0.00012 0.00192
Br5 -0.00244 -0.00060 0.00186
Br6 0.00185 0.00016 0.00198
Br7 -0.00197 -0.00465 -0.00014
Br8 -0.00023 -0.00031 -0.00080
Br9 -0.00107 0.00015 0.00208
Br10 0.00067 -0.00022 -0.00055
Br11 -0.00150 -0.00202 0.00048
Br12 -0.00045 0.00009 -0.00076
Br13 -0.00117 0.00067 0.00014
Br14 0.00048 0.00206 0.00026
Br15 0.00101 -0.00012 0.00134
Br16 0.00048 -0.00016 -0.00119
Br17 -0.00138 0.00239 0.00030
Br18 0.00149 -0.00239 -0.00245
Br19 0.00030 0.00011 -0.00026
Br20 0.00233 0.00345 0.00006
Br21 -0.00082 -0.00027 0.00018
Br22 0.00143 -0.00291 0.00013
Br23 -0.00345 -0.00445 0.00079
Br24 0.03006 0.01739 0.03355
Br25 -0.00066 0.00040 -0.00079
Br26 0.00183 -0.00290 -0.00236
Br27 -0.00142 -0.00062 -0.00154
Br28 0.00140 0.00002 0.00186
Br29 -0.00120 0.00190 -0.00021
Br30 0.00158 0.00000 -0.00234
Br31 -0.00607 -0.00191 -0.00526
Br32 0.00193 0.00223 -0.00009
Br33 -0.00187 0.00062 0.00222
Br34 -0.00067 0.00017 0.00009
Br35 -0.00255 -0.00301 -0.00050
Br36 0.00077 0.00005 0.00133
Sn1 0.00030 -0.00026 0.00218
Sn2 -0.02615 -0.00836 -0.03030
Pb1 0.00221 0.00057 -0.00129

Br24 moved by 0.00629 0.00013 0.01362
Ti1 -0.00033 -0.00105 -0.00017
Ti2 0.00014 -0.00187 -0.00196
Ti3 0.00013 0.00331 0.00088
Ti4 -0.00139 -0.00041 -0.00013
Ti5 0.00193 0.00230 -0.00145
Ti6 0.00062 -0.00060 -0.00243
Br1 0.00549 -0.00337 0.00227
Br2 -0.00009 -0.00026 -0.00009
Br3 -0.00112 -0.00003 -0.00171
Br4 0.00261 0.00015 0.00282
Br5 -0.00165 0.00006 0.00101
Br6 0.00216 0.00003 0.00224
Br7 -0.00274 -0.00315 0.00038
Br8 0.00018 -0.00006 -0.00078
Br9 -0.00089 0.00000 0.00181
Br10 0.00103 -0.00072 -0.00023
Br11 -0.00185 -0.00243 0.00052
Br12 -0.00035 0.00037 -0.00027
Br13 -0.00173 0.00147 0.00014
Br14 -0.00014 0.00058 0.00810
Br15 0.00081 -0.00043 0.00121
Br16 0.00134 -0.00028 -0.00192
Br17 -0.00174 0.00268 0.00039
Br18 0.00163 -0.00081 -0.00294
Br19 0.00041 0.00040 -0.00011
Br20 0.00217 0.00326 0.00010
Br21 0.00188 -0.00157 0.00070
Br22 0.00145 -0.00291 0.00018
Br23 -0.00147 -0.00211 0.00046
Br24 -0.10054 -0.00258 -0.15319
Br25 -0.00088 0.00081 -0.00039
Br26 0.00082 -0.00002 -0.00124
Br27 -0.00014 -0.00014 -0.00022
Br28 0.00150 -0.00006 0.00209
Br29 -0.00173 0.00244 -0.00024
Br30 0.00032 -0.00003 -0.00017
Br31 0.00393 0.00388 0.00264
Br32 0.00239 0.00290 -0.00014
Br33 -0.00240 0.00062 0.00289
Br34 -0.00015 -0.00010 -0.00037
Br35 -0.00269 -0.00322 -0.00049
Br36 0.00131 0.00004 0.00209
Sn1 0.00056 -0.00149 0.00046
Sn2 0.09117 0.00285 0.13682
Pb1 -0.00195 0.00158 0.00043

Br24 moved by -0.00629 -0.00013 -0.01362
Ti1 0.00198 0.00074 -0.00136
Ti2 0.00114 -0.00352 0.00195
Ti3 0.00013 0.00040 0.00237
Ti4 -0.00044 -0.00067 0.00011
Ti5 0.00172 0.00520 0.00029
Ti6 -0.00118 -0.00059 0.00099
Br1 -0.00389 0.00241 -0.00360
Br2 0.00011 -0.00041 -0.00088
Br3 -0.00148 -0.00003 -0.00226
Br4 0.00202 0.00019 0.00159
Br5 -0.00102 0.00217 0.00041
Br6 0.00185 0.00026 0.00217
Br7 -0.00204 -0.00522 -0.00013
Br8 -0.00026 -0.00036 -0.00104
Br9 -0.00103 0.00019 0.00210
Br10 0.00018 0.00044 -0.00082
Br11 -0.00130 -0.00189 0.00043
Br12 -0.00049 -0.00009 -0.00098
Br13 -0.00109 0.00050 0.00017
Br14 -0.00020 0.00040 -0.00801
Br15 0.00038 0.00024 0.00160
Br16 -0.00015 0.00005 -0.00081
Br17 -0.00116 0.00214 0.00029
Br18 0.00213 -0.00025 -0.00319
Br19 0.00029 0.00008 -0.00034
Br20 0.00227 0.00342 -0.00001
Br21 -0.00226 0.00073 -0.00121
Br22 0.00115 -0.00261 0.00017
Br23 -0.00217 -0.00343 -0.00027
Br24 0.09387 0.00377 0.14337
Br25 -0.00063 0.00016 -0.00089
Br26 0.00154 -0.00096 -0.00160
Br27 -0.00249 -0.00047 -0.00318
Br28 0.00091 -0.00005 0.00126
Br29 -0.00148 0.00219 -0.00016
Br30 0.00208 -0.00006 -0.00364
Br31 -0.00514 -0.00235 -0.00340
Br32 0.00202 0.00241 -0.00010
Br33 -0.00124 0.00063 0.00145
Br34 -0.00070 0.00008 0.00013
Br35 -0.00210 -0.00235 -0.00052
Br36 0.00071 0.00001 0.00115
Sn1 0.00021 0.00028 0.00287
Sn2 -0.08640 -0.00383 -0.12540
Pb1 0.00363 0.00007 -0.00109

Br25 moved by 0.01500 0.00000 0.00000
Ti1 0.00098 0.00024 -0.00110
Ti2 0.00228 -0.00221 -0.00165
Ti3 -0.00097 0.00183 0.00044
Ti4 -0.00226 -0.00158 -0.00013
Ti5 0.00202 0.00411 -0.00027
Ti6 -0.00063 -0.00098 -0.00073
Br1 0.00068 -0.00047 -0.00075
Br2 0.00409 -0.00457 -0.00360
Br3 -0.00095 -0.00005 -0.00147
Br4 0.00361 -0.00083 0.00193
Br5 -0.00103 0.00077 0.00059
Br6 0.00208 0.00012 0.00231
Br7 -0.00252 -0.00437 0.00011
Br8 -0.00012 -0.00018 -0.00078
Br9 -0.00035 -0.00002 0.00150
Br10 0.00112 0.00130 -0.00134
Br11 -0.00150 -0.00176 0.00047
Br12 0.00321 -0.00379 0.00272
Br13 -0.00138 0.00088 0.00012
Br14 0.00055 0.00132 0.00076
Br15 0.00065 -0.00018 0.00185
Br16 0.00046 -0.00014 -0.00121
Br17 -0.00135 0.00229 0.00034
Br18 0.00159 -0.00049 -0.00281
Br19 -0.00100 0.00095 -0.00027
Br20 0.00193 0.00301 0.00010
Br21 -0.00081 -0.00036 -0.00100
Br22 0.00116 -0.00269 0.00018
Br23 -0.00194 -0.00293 0.00011
Br24 -0.00021 0.00065 -0.00058
Br25 -0.07546 0.07840 -0.00125
Br26 0.00124 -0.00051 -0.00150
Br27 -0.00116 -0.00034 -0.00145
Br28 0.00299 0.00055 0.00357
Br29 -0.00158 0.00219 -0.00016
Br30 0.00252 -0.00104 -0.00169
Br31 -0.00101 0.00057 -0.00051
Br32 0.00388 0.00459 -0.00070
Br33 -0.00250 -0.00016 0.00316
Br34 -0.00065 0.00024 -0.00020
Br35 -0.00177 -0.00235 -0.00064
Br36 0.00085 0.00001 0.00145
Sn1 0.06177 -0.07225 0.00309
Sn2 0.00001 -0.00027 0.00180
Pb1 0.00144 0.00051 -0.00084

Br25 moved by -0.01500 0.00000 0.00000
Ti1 0.00069 -0.00052 -0.00043
Ti2 -0.00099 -0.00322 0.00163
Ti3 0.00122 0.00188 0.00282
Ti4 0.00043 0.00049 0.00010
Ti5 0.00163 0.00338 -0.00087
Ti6 0.00008 -0.00020 -0.00071
Br1 0.00077 -0.00036 -0.00066
Br2 -0.00417 0.00399 0.00273
Br3 -0.00165 -0.00001 -0.00250
Br4 0.00107 0.00113 0.00247
Br5 -0.00164 0.00146 0.00082
Br6 0.00193 0.00017 0.00210
Br7 -0.00227 -0.00402 0.00013
Br8 0.00003 -0.00024 -0.00105
Br9 -0.00158 0.00021 0.00241
Br10 0.00005 -0.00160 0.00032
Br11 -0.00165 -0.00257 0.00048
Br12 -0.00413 0.00415 -0.00406
Br13 -0.00143 0.00109 0.00019
Br14 -0.00088 -0.00036 -0.00097
Br15 0.00051 0.00001 0.00096
Br16 0.00073 -0.00009 -0.00151
Br17 -0.00154 0.00253 0.00034
Br18 0.00218 -0.00057 -0.00334
Br19 0.00172 -0.00049 -0.00018
Br20 0.00251 0.00368 0.00000
Br21 0.00051 -0.00054 0.00049
Br22 0.00143 -0.00282 0.00017
Br23 -0.00172 -0.00263 0.00008
Br24 0.00002 0.00077 -0.00040
Br25 0.07527 -0.08071 0.00004
Br26 0.00113 -0.00048 -0.00137
Br27 -0.00144 -0.00025 -0.00193
Br28 -0.00055 -0.00063 -0.00019
Br29 -0.00163 0.00244 -0.00024
Br30 -0.00009 0.00090 -0.00204
Br31 -0.00035 0.00085 -0.00029
Br32 0.00057 0.00076 0.00043
Br33 -0.00116 0.00141 0.00119
Br34 -0.00020 -0.00026 -0.00004
Br35 -0.00302 -0.00321 -0.00038
Br36 0.00116 0.00005 0.00179
Sn1 -0.06228 0.07426 0.00017
Sn2 -0.00152 -0.00095 0.00107
Pb1 0.00023 0.00115 0.00021

Br25 moved by 0.00629 0.01362 0.00000
Ti1 0.00076 -0.00076 -0.00024
Ti2 0.00173 -0.00401 -0.00067
Ti3 0.00024 0.00222 0.00145
Ti4 -0.00096 -0.00044 0.00005
Ti5 0.00174 0.00312 -0.00108
Ti6 0.00145 -0.00139 -0.00073
Br1 0.00059 -0.00021 -0.00065
Br2 -0.00124 -0.00133 -0.00048
Br3 -0.00129 -0.00007 -0.00199
Br4 0.00137 0.00073 0.00205
Br5 -0.00126 0.00089 0.00074
Br6 0.00191 0.00017 0.00207
Br7 -0.00219 -0.00384 0.00013
Br8 -0.00001 -0.00024 -0.00094
Br9 -0.00094 0.00015 0.00186
Br10 0.00106 0.00215 -0.00146
Br11 -0.00190 -0.00233 0.00048
Br12 -0.00168 -0.00085 -0.00078
Br13 -0.00156 0.00117 0.00017
Br14 0.00092 0.00151 0.00138
Br15 0.00048 -0.00004 0.00107
Br16 0.00071 -0.00011 -0.00164
Br17 -0.00209 0.00320 0.00034
Br18 0.00178 -0.00053 -0.00296
Br19 -0.00119 0.00961 -0.00029
Br20 0.00253 0.00392 0.00005
Br21 0.00030 -0.00031 0.00001
Br22 0.00136 -0.00285 0.00012
Br23 -0.00164 -0.00245 0.00006
Br24 -0.00007 0.00074 -0.00025
Br25 0.04064 -0.07910 0.00059
Br26 0.00110 -0.00050 -0.00130
Br27 -0.00136 -0.00030 -0.00173
Br28 0.00245 0.00089 0.00276
Br29 -0.00175 0.00251 -0.00022
Br30 0.00021 0.00057 -0.00171
Br31 -0.00069 0.00065 0.00010
Br32 0.00347 0.00371 -0.00103
Br33 -0.00204 0.00142 0.00249
Br34 -0.00024 -0.00022 -0.00014
Br35 -0.00248 -0.00284 -0.00045
Br36 0.00114 0.00003 0.00191
Sn1 -0.04128 0.06561 0.00065
Sn2 -0.00045 -0.00121 0.00016
Pb1 0.00035 0.00098 0.00006

Br25 moved by -0.00629 -0.01362 0.00000
Ti1 0.00091 0.00049 -0.00129
Ti2 -0.00048 -0.00138 0.00068
Ti3 0.00003 0.00148 0.00184
Ti4 -0.00086 -0.00062 -0.00008
Ti5 0.00192 0.00438 -0.00006
Ti6 -0.00202 0.00018 -0.00072
Br1 0.00086 -0.00063 -0.00075
Br2 0.00126 0.00063 -0.00049
Br3 -0.00132 0.00001 -0.00199
Br4 0.00328 -0.00039 0.00238
Br5 -0.00141 0.00135 0.00066
Br6 0.00210 0.00012 0.00233
Br7 -0.00260 -0.00456 0.00011
Br8 -0.00007 -0.00017 -0.00089
Br9 -0.00098 0.00004 0.00206
Br10 0.00011 -0.00249 0.00046
Br11 -0.00125 -0.00198 0.00047
Br12 0.00084 0.00110 -0.00046
Br13 -0.00125 0.00079 0.00014
Br14 -0.00127 -0.00056 -0.00161
Br15 0.00067 -0.00013 0.00174
Br16 0.00047 -0.00012 -0.00108
Br17 -0.00081 0.00162 0.00034
Br18 0.00200 -0.00052 -0.00320
Br19 0.00187 -0.00888 -0.00016
Br20 0.00191 0.00277 0.00004
Br21 -0.00062 -0.00059 -0.00050
Br22 0.00124 -0.00267 0.00023
Br23 -0.00203 -0.00311 0.00013
Br24 -0.00013 0.00068 -0.00075
Br25 -0.04049 0.07902 -0.00185
Br26 0.00127 -0.00050 -0.00156
Br27 -0.00123 -0.00029 -0.00164
Br28 -0.00001 -0.00097 0.00061
Br29 -0.00145 0.00211 -0.00018
Br30 0.00220 -0.00066 -0.00205
Br31 -0.00066 0.00078 -0.00091
Br32 0.00099 0.00161 0.00076
Br33 -0.00159 -0.00022 0.00183
Br34 -0.00061 0.00021 -0.00010
Br35 -0.00231 -0.00272 -0.00056
Br36 0.00087 0.00002 0.00133
Sn1 0.04037 -0.06588 0.00264
Sn2 -0.00107 -0.00001 0.00276
Pb1 0.00133 0.00068 -0.00068

Br25 moved by 0.00629 0.00013 0.01362
Ti1 0.00087 0.00028 -0.00111
Ti2 0.00073 -0.00239 -0.00044
Ti3 -0.00010 0.00216 0.00049
Ti4 -0.00157 -0.00060 0.00029
Ti5 0.00195 0.00367 -0.00055
Ti6 -0.00047 -0.00069 -0.00249
Br1 0.00059 -0.00029 -0.00072
Br2 -0.00193 0.00045 -0.00109
Br3 -0.00125 -0.00008 -0.00196
Br4 0.00317 0.00001 0.00305
Br5 -0.00117 0.00084 0.00069
Br6 0.00211 0.00011 0.00236
Br7 -0.00242 -0.00420 0.00011
Br8 -0.00029 -0.00029 -0.00078
Br9 -0.00053 -0.00005 0.00173
Br10 0.00032 -0.00053 -0.00031
Br11 -0.00156 -0.00201 0.00059
Br12 0.00502 -0.00432 0.00197
Br13 -0.00146 0.00102 0.00011
Br14 0.00091 0.00154 0.00098
Br15 0.00080 -0.00014 0.00250
Br16 0.00047 -0.00015 -0.00123
Br17 -0.00138 0.00232 0.00038
Br18 0.00148 -0.00052 -0.00270
Br19 -0.00027 0.00048 -0.00183
Br20 0.00207 0.00310 0.00005
Br21 -0.00190 -0.00024 0.00187
Br22 0.00141 -0.00288 0.00016
Br23 -0.00193 -0.00292 0.00010
Br24 -0.00001 0.00078 -0.00034
Br25 -0.03230 0.03424 -0.01656
Br26 0.00117 -0.00049 -0.00139
Br27 -0.00119 -0.00025 -0.00157
Br28 0.00300 0.00076 0.00340
Br29 -0.00153 0.00218 -0.00021
Br30 0.00150 -0.00073 -0.00090
Br31 -0.00052 0.00131 0.00260
Br32 0.00215 0.00267 0.00006
Br33 -0.00202 0.00040 0.00251
Br34 -0.00069 0.00015 -0.00005
Br35 -0.00230 -0.00264 -0.00046
Br36 0.00098 0.00004 0.00156
Sn1 0.02665 -0.03132 0.00919
Sn2 -0.00063 -0.00148 0.00121
Pb1 0.00207 0.00071 -0.00131

Br25 moved by -0.00629 -0.00013 -0.01362
Ti1 0.00079 -0.00056 -0.00043
Ti2 0.00056 -0.00300 0.00040
Ti3 0.00035 0.00155 0.00277
Ti4 -0.00025 -0.00048 -0.00032
Ti5 0.00171 0.00383 -0.00059
Ti6 -0.00008 -0.00049 0.00102
Br1 0.00086 -0.00054 -0.00068
Br2 0.00197 -0.00115 0.00012
Br3 -0.00135 0.00002 -0.00201
Br4 0.00148 0.00032 0.00137
Br5 -0.00150 0.00139 0.00071
Br6 0.00190 0.00018 0.00204
Br7 -0.00237 -0.00419 0.00013
Br8 0.00019 -0.00013 -0.00104
Br9 -0.00140 0.00024 0.00219
Br10 0.00089 0.00026 -0.00074
Br11 -0.00160 -0.00232 0.00036
Br12 -0.00597 0.00467 -0.00327
Br13 -0.00135 0.00094 0.00021
Br14 -0.00125 -0.00059 -0.00119
Br15 0.00036 -0.00003 0.00034
Br16 0.00072 -0.00008 -0.00149
Br17 -0.00152 0.00250 0.00030
Br18 0.00229 -0.00053 -0.00345
Br19 0.00098 -0.00005 0.00138
Br20 0.00238 0.00358 0.00004
Br21 0.00153 -0.00064 -0.00227
Br22 0.00119 -0.00264 0.00019
Br23 -0.00174 -0.00264 0.00009
Br24 -0.00018 0.00064 -0.00065
Br25 0.03069 -0.03329 0.01494
Br26 0.00121 -0.00051 -0.00148
Br27 -0.00140 -0.00034 -0.00180
Br28 -0.00053 -0.00084 -0.00001
Br29 -0.00168 0.00244 -0.00019
Br30 0.00090 0.00062 -0.00283
Br31 -0.00083 0.00011 -0.00355
Br32 0.00226 0.00263 -0.00029
Br33 -0.00163 0.00084 0.00184
Br34 -0.00017 -0.00016 -0.00019
Br35 -0.00248 -0.00291 -0.00055
Br36 0.00103 0.00001 0.00167
Sn1 -0.02572 0.03015 -0.00543
Sn2 -0.00090 0.00026 0.00166
Pb1 -0.00036 0.00094 0.00068

Br26 moved by 0.01500 0.00000 0.00000
Ti1 -0.00054 -0.00009 -0.00100
Ti2 -0.00034 -0.00322 -0.00104
Ti3 -0.00073 0.00086 0.00168
Ti4 0.00010 -0.00181 0.00144
Ti5 0.07638 0.00440 -0.08417
Ti6 -0.00012 -0.00125 0.00002
Br1 0.00113 -0.00006 -0.00024
Br2 0.00003 -0.00056 -0.00076
Br3 -0.00175 0.00002 -0.00265
Br4 0.00209 0.00019 0.00186
Br5 -0.00160 0.00135 0.00074
Br6 0.00225 0.00015 0.00283
Br7 0.00237 0.00095 -0.00164
Br8 0.00002 0.00036 -0.00104
Br9 -0.00026 -0.00053 0.00242
Br10 0.00087 -0.00039 -0.00055
Br11 -0.00143 -0.00196 0.00044
Br12 -0.00056 0.00009 -0.00091
Br13 0.00364 -0.00391 -0.00175
Br14 -0.00013 0.00042 -0.00027
Br15 0.00049 0.00006 0.00145
Br16 0.00091 -0.00012 -0.00176
Br17 -0.00166 0.00276 0.00027
Br18 0.00217 -0.00066 -0.00333
Br19 0.00020 -0.00006 -0.00044
Br20 0.00263 0.00393 0.00000
Br21 -0.00041 -0.00051 0.00004
Br22 0.00084 -0.00206 -0.00021
Br23 -0.00046 -0.00271 -0.00071
Br24 -0.00038 0.00013 -0.00075
Br25 -0.00070 0.00036 -0.00069
Br26 -0.07976 -0.00037 0.08774
Br27 0.00004 -0.00060 -0.00004
Br28 0.00157 -0.00007 0.00205
Br29 -0.00011 0.00215 -0.00106
Br30 0.00133 0.00004 -0.00218
Br31 -0.00081 0.00052 -0.00048
Br32 0.00235 0.00289 -0.00019
Br33 -0.00208 0.00068 0.00236
Br34 -0.00135 -0.00028 0.00002
Br35 -0.00090 -0.00127 -0.00011
Br36 -0.00759 -0.00028 -0.00125
Sn1 0.00059 0.00009 0.00249
Sn2 -0.00015 0.00023 0.00211
Pb1 0.00177 0.00015 -0.00075

Br26 moved by -0.01500 0.00000 0.00000
Ti1 0.00222 -0.00019 -0.00053
Ti2 0.00163 -0.00218 0.00104
Ti3 0.00100 0.00287 0.00158
Ti4 -0.00197 0.00075 -0.00142
Ti5 -0.07130 0.00312 0.07959
Ti6 -0.00042 0.00006 -0.00147
Br1 0.00034 -0.00078 -0.00116
Br2 -0.00001 -0.00011 -0.00020
Br3 -0.00086 -0.00008 -0.00133
Br4 0.00254 0.00015 0.00256
Br5 -0.00106 0.00088 0.00066
Br6 0.00174 0.00014 0.00157
Br7 -0.00710 -0.00931 0.00181
Br8 -0.00011 -0.00078 -0.00079
Br9 -0.00162 0.00070 0.00147
Br10 0.00034 0.00011 -0.00050
Br11 -0.00173 -0.00237 0.00051
Br12 -0.00029 0.00018 -0.00033
Br13 -0.00639 0.00585 0.00199
Br14 -0.00016 0.00056 0.00008
Br15 0.00067 -0.00023 0.00136
Br16 0.00026 -0.00011 -0.00095
Br17 -0.00124 0.00207 0.00041
Br18 0.00160 -0.00039 -0.00281
Br19 0.00050 0.00054 -0.00001
Br20 0.00181 0.00275 0.00009
Br21 0.00009 -0.00038 -0.00051
Br22 0.00177 -0.00347 0.00056
Br23 -0.00325 -0.00283 0.00094
Br24 0.00020 0.00127 -0.00024
Br25 -0.00081 0.00061 -0.00060
Br26 0.08083 -0.00066 -0.08708
Br27 -0.00268 0.00003 -0.00338
Br28 0.00083 -0.00004 0.00128
Br29 -0.00315 0.00246 0.00070
Br30 0.00106 -0.00014 -0.00157
Br31 -0.00055 0.00089 -0.00034
Br32 0.00207 0.00242 -0.00005
Br33 -0.00156 0.00057 0.00198
Br34 0.00049 0.00030 -0.00025
Br35 -0.00394 -0.00434 -0.00093
Br36 0.00949 0.00033 0.00451
Sn1 0.00017 -0.00129 0.00084
Sn2 -0.00140 -0.00140 0.00080
Pb1 -0.00008 0.00150 0.00012

Br26 moved by 0.00629 0.01362 0.00000
Ti1 0.00022 -0.00063 -0.00083
Ti2 0.00029 -0.00291 -0.00026
Ti3 -0.00035 0.00109 0.00185
Ti4 -0.00072 -0.00094 0.00046
Ti5 0.03289 0.01618 -0.03501
Ti6 -0.00025 -0.00095 -0.00029
Br1 0.00147 0.00022 -0.00012
Br2 -0.00002 -0.00049 -0.00061
Br3 -0.00148 -0.00002 -0.00228
Br4 0.00220 0.00018 0.00203
Br5 -0.00155 0.00127 0.00071
Br6 0.00210 0.00020 0.00246
Br7 0.00151 -0.00359 -0.00471
Br8 0.00005 0.00049 -0.00094
Br9 -0.00125 0.00036 0.00157
Br10 0.00068 -0.00019 -0.00055
Br11 -0.00148 -0.00203 0.00045
Br12 -0.00048 0.00012 -0.00074
Br13 -0.00079 -0.00285 0.00335
Br14 -0.00019 0.00044 -0.00014
Br15 0.00039 -0.00003 0.00136
Br16 0.00075 -0.00011 -0.00156
Br17 -0.00157 0.00258 0.00030
Br18 0.00212 -0.00059 -0.00332
Br19 0.00030 0.00009 -0.00030
Br20 0.00237 0.00352 0.00002
Br21 -0.00039 -0.00050 -0.00005
Br22 0.00113 -0.00247 0.00009
Br23 -0.00157 -0.00215 0.00010
Br24 0.00002 0.00275 -0.00027
Br25 -0.00075 0.00044 -0.00064
Br26 -0.03227 -0.01579 0.03559
Br27 -0.00135 -0.00007 -0.00157
Br28 0.00136 -0.00005 0.00187
Br29 -0.00057 0.00278 -0.00095
Br30 0.00129 -0.00006 -0.00202
Br31 -0.00068 0.00067 -0.00041
Br32 0.00228 0.00273 -0.00009
Br33 -0.00189 0.00069 0.00215
Br34 -0.00186 0.00147 0.00004
Br35 -0.00092 -0.00142 0.00008
Br36 -0.00286 -0.00035 0.00042
Sn1 0.00053 -0.00028 0.00195
Sn2 -0.00059 -0.00025 0.00138
Pb1 0.00188 0.00048 -0.00060

Br26 moved by -0.00629 -0.01362 0.00000
Ti1 0.00147 0.00035 -0.00071
Ti2 0.00098 -0.00248 0.00024
Ti3 0.00062 0.00264 0.00142
Ti4 -0.00111 -0.00012 -0.00050
Ti5 -0.02953 -0.00912 0.03399
Ti6 -0.00029 -0.00023 -0.00116
Br1 0.00000 -0.00104 -0.00127
Br2 0.00004 -0.00018 -0.00035
Br3 -0.00112 -0.00004 -0.00169
Br4 0.00244 0.00016 0.00239
Br5 -0.00111 0.00096 0.00069
Br6 0.00190 0.00009 0.00194
Br7 -0.00619 -0.00479 0.00480
Br8 -0.00014 -0.00094 -0.00088
Br9 -0.00068 -0.00017 0.00234
Br10 0.00054 -0.00010 -0.00050
Br11 -0.00168 -0.00230 0.00050
Br12 -0.00036 0.00016 -0.00050
Br13 -0.00204 0.00485 -0.00302
Br14 -0.00010 0.00054 -0.00006
Br15 0.00077 -0.00015 0.00146
Br16 0.00043 -0.00012 -0.00116
Br17 -0.00133 0.00225 0.00038
Br18 0.00165 -0.00046 -0.00283
Br19 0.00040 0.00039 -0.00014
Br20 0.00208 0.00318 0.00008
Br21 0.00008 -0.00040 -0.00042
Br22 0.00147 -0.00306 0.00027
Br23 -0.00210 -0.00342 0.00009
Br24 -0.00021 -0.00126 -0.00073
Br25 -0.00076 0.00053 -0.00064
Br26 0.03484 0.01521 -0.03852
Br27 -0.00125 -0.00052 -0.00180
Br28 0.00104 -0.00007 0.00147
Br29 -0.00267 0.00183 0.00058
Br30 0.00109 -0.00004 -0.00173
Br31 -0.00068 0.00074 -0.00041
Br32 0.00213 0.00258 -0.00015
Br33 -0.00175 0.00056 0.00218
Br34 0.00106 -0.00156 -0.00028
Br35 -0.00393 -0.00418 -0.00112
Br36 0.00489 0.00042 0.00286
Sn1 0.00023 -0.00092 0.00137
Sn2 -0.00092 -0.00093 0.00156
Pb1 -0.00022 0.00118 -0.00003

Br26 moved by 0.00629 0.00013 0.01362
Ti1 0.00253 -0.00015 -0.00106
Ti2 0.00123 -0.00238 0.00047
Ti3 0.00055 0.00222 0.00183
Ti4 -0.00051 -0.00047 -0.00113
Ti5 -0.04067 0.00356 0.07958
Ti6 -0.00038 -0.00006 -0.00149
Br1 0.00174 0.00092 0.00015
Br2 -0.00004 -0.00022 -0.00025
Br3 -0.00097 -0.00005 -0.00142
Br4 0.00254 0.00015 0.00257
Br5 -0.00125 0.00104 0.00069
Br6 0.00154 0.00015 0.00179
Br7 -0.00465 -0.00973 -0.00248
Br8 -0.00013 -0.00066 -0.00082
Br9 -0.00023 -0.00084 0.00397
Br10 0.00050 -0.00004 -0.00050
Br11 -0.00169 -0.00232 0.00050
Br12 -0.00031 0.00019 -0.00032
Br13 -0.00366 0.00622 -0.00263
Br14 -0.00024 0.00055 0.00007
Br15 0.00061 -0.00014 0.00133
Br16 0.00017 -0.00011 -0.00086
Br17 -0.00130 0.00210 0.00038
Br18 0.00180 -0.00045 -0.00310
Br19 0.00042 0.00054 -0.00005
Br20 0.00199 0.00306 0.00004
Br21 0.00006 -0.00034 -0.00050
Br22 0.00150 -0.00292 0.00121
Br23 -0.00258 -0.00315 0.00044
Br24 0.00003 0.00129 -0.00055
Br25 -0.00079 0.00059 -0.00059
Br26 0.04587 -0.00019 -0.08858
Br27 -0.00077 -0.00089 -0.00143
Br28 0.00105 -0.00002 0.00150
Br29 -0.00238 0.00271 0.00017
Br30 0.00103 -0.00006 -0.00160
Br31 -0.00062 0.00094 -0.00038
Br32 0.00205 0.00247 -0.00011
Br33 -0.00179 0.00054 0.00219
Br34 0.00035 0.00024 -0.00015
Br35 -0.00182 -0.00249 0.00026
Br36 -0.00048 -0.00003 0.00896
Sn1 0.00024 -0.00118 0.00084
Sn2 -0.00071 -0.00177 0.00100
Pb1 0.00014 0.00122 0.00005

Br26 moved by -0.00629 -0.00013 -0.01362
Ti1 -0.00084 -0.00013 -0.00046
Ti2 0.00003 -0.00302 -0.00052
Ti3 -0.00031 0.00146 0.00145
Ti4 -0.00130 -0.00061 0.00110
Ti5 0.04617 0.00396 -0.08184
Ti6 -0.00015 -0.00113 0.00003
Br1 -0.00025 -0.00170 -0.00152
Br2 0.00006 -0.00045 -0.00071
Br3 -0.00163 -0.00001 -0.00254
Br4 0.00210 0.00019 0.00185
Br5 -0.00142 0.00120 0.00071
Br6 0.00246 0.00015 0.00261
Br7 -0.00017 0.00136 0.00276
Br8 0.00004 0.00024 -0.00100
Br9 -0.00165 0.00099 0.00001
Br10 0.00072 -0.00025 -0.00055
Br11 -0.00146 -0.00200 0.00045
Br12 -0.00053 0.00009 -0.00092
Br13 0.00081 -0.00427 0.00298
Br14 -0.00006 0.00043 -0.00026
Br15 0.00054 -0.00003 0.00149
Br16 0.00101 -0.00011 -0.00186
Br17 -0.00160 0.00273 0.00030
Br18 0.00198 -0.00060 -0.00306
Br19 0.00028 -0.00006 -0.00040
Br20 0.00246 0.00364 0.00005
Br21 -0.00037 -0.00055 0.00003
Br22 0.00110 -0.00260 -0.00080
Br23 -0.00110 -0.00242 -0.00025
Br24 -0.00023 0.00012 -0.00045
Br25 -0.00072 0.00038 -0.00069
Br26 -0.04542 -0.00081 0.08687
Br27 -0.00184 0.00032 -0.00194
Br28 0.00136 -0.00009 0.00185
Br29 -0.00084 0.00192 -0.00057
Br30 0.00136 -0.00003 -0.00215
Br31 -0.00074 0.00048 -0.00044
Br32 0.00235 0.00283 -0.00012
Br33 -0.00186 0.00070 0.00216
Br34 -0.00120 -0.00025 -0.00008
Br35 -0.00299 -0.00307 -0.00130
Br36 0.00259 0.00008 -0.00595
Sn1 0.00052 -0.00002 0.00248
Sn2 -0.00080 0.00054 0.00191
Pb1 0.00155 0.00045 -0.00068

Br27 moved by 0.01500 0.00000 0.00000
Ti1 0.00197 0.00122 -0.00220
Ti2 0.07111 -0.00207 0.07988
Ti3 0.00070 0.00241 0.00215
Ti4 -0.00073 -0.00114 -0.00078
Ti5 0.00030 0.00349 -0.00073
Ti6 -0.00117 -0.00015 0.00025
Br1 0.00082 -0.00058 -0.00044
Br2 0.00000 -0.00046 -0.00047
Br3 -0.00113 0.00006 -0.00166
Br4 0.00206 0.00012 0.00205
Br5 -0.00121 0.00086 0.00072
Br6 0.00262 0.00076 0.00175
Br7 -0.00206 -0.00353 0.00014
Br8 0.00062 -0.00079 -0.00166
Br9 -0.00122 0.00011 0.00234
Br10 0.00521 -0.00487 0.00126
Br11 -0.00131 -0.00192 0.00051
Br12 -0.00032 0.00012 -0.00046
Br13 -0.00100 0.00055 0.00013
Br14 -0.00043 0.00043 0.00038
Br15 0.00059 0.00001 0.00156
Br16 0.00014 -0.00016 -0.00066
Br17 -0.00108 0.00186 0.00038
Br18 0.00193 -0.00054 -0.00314
Br19 0.00035 0.00018 -0.00034
Br20 0.00695 0.00814 0.00203
Br21 -0.00050 0.00033 0.00003
Br22 0.00106 -0.00243 0.00026
Br23 -0.00236 -0.00356 0.00047
Br24 0.00048 0.00058 0.00055
Br25 -0.00061 0.00035 -0.00059
Br26 0.00257 -0.00120 -0.00145
Br27 -0.07822 -0.00002 -0.08559
Br28 0.00093 0.00003 0.00126
Br29 -0.00146 0.00205 -0.00014
Br30 0.00236 0.00015 -0.00344
Br31 -0.00053 0.00084 -0.00017
Br32 0.00233 0.00283 -0.00009
Br33 -0.01024 0.00069 0.00481
Br34 -0.00053 0.00019 -0.00005
Br35 -0.00285 -0.00322 -0.00052
Br36 0.00309 -0.00110 0.00141
Sn1 0.00014 -0.00027 0.00151
Sn2 -0.00092 -0.00021 -0.00019
Pb1 0.00154 -0.00013 -0.00103

Br27 moved by -0.01500 0.00000 0.00000
Ti1 -0.00026 -0.00149 0.00071
Ti2 -0.07107 -0.00333 -0.08316
Ti3 -0.00044 0.00129 0.00112
Ti4 -0.00109 0.00007 0.00076
Ti5 0.00333 0.00400 -0.00043
Ti6 0.00062 -0.00104 -0.00167
Br1 0.00063 -0.00026 -0.00096
Br2 0.00002 -0.00021 -0.00049
Br3 -0.00147 -0.00012 -0.00231
Br4 0.00257 0.00021 0.00236
Br5 -0.00146 0.00138 0.00068
Br6 0.00134 -0.00048 0.00264
Br7 -0.00272 -0.00485 0.00010
Br8 -0.00073 0.00037 -0.00016
Br9 -0.00071 0.00008 0.00157
Br10 -0.00405 0.00460 -0.00238
Br11 -0.00184 -0.00240 0.00044
Br12 -0.00052 0.00016 -0.00078
Br13 -0.00180 0.00141 0.00019
Br14 0.00013 0.00055 -0.00056
Br15 0.00056 -0.00019 0.00125
Br16 0.00105 -0.00006 -0.00207
Br17 -0.00182 0.00296 0.00030
Br18 0.00185 -0.00051 -0.00302
Br19 0.00035 0.00030 -0.00011
Br20 -0.00255 -0.00148 -0.00201
Br21 0.00018 -0.00124 -0.00050
Br22 0.00154 -0.00309 0.00009
Br23 -0.00132 -0.00202 -0.00029
Br24 -0.00065 0.00084 -0.00151
Br25 -0.00089 0.00063 -0.00069
Br26 -0.00015 0.00017 -0.00139
Br27 0.07673 -0.00051 0.08561
Br28 0.00147 -0.00014 0.00208
Br29 -0.00175 0.00258 -0.00026
Br30 0.00007 -0.00022 -0.00036
Br31 -0.00082 0.00058 -0.00065
Br32 0.00208 0.00247 -0.00015
Br33 0.00669 0.00055 -0.00045
Br34 -0.00031 -0.00021 -0.00018
Br35 -0.00193 -0.00232 -0.00049
Br36 -0.00101 0.00110 0.00180
Sn1 0.00062 -0.00093 0.00182
Sn2 -0.00062 -0.00099 0.00307
Pb1 0.00017 0.00183 0.00041

Br27 moved by 0.00629 0.01362 0.00000
Ti1 0.00161 0.00058 -0.00142
Ti2 0.03103 0.01052 0.03450
Ti3 0.00011 0.00184 0.00180
Ti4 -0.00089 -0.00084 -0.00044
Ti5 0.00079 0.00374 0.00002
Ti6 -0.00074 -0.00036 -0.00010
Br1 0.00074 -0.00047 -0.00060
Br2 0.00002 -0.00041 -0.00047
Br3 -0.00118 -0.00004 -0.00183
Br4 0.00216 0.00019 0.00205
Br5 -0.00133 0.00108 0.00071
Br6 0.00280 0.00092 0.00137
Br7 -0.00224 -0.00389 0.00012
Br8 -0.00059 0.00010 -0.00067
Br9 -0.00109 0.00010 0.00214
Br10 0.00103 -0.00403 -0.00377
Br11 -0.00144 -0.00202 0.00048
Br12 -0.00038 0.00015 -0.00056
Br13 -0.00129 0.00082 0.00013
Br14 -0.00023 0.00045 0.00009
Br15 0.00061 -0.00006 0.00151
Br16 0.00040 -0.00015 -0.00109
Br17 -0.00125 0.00208 0.00034
Br18 0.00197 -0.00056 -0.00322
Br19 0.00036 0.00026 -0.00029
Br20 0.00598 0.00366 0.00495
Br21 -0.00048 0.00227 0.00013
Br22 0.00118 -0.00262 0.00023
Br23 -0.00209 -0.00314 0.00032
Br24 0.00037 0.00088 0.00001
Br25 -0.00074 0.00044 -0.00055
Br26 0.00147 -0.00043 -0.00192
Br27 -0.03370 -0.01527 -0.03802
Br28 0.00117 -0.00001 0.00167
Br29 -0.00157 0.00220 -0.00012
Br30 0.00222 0.00034 -0.00309
Br31 -0.00064 0.00076 -0.00032
Br32 0.00229 0.00276 -0.00010
Br33 -0.00546 0.00042 0.00342
Br34 -0.00049 0.00008 -0.00005
Br35 -0.00224 -0.00171 -0.00046
Br36 0.00082 0.00004 0.00153
Sn1 0.00032 -0.00063 0.00162
Sn2 -0.00067 -0.00040 0.00098
Pb1 0.00126 0.00039 -0.00102

Br27 moved by -0.00629 -0.01362 0.00000
Ti1 0.00008 -0.00084 -0.00009
Ti2 -0.02940 -0.01548 -0.03432
Ti3 0.00014 0.00184 0.00148
Ti4 -0.00094 -0.00024 0.00041
Ti5 0.00284 0.00376 -0.00115
Ti6 0.00019 -0.00082 -0.00133
Br1 0.00071 -0.00037 -0.00080
Br2 0.00000 -0.00027 -0.00049
Br3 -0.00142 -0.00002 -0.00214
Br4 0.00247 0.00014 0.00237
Br5 -0.00135 0.00116 0.00069
Br6 0.00116 -0.00065 0.00305
Br7 -0.00255 -0.00449 0.00012
Br8 0.00050 -0.00052 -0.00115
Br9 -0.00084 0.00009 0.00177
Br10 0.00019 0.00372 0.00273
Br11 -0.00171 -0.00230 0.00047
Br12 -0.00046 0.00013 -0.00069
Br13 -0.00152 0.00114 0.00019
Br14 -0.00007 0.00053 -0.00028
Br15 0.00055 -0.00011 0.00130
Br16 0.00079 -0.00008 -0.00163
Br17 -0.00164 0.00274 0.00034
Br18 0.00181 -0.00049 -0.00294
Br19 0.00035 0.00021 -0.00016
Br20 -0.00165 0.00302 -0.00500
Br21 0.00016 -0.00304 -0.00059
Br22 0.00141 -0.00290 0.00013
Br23 -0.00159 -0.00244 -0.00014
Br24 -0.00053 0.00055 -0.00097
Br25 -0.00077 0.00053 -0.00073
Br26 0.00091 -0.00057 -0.00095
Br27 0.03089 0.01424 0.03452
Br28 0.00123 -0.00010 0.00167
Br29 -0.00164 0.00243 -0.00028
Br30 0.00021 -0.00042 -0.00071
Br31 -0.00071 0.00066 -0.00050
Br32 0.00212 0.00254 -0.00014
Br33 0.00179 0.00081 0.00097
Br34 -0.00036 -0.00009 -0.00018
Br35 -0.00254 -0.00389 -0.00056
Br36 0.00118 0.00001 0.00171
Sn1 0.00044 -0.00057 0.00171
Sn2 -0.00085 -0.00080 0.00191
Pb1 0.00044 0.00126 0.00038

Br27 moved by 0.00629 0.00013 0.01362
Ti1 0.00147 0.00109 -0.00305
Ti2 0.10078 -0.00175 0.14698
Ti3 0.00107 0.00272 0.00253
Ti4 -0.00062 -0.00158 -0.00143
Ti5 -0.00124 0.00397 0.00020
Ti6 -0.00157 0.00009 0.00056
Br1 0.00093 -0.00073 -0.00019
Br2 -0.00001 -0.00060 -0.00046
Br3 -0.00098 0.00007 -0.00143
Br4 0.00205 0.00006 0.00210
Br5 -0.00112 0.00071 0.00075
Br6 0.00183 -0.00016 0.00375
Br7 -0.00167 -0.00329 0.00017
Br8 -0.00098 0.00092 -0.00038
Br9 -0.00142 0.00011 0.00266
Br10 0.00690 -0.00967 -0.00145
Br11 -0.00124 -0.00187 0.00054
Br12 -0.00024 0.00009 -0.00034
Br13 -0.00071 0.00027 0.00006
Br14 -0.00056 0.00032 0.00083
Br15 0.00066 0.00009 0.00167
Br16 -0.00012 -0.00017 -0.00017
Br17 -0.00092 0.00168 0.00036
Br18 0.00197 -0.00051 -0.00320
Br19 0.00036 0.00012 -0.00038
Br20 0.00856 0.01276 -0.00080
Br21 -0.00057 0.00081 -0.00009
Br22 0.00092 -0.00217 0.00030
Br23 -0.00251 -0.00366 0.00174
Br24 0.00065 0.00027 0.00121
Br25 -0.00048 0.00028 -0.00060
Br26 0.00331 -0.00138 -0.00189
Br27 -0.10796 -0.00066 -0.15979
Br28 0.00073 0.00016 0.00096
Br29 -0.00134 0.00191 -0.00015
Br30 0.00176 -0.00039 -0.00303
Br31 -0.00047 0.00094 0.00003
Br32 0.00242 0.00296 -0.00007
Br33 -0.00780 0.00075 0.01171
Br34 -0.00054 0.00035 -0.00004
Br35 -0.00320 -0.00338 -0.00051
Br36 0.00166 -0.00040 0.00206
Sn1 -0.00008 0.00002 0.00136
Sn2 -0.00112 0.00014 -0.00167
Pb1 0.00140 -0.00127 -0.00141

Br27 moved by -0.00629 -0.00013 -0.01362
Ti1 0.00023 -0.00135 0.00155
Ti2 -0.10675 -0.00366 -0.15664
Ti3 -0.00083 0.00096 0.00074
Ti4 -0.00121 0.00052 0.00140
Ti5 0.00491 0.00353 -0.00127
Ti6 0.00105 -0.00129 -0.00204
Br1 0.00052 -0.00011 -0.00121
Br2 0.00003 -0.00007 -0.00050
Br3 -0.00163 -0.00013 -0.00254
Br4 0.00259 0.00028 0.00233
Br5 -0.00156 0.00153 0.00065
Br6 0.00216 0.00046 0.00063
Br7 -0.00312 -0.00510 0.00007
Br8 0.00089 -0.00135 -0.00145
Br9 -0.00051 0.00008 0.00125
Br10 -0.00575 0.00954 0.00047
Br11 -0.00192 -0.00246 0.00041
Br12 -0.00060 0.00018 -0.00090
Br13 -0.00211 0.00170 0.00025
Br14 0.00026 0.00065 -0.00102
Br15 0.00049 -0.00026 0.00114
Br16 0.00130 -0.00006 -0.00255
Br17 -0.00199 0.00315 0.00032
Br18 0.00181 -0.00054 -0.00296
Br19 0.00034 0.00036 -0.00007
Br20 -0.00417 -0.00623 0.00097
Br21 0.00026 -0.00173 -0.00040
Br22 0.00169 -0.00335 0.00006
Br23 -0.00117 -0.00193 -0.00147
Br24 -0.00082 0.00115 -0.00217
Br25 -0.00103 0.00069 -0.00068
Br26 -0.00087 0.00035 -0.00097
Br27 0.11257 0.00012 0.16592
Br28 0.00167 -0.00027 0.00239
Br29 -0.00187 0.00271 -0.00025
Br30 0.00060 0.00029 -0.00068
Br31 -0.00087 0.00049 -0.00085
Br32 0.00199 0.00234 -0.00016
Br33 0.00427 0.00049 -0.00753
Br34 -0.00031 -0.00037 -0.00021
Br35 -0.00157 -0.00215 -0.00050
Br36 0.00029 0.00047 0.00114
Sn1 0.00084 -0.00122 0.00197
Sn2 -0.00041 -0.00134 0.00456
Pb1 0.00029 0.00294 0.00081

Br28 moved by 0.01500 0.00000 0.00000
Ti1 0.00106 -0.00078 -0.00146
Ti2 0.00126 -0.00213 0.00044
Ti3 0.07315 0.00067 0.08483
Ti4 0.00009 0.00072 -0.00142
Ti5 0.00100 0.00461 -0.00060
Ti6 0.00032 -0.00130 -0.00136
Br1 0.00086 -0.00055 -0.00066
Br2 0.00008 -0.00033 -0.00090
Br3 -0.00061 0.00062 -0.00247
Br4 0.00243 0.00021 0.00242
Br5 0.00349 -0.00389 0.00265
Br6 0.00213 0.00024 0.00247
Br7 -0.00261 -0.00438 0.00008
Br8 0.00076 0.00019 -0.00115
Br9 -0.00140 0.00004 0.00261
Br10 0.00073 -0.00039 -0.00049
Br11 -0.00118 -0.00253 0.00008
Br12 -0.00011 0.00014 -0.00048
Br13 -0.00015 -0.00032 -0.00013
Br14 -0.00025 0.00044 0.00017
Br15 0.00044 -0.00034 0.00127
Br16 0.00037 -0.00010 -0.00098
Br17 -0.00165 0.00268 0.00036
Br18 -0.00662 -0.00004 -0.00014
Br19 0.00208 -0.00024 0.00075
Br20 0.00173 0.00288 0.00002
Br21 0.00073 -0.00104 -0.00236
Br22 0.00144 -0.00298 0.00024
Br23 -0.00171 -0.00262 0.00012
Br24 -0.00007 0.00048 -0.00018
Br25 0.00099 0.00101 0.00046
Br26 0.00156 -0.00049 -0.00177
Br27 -0.00157 -0.00020 -0.00208
Br28 -0.07885 0.00039 -0.08758
Br29 -0.00185 0.00268 -0.00012
Br30 0.00083 0.00031 -0.00149
Br31 -0.00077 0.00044 -0.00018
Br32 0.00178 0.00199 0.00023
Br33 -0.00182 0.00061 0.00216
Br34 -0.00010 -0.00039 -0.00037
Br35 0.00278 0.00207 0.00173
Br36 0.00125 0.00015 0.00184
Sn1 -0.00132 -0.00056 0.00183
Sn2 -0.00069 0.00013 0.00059
Pb1 -0.00006 0.00191 0.00104

Br28 moved by -0.01500 0.00000 0.00000
Ti1 0.00061 0.00050 -0.00007
Ti2 0.00002 -0.00326 -0.00046
Ti3 -0.07156 0.00299 -0.07819
Ti4 -0.00196 -0.00180 0.00135
Ti5 0.00266 0.00287 -0.00053
Ti6 -0.00089 0.00008 -0.00009
Br1 0.00059 -0.00028 -0.00074
Br2 -0.00007 -0.00034 -0.00006
Br3 -0.00196 -0.00066 -0.00148
Br4 0.00221 0.00012 0.00201
Br5 -0.00611 0.00610 -0.00117
Br6 0.00188 0.00005 0.00194
Br7 -0.00217 -0.00400 0.00016
Br8 -0.00086 -0.00063 -0.00066
Br9 -0.00054 0.00015 0.00131
Br10 0.00048 0.00010 -0.00056
Br11 -0.00195 -0.00178 0.00087
Br12 -0.00074 0.00013 -0.00077
Br13 -0.00271 0.00233 0.00046
Br14 -0.00005 0.00053 -0.00036
Br15 0.00071 0.00017 0.00156
Br16 0.00081 -0.00013 -0.00174
Br17 -0.00126 0.00215 0.00032
Br18 0.01030 -0.00101 -0.00603
Br19 -0.00143 0.00075 -0.00125
Br20 0.00270 0.00379 0.00007
Br21 -0.00106 0.00016 0.00193
Br22 0.00116 -0.00254 0.00011
Br23 -0.00196 -0.00295 0.00007
Br24 -0.00012 0.00094 -0.00081
Br25 -0.00255 -0.00007 -0.00179
Br26 0.00081 -0.00051 -0.00109
Br27 -0.00103 -0.00039 -0.00130
Br28 0.08005 -0.00048 0.08746
Br29 -0.00136 0.00195 -0.00028
Br30 0.00156 -0.00039 -0.00226
Br31 -0.00058 0.00098 -0.00064
Br32 0.00264 0.00334 -0.00046
Br33 -0.00183 0.00063 0.00218
Br34 -0.00075 0.00038 0.00014
Br35 -0.00751 -0.00760 -0.00267
Br36 0.00075 -0.00010 0.00139
Sn1 0.00211 -0.00065 0.00150
Sn2 -0.00082 -0.00134 0.00231
Pb1 0.00175 -0.00027 -0.00170

Br28 moved by 0.00629 0.01362 0.00000
Ti1 0.00087 -0.00045 -0.00115
Ti2 0.00067 -0.00268 0.00011
Ti3 0.02906 0.01381 0.03460
Ti4 -0.00022 0.00007 -0.00064
Ti5 0.00160 0.00377 -0.00043
Ti6 0.00003 -0.00053 -0.00123
Br1 0.00078 -0.00044 -0.00071
Br2 0.00003 -0.00025 -0.00066
Br3 -0.00041 0.00081 -0.00286
Br4 0.00243 0.00014 0.00233
Br5 -0.00126 -0.00261 -0.00271
Br6 0.00210 0.00015 0.00233
Br7 -0.00238 -0.00419 0.00011
Br8 0.00045 0.00012 -0.00113
Br9 -0.00114 0.00006 0.00218
Br10 0.00061 -0.00016 -0.00051
Br11 -0.00180 -0.00192 0.00057
Br12 -0.00030 0.00019 -0.00057
Br13 -0.00158 0.00109 0.00036
Br14 -0.00018 0.00047 -0.00001
Br15 0.00053 -0.00023 0.00130
Br16 0.00049 -0.00011 -0.00118
Br17 -0.00160 0.00260 0.00036
Br18 -0.00138 -0.00042 -0.00166
Br19 0.00054 0.00065 -0.00027
Br20 0.00236 0.00464 0.00009
Br21 0.00081 -0.00058 -0.00207
Br22 0.00132 -0.00285 0.00026
Br23 -0.00176 -0.00268 0.00011
Br24 -0.00012 0.00056 -0.00035
Br25 0.00050 0.00138 0.00035
Br26 0.00133 -0.00048 -0.00153
Br27 -0.00133 -0.00025 -0.00168
Br28 -0.03162 -0.01465 -0.03358
Br29 -0.00172 0.00245 -0.00015
Br30 0.00064 0.00160 -0.00124
Br31 -0.00069 0.00060 -0.00034
Br32 0.00202 0.00239 0.00010
Br33 -0.00176 0.00059 0.00205
Br34 -0.00029 -0.00032 -0.00038
Br35 0.00182 -0.00247 0.00466
Br36 0.00101 0.00006 0.00159
Sn1 -0.00027 -0.00111 0.00177
Sn2 -0.00072 -0.00033 0.00118
Pb1 0.00051 0.00153 0.00064

Br28 moved by -0.00629 -0.01362 0.00000
Ti1 0.00080 0.00017 -0.00037
Ti2 0.00061 -0.00269 -0.00013
Ti3 -0.02916 -0.01051 -0.03156
Ti4 -0.00163 -0.00116 0.00059
Ti5 0.00205 0.00373 -0.00071
Ti6 -0.00058 -0.00066 -0.00020
Br1 0.00066 -0.00039 -0.00070
Br2 -0.00002 -0.00042 -0.00030
Br3 -0.00215 -0.00084 -0.00113
Br4 0.00220 0.00019 0.00208
Br5 -0.00142 0.00488 0.00411
Br6 0.00191 0.00014 0.00207
Br7 -0.00241 -0.00419 0.00014
Br8 -0.00055 -0.00056 -0.00069
Br9 -0.00079 0.00013 0.00173
Br10 0.00061 -0.00013 -0.00053
Br11 -0.00135 -0.00241 0.00038
Br12 -0.00055 0.00008 -0.00067
Br13 -0.00124 0.00087 -0.00005
Br14 -0.00012 0.00051 -0.00018
Br15 0.00063 0.00007 0.00152
Br16 0.00070 -0.00012 -0.00154
Br17 -0.00130 0.00222 0.00032
Br18 0.00518 -0.00062 -0.00455
Br19 0.00015 -0.00017 -0.00018
Br20 0.00208 0.00211 0.00000
Br21 -0.00115 -0.00031 0.00165
Br22 0.00127 -0.00267 0.00009
Br23 -0.00191 -0.00289 0.00008
Br24 -0.00007 0.00087 -0.00064
Br25 -0.00206 -0.00044 -0.00168
Br26 0.00105 -0.00052 -0.00133
Br27 -0.00126 -0.00034 -0.00170
Br28 0.03428 0.01495 0.03710
Br29 -0.00149 0.00217 -0.00025
Br30 0.00177 -0.00179 -0.00253
Br31 -0.00066 0.00082 -0.00049
Br32 0.00240 0.00293 -0.00033
Br33 -0.00188 0.00065 0.00229
Br34 -0.00057 0.00031 0.00014
Br35 -0.00648 -0.00309 -0.00552
Br36 0.00100 -0.00001 0.00165
Sn1 0.00106 -0.00009 0.00157
Sn2 -0.00080 -0.00088 0.00173
Pb1 0.00118 0.00011 -0.00128

Br28 moved by 0.00629 0.00013 0.01362
Ti1 0.00119 -0.00118 -0.00211
Ti2 0.00169 -0.00178 0.00081
Ti3 0.10905 0.00052 0.15809
Ti4 -0.00048 0.00052 -0.00235
Ti5 0.00066 0.00491 -0.00038
Ti6 -0.00003 -0.00201 -0.00157
Br1 0.00089 -0.00064 -0.00059
Br2 0.00041 -0.00033 -0.00102
Br3 -0.00146 -0.00043 -0.00035
Br4 0.00260 0.00020 0.00264
Br5 0.00493 -0.00867 -0.00049
Br6 0.00227 0.00024 0.00268
Br7 -0.00267 -0.00446 0.00007
Br8 0.00076 0.00005 -0.00108
Br9 -0.00167 0.00003 0.00308
Br10 0.00083 -0.00054 -0.00047
Br11 -0.00175 -0.00114 0.00070
Br12 0.00028 0.00015 -0.00023
Br13 -0.00080 0.00006 0.00063
Br14 -0.00031 0.00040 0.00041
Br15 0.00050 -0.00036 0.00126
Br16 0.00017 -0.00008 -0.00063
Br17 -0.00180 0.00295 0.00036
Br18 -0.00408 -0.00034 0.00656
Br19 0.00279 -0.00012 0.00105
Br20 0.00133 0.00264 0.00001
Br21 -0.00056 -0.00183 -0.00109
Br22 0.00156 -0.00312 0.00023
Br23 -0.00164 -0.00252 0.00013
Br24 -0.00003 0.00040 0.00002
Br25 0.00167 0.00098 0.00073
Br26 0.00169 -0.00046 -0.00192
Br27 -0.00178 -0.00008 -0.00240
Br28 -0.11525 0.00143 -0.16705
Br29 -0.00198 0.00294 -0.00009
Br30 0.00070 0.00055 -0.00146
Br31 -0.00080 0.00020 -0.00005
Br32 0.00166 0.00198 0.00115
Br33 -0.00179 0.00064 0.00212
Br34 0.00004 -0.00048 -0.00041
Br35 0.00427 0.00667 -0.00139
Br36 0.00129 0.00020 0.00178
Sn1 -0.00302 -0.00064 0.00141
Sn2 -0.00063 0.00060 -0.00011
Pb1 -0.00069 0.00195 0.00129

Br28 moved by -0.00629 -0.00013 -0.01362
Ti1 0.00048 0.00089 0.00058
Ti2 -0.00040 -0.00360 -0.00083
Ti3 -0.10146 0.00305 -0.14523
Ti4 -0.00138 -0.00161 0.00230
Ti5 0.00297 0.00262 -0.00077
Ti6 -0.00051 0.00082 0.00011
Br1 0.00056 -0.00019 -0.00081
Br2 -0.00039 -0.00035 0.00006
Br3 -0.00113 0.00036 -0.00360
Br4 0.00204 0.00013 0.00179
Br5 -0.00754 0.01074 0.00182
Br6 0.00174 0.00005 0.00172
Br7 -0.00212 -0.00393 0.00017
Br8 -0.00084 -0.00047 -0.00075
Br9 -0.00026 0.00016 0.00084
Br10 0.00039 0.00025 -0.00058
Br11 -0.00139 -0.00318 0.00025
Br12 -0.00112 0.00013 -0.00102
Br13 -0.00199 0.00187 -0.00032
Br14 0.00001 0.00058 -0.00060
Br15 0.00066 0.00018 0.00156
Br16 0.00101 -0.00014 -0.00209
Br17 -0.00110 0.00188 0.00032
Br18 0.00775 -0.00070 -0.01256
Br19 -0.00216 0.00064 -0.00155
Br20 0.00310 0.00402 0.00008
Br21 0.00029 0.00095 0.00054
Br22 0.00103 -0.00240 0.00012
Br23 -0.00203 -0.00304 0.00006
Br24 -0.00017 0.00102 -0.00102
Br25 -0.00325 -0.00005 -0.00206
Br26 0.00068 -0.00054 -0.00095
Br27 -0.00081 -0.00051 -0.00098
Br28 0.11041 -0.00142 0.16099
Br29 -0.00123 0.00169 -0.00031
Br30 0.00168 -0.00063 -0.00227
Br31 -0.00055 0.00121 -0.00078
Br32 0.00277 0.00334 -0.00146
Br33 -0.00185 0.00060 0.00222
Br34 -0.00088 0.00046 0.00017
Br35 -0.00899 -0.01207 0.00031
Br36 0.00072 -0.00015 0.00147
Sn1 0.00381 -0.00056 0.00192
Sn2 -0.00089 -0.00180 0.00302
Pb1 0.00235 -0.00028 -0.00187

Br29 moved by 0.01500 0.00000 0.00000
Ti1 0.06964 -0.07934 -0.00172
Ti2 0.00035 -0.00262 -0.00029
Ti3 0.00081 0.00277 0.00249
Ti4 -0.00236 -0.00028 0.00031
Ti5 0.00095 0.00369 0.00040
Ti6 -0.00015 0.00019 -0.00009
Br1 0.00079 -0.00117 -0.00068
Br2 -0.00011 -0.00040 -0.00032
Br3 -0.00094 0.00002 -0.00157
Br4 0.00211 0.00009 0.00190
Br5 -0.00116 0.00080 0.00066
Br6 0.00683 -0.00195 0.00693
Br7 -0.00198 -0.00375 0.00014
Br8 -0.00032 -0.00058 -0.00087
Br9 -0.00062 0.00009 0.00130
Br10 0.00071 -0.00031 -0.00051
Br11 -0.00180 -0.00252 0.00047
Br12 0.00038 0.00093 -0.00136
Br13 -0.00115 0.00078 0.00029
Br14 -0.00041 0.00016 -0.00006
Br15 0.00063 -0.00033 0.00154
Br16 0.00503 -0.00190 -0.00614
Br17 -0.00128 0.00206 0.00026
Br18 0.00266 0.00025 -0.00230
Br19 0.00012 0.00006 0.00034
Br20 0.00226 0.00342 0.00010
Br21 0.00001 -0.00071 -0.00036
Br22 0.00354 -0.00247 0.00147
Br23 -0.01034 -0.00508 0.00036
Br24 -0.00040 0.00040 -0.00050
Br25 -0.00073 0.00031 -0.00057
Br26 0.00273 -0.00003 -0.00301
Br27 -0.00115 -0.00033 -0.00146
Br28 0.00096 -0.00007 0.00138
Br29 -0.07713 0.08482 -0.00047
Br30 0.00135 -0.00008 -0.00210
Br31 -0.00160 0.00014 -0.00042
Br32 0.00338 0.00278 0.00047
Br33 -0.00182 0.00066 0.00216
Br34 0.00021 -0.00114 0.00010
Br35 -0.00282 -0.00321 -0.00101
Br36 0.00074 0.00005 0.00137
Sn1 0.00099 0.00005 0.00078
Sn2 0.00035 0.00125 0.00140
Pb1 0.00070 0.00251 -0.00083

Br29 moved by -0.01500 0.00000 0.00000
Ti1 -0.06915 0.08226 0.00021
Ti2 0.00092 -0.00277 0.00026
Ti3 -0.00052 0.00093 0.00074
Ti4 0.00051 -0.00078 -0.00033
Ti5 0.00269 0.00381 -0.00152
Ti6 -0.00039 -0.00138 -0.00136
Br1 0.00065 0.00033 -0.00072
Br2 0.00013 -0.00027 -0.00065
Br3 -0.00165 -0.00007 -0.00239
Br4 0.00253 0.00024 0.00253
Br5 -0.00152 0.00144 0.00074
Br6 -0.00288 0.00232 -0.00255
Br7 -0.00280 -0.00464 0.00010
Br8 0.00024 0.00015 -0.00096
Br9 -0.00130 0.00011 0.00260
Br10 0.00050 0.00002 -0.00053
Br11 -0.00135 -0.00181 0.00048
Br12 -0.00126 -0.00066 0.00011
Br13 -0.00166 0.00118 0.00002
Br14 0.00011 0.00082 -0.00013
Br15 0.00053 0.00015 0.00128
Br16 -0.00389 0.00174 0.00344
Br17 -0.00163 0.00277 0.00042
Br18 0.00107 -0.00132 -0.00385
Br19 0.00057 0.00042 -0.00081
Br20 0.00218 0.00327 -0.00001
Br21 -0.00031 -0.00019 -0.00011
Br22 -0.00087 -0.00302 -0.00106
Br23 0.00677 -0.00050 -0.00018
Br24 0.00020 0.00102 -0.00050
Br25 -0.00078 0.00066 -0.00071
Br26 -0.00031 -0.00094 0.00010
Br27 -0.00145 -0.00026 -0.00191
Br28 0.00145 -0.00004 0.00197
Br29 0.07496 -0.08353 0.00001
Br30 0.00104 -0.00001 -0.00165
Br31 0.00024 0.00129 -0.00041
Br32 0.00107 0.00251 -0.00067
Br33 -0.00182 0.00058 0.00218
Br34 -0.00104 0.00110 -0.00033
Br35 -0.00198 -0.00236 0.00001
Br36 0.00126 0.00000 0.00186
Sn1 -0.00020 -0.00126 0.00259
Sn2 -0.00186 -0.00246 0.00150
Pb1 0.00097 -0.00083 0.00019

Br29 moved by 0.00629 0.01362 0.00000
Ti1 -0.04397 0.08498 -0.00046
Ti2 0.00096 -0.00280 0.00029
Ti3 0.00051 0.00154 0.00077
Ti4 0.00085 0.00034 0.00036
Ti5 0.00238 0.00401 -0.00102
Ti6 -0.00038 -0.00147 -0.00132
Br1 0.00068 0.00011 -0.00072
Br2 0.00007 -0.00031 -0.00071
Br3 -0.00165 -0.00012 -0.00232
Br4 0.00250 0.00021 0.00253
Br5 -0.00156 0.00146 0.00069
Br6 -0.00058 -0.00231 -0.00345
Br7 -0.00262 -0.00445 0.00009
Br8 0.00012 0.00026 -0.00102
Br9 -0.00144 0.00010 0.00232
Br10 0.00049 0.00003 -0.00053
Br11 -0.00132 -0.00175 0.00048
Br12 0.00112 0.00145 -0.00240
Br13 -0.00151 0.00096 0.00008
Br14 -0.00005 0.00066 -0.00009
Br15 0.00048 0.00018 0.00126
Br16 -0.00191 -0.00245 0.00448
Br17 -0.00167 0.00276 0.00036
Br18 0.00291 0.00050 -0.00110
Br19 0.00046 0.00018 -0.00074
Br20 0.00218 0.00327 -0.00004
Br21 -0.00028 -0.00019 -0.00014
Br22 0.00247 -0.00204 0.00076
Br23 -0.00292 0.00496 0.00017
Br24 0.00006 0.00086 -0.00050
Br25 -0.00085 0.00066 -0.00069
Br26 0.00169 0.00024 -0.00163
Br27 -0.00147 -0.00031 -0.00188
Br28 0.00143 -0.00007 0.00201
Br29 0.04391 -0.09039 -0.00111
Br30 0.00106 -0.00002 -0.00168
Br31 -0.00008 0.00176 -0.00042
Br32 0.00130 0.00218 -0.00041
Br33 -0.00182 0.00060 0.00217
Br34 -0.00070 0.00084 -0.00054
Br35 -0.00218 -0.00268 -0.00015
Br36 0.00109 0.00001 0.00170
Sn1 0.00047 -0.00105 0.00287
Sn2 -0.00135 -0.00171 0.00146
Pb1 0.00111 -0.00099 0.00019

Br29 moved by -0.00629 -0.01362 0.00000
Ti1 0.04364 -0.08386 -0.00105
Ti2 0.00031 -0.00259 -0.00031
Ti3 -0.00028 0.00215 0.00253
Ti4 -0.00266 -0.00149 -0.00038
Ti5 0.00129 0.00348 -0.00016
Ti6 -0.00016 0.00029 -0.00013
Br1 0.00077 -0.00096 -0.00069
Br2 -0.00005 -0.00036 -0.00026
Br3 -0.00096 0.00006 -0.00166
Br4 0.00214 0.00012 0.00190
Br5 -0.00111 0.00077 0.00071
Br6 0.00462 0.00256 0.00783
Br7 -0.00217 -0.00394 0.00015
Br8 -0.00021 -0.00069 -0.00080
Br9 -0.00049 0.00009 0.00159
Br10 0.00072 -0.00032 -0.00051
Br11 -0.00183 -0.00258 0.00047
Br12 -0.00203 -0.00122 0.00122
Br13 -0.00131 0.00101 0.00024
Br14 -0.00025 0.00031 -0.00010
Br15 0.00068 -0.00036 0.00156
Br16 0.00312 0.00219 -0.00718
Br17 -0.00123 0.00206 0.00032
Br18 0.00082 -0.00160 -0.00514
Br19 0.00024 0.00031 0.00029
Br20 0.00226 0.00342 0.00013
Br21 -0.00003 -0.00070 -0.00034
Br22 0.00014 -0.00342 -0.00038
Br23 -0.00084 -0.01028 0.00002
Br24 -0.00025 0.00056 -0.00049
Br25 -0.00065 0.00031 -0.00059
Br26 0.00069 -0.00122 -0.00123
Br27 -0.00112 -0.00028 -0.00149
Br28 0.00097 -0.00004 0.00132
Br29 -0.04502 0.09356 0.00069
Br30 0.00133 -0.00008 -0.00208
Br31 -0.00129 -0.00040 -0.00041
Br32 0.00313 0.00315 0.00017
Br33 -0.00183 0.00065 0.00217
Br34 -0.00015 -0.00087 0.00031
Br35 -0.00261 -0.00286 -0.00086
Br36 0.00093 0.00004 0.00154
Sn1 0.00029 -0.00016 0.00044
Sn2 -0.00015 0.00052 0.00145
Pb1 0.00057 0.00267 -0.00083

Br29 moved by 0.00629 0.00013 0.01362
Ti1 0.02862 -0.03246 0.01143
Ti2 0.00048 -0.00265 -0.00026
Ti3 0.00041 0.00201 0.00246
Ti4 -0.00109 0.00022 0.00021
Ti5 0.00164 0.00355 -0.00052
Ti6 -0.00018 -0.00036 -0.00053
Br1 0.00076 -0.00073 -0.00066
Br2 -0.00006 -0.00039 -0.00039
Br3 -0.00112 -0.00003 -0.00180
Br4 0.00225 0.00015 0.00209
Br5 -0.00135 0.00106 0.00064
Br6 0.00561 -0.00484 0.00224
Br7 -0.00225 -0.00405 0.00015
Br8 -0.00021 -0.00035 -0.00091
Br9 -0.00085 0.00008 0.00173
Br10 0.00066 -0.00022 -0.00052
Br11 -0.00166 -0.00229 0.00047
Br12 -0.00097 -0.00019 -0.00025
Br13 -0.00143 0.00104 0.00020
Br14 -0.00022 0.00035 -0.00010
Br15 0.00062 -0.00018 0.00148
Br16 0.00080 0.00302 -0.00501
Br17 -0.00142 0.00227 0.00026
Br18 0.00293 0.00032 -0.00204
Br19 0.00008 -0.00010 0.00219
Br20 0.00223 0.00339 0.00004
Br21 -0.00008 -0.00056 -0.00030
Br22 0.00337 -0.00255 0.00127
Br23 -0.00507 -0.00366 -0.00004
Br24 -0.00024 0.00060 -0.00053
Br25 -0.00070 0.00038 -0.00064
Br26 0.00102 -0.00070 -0.00133
Br27 -0.00118 -0.00025 -0.00157
Br28 0.00118 -0.00005 0.00163
Br29 -0.03315 0.03572 -0.01664
Br30 0.00123 -0.00006 -0.00192
Br31 -0.00105 0.00048 -0.00047
Br32 0.00288 0.00229 0.00043
Br33 -0.00185 0.00063 0.00222
Br34 -0.00047 -0.00033 0.00022
Br35 -0.00218 -0.00243 0.00111
Br36 0.00099 0.00004 0.00159
Sn1 0.00065 -0.00001 0.00131
Sn2 -0.00032 0.00015 0.00152
Pb1 0.00066 0.00170 -0.00046

Br29 moved by -0.00629 -0.00013 -0.01362
Ti1 -0.02653 0.03183 -0.01255
Ti2 0.00079 -0.00274 0.00024
Ti3 -0.00016 0.00166 0.00077
Ti4 -0.00074 -0.00128 -0.00023
Ti5 0.00201 0.00395 -0.00062
Ti6 -0.00036 -0.00082 -0.00091
Br1 0.00069 -0.00011 -0.00075
Br2 0.00008 -0.00029 -0.00057
Br3 -0.00148 -0.00003 -0.00217
Br4 0.00238 0.00018 0.00233
Br5 -0.00133 0.00118 0.00076
Br6 -0.00172 0.00528 0.00215
Br7 -0.00254 -0.00433 0.00009
Br8 0.00013 -0.00007 -0.00091
Br9 -0.00108 0.00011 0.00218
Br10 0.00056 -0.00007 -0.00053
Br11 -0.00150 -0.00204 0.00048
Br12 0.00012 0.00047 -0.00100
Br13 -0.00139 0.00093 0.00012
Br14 -0.00008 0.00063 -0.00009
Br15 0.00054 0.00001 0.00134
Br16 0.00038 -0.00326 0.00226
Br17 -0.00148 0.00255 0.00041
Br18 0.00080 -0.00141 -0.00415
Br19 0.00061 0.00057 -0.00252
Br20 0.00222 0.00330 0.00005
Br21 -0.00024 -0.00034 -0.00017
Br22 -0.00069 -0.00294 -0.00087
Br23 0.00138 -0.00194 0.00022
Br24 0.00005 0.00082 -0.00047
Br25 -0.00080 0.00059 -0.00064
Br26 0.00135 -0.00030 -0.00153
Br27 -0.00141 -0.00034 -0.00180
Br28 0.00123 -0.00006 0.00171
Br29 0.02961 -0.03082 0.01584
Br30 0.00116 -0.00004 -0.00183
Br31 -0.00031 0.00094 -0.00036
Br32 0.00157 0.00300 -0.00064
Br33 -0.00179 0.00061 0.00212
Br34 -0.00037 0.00030 -0.00044
Br35 -0.00260 -0.00313 -0.00220
Br36 0.00101 0.00001 0.00165
Sn1 0.00012 -0.00118 0.00201
Sn2 -0.00118 -0.00135 0.00139
Pb1 0.00101 -0.00002 -0.00017

Br30 moved by 0.01500 0.00000 0.00000
Ti1 0.00094 0.00049 0.00002
Ti2 -0.00080 -0.00237 0.00031
Ti3 0.00072 0.00274 0.00248
Ti4 -0.00122 -0.00080 0.00010
Ti5 0.00240 0.00293 0.00016
Ti6 0.06939 -0.00209 -0.08246
Br1 0.00046 -0.00039 -0.00104
Br2 0.00030 -0.00030 -0.00051
Br3 -0.00127 0.00002 -0.00192
Br4 -0.00642 0.00045 -0.00002
Br5 -0.00052 0.00188 0.00147
Br6 0.00178 0.00014 0.00184
Br7 -0.00162 -0.00493 0.00087
Br8 0.00000 -0.00008 -0.00114
Br9 -0.00083 0.00010 0.00177
Br10 0.00096 -0.00080 -0.00052
Br11 0.00328 0.00258 -0.00177
Br12 0.00023 -0.00005 -0.00014
Br13 -0.00160 0.00123 0.00013
Br14 -0.00007 0.00051 -0.00083
Br15 0.00031 -0.00005 0.00108
Br16 0.00078 -0.00020 -0.00173
Br17 0.00315 -0.00241 -0.00162
Br18 0.00206 -0.00057 -0.00338
Br19 0.00019 -0.00001 -0.00023
Br20 0.00258 0.00375 0.00009
Br21 0.00043 -0.00027 -0.00134
Br22 0.00131 -0.00278 0.00022
Br23 -0.00204 -0.00308 0.00002
Br24 -0.00098 0.00070 -0.00106
Br25 0.00053 -0.00119 -0.00090
Br26 0.00133 -0.00045 -0.00168
Br27 -0.00017 0.00027 -0.00157
Br28 0.00084 -0.00051 0.00131
Br29 -0.00145 0.00209 -0.00024
Br30 -0.07515 0.00053 0.08378
Br31 -0.00096 0.00072 -0.00070
Br32 0.00236 0.00287 -0.00016
Br33 0.00044 0.00189 0.00237
Br34 -0.00029 -0.00012 -0.00036
Br35 -0.00262 -0.00307 -0.00052
Br36 0.00069 0.00042 0.00132
Sn1 -0.00049 0.00054 0.00193
Sn2 0.00030 -0.00065 0.00327
Pb1 0.00073 0.00035 0.00129

Br30 moved by -0.01500 0.00000 0.00000
Ti1 0.00072 -0.00077 -0.00155
Ti2 0.00209 -0.00303 -0.00034
Ti3 -0.00049 0.00101 0.00080
Ti4 -0.00061 -0.00027 -0.00013
Ti5 0.00122 0.00452 -0.00129
Ti6 -0.06877 0.00086 0.07784
Br1 0.00099 -0.00045 -0.00037
Br2 -0.00029 -0.00037 -0.00045
Br3 -0.00134 -0.00008 -0.00205
Br4 0.01096 -0.00011 0.00446
Br5 -0.00211 0.00034 -0.00005
Br6 0.00223 0.00015 0.00256
Br7 -0.00313 -0.00345 -0.00061
Br8 -0.00009 -0.00034 -0.00068
Br9 -0.00110 0.00010 0.00214
Br10 0.00024 0.00053 -0.00053
Br11 -0.00638 -0.00688 0.00265
Br12 -0.00109 0.00034 -0.00112
Br13 -0.00122 0.00075 0.00018
Br14 -0.00023 0.00047 0.00065
Br15 0.00084 -0.00012 0.00174
Br16 0.00041 -0.00003 -0.00099
Br17 -0.00600 0.00721 0.00223
Br18 0.00172 -0.00048 -0.00278
Br19 0.00051 0.00050 -0.00022
Br20 0.00185 0.00294 0.00001
Br21 -0.00076 -0.00062 0.00090
Br22 0.00129 -0.00274 0.00013
Br23 -0.00163 -0.00248 0.00017
Br24 0.00079 0.00072 0.00006
Br25 -0.00208 0.00221 -0.00038
Br26 0.00105 -0.00055 -0.00119
Br27 -0.00246 -0.00089 -0.00178
Br28 0.00157 0.00039 0.00204
Br29 -0.00176 0.00253 -0.00017
Br30 0.07651 -0.00056 -0.08423
Br31 -0.00040 0.00070 -0.00013
Br32 0.00205 0.00243 -0.00008
Br33 -0.00415 -0.00071 0.00194
Br34 -0.00057 0.00011 0.00012
Br35 -0.00217 -0.00250 -0.00049
Br36 0.00132 -0.00035 0.00192
Sn1 0.00127 -0.00177 0.00138
Sn2 -0.00183 -0.00055 -0.00036
Pb1 0.00097 0.00132 -0.00194

Br30 moved by 0.00629 0.01362 0.00000
Ti1 0.00091 0.00004 -0.00053
Ti2 0.00046 -0.00246 0.00078
Ti3 0.00043 0.00267 0.00183
Ti4 -0.00106 -0.00079 0.00005
Ti5 0.00198 0.00383 -0.00011
Ti6 0.02734 0.01109 -0.03303
Br1 0.00065 -0.00043 -0.00085
Br2 0.00003 -0.00030 -0.00041
Br3 -0.00130 -0.00004 -0.00195
Br4 -0.00095 0.00002 0.00134
Br5 -0.00025 0.00222 0.00159
Br6 0.00192 0.00014 0.00208
Br7 -0.00273 -0.00379 -0.00010
Br8 0.00000 -0.00014 -0.00101
Br9 -0.00091 0.00010 0.00187
Br10 0.00073 -0.00038 -0.00053
Br11 0.00224 -0.00213 -0.00471
Br12 -0.00027 0.00017 -0.00053
Br13 -0.00155 0.00115 0.00014
Br14 -0.00011 0.00053 -0.00040
Br15 0.00041 -0.00008 0.00127
Br16 0.00063 -0.00019 -0.00150
Br17 -0.00130 -0.00116 0.00356
Br18 0.00189 -0.00058 -0.00314
Br19 0.00032 0.00017 -0.00021
Br20 0.00241 0.00352 0.00004
Br21 -0.00021 -0.00012 -0.00055
Br22 0.00127 -0.00271 0.00019
Br23 -0.00190 -0.00289 0.00008
Br24 -0.00045 0.00065 -0.00072
Br25 -0.00109 0.00079 -0.00102
Br26 0.00132 -0.00052 -0.00158
Br27 -0.00067 0.00024 -0.00206
Br28 0.00137 0.00134 0.00194
Br29 -0.00157 0.00227 -0.00021
Br30 -0.02997 -0.01581 0.03211
Br31 -0.00081 0.00068 -0.00051
Br32 0.00232 0.00277 -0.00008
Br33 0.00022 0.00167 0.00230
Br34 -0.00035 -0.00007 -0.00023
Br35 -0.00243 -0.00283 -0.00050
Br36 0.00053 0.00183 0.00105
Sn1 0.00015 -0.00058 0.00151
Sn2 -0.00035 -0.00054 0.00219
Pb1 0.00068 0.00068 0.00054

Br30 moved by -0.00629 -0.01362 0.00000
Ti1 0.00075 -0.00033 -0.00101
Ti2 0.00082 -0.00293 -0.00081
Ti3 -0.00017 0.00107 0.00148
Ti4 -0.00076 -0.00028 -0.00008
Ti5 0.00166 0.00367 -0.00104
Ti6 -0.02830 -0.01268 0.03192
Br1 0.00080 -0.00041 -0.00056
Br2 -0.00001 -0.00037 -0.00056
Br3 -0.00131 -0.00002 -0.00202
Br4 0.00561 0.00033 0.00312
Br5 -0.00237 0.00004 -0.00016
Br6 0.00208 0.00015 0.00233
Br7 -0.00205 -0.00460 0.00034
Br8 -0.00008 -0.00028 -0.00081
Br9 -0.00102 0.00009 0.00204
Br10 0.00048 0.00010 -0.00051
Br11 -0.00527 -0.00218 0.00552
Br12 -0.00057 0.00011 -0.00072
Br13 -0.00126 0.00081 0.00018
Br14 -0.00019 0.00045 0.00022
Br15 0.00074 -0.00009 0.00155
Br16 0.00055 -0.00003 -0.00122
Br17 -0.00160 0.00602 -0.00288
Br18 0.00190 -0.00047 -0.00302
Br19 0.00038 0.00031 -0.00024
Br20 0.00203 0.00316 0.00005
Br21 -0.00012 -0.00078 0.00009
Br22 0.00133 -0.00281 0.00016
Br23 -0.00177 -0.00267 0.00011
Br24 0.00027 0.00077 -0.00027
Br25 -0.00042 0.00018 -0.00025
Br26 0.00105 -0.00047 -0.00128
Br27 -0.00196 -0.00085 -0.00130
Br28 0.00103 -0.00138 0.00139
Br29 -0.00164 0.00236 -0.00019
Br30 0.03268 0.01611 -0.03614
Br31 -0.00054 0.00074 -0.00031
Br32 0.00209 0.00253 -0.00016
Br33 -0.00394 -0.00047 0.00201
Br34 -0.00050 0.00005 -0.00001
Br35 -0.00236 -0.00273 -0.00051
Br36 0.00150 -0.00187 0.00220
Sn1 0.00062 -0.00062 0.00182
Sn2 -0.00119 -0.00068 0.00069
Pb1 0.00102 0.00098 -0.00118

Br30 moved by 0.00629 0.00013 0.01362
Ti1 0.00075 -0.00073 -0.00164
Ti2 0.00238 -0.00233 0.00094
Ti3 0.00056 0.00093 0.00137
Ti4 -0.00058 -0.00025 -0.00013
Ti5 0.00224 0.00468 -0.00081
Ti6 -0.04310 0.00030 0.08333
Br1 0.00083 -0.00042 -0.00053
Br2 -0.00017 -0.00045 -0.00061
Br3 -0.00134 -0.00010 -0.00205
Br4 0.00124 0.00036 0.00966
Br5 -0.00030 0.00324 0.00175
Br6 0.00225 0.00015 0.00261
Br7 -0.00139 -0.00617 0.00118
Br8 -0.00014 -0.00036 -0.00063
Br9 -0.00109 0.00009 0.00214
Br10 0.00013 0.00022 -0.00052
Br11 -0.00412 -0.00780 -0.00191
Br12 -0.00058 0.00010 -0.00074
Br13 -0.00120 0.00065 0.00016
Br14 -0.00020 0.00048 0.00044
Br15 0.00073 -0.00020 0.00187
Br16 0.00037 -0.00009 -0.00100
Br17 -0.00396 0.00815 -0.00207
Br18 0.00165 -0.00053 -0.00273
Br19 0.00046 0.00032 -0.00029
Br20 0.00188 0.00303 -0.00004
Br21 -0.00043 -0.00086 0.00063
Br22 0.00130 -0.00275 0.00015
Br23 -0.00166 -0.00248 0.00014
Br24 0.00050 0.00072 0.00059
Br25 -0.00007 -0.00012 0.00013
Br26 0.00097 -0.00049 -0.00113
Br27 -0.00222 -0.00059 -0.00218
Br28 0.00140 0.00025 0.00175
Br29 -0.00174 0.00251 -0.00017
Br30 0.04459 -0.00107 -0.09355
Br31 -0.00053 0.00070 -0.00028
Br32 0.00203 0.00246 -0.00013
Br33 -0.00063 0.00121 0.00282
Br34 -0.00053 0.00008 0.00012
Br35 -0.00216 -0.00243 -0.00053
Br36 0.00116 -0.00025 0.00164
Sn1 0.00097 -0.00089 0.00203
Sn2 -0.00135 -0.00060 0.00035
Pb1 0.00112 0.00135 -0.00215

Br30 moved by -0.00629 -0.00013 -0.01362
Ti1 0.00092 0.00045 0.00010
Ti2 -0.00113 -0.00307 -0.00089
Ti3 -0.00028 0.00275 0.00192
Ti4 -0.00124 -0.00083 0.00010
Ti5 0.00144 0.00284 -0.00031
Ti6 0.04457 -0.00152 -0.08619
Br1 0.00062 -0.00042 -0.00087
Br2 0.00020 -0.00023 -0.00036
Br3 -0.00127 0.00004 -0.00192
Br4 0.00349 -0.00003 -0.00547
Br5 -0.00233 -0.00093 -0.00031
Br6 0.00176 0.00014 0.00180
Br7 -0.00335 -0.00229 -0.00090
Br8 0.00005 -0.00006 -0.00119
Br9 -0.00084 0.00010 0.00178
Br10 0.00108 -0.00051 -0.00053
Br11 0.00093 0.00349 0.00289
Br12 -0.00026 0.00018 -0.00050
Br13 -0.00161 0.00131 0.00016
Br14 -0.00010 0.00050 -0.00061
Br15 0.00042 0.00003 0.00095
Br16 0.00081 -0.00014 -0.00172
Br17 0.00102 -0.00335 0.00279
Br18 0.00212 -0.00052 -0.00342
Br19 0.00024 0.00015 -0.00016
Br20 0.00257 0.00367 0.00013
Br21 0.00012 -0.00004 -0.00109
Br22 0.00130 -0.00276 0.00020
Br23 -0.00200 -0.00308 0.00005
Br24 -0.00068 0.00070 -0.00153
Br25 -0.00146 0.00110 -0.00144
Br26 0.00140 -0.00050 -0.00173
Br27 -0.00039 0.00000 -0.00122
Br28 0.00100 -0.00036 0.00157
Br29 -0.00146 0.00211 -0.00023
Br30 -0.04429 0.00100 0.09127
Br31 -0.00082 0.00072 -0.00054
Br32 0.00238 0.00284 -0.00011
Br33 -0.00302 0.00001 0.00147
Br34 -0.00032 -0.00010 -0.00036
Br35 -0.00262 -0.00312 -0.00049
Br36 0.00084 0.00031 0.00158
Sn1 -0.00023 -0.00028 0.00130
Sn2 -0.00018 -0.00061 0.00254
Pb1 0.00057 0.00031 0.00150

Br31 moved by 0.01500 0.00000 0.00000
Ti1 0.00153 -0.00171 -0.00078
Ti2 0.00054 -0.00283 0.00001
Ti3 0.00095 0.00128 0.00210
Ti4 -0.00088 -0.00114 0.00004
Ti5 0.00198 0.00333 -0.00084
Ti6 -0.00137 -0.00043 -0.00191
Br1 -0.00057 -0.00142 -0.00080
Br2 -0.00012 -0.00029 -0.00037
Br3 -0.00128 -0.00003 -0.00196
Br4 0.00397 -0.00035 0.00405
Br5 -0.00153 0.00132 0.00058
Br6 0.00184 0.00020 0.00200
Br7 -0.00234 -0.00403 0.00016
Br8 0.00273 -0.00156 -0.00278
Br9 -0.00094 0.00012 0.00190
Br10 0.00058 -0.00015 -0.00063
Br11 -0.00132 -0.00188 0.00039
Br12 0.00090 -0.00127 -0.00210
Br13 -0.00153 0.00116 0.00016
Br14 0.00343 0.00468 -0.00312
Br15 0.00066 0.00011 0.00165
Br16 0.00042 -0.00007 -0.00114
Br17 -0.00078 0.00192 0.00021
Br18 0.00268 -0.00147 -0.00175
Br19 0.00032 0.00032 -0.00018
Br20 0.00232 0.00349 0.00004
Br21 0.00007 -0.00049 -0.00034
Br22 0.00102 -0.00250 0.00018
Br23 -0.00150 -0.00216 0.00007
Br24 0.00345 0.00502 0.00276
Br25 -0.00109 0.00062 -0.00033
Br26 0.00106 -0.00044 -0.00131
Br27 -0.00115 -0.00032 -0.00153
Br28 0.00111 -0.00003 0.00158
Br29 -0.00252 0.00340 -0.00019
Br30 0.00091 -0.00007 -0.00159
Br31 -0.07009 -0.07279 -0.00023
Br32 0.00282 0.00325 0.00014
Br33 -0.00185 0.00064 0.00213
Br34 0.00079 0.00089 -0.00070
Br35 -0.00237 -0.00271 -0.00055
Br36 0.00106 0.00005 0.00170
Sn1 0.00133 -0.00107 0.00114
Sn2 0.05573 0.06951 0.00243
Pb1 -0.00101 -0.00005 -0.00027

Br31 moved by -0.01500 0.00000 0.00000
Ti1 0.00015 0.00143 -0.00075
Ti2 0.00073 -0.00257 -0.00002
Ti3 -0.00068 0.00243 0.00114
Ti4 -0.00096 0.00005 -0.00006
Ti5 0.00167 0.00417 -0.00030
Ti6 0.00082 -0.00076 0.00046
Br1 0.00203 0.00061 -0.00061
Br2 0.00014 -0.00038 -0.00060
Br3 -0.00133 -0.00003 -0.00201
Br4 0.00070 0.00066 0.00041
Br5 -0.00114 0.00092 0.00084
Br6 0.00216 0.00010 0.00240
Br7 -0.00245 -0.00435 0.00009
Br8 -0.00276 0.00109 0.00090
Br9 -0.00099 0.00008 0.00201
Br10 0.00063 -0.00014 -0.00042
Br11 -0.00183 -0.00244 0.00056
Br12 -0.00179 0.00159 0.00088
Br13 -0.00129 0.00081 0.00016
Br14 -0.00381 -0.00379 0.00302
Br15 0.00050 -0.00029 0.00117
Br16 0.00076 -0.00015 -0.00158
Br17 -0.00212 0.00290 0.00047
Br18 0.00107 0.00045 -0.00443
Br19 0.00038 0.00016 -0.00027
Br20 0.00213 0.00320 0.00006
Br21 -0.00038 -0.00040 -0.00013
Br22 0.00158 -0.00301 0.00017
Br23 -0.00216 -0.00341 0.00012
Br24 -0.00371 -0.00368 -0.00384
Br25 -0.00043 0.00035 -0.00097
Br26 0.00132 -0.00056 -0.00156
Br27 -0.00144 -0.00027 -0.00184
Br28 0.00130 -0.00009 0.00177
Br29 -0.00069 0.00122 -0.00021
Br30 0.00147 -0.00003 -0.00216
Br31 0.06972 0.07724 -0.00055
Br32 0.00162 0.00208 -0.00036
Br33 -0.00180 0.00060 0.00220
Br34 -0.00160 -0.00088 0.00044
Br35 -0.00242 -0.00285 -0.00046
Br36 0.00095 0.00000 0.00154
Sn1 -0.00055 -0.00012 0.00222
Sn2 -0.05818 -0.07364 0.00045
Pb1 0.00268 0.00171 -0.00036

Br31 moved by 0.00629 0.01362 0.00000
Ti1 0.00176 -0.00188 -0.00078
Ti2 0.00017 -0.00280 0.00013
Ti3 0.00016 0.00111 0.00308
Ti4 -0.00140 -0.00253 0.00081
Ti5 0.00200 0.00270 -0.00131
Ti6 -0.00140 0.00000 -0.00158
Br1 0.00078 0.00749 -0.00071
Br2 -0.00013 -0.00029 -0.00013
Br3 -0.00135 0.00004 -0.00205
Br4 0.00265 0.00055 0.00283
Br5 -0.00158 0.00123 0.00042
Br6 0.00172 0.00019 0.00193
Br7 -0.00216 -0.00381 0.00019
Br8 0.00014 -0.00041 -0.00124
Br9 -0.00055 0.00039 0.00138
Br10 0.00067 -0.00029 -0.00062
Br11 -0.00143 -0.00214 0.00036
Br12 -0.00122 0.00054 0.00033
Br13 -0.00170 0.00148 0.00016
Br14 0.00428 0.00326 -0.00283
Br15 0.00080 0.00005 0.00157
Br16 0.00030 -0.00007 -0.00108
Br17 -0.00071 0.00186 0.00018
Br18 0.00159 -0.00025 -0.00405
Br19 0.00048 0.00055 -0.00015
Br20 0.00241 0.00361 0.00004
Br21 0.00010 -0.00070 -0.00035
Br22 0.00070 -0.00202 0.00016
Br23 -0.00153 -0.00216 0.00007
Br24 0.00439 0.00373 0.00252
Br25 -0.00101 0.00053 0.00014
Br26 0.00096 -0.00043 -0.00107
Br27 -0.00112 -0.00031 -0.00145
Br28 0.00091 -0.00004 0.00124
Br29 -0.00252 0.00412 -0.00020
Br30 0.00108 -0.00009 -0.00177
Br31 -0.09494 -0.14304 -0.00134
Br32 0.00344 0.00419 0.00006
Br33 -0.00167 0.00061 0.00202
Br34 0.00175 0.00104 -0.00136
Br35 -0.00211 -0.00237 -0.00051
Br36 0.00116 0.00007 0.00183
Sn1 0.00077 -0.00160 -0.00016
Sn2 0.08525 0.12629 0.00279
Pb1 -0.00191 0.00160 0.00047

Br31 moved by -0.00629 -0.01362 0.00000
Ti1 -0.00008 0.00159 -0.00075
Ti2 0.00111 -0.00260 -0.00015
Ti3 0.00010 0.00262 0.00019
Ti4 -0.00044 0.00144 -0.00084
Ti5 0.00164 0.00480 0.00018
Ti6 0.00088 -0.00118 0.00015
Br1 0.00070 -0.00861 -0.00069
Br2 0.00015 -0.00038 -0.00084
Br3 -0.00124 -0.00010 -0.00191
Br4 0.00197 -0.00022 0.00156
Br5 -0.00108 0.00098 0.00100
Br6 0.00228 0.00010 0.00247
Br7 -0.00263 -0.00458 0.00005
Br8 -0.00026 -0.00001 -0.00056
Br9 -0.00138 -0.00020 0.00253
Br10 0.00054 0.00000 -0.00043
Br11 -0.00172 -0.00219 0.00059
Br12 0.00038 -0.00028 -0.00159
Br13 -0.00112 0.00049 0.00015
Br14 -0.00473 -0.00236 0.00276
Br15 0.00035 -0.00022 0.00125
Br16 0.00089 -0.00016 -0.00164
Br17 -0.00220 0.00297 0.00050
Br18 0.00218 -0.00081 -0.00210
Br19 0.00021 -0.00008 -0.00030
Br20 0.00204 0.00308 0.00005
Br21 -0.00041 -0.00020 -0.00012
Br22 0.00189 -0.00349 0.00019
Br23 -0.00213 -0.00339 0.00012
Br24 -0.00473 -0.00238 -0.00363
Br25 -0.00049 0.00043 -0.00144
Br26 0.00141 -0.00057 -0.00180
Br27 -0.00148 -0.00028 -0.00192
Br28 0.00149 -0.00007 0.00210
Br29 -0.00070 0.00056 -0.00020
Br30 0.00131 -0.00001 -0.00199
Br31 0.10009 0.15328 0.00060
Br32 0.00101 0.00115 -0.00028
Br33 -0.00198 0.00063 0.00232
Br34 -0.00253 -0.00101 0.00107
Br35 -0.00269 -0.00320 -0.00050
Br36 0.00085 -0.00002 0.00140
Sn1 0.00000 0.00042 0.00350
Sn2 -0.09310 -0.13602 0.00004
Pb1 0.00361 0.00010 -0.00109

Br31 moved by 0.00629 0.00013 0.01362
Ti1 0.00112 -0.00084 -0.00064
Ti2 0.00044 -0.00253 -0.00057
Ti3 0.00054 0.00222 0.00202
Ti4 -0.00060 -0.00014 -0.00004
Ti5 0.00190 0.00331 -0.00087
Ti6 -0.00052 -0.00081 -0.00178
Br1 0.00008 -0.00077 -0.00228
Br2 -0.00009 -0.00024 -0.00031
Br3 -0.00140 -0.00004 -0.00208
Br4 0.00382 -0.00045 0.00380
Br5 -0.00091 0.00046 0.00271
Br6 0.00193 0.00014 0.00206
Br7 -0.00231 -0.00404 0.00011
Br8 -0.00050 -0.00015 -0.00087
Br9 -0.00103 0.00013 0.00204
Br10 0.00072 -0.00028 -0.00057
Br11 -0.00142 -0.00194 0.00046
Br12 -0.00114 0.00065 -0.00025
Br13 -0.00150 0.00115 0.00015
Br14 -0.00215 -0.00046 -0.00072
Br15 0.00077 -0.00019 0.00154
Br16 0.00052 -0.00008 -0.00133
Br17 -0.00134 0.00225 0.00038
Br18 0.00290 -0.00157 -0.00152
Br19 0.00044 0.00044 -0.00022
Br20 0.00225 0.00338 0.00006
Br21 0.00005 -0.00066 -0.00044
Br22 0.00134 -0.00280 0.00018
Br23 -0.00168 -0.00249 0.00014
Br24 0.00529 0.00559 0.00206
Br25 -0.00100 0.00110 0.00268
Br26 0.00106 -0.00044 -0.00132
Br27 -0.00102 -0.00032 -0.00127
Br28 0.00137 -0.00006 0.00190
Br29 -0.00200 0.00278 -0.00025
Br30 0.00081 -0.00004 -0.00151
Br31 -0.03059 -0.03296 -0.01669
Br32 0.00235 0.00252 0.00022
Br33 -0.00196 0.00066 0.00232
Br34 0.00024 -0.00043 -0.00029
Br35 -0.00259 -0.00296 -0.00058
Br36 0.00109 0.00004 0.00176
Sn1 0.00081 -0.00172 0.00117
Sn2 0.02439 0.03078 0.00870
Pb1 -0.00049 0.00182 -0.00008

Br31 moved by -0.00629 -0.00013 -0.01362
Ti1 0.00056 0.00055 -0.00089
Ti2 0.00084 -0.00287 0.00055
Ti3 -0.00029 0.00151 0.00122
Ti4 -0.00123 -0.00093 0.00002
Ti5 0.00175 0.00418 -0.00027
Ti6 -0.00003 -0.00038 0.00032
Br1 0.00137 -0.00003 0.00088
Br2 0.00011 -0.00043 -0.00066
Br3 -0.00120 -0.00002 -0.00189
Br4 0.00087 0.00076 0.00066
Br5 -0.00177 0.00178 -0.00141
Br6 0.00208 0.00015 0.00234
Br7 -0.00248 -0.00434 0.00013
Br8 0.00040 -0.00027 -0.00094
Br9 -0.00090 0.00006 0.00187
Br10 0.00050 -0.00001 -0.00048
Br11 -0.00172 -0.00238 0.00049
Br12 0.00029 -0.00038 -0.00101
Br13 -0.00131 0.00082 0.00017
Br14 0.00188 0.00146 0.00051
Br15 0.00038 0.00002 0.00128
Br16 0.00066 -0.00015 -0.00138
Br17 -0.00155 0.00257 0.00029
Br18 0.00083 0.00056 -0.00468
Br19 0.00026 0.00004 -0.00023
Br20 0.00219 0.00331 0.00003
Br21 -0.00037 -0.00023 -0.00004
Br22 0.00126 -0.00271 0.00018
Br23 -0.00199 -0.00307 0.00005
Br24 -0.00559 -0.00425 -0.00311
Br25 -0.00052 -0.00011 -0.00382
Br26 0.00131 -0.00055 -0.00155
Br27 -0.00157 -0.00027 -0.00210
Br28 0.00104 -0.00005 0.00144
Br29 -0.00121 0.00185 -0.00015
Br30 0.00157 -0.00006 -0.00225
Br31 0.02910 0.03430 0.01551
Br32 0.00207 0.00280 -0.00045
Br33 -0.00169 0.00058 0.00201
Br34 -0.00108 0.00040 0.00004
Br35 -0.00220 -0.00260 -0.00043
Br36 0.00092 0.00001 0.00148
Sn1 -0.00003 0.00050 0.00216
Sn2 -0.02568 -0.03195 -0.00538
Pb1 0.00216 -0.00014 -0.00054

Br32 moved by 0.01500 0.00000 0.00000
Ti1 -0.00006 0.00083 -0.00034
Ti2 0.00083 -0.00346 -0.00062
Ti3 0.00068 0.00234 0.00220
Ti4 0.07017 0.08225 0.00004
Ti5 0.00161 0.00358 -0.00024
Ti6 0.00075 -0.00201 0.00060
Br1 0.00046 0.00005 -0.00077
Br2 0.00034 -0.00046 -0.00061
Br3 0.00339 0.00217 0.00272
Br4 0.00184 0.00050 0.00147
Br5 -0.00130 0.00106 0.00069
Br6 0.00227 0.00018 0.00244
Br7 -0.00228 -0.00400 0.00010
Br8 -0.00003 -0.00006 -0.00081
Br9 0.00370 0.00196 -0.00279
Br10 0.00037 0.00024 -0.00052
Br11 -0.00091 -0.00257 0.00110
Br12 -0.00019 0.00022 -0.00026
Br13 -0.00142 0.00097 0.00009
Br14 -0.00005 0.00073 -0.00025
Br15 0.00128 -0.00086 0.00083
Br16 0.00094 -0.00009 -0.00190
Br17 -0.00189 0.00310 0.00028
Br18 0.00202 -0.00051 -0.00334
Br19 0.00279 -0.00094 -0.00171
Br20 0.00239 0.00366 0.00013
Br21 -0.00026 -0.00038 -0.00002
Br22 -0.00717 -0.00005 0.00020
Br23 -0.00209 -0.00294 0.00005
Br24 0.00005 0.00095 -0.00037
Br25 0.00087 0.00107 -0.00145
Br26 0.00133 -0.00049 -0.00166
Br27 -0.00117 -0.00026 -0.00151
Br28 0.00077 -0.00007 0.00125
Br29 -0.00047 0.00079 -0.00001
Br30 0.00135 0.00001 -0.00214
Br31 -0.00008 0.00175 -0.00055
Br32 -0.07513 -0.08437 0.00098
Br33 -0.00206 0.00071 0.00250
Br34 -0.00076 0.00026 0.00071
Br35 -0.00265 -0.00317 -0.00043
Br36 0.00099 -0.00002 0.00157
Sn1 -0.00181 -0.00058 0.00175
Sn2 -0.00093 -0.00221 0.00188
Pb1 0.00150 0.00009 -0.00133

Br32 moved by -0.01500 0.00000 0.00000
Ti1 0.00174 -0.00113 -0.00119
Ti2 0.00045 -0.00193 0.00060
Ti3 -0.00042 0.00136 0.00108
Ti4 -0.07082 -0.08011 -0.00009
Ti5 0.00204 0.00392 -0.00091
Ti6 -0.00133 0.00077 -0.00205
Br1 0.00099 -0.00089 -0.00063
Br2 -0.00033 -0.00021 -0.00035
Br3 -0.00594 -0.00216 -0.00667
Br4 0.00281 -0.00017 0.00297
Br5 -0.00137 0.00117 0.00071
Br6 0.00173 0.00011 0.00195
Br7 -0.00251 -0.00439 0.00014
Br8 -0.00005 -0.00036 -0.00101
Br9 -0.00558 -0.00170 0.00668
Br10 0.00085 -0.00053 -0.00053
Br11 -0.00220 -0.00174 -0.00014
Br12 -0.00066 0.00005 -0.00099
Br13 -0.00139 0.00100 0.00022
Br14 -0.00026 0.00024 0.00007
Br15 -0.00010 0.00068 0.00199
Br16 0.00023 -0.00014 -0.00082
Br17 -0.00102 0.00173 0.00040
Br18 0.00175 -0.00054 -0.00282
Br19 -0.00216 0.00146 0.00132
Br20 0.00206 0.00303 -0.00004
Br21 -0.00006 -0.00051 -0.00044
Br22 0.00967 -0.00548 0.00015
Br23 -0.00157 -0.00261 0.00014
Br24 -0.00025 0.00047 -0.00063
Br25 -0.00243 -0.00013 0.00020
Br26 0.00104 -0.00051 -0.00120
Br27 -0.00143 -0.00033 -0.00187
Br28 0.00163 -0.00005 0.00207
Br29 -0.00278 0.00387 -0.00042
Br30 0.00104 -0.00010 -0.00162
Br31 -0.00129 -0.00036 -0.00028
Br32 0.07848 0.08632 -0.00125
Br33 -0.00159 0.00053 0.00183
Br34 -0.00008 -0.00028 -0.00093
Br35 -0.00214 -0.00239 -0.00059
Br36 0.00102 0.00008 0.00167
Sn1 0.00261 -0.00061 0.00157
Sn2 -0.00058 0.00102 0.00102
Pb1 0.00016 0.00156 0.00066

Br32 moved by 0.00629 0.01362 0.00000
Ti1 -0.00049 0.00119 -0.00009
Ti2 0.00095 -0.00413 -0.00105
Ti3 0.00106 0.00272 0.00254
Ti4 0.10623 0.15674 -0.00036
Ti5 0.00139 0.00342 0.00002
Ti6 0.00025 -0.00288 0.00047
Br1 0.00032 0.00050 -0.00088
Br2 0.00062 -0.00059 -0.00075
Br3 0.00500 -0.00077 0.00756
Br4 0.00171 0.00151 0.00136
Br5 -0.00126 0.00100 0.00072
Br6 0.00235 0.00022 0.00251
Br7 -0.00218 -0.00383 0.00009
Br8 0.00005 0.00006 -0.00073
Br9 0.00545 -0.00096 -0.00776
Br10 0.00016 0.00057 -0.00052
Br11 -0.00169 -0.00057 0.00015
Br12 0.00019 0.00023 -0.00016
Br13 -0.00144 0.00097 0.00001
Br14 0.00007 0.00098 -0.00040
Br15 -0.00038 0.00048 0.00256
Br16 0.00112 -0.00010 -0.00210
Br17 -0.00214 0.00358 0.00027
Br18 0.00213 -0.00049 -0.00351
Br19 0.00147 -0.00009 -0.00097
Br20 0.00255 0.00390 0.00015
Br21 -0.00025 -0.00036 0.00015
Br22 -0.00491 0.00679 0.00029
Br23 -0.00211 -0.00291 -0.00002
Br24 0.00011 0.00116 -0.00027
Br25 0.00164 0.00097 -0.00175
Br26 0.00146 -0.00052 -0.00181
Br27 -0.00108 -0.00025 -0.00138
Br28 0.00040 -0.00005 0.00108
Br29 -0.00098 0.00110 -0.00052
Br30 0.00146 0.00000 -0.00227
Br31 0.00010 0.00241 -0.00087
Br32 -0.11117 -0.16558 0.00098
Br33 -0.00220 0.00075 0.00276
Br34 -0.00084 0.00016 0.00122
Br35 -0.00285 -0.00348 -0.00030
Br36 0.00097 -0.00004 0.00155
Sn1 -0.00346 0.00019 0.00224
Sn2 -0.00115 -0.00371 0.00223
Pb1 0.00137 -0.00032 -0.00245

Br32 moved by -0.00629 -0.01362 0.00000
Ti1 0.00214 -0.00143 -0.00143
Ti2 0.00033 -0.00127 0.00102
Ti3 -0.00078 0.00099 0.00076
Ti4 -0.10085 -0.14810 0.00027
Ti5 0.00226 0.00407 -0.00116
Ti6 -0.00083 0.00166 -0.00193
Br1 0.00112 -0.00134 -0.00053
Br2 -0.00060 -0.00007 -0.00022
Br3 -0.00755 0.00064 -0.01137
Br4 0.00295 -0.00126 0.00308
Br5 -0.00142 0.00124 0.00069
Br6 0.00166 0.00007 0.00190
Br7 -0.00261 -0.00456 0.00015
Br8 -0.00013 -0.00048 -0.00109
Br9 -0.00732 0.00109 0.01152
Br10 0.00105 -0.00086 -0.00053
Br11 -0.00145 -0.00373 0.00079
Br12 -0.00103 0.00005 -0.00109
Br13 -0.00138 0.00100 0.00031
Br14 -0.00037 -0.00001 0.00021
Br15 0.00154 -0.00065 0.00027
Br16 0.00007 -0.00013 -0.00064
Br17 -0.00076 0.00125 0.00041
Br18 0.00165 -0.00057 -0.00266
Br19 -0.00072 0.00058 0.00050
Br20 0.00190 0.00279 -0.00006
Br21 -0.00007 -0.00053 -0.00062
Br22 0.00740 -0.01215 0.00006
Br23 -0.00157 -0.00267 0.00021
Br24 -0.00031 0.00025 -0.00073
Br25 -0.00322 -0.00003 0.00052
Br26 0.00091 -0.00048 -0.00106
Br27 -0.00151 -0.00034 -0.00199
Br28 0.00198 -0.00007 0.00223
Br29 -0.00219 0.00348 0.00013
Br30 0.00093 -0.00010 -0.00148
Br31 -0.00147 -0.00103 0.00004
Br32 0.10841 0.16133 -0.00119
Br33 -0.00145 0.00049 0.00158
Br34 -0.00001 -0.00016 -0.00144
Br35 -0.00194 -0.00209 -0.00071
Br36 0.00103 0.00009 0.00169
Sn1 0.00422 -0.00146 0.00108
Sn2 -0.00036 0.00251 0.00066
Pb1 0.00032 0.00196 0.00182

Br32 moved by 0.00629 0.00013 0.01362
Ti1 0.00036 0.00048 -0.00053
Ti2 0.00067 -0.00313 -0.00031
Ti3 0.00013 0.00201 0.00166
Ti4 0.02900 0.03374 0.01249
Ti5 0.00176 0.00369 -0.00060
Ti6 0.00047 -0.00126 -0.00004
Br1 0.00065 -0.00023 -0.00074
Br2 0.00011 -0.00043 -0.00056
Br3 0.00259 0.00511 -0.00172
Br4 0.00208 0.00038 0.00188
Br5 -0.00127 0.00099 0.00067
Br6 0.00214 0.00015 0.00234
Br7 -0.00235 -0.00412 0.00012
Br8 -0.00001 -0.00011 -0.00089
Br9 -0.00055 -0.00320 -0.00187
Br10 0.00049 0.00005 -0.00052
Br11 -0.00075 -0.00299 0.00127
Br12 -0.00030 0.00013 -0.00043
Br13 -0.00141 0.00099 0.00010
Br14 -0.00013 0.00058 -0.00014
Br15 0.00003 0.00015 0.00170
Br16 0.00078 -0.00012 -0.00170
Br17 -0.00165 0.00268 0.00031
Br18 0.00191 -0.00052 -0.00313
Br19 0.00016 0.00019 -0.00029
Br20 0.00234 0.00350 0.00004
Br21 -0.00021 -0.00038 -0.00015
Br22 -0.00237 -0.00159 0.00006
Br23 -0.00198 -0.00294 0.00012
Br24 -0.00006 0.00080 -0.00044
Br25 -0.00056 0.00008 -0.00058
Br26 0.00118 -0.00044 -0.00150
Br27 -0.00122 -0.00028 -0.00158
Br28 0.00133 0.00001 0.00267
Br29 -0.00062 0.00115 0.00017
Br30 0.00123 0.00003 -0.00199
Br31 -0.00021 0.00121 -0.00024
Br32 -0.02964 -0.03369 -0.01442
Br33 -0.00194 0.00067 0.00231
Br34 -0.00073 0.00038 0.00257
Br35 -0.00242 -0.00279 -0.00046
Br36 0.00104 0.00001 0.00168
Sn1 -0.00066 -0.00002 0.00174
Sn2 -0.00068 -0.00106 0.00166
Pb1 0.00124 0.00014 -0.00072

Br32 moved by -0.00629 -0.00013 -0.01362
Ti1 0.00131 -0.00077 -0.00100
Ti2 0.00061 -0.00226 0.00029
Ti3 0.00014 0.00170 0.00163
Ti4 -0.03118 -0.03503 -0.01293
Ti5 0.00189 0.00381 -0.00054
Ti6 -0.00103 0.00005 -0.00142
Br1 0.00080 -0.00060 -0.00066
Br2 -0.00009 -0.00024 -0.00040
Br3 -0.00508 -0.00502 -0.00225
Br4 0.00256 -0.00005 0.00255
Br5 -0.00141 0.00125 0.00074
Br6 0.00186 0.00014 0.00206
Br7 -0.00244 -0.00427 0.00013
Br8 -0.00007 -0.00031 -0.00093
Br9 -0.00138 0.00339 0.00581
Br10 0.00073 -0.00034 -0.00052
Br11 -0.00236 -0.00136 -0.00030
Br12 -0.00054 0.00015 -0.00082
Br13 -0.00141 0.00097 0.00022
Br14 -0.00017 0.00039 -0.00005
Br15 0.00113 -0.00033 0.00111
Br16 0.00040 -0.00011 -0.00102
Br17 -0.00126 0.00215 0.00037
Br18 0.00187 -0.00054 -0.00303
Br19 0.00054 0.00029 -0.00016
Br20 0.00210 0.00319 0.00005
Br21 -0.00011 -0.00051 -0.00032
Br22 0.00500 -0.00397 0.00031
Br23 -0.00168 -0.00262 0.00007
Br24 -0.00013 0.00062 -0.00055
Br25 -0.00095 0.00089 -0.00070
Br26 0.00119 -0.00056 -0.00137
Br27 -0.00138 -0.00031 -0.00180
Br28 0.00107 -0.00012 0.00071
Br29 -0.00263 0.00351 -0.00059
Br30 0.00116 -0.00013 -0.00177
Br31 -0.00117 0.00017 -0.00059
Br32 0.03428 0.03914 0.01463
Br33 -0.00171 0.00057 0.00203
Br34 -0.00011 -0.00041 -0.00293
Br35 -0.00237 -0.00278 -0.00055
Br36 0.00097 0.00004 0.00156
Sn1 0.00145 -0.00119 0.00159
Sn2 -0.00083 -0.00013 0.00124
Pb1 0.00044 0.00153 0.00010

Br33 moved by 0.01500 0.00000 0.00000
Ti1 0.00067 -0.00040 0.00060
Ti2 0.07224 -0.00336 -0.08019
Ti3 -0.00009 0.00152 0.00177
Ti4 -0.00021 0.00026 0.00085
Ti5 0.00090 0.00332 -0.00156
Ti6 -0.00185 -0.00033 -0.00051
Br1 0.00041 0.00012 -0.00142
Br2 -0.00020 -0.00041 -0.00019
Br3 -0.00175 -0.00049 -0.00244
Br4 0.00372 0.00086 0.00225
Br5 -0.00137 0.00116 0.00075
Br6 0.00158 0.00013 0.00164
Br7 -0.00204 -0.00365 0.00007
Br8 -0.00019 -0.00047 -0.00114
Br9 -0.00080 0.00005 0.00168
Br10 0.00536 -0.00493 -0.00222
Br11 -0.00115 -0.00169 0.00050
Br12 -0.00045 0.00026 -0.00054
Br13 -0.00112 0.00071 0.00013
Br14 0.00041 -0.00010 0.00026
Br15 0.00049 -0.00015 0.00117
Br16 0.00127 -0.00020 -0.00227
Br17 -0.00108 0.00171 0.00032
Br18 0.00199 -0.00052 -0.00326
Br19 0.00036 0.00068 -0.00030
Br20 0.00695 0.00818 -0.00185
Br21 -0.00015 -0.00071 -0.00056
Br22 0.00181 -0.00221 0.00076
Br23 -0.00169 -0.00258 0.00004
Br24 -0.00038 0.00089 -0.00100
Br25 -0.00142 0.00054 -0.00055
Br26 0.00092 -0.00046 -0.00127
Br27 -0.00971 -0.00037 -0.00443
Br28 0.00121 0.00001 0.00170
Br29 -0.00160 0.00231 -0.00023
Br30 0.00353 0.00121 -0.00162
Br31 -0.00070 0.00089 -0.00055
Br32 0.00197 0.00235 -0.00013
Br33 -0.07996 0.00034 0.08643
Br34 -0.00038 -0.00010 -0.00019
Br35 -0.00225 -0.00254 -0.00054
Br36 0.00222 -0.00019 0.00320
Sn1 0.00114 -0.00118 0.00117
Sn2 0.00038 -0.00193 0.00313
Pb1 0.00103 0.00151 0.00054

Br33 moved by -0.01500 0.00000 0.00000
Ti1 0.00099 0.00012 -0.00212
Ti2 -0.07226 -0.00203 0.08350
Ti3 0.00035 0.00218 0.00150
Ti4 -0.00158 -0.00137 -0.00087
Ti5 0.00274 0.00417 0.00040
Ti6 0.00129 -0.00086 -0.00092
Br1 0.00102 -0.00094 0.00002
Br2 0.00022 -0.00026 -0.00077
Br3 -0.00086 0.00044 -0.00154
Br4 0.00096 -0.00049 0.00215
Br5 -0.00131 0.00108 0.00065
Br6 0.00243 0.00016 0.00276
Br7 -0.00274 -0.00473 0.00017
Br8 0.00011 0.00005 -0.00069
Br9 -0.00113 0.00014 0.00224
Br10 -0.00420 0.00467 0.00124
Br11 -0.00199 -0.00262 0.00045
Br12 -0.00040 0.00001 -0.00071
Br13 -0.00169 0.00125 0.00019
Br14 -0.00074 0.00110 -0.00044
Br15 0.00067 -0.00002 0.00165
Br16 -0.00006 -0.00004 -0.00048
Br17 -0.00182 0.00310 0.00036
Br18 0.00179 -0.00053 -0.00290
Br19 0.00034 -0.00020 -0.00015
Br20 -0.00256 -0.00152 0.00202
Br21 -0.00017 -0.00018 0.00009
Br22 0.00075 -0.00329 -0.00041
Br23 -0.00197 -0.00297 0.00015
Br24 0.00019 0.00053 0.00002
Br25 -0.00008 0.00041 -0.00073
Br26 0.00144 -0.00054 -0.00158
Br27 0.00722 -0.00021 0.00104
Br28 0.00120 -0.00012 0.00164
Br29 -0.00160 0.00230 -0.00017
Br30 -0.00106 -0.00125 -0.00211
Br31 -0.00065 0.00053 -0.00027
Br32 0.00244 0.00297 -0.00010
Br33 0.07749 0.00083 -0.08555
Br34 -0.00046 0.00008 -0.00005
Br35 -0.00253 -0.00302 -0.00047
Br36 -0.00017 0.00022 0.00008
Sn1 -0.00038 -0.00001 0.00216
Sn2 -0.00186 0.00071 -0.00027
Pb1 0.00066 0.00015 -0.00117

Br33 moved by 0.00629 0.01362 0.00000
Ti1 0.00064 -0.00024 0.00006
Ti2 0.03038 0.01005 -0.03380
Ti3 0.00000 0.00155 0.00170
Ti4 -0.00068 0.00022 0.00008
Ti5 0.00152 0.00361 -0.00076
Ti6 -0.00052 -0.00037 0.00002
Br1 0.00061 -0.00019 -0.00092
Br2 -0.00015 -0.00040 -0.00031
Br3 -0.00107 0.00165 -0.00162
Br4 0.00322 0.00080 0.00176
Br5 -0.00139 0.00119 0.00072
Br6 0.00177 0.00013 0.00192
Br7 -0.00228 -0.00406 0.00008
Br8 -0.00008 -0.00031 -0.00098
Br9 -0.00098 0.00003 0.00190
Br10 0.00092 -0.00384 0.00279
Br11 -0.00135 -0.00194 0.00047
Br12 -0.00051 0.00018 -0.00064
Br13 -0.00132 0.00092 0.00013
Br14 -0.00070 0.00082 -0.00057
Br15 0.00055 -0.00013 0.00133
Br16 0.00082 0.00002 -0.00181
Br17 -0.00130 0.00213 0.00032
Br18 0.00194 -0.00052 -0.00316
Br19 0.00038 0.00070 -0.00024
Br20 0.00593 0.00357 -0.00488
Br21 -0.00020 -0.00061 -0.00038
Br22 0.00202 -0.00201 0.00079
Br23 -0.00175 -0.00266 0.00007
Br24 -0.00021 0.00078 -0.00072
Br25 -0.00177 0.00169 -0.00050
Br26 0.00112 -0.00044 -0.00147
Br27 -0.00479 -0.00056 -0.00275
Br28 0.00120 -0.00006 0.00171
Br29 -0.00156 0.00227 -0.00022
Br30 0.00338 0.00102 -0.00172
Br31 -0.00067 0.00077 -0.00044
Br32 0.00219 0.00262 -0.00011
Br33 -0.03523 -0.01498 0.03751
Br34 -0.00044 -0.00002 -0.00013
Br35 -0.00227 -0.00264 -0.00047
Br36 0.00096 0.00025 0.00172
Sn1 0.00116 -0.00095 0.00139
Sn2 -0.00045 -0.00109 0.00216
Pb1 0.00098 0.00108 -0.00005

Br33 moved by -0.00629 -0.01362 0.00000
Ti1 0.00102 -0.00005 -0.00157
Ti2 -0.02873 -0.01501 0.03354
Ti3 0.00026 0.00215 0.00158
Ti4 -0.00116 -0.00133 -0.00014
Ti5 0.00214 0.00389 -0.00038
Ti6 -0.00003 -0.00082 -0.00145
Br1 0.00083 -0.00064 -0.00049
Br2 0.00016 -0.00027 -0.00065
Br3 -0.00153 -0.00179 -0.00235
Br4 0.00146 -0.00045 0.00264
Br5 -0.00129 0.00104 0.00068
Br6 0.00224 0.00016 0.00248
Br7 -0.00251 -0.00432 0.00016
Br8 0.00000 -0.00011 -0.00085
Br9 -0.00096 0.00016 0.00202
Br10 0.00030 0.00352 -0.00384
Br11 -0.00180 -0.00238 0.00048
Br12 -0.00033 0.00009 -0.00061
Br13 -0.00150 0.00105 0.00018
Br14 0.00039 0.00015 0.00038
Br15 0.00060 -0.00004 0.00149
Br16 0.00037 -0.00024 -0.00092
Br17 -0.00160 0.00269 0.00036
Br18 0.00184 -0.00053 -0.00300
Br19 0.00032 -0.00020 -0.00021
Br20 -0.00160 0.00311 0.00512
Br21 -0.00011 -0.00028 -0.00009
Br22 0.00055 -0.00353 -0.00046
Br23 -0.00191 -0.00290 0.00012
Br24 0.00001 0.00064 -0.00027
Br25 0.00023 -0.00066 -0.00078
Br26 0.00125 -0.00056 -0.00140
Br27 0.00218 -0.00004 -0.00067
Br28 0.00121 -0.00005 0.00163
Br29 -0.00164 0.00235 -0.00018
Br30 -0.00091 -0.00107 -0.00202
Br31 -0.00068 0.00065 -0.00039
Br32 0.00222 0.00269 -0.00012
Br33 0.03128 0.01583 -0.03300
Br34 -0.00041 0.00000 -0.00010
Br35 -0.00251 -0.00291 -0.00055
Br36 0.00105 -0.00019 0.00151
Sn1 -0.00037 -0.00025 0.00194
Sn2 -0.00106 -0.00013 0.00076
Pb1 0.00071 0.00058 -0.00058

Br33 moved by 0.00629 0.00013 0.01362
Ti1 0.00107 0.00015 -0.00219
Ti2 -0.04434 -0.00227 0.08296
Ti3 0.00037 0.00216 0.00151
Ti4 -0.00065 -0.00131 -0.00037
Ti5 0.00241 0.00406 -0.00002
Ti6 0.00154 -0.00016 0.00012
Br1 0.00067 -0.00049 0.00106
Br2 0.00019 -0.00022 -0.00076
Br3 -0.00105 0.00034 -0.00186
Br4 0.00136 -0.00013 0.00182
Br5 -0.00131 0.00108 0.00067
Br6 0.00239 0.00013 0.00277
Br7 -0.00261 -0.00447 0.00012
Br8 0.00004 0.00009 -0.00073
Br9 -0.00118 0.00008 0.00225
Br10 -0.00171 0.00533 -0.00310
Br11 -0.00194 -0.00251 0.00040
Br12 -0.00044 0.00006 -0.00073
Br13 -0.00154 0.00110 0.00019
Br14 0.00146 -0.00088 0.00181
Br15 0.00062 0.00004 0.00167
Br16 0.00012 -0.00019 -0.00053
Br17 -0.00191 0.00276 0.00037
Br18 0.00179 -0.00053 -0.00292
Br19 0.00032 -0.00012 -0.00016
Br20 -0.00008 -0.00216 -0.00256
Br21 -0.00020 -0.00028 0.00004
Br22 0.00199 -0.00123 0.00092
Br23 -0.00202 -0.00301 0.00016
Br24 0.00002 0.00063 -0.00010
Br25 -0.00015 0.00044 -0.00068
Br26 0.00125 -0.00058 -0.00143
Br27 -0.00251 -0.00021 0.00580
Br28 0.00119 -0.00014 0.00164
Br29 -0.00161 0.00231 -0.00017
Br30 0.00236 0.00054 -0.00116
Br31 -0.00072 0.00065 -0.00030
Br32 0.00241 0.00297 -0.00013
Br33 0.04419 -0.00044 -0.08831
Br34 -0.00043 0.00006 -0.00004
Br35 -0.00254 -0.00296 -0.00052
Br36 0.00139 -0.00050 0.00172
Sn1 -0.00022 -0.00017 0.00213
Sn2 -0.00075 -0.00019 -0.00020
Pb1 0.00070 0.00019 -0.00118

Br33 moved by -0.00629 -0.00013 -0.01362
Ti1 0.00059 -0.00044 0.00067
Ti2 0.04370 -0.00312 -0.08174
Ti3 -0.00012 0.00155 0.00176
Ti4 -0.00120 0.00026 0.00034
Ti5 0.00126 0.00344 -0.00108
Ti6 -0.00206 -0.00102 -0.00163
Br1 0.00078 -0.00034 -0.00255
Br2 -0.00017 -0.00045 -0.00021
Br3 -0.00155 -0.00040 -0.00210
Br4 0.00329 0.00046 0.00263
Br5 -0.00137 0.00115 0.00073
Br6 0.00161 0.00017 0.00163
Br7 -0.00218 -0.00393 0.00012
Br8 -0.00013 -0.00051 -0.00110
Br9 -0.00074 0.00011 0.00166
Br10 0.00295 -0.00560 0.00202
Br11 -0.00122 -0.00182 0.00055
Br12 -0.00040 0.00022 -0.00051
Br13 -0.00129 0.00088 0.00013
Br14 -0.00182 0.00191 -0.00206
Br15 0.00053 -0.00021 0.00114
Br16 0.00107 -0.00003 -0.00220
Br17 -0.00099 0.00206 0.00031
Br18 0.00199 -0.00052 -0.00325
Br19 0.00038 0.00060 -0.00029
Br20 0.00456 0.00883 0.00261
Br21 -0.00012 -0.00061 -0.00052
Br22 0.00057 -0.00435 -0.00060
Br23 -0.00164 -0.00255 0.00003
Br24 -0.00021 0.00079 -0.00090
Br25 -0.00136 0.00052 -0.00061
Br26 0.00113 -0.00042 -0.00144
Br27 -0.00018 -0.00038 -0.00894
Br28 0.00121 0.00003 0.00170
Br29 -0.00160 0.00231 -0.00024
Br30 0.00003 -0.00061 -0.00254
Br31 -0.00063 0.00077 -0.00053
Br32 0.00200 0.00233 -0.00011
Br33 -0.04584 0.00167 0.09138
Br34 -0.00042 -0.00008 -0.00020
Br35 -0.00225 -0.00260 -0.00049
Br36 0.00062 0.00053 0.00151
Sn1 0.00098 -0.00103 0.00120
Sn2 -0.00077 -0.00102 0.00312
Pb1 0.00098 0.00147 0.00056

Br34 moved by 0.01500 0.00000 0.00000
Ti1 0.00085 0.00024 -0.00083
Ti2 0.00079 -0.00237 0.00017
Ti3 -0.00055 0.00340 0.00184
Ti4 0.00007 0.00013 0.00042
Ti5 0.00388 0.00413 -0.00261
Ti6 -0.00031 -0.00034 -0.00068
Br1 0.00074 -0.00028 -0.00066
Br2 -0.00041 -0.00027 -0.00077
Br3 -0.00144 -0.00006 -0.00212
Br4 0.00228 0.00015 0.00223
Br5 0.00124 0.00108 0.00206
Br6 0.00206 0.00006 0.00231
Br7 -0.00271 -0.00455 0.00017
Br8 -0.00012 0.00151 -0.00094
Br9 -0.00028 0.00103 0.00331
Br10 0.00064 -0.00025 -0.00055
Br11 -0.00165 -0.00224 0.00060
Br12 -0.00040 0.00009 -0.00036
Br13 -0.00070 0.00288 -0.00092
Br14 0.00102 0.00048 -0.00050
Br15 0.00208 -0.00285 0.00231
Br16 0.00061 -0.00010 -0.00140
Br17 -0.00132 0.00224 0.00034
Br18 0.00205 -0.00055 -0.00353
Br19 0.00034 0.00034 -0.00012
Br20 0.00211 0.00322 0.00003
Br21 0.00195 -0.00368 -0.00137
Br22 0.00132 -0.00282 0.00012
Br23 -0.00206 -0.00296 0.00009
Br24 0.00015 0.00087 -0.00030
Br25 -0.00098 0.00080 -0.00083
Br26 0.00028 -0.00168 -0.00015
Br27 -0.00141 -0.00031 -0.00176
Br28 0.00153 -0.00005 0.00203
Br29 -0.00099 0.00173 -0.00053
Br30 0.00133 -0.00003 -0.00206
Br31 0.00050 0.00249 -0.00025
Br32 0.00186 0.00235 -0.00031
Br33 -0.00178 0.00059 0.00215
Br34 -0.06035 0.06343 -0.00106
Br35 -0.00150 -0.00364 0.00014
Br36 0.00118 -0.00002 0.00193
Sn1 0.00089 -0.00105 0.00130
Sn2 -0.00215 -0.00179 0.00132
Pb1 0.04936 -0.06132 -0.00025

Br34 moved by -0.01500 0.00000 0.00000
Ti1 0.00082 -0.00052 -0.00070
Ti2 0.00049 -0.00302 -0.00019
Ti3 0.00079 0.00027 0.00143
Ti4 -0.00190 -0.00120 -0.00043
Ti5 -0.00025 0.00340 0.00148
Ti6 -0.00023 -0.00085 -0.00076
Br1 0.00071 -0.00056 -0.00075
Br2 0.00041 -0.00040 -0.00017
Br3 -0.00117 0.00000 -0.00186
Br4 0.00236 0.00019 0.00219
Br5 -0.00397 0.00111 -0.00071
Br6 0.00194 0.00024 0.00209
Br7 -0.00208 -0.00384 0.00007
Br8 0.00003 -0.00194 -0.00088
Br9 -0.00162 -0.00081 0.00063
Br10 0.00058 -0.00004 -0.00050
Br11 -0.00150 -0.00209 0.00035
Br12 -0.00044 0.00019 -0.00088
Br13 -0.00207 -0.00089 0.00120
Br14 -0.00133 0.00049 0.00031
Br15 -0.00085 0.00261 0.00059
Br16 0.00057 -0.00013 -0.00132
Br17 -0.00158 0.00258 0.00034
Br18 0.00172 -0.00050 -0.00263
Br19 0.00036 0.00014 -0.00033
Br20 0.00233 0.00347 0.00006
Br21 -0.00220 0.00272 0.00082
Br22 0.00128 -0.00270 0.00023
Br23 -0.00160 -0.00260 0.00010
Br24 -0.00034 0.00055 -0.00069
Br25 -0.00053 0.00018 -0.00046
Br26 0.00212 0.00068 -0.00273
Br27 -0.00118 -0.00028 -0.00161
Br28 0.00088 -0.00006 0.00131
Br29 -0.00224 0.00292 0.00014
Br30 0.00105 -0.00006 -0.00169
Br31 -0.00188 -0.00111 -0.00057
Br32 0.00255 0.00295 0.00005
Br33 -0.00186 0.00066 0.00219
Br34 0.05863 -0.06094 0.00085
Br35 -0.00332 -0.00188 -0.00119
Br36 0.00083 0.00007 0.00131
Sn1 -0.00011 -0.00016 0.00202
Sn2 0.00063 0.00060 0.00160
Pb1 -0.04684 0.06057 -0.00035

Br34 moved by 0.00629 0.01362 0.00000
Ti1 0.00148 -0.00148 0.00001
Ti2 0.00052 -0.00326 -0.00045
Ti3 0.00133 0.00393 0.00231
Ti4 -0.00020 -0.00091 -0.00103
Ti5 0.00352 0.00247 -0.00207
Ti6 0.00000 -0.00047 -0.00059
Br1 0.00088 -0.00052 -0.00077
Br2 0.00034 -0.00024 -0.00046
Br3 -0.00114 -0.00003 -0.00166
Br4 0.00220 0.00014 0.00212
Br5 0.00109 0.00133 0.00186
Br6 0.00155 0.00053 0.00160
Br7 -0.00220 -0.00372 0.00015
Br8 -0.00179 0.00426 -0.00086
Br9 -0.00012 0.00107 0.00394
Br10 0.00048 0.00002 -0.00051
Br11 -0.00166 -0.00231 0.00047
Br12 -0.00047 0.00015 -0.00088
Br13 -0.00079 0.00364 -0.00093
Br14 -0.00011 0.00069 -0.00034
Br15 0.00043 -0.00080 0.00234
Br16 0.00061 -0.00007 -0.00141
Br17 -0.00148 0.00247 0.00033
Br18 0.00168 -0.00049 -0.00302
Br19 0.00034 0.00019 -0.00026
Br20 0.00241 0.00367 0.00006
Br21 -0.00035 -0.00094 -0.00114
Br22 0.00101 -0.00236 0.00014
Br23 -0.00153 -0.00235 0.00009
Br24 -0.00008 0.00064 -0.00046
Br25 -0.00062 0.00030 -0.00067
Br26 0.00052 0.00067 -0.00052
Br27 -0.00116 -0.00030 -0.00144
Br28 0.00098 -0.00021 0.00151
Br29 -0.00236 0.00339 -0.00020
Br30 0.00115 -0.00005 -0.00182
Br31 0.00060 0.00210 -0.00112
Br32 0.00231 0.00257 0.00008
Br33 -0.00189 0.00064 0.00226
Br34 0.03033 -0.06798 0.00014
Br35 -0.00395 -0.00307 -0.00116
Br36 0.00101 0.00001 0.00169
Sn1 0.00000 -0.00040 0.00209
Sn2 -0.00073 -0.00059 0.00128
Pb1 -0.03412 0.05770 -0.00073

Br34 moved by -0.00629 -0.01362 0.00000
Ti1 0.00019 0.00118 -0.00154
Ti2 0.00075 -0.00214 0.00043
Ti3 -0.00108 -0.00017 0.00095
Ti4 -0.00160 -0.00015 0.00099
Ti5 0.00019 0.00503 0.00085
Ti6 -0.00054 -0.00072 -0.00086
Br1 0.00056 -0.00031 -0.00063
Br2 -0.00032 -0.00043 -0.00049
Br3 -0.00147 -0.00003 -0.00231
Br4 0.00244 0.00019 0.00231
Br5 -0.00381 0.00087 -0.00050
Br6 0.00246 -0.00024 0.00281
Br7 -0.00259 -0.00468 0.00009
Br8 0.00171 -0.00488 -0.00097
Br9 -0.00176 -0.00085 0.00002
Br10 0.00074 -0.00031 -0.00054
Br11 -0.00149 -0.00201 0.00048
Br12 -0.00037 0.00013 -0.00036
Br13 -0.00198 -0.00160 0.00121
Br14 -0.00019 0.00029 0.00015
Br15 0.00074 0.00064 0.00049
Br16 0.00057 -0.00015 -0.00131
Br17 -0.00142 0.00235 0.00034
Br18 0.00210 -0.00056 -0.00313
Br19 0.00036 0.00028 -0.00019
Br20 0.00204 0.00302 0.00003
Br21 0.00005 0.00005 0.00065
Br22 0.00159 -0.00315 0.00021
Br23 -0.00213 -0.00321 0.00010
Br24 -0.00011 0.00078 -0.00053
Br25 -0.00089 0.00067 -0.00062
Br26 0.00181 -0.00162 -0.00230
Br27 -0.00143 -0.00029 -0.00193
Br28 0.00142 0.00010 0.00183
Br29 -0.00085 0.00125 -0.00020
Br30 0.00124 -0.00005 -0.00193
Br31 -0.00201 -0.00072 0.00034
Br32 0.00210 0.00272 -0.00033
Br33 -0.00175 0.00061 0.00207
Br34 -0.03260 0.06898 -0.00036
Br35 -0.00086 -0.00253 0.00014
Br36 0.00100 0.00004 0.00155
Sn1 0.00077 -0.00079 0.00123
Sn2 -0.00079 -0.00063 0.00163
Pb1 0.03724 -0.05695 0.00012

Br34 moved by 0.00629 0.00013 0.01362
Ti1 0.00048 0.00083 -0.00083
Ti2 0.00072 -0.00288 -0.00013
Ti3 0.00101 0.00445 0.00206
Ti4 -0.00065 -0.00112 0.00040
Ti5 0.00192 0.00414 -0.00114
Ti6 -0.00010 -0.00033 -0.00124
Br1 0.00086 -0.00049 -0.00079
Br2 -0.00120 -0.00018 0.00127
Br3 -0.00112 0.00000 -0.00172
Br4 0.00240 0.00019 0.00238
Br5 0.00135 0.00094 0.00190
Br6 0.00212 0.00013 0.00236
Br7 -0.00257 -0.00448 0.00013
Br8 -0.00011 0.00063 -0.00198
Br9 0.00005 0.00109 0.00344
Br10 0.00053 -0.00007 -0.00055
Br11 -0.00173 -0.00230 0.00052
Br12 -0.00026 0.00010 0.00018
Br13 -0.00178 0.00050 0.00037
Br14 0.00041 0.00020 -0.00013
Br15 0.00375 -0.00315 0.00223
Br16 0.00073 -0.00014 -0.00152
Br17 -0.00142 0.00234 0.00036
Br18 0.00186 -0.00058 -0.00320
Br19 0.00021 0.00018 -0.00013
Br20 0.00223 0.00341 0.00003
Br21 -0.00213 0.00041 0.00007
Br22 0.00106 -0.00250 0.00010
Br23 -0.00210 -0.00304 0.00010
Br24 -0.00003 0.00058 -0.00064
Br25 -0.00092 0.00062 -0.00061
Br26 0.00093 -0.00086 -0.00098
Br27 -0.00128 -0.00026 -0.00166
Br28 0.00110 -0.00021 0.00164
Br29 -0.00116 0.00156 -0.00010
Br30 0.00103 -0.00005 -0.00161
Br31 -0.00068 0.00050 -0.00027
Br32 0.00281 0.00352 0.00226
Br33 -0.00187 0.00062 0.00228
Br34 -0.02562 0.02576 -0.01345
Br35 -0.00253 -0.00426 -0.00012
Br36 0.00116 0.00007 0.00180
Sn1 0.00131 -0.00070 0.00069
Sn2 -0.00154 -0.00043 0.00197
Pb1 0.02074 -0.02475 0.00428

Br34 moved by -0.00629 -0.00013 -0.01362
Ti1 0.00120 -0.00112 -0.00069
Ti2 0.00055 -0.00252 0.00011
Ti3 -0.00079 -0.00081 0.00122
Ti4 -0.00117 0.00006 -0.00039
Ti5 0.00171 0.00335 0.00003
Ti6 -0.00044 -0.00086 -0.00020
Br1 0.00059 -0.00034 -0.00062
Br2 0.00125 -0.00050 -0.00230
Br3 -0.00148 -0.00006 -0.00225
Br4 0.00223 0.00014 0.00204
Br5 -0.00411 0.00127 -0.00054
Br6 0.00188 0.00017 0.00204
Br7 -0.00221 -0.00390 0.00011
Br8 0.00001 -0.00104 0.00015
Br9 -0.00193 -0.00086 0.00051
Br10 0.00068 -0.00021 -0.00050
Br11 -0.00143 -0.00203 0.00043
Br12 -0.00059 0.00017 -0.00144
Br13 -0.00103 0.00146 -0.00005
Br14 -0.00071 0.00078 -0.00006
Br15 -0.00251 0.00292 0.00064
Br16 0.00045 -0.00009 -0.00121
Br17 -0.00149 0.00248 0.00032
Br18 0.00192 -0.00047 -0.00296
Br19 0.00049 0.00030 -0.00032
Br20 0.00222 0.00328 0.00006
Br21 0.00182 -0.00130 -0.00056
Br22 0.00154 -0.00301 0.00025
Br23 -0.00157 -0.00252 0.00009
Br24 -0.00016 0.00084 -0.00035
Br25 -0.00059 0.00034 -0.00067
Br26 0.00146 -0.00012 -0.00190
Br27 -0.00131 -0.00033 -0.00171
Br28 0.00130 0.00010 0.00170
Br29 -0.00205 0.00307 -0.00031
Br30 0.00135 -0.00005 -0.00214
Br31 -0.00067 0.00092 -0.00056
Br32 0.00160 0.00180 -0.00239
Br33 -0.00177 0.00062 0.00206
Br34 0.02493 -0.02586 0.01346
Br35 -0.00225 -0.00125 -0.00090
Br36 0.00085 -0.00002 0.00143
Sn1 -0.00057 -0.00050 0.00264
Sn2 0.00002 -0.00078 0.00093
Pb1 -0.01926 0.02651 -0.00524

Br35 moved by 0.01500 0.00000 0.00000
Ti1 0.00153 -0.00085 -0.00147
Ti2 0.00171 -0.00401 0.00129
Ti3 0.07186 0.08104 0.00009
Ti4 -0.00031 -0.00010 0.00054
Ti5 0.00051 0.00408 -0.00051
Ti6 -0.00009 -0.00128 -0.00136
Br1 0.00062 -0.00016 -0.00075
Br2 0.00123 -0.00001 -0.00205
Br3 -0.00177 -0.00007 -0.00242
Br4 0.00246 0.00018 0.00238
Br5 -0.00986 0.00411 0.00119
Br6 0.00238 -0.00029 0.00178
Br7 -0.00210 -0.00383 0.00012
Br8 -0.00018 -0.00037 -0.00116
Br9 -0.00084 0.00012 0.00171
Br10 0.00019 0.00048 -0.00059
Br11 -0.00145 -0.00189 0.00057
Br12 -0.00057 0.00013 -0.00081
Br13 -0.00114 0.00033 0.00019
Br14 -0.00001 0.00053 -0.00023
Br15 0.00140 -0.00032 0.00183
Br16 0.00038 -0.00009 -0.00107
Br17 -0.00167 0.00277 0.00036
Br18 0.00672 0.00128 -0.00815
Br19 0.00060 0.00029 -0.00016
Br20 0.00287 0.00281 0.00069
Br21 0.00018 -0.00073 -0.00062
Br22 0.00130 -0.00277 0.00017
Br23 -0.00172 -0.00257 0.00015
Br24 -0.00019 0.00092 -0.00078
Br25 -0.00012 0.00010 -0.00083
Br26 0.00273 0.00048 -0.00149
Br27 -0.00176 0.00008 -0.00239
Br28 0.00632 0.00210 0.00656
Br29 -0.00203 0.00274 0.00021
Br30 0.00097 0.00002 -0.00152
Br31 -0.00065 0.00101 -0.00065
Br32 0.00195 0.00228 -0.00003
Br33 -0.00168 0.00069 0.00194
Br34 0.00050 -0.00215 -0.00067
Br35 -0.08155 -0.08776 0.00064
Br36 0.00246 0.00086 0.00167
Sn1 -0.00043 -0.00096 0.00269
Sn2 -0.00069 -0.00144 0.00221
Pb1 -0.00008 0.00221 0.00074

Br35 moved by -0.01500 0.00000 0.00000
Ti1 0.00016 0.00057 -0.00002
Ti2 -0.00039 -0.00134 -0.00130
Ti3 -0.07298 -0.08072 0.00325
Ti4 -0.00152 -0.00098 -0.00057
Ti5 0.00313 0.00342 -0.00063
Ti6 -0.00046 0.00009 -0.00009
Br1 0.00083 -0.00067 -0.00065
Br2 -0.00117 -0.00067 0.00105
Br3 -0.00083 0.00001 -0.00154
Br4 0.00218 0.00015 0.00204
Br5 0.00728 -0.00185 0.00022
Br6 0.00160 0.00058 0.00261
Br7 -0.00268 -0.00455 0.00012
Br8 0.00009 -0.00006 -0.00067
Br9 -0.00109 0.00007 0.00221
Br10 0.00102 -0.00078 -0.00045
Br11 -0.00171 -0.00244 0.00039
Br12 -0.00027 0.00015 -0.00044
Br13 -0.00166 0.00162 0.00013
Br14 -0.00028 0.00045 0.00004
Br15 -0.00023 0.00014 0.00100
Br16 0.00081 -0.00014 -0.00166
Br17 -0.00123 0.00205 0.00032
Br18 -0.00300 -0.00241 0.00202
Br19 0.00010 0.00020 -0.00029
Br20 0.00154 0.00386 -0.00062
Br21 -0.00048 -0.00017 0.00014
Br22 0.00129 -0.00275 0.00019
Br23 -0.00195 -0.00300 0.00004
Br24 0.00000 0.00050 -0.00021
Br25 -0.00137 0.00086 -0.00046
Br26 -0.00031 -0.00143 -0.00135
Br27 -0.00084 -0.00067 -0.00100
Br28 -0.00398 -0.00229 -0.00325
Br29 -0.00118 0.00188 -0.00063
Br30 0.00142 -0.00011 -0.00223
Br31 -0.00070 0.00040 -0.00018
Br32 0.00246 0.00303 -0.00021
Br33 -0.00196 0.00056 0.00240
Br34 -0.00132 0.00209 0.00043
Br35 0.07800 0.08567 -0.00168
Br36 -0.00041 -0.00077 0.00155
Sn1 0.00118 -0.00026 0.00066
Sn2 -0.00083 0.00023 0.00070
Pb1 0.00176 -0.00053 -0.00135

Br35 moved by 0.00629 0.01362 0.00000
Ti1 0.00116 -0.00107 -0.00224
Ti2 0.00113 -0.00496 0.00114
Ti3 0.10140 0.14703 -0.00040
Ti4 0.00010 0.00027 0.00087
Ti5 -0.00102 0.00372 -0.00058
Ti6 0.00005 -0.00192 -0.00172
Br1 0.00054 0.00008 -0.00080
Br2 0.00027 0.00075 -0.00111
Br3 -0.00217 -0.00006 -0.00265
Br4 0.00252 0.00020 0.00247
Br5 -0.00716 0.01062 0.00078
Br6 0.00178 0.00039 0.00324
Br7 -0.00171 -0.00337 0.00012
Br8 -0.00012 -0.00036 -0.00117
Br9 -0.00075 0.00014 0.00157
Br10 -0.00008 0.00095 -0.00061
Br11 -0.00131 -0.00168 0.00056
Br12 -0.00067 0.00007 -0.00087
Br13 -0.00072 0.00001 0.00020
Br14 0.00001 0.00060 -0.00031
Br15 0.00138 -0.00023 0.00166
Br16 0.00021 -0.00009 -0.00077
Br17 -0.00187 0.00311 0.00036
Br18 0.00813 -0.00174 -0.01271
Br19 0.00069 0.00016 -0.00008
Br20 0.00203 0.00492 -0.00036
Br21 0.00031 -0.00076 -0.00068
Br22 0.00133 -0.00280 0.00019
Br23 -0.00155 -0.00234 0.00013
Br24 -0.00022 0.00106 -0.00101
Br25 -0.00011 0.00009 -0.00076
Br26 0.00325 0.00066 -0.00181
Br27 -0.00191 0.00118 -0.00243
Br28 0.00772 -0.00082 0.01101
Br29 -0.00216 0.00275 0.00050
Br30 0.00084 0.00005 -0.00127
Br31 -0.00060 0.00122 -0.00072
Br32 0.00174 0.00196 0.00008
Br33 -0.00154 0.00068 0.00179
Br34 -0.00086 -0.00076 -0.00150
Br35 -0.11106 -0.16042 0.00162
Br36 0.00301 0.00108 0.00208
Sn1 -0.00078 -0.00057 0.00282
Sn2 -0.00062 -0.00214 0.00266
Pb1 -0.00068 0.00236 0.00073

Br35 moved by -0.00629 -0.01362 0.00000
Ti1 0.00050 0.00081 0.00071
Ti2 0.00017 -0.00041 -0.00114
Ti3 -0.10845 -0.15279 0.00385
Ti4 -0.00194 -0.00135 -0.00091
Ti5 0.00466 0.00378 -0.00056
Ti6 -0.00060 0.00073 0.00029
Br1 0.00091 -0.00091 -0.00060
Br2 -0.00027 -0.00143 0.00018
Br3 -0.00042 0.00001 -0.00129
Br4 0.00211 0.00013 0.00194
Br5 0.00459 -0.00854 0.00062
Br6 0.00222 -0.00010 0.00117
Br7 -0.00307 -0.00500 0.00012
Br8 0.00003 -0.00006 -0.00065
Br9 -0.00118 0.00005 0.00235
Br10 0.00129 -0.00124 -0.00044
Br11 -0.00184 -0.00264 0.00039
Br12 -0.00017 0.00021 -0.00036
Br13 -0.00209 0.00194 0.00012
Br14 -0.00031 0.00038 0.00013
Br15 -0.00023 0.00006 0.00115
Br16 0.00098 -0.00014 -0.00195
Br17 -0.00104 0.00171 0.00031
Br18 -0.00442 0.00076 0.00671
Br19 0.00000 0.00031 -0.00037
Br20 0.00240 0.00174 0.00046
Br21 -0.00062 -0.00013 0.00021
Br22 0.00127 -0.00272 0.00016
Br23 -0.00212 -0.00323 0.00006
Br24 0.00003 0.00036 0.00003
Br25 -0.00141 0.00089 -0.00052
Br26 -0.00082 -0.00161 -0.00103
Br27 -0.00070 -0.00169 -0.00096
Br28 -0.00538 0.00078 -0.00783
Br29 -0.00103 0.00185 -0.00091
Br30 0.00155 -0.00015 -0.00249
Br31 -0.00075 0.00020 -0.00010
Br32 0.00267 0.00335 -0.00032
Br33 -0.00210 0.00056 0.00255
Br34 -0.00002 0.00082 0.00125
Br35 0.11350 0.16414 -0.00279
Br36 -0.00094 -0.00099 0.00113
Sn1 0.00157 -0.00063 0.00047
Sn2 -0.00091 0.00093 0.00023
Pb1 0.00239 -0.00075 -0.00137

Br35 moved by 0.00629 0.00013 0.01362
Ti1 0.00121 -0.00072 -0.00066
Ti2 0.00137 -0.00329 0.00064
Ti3 0.02980 0.03534 0.01385
Ti4 -0.00088 -0.00041 -0.00003
Ti5 0.00130 0.00391 -0.00104
Ti6 -0.00025 -0.00098 -0.00103
Br1 0.00069 -0.00033 -0.00072
Br2 -0.00035 0.00006 -0.00016
Br3 -0.00117 0.00003 -0.00088
Br4 0.00240 0.00018 0.00232
Br5 -0.00465 0.00264 0.00074
Br6 0.00175 0.00024 0.00243
Br7 -0.00227 -0.00405 0.00013
Br8 -0.00009 -0.00033 -0.00106
Br9 -0.00097 0.00010 0.00194
Br10 0.00043 0.00008 -0.00056
Br11 -0.00148 -0.00203 0.00047
Br12 -0.00045 0.00011 -0.00065
Br13 -0.00130 0.00071 0.00021
Br14 -0.00009 0.00049 -0.00012
Br15 0.00109 -0.00030 0.00175
Br16 0.00042 -0.00009 -0.00115
Br17 -0.00156 0.00258 0.00035
Br18 0.00205 -0.00392 -0.00685
Br19 0.00038 0.00018 -0.00017
Br20 0.00308 0.00248 0.00087
Br21 -0.00001 -0.00072 -0.00056
Br22 0.00135 -0.00288 0.00015
Br23 -0.00171 -0.00264 0.00007
Br24 -0.00011 0.00079 -0.00062
Br25 -0.00061 0.00043 -0.00062
Br26 0.00224 0.00035 -0.00085
Br27 -0.00151 -0.00007 -0.00199
Br28 0.00534 0.00494 0.00198
Br29 -0.00226 0.00307 0.00189
Br30 0.00109 -0.00001 -0.00174
Br31 -0.00070 0.00085 -0.00057
Br32 0.00217 0.00266 -0.00007
Br33 -0.00179 0.00071 0.00207
Br34 0.00057 -0.00185 -0.00025
Br35 -0.03568 -0.03873 -0.01550
Br36 0.00123 0.00002 0.00222
Sn1 0.00015 -0.00049 0.00163
Sn2 -0.00071 -0.00088 0.00174
Pb1 0.00049 0.00180 0.00040

Br35 moved by -0.00629 -0.00013 -0.01362
Ti1 0.00047 0.00043 -0.00086
Ti2 -0.00007 -0.00209 -0.00064
Ti3 -0.02920 -0.03143 -0.01016
Ti4 -0.00096 -0.00067 -0.00002
Ti5 0.00233 0.00358 -0.00010
Ti6 -0.00030 -0.00021 -0.00042
Br1 0.00076 -0.00050 -0.00068
Br2 0.00037 -0.00072 -0.00079
Br3 -0.00143 -0.00009 -0.00314
Br4 0.00224 0.00015 0.00210
Br5 0.00195 -0.00035 0.00065
Br6 0.00225 0.00005 0.00197
Br7 -0.00251 -0.00433 0.00011
Br8 0.00001 -0.00009 -0.00077
Br9 -0.00097 0.00009 0.00197
Br10 0.00078 -0.00037 -0.00048
Br11 -0.00167 -0.00229 0.00048
Br12 -0.00040 0.00017 -0.00059
Br13 -0.00151 0.00125 0.00011
Br14 -0.00021 0.00049 -0.00007
Br15 0.00008 0.00012 0.00108
Br16 0.00076 -0.00014 -0.00157
Br17 -0.00135 0.00224 0.00033
Br18 0.00173 0.00288 0.00066
Br19 0.00032 0.00030 -0.00028
Br20 0.00132 0.00423 -0.00080
Br21 -0.00030 -0.00018 0.00008
Br22 0.00124 -0.00264 0.00021
Br23 -0.00195 -0.00292 0.00012
Br24 -0.00008 0.00063 -0.00037
Br25 -0.00090 0.00054 -0.00066
Br26 0.00018 -0.00131 -0.00200
Br27 -0.00110 -0.00052 -0.00140
Br28 -0.00306 -0.00520 0.00135
Br29 -0.00097 0.00157 -0.00219
Br30 0.00130 -0.00008 -0.00202
Br31 -0.00065 0.00057 -0.00026
Br32 0.00224 0.00265 -0.00016
Br33 -0.00185 0.00054 0.00227
Br34 -0.00139 0.00179 0.00000
Br35 0.03067 0.03301 0.01406
Br36 0.00078 0.00004 0.00102
Sn1 0.00062 -0.00071 0.00170
Sn2 -0.00081 -0.00034 0.00117
Pb1 0.00120 -0.00012 -0.00101

Br36 moved by 0.01500 0.00000 0.00000
Ti1 0.00171 -0.00014 -0.00248
Ti2 -0.00083 -0.00299 -0.00021
Ti3 -0.00077 0.00093 0.00174
Ti4 -0.00102 -0.00023 -0.00144
Ti5 0.07181 0.00575 0.08196
Ti6 0.00029 0.00026 -0.00148
Br1 0.00060 -0.00015 -0.00046
Br2 -0.00026 0.00038 -0.00020
Br3 -0.00054 0.00008 -0.00106
Br4 0.00247 0.00012 0.00248
Br5 -0.00157 0.00133 0.00068
Br6 0.00232 0.00013 0.00282
Br7 0.00212 0.00064 0.00203
Br8 -0.00002 -0.00022 -0.00106
Br9 -0.00144 0.00010 0.00255
Br10 0.00095 -0.00055 -0.00056
Br11 -0.00179 -0.00242 0.00051
Br12 -0.00037 0.00020 -0.00037
Br13 0.00326 -0.00352 0.00223
Br14 -0.00027 0.00053 0.00019
Br15 0.00068 -0.00008 0.00152
Br16 -0.00026 -0.00010 -0.00039
Br17 -0.00071 0.00307 -0.00036
Br18 0.00231 -0.00055 -0.00353
Br19 0.00125 -0.00055 -0.00108
Br20 0.00256 0.00400 0.00006
Br21 -0.00013 -0.00058 -0.00025
Br22 0.00142 -0.00295 0.00023
Br23 -0.00209 -0.00300 0.00020
Br24 -0.00007 0.00095 -0.00018
Br25 -0.00091 0.00071 -0.00060
Br26 -0.00740 -0.00082 0.00082
Br27 0.00072 -0.00141 -0.00185
Br28 0.00145 -0.00017 0.00186
Br29 -0.00186 0.00252 -0.00009
Br30 0.00088 -0.00044 -0.00155
Br31 -0.00062 0.00085 -0.00035
Br32 0.00219 0.00262 -0.00007
Br33 -0.00065 0.00003 0.00204
Br34 -0.00025 -0.00009 -0.00003
Br35 -0.00098 -0.00129 -0.00093
Br36 -0.07521 -0.00109 -0.08434
Sn1 0.00107 -0.00166 0.00078
Sn2 -0.00060 -0.00129 0.00061
Pb1 0.00053 0.00109 -0.00038

Br36 moved by -0.01500 0.00000 0.00000
Ti1 -0.00005 -0.00015 0.00094
Ti2 0.00212 -0.00240 0.00020
Ti3 0.00104 0.00280 0.00155
Ti4 -0.00079 -0.00084 0.00144
Ti5 -0.06702 0.00181 -0.07993
Ti6 -0.00086 -0.00141 0.00003
Br1 0.00084 -0.00068 -0.00094
Br2 0.00028 -0.00104 -0.00077
Br3 -0.00209 -0.00015 -0.00294
Br4 0.00217 0.00021 0.00195
Br5 -0.00110 0.00089 0.00073
Br6 0.00169 0.00017 0.00158
Br7 -0.00686 -0.00900 -0.00173
Br8 -0.00006 -0.00019 -0.00076
Br9 -0.00049 0.00010 0.00136
Br10 0.00025 0.00027 -0.00049
Br11 -0.00137 -0.00191 0.00044
Br12 -0.00047 0.00008 -0.00086
Br13 -0.00602 0.00546 -0.00184
Br14 -0.00003 0.00045 -0.00038
Br15 0.00047 -0.00010 0.00129
Br16 0.00145 -0.00013 -0.00233
Br17 -0.00215 0.00175 0.00103
Br18 0.00147 -0.00050 -0.00262
Br19 -0.00052 0.00103 0.00062
Br20 0.00188 0.00268 0.00004
Br21 -0.00019 -0.00031 -0.00022
Br22 0.00118 -0.00256 0.00012
Br23 -0.00157 -0.00255 -0.00001
Br24 -0.00012 0.00047 -0.00081
Br25 -0.00060 0.00027 -0.00069
Br26 0.00968 -0.00018 -0.00370
Br27 -0.00338 0.00088 -0.00150
Br28 0.00095 0.00005 0.00146
Br29 -0.00134 0.00210 -0.00030
Br30 0.00151 0.00033 -0.00221
Br31 -0.00074 0.00057 -0.00048
Br32 0.00222 0.00268 -0.00016
Br33 -0.00304 0.00124 0.00228
Br34 -0.00060 0.00007 -0.00021
Br35 -0.00386 -0.00432 -0.00006
Br36 0.07621 0.00105 0.08428
Sn1 -0.00033 0.00041 0.00254
Sn2 -0.00091 0.00008 0.00230
Pb1 0.00116 0.00056 -0.00025

Br36 moved by 0.00629 0.01362 0.00000
Ti1 0.00123 -0.00006 -0.00151
Ti2 -0.00039 -0.00273 0.00054
Ti3 -0.00039 0.00117 0.00153
Ti4 -0.00083 -0.00039 -0.00044
Ti5 0.03253 0.01689 0.03538
Ti6 0.00002 0.00018 -0.00087
Br1 0.00065 -0.00029 -0.00057
Br2 -0.00019 0.00220 -0.00007
Br3 -0.00086 0.00021 -0.00160
Br4 0.00231 0.00010 0.00228
Br5 -0.00153 0.00126 0.00070
Br6 0.00214 0.00015 0.00247
Br7 0.00132 -0.00372 0.00506
Br8 -0.00005 -0.00018 -0.00101
Br9 -0.00112 0.00009 0.00218
Br10 0.00072 -0.00031 -0.00055
Br11 -0.00160 -0.00219 0.00048
Br12 -0.00037 0.00014 -0.00047
Br13 -0.00097 -0.00292 -0.00301
Br14 -0.00021 0.00050 0.00005
Br15 0.00062 -0.00007 0.00145
Br16 0.00021 -0.00011 -0.00093
Br17 -0.00049 0.00338 -0.00047
Br18 0.00209 -0.00052 -0.00331
Br19 -0.00028 0.00066 0.00014
Br20 0.00239 0.00366 0.00004
Br21 -0.00013 -0.00053 -0.00024
Br22 0.00133 -0.00280 0.00020
Br23 -0.00198 -0.00291 0.00014
Br24 -0.00004 0.00076 -0.00037
Br25 -0.00084 0.00059 -0.00060
Br26 -0.00266 -0.00088 -0.00043
Br27 -0.00143 -0.00030 -0.00174
Br28 0.00142 -0.00012 0.00188
Br29 -0.00169 0.00237 -0.00016
Br30 0.00141 0.00151 -0.00220
Br31 -0.00063 0.00080 -0.00038
Br32 0.00215 0.00259 -0.00010
Br33 -0.00151 0.00067 0.00169
Br34 -0.00039 -0.00003 -0.00001
Br35 -0.00108 -0.00148 -0.00103
Br36 -0.03165 -0.01622 -0.03582
Sn1 0.00073 -0.00098 0.00097
Sn2 -0.00072 -0.00095 0.00101
Pb1 0.00075 0.00079 -0.00030

Br36 moved by -0.00629 -0.01362 0.00000
Ti1 0.00043 -0.00023 -0.00001
Ti2 0.00168 -0.00267 -0.00057
Ti3 0.00066 0.00256 0.00175
Ti4 -0.00100 -0.00069 0.00043
Ti5 -0.02920 -0.00985 -0.03668
Ti6 -0.00055 -0.00133 -0.00060
Br1 0.00080 -0.00054 -0.00084
Br2 0.00022 -0.00300 -0.00091
Br3 -0.00177 -0.00028 -0.00240
Br4 0.00233 0.00024 0.00214
Br5 -0.00114 0.00096 0.00070
Br6 0.00186 0.00014 0.00193
Br7 -0.00599 -0.00466 -0.00467
Br8 -0.00004 -0.00024 -0.00082
Br9 -0.00080 0.00011 0.00173
Br10 0.00049 0.00002 -0.00049
Br11 -0.00156 -0.00214 0.00047
Br12 -0.00048 0.00014 -0.00077
Br13 -0.00184 0.00491 0.00332
Br14 -0.00009 0.00048 -0.00024
Br15 0.00054 -0.00011 0.00136
Br16 0.00098 -0.00012 -0.00179
Br17 -0.00237 0.00147 0.00112
Br18 0.00169 -0.00053 -0.00284
Br19 0.00098 -0.00017 -0.00059
Br20 0.00205 0.00302 0.00005
Br21 -0.00019 -0.00036 -0.00023
Br22 0.00127 -0.00271 0.00015
Br23 -0.00168 -0.00265 0.00005
Br24 -0.00015 0.00065 -0.00062
Br25 -0.00067 0.00038 -0.00068
Br26 0.00506 -0.00010 -0.00248
Br27 -0.00115 -0.00029 -0.00163
Br28 0.00098 0.00001 0.00146
Br29 -0.00151 0.00224 -0.00025
Br30 0.00098 -0.00154 -0.00155
Br31 -0.00072 0.00062 -0.00045
Br32 0.00226 0.00271 -0.00014
Br33 -0.00214 0.00057 0.00266
Br34 -0.00045 0.00002 -0.00023
Br35 -0.00377 -0.00413 0.00005
Br36 0.03385 0.01671 0.03916
Sn1 0.00003 -0.00021 0.00237
Sn2 -0.00079 -0.00026 0.00190
Pb1 0.00094 0.00087 -0.00033

Br36 moved by 0.00629 0.00013 0.01362
Ti1 0.00199 -0.00012 -0.00327
Ti2 -0.00236 -0.00256 0.00071
Ti3 -0.00123 0.00061 0.00203
Ti4 -0.00120 0.00010 -0.00284
Ti5 0.10776 0.00694 0.15757
Ti6 -0.00020 0.00108 -0.00161
Br1 0.00055 0.00009 -0.00031
Br2 -0.00034 0.00093 -0.00019
Br3 -0.00009 -0.00001 -0.00030
Br4 0.00266 0.00013 0.00274
Br5 -0.00160 0.00138 0.00066
Br6 0.00249 0.00011 0.00314
Br7 0.00385 0.00570 -0.00081
Br8 0.00001 -0.00025 -0.00111
Br9 -0.00183 0.00006 0.00312
Br10 0.00125 -0.00083 -0.00063
Br11 -0.00197 -0.00272 0.00050
Br12 -0.00025 0.00024 -0.00018
Br13 0.00512 -0.00852 -0.00058
Br14 -0.00034 0.00058 0.00045
Br15 0.00077 -0.00008 0.00162
Br16 -0.00065 -0.00009 0.00041
Br17 -0.00176 0.00106 0.00075
Br18 0.00250 -0.00058 -0.00374
Br19 -0.00066 0.00161 0.00052
Br20 0.00298 0.00426 0.00007
Br21 -0.00010 -0.00072 -0.00026
Br22 0.00158 -0.00316 0.00029
Br23 -0.00217 -0.00309 0.00021
Br24 -0.00001 0.00106 0.00007
Br25 -0.00098 0.00094 -0.00061
Br26 -0.00507 -0.00065 0.00826
Br27 -0.00060 -0.00078 -0.00120
Br28 0.00152 -0.00023 0.00182
Br29 -0.00193 0.00258 -0.00009
Br30 0.00078 -0.00065 -0.00157
Br31 -0.00058 0.00095 -0.00028
Br32 0.00215 0.00259 -0.00002
Br33 0.00006 -0.00016 0.00157
Br34 -0.00007 -0.00010 -0.00002
Br35 -0.00171 -0.00167 -0.00012
Br36 -0.11093 -0.00281 -0.16643
Sn1 0.00091 -0.00275 0.00031
Sn2 -0.00053 -0.00182 -0.00017
Pb1 0.00022 0.00135 -0.00049

Br36 moved by -0.00629 -0.00013 -0.01362
Ti1 -0.00034 -0.00017 0.00175
Ti2 0.00362 -0.00284 -0.00081
Ti3 0.00147 0.00307 0.00125
Ti4 -0.00062 -0.00118 0.00283
Ti5 -0.09693 0.00077 -0.14892
Ti6 -0.00034 -0.00227 0.00014
Br1 0.00089 -0.00092 -0.00110
Br2 0.00035 -0.00158 -0.00076
Br3 -0.00255 -0.00006 -0.00370
Br4 0.00198 0.00020 0.00169
Br5 -0.00108 0.00086 0.00075
Br6 0.00151 0.00018 0.00126
Br7 -0.00859 -0.01393 0.00097
Br8 -0.00010 -0.00017 -0.00071
Br9 -0.00009 0.00013 0.00079
Br10 -0.00003 0.00054 -0.00042
Br11 -0.00119 -0.00161 0.00044
Br12 -0.00059 0.00004 -0.00106
Br13 -0.00787 0.01034 0.00083
Br14 0.00004 0.00040 -0.00064
Br15 0.00038 -0.00009 0.00120
Br16 0.00185 -0.00014 -0.00318
Br17 -0.00114 0.00376 -0.00006
Br18 0.00129 -0.00047 -0.00242
Br19 0.00137 -0.00112 -0.00096
Br20 0.00147 0.00244 0.00003
Br21 -0.00021 -0.00017 -0.00022
Br22 0.00101 -0.00235 0.00007
Br23 -0.00149 -0.00247 -0.00002
Br24 -0.00018 0.00036 -0.00106
Br25 -0.00054 0.00004 -0.00067
Br26 0.00733 -0.00035 -0.01097
Br27 -0.00194 0.00018 -0.00214
Br28 0.00089 0.00011 0.00152
Br29 -0.00127 0.00204 -0.00031
Br30 0.00159 0.00054 -0.00216
Br31 -0.00077 0.00047 -0.00054
Br32 0.00226 0.00271 -0.00021
Br33 -0.00377 0.00144 0.00277
Br34 -0.00077 0.00008 -0.00021
Br35 -0.00305 -0.00385 -0.00089
Br36 0.10580 0.00263 0.15994
Sn1 -0.00014 0.00155 0.00299
Sn2 -0.00098 0.00060 0.00308
Pb1 0.00146 0.00031 -0.00014

Sn1 moved by 0.01500 0.00000 0.00000
Ti1 -0.00045 -0.00030 -0.00092
Ti2 -0.00061 -0.00180 0.00153
Ti3 0.00321 0.00164 0.00561
Ti4 0.00577 0.00152 0.00203
Ti5 0.00029 0.00373 -0.00046
Ti6 0.00278 0.00339 -0.00081
Br1 0.00093 -0.00057 -0.00066
Br2 0.06214 0.00027 -0.07344
Br3 -0.00354 -0.00022 -0.00521
Br4 0.00144 0.00026 0.00123
Br5 -0.00225 0.00226 0.00081
Br6 0.00216 0.00019 0.00237
Br7 -0.00223 -0.00401 0.00008
Br8 -0.00005 -0.00058 -0.00115
Br9 -0.00179 0.00009 0.00311
Br10 0.00178 -0.00071 -0.00070
Br11 -0.00328 -0.00510 0.00055
Br12 0.05554 0.00106 0.06907
Br13 -0.00075 0.00066 0.00005
Br14 0.00064 0.00027 -0.00012
Br15 0.00067 0.00039 0.00062
Br16 0.00117 -0.00010 -0.00150
Br17 -0.00036 0.00125 0.00031
Br18 0.00297 -0.00056 -0.00419
Br19 0.05794 0.07344 0.00062
Br20 0.00207 0.00296 0.00020
Br21 0.00174 -0.00110 0.00036
Br22 0.00043 -0.00159 0.00016
Br23 -0.00168 -0.00262 0.00014
Br24 0.00009 0.00072 -0.00039
Br25 0.06191 -0.07476 0.00030
Br26 0.00140 -0.00043 -0.00168
Br27 -0.00154 -0.00025 -0.00208
Br28 -0.00053 0.00000 -0.00132
Br29 -0.00101 0.00214 -0.00018
Br30 0.00032 0.00010 -0.00082
Br31 0.00027 0.00070 -0.00038
Br32 -0.00002 -0.00057 -0.00022
Br33 -0.00106 0.00111 0.00115
Br34 0.00007 -0.00066 0.00069
Br35 -0.00320 -0.00371 -0.00039
Br36 0.00171 0.00008 0.00187
Sn1 -0.24176 -0.00079 0.00209
Sn2 -0.00248 -0.00029 0.00133
Pb1 -0.00084 0.00250 0.00033

Sn1 moved by -0.01500 0.00000 0.00000
Ti1 0.00211 0.00002 -0.00061
Ti2 0.00189 -0.00360 -0.00155
Ti3 -0.00293 0.00207 -0.00230
Ti4 -0.00759 -0.00256 -0.00210
Ti5 0.00336 0.00376 -0.00068
Ti6 -0.00334 -0.00461 -0.00063
Br1 0.00052 -0.00026 -0.00074
Br2 -0.06341 -0.00099 0.07563
Br3 0.00097 0.00016 0.00126
Br4 0.00320 0.00008 0.00320
Br5 -0.00043 -0.00002 0.00059
Br6 0.00185 0.00011 0.00204
Br7 -0.00255 -0.00438 0.00016
Br8 -0.00004 0.00015 -0.00067
Br9 -0.00015 0.00010 0.00082
Br10 -0.00056 0.00044 -0.00035
Br11 0.00016 0.00081 0.00040
Br12 -0.05734 -0.00083 -0.07315
Br13 -0.00206 0.00130 0.00026
Br14 -0.00094 0.00071 -0.00006
Br15 0.00050 -0.00056 0.00220
Br16 0.00001 -0.00013 -0.00122
Br17 -0.00254 0.00358 0.00037
Br18 0.00081 -0.00050 -0.00197
Br19 -0.05628 -0.07010 -0.00104
Br20 0.00238 0.00373 -0.00011
Br21 -0.00206 0.00021 -0.00086
Br22 0.00218 -0.00395 0.00019
Br23 -0.00199 -0.00294 0.00005
Br24 -0.00028 0.00070 -0.00060
Br25 -0.06214 0.07259 -0.00150
Br26 0.00098 -0.00057 -0.00118
Br27 -0.00106 -0.00034 -0.00129
Br28 0.00290 -0.00011 0.00462
Br29 -0.00219 0.00248 -0.00022
Br30 0.00208 -0.00019 -0.00294
Br31 -0.00162 0.00073 -0.00044
Br32 0.00440 0.00585 0.00000
Br33 -0.00258 0.00013 0.00319
Br34 -0.00092 0.00064 -0.00093
Br35 -0.00159 -0.00186 -0.00063
Br36 0.00030 -0.00004 0.00136
Sn1 0.24251 -0.00004 0.00081
Sn2 0.00096 -0.00092 0.00157
Pb1 0.00253 -0.00084 -0.00095

Sn1 moved by 0.00629 0.01362 0.00000
Ti1 0.00071 0.00185 -0.00385
Ti2 0.00040 0.00302 -0.00082
Ti3 0.00158 0.00189 0.00336
Ti4 0.00327 -0.00159 -0.00089
Ti5 0.00158 0.00599 0.00236
Ti6 -0.00256 0.00414 -0.00082
Br1 0.00118 -0.00140 -0.00098
Br2 0.02729 0.00702 -0.03289
Br3 -0.00217 -0.00004 -0.00280
Br4 0.00299 -0.00021 0.00262
Br5 -0.00146 0.00184 0.00047
Br6 0.00272 0.00009 0.00316
Br7 -0.00313 -0.00545 0.00003
Br8 -0.00025 -0.00039 -0.00078
Br9 -0.00209 0.00029 0.00304
Br10 0.00268 -0.00277 -0.00056
Br11 -0.00221 -0.00377 0.00053
Br12 0.02463 0.00747 0.03063
Br13 -0.00049 0.00004 -0.00022
Br14 0.00050 0.00010 -0.00160
Br15 0.00081 -0.00002 0.00222
Br16 -0.00005 -0.00004 0.00034
Br17 0.00069 0.00002 0.00033
Br18 0.00233 -0.00046 -0.00356
Br19 0.09267 0.13525 0.00098
Br20 0.00069 0.00080 0.00037
Br21 -0.00106 -0.00064 -0.00030
Br22 -0.00019 -0.00120 0.00050
Br23 -0.00254 -0.00392 0.00024
Br24 -0.00029 0.00050 -0.00120
Br25 -0.04040 0.06560 -0.00119
Br26 0.00191 -0.00044 -0.00241
Br27 -0.00110 -0.00045 -0.00137
Br28 0.00051 -0.00055 0.00036
Br29 -0.00076 0.00152 0.00014
Br30 0.00188 -0.00045 -0.00222
Br31 -0.00072 -0.00012 -0.00130
Br32 0.00128 0.00211 0.00041
Br33 -0.00204 0.00072 0.00242
Br34 -0.00062 0.00010 0.00031
Br35 -0.00305 -0.00299 -0.00020
Br36 0.00036 0.00010 -0.00001
Sn1 -0.10584 -0.21649 0.00224
Sn2 -0.00164 0.00192 0.00460
Pb1 0.00197 0.00104 -0.00167

Sn1 moved by -0.00629 -0.01362 0.00000
Ti1 0.00096 -0.00212 0.00230
Ti2 0.00090 -0.00845 0.00080
Ti3 -0.00131 0.00181 -0.00008
Ti4 -0.00507 0.00053 0.00088
Ti5 0.00208 0.00152 -0.00347
Ti6 0.00200 -0.00534 -0.00063
Br1 0.00027 0.00056 -0.00042
Br2 -0.02704 -0.00728 0.03186
Br3 -0.00044 -0.00002 -0.00118
Br4 0.00165 0.00054 0.00180
Br5 -0.00122 0.00040 0.00093
Br6 0.00129 0.00020 0.00125
Br7 -0.00166 -0.00294 0.00021
Br8 0.00016 -0.00004 -0.00104
Br9 0.00016 -0.00010 0.00088
Br10 -0.00148 0.00251 -0.00049
Br11 -0.00093 -0.00054 0.00042
Br12 -0.02522 -0.00680 -0.03176
Br13 -0.00233 0.00192 0.00052
Br14 -0.00082 0.00088 0.00143
Br15 0.00034 -0.00014 0.00060
Br16 0.00124 -0.00020 -0.00303
Br17 -0.00359 0.00479 0.00035
Br18 0.00144 -0.00059 -0.00260
Br19 -0.08570 -0.12631 -0.00131
Br20 0.00376 0.00590 -0.00028
Br21 0.00074 -0.00025 -0.00019
Br22 0.00278 -0.00431 -0.00015
Br23 -0.00113 -0.00165 -0.00005
Br24 0.00010 0.00092 0.00022
Br25 0.04049 -0.06553 -0.00005
Br26 0.00047 -0.00056 -0.00046
Br27 -0.00150 -0.00014 -0.00200
Br28 0.00187 0.00045 0.00295
Br29 -0.00244 0.00310 -0.00052
Br30 0.00051 0.00035 -0.00154
Br31 -0.00064 0.00152 0.00048
Br32 0.00310 0.00318 -0.00064
Br33 -0.00161 0.00052 0.00192
Br34 -0.00023 -0.00012 -0.00054
Br35 -0.00174 -0.00257 -0.00081
Br36 0.00165 -0.00006 0.00322
Sn1 0.09825 0.20693 0.00088
Sn2 0.00015 -0.00311 -0.00173
Pb1 -0.00028 0.00063 0.00103

Sn1 moved by 0.00629 0.00013 0.01362
Ti1 0.00068 -0.00301 0.00125
Ti2 0.00156 -0.00391 0.00011
Ti3 -0.00214 0.00197 0.00629
Ti4 0.00322 -0.00146 -0.00104
Ti5 0.00099 0.00656 0.00176
Ti6 0.00105 0.00095 -0.00072
Br1 0.00110 -0.00115 -0.00087
Br2 -0.04180 -0.00087 0.06602
Br3 -0.00222 0.00047 -0.00251
Br4 0.00168 0.00048 0.00205
Br5 -0.00062 0.00072 0.00033
Br6 0.00131 0.00028 0.00108
Br7 -0.00298 -0.00509 0.00005
Br8 -0.00011 -0.00036 -0.00169
Br9 -0.00242 0.00040 0.00349
Br10 -0.00013 0.00066 -0.00054
Br11 -0.00229 -0.00337 -0.00008
Br12 0.08473 0.00135 0.12532
Br13 -0.00035 -0.00065 0.00016
Br14 0.00048 -0.00056 -0.00087
Br15 0.00027 0.00110 -0.00075
Br16 0.00146 0.00019 -0.00217
Br17 -0.00105 0.00198 0.00041
Br18 0.00399 -0.00060 -0.00542
Br19 0.02576 0.03229 0.00658
Br20 0.00253 0.00377 0.00015
Br21 0.00120 -0.00038 -0.00237
Br22 0.00016 -0.00167 0.00037
Br23 -0.00118 -0.00190 0.00006
Br24 -0.00046 0.00041 -0.00145
Br25 0.02582 -0.03105 0.00624
Br26 0.00203 -0.00053 -0.00271
Br27 -0.00154 -0.00026 -0.00209
Br28 0.00063 -0.00001 0.00009
Br29 -0.00217 0.00381 -0.00016
Br30 0.00109 -0.00026 -0.00119
Br31 -0.00077 -0.00090 -0.00066
Br32 0.00136 0.00186 -0.00012
Br33 -0.00196 0.00076 0.00242
Br34 -0.00055 0.00031 -0.00061
Br35 -0.00182 -0.00242 -0.00092
Br36 0.00049 -0.00028 0.00075
Sn1 -0.09652 -0.00230 -0.20586
Sn2 -0.00114 0.00284 0.00377
Pb1 0.00059 -0.00015 0.00606

Sn1 moved by -0.00629 -0.00013 -0.01362
Ti1 0.00098 0.00275 -0.00279
Ti2 -0.00029 -0.00148 -0.00013
Ti3 0.00242 0.00173 -0.00301
Ti4 -0.00507 0.00038 0.00100
Ti5 0.00263 0.00097 -0.00292
Ti6 -0.00160 -0.00214 -0.00072
Br1 0.00034 0.00033 -0.00054
Br2 0.04021 0.00017 -0.06609
Br3 -0.00036 -0.00054 -0.00145
Br4 0.00296 -0.00014 0.00237
Br5 -0.00205 0.00152 0.00108
Br6 0.00270 0.00001 0.00333
Br7 -0.00181 -0.00330 0.00019
Br8 0.00002 -0.00007 -0.00014
Br9 0.00050 -0.00021 0.00043
Br10 0.00135 -0.00094 -0.00051
Br11 -0.00084 -0.00093 0.00103
Br12 -0.09184 -0.00120 -0.13503
Br13 -0.00245 0.00258 0.00015
Br14 -0.00078 0.00156 0.00068
Br15 0.00091 -0.00125 0.00357
Br16 -0.00028 -0.00044 -0.00054
Br17 -0.00186 0.00284 0.00027
Br18 -0.00022 -0.00046 -0.00072
Br19 -0.02530 -0.03191 -0.00744
Br20 0.00191 0.00292 -0.00006
Br21 -0.00150 -0.00051 0.00186
Br22 0.00243 -0.00384 -0.00002
Br23 -0.00249 -0.00367 0.00013
Br24 0.00027 0.00101 0.00046
Br25 -0.02756 0.03209 -0.00793
Br26 0.00034 -0.00047 -0.00015
Br27 -0.00105 -0.00033 -0.00128
Br28 0.00176 -0.00010 0.00323
Br29 -0.00104 0.00078 -0.00022
Br30 0.00130 0.00016 -0.00256
Br31 -0.00058 0.00234 -0.00015
Br32 0.00305 0.00345 -0.00011
Br33 -0.00168 0.00048 0.00192
Br34 -0.00030 -0.00032 0.00037
Br35 -0.00298 -0.00314 -0.00009
Br36 0.00152 0.00033 0.00251
Sn1 0.10561 0.00127 0.21757
Sn2 -0.00038 -0.00408 -0.00088
Pb1 0.00107 0.00181 -0.00666

Sn2 moved by 0.01500 0.00000 0.00000
Ti1 0.00384 0.00385 -0.00093
Ti2 -0.00058 -0.00114 0.00075
Ti3 -0.00100 0.00177 0.00156
Ti4 -0.00211 0.00029 0.00154
Ti5 0.00042 0.00396 -0.00064
Ti6 0.00280 -0.00072 0.00329
Br1 0.06124 -0.07510 0.00154
Br2 0.00019 -0.00028 -0.00066
Br3 -0.00155 0.00000 -0.00241
Br4 0.00059 0.00024 -0.00074
Br5 -0.00078 0.00099 0.00069
Br6 0.00115 0.00025 0.00128
Br7 -0.00176 -0.00403 0.00021
Br8 -0.00160 -0.00230 -0.00187
Br9 -0.00024 0.00065 0.00096
Br10 0.00136 -0.00115 0.00004
Br11 -0.00245 -0.00310 0.00058
Br12 0.00047 0.00024 -0.00069
Br13 -0.00120 0.00071 0.00024
Br14 0.05951 0.00239 -0.07187
Br15 -0.00094 -0.00109 -0.00064
Br16 -0.00025 0.00001 -0.00028
Br17 -0.00231 0.00351 0.00044
Br18 0.00246 -0.00054 -0.00323
Br19 0.00054 0.00036 -0.00022
Br20 0.00197 0.00292 0.00009
Br21 -0.00154 -0.00066 0.00046
Br22 0.00244 -0.00327 -0.00001
Br23 -0.00356 -0.00569 0.00021
Br24 0.05606 0.00235 0.06966
Br25 0.00001 0.00047 -0.00085
Br26 0.00181 -0.00061 -0.00167
Br27 -0.00145 -0.00013 -0.00201
Br28 0.00127 -0.00004 0.00178
Br29 -0.00050 0.00114 -0.00022
Br30 0.00226 -0.00008 -0.00302
Br31 0.05675 0.07395 0.00016
Br32 0.00203 0.00230 0.00005
Br33 -0.00070 0.00044 0.00166
Br34 -0.00181 0.00067 -0.00034
Br35 -0.00232 -0.00266 -0.00049
Br36 0.00116 -0.00001 0.00180
Sn1 -0.00134 -0.00079 0.00204
Sn2 -0.23810 -0.00318 -0.00012
Pb1 0.00776 0.00311 0.00187

Sn2 moved by -0.01500 0.00000 0.00000
Ti1 -0.00220 -0.00417 -0.00060
Ti2 0.00185 -0.00426 -0.00076
Ti3 0.00126 0.00194 0.00172
Ti4 0.00029 -0.00137 -0.00157
Ti5 0.00323 0.00353 -0.00050
Ti6 -0.00331 -0.00047 -0.00470
Br1 -0.05863 0.07123 -0.00286
Br2 -0.00017 -0.00039 -0.00031
Br3 -0.00105 -0.00006 -0.00156
Br4 0.00402 0.00010 0.00512
Br5 -0.00189 0.00124 0.00072
Br6 0.00287 0.00004 0.00313
Br7 -0.00303 -0.00435 0.00003
Br8 0.00146 0.00183 0.00007
Br9 -0.00169 -0.00045 0.00295
Br10 -0.00014 0.00086 -0.00108
Br11 -0.00071 -0.00123 0.00037
Br12 -0.00131 0.00004 -0.00056
Br13 -0.00161 0.00126 0.00007
Br14 -0.06099 -0.00148 0.07473
Br15 0.00214 0.00089 0.00350
Br16 0.00144 -0.00024 -0.00245
Br17 -0.00060 0.00132 0.00024
Br18 0.00132 -0.00052 -0.00292
Br19 0.00016 0.00012 -0.00023
Br20 0.00247 0.00376 0.00000
Br21 0.00122 -0.00023 -0.00093
Br22 0.00016 -0.00223 0.00036
Br23 -0.00007 0.00017 -0.00003
Br24 -0.05717 -0.00101 -0.07347
Br25 -0.00152 0.00050 -0.00043
Br26 0.00056 -0.00038 -0.00119
Br27 -0.00115 -0.00046 -0.00136
Br28 0.00113 -0.00007 0.00156
Br29 -0.00271 0.00348 -0.00018
Br30 0.00013 -0.00002 -0.00074
Br31 -0.05716 -0.06969 -0.00096
Br32 0.00238 0.00301 -0.00029
Br33 -0.00295 0.00080 0.00267
Br34 0.00097 -0.00069 0.00010
Br35 -0.00247 -0.00290 -0.00053
Br36 0.00085 0.00006 0.00144
Sn1 0.00210 -0.00041 0.00129
Sn2 0.23658 0.00232 0.00266
Pb1 -0.00607 -0.00140 -0.00255

Sn2 moved by 0.00629 0.01362 0.00000
Ti1 -0.00142 0.00459 -0.00076
Ti2 0.00155 -0.00254 -0.00121
Ti3 -0.00003 0.00390 -0.00140
Ti4 -0.00110 0.00518 -0.00080
Ti5 0.00105 0.00605 0.00211
Ti6 0.00119 -0.00056 0.00096
Br1 -0.03894 0.06626 -0.00238
Br2 0.00035 -0.00045 -0.00128
Br3 -0.00110 -0.00021 -0.00170
Br4 0.00154 -0.00039 0.00089
Br5 -0.00047 0.00029 0.00099
Br6 0.00267 -0.00024 0.00258
Br7 -0.00292 -0.00505 -0.00020
Br8 -0.00208 0.00002 0.00065
Br9 -0.00120 0.00021 0.00221
Br10 0.00050 0.00006 -0.00037
Br11 -0.00224 -0.00239 0.00079
Br12 -0.00048 -0.00013 -0.00221
Br13 -0.00063 -0.00028 0.00013
Br14 0.02683 0.00838 -0.03292
Br15 0.00010 -0.00028 0.00140
Br16 0.00128 -0.00048 -0.00175
Br17 -0.00158 0.00313 0.00012
Br18 0.00128 -0.00050 -0.00149
Br19 -0.00001 -0.00070 -0.00048
Br20 0.00196 0.00292 0.00007
Br21 -0.00083 0.00006 -0.00002
Br22 0.00331 -0.00534 0.00013
Br23 -0.00252 -0.00439 0.00015
Br24 0.02569 0.00827 0.03198
Br25 -0.00013 -0.00026 -0.00175
Br26 0.00218 -0.00054 -0.00301
Br27 -0.00100 -0.00019 -0.00125
Br28 0.00190 -0.00008 0.00261
Br29 0.00054 -0.00008 -0.00022
Br30 0.00160 0.00003 -0.00233
Br31 0.09141 0.13622 0.00023
Br32 0.00067 0.00007 0.00019
Br33 -0.00255 0.00062 0.00293
Br34 -0.00209 0.00080 0.00046
Br35 -0.00313 -0.00391 -0.00041
Br36 0.00045 -0.00005 0.00077
Sn1 -0.00005 0.00171 0.00514
Sn2 -0.10713 -0.21926 0.00220
Pb1 0.00558 -0.00045 -0.00173

Sn2 moved by -0.00629 -0.01362 0.00000
Ti1 0.00306 -0.00489 -0.00077
Ti2 -0.00027 -0.00285 0.00119
Ti3 0.00030 -0.00018 0.00465
Ti4 -0.00070 -0.00628 0.00077
Ti5 0.00263 0.00147 -0.00328
Ti6 -0.00172 -0.00063 -0.00239
Br1 0.04205 -0.06809 0.00102
Br2 -0.00033 -0.00022 0.00030
Br3 -0.00151 0.00015 -0.00227
Br4 0.00307 0.00073 0.00351
Br5 -0.00220 0.00194 0.00043
Br6 0.00135 0.00053 0.00183
Br7 -0.00188 -0.00335 0.00045
Br8 0.00195 -0.00045 -0.00245
Br9 -0.00074 -0.00002 0.00171
Br10 0.00072 -0.00035 -0.00068
Br11 -0.00091 -0.00194 0.00016
Br12 -0.00036 0.00039 0.00094
Br13 -0.00219 0.00225 0.00019
Br14 -0.02692 -0.00698 0.03269
Br15 0.00106 0.00010 0.00142
Br16 -0.00009 0.00026 -0.00097
Br17 -0.00133 0.00170 0.00056
Br18 0.00249 -0.00056 -0.00464
Br19 0.00071 0.00117 0.00003
Br20 0.00248 0.00376 0.00002
Br21 0.00052 -0.00095 -0.00045
Br22 -0.00073 -0.00014 0.00021
Br23 -0.00113 -0.00115 0.00004
Br24 -0.02564 -0.00645 -0.03287
Br25 -0.00138 0.00123 0.00044
Br26 0.00017 -0.00045 0.00018
Br27 -0.00159 -0.00040 -0.00212
Br28 0.00051 -0.00003 0.00074
Br29 -0.00375 0.00469 -0.00018
Br30 0.00079 -0.00013 -0.00143
Br31 -0.08649 -0.12630 -0.00097
Br32 0.00374 0.00524 -0.00043
Br33 -0.00109 0.00062 0.00141
Br34 0.00124 -0.00082 -0.00070
Br35 -0.00167 -0.00165 -0.00060
Br36 0.00156 0.00010 0.00247
Sn1 0.00082 -0.00290 -0.00179
Sn2 0.09724 0.20974 0.00052
Pb1 -0.00386 0.00213 0.00111

Sn2 moved by 0.00629 0.00013 0.01362
Ti1 0.00227 0.00160 -0.00074
Ti2 0.00048 -0.00348 0.00568
Ti3 0.00001 -0.00119 0.00368
Ti4 -0.00002 -0.00171 0.00019
Ti5 0.00166 0.00668 0.00148
Ti6 -0.00247 -0.00057 0.00397
Br1 0.02693 -0.03256 0.00690
Br2 0.00041 -0.00062 -0.00145
Br3 -0.00155 -0.00001 -0.00241
Br4 0.00165 0.00019 0.00059
Br5 -0.00198 0.00277 0.00075
Br6 0.00133 0.00046 0.00197
Br7 -0.00303 -0.00577 0.00025
Br8 -0.00050 -0.00018 -0.00109
Br9 -0.00108 0.00024 0.00215
Br10 0.00035 0.00014 -0.00040
Br11 -0.00093 -0.00180 0.00010
Br12 -0.00051 -0.00082 -0.00145
Br13 -0.00073 0.00003 0.00021
Br14 -0.04149 -0.00087 0.06731
Br15 -0.00141 0.00142 0.00159
Br16 0.00046 -0.00033 -0.00065
Br17 -0.00077 0.00204 -0.00003
Br18 0.00274 -0.00027 -0.00389
Br19 0.00015 -0.00049 -0.00043
Br20 0.00241 0.00365 -0.00012
Br21 -0.00178 0.00014 0.00060
Br22 0.00058 -0.00201 0.00015
Br23 -0.00261 -0.00411 -0.00043
Br24 0.08535 0.00317 0.12647
Br25 -0.00009 -0.00099 -0.00110
Br26 0.00205 -0.00090 -0.00227
Br27 -0.00284 0.00000 -0.00426
Br28 0.00046 0.00004 0.00052
Br29 -0.00117 0.00183 -0.00013
Br30 0.00329 -0.00007 -0.00420
Br31 0.02462 0.03271 0.00624
Br32 0.00251 0.00309 -0.00002
Br33 0.00019 0.00054 -0.00042
Br34 -0.00114 0.00017 0.00037
Br35 -0.00169 -0.00184 -0.00054
Br36 0.00030 -0.00008 0.00042
Sn1 -0.00046 0.00257 0.00419
Sn2 -0.09749 -0.00223 -0.20821
Pb1 0.00554 -0.00057 -0.00157

Sn2 moved by -0.00629 -0.00013 -0.01362
Ti1 -0.00062 -0.00190 -0.00079
Ti2 0.00077 -0.00191 -0.00567
Ti3 0.00025 0.00492 -0.00042
Ti4 -0.00181 0.00064 -0.00022
Ti5 0.00199 0.00079 -0.00263
Ti6 0.00195 -0.00062 -0.00540
Br1 -0.02570 0.03179 -0.00872
Br2 -0.00038 -0.00006 0.00048
Br3 -0.00105 -0.00005 -0.00155
Br4 0.00297 0.00014 0.00381
Br5 -0.00070 -0.00056 0.00066
Br6 0.00268 -0.00017 0.00243
Br7 -0.00176 -0.00259 0.00000
Br8 0.00041 -0.00024 -0.00072
Br9 -0.00085 -0.00005 0.00176
Br10 0.00087 -0.00044 -0.00065
Br11 -0.00223 -0.00253 0.00085
Br12 -0.00033 0.00109 0.00021
Br13 -0.00209 0.00194 0.00011
Br14 0.03954 0.00181 -0.06652
Br15 0.00260 -0.00161 0.00123
Br16 0.00073 0.00010 -0.00208
Br17 -0.00214 0.00279 0.00071
Br18 0.00103 -0.00080 -0.00226
Br19 0.00055 0.00096 -0.00001
Br20 0.00204 0.00305 0.00021
Br21 0.00147 -0.00103 -0.00108
Br22 0.00202 -0.00351 0.00020
Br23 -0.00103 -0.00142 0.00061
Br24 -0.09179 -0.00199 -0.13596
Br25 -0.00140 0.00194 -0.00018
Br26 0.00032 -0.00008 -0.00059
Br27 0.00024 -0.00058 0.00088
Br28 0.00195 -0.00015 0.00282
Br29 -0.00204 0.00280 -0.00027
Br30 -0.00090 -0.00003 0.00046
Br31 -0.02622 -0.03141 -0.00747
Br32 0.00191 0.00222 -0.00022
Br33 -0.00382 0.00071 0.00473
Br34 0.00030 -0.00018 -0.00061
Br35 -0.00310 -0.00373 -0.00048
Br36 0.00171 0.00013 0.00282
Sn1 0.00119 -0.00374 -0.00088
Sn2 0.10433 0.00135 0.21943
Pb1 -0.00388 0.00222 0.00093

Pb1 moved by 0.01500 0.00000 0.00000
Ti1 -0.00048 -0.00104 -0.00263
Ti2 -0.00089 -0.00280 0.00008
Ti3 0.00667 0.00012 -0.00014
Ti4 -0.00236 -0.00045 -0.00012
Ti5 0.00042 0.00453 0.00130
Ti6 -0.00152 -0.00247 -0.00158
Br1 -0.00068 0.00033 -0.00097
Br2 0.00154 -0.00086 -0.00047
Br3 -0.00113 -0.00008 -0.00177
Br4 0.00338 0.00029 0.00273
Br5 -0.00348 0.00417 0.00086
Br6 0.00290 -0.00050 0.00340
Br7 -0.00248 -0.00446 0.00027
Br8 0.04817 0.06058 -0.00147
Br9 -0.00030 -0.00005 0.00169
Br10 0.00127 -0.00045 -0.00064
Br11 -0.00071 -0.00099 -0.00015
Br12 -0.00028 0.00047 -0.00115
Br13 -0.00028 0.00042 0.00005
Br14 -0.00153 0.00024 0.00064
Br15 0.04898 0.00005 0.06404
Br16 0.00025 -0.00014 -0.00081
Br17 -0.00180 0.00297 0.00031
Br18 -0.00031 -0.00034 0.00003
Br19 0.00024 -0.00033 -0.00041
Br20 0.00241 0.00357 -0.00001
Br21 0.04845 -0.00042 -0.06318
Br22 0.00147 -0.00298 0.00024
Br23 -0.00073 -0.00222 0.00021
Br24 -0.00199 0.00008 -0.00271
Br25 -0.00015 -0.00033 0.00042
Br26 0.00211 0.00024 -0.00264
Br27 -0.00061 -0.00015 -0.00139
Br28 0.00031 -0.00001 0.00042
Br29 -0.00173 0.00267 -0.00034
Br30 0.00107 -0.00018 -0.00152
Br31 -0.00250 -0.00146 -0.00101
Br32 0.00288 0.00292 0.00001
Br33 -0.00164 0.00069 0.00193
Br34 0.04728 -0.06039 0.00028
Br35 -0.00333 -0.00405 -0.00046
Br36 0.00069 0.00007 0.00108
Sn1 -0.00130 0.00142 0.00215
Sn2 0.00616 0.00137 0.00345
Pb1 -0.19441 -0.00003 -0.00005

Pb1 moved by -0.01500 0.00000 0.00000
Ti1 0.00214 0.00076 0.00110
Ti2 0.00217 -0.00260 -0.00010
Ti3 -0.00641 0.00364 0.00336
Ti4 0.00053 -0.00063 0.00010
Ti5 0.00323 0.00297 -0.00243
Ti6 0.00099 0.00129 0.00014
Br1 0.00211 -0.00115 -0.00044
Br2 -0.00152 0.00019 -0.00048
Br3 -0.00148 0.00002 -0.00220
Br4 0.00126 0.00004 0.00168
Br5 0.00084 -0.00197 0.00055
Br6 0.00111 0.00079 0.00101
Br7 -0.00231 -0.00393 -0.00003
Br8 -0.04904 -0.06336 -0.00033
Br9 -0.00163 0.00023 0.00222
Br10 -0.00006 0.00017 -0.00041
Br11 -0.00245 -0.00334 0.00110
Br12 -0.00056 -0.00020 -0.00010
Br13 -0.00253 0.00154 0.00027
Br14 0.00124 0.00074 -0.00084
Br15 -0.04706 -0.00021 -0.05889
Br16 0.00094 -0.00009 -0.00191
Br17 -0.00110 0.00186 0.00037
Br18 0.00406 -0.00072 -0.00615
Br19 0.00047 0.00081 -0.00004
Br20 0.00204 0.00312 0.00010
Br21 -0.04797 -0.00047 0.06035
Br22 0.00113 -0.00253 0.00011
Br23 -0.00293 -0.00333 -0.00003
Br24 0.00177 0.00135 0.00169
Br25 -0.00136 0.00130 -0.00171
Br26 0.00026 -0.00123 -0.00023
Br27 -0.00198 -0.00043 -0.00198
Br28 0.00211 -0.00010 0.00294
Br29 -0.00147 0.00195 -0.00006
Br30 0.00131 0.00009 -0.00223
Br31 0.00118 0.00291 0.00017
Br32 0.00154 0.00238 -0.00025
Br33 -0.00201 0.00056 0.00241
Br34 -0.04892 0.06273 -0.00053
Br35 -0.00148 -0.00153 -0.00055
Br36 0.00132 -0.00002 0.00216
Sn1 0.00207 -0.00262 0.00117
Sn2 -0.00768 -0.00263 -0.00049
Pb1 0.19612 0.00169 -0.00057

Pb1 moved by 0.00629 0.01362 0.00000
Ti1 -0.00011 0.00479 -0.00290
Ti2 0.00039 -0.00057 0.00294
Ti3 0.00141 -0.00081 -0.00101
Ti4 -0.00196 0.00164 0.00278
Ti5 0.00163 0.00958 -0.00115
Ti6 -0.00207 -0.00197 -0.00274
Br1 -0.00108 0.00035 -0.00012
Br2 -0.00069 -0.00049 -0.00007
Br3 -0.00181 -0.00009 -0.00276
Br4 0.00389 0.00025 0.00342
Br5 -0.00223 0.00322 0.00129
Br6 0.00297 -0.00019 0.00338
Br7 -0.00398 -0.00693 0.00037
Br8 0.07366 0.10628 -0.00228
Br9 0.00019 0.00002 0.00018
Br10 0.00154 -0.00112 -0.00092
Br11 -0.00081 -0.00106 0.00011
Br12 -0.00017 0.00021 0.00023
Br13 0.00066 -0.00175 0.00016
Br14 -0.00133 0.00101 0.00035
Br15 0.02120 0.00449 0.02746
Br16 0.00019 -0.00027 -0.00070
Br17 -0.00153 0.00251 0.00035
Br18 0.00085 -0.00039 -0.00122
Br19 0.00023 0.00002 -0.00003
Br20 0.00150 0.00220 -0.00009
Br21 0.01970 0.00425 -0.02627
Br22 0.00215 -0.00410 0.00011
Br23 -0.00288 -0.00496 0.00017
Br24 -0.00085 0.00069 -0.00068
Br25 -0.00079 0.00043 -0.00018
Br26 0.00097 -0.00026 -0.00128
Br27 -0.00190 -0.00025 -0.00324
Br28 0.00182 0.00022 0.00180
Br29 -0.00014 -0.00007 -0.00008
Br30 0.00071 -0.00005 -0.00101
Br31 -0.00223 0.00091 0.00067
Br32 0.00183 0.00194 -0.00045
Br33 -0.00113 0.00061 0.00115
Br34 -0.03623 0.05750 -0.00083
Br35 -0.00154 -0.00234 -0.00011
Br36 0.00111 -0.00011 0.00180
Sn1 0.00119 -0.00025 0.00020
Sn2 0.00418 -0.00201 -0.00004
Pb1 -0.07850 -0.17306 0.00124

Pb1 moved by -0.00629 -0.01362 0.00000
Ti1 0.00176 -0.00510 0.00137
Ti2 0.00088 -0.00484 -0.00299
Ti3 -0.00115 0.00452 0.00425
Ti4 0.00011 -0.00273 -0.00277
Ti5 0.00199 -0.00205 0.00002
Ti6 0.00154 0.00079 0.00131
Br1 0.00252 -0.00118 -0.00128
Br2 0.00071 -0.00018 -0.00089
Br3 -0.00079 0.00004 -0.00121
Br4 0.00073 0.00008 0.00098
Br5 -0.00042 -0.00100 0.00012
Br6 0.00104 0.00048 0.00103
Br7 -0.00080 -0.00146 -0.00013
Br8 -0.07884 -0.11340 0.00053
Br9 -0.00210 0.00016 0.00370
Br10 -0.00033 0.00085 -0.00010
Br11 -0.00235 -0.00327 0.00084
Br12 -0.00067 0.00006 -0.00147
Br13 -0.00345 0.00368 0.00016
Br14 0.00103 -0.00003 -0.00053
Br15 -0.02026 -0.00496 -0.02480
Br16 0.00099 0.00004 -0.00202
Br17 -0.00138 0.00231 0.00033
Br18 0.00291 -0.00066 -0.00492
Br19 0.00047 0.00047 -0.00042
Br20 0.00295 0.00450 0.00018
Br21 -0.02024 -0.00545 0.02595
Br22 0.00045 -0.00142 0.00024
Br23 -0.00078 -0.00056 0.00001
Br24 0.00066 0.00074 -0.00031
Br25 -0.00072 0.00054 -0.00111
Br26 0.00142 -0.00073 -0.00160
Br27 -0.00069 -0.00033 -0.00010
Br28 0.00060 -0.00033 0.00155
Br29 -0.00306 0.00470 -0.00032
Br30 0.00168 -0.00004 -0.00275
Br31 0.00091 0.00051 -0.00151
Br32 0.00260 0.00338 0.00021
Br33 -0.00252 0.00063 0.00320
Br34 0.03401 -0.05663 0.00058
Br35 -0.00326 -0.00323 -0.00090
Br36 0.00089 0.00016 0.00144
Sn1 -0.00043 -0.00096 0.00313
Sn2 -0.00572 0.00078 0.00294
Pb1 0.08710 0.18115 -0.00194

Pb1 moved by 0.00629 0.00013 0.01362
Ti1 -0.00099 -0.00215 -0.00216
Ti2 -0.00042 0.00018 0.00215
Ti3 0.00141 -0.00074 -0.00109
Ti4 -0.00108 0.00249 0.00205
Ti5 0.00249 0.00237 -0.00030
Ti6 -0.00119 -0.00266 0.00418
Br1 -0.00048 0.00004 -0.00018
Br2 0.00136 -0.00029 -0.00288
Br3 -0.00202 -0.00018 -0.00315
Br4 0.00129 0.00020 0.00002
Br5 -0.00232 0.00291 0.00082
Br6 0.00280 -0.00021 0.00332
Br7 -0.00196 -0.00353 0.00024
Br8 0.02086 0.02604 0.00359
Br9 -0.00002 -0.00037 0.00102
Br10 0.00180 -0.00192 -0.00057
Br11 -0.00064 -0.00100 0.00018
Br12 -0.00105 0.00101 -0.00304
Br13 -0.00211 0.00180 0.00013
Br14 -0.00192 0.00105 0.00067
Br15 0.07861 -0.00031 0.11420
Br16 0.00050 -0.00012 -0.00123
Br17 -0.00184 0.00306 0.00017
Br18 0.00090 0.00009 -0.00092
Br19 0.00026 0.00014 -0.00094
Br20 0.00168 0.00253 -0.00002
Br21 -0.03476 -0.00099 0.05666
Br22 0.00199 -0.00376 0.00017
Br23 -0.00023 -0.00156 0.00016
Br24 -0.00168 0.00178 -0.00030
Br25 -0.00098 0.00074 -0.00097
Br26 0.00117 -0.00030 -0.00138
Br27 -0.00168 -0.00063 -0.00239
Br28 0.00208 0.00035 0.00215
Br29 -0.00211 0.00316 -0.00019
Br30 0.00261 0.00008 -0.00423
Br31 -0.00142 0.00057 -0.00044
Br32 0.00158 0.00103 -0.00005
Br33 -0.00096 0.00055 0.00083
Br34 0.01937 -0.02554 0.00494
Br35 -0.00182 -0.00269 -0.00023
Br36 0.00081 0.00008 0.00125
Sn1 0.00029 -0.00138 0.00795
Sn2 0.00418 -0.00213 0.00010
Pb1 -0.08434 0.00024 -0.18027

Pb1 moved by -0.00629 -0.00013 -0.01362
Ti1 0.00265 0.00185 0.00062
Ti2 0.00173 -0.00560 -0.00216
Ti3 -0.00115 0.00448 0.00435
Ti4 -0.00074 -0.00354 -0.00207
Ti5 0.00116 0.00513 -0.00083
Ti6 0.00066 0.00148 -0.00559
Br1 0.00193 -0.00087 -0.00122
Br2 -0.00136 -0.00039 0.00195
Br3 -0.00058 0.00012 -0.00083
Br4 0.00334 0.00014 0.00437
Br5 -0.00034 -0.00070 0.00059
Br6 0.00122 0.00051 0.00109
Br7 -0.00283 -0.00486 0.00000
Br8 -0.02072 -0.02630 -0.00512
Br9 -0.00190 0.00054 0.00288
Br10 -0.00060 0.00166 -0.00048
Br11 -0.00252 -0.00333 0.00077
Br12 0.00020 -0.00075 0.00180
Br13 -0.00070 0.00017 0.00019
Br14 0.00162 -0.00008 -0.00085
Br15 -0.07240 0.00015 -0.10470
Br16 0.00068 -0.00011 -0.00148
Br17 -0.00106 0.00177 0.00051
Br18 0.00286 -0.00115 -0.00522
Br19 0.00044 0.00034 0.00049
Br20 0.00276 0.00417 0.00011
Br21 0.03583 0.00010 -0.05802
Br22 0.00061 -0.00176 0.00019
Br23 -0.00342 -0.00398 0.00003
Br24 0.00146 -0.00035 -0.00069
Br25 -0.00053 0.00024 -0.00031
Br26 0.00120 -0.00070 -0.00148
Br27 -0.00093 0.00005 -0.00100
Br28 0.00033 -0.00047 0.00119
Br29 -0.00110 0.00146 -0.00021
Br30 -0.00022 -0.00017 0.00047
Br31 0.00007 0.00085 -0.00039
Br32 0.00284 0.00426 -0.00020
Br33 -0.00269 0.00069 0.00351
Br34 -0.01999 0.02537 -0.00487
Br35 -0.00298 -0.00288 -0.00079
Br36 0.00119 -0.00003 0.00198
Sn1 0.00051 0.00017 -0.00465
Sn2 -0.00567 0.00093 0.00281
Pb1 0.07913 0.00141 0.17324
```

### The modes' shifts

Each relaxed mode's eigenvector was applied to the two cells' dynamical matrices, which gives its frequency in each to first order and keeps the modes paired. The bulk modulus from the two cells is 0.1990/0.02400 = 8.3 GPa. For the highest mode the slope is (394.42 − 393.82)/0.1990 = 3.03 cm⁻¹ per GPa, and its Grüneisen parameter, the modulus times the slope over the frequency, is 8.3 × 3.03/394.1 = 0.06. An error bar is half the difference between the slopes from squeezing and from stretching, so it holds both the noise and the curvature.

| cm⁻¹ | Symmetry | Squeezed | Stretched | Slope (cm⁻¹ per GPa) | Grüneisen parameter | Kinetic energy and motion |
| --- | --- | --- | --- | --- | --- | --- |
| 26.16 | A | 26.94 | 25.40 | 7.77 ± 0.19 | 2.46 | Br 78% |
| 26.60 | A | 27.55 | 25.70 | 9.30 ± 0.18 | 2.90 | Br 83% |
| 27.00 | A | 27.76 | 26.26 | 7.55 ± 0.16 | 2.32 | Br 69%, Pb 24% |
| 28.16 | A | 29.07 | 27.28 | 9.03 ± 0.19 | 2.66 | Br 78% |
| 28.46 | A | 29.60 | 27.38 | 11.18 ± 0.22 | 3.26 | Br 83% |
| 28.88 | A | 29.86 | 27.95 | 9.61 ± 0.23 | 2.76 | Br 86% |
| 29.52 | A | 30.36 | 28.72 | 8.24 ± 0.18 | 2.31 | Br 88% |
| 31.41 | A | 32.49 | 30.37 | 10.62 ± 0.23 | 2.80 | Br 83% |
| 31.84 | A | 33.03 | 30.68 | 11.80 ± 0.29 | 3.07 | Br 83% |
| 32.19 | A | 33.26 | 31.16 | 10.55 ± 0.23 | 2.72 | Br 81% |
| 32.62 | A | 33.93 | 31.35 | 12.98 ± 0.31 | 3.30 | Br 81% |
| 33.03 | A | 34.32 | 31.79 | 12.74 ± 0.30 | 3.20 | Br 85% |
| 33.60 | A | 34.90 | 32.34 | 12.87 ± 0.32 | 3.18 | Br 83% |
| 34.77 | A | 36.05 | 33.52 | 12.70 ± 0.32 | 3.03 | Br 84% |
| 35.07 | A | 36.45 | 33.75 | 13.56 ± 0.33 | 3.21 | Br 84% |
| 35.56 | A | 36.89 | 34.28 | 13.13 ± 0.33 | 3.06 | Br 84% |
| 35.69 | A | 36.85 | 34.58 | 11.44 ± 0.27 | 2.66 | Br 82% |
| 36.10 | A | 37.44 | 34.80 | 13.24 ± 0.34 | 3.04 | Br 86% |
| 36.34 | A | 37.54 | 35.20 | 11.74 ± 0.25 | 2.68 | Br 88% |
| 37.21 | A | 38.43 | 36.04 | 12.00 ± 0.29 | 2.68 | Br 86% |
| 37.99 | A | 39.31 | 36.72 | 13.02 ± 0.31 | 2.84 | Br 88% |
| 38.23 | A | 39.63 | 36.89 | 13.78 ± 0.34 | 2.99 | Br 91% |
| 39.68 | A | 40.93 | 38.46 | 12.40 ± 0.33 | 2.59 | Br 88% |
| 40.33 | A | 41.68 | 39.03 | 13.33 ± 0.36 | 2.74 | Br 94% |
| 40.50 | A | 41.86 | 39.18 | 13.47 ± 0.36 | 2.76 | Br 91% |
| 40.82 | A | 42.20 | 39.48 | 13.70 ± 0.38 | 2.78 | Br 86% |
| 41.01 | A | 42.46 | 39.61 | 14.34 ± 0.39 | 2.90 | Br 93% |
| 41.21 | A | 42.59 | 39.88 | 13.61 ± 0.36 | 2.74 | Br 93% |
| 41.79 | A | 43.19 | 40.44 | 13.79 ± 0.37 | 2.74 | Br 93% |
| 42.88 | A | 44.40 | 41.41 | 15.00 ± 0.42 | 2.90 | Br 89% |
| 43.34 | A | 44.78 | 41.95 | 14.21 ± 0.39 | 2.72 | Br 93% |
| 43.72 | A | 45.02 | 42.47 | 12.82 ± 0.35 | 2.43 | Br 89% |
| 44.43 | A | 45.86 | 43.05 | 14.11 ± 0.41 | 2.63 | Br 90% |
| 44.97 | A | 46.31 | 43.67 | 13.26 ± 0.37 | 2.44 | Br 90% |
| 45.37 | A | 46.64 | 44.14 | 12.54 ± 0.35 | 2.29 | Br 97% |
| 45.57 | A | 47.18 | 44.02 | 15.89 ± 0.44 | 2.89 | Br 99% |
| 46.18 | A | 47.45 | 44.94 | 12.62 ± 0.37 | 2.27 | Br 97% |
| 46.76 | A | 48.14 | 45.43 | 13.64 ± 0.36 | 2.42 | Br 92% |
| 47.31 | A | 48.81 | 45.84 | 14.91 ± 0.42 | 2.61 | Br 95% |
| 47.99 | A | 49.52 | 46.49 | 15.23 ± 0.43 | 2.63 | Br 93% |
| 48.32 | A | 49.84 | 46.83 | 15.14 ± 0.44 | 2.60 | Br 95% |
| 48.81 | A | 50.34 | 47.32 | 15.20 ± 0.44 | 2.58 | Br 97% |
| 49.20 | A | 50.70 | 47.73 | 14.94 ± 0.45 | 2.52 | Br 91% |
| 50.17 | A | 51.77 | 48.63 | 15.81 ± 0.42 | 2.61 | Br 97% |
| 51.33 | A | 52.93 | 49.78 | 15.81 ± 0.45 | 2.55 | Br 93% |
| 51.60 | A | 53.18 | 50.07 | 15.66 ± 0.44 | 2.52 | Br 92% |
| 52.07 | A | 53.64 | 50.55 | 15.50 ± 0.44 | 2.47 | Br 95% |
| 53.04 | A | 54.68 | 51.45 | 16.23 ± 0.48 | 2.54 | Br 90% |
| 53.93 | A | 55.58 | 52.32 | 16.35 ± 0.49 | 2.51 | Br 92% |
| 55.37 | A | 57.09 | 53.70 | 17.03 ± 0.50 | 2.55 | Br 97% |
| 55.54 | A | 57.25 | 53.88 | 16.91 ± 0.50 | 2.52 | Br 98% |
| 62.59 | A | 63.33 | 61.88 | 7.29 ± 0.15 | 0.97 | Br 97% |
| 64.54 | A | 65.46 | 63.66 | 9.06 ± 0.17 | 1.16 | Br 98% |
| 66.91 | A | 67.28 | 66.56 | 3.61 ± 0.06 | 0.45 | Br 95% |
| 67.90 | A | 68.46 | 67.37 | 5.49 ± 0.09 | 0.67 | Br 96% |
| 69.93 | A | 70.42 | 69.47 | 4.77 ± 0.07 | 0.57 | Br 97% |
| 70.51 | A | 71.16 | 69.89 | 6.36 ± 0.10 | 0.75 | Br 92% |
| 71.58 | A | 72.17 | 71.02 | 5.75 ± 0.07 | 0.67 | Br 89% |
| 73.44 | A | 74.30 | 72.62 | 8.41 ± 0.16 | 0.95 | Br 93% |
| 74.07 | A | 75.01 | 73.18 | 9.20 ± 0.18 | 1.03 | Br 97% |
| 74.85 | A | 75.36 | 74.36 | 5.03 ± 0.05 | 0.56 | Br 98% |
| 75.92 | A | 76.57 | 75.30 | 6.40 ± 0.10 | 0.70 | Br 97% |
| 76.36 | A | 77.00 | 75.74 | 6.34 ± 0.09 | 0.69 | Br 98% |
| 77.28 | A | 78.01 | 76.60 | 7.08 ± 0.10 | 0.76 | Br 99% |
| 78.36 | A | 79.12 | 77.63 | 7.50 ± 0.13 | 0.79 | Br 99% |
| 78.79 | A | 79.68 | 77.95 | 8.72 ± 0.14 | 0.92 | Br 99% |
| 79.81 | A | 80.72 | 78.94 | 8.94 ± 0.16 | 0.93 | Br 99% |
| 80.02 | A | 80.89 | 79.20 | 8.50 ± 0.12 | 0.88 | Br 99% |
| 81.00 | A | 81.84 | 80.20 | 8.21 ± 0.15 | 0.84 | Br 98% |
| 81.29 | A | 82.20 | 80.42 | 8.95 ± 0.16 | 0.91 | Br 98% |
| 81.89 | A | 82.28 | 81.52 | 3.80 ± 0.03 | 0.39 | Br 85% |
| 82.27 | A | 83.16 | 81.43 | 8.68 ± 0.14 | 0.88 | Br 98% |
| 84.51 | A | 84.97 | 84.09 | 4.39 ± 0.03 | 0.43 | Br 88% |
| 84.64 | A | 84.85 | 84.44 | 2.08 ± 0.01 | 0.20 | Br 82% |
| 85.25 | A | 85.51 | 85.00 | 2.57 ± 0.01 | 0.25 | Br 84% |
| 85.73 | A | 86.21 | 85.28 | 4.66 ± 0.05 | 0.45 | Br 89% |
| 86.27 | A | 86.81 | 85.76 | 5.26 ± 0.06 | 0.51 | Br 90% |
| 87.07 | A | 87.29 | 86.86 | 2.16 ± 0.02 | 0.21 | Br 88% |
| 87.25 | A | 87.48 | 87.03 | 2.28 ± 0.03 | 0.22 | Br 88% |
| 87.50 | A | 87.92 | 87.11 | 4.06 ± 0.02 | 0.39 | Br 90% |
| 87.76 | A | 87.97 | 87.56 | 2.06 ± 0.01 | 0.19 | Br 88% |
| 88.01 | A | 88.14 | 87.90 | 1.21 ± 0.04 | 0.11 | Br 87% |
| 88.57 | A | 88.78 | 88.39 | 1.96 ± 0.02 | 0.18 | Br 88% |
| 88.70 | A | 88.87 | 88.55 | 1.60 ± 0.03 | 0.15 | Br 88% |
| 89.10 | A | 89.36 | 88.87 | 2.49 ± 0.05 | 0.23 | Br 88% |
| 89.26 | A | 89.45 | 89.09 | 1.79 ± 0.01 | 0.17 | Br 88% |
| 89.40 | A | 89.65 | 89.17 | 2.44 ± 0.02 | 0.23 | Br 88% |
| 89.67 | A | 89.91 | 89.45 | 2.32 ± 0.01 | 0.21 | Br 87% |
| 89.96 | A | 90.40 | 89.55 | 4.29 ± 0.04 | 0.40 | Br 88% |
| 90.15 | A | 90.63 | 89.70 | 4.68 ± 0.03 | 0.43 | Br 89% |
| 90.37 | A | 90.71 | 90.06 | 3.28 ± 0.01 | 0.30 | Br 87% |
| 90.71 | A | 90.98 | 90.46 | 2.64 ± 0.01 | 0.24 | Br 88% |
| 91.46 | A | 92.08 | 90.88 | 6.04 ± 0.06 | 0.55 | Br 89% |
| 92.19 | A | 92.79 | 91.64 | 5.79 ± 0.04 | 0.52 | Br 89% |
| 92.33 | A | 92.83 | 91.86 | 4.88 ± 0.04 | 0.44 | Br 89% |
| 93.03 | A | 93.57 | 92.54 | 5.20 ± 0.03 | 0.46 | Br 89% |
| 185.70 | A | 185.93 | 185.47 | 2.32 ± 0.04 | 0.10 | Br 100% |
| 212.32 | A | 212.57 | 212.08 | 2.47 ± 0.08 | 0.10 | Br 100%; stretches Sn–Br |
| 212.60 | A | 212.86 | 212.33 | 2.65 ± 0.08 | 0.10 | Br 100%; stretches Sn–Br |
| 220.29 | A | 220.59 | 220.00 | 2.93 ± 0.07 | 0.11 | Br 68%, Pb 32% |
| 220.85 | A | 221.18 | 220.53 | 3.25 ± 0.09 | 0.12 | Br 68%, Pb 32% |
| 221.51 | A | 221.86 | 221.19 | 3.36 ± 0.09 | 0.13 | Br 68%, Pb 32% |
| 230.93 | A | 231.20 | 230.67 | 2.67 ± 0.10 | 0.10 | Br 100% |
| 230.96 | A | 231.22 | 230.70 | 2.64 ± 0.10 | 0.09 | Br 100% |
| 231.03 | A | 231.32 | 230.73 | 2.95 ± 0.10 | 0.11 | Br 100% |
| 231.21 | A | 231.50 | 230.92 | 2.91 ± 0.10 | 0.10 | Br 100% |
| 231.41 | A | 231.72 | 231.10 | 3.13 ± 0.10 | 0.11 | Br 100% |
| 231.52 | A | 231.83 | 231.21 | 3.12 ± 0.12 | 0.11 | Br 100% |
| 266.25 | A | 266.45 | 266.06 | 1.94 ± 0.07 | 0.06 | Br 54%, Sn 46%; stretches Sn–Br |
| 268.72 | A | 268.91 | 268.54 | 1.89 ± 0.07 | 0.06 | Br 53%, Sn 47%; stretches Sn–Br |
| 269.35 | A | 269.56 | 269.14 | 2.12 ± 0.08 | 0.07 | Br 53%, Sn 47%; stretches Sn–Br |
| 269.97 | A | 270.21 | 269.74 | 2.39 ± 0.09 | 0.07 | Br 53%, Sn 47%; stretches Sn–Br |
| 270.58 | A | 270.78 | 270.38 | 2.02 ± 0.07 | 0.06 | Br 52%, Sn 48%; stretches Sn–Br |
| 271.91 | A | 272.17 | 271.65 | 2.62 ± 0.10 | 0.08 | Br 52%, Sn 47%; stretches Sn–Br |
| 377.56 | A | 377.69 | 377.41 | 1.38 ± 0.10 | 0.03 | Ti 73%, Br 27%; stretches Ti–Br |
| 378.05 | A | 378.22 | 377.88 | 1.70 ± 0.09 | 0.04 | Ti 73%, Br 27%; stretches Ti–Br |
| 378.97 | A | 379.15 | 378.78 | 1.85 ± 0.11 | 0.04 | Ti 73%, Br 27%; stretches Ti–Br |
| 380.11 | A | 380.31 | 379.91 | 1.99 ± 0.07 | 0.04 | Ti 73%, Br 27%; stretches Ti–Br |
| 380.95 | A | 381.17 | 380.73 | 2.17 ± 0.12 | 0.05 | Ti 73%, Br 27%; stretches Ti–Br |
| 381.22 | A | 381.41 | 381.02 | 1.97 ± 0.12 | 0.04 | Ti 73%, Br 27%; stretches Ti–Br |
| 382.61 | A | 382.78 | 382.43 | 1.72 ± 0.11 | 0.04 | Ti 73%, Br 27%; stretches Ti–Br |
| 383.81 | A | 384.02 | 383.59 | 2.14 ± 0.13 | 0.05 | Ti 73%, Br 27%; stretches Ti–Br |
| 385.29 | A | 385.48 | 385.08 | 2.02 ± 0.13 | 0.04 | Ti 73%, Br 27%; stretches Ti–Br |
| 386.06 | A | 386.29 | 385.83 | 2.31 ± 0.12 | 0.05 | Ti 73%, Br 27%; stretches Ti–Br |
| 387.60 | A | 387.82 | 387.38 | 2.20 ± 0.11 | 0.05 | Ti 73%, Br 26%; stretches Ti–Br |
| 388.01 | A | 388.24 | 387.77 | 2.37 ± 0.15 | 0.05 | Ti 73%, Br 27%; stretches Ti–Br |
| 389.75 | A | 389.99 | 389.51 | 2.44 ± 0.14 | 0.05 | Ti 73%, Br 27%; stretches Ti–Br |
| 390.48 | A | 390.75 | 390.21 | 2.73 ± 0.13 | 0.06 | Ti 74%, Br 26%; stretches Ti–Br |
| 391.22 | A | 391.49 | 390.94 | 2.78 ± 0.14 | 0.06 | Ti 74%, Br 26%; stretches Ti–Br |
| 392.45 | A | 392.71 | 392.18 | 2.70 ± 0.12 | 0.06 | Ti 74%, Br 26%; stretches Ti–Br |
| 393.09 | A | 393.35 | 392.81 | 2.72 ± 0.15 | 0.06 | Ti 74%, Br 26%; stretches Ti–Br |
| 394.12 | A | 394.42 | 393.82 | 3.03 ± 0.13 | 0.06 | Ti 74%, Br 26%; stretches Ti–Br |

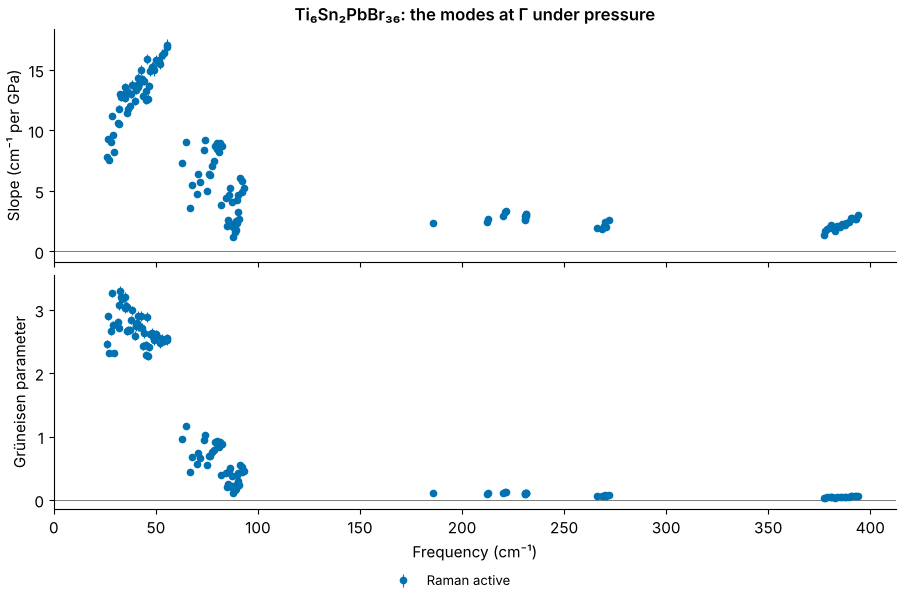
The slope with pressure (top) and the Grüneisen parameter (bottom) of each mode at Γ of ordering F1-10 (P1). An error bar is half the difference between the slopes from squeezing and from stretching.

The error bars are numerical, and rounded up. They leave out the functional's own error, which is usually the larger, and all effects of temperature.


```
Our DFT code, r²SCAN+rVV10, the forces in the squeezed cell: 45 atoms (P1 at rest), 3×3×3 k-points, 500 eV, 5 s (median of 271 runs) on one NVIDIA H100 GPU
Our DFT code, r²SCAN+rVV10, the forces in the stretched cell: 45 atoms (P1 at rest), 3×3×3 k-points, 500 eV, 5 s (median of 271 runs) on one NVIDIA H100 GPU
```

## Thermal conductivity of the lattice of polymorph F1

The phonons here are calculated in the learned interatomic potential that was used for the structure search.

Phonons carry heat in two ways. Each mode travels as a particle until it is scattered, which gives κ = Σ c·v·v·τ/V from its heat capacity c, group velocity v and lifetime τ. Where branches lie closer together than their widths, heat also passes between them like a wave. That second part, the coherence, comes from the terms of the Green–Kubo formula that join two different branches at one wave vector, each weighted by a Lorentzian of their difference in frequency with the sum of their widths. It is negligible in simple crystals, but its share grows with temperature, and it can dominate in large or soft cells. Both need the modes' widths, and so the cubic part of the energy.

Polymorph F1 is an ensemble of orderings. The values are for ordering F1-10 (P1, 45 atoms), ordering F1-1 (I222, 45 atoms), ordering F1-18 (P1, 45 atoms) and ordering F1-24 (P1, 45 atoms), which stand for 51%, 25%, 13% and 11% of its weight at 300 K, each for itself and for any uncalculated orderings that are assigned to it. Its values are their averages with those weights, scaled to add up to one, at every temperature, and a spread is their weighted standard deviation. Each is a periodic ordering, so disorder within a crystal isn't included.

### Ordering F1-10

The structure (45 atoms in the primitive cell) is at rest in the potential, and its harmonic constants come from a supercell of 1260 atoms.

#### How anharmonic it is

Six supercells were drawn at each temperature from the harmonic phonons' own distribution of displacements, with zero-point motion and without modes under 0.3 THz. The measure is the rms of the force that the harmonic constants miss, over the rms of the whole force. The test's supercell is smaller than the phonons', and has harmonic constants of its own. Perturbation theory is taken here to be rough where that passes 0.4.

| T (K) | All atoms | Ti | Br | Sn | Pb |
| --- | --- | --- | --- | --- | --- |
| 100 | 0.179 | 0.161 | 0.196 | 0.175 | 0.153 |
| 300 | 0.358 | 0.287 | 0.412 | 0.254 | 0.261 |
| 600 | 0.500 | 0.391 | 0.559 | 0.394 | 0.417 |

#### Third-order force constants

Each atom of the primitive cell was moved by ±0.03 Å along each axis, together with each atom within 7.03 Å of it, in a supercell of 135 atoms. That took 77,652 supercells. From the force F on a third atom, Φ = −[F(+,+) − F(+,−) − F(−,+) + F(−,−)]/(4h²), where h is the step. The constants were kept for the 50,895 ordered sets of three atoms, the first in the primitive cell, that all lie within that range of one another. They should not depend on the order of the three, and averaging over the orders changed them by 0.29%. They should also sum to zero over any one atom, since moving the whole crystal costs nothing. The cut-off breaks that rule slightly, and restoring it changed them by 0.36%.

#### Widths

A mode decays into two others, or merges with one, at a rate given by the golden rule, and its width is that rate over 2π. The sum runs over a mesh of 96 wave vectors, of which 52 are distinct, with tetrahedra for the conservation of energy. Natural isotopes add a width that doesn't depend on temperature. Widths here are full widths in THz, and a lifetime is τ = 1/(2π × width). These are the optical modes at Γ. The rule fails for a mode that is wider than its frequency, and overstates the isotopes' width in a flat branch. No separate long-range electric term is added to the phonons, so the splitting of longitudinal from transverse optical modes is missing at Γ and rough near it.

| Mode | THz | Width at 100 K | 300 K | 600 K | From isotopes | Lifetime at 300 K (ps) |
| --- | --- | --- | --- | --- | --- | --- |
| 4 | 0.77 | 0.0124 | 0.0383 | 0.0769 | 0.0000 | 4.15 |
| 5 | 0.78 | 0.0145 | 0.0449 | 0.0900 | 0.0001 | 3.54 |
| 6 | 0.80 | 0.0112 | 0.0347 | 0.0696 | 0.0001 | 4.58 |
| 7 | 0.83 | 0.0143 | 0.0443 | 0.0888 | 0.0001 | 3.59 |
| 8 | 0.84 | 0.0121 | 0.0374 | 0.0750 | 0.0001 | 4.25 |
| 9 | 0.86 | 0.0119 | 0.0370 | 0.0742 | 0.0001 | 4.30 |
| 10 | 0.87 | 0.0125 | 0.0387 | 0.0777 | 0.0001 | 4.10 |
| 11 | 0.93 | 0.0126 | 0.0392 | 0.0787 | 0.0001 | 4.05 |
| 12 | 0.93 | 0.0135 | 0.0420 | 0.0843 | 0.0001 | 3.78 |
| 13 | 0.95 | 0.0134 | 0.0416 | 0.0835 | 0.0001 | 3.82 |
| 14 | 0.96 | 0.0138 | 0.0430 | 0.0863 | 0.0001 | 3.69 |
| 15 | 0.97 | 0.0123 | 0.0382 | 0.0767 | 0.0001 | 4.15 |
| 16 | 0.98 | 0.0133 | 0.0413 | 0.0829 | 0.0001 | 3.84 |
| 17 | 1.03 | 0.0146 | 0.0455 | 0.0913 | 0.0001 | 3.49 |
| 18 | 1.03 | 0.0128 | 0.0398 | 0.0799 | 0.0001 | 3.99 |
| 19 | 1.04 | 0.0155 | 0.0483 | 0.0970 | 0.0001 | 3.29 |
| 20 | 1.05 | 0.0154 | 0.0480 | 0.0963 | 0.0002 | 3.31 |
| 21 | 1.06 | 0.0132 | 0.0411 | 0.0826 | 0.0001 | 3.86 |
| 22 | 1.07 | 0.0131 | 0.0408 | 0.0820 | 0.0003 | 3.87 |
| 23 | 1.10 | 0.0166 | 0.0516 | 0.1036 | 0.0002 | 3.07 |
| 24 | 1.11 | 0.0172 | 0.0534 | 0.1073 | 0.0003 | 2.96 |
| 25 | 1.12 | 0.0180 | 0.0560 | 0.1125 | 0.0002 | 2.83 |
| 26 | 1.16 | 0.0209 | 0.0653 | 0.1312 | 0.0002 | 2.43 |
| 27 | 1.17 | 0.0232 | 0.0725 | 0.1457 | 0.0002 | 2.19 |
| 28 | 1.19 | 0.0250 | 0.0780 | 0.1566 | 0.0002 | 2.04 |
| 29 | 1.20 | 0.0264 | 0.0824 | 0.1655 | 0.0002 | 1.93 |
| 30 | 1.20 | 0.0286 | 0.0890 | 0.1787 | 0.0002 | 1.78 |
| 31 | 1.21 | 0.0217 | 0.0675 | 0.1355 | 0.0003 | 2.35 |
| 32 | 1.22 | 0.0288 | 0.0895 | 0.1796 | 0.0003 | 1.77 |
| 33 | 1.25 | 0.0322 | 0.1001 | 0.2009 | 0.0003 | 1.59 |
| 34 | 1.27 | 0.0295 | 0.0920 | 0.1847 | 0.0003 | 1.72 |
| 35 | 1.28 | 0.0290 | 0.0907 | 0.1822 | 0.0002 | 1.75 |
| 36 | 1.30 | 0.0288 | 0.0898 | 0.1803 | 0.0003 | 1.76 |
| 37 | 1.32 | 0.0311 | 0.0969 | 0.1945 | 0.0002 | 1.64 |
| 38 | 1.32 | 0.0304 | 0.0950 | 0.1907 | 0.0005 | 1.67 |
| 39 | 1.33 | 0.0265 | 0.0831 | 0.1669 | 0.0003 | 1.91 |
| 40 | 1.34 | 0.0296 | 0.0925 | 0.1856 | 0.0006 | 1.71 |
| 41 | 1.38 | 0.0322 | 0.1003 | 0.2012 | 0.0003 | 1.58 |
| 42 | 1.40 | 0.0314 | 0.0973 | 0.1953 | 0.0005 | 1.63 |
| 43 | 1.41 | 0.0297 | 0.0922 | 0.1849 | 0.0003 | 1.72 |
| 44 | 1.42 | 0.0341 | 0.1055 | 0.2117 | 0.0005 | 1.50 |
| 45 | 1.43 | 0.0309 | 0.0956 | 0.1918 | 0.0003 | 1.66 |
| 46 | 1.44 | 0.0342 | 0.1055 | 0.2115 | 0.0002 | 1.51 |
| 47 | 1.46 | 0.0332 | 0.1027 | 0.2061 | 0.0003 | 1.54 |
| 48 | 1.50 | 0.0356 | 0.1094 | 0.2192 | 0.0002 | 1.45 |
| 49 | 1.52 | 0.0393 | 0.1203 | 0.2412 | 0.0002 | 1.32 |
| 50 | 1.53 | 0.0384 | 0.1179 | 0.2363 | 0.0007 | 1.34 |
| 51 | 1.56 | 0.0465 | 0.1421 | 0.2847 | 0.0001 | 1.12 |
| 52 | 1.58 | 0.0469 | 0.1430 | 0.2864 | 0.0002 | 1.11 |
| 53 | 1.61 | 0.0431 | 0.1315 | 0.2633 | 0.0005 | 1.21 |
| 54 | 1.62 | 0.0396 | 0.1209 | 0.2421 | 0.0007 | 1.31 |
| 55 | 1.92 | 0.0377 | 0.1124 | 0.2246 | 0.0023 | 1.39 |
| 56 | 1.97 | 0.0435 | 0.1291 | 0.2580 | 0.0009 | 1.22 |
| 57 | 2.05 | 0.0359 | 0.1062 | 0.2121 | 0.0019 | 1.47 |
| 58 | 2.08 | 0.0295 | 0.0872 | 0.1742 | 0.0000 | 1.83 |
| 59 | 2.12 | 0.0369 | 0.1091 | 0.2179 | 0.0002 | 1.46 |
| 60 | 2.16 | 0.0379 | 0.1120 | 0.2236 | 0.0012 | 1.41 |
| 61 | 2.21 | 0.0383 | 0.1129 | 0.2253 | 0.0010 | 1.40 |
| 62 | 2.23 | 0.0476 | 0.1402 | 0.2800 | 0.0004 | 1.13 |
| 63 | 2.25 | 0.0423 | 0.1245 | 0.2486 | 0.0007 | 1.27 |
| 64 | 2.26 | 0.0460 | 0.1352 | 0.2700 | 0.0014 | 1.17 |
| 65 | 2.29 | 0.0482 | 0.1416 | 0.2826 | 0.0015 | 1.11 |
| 66 | 2.31 | 0.0497 | 0.1461 | 0.2917 | 0.0009 | 1.08 |
| 67 | 2.32 | 0.0511 | 0.1502 | 0.2998 | 0.0023 | 1.04 |
| 68 | 2.34 | 0.0590 | 0.1733 | 0.3459 | 0.0016 | 0.910 |
| 69 | 2.36 | 0.0682 | 0.2001 | 0.3993 | 0.0013 | 0.790 |
| 70 | 2.38 | 0.0753 | 0.2209 | 0.4408 | 0.0005 | 0.719 |
| 71 | 2.39 | 0.0677 | 0.1984 | 0.3959 | 0.0020 | 0.794 |
| 72 | 2.42 | 0.0681 | 0.1994 | 0.3980 | 0.0006 | 0.796 |
| 73 | 2.43 | 0.0674 | 0.1975 | 0.3940 | 0.0008 | 0.803 |
| 74 | 2.45 | 0.0782 | 0.2290 | 0.4570 | 0.0004 | 0.694 |
| 75 | 2.52 | 0.0277 | 0.0810 | 0.1615 | 0.0021 | 1.92 |
| 76 | 2.55 | 0.0578 | 0.1690 | 0.3372 | 0.0005 | 0.939 |
| 77 | 2.58 | 0.0253 | 0.0740 | 0.1476 | 0.0038 | 2.04 |
| 78 | 2.59 | 0.0279 | 0.0815 | 0.1625 | 0.0014 | 1.92 |
| 79 | 2.60 | 0.0278 | 0.0810 | 0.1616 | 0.0034 | 1.89 |
| 80 | 2.61 | 0.0269 | 0.0784 | 0.1565 | 0.0013 | 2.00 |
| 81 | 2.63 | 0.0273 | 0.0796 | 0.1587 | 0.0030 | 1.93 |
| 82 | 2.63 | 0.0250 | 0.0730 | 0.1456 | 0.0060 | 2.02 |
| 83 | 2.64 | 0.0256 | 0.0746 | 0.1488 | 0.0017 | 2.08 |
| 84 | 2.65 | 0.0233 | 0.0680 | 0.1355 | 0.0019 | 2.28 |
| 85 | 2.65 | 0.0209 | 0.0609 | 0.1214 | 0.0041 | 2.45 |
| 86 | 2.67 | 0.0349 | 0.1017 | 0.2027 | 0.0032 | 1.52 |
| 87 | 2.67 | 0.0246 | 0.0716 | 0.1428 | 0.0021 | 2.16 |
| 88 | 2.68 | 0.0319 | 0.0929 | 0.1853 | 0.0032 | 1.66 |
| 89 | 2.68 | 0.0322 | 0.0937 | 0.1869 | 0.0026 | 1.65 |
| 90 | 2.69 | 0.0304 | 0.0885 | 0.1765 | 0.0038 | 1.73 |
| 91 | 2.70 | 0.0313 | 0.0912 | 0.1819 | 0.0036 | 1.68 |
| 92 | 2.71 | 0.0325 | 0.0948 | 0.1890 | 0.0016 | 1.65 |
| 93 | 2.71 | 0.0300 | 0.0873 | 0.1741 | 0.0015 | 1.79 |
| 94 | 2.73 | 0.0182 | 0.0530 | 0.1057 | 0.0084 | 2.59 |
| 95 | 2.74 | 0.0338 | 0.0984 | 0.1962 | 0.0016 | 1.59 |
| 96 | 2.76 | 0.0414 | 0.1205 | 0.2404 | 0.0027 | 1.29 |
| 97 | 2.77 | 0.0339 | 0.0988 | 0.1969 | 0.0041 | 1.55 |
| 98 | 2.78 | 0.0375 | 0.1090 | 0.2174 | 0.0012 | 1.44 |
| 99 | 2.79 | 0.0376 | 0.1093 | 0.2180 | 0.0041 | 1.40 |
| 100 | 5.88 | 0.0043 | 0.0144 | 0.0291 | 0.0000 | 11.1 |
| 101 | 6.62 | 0.0000 | 0.0001 | 0.0002 | the rule fails | none |
| 102 | 6.63 | 0.0001 | 0.0002 | 0.0003 | the rule fails | none |
| 103 | 6.99 | 0.0019 | 0.0053 | 0.0105 | 0.0238 | 5.46 |
| 104 | 7.00 | 0.0001 | 0.0002 | 0.0004 | the rule fails | none |
| 105 | 7.00 | 0.0009 | 0.0026 | 0.0052 | 0.1522 | 1.03 |
| 106 | 7.00 | 0.0005 | 0.0014 | 0.0027 | 0.1946 | 0.812 |
| 107 | 7.00 | 0.0019 | 0.0054 | 0.0106 | 0.1321 | 1.16 |
| 108 | 7.01 | 0.0004 | 0.0010 | 0.0020 | the rule fails | none |
| 109 | 7.01 | 0.0012 | 0.0033 | 0.0065 | 0.0409 | 3.60 |
| 110 | 7.01 | 0.0006 | 0.0017 | 0.0033 | 0.1378 | 1.14 |
| 111 | 7.02 | 0.0007 | 0.0018 | 0.0036 | 0.1242 | 1.26 |
| 112 | 8.32 | 0.0003 | 0.0009 | 0.0018 | 0.0000 | 172 |
| 113 | 8.40 | 0.0002 | 0.0005 | 0.0009 | 0.1924 | 0.825 |
| 114 | 8.41 | 0.0002 | 0.0006 | 0.0012 | 0.0000 | 251 |
| 115 | 8.43 | 0.0002 | 0.0006 | 0.0012 | 0.0956 | 1.65 |
| 116 | 8.45 | 0.0002 | 0.0006 | 0.0011 | 0.1720 | 0.922 |
| 117 | 8.48 | 0.0003 | 0.0009 | 0.0017 | 0.0675 | 2.33 |
| 118 | 11.46 | 0.0009 | 0.0027 | 0.0055 | 0.0007 | 46.5 |
| 119 | 11.48 | 0.0008 | 0.0026 | 0.0051 | 0.0635 | 2.41 |
| 120 | 11.50 | 0.0009 | 0.0030 | 0.0060 | 0.0435 | 3.43 |
| 121 | 11.54 | 0.0007 | 0.0023 | 0.0047 | 0.1690 | 0.929 |
| 122 | 11.58 | 0.0006 | 0.0020 | 0.0040 | 0.0023 | 36.7 |
| 123 | 11.58 | 0.0004 | 0.0012 | 0.0024 | 0.0650 | 2.40 |
| 124 | 11.62 | 0.0007 | 0.0021 | 0.0043 | 0.0711 | 2.17 |
| 125 | 11.67 | 0.0006 | 0.0019 | 0.0039 | 0.0679 | 2.28 |
| 126 | 11.72 | 0.0003 | 0.0010 | 0.0021 | 0.1081 | 1.46 |
| 127 | 11.74 | 0.0004 | 0.0012 | 0.0023 | 0.0726 | 2.16 |
| 128 | 11.81 | 0.0003 | 0.0010 | 0.0019 | 0.0647 | 2.43 |
| 129 | 11.81 | 0.0003 | 0.0008 | 0.0016 | 0.0542 | 2.90 |
| 130 | 11.87 | 0.0003 | 0.0010 | 0.0019 | 0.0868 | 1.81 |
| 131 | 11.90 | 0.0003 | 0.0008 | 0.0015 | 0.0079 | 18.3 |
| 132 | 11.92 | 0.0004 | 0.0012 | 0.0023 | 0.0671 | 2.33 |
| 133 | 11.96 | 0.0008 | 0.0024 | 0.0047 | 0.1069 | 1.46 |
| 134 | 11.98 | 0.0005 | 0.0015 | 0.0029 | 0.0420 | 3.66 |
| 135 | 12.01 | 0.0010 | 0.0028 | 0.0056 | 0.0525 | 2.87 |

Over the whole mesh at 300 K, with the branches numbered by frequency and the means weighted by heat capacity:

| Branch | Mean THz | Heat capacity (kJ/(m³ K)) | Mean speed (km/s) | Mean width (THz) | Particle conductivity (mW/(m K)) |
| --- | --- | --- | --- | --- | --- |
| 1 | 0.43 | 9.0 | 0.976 | 0.0274 | 23.6 |
| 2 | 0.48 | 9.0 | 0.921 | 0.0271 | 19.4 |
| 3 | 0.59 | 9.0 | 0.914 | 0.0316 | 24.3 |
| 4 | 0.66 | 9.1 | 0.555 | 0.0360 | 5.4 |
| 5 | 0.71 | 9.1 | 0.390 | 0.0367 | 2.6 |
| 6 | 0.74 | 9.1 | 0.338 | 0.0368 | 2.2 |
| 7 | 0.77 | 9.1 | 0.331 | 0.0370 | 1.9 |
| 8 | 0.80 | 9.1 | 0.241 | 0.0374 | 1.0 |
| 9 | 0.82 | 9.1 | 0.253 | 0.0383 | 1.1 |
| 10 | 0.84 | 9.1 | 0.297 | 0.0384 | 1.4 |
| 11 | 0.87 | 9.1 | 0.251 | 0.0389 | 1.0 |
| 12 | 0.88 | 9.1 | 0.295 | 0.0394 | 1.4 |
| 13 | 0.90 | 9.1 | 0.269 | 0.0396 | 1.2 |
| 14 | 0.92 | 9.1 | 0.217 | 0.0393 | 0.8 |
| 15 | 0.94 | 9.1 | 0.236 | 0.0411 | 1.0 |
| 16 | 0.97 | 9.1 | 0.233 | 0.0420 | 0.8 |
| 17 | 0.99 | 9.1 | 0.263 | 0.0429 | 1.1 |
| 18 | 1.01 | 9.1 | 0.216 | 0.0478 | 0.7 |
| 19 | 1.03 | 9.0 | 0.198 | 0.0494 | 0.6 |
| 20 | 1.05 | 9.0 | 0.178 | 0.0524 | 0.4 |
| 21 | 1.07 | 9.0 | 0.162 | 0.0546 | 0.3 |
| 22 | 1.08 | 9.0 | 0.151 | 0.0561 | 0.3 |
| 23 | 1.10 | 9.0 | 0.141 | 0.0583 | 0.2 |
| 24 | 1.11 | 9.0 | 0.126 | 0.0600 | 0.2 |
| 25 | 1.13 | 9.0 | 0.167 | 0.0624 | 0.3 |
| 26 | 1.14 | 9.0 | 0.127 | 0.0651 | 0.2 |
| 27 | 1.16 | 9.0 | 0.139 | 0.0690 | 0.2 |
| 28 | 1.17 | 9.0 | 0.150 | 0.0717 | 0.2 |
| 29 | 1.19 | 9.0 | 0.169 | 0.0743 | 0.2 |
| 30 | 1.21 | 9.0 | 0.143 | 0.0776 | 0.2 |
| 31 | 1.23 | 9.0 | 0.144 | 0.0812 | 0.2 |
| 32 | 1.24 | 9.0 | 0.134 | 0.0832 | 0.1 |
| 33 | 1.26 | 9.0 | 0.114 | 0.0851 | 0.1 |
| 34 | 1.28 | 9.0 | 0.130 | 0.0865 | 0.1 |
| 35 | 1.29 | 9.0 | 0.103 | 0.0874 | 0.1 |
| 36 | 1.31 | 9.0 | 0.102 | 0.0897 | 0.1 |
| 37 | 1.32 | 9.0 | 0.095 | 0.0913 | 0.1 |
| 38 | 1.34 | 9.0 | 0.099 | 0.0931 | 0.1 |
| 39 | 1.35 | 9.0 | 0.127 | 0.0928 | 0.1 |
| 40 | 1.37 | 9.0 | 0.102 | 0.0943 | 0.1 |
| 41 | 1.38 | 9.0 | 0.098 | 0.0957 | 0.1 |
| 42 | 1.40 | 9.0 | 0.101 | 0.0976 | 0.1 |
| 43 | 1.41 | 9.0 | 0.112 | 0.1013 | 0.1 |
| 44 | 1.43 | 9.0 | 0.105 | 0.1017 | 0.1 |
| 45 | 1.44 | 9.0 | 0.100 | 0.1042 | 0.1 |
| 46 | 1.46 | 9.0 | 0.103 | 0.1065 | 0.1 |
| 47 | 1.48 | 9.0 | 0.081 | 0.1086 | 0.0 |
| 48 | 1.49 | 9.0 | 0.094 | 0.1114 | 0.1 |
| 49 | 1.51 | 9.0 | 0.100 | 0.1146 | 0.1 |
| 50 | 1.53 | 9.0 | 0.093 | 0.1183 | 0.0 |
| 51 | 1.55 | 9.0 | 0.094 | 0.1209 | 0.0 |
| 52 | 1.57 | 9.0 | 0.097 | 0.1228 | 0.0 |
| 53 | 1.60 | 9.0 | 0.084 | 0.1310 | 0.0 |
| 54 | 1.62 | 9.0 | 0.074 | 0.1310 | 0.0 |
| 55 | 1.93 | 9.0 | 0.125 | 0.1210 | 0.1 |
| 56 | 1.97 | 9.0 | 0.151 | 0.1137 | 0.1 |
| 57 | 2.05 | 9.0 | 0.115 | 0.1198 | 0.1 |
| 58 | 2.11 | 9.0 | 0.100 | 0.1032 | 0.1 |
| 59 | 2.14 | 9.0 | 0.126 | 0.1162 | 0.1 |
| 60 | 2.16 | 9.0 | 0.119 | 0.1196 | 0.1 |
| 61 | 2.20 | 9.0 | 0.112 | 0.1228 | 0.1 |
| 62 | 2.22 | 9.0 | 0.080 | 0.1175 | 0.0 |
| 63 | 2.24 | 9.0 | 0.089 | 0.1268 | 0.0 |
| 64 | 2.26 | 9.0 | 0.084 | 0.1394 | 0.0 |
| 65 | 2.28 | 9.0 | 0.077 | 0.1472 | 0.0 |
| 66 | 2.30 | 9.0 | 0.090 | 0.1540 | 0.0 |
| 67 | 2.32 | 9.0 | 0.102 | 0.1616 | 0.0 |
| 68 | 2.34 | 9.0 | 0.091 | 0.1708 | 0.0 |
| 69 | 2.35 | 9.0 | 0.103 | 0.1791 | 0.0 |
| 70 | 2.37 | 9.0 | 0.114 | 0.1847 | 0.0 |
| 71 | 2.39 | 9.0 | 0.101 | 0.1902 | 0.0 |
| 72 | 2.41 | 9.0 | 0.118 | 0.1966 | 0.0 |
| 73 | 2.44 | 9.0 | 0.094 | 0.1933 | 0.0 |
| 74 | 2.46 | 9.0 | 0.121 | 0.1917 | 0.0 |
| 75 | 2.51 | 8.9 | 0.133 | 0.1649 | 0.1 |
| 76 | 2.55 | 8.9 | 0.085 | 0.1083 | 0.0 |
| 77 | 2.58 | 8.9 | 0.047 | 0.0763 | 0.0 |
| 78 | 2.60 | 8.9 | 0.036 | 0.0855 | 0.0 |
| 79 | 2.60 | 8.9 | 0.045 | 0.0813 | 0.0 |
| 80 | 2.62 | 8.9 | 0.049 | 0.0797 | 0.0 |
| 81 | 2.63 | 8.9 | 0.038 | 0.0814 | 0.0 |
| 82 | 2.63 | 8.9 | 0.042 | 0.0828 | 0.0 |
| 83 | 2.64 | 8.9 | 0.042 | 0.0880 | 0.0 |
| 84 | 2.65 | 8.9 | 0.035 | 0.0850 | 0.0 |
| 85 | 2.66 | 8.9 | 0.046 | 0.0880 | 0.0 |
| 86 | 2.67 | 8.9 | 0.046 | 0.0928 | 0.0 |
| 87 | 2.68 | 8.9 | 0.035 | 0.0932 | 0.0 |
| 88 | 2.68 | 8.9 | 0.044 | 0.0914 | 0.0 |
| 89 | 2.69 | 8.9 | 0.050 | 0.0888 | 0.0 |
| 90 | 2.70 | 8.9 | 0.047 | 0.0927 | 0.0 |
| 91 | 2.71 | 8.9 | 0.052 | 0.0930 | 0.0 |
| 92 | 2.72 | 8.9 | 0.039 | 0.0978 | 0.0 |
| 93 | 2.72 | 8.9 | 0.035 | 0.0984 | 0.0 |
| 94 | 2.73 | 8.9 | 0.034 | 0.0930 | 0.0 |
| 95 | 2.74 | 8.9 | 0.040 | 0.0985 | 0.0 |
| 96 | 2.75 | 8.9 | 0.037 | 0.1080 | 0.0 |
| 97 | 2.76 | 8.9 | 0.045 | 0.1025 | 0.0 |
| 98 | 2.77 | 8.9 | 0.045 | 0.1091 | 0.0 |
| 99 | 2.79 | 8.9 | 0.043 | 0.1102 | 0.0 |
| 100 | 5.87 | 8.4 | 0.013 | 0.3773 | 0.0 |
| 101 | 6.62 | 8.3 | 0.006 | the rule fails | 0.0 |
| 102 | 6.63 | 8.3 | 0.005 | the rule fails | 0.0 |
| 103 | 7.00 | 8.2 | 0.016 | 0.2968 | 0.0 |
| 104 | 7.00 | 8.2 | 0.011 | the rule fails | 0.0 |
| 105 | 7.00 | 8.2 | 0.017 | 0.1971 | 0.0 |
| 106 | 7.00 | 8.2 | 0.015 | 0.2148 | 0.0 |
| 107 | 7.01 | 8.2 | 0.015 | 0.2983 | 0.0 |
| 108 | 7.01 | 8.2 | 0.019 | the rule fails | 0.0 |
| 109 | 7.02 | 8.2 | 0.020 | 0.1564 | 0.0 |
| 110 | 7.02 | 8.2 | 0.018 | 0.3966 | 0.0 |
| 111 | 7.04 | 8.2 | 0.058 | 0.0960 | 0.0 |
| 112 | 8.34 | 7.8 | 0.099 | 0.1309 | 0.3 |
| 113 | 8.39 | 7.8 | 0.037 | 0.3060 | 0.0 |
| 114 | 8.42 | 7.8 | 0.039 | 0.3183 | 0.0 |
| 115 | 8.45 | 7.8 | 0.053 | 0.1505 | 0.0 |
| 116 | 8.47 | 7.8 | 0.085 | 0.1278 | 0.1 |
| 117 | 8.51 | 7.8 | 0.120 | 0.0897 | 0.1 |
| 118 | 11.50 | 6.9 | 0.138 | 0.0879 | 0.1 |
| 119 | 11.52 | 6.9 | 0.117 | 0.1059 | 0.1 |
| 120 | 11.55 | 6.9 | 0.094 | 0.1295 | 0.0 |
| 121 | 11.57 | 6.9 | 0.081 | 0.1269 | 0.0 |
| 122 | 11.59 | 6.9 | 0.096 | 0.1318 | 0.1 |
| 123 | 11.61 | 6.9 | 0.100 | 0.1326 | 0.1 |
| 124 | 11.65 | 6.8 | 0.133 | 0.0722 | 0.1 |
| 125 | 11.68 | 6.8 | 0.167 | 0.0759 | 0.2 |
| 126 | 11.71 | 6.8 | 0.166 | 0.0766 | 0.2 |
| 127 | 11.75 | 6.8 | 0.134 | 0.0788 | 0.1 |
| 128 | 11.79 | 6.8 | 0.165 | 0.0752 | 0.2 |
| 129 | 11.83 | 6.8 | 0.185 | 0.0596 | 0.3 |
| 130 | 11.87 | 6.8 | 0.147 | 0.0858 | 0.2 |
| 131 | 11.93 | 6.8 | 0.166 | 0.0856 | 0.6 |
| 132 | 11.96 | 6.7 | 0.162 | 0.0865 | 0.2 |
| 133 | 12.01 | 6.7 | 0.231 | 0.0600 | 0.6 |
| 134 | 12.06 | 6.7 | 0.193 | 0.0793 | 0.4 |
| 135 | 12.12 | 6.7 | 0.345 | 0.0507 | 1.6 |

The heat capacity comes to 1.16 MJ/(m³ K), and the last column to 0.103 W/(m K). The mean mode moves at 0.14 km/s and has a width of 0.13 THz, against a mean spacing between branches of 12.19/135 = 0.090 THz. Weighted by the particle conductivity, the median speed is 1.05 km/s, the median lifetime 5.5 ps and the median mean free path 5.8 nm.

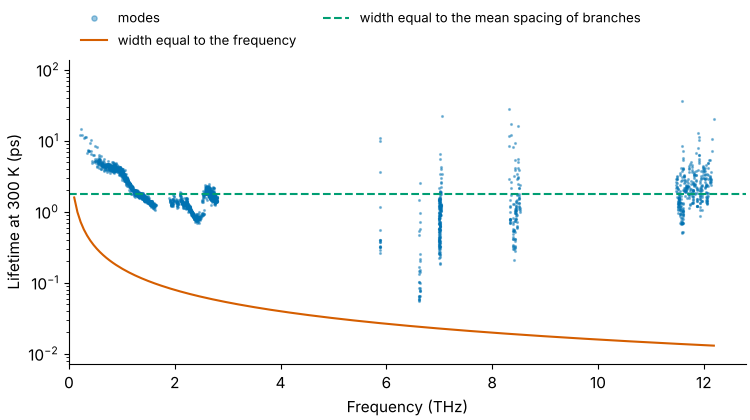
The lifetimes at 300 K of 2,500 modes of ordering F1-10, picked at random from the mesh's distinct wave vectors. Modes below the dashed line overlap their neighbours, as do some above it where branches crowd. Below the solid line a mode would hardly oscillate, and none of those drawn lies there. The short lifetimes in flat branches from 6.6 THz up are probably artefacts of the rule for isotopes, which fails there.

#### The conductivity

Conductivities are in W/(m K). x, y and z are the Cartesian axes in which the conventional cell's unit vectors are a = (−1.000, 0.000, 0.001), b = (−0.421, −0.007, −0.907), c = (−0.421, −0.907, 0.000).

| T (K) | xx | yy | zz | yz | xz | xy | Mean as particles | Mean between branches | Mean in total | Width ÷ frequency, capped at 100%, mean by heat capacity |
| --- | --- | --- | --- | --- | --- | --- | --- | --- | --- | --- |
| 50 | 0.743 | 0.685 | 0.672 | −0.007 | 0.001 | 0.049 | 0.625 | 0.075 | 0.700 | 0.9% |
| 100 | 0.419 | 0.398 | 0.390 | 0.000 | 0.002 | 0.024 | 0.297 | 0.105 | 0.402 | 1.7% |
| 150 | 0.324 | 0.314 | 0.308 | 0.000 | 0.002 | 0.017 | 0.199 | 0.117 | 0.315 | 2.3% |
| 200 | 0.279 | 0.272 | 0.268 | 0.000 | 0.001 | 0.013 | 0.150 | 0.122 | 0.273 | 2.9% |
| 300 | 0.232 | 0.230 | 0.226 | 0.000 | 0.001 | 0.009 | 0.103 | 0.126 | 0.229 | 4.2% |
| 400 | 0.208 | 0.207 | 0.204 | 0.000 | 0.001 | 0.008 | 0.079 | 0.127 | 0.206 | 5.5% |
| 500 | 0.193 | 0.192 | 0.190 | −0.001 | 0.001 | 0.006 | 0.065 | 0.127 | 0.192 | 6.8% |
| 600 | 0.184 | 0.182 | 0.180 | −0.001 | 0.001 | 0.006 | 0.055 | 0.127 | 0.182 | 8.2% |
| 750 | 0.174 | 0.172 | 0.170 | −0.001 | 0.001 | 0.005 | 0.045 | 0.127 | 0.172 | 10.2% |
| 900 | 0.167 | 0.166 | 0.164 | −0.001 | 0.001 | 0.004 | 0.038 | 0.127 | 0.166 | 12.2% |

At 300 K the principal values are 0.221, 0.226 and 0.240, and the terms between branches give 55% of the mean. From 300 to 600 K the mean goes as T to the power −0.33, where particles with a classical heat capacity would give −1. The value at 50 K hangs on few modes, and is the least sure.

With the heat capacity C, the mean conductivity gives the diffusivity κ/C, which sets how fast a change of temperature spreads, and the effusivity √(κC), which sets how much heat a surface takes up.

| T (K) | κ (W/(m K)) | C (MJ/(m³ K)) | Diffusivity (mm²/s) | Effusivity (W √s/(m² K)) |
| --- | --- | --- | --- | --- |
| 100 | 0.402 | 0.922 | 0.437 | 610 |
| 300 | 0.229 | 1.16 | 0.198 | 520 |
| 600 | 0.182 | 1.21 | 0.151 | 470 |

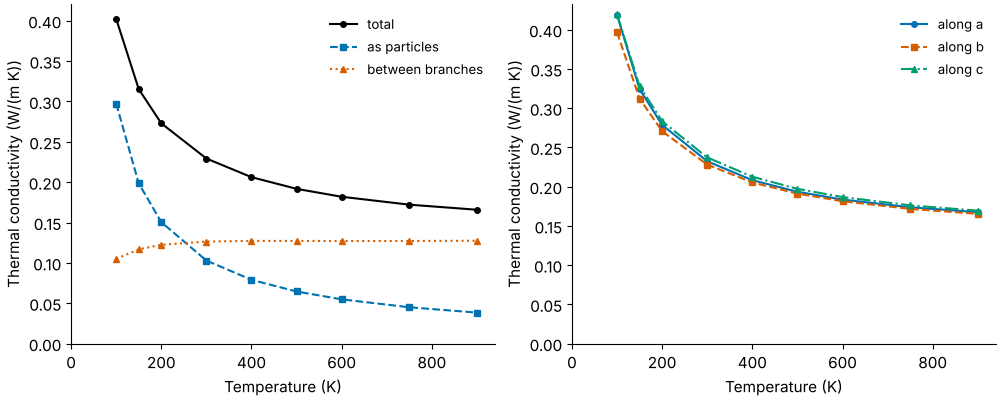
The lattice's thermal conductivity of ordering F1-10, from the first run (on a mesh, with Lorentzian lines), as the mean over directions with its two parts (left), and in total along the conventional cell's axes (right).

#### Which phonons carry it

| Frequency (THz) | Particle conductivity at 300 K (mW/(m K)) |
| --- | --- |
| 0.00 to 0.61 | 63.2 |
| 0.61 to 1.22 | 30.9 |
| 1.22 to 1.83 | 1.7 |
| 1.83 to 2.44 | 1.0 |
| 2.44 to 3.05 | 0.4 |
| 3.05 to 3.66 | 0.0 |
| 3.66 to 4.27 | 0.0 |
| 4.27 to 4.88 | 0.0 |
| 4.88 to 5.49 | 0.0 |
| 5.49 to 6.10 | 0.0 |
| 6.10 to 6.71 | 0.0 |
| 6.71 to 7.31 | 0.0 |
| 7.31 to 7.92 | 0.0 |
| 7.92 to 8.53 | 0.4 |
| 8.53 to 9.14 | 0.0 |
| 9.14 to 9.75 | 0.0 |
| 9.75 to 10.36 | 0.0 |
| 10.36 to 10.97 | 0.0 |
| 10.97 to 11.58 | 0.3 |
| 11.58 to 12.19 | 4.9 |

| Mean free path up to (nm) | Share of the particle conductivity |
| --- | --- |
| 0.12 | 0.6% |
| 0.24 | 2.2% |
| 0.48 | 5.0% |
| 0.96 | 9.2% |
| 1.9 | 19.7% |
| 3.9 | 33.8% |
| 7.7 | 59.3% |
| 15 | 81.6% |
| 31 | 99.8% |

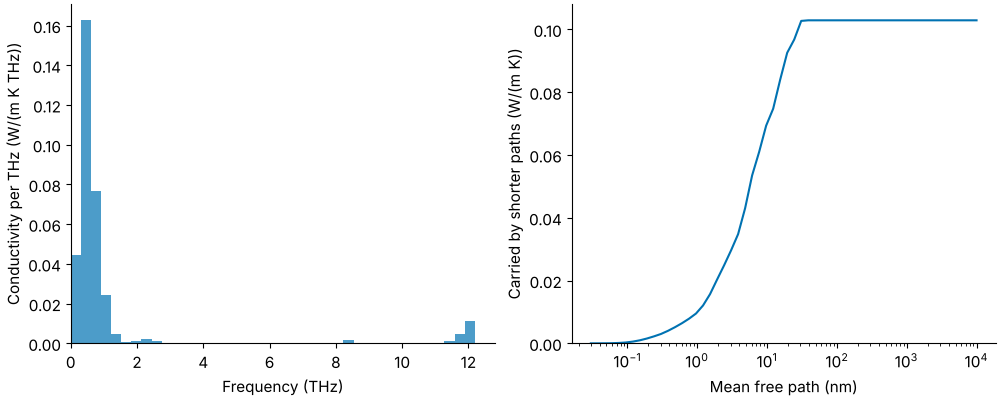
Which phonons of ordering F1-10 carry the particle part of the conductivity at 300 K, by frequency (left) and accumulated over mean free path (right). Half of it comes from under 0.5 THz, and half from paths shorter than 5.8 nm.

Walls a distance L apart add a rate of about v/L to each mode. This is the mean conductivity with them, taking the terms between branches as unchanged, beside that of an isotopically pure crystal.

| T (K) | Large crystal | L = 10 nm | L = 30 nm | L = 100 nm | L = 1,000 nm | No isotopes |
| --- | --- | --- | --- | --- | --- | --- |
| 100 | 0.402 | 0.220 | 0.285 | 0.347 | 0.395 | unbounded in this theory |
| 300 | 0.229 | 0.190 | 0.210 | 0.222 | 0.228 | unbounded in this theory |
| 600 | 0.182 | 0.168 | 0.176 | 0.180 | 0.182 | unbounded in this theory |

#### Convergence

At 300 K, as means over directions in W/(m K):

| Run | Wave vectors | Range of the constants (Å) | As particles | Between branches | Total |
| --- | --- | --- | --- | --- | --- |
| Main | 96 | 7.03 | 0.103 | 0.126 | 0.229 |
| Coarser mesh | 36 | 7.03 | 0.099 | 0.123 | 0.223 |
| Coarser mesh and shorter range | 36 | 5.80 | 0.109 | 0.123 | 0.233 |

The potential was tested against r²SCAN+rVV10 in a cell of 45 atoms of ordering F1-10, at rest and with every atom moved at random by about 0.06 Å along each axis, one way and then the opposite way. The part of the forces that changes sign is harmonic, and the part that keeps its sign is anharmonic.

| Part | DFT's rms force (eV/Å) | The potential's over DFT's, by least squares | Rms miss |
| --- | --- | --- | --- |
| Harmonic | 0.7784 | 0.99 | 2% |
| Anharmonic | 0.1935 | 1.00 | 2% |

The runs' differences give an error bar on the mean at 300 K. Where the finer mesh gives more, what a mesh misses is taken to go as its spacing. The particle part goes as the harmonic constants to the power 3.5, over the square of the cubic ones, and the coherence roughly as the root of the harmonic ones. Scaling each set to match DFT's forces gives the last two rows.

| Source | Arithmetic | Change (W/(m K)) |
| --- | --- | --- |
| Mesh, carried on to an endless one | (0.229 − 0.223)/(∛(96/36) − 1) | 0.016 |
| Range of the constants | 0.233 − 0.223 | 0.010 |
| The potential against DFT, in the particle part | 0.103 × (1.00²/0.99^3.5 − 1) | 0.004 |
| The potential against DFT, in the coherence | 0.126 × (1/√0.99 − 1) | 0.001 |

The root of the sum of their squares is 0.019 W/(m K).

A finite mesh misses the longest sound waves, and relaxation times treat collisions that keep the crystal momentum as if they resisted the flow. Both tend to make the value too low, and leaving out four-phonon scattering and defects makes it too high.

### Ordering F1-1

The structure (45 atoms in the primitive cell) is at rest in the potential, and its harmonic constants come from a supercell of 1260 atoms.

#### How anharmonic it is

Six supercells were drawn at each temperature from the harmonic phonons' own distribution of displacements, with zero-point motion and without modes under 0.3 THz. The measure is the rms of the force that the harmonic constants miss, over the rms of the whole force. The test's supercell is smaller than the phonons', and has harmonic constants of its own. Perturbation theory is taken here to be rough where that passes 0.4.

| T (K) | All atoms | Ti | Br | Sn | Pb |
| --- | --- | --- | --- | --- | --- |
| 100 | 0.188 | 0.173 | 0.198 | 0.195 | 0.196 |
| 300 | 0.353 | 0.267 | 0.404 | 0.315 | 0.272 |
| 600 | 0.495 | 0.407 | 0.546 | 0.374 | 0.364 |

#### Third-order force constants

Each atom of the primitive cell was moved by ±0.03 Å along each axis, together with each atom within 7.02 Å of it, in a supercell of 135 atoms. That took 77,652 supercells. From the force F on a third atom, Φ = −[F(+,+) − F(+,−) − F(−,+) + F(−,−)]/(4h²), where h is the step. The constants were kept for the 50,895 ordered sets of three atoms, the first in the primitive cell, that all lie within that range of one another. They should not depend on the order of the three, and averaging over the orders changed them by 0.28%. They should also sum to zero over any one atom, since moving the whole crystal costs nothing. The cut-off breaks that rule slightly, and restoring it changed them by 0.38%.

#### Widths

A mode decays into two others, or merges with one, at a rate given by the golden rule, and its width is that rate over 2π. The sum runs over a mesh of 90 wave vectors, of which 24 are distinct, with tetrahedra for the conservation of energy. Natural isotopes add a width that doesn't depend on temperature. Widths here are full widths in THz, and a lifetime is τ = 1/(2π × width). These are the optical modes at Γ. The rule fails for a mode that is wider than its frequency, and overstates the isotopes' width in a flat branch. No separate long-range electric term is added to the phonons, so the splitting of longitudinal from transverse optical modes is missing at Γ and rough near it.

| Mode | THz | Width at 100 K | 300 K | 600 K | From isotopes | Lifetime at 300 K (ps) |
| --- | --- | --- | --- | --- | --- | --- |
| 4 | 0.76 | 0.0108 | 0.0335 | 0.0671 | 0.0001 | 4.75 |
| 5 | 0.77 | 0.0142 | 0.0437 | 0.0876 | 0.0001 | 3.64 |
| 6 | 0.77 | 0.0148 | 0.0457 | 0.0916 | 0.0001 | 3.48 |
| 7 | 0.81 | 0.0107 | 0.0330 | 0.0662 | 0.0001 | 4.81 |
| 8 | 0.85 | 0.0161 | 0.0499 | 0.1000 | 0.0001 | 3.19 |
| 9 | 0.86 | 0.0156 | 0.0486 | 0.0975 | 0.0001 | 3.27 |
| 10 | 0.86 | 0.0170 | 0.0532 | 0.1068 | 0.0001 | 2.99 |
| 11 | 0.91 | 0.0121 | 0.0375 | 0.0753 | 0.0001 | 4.23 |
| 12 | 0.94 | 0.0130 | 0.0404 | 0.0811 | 0.0001 | 3.93 |
| 13 | 0.95 | 0.0154 | 0.0480 | 0.0964 | 0.0001 | 3.31 |
| 14 | 0.98 | 0.0120 | 0.0372 | 0.0747 | 0.0001 | 4.27 |
| 15 | 1.00 | 0.0118 | 0.0366 | 0.0734 | 0.0001 | 4.34 |
| 16 | 1.00 | 0.0123 | 0.0382 | 0.0767 | 0.0001 | 4.15 |
| 17 | 1.03 | 0.0170 | 0.0530 | 0.1063 | 0.0001 | 3.00 |
| 18 | 1.04 | 0.0178 | 0.0556 | 0.1117 | 0.0001 | 2.85 |
| 19 | 1.04 | 0.0163 | 0.0506 | 0.1016 | 0.0001 | 3.14 |
| 20 | 1.05 | 0.0159 | 0.0495 | 0.0994 | 0.0001 | 3.20 |
| 21 | 1.06 | 0.0129 | 0.0403 | 0.0809 | 0.0002 | 3.93 |
| 22 | 1.07 | 0.0130 | 0.0404 | 0.0811 | 0.0001 | 3.93 |
| 23 | 1.10 | 0.0210 | 0.0655 | 0.1314 | 0.0003 | 2.42 |
| 24 | 1.12 | 0.0203 | 0.0635 | 0.1274 | 0.0002 | 2.50 |
| 25 | 1.12 | 0.0177 | 0.0553 | 0.1111 | 0.0003 | 2.86 |
| 26 | 1.15 | 0.0232 | 0.0725 | 0.1456 | 0.0002 | 2.19 |
| 27 | 1.15 | 0.0225 | 0.0702 | 0.1410 | 0.0002 | 2.26 |
| 28 | 1.17 | 0.0195 | 0.0610 | 0.1224 | 0.0002 | 2.60 |
| 29 | 1.18 | 0.0201 | 0.0629 | 0.1263 | 0.0002 | 2.52 |
| 30 | 1.19 | 0.0233 | 0.0730 | 0.1465 | 0.0002 | 2.18 |
| 31 | 1.24 | 0.0276 | 0.0864 | 0.1736 | 0.0001 | 1.84 |
| 32 | 1.25 | 0.0300 | 0.0935 | 0.1877 | 0.0002 | 1.70 |
| 33 | 1.25 | 0.0287 | 0.0888 | 0.1781 | 0.0002 | 1.79 |
| 34 | 1.26 | 0.0294 | 0.0910 | 0.1825 | 0.0002 | 1.75 |
| 35 | 1.31 | 0.0249 | 0.0772 | 0.1550 | 0.0002 | 2.05 |
| 36 | 1.33 | 0.0336 | 0.1039 | 0.2085 | 0.0004 | 1.53 |
| 37 | 1.33 | 0.0337 | 0.1041 | 0.2087 | 0.0004 | 1.52 |
| 38 | 1.34 | 0.0268 | 0.0835 | 0.1675 | 0.0004 | 1.90 |
| 39 | 1.35 | 0.0234 | 0.0731 | 0.1468 | 0.0003 | 2.17 |
| 40 | 1.37 | 0.0281 | 0.0872 | 0.1750 | 0.0005 | 1.81 |
| 41 | 1.37 | 0.0390 | 0.1211 | 0.2429 | 0.0002 | 1.31 |
| 42 | 1.40 | 0.0260 | 0.0807 | 0.1619 | 0.0004 | 1.96 |
| 43 | 1.42 | 0.0236 | 0.0729 | 0.1462 | 0.0003 | 2.17 |
| 44 | 1.44 | 0.0302 | 0.0939 | 0.1885 | 0.0002 | 1.69 |
| 45 | 1.44 | 0.0309 | 0.0959 | 0.1924 | 0.0002 | 1.66 |
| 46 | 1.47 | 0.0364 | 0.1120 | 0.2245 | 0.0008 | 1.41 |
| 47 | 1.48 | 0.0387 | 0.1182 | 0.2369 | 0.0006 | 1.34 |
| 48 | 1.50 | 0.0404 | 0.1242 | 0.2489 | 0.0005 | 1.28 |
| 49 | 1.51 | 0.0345 | 0.1062 | 0.2129 | 0.0004 | 1.49 |
| 50 | 1.52 | 0.0365 | 0.1118 | 0.2242 | 0.0003 | 1.42 |
| 51 | 1.55 | 0.0485 | 0.1481 | 0.2968 | 0.0003 | 1.07 |
| 52 | 1.57 | 0.0533 | 0.1623 | 0.3251 | 0.0004 | 0.978 |
| 53 | 1.57 | 0.0437 | 0.1342 | 0.2690 | 0.0003 | 1.18 |
| 54 | 1.63 | 0.0429 | 0.1310 | 0.2625 | 0.0010 | 1.21 |
| 55 | 1.83 | 0.0277 | 0.0837 | 0.1676 | 0.0024 | 1.85 |
| 56 | 1.90 | 0.0251 | 0.0750 | 0.1499 | 0.0000 | 2.12 |
| 57 | 1.99 | 0.0519 | 0.1537 | 0.3070 | 0.0020 | 1.02 |
| 58 | 2.12 | 0.0526 | 0.1554 | 0.3103 | 0.0015 | 1.01 |
| 59 | 2.17 | 0.0597 | 0.1758 | 0.3511 | 0.0012 | 0.899 |
| 60 | 2.18 | 0.0327 | 0.0964 | 0.1926 | 0.0012 | 1.63 |
| 61 | 2.19 | 0.0333 | 0.0981 | 0.1958 | 0.0020 | 1.59 |
| 62 | 2.22 | 0.0325 | 0.0958 | 0.1913 | 0.0009 | 1.65 |
| 63 | 2.22 | 0.0398 | 0.1171 | 0.2339 | 0.0014 | 1.34 |
| 64 | 2.26 | 0.0467 | 0.1374 | 0.2744 | 0.0008 | 1.15 |
| 65 | 2.31 | 0.0507 | 0.1491 | 0.2976 | 0.0009 | 1.06 |
| 66 | 2.31 | 0.0571 | 0.1676 | 0.3346 | 0.0005 | 0.947 |
| 67 | 2.32 | 0.0614 | 0.1803 | 0.3599 | 0.0005 | 0.880 |
| 68 | 2.33 | 0.0560 | 0.1643 | 0.3279 | 0.0012 | 0.962 |
| 69 | 2.36 | 0.0549 | 0.1611 | 0.3215 | 0.0023 | 0.974 |
| 70 | 2.37 | 0.0613 | 0.1798 | 0.3588 | 0.0017 | 0.877 |
| 71 | 2.39 | 0.0940 | 0.2757 | 0.5501 | 0.0009 | 0.576 |
| 72 | 2.39 | 0.0904 | 0.2650 | 0.5287 | 0.0009 | 0.599 |
| 73 | 2.45 | 0.0665 | 0.1948 | 0.3886 | 0.0008 | 0.814 |
| 74 | 2.47 | 0.0760 | 0.2226 | 0.4441 | 0.0016 | 0.710 |
| 75 | 2.55 | 0.0633 | 0.1849 | 0.3690 | 0.0000 | 0.860 |
| 76 | 2.58 | 0.0262 | 0.0765 | 0.1526 | 0.0045 | 1.97 |
| 77 | 2.58 | 0.0272 | 0.0795 | 0.1586 | 0.0047 | 1.89 |
| 78 | 2.59 | 0.0340 | 0.0994 | 0.1983 | 0.0054 | 1.52 |
| 79 | 2.59 | 0.0300 | 0.0875 | 0.1746 | 0.0024 | 1.77 |
| 80 | 2.61 | 0.0258 | 0.0754 | 0.1504 | 0.0030 | 2.03 |
| 81 | 2.62 | 0.0256 | 0.0747 | 0.1489 | 0.0041 | 2.02 |
| 82 | 2.63 | 0.0199 | 0.0579 | 0.1155 | 0.0017 | 2.67 |
| 83 | 2.65 | 0.0277 | 0.0807 | 0.1609 | 0.0018 | 1.93 |
| 84 | 2.65 | 0.0262 | 0.0765 | 0.1526 | 0.0030 | 2.00 |
| 85 | 2.66 | 0.0267 | 0.0780 | 0.1555 | 0.0044 | 1.93 |
| 86 | 2.66 | 0.0283 | 0.0826 | 0.1648 | 0.0026 | 1.87 |
| 87 | 2.66 | 0.0220 | 0.0643 | 0.1282 | 0.0032 | 2.36 |
| 88 | 2.68 | 0.0325 | 0.0947 | 0.1890 | 0.0024 | 1.64 |
| 89 | 2.69 | 0.0184 | 0.0538 | 0.1072 | 0.0024 | 2.84 |
| 90 | 2.69 | 0.0215 | 0.0627 | 0.1250 | 0.0051 | 2.35 |
| 91 | 2.69 | 0.0366 | 0.1067 | 0.2128 | 0.0040 | 1.44 |
| 92 | 2.70 | 0.0287 | 0.0836 | 0.1667 | 0.0021 | 1.86 |
| 93 | 2.71 | 0.0359 | 0.1046 | 0.2086 | 0.0036 | 1.47 |
| 94 | 2.72 | 0.0266 | 0.0774 | 0.1544 | 0.0039 | 1.96 |
| 95 | 2.72 | 0.0238 | 0.0692 | 0.1380 | 0.0031 | 2.20 |
| 96 | 2.74 | 0.0432 | 0.1257 | 0.2508 | 0.0017 | 1.25 |
| 97 | 2.75 | 0.0459 | 0.1337 | 0.2665 | 0.0002 | 1.19 |
| 98 | 2.76 | 0.0328 | 0.0955 | 0.1904 | 0.0046 | 1.59 |
| 99 | 2.78 | 0.0316 | 0.0921 | 0.1836 | 0.0002 | 1.72 |
| 100 | 6.01 | 0.0048 | 0.0161 | 0.0327 | 0.4042 | 0.379 |
| 101 | 6.62 | 0.0007 | 0.0027 | 0.0056 | the rule fails | none |
| 102 | 6.63 | 0.0001 | 0.0003 | 0.0005 | the rule fails | none |
| 103 | 6.97 | 0.0031 | 0.0088 | 0.0174 | 0.0000 | 18.2 |
| 104 | 7.00 | 0.0002 | 0.0006 | 0.0012 | 0.0063 | 23.0 |
| 105 | 7.00 | 0.0000 | 0.0001 | 0.0003 | 0.4217 | 0.377 |
| 106 | 7.00 | 0.0001 | 0.0002 | 0.0005 | 0.1261 | 1.26 |
| 107 | 7.01 | 0.0000 | 0.0001 | 0.0002 | 0.2127 | 0.748 |
| 108 | 7.01 | 0.0007 | 0.0020 | 0.0041 | 0.1734 | 0.907 |
| 109 | 7.01 | 0.0005 | 0.0015 | 0.0030 | 0.1469 | 1.07 |
| 110 | 7.02 | 0.0022 | 0.0062 | 0.0124 | 0.0133 | 8.14 |
| 111 | 7.03 | 0.0026 | 0.0073 | 0.0145 | 0.0998 | 1.49 |
| 112 | 8.31 | 0.0003 | 0.0007 | 0.0015 | 0.0000 | 213 |
| 113 | 8.41 | 0.0001 | 0.0003 | 0.0007 | 0.0296 | 5.32 |
| 114 | 8.42 | 0.0001 | 0.0004 | 0.0007 | 0.1849 | 0.859 |
| 115 | 8.42 | 0.0002 | 0.0004 | 0.0008 | 0.1371 | 1.16 |
| 116 | 8.44 | 0.0015 | 0.0038 | 0.0075 | 0.0775 | 1.96 |
| 117 | 8.45 | 0.0002 | 0.0006 | 0.0012 | 0.0912 | 1.73 |
| 118 | 11.43 | 0.0013 | 0.0042 | 0.0084 | 0.0000 | 38.2 |
| 119 | 11.46 | 0.0008 | 0.0026 | 0.0053 | 0.0295 | 4.96 |
| 120 | 11.56 | 0.0004 | 0.0011 | 0.0022 | 0.2051 | 0.772 |
| 121 | 11.56 | 0.0003 | 0.0011 | 0.0022 | 0.1779 | 0.889 |
| 122 | 11.57 | 0.0005 | 0.0015 | 0.0031 | 0.1103 | 1.42 |
| 123 | 11.57 | 0.0004 | 0.0013 | 0.0027 | 0.0934 | 1.68 |
| 124 | 11.58 | 0.0007 | 0.0022 | 0.0045 | 0.1679 | 0.936 |
| 125 | 11.73 | 0.0014 | 0.0044 | 0.0088 | 0.0343 | 4.11 |
| 126 | 11.77 | 0.0001 | 0.0004 | 0.0008 | 0.0547 | 2.89 |
| 127 | 11.77 | 0.0002 | 0.0005 | 0.0011 | 0.0561 | 2.81 |
| 128 | 11.82 | 0.0002 | 0.0006 | 0.0013 | 0.0575 | 2.74 |
| 129 | 11.82 | 0.0002 | 0.0007 | 0.0014 | 0.0452 | 3.46 |
| 130 | 11.84 | 0.0002 | 0.0005 | 0.0011 | 0.0781 | 2.02 |
| 131 | 11.86 | 0.0002 | 0.0005 | 0.0010 | 0.1177 | 1.35 |
| 132 | 11.89 | 0.0001 | 0.0004 | 0.0008 | 0.0391 | 4.03 |
| 133 | 11.91 | 0.0004 | 0.0010 | 0.0020 | 0.0580 | 2.70 |
| 134 | 11.97 | 0.0008 | 0.0023 | 0.0047 | 0.0182 | 7.73 |
| 135 | 11.98 | 0.0008 | 0.0023 | 0.0047 | 0.0406 | 3.70 |

Over the whole mesh at 300 K, with the branches numbered by frequency and the means weighted by heat capacity:

| Branch | Mean THz | Heat capacity (kJ/(m³ K)) | Mean speed (km/s) | Mean width (THz) | Particle conductivity (mW/(m K)) |
| --- | --- | --- | --- | --- | --- |
| 1 | 0.44 | 9.0 | 0.875 | 0.0282 | 18.1 |
| 2 | 0.47 | 9.0 | 0.863 | 0.0302 | 15.8 |
| 3 | 0.59 | 9.0 | 0.793 | 0.0331 | 21.1 |
| 4 | 0.66 | 9.1 | 0.521 | 0.0385 | 5.4 |
| 5 | 0.71 | 9.1 | 0.396 | 0.0400 | 2.9 |
| 6 | 0.74 | 9.1 | 0.223 | 0.0408 | 0.9 |
| 7 | 0.77 | 9.1 | 0.298 | 0.0393 | 1.5 |
| 8 | 0.79 | 9.1 | 0.243 | 0.0408 | 1.2 |
| 9 | 0.82 | 9.1 | 0.315 | 0.0406 | 2.0 |
| 10 | 0.85 | 9.1 | 0.328 | 0.0413 | 1.7 |
| 11 | 0.86 | 9.1 | 0.311 | 0.0412 | 1.6 |
| 12 | 0.88 | 9.1 | 0.325 | 0.0412 | 1.6 |
| 13 | 0.90 | 9.1 | 0.305 | 0.0414 | 1.4 |
| 14 | 0.92 | 9.1 | 0.255 | 0.0419 | 0.9 |
| 15 | 0.94 | 9.1 | 0.261 | 0.0423 | 1.1 |
| 16 | 0.97 | 9.1 | 0.294 | 0.0433 | 1.3 |
| 17 | 0.99 | 9.1 | 0.289 | 0.0449 | 1.3 |
| 18 | 1.01 | 9.1 | 0.246 | 0.0488 | 0.8 |
| 19 | 1.03 | 9.1 | 0.281 | 0.0500 | 1.1 |
| 20 | 1.06 | 9.1 | 0.255 | 0.0539 | 1.0 |
| 21 | 1.07 | 9.1 | 0.162 | 0.0575 | 0.4 |
| 22 | 1.09 | 9.1 | 0.188 | 0.0604 | 0.4 |
| 23 | 1.10 | 9.1 | 0.143 | 0.0628 | 0.2 |
| 24 | 1.12 | 9.1 | 0.165 | 0.0652 | 0.3 |
| 25 | 1.13 | 9.1 | 0.135 | 0.0698 | 0.2 |
| 26 | 1.14 | 9.1 | 0.170 | 0.0702 | 0.2 |
| 27 | 1.16 | 9.1 | 0.193 | 0.0713 | 0.3 |
| 28 | 1.18 | 9.0 | 0.179 | 0.0775 | 0.3 |
| 29 | 1.20 | 9.0 | 0.182 | 0.0769 | 0.3 |
| 30 | 1.22 | 9.0 | 0.180 | 0.0804 | 0.3 |
| 31 | 1.23 | 9.0 | 0.174 | 0.0834 | 0.2 |
| 32 | 1.26 | 9.0 | 0.181 | 0.0847 | 0.3 |
| 33 | 1.27 | 9.0 | 0.135 | 0.0860 | 0.1 |
| 34 | 1.28 | 9.0 | 0.160 | 0.0860 | 0.2 |
| 35 | 1.30 | 9.0 | 0.138 | 0.0871 | 0.1 |
| 36 | 1.32 | 9.0 | 0.134 | 0.0911 | 0.1 |
| 37 | 1.33 | 9.0 | 0.121 | 0.0906 | 0.1 |
| 38 | 1.34 | 9.0 | 0.113 | 0.0906 | 0.1 |
| 39 | 1.35 | 9.0 | 0.119 | 0.0920 | 0.1 |
| 40 | 1.37 | 9.0 | 0.080 | 0.0911 | 0.0 |
| 41 | 1.39 | 9.0 | 0.124 | 0.0973 | 0.1 |
| 42 | 1.40 | 9.0 | 0.145 | 0.0973 | 0.1 |
| 43 | 1.42 | 9.0 | 0.190 | 0.0977 | 0.2 |
| 44 | 1.44 | 9.0 | 0.180 | 0.1058 | 0.2 |
| 45 | 1.46 | 9.0 | 0.144 | 0.1048 | 0.1 |
| 46 | 1.47 | 9.0 | 0.125 | 0.1054 | 0.1 |
| 47 | 1.48 | 9.0 | 0.153 | 0.1104 | 0.1 |
| 48 | 1.51 | 9.0 | 0.133 | 0.1131 | 0.1 |
| 49 | 1.52 | 9.0 | 0.106 | 0.1164 | 0.1 |
| 50 | 1.53 | 9.0 | 0.152 | 0.1142 | 0.1 |
| 51 | 1.55 | 9.0 | 0.110 | 0.1247 | 0.1 |
| 52 | 1.57 | 9.0 | 0.127 | 0.1259 | 0.1 |
| 53 | 1.58 | 9.0 | 0.104 | 0.1316 | 0.0 |
| 54 | 1.62 | 9.0 | 0.128 | 0.1304 | 0.1 |
| 55 | 1.83 | 9.0 | 0.135 | 0.1066 | 0.1 |
| 56 | 1.96 | 9.0 | 0.149 | 0.1105 | 0.1 |
| 57 | 2.01 | 9.0 | 0.210 | 0.1213 | 0.3 |
| 58 | 2.11 | 9.0 | 0.111 | 0.1385 | 0.0 |
| 59 | 2.15 | 9.0 | 0.131 | 0.1360 | 0.1 |
| 60 | 2.17 | 9.0 | 0.147 | 0.1156 | 0.1 |
| 61 | 2.19 | 9.0 | 0.121 | 0.1156 | 0.1 |
| 62 | 2.21 | 9.0 | 0.110 | 0.1156 | 0.1 |
| 63 | 2.22 | 9.0 | 0.091 | 0.1181 | 0.0 |
| 64 | 2.26 | 9.0 | 0.105 | 0.1310 | 0.1 |
| 65 | 2.29 | 9.0 | 0.073 | 0.1473 | 0.0 |
| 66 | 2.30 | 9.0 | 0.092 | 0.1545 | 0.0 |
| 67 | 2.32 | 9.0 | 0.092 | 0.1704 | 0.0 |
| 68 | 2.34 | 9.0 | 0.144 | 0.1800 | 0.1 |
| 69 | 2.36 | 9.0 | 0.084 | 0.2152 | 0.0 |
| 70 | 2.37 | 9.0 | 0.158 | 0.1909 | 0.1 |
| 71 | 2.40 | 9.0 | 0.146 | 0.2089 | 0.1 |
| 72 | 2.42 | 9.0 | 0.100 | 0.2110 | 0.0 |
| 73 | 2.44 | 9.0 | 0.125 | 0.1955 | 0.1 |
| 74 | 2.46 | 9.0 | 0.127 | 0.1929 | 0.1 |
| 75 | 2.51 | 9.0 | 0.189 | 0.1719 | 0.1 |
| 76 | 2.57 | 8.9 | 0.044 | 0.0786 | 0.0 |
| 77 | 2.58 | 8.9 | 0.049 | 0.0868 | 0.0 |
| 78 | 2.59 | 8.9 | 0.059 | 0.1036 | 0.0 |
| 79 | 2.60 | 8.9 | 0.054 | 0.0945 | 0.0 |
| 80 | 2.61 | 8.9 | 0.078 | 0.0894 | 0.0 |
| 81 | 2.63 | 8.9 | 0.066 | 0.0750 | 0.0 |
| 82 | 2.64 | 8.9 | 0.061 | 0.0772 | 0.0 |
| 83 | 2.65 | 8.9 | 0.056 | 0.0809 | 0.0 |
| 84 | 2.66 | 8.9 | 0.051 | 0.0816 | 0.0 |
| 85 | 2.66 | 8.9 | 0.034 | 0.0870 | 0.0 |
| 86 | 2.67 | 8.9 | 0.038 | 0.0887 | 0.0 |
| 87 | 2.68 | 8.9 | 0.046 | 0.0899 | 0.0 |
| 88 | 2.68 | 8.9 | 0.047 | 0.0883 | 0.0 |
| 89 | 2.69 | 8.9 | 0.039 | 0.0880 | 0.0 |
| 90 | 2.70 | 8.9 | 0.041 | 0.0854 | 0.0 |
| 91 | 2.70 | 8.9 | 0.045 | 0.0827 | 0.0 |
| 92 | 2.71 | 8.9 | 0.056 | 0.0876 | 0.0 |
| 93 | 2.71 | 8.9 | 0.043 | 0.0929 | 0.0 |
| 94 | 2.72 | 8.9 | 0.049 | 0.0930 | 0.0 |
| 95 | 2.73 | 8.9 | 0.044 | 0.0985 | 0.0 |
| 96 | 2.74 | 8.9 | 0.039 | 0.1049 | 0.0 |
| 97 | 2.74 | 8.9 | 0.041 | 0.1063 | 0.0 |
| 98 | 2.76 | 8.9 | 0.036 | 0.1145 | 0.0 |
| 99 | 2.77 | 8.9 | 0.040 | 0.1094 | 0.0 |
| 100 | 6.01 | 8.4 | 0.018 | 0.2899 | 0.0 |
| 101 | 6.62 | 8.3 | 0.009 | the rule fails | 0.0 |
| 102 | 6.63 | 8.3 | 0.006 | the rule fails | 0.0 |
| 103 | 6.98 | 8.2 | 0.031 | 0.1524 | 0.0 |
| 104 | 7.00 | 8.2 | 0.022 | 0.1665 | 0.0 |
| 105 | 7.00 | 8.2 | 0.016 | 0.2246 | 0.0 |
| 106 | 7.00 | 8.2 | 0.015 | 0.2277 | 0.0 |
| 107 | 7.01 | 8.2 | 0.014 | 0.2395 | 0.0 |
| 108 | 7.01 | 8.2 | 0.016 | 0.2234 | 0.0 |
| 109 | 7.01 | 8.2 | 0.021 | 0.1119 | 0.0 |
| 110 | 7.02 | 8.2 | 0.028 | 0.0874 | 0.0 |
| 111 | 7.05 | 8.2 | 0.067 | 0.0605 | 0.0 |
| 112 | 8.33 | 7.8 | 0.052 | 0.2933 | 0.3 |
| 113 | 8.41 | 7.8 | 0.028 | 0.4071 | 0.0 |
| 114 | 8.42 | 7.8 | 0.039 | 0.1982 | 0.0 |
| 115 | 8.44 | 7.8 | 0.030 | 0.3449 | 0.0 |
| 116 | 8.45 | 7.8 | 0.075 | 0.1492 | 0.1 |
| 117 | 8.50 | 7.8 | 0.163 | 0.0688 | 0.3 |
| 118 | 11.49 | 6.9 | 0.281 | 0.0752 | 0.4 |
| 119 | 11.52 | 6.9 | 0.136 | 0.0888 | 0.1 |
| 120 | 11.55 | 6.9 | 0.166 | 0.2186 | 0.2 |
| 121 | 11.56 | 6.9 | 0.124 | 0.1845 | 0.1 |
| 122 | 11.58 | 6.9 | 0.126 | 0.1558 | 0.1 |
| 123 | 11.60 | 6.9 | 0.208 | 0.0959 | 0.2 |
| 124 | 11.63 | 6.9 | 0.213 | 0.0986 | 0.4 |
| 125 | 11.68 | 6.8 | 0.299 | 0.0626 | 0.6 |
| 126 | 11.70 | 6.8 | 0.199 | 0.0558 | 0.4 |
| 127 | 11.78 | 6.8 | 0.238 | 0.0645 | 3.4 |
| 128 | 11.82 | 6.8 | 0.178 | 0.0699 | 0.2 |
| 129 | 11.84 | 6.8 | 0.177 | 0.0756 | 0.2 |
| 130 | 11.88 | 6.8 | 0.139 | 0.0817 | 0.1 |
| 131 | 11.90 | 6.8 | 0.180 | 0.0742 | 0.2 |
| 132 | 11.94 | 6.8 | 0.218 | 0.0719 | 0.8 |
| 133 | 11.99 | 6.7 | 0.297 | 0.1061 | 0.7 |
| 134 | 12.01 | 6.7 | 0.223 | 0.1027 | 0.7 |
| 135 | 12.11 | 6.7 | 0.457 | 0.0398 | 4.8 |

The heat capacity comes to 1.16 MJ/(m³ K), and the last column to 0.105 W/(m K). The mean mode moves at 0.16 km/s and has a width of 0.11 THz, against a mean spacing between branches of 12.21/135 = 0.090 THz. Weighted by the particle conductivity, the median speed is 1.02 km/s, the median lifetime 5.2 ps and the median mean free path 5.1 nm.

#### The conductivity

Conductivities are in W/(m K). x, y and z are the Cartesian axes in which the conventional cell's unit vectors are a = (1.000, 0.000, 0.000), b = (0.000, 1.000, 0.000), c = (0.000, 0.000, 1.000).

| T (K) | xx | yy | zz | yz | xz | xy | Mean as particles | Mean between branches | Mean in total | Width ÷ frequency, capped at 100%, mean by heat capacity |
| --- | --- | --- | --- | --- | --- | --- | --- | --- | --- | --- |
| 50 | 0.701 | 0.594 | 0.696 | 0.000 | 0.000 | 0.000 | 0.576 | 0.088 | 0.664 | 0.9% |
| 100 | 0.389 | 0.347 | 0.418 | 0.000 | 0.000 | 0.000 | 0.277 | 0.107 | 0.385 | 1.7% |
| 150 | 0.299 | 0.275 | 0.331 | 0.000 | 0.000 | 0.000 | 0.189 | 0.113 | 0.302 | 2.4% |
| 200 | 0.256 | 0.241 | 0.288 | 0.000 | 0.000 | 0.000 | 0.147 | 0.115 | 0.261 | 3.0% |
| 300 | 0.214 | 0.205 | 0.242 | 0.000 | 0.000 | 0.000 | 0.105 | 0.115 | 0.220 | 4.3% |
| 400 | 0.192 | 0.186 | 0.217 | 0.000 | 0.000 | 0.000 | 0.083 | 0.115 | 0.198 | 5.6% |
| 500 | 0.179 | 0.174 | 0.201 | 0.000 | 0.000 | 0.000 | 0.069 | 0.115 | 0.184 | 7.0% |
| 600 | 0.170 | 0.166 | 0.189 | 0.000 | 0.000 | 0.000 | 0.060 | 0.115 | 0.175 | 8.3% |
| 750 | 0.162 | 0.158 | 0.178 | 0.000 | 0.000 | 0.000 | 0.051 | 0.115 | 0.166 | 10.4% |
| 900 | 0.156 | 0.152 | 0.171 | 0.000 | 0.000 | 0.000 | 0.044 | 0.116 | 0.160 | 12.4% |

At 300 K the principal values are 0.205, 0.214 and 0.242, and the terms between branches give 52% of the mean. From 300 to 600 K the mean goes as T to the power −0.33, where particles with a classical heat capacity would give −1. The value at 50 K hangs on few modes, and is the least sure.

With the heat capacity C, the mean conductivity gives the diffusivity κ/C, which sets how fast a change of temperature spreads, and the effusivity √(κC), which sets how much heat a surface takes up.

| T (K) | κ (W/(m K)) | C (MJ/(m³ K)) | Diffusivity (mm²/s) | Effusivity (W √s/(m² K)) |
| --- | --- | --- | --- | --- |
| 100 | 0.385 | 0.922 | 0.417 | 600 |
| 300 | 0.220 | 1.16 | 0.190 | 510 |
| 600 | 0.175 | 1.21 | 0.145 | 460 |

#### Which phonons carry it

| Frequency (THz) | Particle conductivity at 300 K (mW/(m K)) |
| --- | --- |
| 0.00 to 0.61 | 52.6 |
| 0.61 to 1.22 | 32.6 |
| 1.22 to 1.83 | 3.0 |
| 1.83 to 2.44 | 1.4 |
| 2.44 to 3.05 | 0.6 |
| 3.05 to 3.66 | 0.0 |
| 3.66 to 4.27 | 0.0 |
| 4.27 to 4.88 | 0.0 |
| 4.88 to 5.49 | 0.0 |
| 5.49 to 6.10 | 0.0 |
| 6.10 to 6.71 | 0.0 |
| 6.71 to 7.32 | 0.1 |
| 7.32 to 7.93 | 0.0 |
| 7.93 to 8.54 | 0.6 |
| 8.54 to 9.15 | 0.0 |
| 9.15 to 9.76 | 0.0 |
| 9.76 to 10.37 | 0.0 |
| 10.37 to 10.98 | 0.0 |
| 10.98 to 11.59 | 0.9 |
| 11.59 to 12.20 | 12.7 |

| Mean free path up to (nm) | Share of the particle conductivity |
| --- | --- |
| 0.12 | 0.4% |
| 0.24 | 2.2% |
| 0.48 | 5.8% |
| 0.96 | 12.3% |
| 1.9 | 24.0% |
| 3.9 | 42.3% |
| 7.7 | 59.6% |
| 15 | 89.2% |
| 31 | 96.8% |

Walls a distance L apart add a rate of about v/L to each mode. This is the mean conductivity with them, taking the terms between branches as unchanged, beside that of an isotopically pure crystal.

| T (K) | Large crystal | L = 10 nm | L = 30 nm | L = 100 nm | L = 1,000 nm | No isotopes |
| --- | --- | --- | --- | --- | --- | --- |
| 100 | 0.385 | 0.226 | 0.285 | 0.339 | 0.379 | unbounded in this theory |
| 300 | 0.220 | 0.183 | 0.201 | 0.213 | 0.219 | unbounded in this theory |
| 600 | 0.175 | 0.160 | 0.168 | 0.173 | 0.175 | unbounded in this theory |

#### Convergence

At 300 K, as means over directions in W/(m K):

| Run | Wave vectors | Range of the constants (Å) | As particles | Between branches | Total |
| --- | --- | --- | --- | --- | --- |
| Main | 90 | 7.02 | 0.105 | 0.115 | 0.220 |
| Coarser mesh | 32 | 7.02 | 0.067 | 0.133 | 0.200 |
| Coarser mesh and shorter range | 32 | 5.78 | 0.079 | 0.135 | 0.215 |

The potential was tested against r²SCAN+rVV10 in a cell of 45 atoms of ordering F1-1, at rest and with every atom moved at random by about 0.06 Å along each axis, one way and then the opposite way. The part of the forces that changes sign is harmonic, and the part that keeps its sign is anharmonic.

| Part | DFT's rms force (eV/Å) | The potential's over DFT's, by least squares | Rms miss |
| --- | --- | --- | --- |
| Harmonic | 0.7150 | 1.00 | 1% |
| Anharmonic | 0.1592 | 1.00 | 2% |

The runs' differences give an error bar on the mean at 300 K. Where the finer mesh gives more, what a mesh misses is taken to go as its spacing. The particle part goes as the harmonic constants to the power 3.5, over the square of the cubic ones, and the coherence roughly as the root of the harmonic ones. Scaling each set to match DFT's forces gives the last two rows.

| Source | Arithmetic | Change (W/(m K)) |
| --- | --- | --- |
| Mesh, carried on to an endless one | (0.220 − 0.200)/(∛(90/32) − 1) | 0.049 |
| Range of the constants | 0.215 − 0.200 | 0.015 |
| The potential against DFT, in the particle part | 0.105 × (1.00²/1.00^3.5 − 1) | 0.000 |
| The potential against DFT, in the coherence | 0.115 × (1/√1.00 − 1) | 0.000 |

The root of the sum of their squares is 0.051 W/(m K).

A finite mesh misses the longest sound waves, and relaxation times treat collisions that keep the crystal momentum as if they resisted the flow. Both tend to make the value too low, and leaving out four-phonon scattering and defects makes it too high.

### Ordering F1-18

The structure (45 atoms in the primitive cell) is at rest in the potential, and its harmonic constants come from a supercell of 1260 atoms.

#### How anharmonic it is

Six supercells were drawn at each temperature from the harmonic phonons' own distribution of displacements, with zero-point motion and without modes under 0.3 THz. The measure is the rms of the force that the harmonic constants miss, over the rms of the whole force. The test's supercell is smaller than the phonons', and has harmonic constants of its own. Perturbation theory is taken here to be rough where that passes 0.4.

| T (K) | All atoms | Ti | Br | Sn | Pb |
| --- | --- | --- | --- | --- | --- |
| 100 | 0.178 | 0.163 | 0.191 | 0.159 | 0.194 |
| 300 | 0.368 | 0.294 | 0.422 | 0.284 | 0.262 |
| 600 | 0.498 | 0.415 | 0.539 | 0.445 | 0.401 |

#### Third-order force constants

Each atom of the primitive cell was moved by ±0.03 Å along each axis, together with each atom within 7.03 Å of it, in a supercell of 135 atoms. That took 77,652 supercells. From the force F on a third atom, Φ = −[F(+,+) − F(+,−) − F(−,+) + F(−,−)]/(4h²), where h is the step. The constants were kept for the 50,895 ordered sets of three atoms, the first in the primitive cell, that all lie within that range of one another. They should not depend on the order of the three, and averaging over the orders changed them by 0.30%. They should also sum to zero over any one atom, since moving the whole crystal costs nothing. The cut-off breaks that rule slightly, and restoring it changed them by 0.37%.

#### Widths

A mode decays into two others, or merges with one, at a rate given by the golden rule, and its width is that rate over 2π. The sum runs over a mesh of 96 wave vectors, of which 52 are distinct, with tetrahedra for the conservation of energy. Natural isotopes add a width that doesn't depend on temperature. Widths here are full widths in THz, and a lifetime is τ = 1/(2π × width). These are the optical modes at Γ. The rule fails for a mode that is wider than its frequency, and overstates the isotopes' width in a flat branch. No separate long-range electric term is added to the phonons, so the splitting of longitudinal from transverse optical modes is missing at Γ and rough near it.

| Mode | THz | Width at 100 K | 300 K | 600 K | From isotopes | Lifetime at 300 K (ps) |
| --- | --- | --- | --- | --- | --- | --- |
| 4 | 0.77 | 0.0138 | 0.0427 | 0.0855 | 0.0000 | 3.73 |
| 5 | 0.78 | 0.0135 | 0.0418 | 0.0839 | 0.0001 | 3.80 |
| 6 | 0.81 | 0.0118 | 0.0364 | 0.0730 | 0.0001 | 4.37 |
| 7 | 0.84 | 0.0132 | 0.0410 | 0.0822 | 0.0001 | 3.88 |
| 8 | 0.84 | 0.0126 | 0.0388 | 0.0779 | 0.0001 | 4.09 |
| 9 | 0.87 | 0.0135 | 0.0419 | 0.0840 | 0.0001 | 3.79 |
| 10 | 0.89 | 0.0135 | 0.0420 | 0.0842 | 0.0001 | 3.78 |
| 11 | 0.91 | 0.0138 | 0.0430 | 0.0863 | 0.0001 | 3.70 |
| 12 | 0.93 | 0.0120 | 0.0374 | 0.0751 | 0.0001 | 4.24 |
| 13 | 0.94 | 0.0141 | 0.0438 | 0.0879 | 0.0001 | 3.63 |
| 14 | 0.95 | 0.0146 | 0.0454 | 0.0911 | 0.0002 | 3.50 |
| 15 | 0.96 | 0.0128 | 0.0398 | 0.0798 | 0.0001 | 3.99 |
| 16 | 0.97 | 0.0130 | 0.0404 | 0.0811 | 0.0001 | 3.93 |
| 17 | 1.02 | 0.0147 | 0.0459 | 0.0922 | 0.0001 | 3.46 |
| 18 | 1.03 | 0.0143 | 0.0448 | 0.0899 | 0.0001 | 3.55 |
| 19 | 1.04 | 0.0141 | 0.0440 | 0.0882 | 0.0001 | 3.61 |
| 20 | 1.05 | 0.0147 | 0.0456 | 0.0916 | 0.0001 | 3.48 |
| 21 | 1.05 | 0.0142 | 0.0441 | 0.0886 | 0.0001 | 3.60 |
| 22 | 1.08 | 0.0149 | 0.0464 | 0.0930 | 0.0002 | 3.42 |
| 23 | 1.09 | 0.0154 | 0.0480 | 0.0964 | 0.0002 | 3.30 |
| 24 | 1.10 | 0.0182 | 0.0565 | 0.1135 | 0.0002 | 2.80 |
| 25 | 1.12 | 0.0176 | 0.0548 | 0.1100 | 0.0002 | 2.89 |
| 26 | 1.15 | 0.0207 | 0.0647 | 0.1298 | 0.0002 | 2.45 |
| 27 | 1.17 | 0.0230 | 0.0715 | 0.1435 | 0.0002 | 2.22 |
| 28 | 1.18 | 0.0262 | 0.0816 | 0.1637 | 0.0002 | 1.95 |
| 29 | 1.18 | 0.0239 | 0.0746 | 0.1497 | 0.0003 | 2.13 |
| 30 | 1.19 | 0.0273 | 0.0851 | 0.1709 | 0.0003 | 1.86 |
| 31 | 1.21 | 0.0263 | 0.0818 | 0.1641 | 0.0003 | 1.94 |
| 32 | 1.22 | 0.0302 | 0.0940 | 0.1886 | 0.0003 | 1.69 |
| 33 | 1.24 | 0.0314 | 0.0977 | 0.1960 | 0.0002 | 1.63 |
| 34 | 1.25 | 0.0290 | 0.0902 | 0.1810 | 0.0003 | 1.76 |
| 35 | 1.27 | 0.0292 | 0.0915 | 0.1836 | 0.0003 | 1.74 |
| 36 | 1.29 | 0.0293 | 0.0915 | 0.1837 | 0.0003 | 1.73 |
| 37 | 1.32 | 0.0302 | 0.0938 | 0.1883 | 0.0004 | 1.69 |
| 38 | 1.33 | 0.0277 | 0.0866 | 0.1740 | 0.0004 | 1.83 |
| 39 | 1.33 | 0.0312 | 0.0971 | 0.1949 | 0.0003 | 1.63 |
| 40 | 1.33 | 0.0299 | 0.0935 | 0.1878 | 0.0004 | 1.69 |
| 41 | 1.36 | 0.0328 | 0.1021 | 0.2049 | 0.0003 | 1.55 |
| 42 | 1.38 | 0.0330 | 0.1025 | 0.2057 | 0.0003 | 1.55 |
| 43 | 1.40 | 0.0296 | 0.0921 | 0.1848 | 0.0005 | 1.72 |
| 44 | 1.40 | 0.0299 | 0.0926 | 0.1857 | 0.0003 | 1.71 |
| 45 | 1.41 | 0.0325 | 0.1005 | 0.2017 | 0.0004 | 1.58 |
| 46 | 1.43 | 0.0336 | 0.1038 | 0.2081 | 0.0003 | 1.53 |
| 47 | 1.48 | 0.0360 | 0.1112 | 0.2229 | 0.0002 | 1.43 |
| 48 | 1.49 | 0.0358 | 0.1104 | 0.2214 | 0.0005 | 1.43 |
| 49 | 1.50 | 0.0424 | 0.1300 | 0.2605 | 0.0012 | 1.21 |
| 50 | 1.53 | 0.0431 | 0.1319 | 0.2644 | 0.0002 | 1.20 |
| 51 | 1.57 | 0.0466 | 0.1420 | 0.2844 | 0.0003 | 1.12 |
| 52 | 1.58 | 0.0448 | 0.1366 | 0.2736 | 0.0004 | 1.16 |
| 53 | 1.59 | 0.0393 | 0.1201 | 0.2407 | 0.0006 | 1.32 |
| 54 | 1.60 | 0.0413 | 0.1257 | 0.2518 | 0.0011 | 1.25 |
| 55 | 1.92 | 0.0442 | 0.1315 | 0.2628 | 0.0042 | 1.17 |
| 56 | 1.99 | 0.0441 | 0.1309 | 0.2615 | 0.0026 | 1.19 |
| 57 | 2.06 | 0.0357 | 0.1056 | 0.2110 | 0.0014 | 1.49 |
| 58 | 2.11 | 0.0400 | 0.1182 | 0.2361 | 0.0006 | 1.34 |
| 59 | 2.12 | 0.0385 | 0.1136 | 0.2269 | 0.0007 | 1.39 |
| 60 | 2.15 | 0.0425 | 0.1255 | 0.2506 | 0.0040 | 1.23 |
| 61 | 2.18 | 0.0419 | 0.1235 | 0.2466 | 0.0010 | 1.28 |
| 62 | 2.20 | 0.0442 | 0.1301 | 0.2598 | 0.0001 | 1.22 |
| 63 | 2.23 | 0.0391 | 0.1153 | 0.2301 | 0.0019 | 1.36 |
| 64 | 2.26 | 0.0434 | 0.1278 | 0.2551 | 0.0022 | 1.22 |
| 65 | 2.28 | 0.0510 | 0.1499 | 0.2992 | 0.0018 | 1.05 |
| 66 | 2.29 | 0.0539 | 0.1585 | 0.3164 | 0.0009 | 0.999 |
| 67 | 2.31 | 0.0564 | 0.1657 | 0.3308 | 0.0026 | 0.945 |
| 68 | 2.34 | 0.0663 | 0.1948 | 0.3888 | 0.0018 | 0.810 |
| 69 | 2.36 | 0.0637 | 0.1869 | 0.3730 | 0.0006 | 0.849 |
| 70 | 2.38 | 0.0688 | 0.2017 | 0.4025 | 0.0007 | 0.787 |
| 71 | 2.40 | 0.0736 | 0.2156 | 0.4303 | 0.0004 | 0.737 |
| 72 | 2.41 | 0.0704 | 0.2063 | 0.4118 | 0.0017 | 0.765 |
| 73 | 2.42 | 0.0726 | 0.2126 | 0.4243 | 0.0008 | 0.746 |
| 74 | 2.44 | 0.0790 | 0.2313 | 0.4615 | 0.0005 | 0.687 |
| 75 | 2.55 | 0.0535 | 0.1562 | 0.3117 | 0.0000 | 1.02 |
| 76 | 2.57 | 0.0332 | 0.0970 | 0.1936 | 0.0056 | 1.55 |
| 77 | 2.58 | 0.0250 | 0.0729 | 0.1454 | 0.0002 | 2.18 |
| 78 | 2.60 | 0.0268 | 0.0782 | 0.1560 | 0.0031 | 1.96 |
| 79 | 2.61 | 0.0242 | 0.0707 | 0.1410 | 0.0012 | 2.21 |
| 80 | 2.61 | 0.0295 | 0.0861 | 0.1718 | 0.0049 | 1.75 |
| 81 | 2.63 | 0.0301 | 0.0878 | 0.1751 | 0.0033 | 1.75 |
| 82 | 2.63 | 0.0259 | 0.0756 | 0.1508 | 0.0017 | 2.06 |
| 83 | 2.64 | 0.0280 | 0.0816 | 0.1628 | 0.0030 | 1.88 |
| 84 | 2.64 | 0.0318 | 0.0927 | 0.1849 | 0.0030 | 1.66 |
| 85 | 2.66 | 0.0314 | 0.0914 | 0.1824 | 0.0035 | 1.68 |
| 86 | 2.66 | 0.0247 | 0.0720 | 0.1437 | 0.0026 | 2.13 |
| 87 | 2.66 | 0.0315 | 0.0917 | 0.1829 | 0.0047 | 1.65 |
| 88 | 2.67 | 0.0310 | 0.0902 | 0.1800 | 0.0027 | 1.71 |
| 89 | 2.68 | 0.0313 | 0.0911 | 0.1818 | 0.0034 | 1.68 |
| 90 | 2.68 | 0.0348 | 0.1015 | 0.2024 | 0.0074 | 1.46 |
| 91 | 2.69 | 0.0312 | 0.0911 | 0.1816 | 0.0028 | 1.70 |
| 92 | 2.70 | 0.0330 | 0.0962 | 0.1919 | 0.0021 | 1.62 |
| 93 | 2.70 | 0.0283 | 0.0826 | 0.1647 | 0.0027 | 1.87 |
| 94 | 2.72 | 0.0349 | 0.1016 | 0.2027 | 0.0055 | 1.49 |
| 95 | 2.74 | 0.0353 | 0.1027 | 0.2048 | 0.0013 | 1.53 |
| 96 | 2.75 | 0.0316 | 0.0921 | 0.1837 | 0.0032 | 1.67 |
| 97 | 2.76 | 0.0381 | 0.1108 | 0.2209 | 0.0071 | 1.35 |
| 98 | 2.77 | 0.0304 | 0.0883 | 0.1762 | 0.0000 | 1.80 |
| 99 | 2.79 | 0.0354 | 0.1028 | 0.2050 | 0.0026 | 1.51 |
| 100 | 6.02 | 0.0045 | 0.0150 | 0.0303 | the rule fails | none |
| 101 | 6.62 | 0.0002 | 0.0006 | 0.0012 | the rule fails | none |
| 102 | 6.65 | 0.0000 | 0.0001 | 0.0002 | the rule fails | none |
| 103 | 6.99 | 0.0019 | 0.0053 | 0.0105 | 0.0000 | 30.3 |
| 104 | 7.00 | 0.0002 | 0.0004 | 0.0009 | 0.1968 | 0.807 |
| 105 | 7.00 | 0.0001 | 0.0002 | 0.0004 | 0.2465 | 0.645 |
| 106 | 7.00 | 0.0002 | 0.0007 | 0.0013 | 0.1847 | 0.859 |
| 107 | 7.01 | 0.0000 | 0.0002 | 0.0003 | 0.4024 | 0.395 |
| 108 | 7.01 | 0.0001 | 0.0003 | 0.0007 | 0.2198 | 0.723 |
| 109 | 7.02 | 0.0005 | 0.0013 | 0.0026 | 0.4135 | 0.384 |
| 110 | 7.02 | 0.0018 | 0.0051 | 0.0100 | 0.0000 | 31.4 |
| 111 | 7.06 | 0.0022 | 0.0062 | 0.0124 | 0.0000 | 25.5 |
| 112 | 8.34 | 0.0003 | 0.0009 | 0.0017 | 0.0259 | 5.95 |
| 113 | 8.38 | 0.0003 | 0.0008 | 0.0016 | 0.0219 | 7.00 |
| 114 | 8.40 | 0.0003 | 0.0007 | 0.0015 | 0.0000 | 215 |
| 115 | 8.42 | 0.0002 | 0.0005 | 0.0009 | 0.0451 | 3.49 |
| 116 | 8.48 | 0.0002 | 0.0006 | 0.0012 | 0.1490 | 1.06 |
| 117 | 8.51 | 0.0004 | 0.0011 | 0.0022 | 0.0000 | 145 |
| 118 | 11.48 | 0.0008 | 0.0026 | 0.0052 | 0.0958 | 1.62 |
| 119 | 11.49 | 0.0007 | 0.0024 | 0.0048 | 0.0405 | 3.71 |
| 120 | 11.50 | 0.0007 | 0.0021 | 0.0043 | 0.0542 | 2.83 |
| 121 | 11.51 | 0.0006 | 0.0021 | 0.0041 | 0.0938 | 1.66 |
| 122 | 11.54 | 0.0012 | 0.0039 | 0.0079 | 0.0848 | 1.79 |
| 123 | 11.57 | 0.0008 | 0.0025 | 0.0050 | 0.1982 | 0.793 |
| 124 | 11.64 | 0.0009 | 0.0028 | 0.0056 | 0.0527 | 2.87 |
| 125 | 11.70 | 0.0003 | 0.0009 | 0.0017 | 0.0585 | 2.68 |
| 126 | 11.72 | 0.0004 | 0.0011 | 0.0023 | 0.0638 | 2.45 |
| 127 | 11.75 | 0.0003 | 0.0009 | 0.0019 | 0.0649 | 2.42 |
| 128 | 11.77 | 0.0003 | 0.0008 | 0.0015 | 0.0726 | 2.17 |
| 129 | 11.79 | 0.0004 | 0.0012 | 0.0024 | 0.0199 | 7.57 |
| 130 | 11.83 | 0.0004 | 0.0012 | 0.0023 | 0.0749 | 2.09 |
| 131 | 11.90 | 0.0005 | 0.0013 | 0.0026 | 0.0408 | 3.78 |
| 132 | 11.95 | 0.0005 | 0.0014 | 0.0028 | 0.0549 | 2.83 |
| 133 | 11.97 | 0.0006 | 0.0016 | 0.0033 | 0.0297 | 5.08 |
| 134 | 11.98 | 0.0006 | 0.0018 | 0.0036 | 0.0568 | 2.71 |
| 135 | 12.02 | 0.0010 | 0.0030 | 0.0059 | 0.0478 | 3.14 |

Over the whole mesh at 300 K, with the branches numbered by frequency and the means weighted by heat capacity:

| Branch | Mean THz | Heat capacity (kJ/(m³ K)) | Mean speed (km/s) | Mean width (THz) | Particle conductivity (mW/(m K)) |
| --- | --- | --- | --- | --- | --- |
| 1 | 0.43 | 9.0 | 0.955 | 0.0280 | 22.2 |
| 2 | 0.48 | 9.0 | 0.917 | 0.0287 | 18.4 |
| 3 | 0.59 | 9.0 | 0.899 | 0.0330 | 22.8 |
| 4 | 0.66 | 9.1 | 0.570 | 0.0367 | 5.3 |
| 5 | 0.72 | 9.1 | 0.474 | 0.0373 | 3.9 |
| 6 | 0.74 | 9.1 | 0.379 | 0.0364 | 2.3 |
| 7 | 0.77 | 9.1 | 0.364 | 0.0366 | 2.3 |
| 8 | 0.80 | 9.1 | 0.293 | 0.0371 | 1.4 |
| 9 | 0.82 | 9.1 | 0.278 | 0.0381 | 1.3 |
| 10 | 0.84 | 9.0 | 0.294 | 0.0379 | 1.4 |
| 11 | 0.87 | 9.0 | 0.260 | 0.0390 | 1.1 |
| 12 | 0.88 | 9.0 | 0.264 | 0.0395 | 1.2 |
| 13 | 0.90 | 9.0 | 0.293 | 0.0399 | 1.6 |
| 14 | 0.92 | 9.0 | 0.235 | 0.0398 | 1.0 |
| 15 | 0.94 | 9.0 | 0.233 | 0.0410 | 0.9 |
| 16 | 0.96 | 9.0 | 0.209 | 0.0424 | 0.7 |
| 17 | 0.98 | 9.0 | 0.240 | 0.0436 | 1.0 |
| 18 | 1.00 | 9.0 | 0.186 | 0.0487 | 0.5 |
| 19 | 1.02 | 9.0 | 0.152 | 0.0487 | 0.4 |
| 20 | 1.04 | 9.0 | 0.193 | 0.0518 | 0.5 |
| 21 | 1.06 | 9.0 | 0.171 | 0.0547 | 0.3 |
| 22 | 1.08 | 9.0 | 0.154 | 0.0561 | 0.3 |
| 23 | 1.09 | 9.0 | 0.153 | 0.0581 | 0.2 |
| 24 | 1.11 | 9.0 | 0.142 | 0.0597 | 0.2 |
| 25 | 1.12 | 9.0 | 0.137 | 0.0629 | 0.2 |
| 26 | 1.13 | 9.0 | 0.156 | 0.0663 | 0.2 |
| 27 | 1.15 | 9.0 | 0.148 | 0.0696 | 0.2 |
| 28 | 1.17 | 9.0 | 0.136 | 0.0730 | 0.2 |
| 29 | 1.19 | 9.0 | 0.149 | 0.0768 | 0.2 |
| 30 | 1.20 | 9.0 | 0.131 | 0.0796 | 0.1 |
| 31 | 1.22 | 9.0 | 0.129 | 0.0839 | 0.1 |
| 32 | 1.24 | 9.0 | 0.150 | 0.0863 | 0.2 |
| 33 | 1.26 | 9.0 | 0.123 | 0.0876 | 0.1 |
| 34 | 1.27 | 9.0 | 0.109 | 0.0894 | 0.1 |
| 35 | 1.29 | 9.0 | 0.099 | 0.0898 | 0.1 |
| 36 | 1.30 | 9.0 | 0.098 | 0.0916 | 0.1 |
| 37 | 1.32 | 9.0 | 0.095 | 0.0958 | 0.1 |
| 38 | 1.33 | 9.0 | 0.105 | 0.0965 | 0.1 |
| 39 | 1.35 | 9.0 | 0.105 | 0.0967 | 0.1 |
| 40 | 1.36 | 9.0 | 0.106 | 0.0990 | 0.1 |
| 41 | 1.38 | 9.0 | 0.092 | 0.0996 | 0.1 |
| 42 | 1.39 | 9.0 | 0.108 | 0.1006 | 0.1 |
| 43 | 1.41 | 9.0 | 0.110 | 0.1028 | 0.1 |
| 44 | 1.42 | 9.0 | 0.091 | 0.1031 | 0.0 |
| 45 | 1.44 | 9.0 | 0.106 | 0.1069 | 0.1 |
| 46 | 1.45 | 9.0 | 0.096 | 0.1099 | 0.1 |
| 47 | 1.47 | 9.0 | 0.082 | 0.1122 | 0.0 |
| 48 | 1.48 | 9.0 | 0.084 | 0.1154 | 0.0 |
| 49 | 1.50 | 9.0 | 0.085 | 0.1178 | 0.0 |
| 50 | 1.52 | 9.0 | 0.082 | 0.1179 | 0.0 |
| 51 | 1.54 | 9.0 | 0.094 | 0.1208 | 0.0 |
| 52 | 1.56 | 9.0 | 0.074 | 0.1224 | 0.0 |
| 53 | 1.58 | 9.0 | 0.072 | 0.1277 | 0.0 |
| 54 | 1.61 | 9.0 | 0.065 | 0.1321 | 0.0 |
| 55 | 1.93 | 9.0 | 0.118 | 0.1346 | 0.1 |
| 56 | 2.00 | 9.0 | 0.109 | 0.1300 | 0.1 |
| 57 | 2.06 | 9.0 | 0.085 | 0.1194 | 0.0 |
| 58 | 2.09 | 9.0 | 0.111 | 0.1203 | 0.1 |
| 59 | 2.12 | 9.0 | 0.100 | 0.1170 | 0.1 |
| 60 | 2.15 | 9.0 | 0.075 | 0.1210 | 0.0 |
| 61 | 2.18 | 9.0 | 0.072 | 0.1203 | 0.0 |
| 62 | 2.20 | 9.0 | 0.068 | 0.1378 | 0.0 |
| 63 | 2.24 | 9.0 | 0.101 | 0.1248 | 0.1 |
| 64 | 2.26 | 9.0 | 0.076 | 0.1416 | 0.0 |
| 65 | 2.28 | 9.0 | 0.102 | 0.1460 | 0.0 |
| 66 | 2.30 | 9.0 | 0.092 | 0.1570 | 0.0 |
| 67 | 2.32 | 9.0 | 0.097 | 0.1665 | 0.0 |
| 68 | 2.34 | 9.0 | 0.094 | 0.1750 | 0.0 |
| 69 | 2.36 | 9.0 | 0.079 | 0.1832 | 0.0 |
| 70 | 2.37 | 9.0 | 0.105 | 0.1828 | 0.0 |
| 71 | 2.39 | 9.0 | 0.086 | 0.1930 | 0.0 |
| 72 | 2.41 | 9.0 | 0.073 | 0.1913 | 0.0 |
| 73 | 2.43 | 8.9 | 0.107 | 0.1923 | 0.0 |
| 74 | 2.46 | 8.9 | 0.116 | 0.1944 | 0.0 |
| 75 | 2.50 | 8.9 | 0.173 | 0.1736 | 0.1 |
| 76 | 2.57 | 8.9 | 0.040 | 0.0807 | 0.0 |
| 77 | 2.59 | 8.9 | 0.031 | 0.0809 | 0.0 |
| 78 | 2.60 | 8.9 | 0.038 | 0.0764 | 0.0 |
| 79 | 2.61 | 8.9 | 0.036 | 0.0856 | 0.0 |
| 80 | 2.62 | 8.9 | 0.038 | 0.0881 | 0.0 |
| 81 | 2.62 | 8.9 | 0.037 | 0.0839 | 0.0 |
| 82 | 2.63 | 8.9 | 0.038 | 0.0905 | 0.0 |
| 83 | 2.64 | 8.9 | 0.043 | 0.0889 | 0.0 |
| 84 | 2.65 | 8.9 | 0.036 | 0.0981 | 0.0 |
| 85 | 2.66 | 8.9 | 0.039 | 0.0979 | 0.0 |
| 86 | 2.66 | 8.9 | 0.039 | 0.0989 | 0.0 |
| 87 | 2.67 | 8.9 | 0.039 | 0.0949 | 0.0 |
| 88 | 2.68 | 8.9 | 0.038 | 0.0947 | 0.0 |
| 89 | 2.69 | 8.9 | 0.043 | 0.1015 | 0.0 |
| 90 | 2.69 | 8.9 | 0.051 | 0.0970 | 0.0 |
| 91 | 2.70 | 8.9 | 0.053 | 0.0965 | 0.0 |
| 92 | 2.71 | 8.9 | 0.045 | 0.0990 | 0.0 |
| 93 | 2.72 | 8.9 | 0.040 | 0.0991 | 0.0 |
| 94 | 2.73 | 8.9 | 0.043 | 0.0993 | 0.0 |
| 95 | 2.73 | 8.9 | 0.040 | 0.0986 | 0.0 |
| 96 | 2.74 | 8.9 | 0.030 | 0.0979 | 0.0 |
| 97 | 2.75 | 8.9 | 0.037 | 0.1042 | 0.0 |
| 98 | 2.76 | 8.9 | 0.032 | 0.1021 | 0.0 |
| 99 | 2.78 | 8.9 | 0.041 | 0.1023 | 0.0 |
| 100 | 6.02 | 8.4 | 0.007 | the rule fails | 0.0 |
| 101 | 6.62 | 8.3 | 0.006 | the rule fails | 0.0 |
| 102 | 6.65 | 8.3 | 0.006 | the rule fails | 0.0 |
| 103 | 6.99 | 8.2 | 0.019 | 0.1654 | 0.0 |
| 104 | 7.00 | 8.2 | 0.015 | 0.2585 | 0.0 |
| 105 | 7.00 | 8.2 | 0.015 | 0.2582 | 0.0 |
| 106 | 7.00 | 8.2 | 0.017 | 0.1858 | 0.0 |
| 107 | 7.01 | 8.2 | 0.015 | 0.2139 | 0.0 |
| 108 | 7.01 | 8.2 | 0.013 | 0.3561 | 0.0 |
| 109 | 7.02 | 8.2 | 0.017 | 0.2739 | 0.0 |
| 110 | 7.03 | 8.2 | 0.054 | 0.1039 | 0.0 |
| 111 | 7.07 | 8.2 | 0.050 | 0.1369 | 0.0 |
| 112 | 8.36 | 7.8 | 0.094 | 0.1058 | 0.1 |
| 113 | 8.38 | 7.8 | 0.032 | 0.4493 | 0.0 |
| 114 | 8.41 | 7.8 | 0.055 | 0.2634 | 0.1 |
| 115 | 8.45 | 7.8 | 0.096 | 0.1045 | 0.2 |
| 116 | 8.49 | 7.8 | 0.070 | 0.1422 | 0.0 |
| 117 | 8.53 | 7.8 | 0.092 | 0.1505 | 0.1 |
| 118 | 11.50 | 6.9 | 0.114 | 0.0954 | 0.1 |
| 119 | 11.52 | 6.9 | 0.116 | 0.1010 | 0.1 |
| 120 | 11.54 | 6.9 | 0.131 | 0.1039 | 0.1 |
| 121 | 11.56 | 6.9 | 0.110 | 0.1199 | 0.1 |
| 122 | 11.58 | 6.9 | 0.113 | 0.1232 | 0.1 |
| 123 | 11.61 | 6.9 | 0.112 | 0.1189 | 0.1 |
| 124 | 11.65 | 6.8 | 0.144 | 0.0801 | 0.1 |
| 125 | 11.67 | 6.8 | 0.152 | 0.0803 | 0.1 |
| 126 | 11.70 | 6.8 | 0.199 | 0.0716 | 0.3 |
| 127 | 11.74 | 6.8 | 0.161 | 0.0794 | 0.2 |
| 128 | 11.77 | 6.8 | 0.166 | 0.0608 | 0.4 |
| 129 | 11.82 | 6.8 | 0.157 | 0.0689 | 0.3 |
| 130 | 11.87 | 6.8 | 0.228 | 0.0527 | 0.6 |
| 131 | 11.92 | 6.8 | 0.191 | 0.0643 | 0.5 |
| 132 | 11.97 | 6.7 | 0.180 | 0.0564 | 0.3 |
| 133 | 12.02 | 6.7 | 0.239 | 0.0579 | 0.6 |
| 134 | 12.07 | 6.7 | 0.205 | 0.0676 | 0.3 |
| 135 | 12.11 | 6.7 | 0.362 | 0.0465 | 1.9 |

The heat capacity comes to 1.16 MJ/(m³ K), and the last column to 0.102 W/(m K). The mean mode moves at 0.14 km/s and has a width of 0.13 THz, against a mean spacing between branches of 12.19/135 = 0.090 THz. Weighted by the particle conductivity, the median speed is 1.03 km/s, the median lifetime 5.1 ps and the median mean free path 5.3 nm.

#### The conductivity

Conductivities are in W/(m K). x, y and z are the Cartesian axes in which the conventional cell's unit vectors are a = (1.000, 0.000, 0.000), b = (0.422, 0.907, 0.000), c = (0.422, 0.008, 0.907).

| T (K) | xx | yy | zz | yz | xz | xy | Mean as particles | Mean between branches | Mean in total | Width ÷ frequency, capped at 100%, mean by heat capacity |
| --- | --- | --- | --- | --- | --- | --- | --- | --- | --- | --- |
| 50 | 0.734 | 0.657 | 0.682 | −0.026 | −0.006 | 0.028 | 0.612 | 0.079 | 0.691 | 0.9% |
| 100 | 0.418 | 0.384 | 0.399 | −0.013 | −0.004 | 0.012 | 0.291 | 0.109 | 0.400 | 1.7% |
| 150 | 0.326 | 0.304 | 0.314 | −0.010 | −0.004 | 0.007 | 0.195 | 0.120 | 0.315 | 2.4% |
| 200 | 0.281 | 0.265 | 0.273 | −0.009 | −0.003 | 0.005 | 0.148 | 0.125 | 0.273 | 3.0% |
| 300 | 0.236 | 0.224 | 0.230 | −0.007 | −0.003 | 0.003 | 0.102 | 0.128 | 0.230 | 4.3% |
| 400 | 0.212 | 0.202 | 0.206 | −0.007 | −0.002 | 0.002 | 0.078 | 0.128 | 0.207 | 5.6% |
| 500 | 0.197 | 0.189 | 0.192 | −0.006 | −0.002 | 0.001 | 0.064 | 0.128 | 0.192 | 7.0% |
| 600 | 0.186 | 0.179 | 0.182 | −0.006 | −0.002 | 0.001 | 0.055 | 0.128 | 0.183 | 8.3% |
| 750 | 0.176 | 0.170 | 0.172 | −0.005 | −0.002 | 0.001 | 0.045 | 0.127 | 0.173 | 10.4% |
| 900 | 0.170 | 0.164 | 0.166 | −0.005 | −0.002 | 0.000 | 0.039 | 0.128 | 0.167 | 12.4% |

At 300 K the principal values are 0.219, 0.231 and 0.239, and the terms between branches give 56% of the mean. From 300 to 600 K the mean goes as T to the power −0.33, where particles with a classical heat capacity would give −1. The value at 50 K hangs on few modes, and is the least sure.

With the heat capacity C, the mean conductivity gives the diffusivity κ/C, which sets how fast a change of temperature spreads, and the effusivity √(κC), which sets how much heat a surface takes up.

| T (K) | κ (W/(m K)) | C (MJ/(m³ K)) | Diffusivity (mm²/s) | Effusivity (W √s/(m² K)) |
| --- | --- | --- | --- | --- |
| 100 | 0.400 | 0.921 | 0.435 | 610 |
| 300 | 0.230 | 1.16 | 0.198 | 520 |
| 600 | 0.183 | 1.21 | 0.151 | 470 |

#### Which phonons carry it

| Frequency (THz) | Particle conductivity at 300 K (mW/(m K)) |
| --- | --- |
| 0.00 to 0.61 | 59.3 |
| 0.61 to 1.22 | 33.3 |
| 1.22 to 1.83 | 1.4 |
| 1.83 to 2.44 | 0.7 |
| 2.44 to 3.05 | 0.4 |
| 3.05 to 3.66 | 0.0 |
| 3.66 to 4.27 | 0.0 |
| 4.27 to 4.88 | 0.0 |
| 4.88 to 5.49 | 0.0 |
| 5.49 to 6.10 | 0.0 |
| 6.10 to 6.71 | 0.0 |
| 6.71 to 7.32 | 0.0 |
| 7.32 to 7.93 | 0.0 |
| 7.93 to 8.54 | 0.4 |
| 8.54 to 9.15 | 0.0 |
| 9.15 to 9.76 | 0.0 |
| 9.76 to 10.37 | 0.0 |
| 10.37 to 10.98 | 0.0 |
| 10.98 to 11.59 | 0.3 |
| 11.59 to 12.20 | 5.8 |

| Mean free path up to (nm) | Share of the particle conductivity |
| --- | --- |
| 0.12 | 0.6% |
| 0.24 | 2.1% |
| 0.48 | 4.6% |
| 0.96 | 9.3% |
| 1.9 | 19.6% |
| 3.9 | 36.9% |
| 7.7 | 63.2% |
| 15 | 85.9% |

Walls a distance L apart add a rate of about v/L to each mode. This is the mean conductivity with them, taking the terms between branches as unchanged, beside that of an isotopically pure crystal.

| T (K) | Large crystal | L = 10 nm | L = 30 nm | L = 100 nm | L = 1,000 nm | No isotopes |
| --- | --- | --- | --- | --- | --- | --- |
| 100 | 0.400 | 0.225 | 0.289 | 0.348 | 0.393 | unbounded in this theory |
| 300 | 0.230 | 0.193 | 0.211 | 0.223 | 0.229 | unbounded in this theory |
| 600 | 0.183 | 0.170 | 0.177 | 0.181 | 0.182 | unbounded in this theory |

#### Convergence

At 300 K, as means over directions in W/(m K):

| Run | Wave vectors | Range of the constants (Å) | As particles | Between branches | Total |
| --- | --- | --- | --- | --- | --- |
| Main | 96 | 7.03 | 0.102 | 0.128 | 0.230 |
| Coarser mesh | 36 | 7.03 | 0.095 | 0.127 | 0.223 |
| Coarser mesh and shorter range | 36 | 5.80 | 0.105 | 0.128 | 0.233 |

The potential was tested against r²SCAN+rVV10 in a cell of 45 atoms of ordering F1-18, at rest and with every atom moved at random by about 0.06 Å along each axis, one way and then the opposite way. The part of the forces that changes sign is harmonic, and the part that keeps its sign is anharmonic.

| Part | DFT's rms force (eV/Å) | The potential's over DFT's, by least squares | Rms miss |
| --- | --- | --- | --- |
| Harmonic | 0.8353 | 1.00 | 1% |
| Anharmonic | 0.2490 | 1.01 | 2% |

The runs' differences give an error bar on the mean at 300 K. Where the finer mesh gives more, what a mesh misses is taken to go as its spacing. The particle part goes as the harmonic constants to the power 3.5, over the square of the cubic ones, and the coherence roughly as the root of the harmonic ones. Scaling each set to match DFT's forces gives the last two rows.

| Source | Arithmetic | Change (W/(m K)) |
| --- | --- | --- |
| Mesh, carried on to an endless one | (0.230 − 0.223)/(∛(96/36) − 1) | 0.018 |
| Range of the constants | 0.233 − 0.223 | 0.010 |
| The potential against DFT, in the particle part | 0.102 × (1.01²/1.00^3.5 − 1) | 0.002 |
| The potential against DFT, in the coherence | 0.128 × (1/√1.00 − 1) | 0.000 |

The root of the sum of their squares is 0.021 W/(m K).

A finite mesh misses the longest sound waves, and relaxation times treat collisions that keep the crystal momentum as if they resisted the flow. Both tend to make the value too low, and leaving out four-phonon scattering and defects makes it too high.

### Ordering F1-24

The structure (45 atoms in the primitive cell) is at rest in the potential, and its harmonic constants come from a supercell of 1260 atoms.

#### How anharmonic it is

Six supercells were drawn at each temperature from the harmonic phonons' own distribution of displacements, with zero-point motion and without modes under 0.3 THz. The measure is the rms of the force that the harmonic constants miss, over the rms of the whole force. The test's supercell is smaller than the phonons', and has harmonic constants of its own. Perturbation theory is taken here to be rough where that passes 0.4.

| T (K) | All atoms | Sn | Br | Ti | Pb |
| --- | --- | --- | --- | --- | --- |
| 100 | 0.177 | 0.148 | 0.194 | 0.160 | 0.199 |
| 300 | 0.345 | 0.279 | 0.390 | 0.270 | 0.341 |
| 600 | 0.503 | 0.418 | 0.552 | 0.408 | 0.446 |

#### Third-order force constants

Each atom of the primitive cell was moved by ±0.03 Å along each axis, together with each atom within 7.04 Å of it, in a supercell of 135 atoms. That took 77,652 supercells. From the force F on a third atom, Φ = −[F(+,+) − F(+,−) − F(−,+) + F(−,−)]/(4h²), where h is the step. The constants were kept for the 50,895 ordered sets of three atoms, the first in the primitive cell, that all lie within that range of one another. They should not depend on the order of the three, and averaging over the orders changed them by 0.36%. They should also sum to zero over any one atom, since moving the whole crystal costs nothing. The cut-off breaks that rule slightly, and restoring it changed them by 0.37%.

#### Widths

A mode decays into two others, or merges with one, at a rate given by the golden rule, and its width is that rate over 2π. The sum runs over a mesh of 96 wave vectors, of which 52 are distinct, with tetrahedra for the conservation of energy. Natural isotopes add a width that doesn't depend on temperature. Widths here are full widths in THz, and a lifetime is τ = 1/(2π × width). These are the optical modes at Γ. The rule fails for a mode that is wider than its frequency, and overstates the isotopes' width in a flat branch. No separate long-range electric term is added to the phonons, so the splitting of longitudinal from transverse optical modes is missing at Γ and rough near it.

| Mode | THz | Width at 100 K | 300 K | 600 K | From isotopes | Lifetime at 300 K (ps) |
| --- | --- | --- | --- | --- | --- | --- |
| 4 | 0.75 | 0.0118 | 0.0363 | 0.0728 | 0.0000 | 4.38 |
| 5 | 0.78 | 0.0142 | 0.0440 | 0.0883 | 0.0000 | 3.61 |
| 6 | 0.81 | 0.0118 | 0.0365 | 0.0731 | 0.0001 | 4.36 |
| 7 | 0.81 | 0.0100 | 0.0309 | 0.0619 | 0.0001 | 5.14 |
| 8 | 0.83 | 0.0142 | 0.0438 | 0.0879 | 0.0001 | 3.63 |
| 9 | 0.88 | 0.0117 | 0.0363 | 0.0728 | 0.0001 | 4.38 |
| 10 | 0.89 | 0.0121 | 0.0374 | 0.0751 | 0.0001 | 4.24 |
| 11 | 0.91 | 0.0139 | 0.0433 | 0.0870 | 0.0001 | 3.67 |
| 12 | 0.93 | 0.0139 | 0.0434 | 0.0871 | 0.0001 | 3.66 |
| 13 | 0.94 | 0.0133 | 0.0413 | 0.0829 | 0.0001 | 3.85 |
| 14 | 0.96 | 0.0150 | 0.0465 | 0.0933 | 0.0001 | 3.41 |
| 15 | 0.97 | 0.0142 | 0.0444 | 0.0891 | 0.0001 | 3.58 |
| 16 | 0.98 | 0.0144 | 0.0450 | 0.0903 | 0.0001 | 3.53 |
| 17 | 1.01 | 0.0146 | 0.0456 | 0.0915 | 0.0001 | 3.48 |
| 18 | 1.03 | 0.0164 | 0.0512 | 0.1029 | 0.0001 | 3.10 |
| 19 | 1.03 | 0.0145 | 0.0454 | 0.0911 | 0.0001 | 3.50 |
| 20 | 1.04 | 0.0146 | 0.0455 | 0.0914 | 0.0002 | 3.48 |
| 21 | 1.06 | 0.0139 | 0.0434 | 0.0870 | 0.0001 | 3.66 |
| 22 | 1.07 | 0.0158 | 0.0495 | 0.0993 | 0.0002 | 3.21 |
| 23 | 1.08 | 0.0143 | 0.0445 | 0.0894 | 0.0002 | 3.56 |
| 24 | 1.11 | 0.0166 | 0.0519 | 0.1041 | 0.0002 | 3.06 |
| 25 | 1.12 | 0.0178 | 0.0555 | 0.1113 | 0.0002 | 2.86 |
| 26 | 1.15 | 0.0192 | 0.0596 | 0.1196 | 0.0002 | 2.66 |
| 27 | 1.17 | 0.0225 | 0.0699 | 0.1403 | 0.0001 | 2.27 |
| 28 | 1.18 | 0.0280 | 0.0869 | 0.1744 | 0.0002 | 1.83 |
| 29 | 1.19 | 0.0258 | 0.0804 | 0.1615 | 0.0002 | 1.97 |
| 30 | 1.20 | 0.0268 | 0.0835 | 0.1676 | 0.0003 | 1.90 |
| 31 | 1.21 | 0.0274 | 0.0856 | 0.1718 | 0.0003 | 1.85 |
| 32 | 1.24 | 0.0291 | 0.0907 | 0.1822 | 0.0002 | 1.75 |
| 33 | 1.26 | 0.0312 | 0.0971 | 0.1950 | 0.0003 | 1.63 |
| 34 | 1.27 | 0.0288 | 0.0897 | 0.1800 | 0.0003 | 1.77 |
| 35 | 1.27 | 0.0293 | 0.0918 | 0.1843 | 0.0002 | 1.73 |
| 36 | 1.29 | 0.0311 | 0.0969 | 0.1944 | 0.0003 | 1.64 |
| 37 | 1.31 | 0.0310 | 0.0966 | 0.1939 | 0.0003 | 1.64 |
| 38 | 1.31 | 0.0293 | 0.0916 | 0.1839 | 0.0005 | 1.73 |
| 39 | 1.32 | 0.0311 | 0.0975 | 0.1959 | 0.0003 | 1.63 |
| 40 | 1.33 | 0.0333 | 0.1038 | 0.2083 | 0.0004 | 1.53 |
| 41 | 1.35 | 0.0355 | 0.1102 | 0.2210 | 0.0003 | 1.44 |
| 42 | 1.37 | 0.0342 | 0.1065 | 0.2137 | 0.0005 | 1.49 |
| 43 | 1.40 | 0.0314 | 0.0974 | 0.1954 | 0.0004 | 1.63 |
| 44 | 1.40 | 0.0347 | 0.1074 | 0.2155 | 0.0005 | 1.47 |
| 45 | 1.41 | 0.0316 | 0.0978 | 0.1963 | 0.0003 | 1.62 |
| 46 | 1.42 | 0.0321 | 0.0994 | 0.1995 | 0.0004 | 1.59 |
| 47 | 1.44 | 0.0326 | 0.1009 | 0.2024 | 0.0004 | 1.57 |
| 48 | 1.48 | 0.0363 | 0.1119 | 0.2243 | 0.0006 | 1.42 |
| 49 | 1.50 | 0.0386 | 0.1184 | 0.2373 | 0.0005 | 1.34 |
| 50 | 1.54 | 0.0443 | 0.1354 | 0.2713 | 0.0005 | 1.17 |
| 51 | 1.54 | 0.0385 | 0.1181 | 0.2366 | 0.0006 | 1.34 |
| 52 | 1.57 | 0.0410 | 0.1252 | 0.2508 | 0.0006 | 1.26 |
| 53 | 1.58 | 0.0444 | 0.1353 | 0.2710 | 0.0007 | 1.17 |
| 54 | 1.62 | 0.0387 | 0.1184 | 0.2373 | 0.0002 | 1.34 |
| 55 | 1.85 | 0.0301 | 0.0902 | 0.1804 | 0.0025 | 1.72 |
| 56 | 1.99 | 0.0346 | 0.1025 | 0.2049 | 0.0022 | 1.52 |
| 57 | 2.00 | 0.0448 | 0.1328 | 0.2653 | 0.0005 | 1.19 |
| 58 | 2.09 | 0.0390 | 0.1153 | 0.2302 | 0.0015 | 1.36 |
| 59 | 2.13 | 0.0468 | 0.1382 | 0.2760 | 0.0006 | 1.15 |
| 60 | 2.15 | 0.0339 | 0.0999 | 0.1995 | 0.0000 | 1.59 |
| 61 | 2.18 | 0.0437 | 0.1289 | 0.2575 | 0.0002 | 1.23 |
| 62 | 2.22 | 0.0378 | 0.1113 | 0.2222 | 0.0014 | 1.41 |
| 63 | 2.25 | 0.0431 | 0.1270 | 0.2535 | 0.0004 | 1.25 |
| 64 | 2.26 | 0.0463 | 0.1361 | 0.2717 | 0.0007 | 1.16 |
| 65 | 2.28 | 0.0510 | 0.1500 | 0.2993 | 0.0017 | 1.05 |
| 66 | 2.30 | 0.0581 | 0.1707 | 0.3408 | 0.0012 | 0.925 |
| 67 | 2.30 | 0.0491 | 0.1442 | 0.2879 | 0.0014 | 1.09 |
| 68 | 2.34 | 0.0602 | 0.1768 | 0.3529 | 0.0015 | 0.893 |
| 69 | 2.36 | 0.0689 | 0.2023 | 0.4037 | 0.0009 | 0.783 |
| 70 | 2.38 | 0.0791 | 0.2319 | 0.4628 | 0.0005 | 0.685 |
| 71 | 2.40 | 0.0685 | 0.2009 | 0.4009 | 0.0009 | 0.789 |
| 72 | 2.40 | 0.0697 | 0.2044 | 0.4079 | 0.0005 | 0.777 |
| 73 | 2.42 | 0.0689 | 0.2020 | 0.4030 | 0.0001 | 0.788 |
| 74 | 2.44 | 0.0845 | 0.2474 | 0.4937 | 0.0011 | 0.640 |
| 75 | 2.51 | 0.0225 | 0.0658 | 0.1312 | 0.0032 | 2.31 |
| 76 | 2.56 | 0.0719 | 0.2100 | 0.4189 | 0.0001 | 0.758 |
| 77 | 2.58 | 0.0265 | 0.0773 | 0.1542 | 0.0055 | 1.92 |
| 78 | 2.59 | 0.0286 | 0.0836 | 0.1667 | 0.0046 | 1.81 |
| 79 | 2.61 | 0.0252 | 0.0736 | 0.1468 | 0.0051 | 2.02 |
| 80 | 2.61 | 0.0283 | 0.0826 | 0.1648 | 0.0019 | 1.88 |
| 81 | 2.62 | 0.0247 | 0.0721 | 0.1439 | 0.0043 | 2.08 |
| 82 | 2.63 | 0.0295 | 0.0860 | 0.1714 | 0.0023 | 1.80 |
| 83 | 2.64 | 0.0244 | 0.0713 | 0.1421 | 0.0047 | 2.09 |
| 84 | 2.64 | 0.0244 | 0.0713 | 0.1422 | 0.0023 | 2.16 |
| 85 | 2.65 | 0.0288 | 0.0841 | 0.1677 | 0.0020 | 1.85 |
| 86 | 2.66 | 0.0325 | 0.0948 | 0.1891 | 0.0034 | 1.62 |
| 87 | 2.67 | 0.0352 | 0.1026 | 0.2046 | 0.0033 | 1.50 |
| 88 | 2.67 | 0.0291 | 0.0848 | 0.1692 | 0.0043 | 1.79 |
| 89 | 2.68 | 0.0366 | 0.1067 | 0.2127 | 0.0037 | 1.44 |
| 90 | 2.69 | 0.0313 | 0.0913 | 0.1821 | 0.0025 | 1.70 |
| 91 | 2.70 | 0.0276 | 0.0803 | 0.1602 | 0.0029 | 1.91 |
| 92 | 2.70 | 0.0329 | 0.0958 | 0.1911 | 0.0030 | 1.61 |
| 93 | 2.71 | 0.0357 | 0.1040 | 0.2075 | 0.0041 | 1.47 |
| 94 | 2.73 | 0.0283 | 0.0825 | 0.1646 | 0.0019 | 1.88 |
| 95 | 2.75 | 0.0353 | 0.1028 | 0.2049 | 0.0043 | 1.49 |
| 96 | 2.76 | 0.0307 | 0.0895 | 0.1785 | 0.0023 | 1.73 |
| 97 | 2.77 | 0.0302 | 0.0880 | 0.1755 | 0.0012 | 1.78 |
| 98 | 2.78 | 0.0320 | 0.0930 | 0.1855 | 0.0042 | 1.64 |
| 99 | 2.80 | 0.0325 | 0.0943 | 0.1881 | 0.0000 | 1.69 |
| 100 | 5.94 | 0.0048 | 0.0161 | 0.0326 | the rule fails | none |
| 101 | 6.63 | 0.0003 | 0.0012 | 0.0025 | the rule fails | none |
| 102 | 6.64 | 0.0005 | 0.0017 | 0.0034 | the rule fails | none |
| 103 | 6.97 | 0.0021 | 0.0059 | 0.0118 | 0.0000 | 26.9 |
| 104 | 6.99 | 0.0001 | 0.0004 | 0.0009 | the rule fails | none |
| 105 | 7.00 | 0.0001 | 0.0003 | 0.0007 | 0.4221 | 0.377 |
| 106 | 7.00 | 0.0001 | 0.0003 | 0.0007 | the rule fails | none |
| 107 | 7.00 | 0.0001 | 0.0002 | 0.0005 | 0.0000 | 700 |
| 108 | 7.01 | 0.0001 | 0.0002 | 0.0004 | the rule fails | none |
| 109 | 7.02 | 0.0026 | 0.0071 | 0.0142 | the rule fails | none |
| 110 | 7.02 | 0.0003 | 0.0008 | 0.0016 | the rule fails | none |
| 111 | 7.08 | 0.0038 | 0.0104 | 0.0207 | 0.0530 | 2.51 |
| 112 | 8.33 | 0.0003 | 0.0009 | 0.0018 | 0.0000 | 171 |
| 113 | 8.38 | 0.0003 | 0.0007 | 0.0013 | the rule fails | none |
| 114 | 8.41 | 0.0002 | 0.0007 | 0.0013 | 0.0000 | 244 |
| 115 | 8.46 | 0.0002 | 0.0006 | 0.0012 | 0.1010 | 1.57 |
| 116 | 8.46 | 0.0002 | 0.0005 | 0.0009 | 0.2903 | 0.547 |
| 117 | 8.49 | 0.0015 | 0.0038 | 0.0074 | 0.0199 | 6.72 |
| 118 | 11.44 | 0.0009 | 0.0029 | 0.0058 | 0.0000 | 55.8 |
| 119 | 11.47 | 0.0007 | 0.0022 | 0.0044 | 0.0435 | 3.48 |
| 120 | 11.52 | 0.0008 | 0.0026 | 0.0053 | 0.0765 | 2.01 |
| 121 | 11.53 | 0.0007 | 0.0023 | 0.0046 | 0.1048 | 1.49 |
| 122 | 11.56 | 0.0006 | 0.0019 | 0.0039 | 0.0635 | 2.43 |
| 123 | 11.61 | 0.0005 | 0.0015 | 0.0030 | 0.1045 | 1.50 |
| 124 | 11.64 | 0.0004 | 0.0012 | 0.0024 | 0.0232 | 6.54 |
| 125 | 11.70 | 0.0006 | 0.0019 | 0.0038 | 0.1196 | 1.31 |
| 126 | 11.71 | 0.0006 | 0.0017 | 0.0035 | 0.1423 | 1.10 |
| 127 | 11.75 | 0.0003 | 0.0009 | 0.0019 | 0.0512 | 3.05 |
| 128 | 11.78 | 0.0004 | 0.0012 | 0.0025 | 0.0534 | 2.91 |
| 129 | 11.79 | 0.0004 | 0.0011 | 0.0023 | 0.0611 | 2.56 |
| 130 | 11.86 | 0.0003 | 0.0009 | 0.0018 | 0.0096 | 15.2 |
| 131 | 11.89 | 0.0003 | 0.0009 | 0.0017 | 0.0591 | 2.65 |
| 132 | 11.92 | 0.0004 | 0.0012 | 0.0025 | 0.0590 | 2.64 |
| 133 | 11.96 | 0.0007 | 0.0020 | 0.0040 | 0.0642 | 2.40 |
| 134 | 11.98 | 0.0006 | 0.0017 | 0.0033 | 0.0378 | 4.03 |
| 135 | 12.01 | 0.0012 | 0.0033 | 0.0066 | 0.0717 | 2.12 |

Over the whole mesh at 300 K, with the branches numbered by frequency and the means weighted by heat capacity:

| Branch | Mean THz | Heat capacity (kJ/(m³ K)) | Mean speed (km/s) | Mean width (THz) | Particle conductivity (mW/(m K)) |
| --- | --- | --- | --- | --- | --- |
| 1 | 0.44 | 9.0 | 0.909 | 0.0284 | 19.1 |
| 2 | 0.48 | 9.0 | 0.924 | 0.0282 | 19.3 |
| 3 | 0.59 | 9.0 | 0.889 | 0.0334 | 22.6 |
| 4 | 0.65 | 9.1 | 0.586 | 0.0362 | 6.3 |
| 5 | 0.71 | 9.1 | 0.525 | 0.0362 | 5.3 |
| 6 | 0.74 | 9.1 | 0.367 | 0.0358 | 2.3 |
| 7 | 0.77 | 9.1 | 0.326 | 0.0356 | 1.9 |
| 8 | 0.80 | 9.0 | 0.287 | 0.0360 | 1.5 |
| 9 | 0.82 | 9.0 | 0.312 | 0.0375 | 1.7 |
| 10 | 0.84 | 9.0 | 0.271 | 0.0377 | 1.2 |
| 11 | 0.86 | 9.0 | 0.275 | 0.0383 | 1.2 |
| 12 | 0.88 | 9.0 | 0.256 | 0.0391 | 1.1 |
| 13 | 0.90 | 9.0 | 0.270 | 0.0399 | 1.1 |
| 14 | 0.92 | 9.0 | 0.248 | 0.0393 | 1.0 |
| 15 | 0.94 | 9.0 | 0.213 | 0.0418 | 0.7 |
| 16 | 0.96 | 9.0 | 0.225 | 0.0426 | 0.9 |
| 17 | 0.98 | 9.0 | 0.218 | 0.0458 | 0.7 |
| 18 | 1.00 | 9.0 | 0.186 | 0.0496 | 0.5 |
| 19 | 1.02 | 9.0 | 0.169 | 0.0478 | 0.5 |
| 20 | 1.04 | 9.0 | 0.188 | 0.0515 | 0.5 |
| 21 | 1.06 | 9.0 | 0.168 | 0.0527 | 0.3 |
| 22 | 1.08 | 9.0 | 0.188 | 0.0557 | 0.4 |
| 23 | 1.09 | 9.0 | 0.164 | 0.0565 | 0.3 |
| 24 | 1.11 | 9.0 | 0.160 | 0.0603 | 0.3 |
| 25 | 1.12 | 9.0 | 0.147 | 0.0619 | 0.2 |
| 26 | 1.14 | 9.0 | 0.170 | 0.0640 | 0.3 |
| 27 | 1.15 | 9.0 | 0.140 | 0.0674 | 0.2 |
| 28 | 1.17 | 9.0 | 0.152 | 0.0727 | 0.2 |
| 29 | 1.19 | 9.0 | 0.157 | 0.0761 | 0.2 |
| 30 | 1.21 | 9.0 | 0.139 | 0.0799 | 0.1 |
| 31 | 1.22 | 9.0 | 0.145 | 0.0823 | 0.2 |
| 32 | 1.24 | 9.0 | 0.130 | 0.0852 | 0.1 |
| 33 | 1.26 | 9.0 | 0.121 | 0.0885 | 0.1 |
| 34 | 1.27 | 9.0 | 0.135 | 0.0898 | 0.1 |
| 35 | 1.29 | 9.0 | 0.115 | 0.0909 | 0.1 |
| 36 | 1.30 | 9.0 | 0.111 | 0.0921 | 0.1 |
| 37 | 1.32 | 9.0 | 0.115 | 0.0956 | 0.1 |
| 38 | 1.33 | 9.0 | 0.120 | 0.0969 | 0.1 |
| 39 | 1.35 | 9.0 | 0.112 | 0.0991 | 0.1 |
| 40 | 1.36 | 9.0 | 0.115 | 0.1008 | 0.1 |
| 41 | 1.38 | 9.0 | 0.113 | 0.1026 | 0.1 |
| 42 | 1.39 | 9.0 | 0.106 | 0.1040 | 0.1 |
| 43 | 1.40 | 9.0 | 0.109 | 0.1051 | 0.1 |
| 44 | 1.42 | 9.0 | 0.094 | 0.1040 | 0.1 |
| 45 | 1.43 | 9.0 | 0.092 | 0.1045 | 0.1 |
| 46 | 1.44 | 9.0 | 0.097 | 0.1081 | 0.1 |
| 47 | 1.46 | 9.0 | 0.095 | 0.1085 | 0.1 |
| 48 | 1.48 | 9.0 | 0.083 | 0.1124 | 0.0 |
| 49 | 1.49 | 9.0 | 0.094 | 0.1143 | 0.0 |
| 50 | 1.51 | 9.0 | 0.086 | 0.1188 | 0.0 |
| 51 | 1.54 | 9.0 | 0.083 | 0.1182 | 0.0 |
| 52 | 1.56 | 9.0 | 0.076 | 0.1225 | 0.0 |
| 53 | 1.58 | 9.0 | 0.094 | 0.1233 | 0.0 |
| 54 | 1.61 | 9.0 | 0.112 | 0.1331 | 0.1 |
| 55 | 1.86 | 9.0 | 0.146 | 0.1064 | 0.1 |
| 56 | 1.99 | 9.0 | 0.057 | 0.1292 | 0.0 |
| 57 | 2.01 | 9.0 | 0.103 | 0.1232 | 0.1 |
| 58 | 2.08 | 9.0 | 0.121 | 0.1104 | 0.1 |
| 59 | 2.12 | 9.0 | 0.115 | 0.1203 | 0.1 |
| 60 | 2.16 | 9.0 | 0.068 | 0.1027 | 0.0 |
| 61 | 2.19 | 9.0 | 0.087 | 0.1191 | 0.0 |
| 62 | 2.22 | 9.0 | 0.085 | 0.1288 | 0.0 |
| 63 | 2.24 | 9.0 | 0.088 | 0.1395 | 0.0 |
| 64 | 2.26 | 9.0 | 0.090 | 0.1419 | 0.0 |
| 65 | 2.27 | 9.0 | 0.072 | 0.1510 | 0.0 |
| 66 | 2.29 | 9.0 | 0.102 | 0.1609 | 0.0 |
| 67 | 2.31 | 9.0 | 0.094 | 0.1664 | 0.0 |
| 68 | 2.33 | 9.0 | 0.111 | 0.1775 | 0.0 |
| 69 | 2.35 | 9.0 | 0.091 | 0.1801 | 0.0 |
| 70 | 2.37 | 9.0 | 0.092 | 0.1891 | 0.0 |
| 71 | 2.39 | 9.0 | 0.090 | 0.1978 | 0.0 |
| 72 | 2.41 | 9.0 | 0.094 | 0.1952 | 0.0 |
| 73 | 2.43 | 8.9 | 0.112 | 0.2023 | 0.0 |
| 74 | 2.46 | 8.9 | 0.124 | 0.2003 | 0.1 |
| 75 | 2.50 | 8.9 | 0.115 | 0.1482 | 0.1 |
| 76 | 2.53 | 8.9 | 0.121 | 0.1201 | 0.1 |
| 77 | 2.58 | 8.9 | 0.044 | 0.0746 | 0.0 |
| 78 | 2.59 | 8.9 | 0.047 | 0.0736 | 0.0 |
| 79 | 2.60 | 8.9 | 0.042 | 0.0851 | 0.0 |
| 80 | 2.61 | 8.9 | 0.039 | 0.0912 | 0.0 |
| 81 | 2.62 | 8.9 | 0.035 | 0.0929 | 0.0 |
| 82 | 2.63 | 8.9 | 0.040 | 0.0915 | 0.0 |
| 83 | 2.64 | 8.9 | 0.031 | 0.0914 | 0.0 |
| 84 | 2.65 | 8.9 | 0.038 | 0.0930 | 0.0 |
| 85 | 2.66 | 8.9 | 0.040 | 0.1002 | 0.0 |
| 86 | 2.67 | 8.9 | 0.048 | 0.0979 | 0.0 |
| 87 | 2.68 | 8.9 | 0.041 | 0.0996 | 0.0 |
| 88 | 2.68 | 8.9 | 0.043 | 0.0975 | 0.0 |
| 89 | 2.69 | 8.9 | 0.044 | 0.1008 | 0.0 |
| 90 | 2.70 | 8.9 | 0.043 | 0.1009 | 0.0 |
| 91 | 2.70 | 8.9 | 0.039 | 0.1042 | 0.0 |
| 92 | 2.71 | 8.9 | 0.040 | 0.1065 | 0.0 |
| 93 | 2.72 | 8.9 | 0.042 | 0.1022 | 0.0 |
| 94 | 2.73 | 8.9 | 0.052 | 0.1004 | 0.0 |
| 95 | 2.74 | 8.9 | 0.041 | 0.0925 | 0.0 |
| 96 | 2.75 | 8.9 | 0.040 | 0.0980 | 0.0 |
| 97 | 2.76 | 8.9 | 0.054 | 0.0973 | 0.0 |
| 98 | 2.78 | 8.9 | 0.033 | 0.1034 | 0.0 |
| 99 | 2.79 | 8.9 | 0.043 | 0.0989 | 0.0 |
| 100 | 5.94 | 8.4 | 0.009 | the rule fails | 0.0 |
| 101 | 6.63 | 8.3 | 0.007 | the rule fails | 0.0 |
| 102 | 6.64 | 8.3 | 0.005 | the rule fails | 0.0 |
| 103 | 6.98 | 8.2 | 0.043 | 0.1310 | 0.0 |
| 104 | 7.00 | 8.2 | 0.016 | the rule fails | 0.0 |
| 105 | 7.00 | 8.2 | 0.015 | 0.3402 | 0.0 |
| 106 | 7.00 | 8.2 | 0.018 | the rule fails | 0.0 |
| 107 | 7.01 | 8.2 | 0.014 | 0.3583 | 0.0 |
| 108 | 7.01 | 8.2 | 0.010 | the rule fails | 0.0 |
| 109 | 7.02 | 8.2 | 0.013 | the rule fails | 0.0 |
| 110 | 7.03 | 8.2 | 0.059 | the rule fails | 0.0 |
| 111 | 7.09 | 8.2 | 0.058 | 0.0859 | 0.0 |
| 112 | 8.35 | 7.8 | 0.078 | 0.1410 | 0.2 |
| 113 | 8.38 | 7.8 | 0.037 | the rule fails | 0.0 |
| 114 | 8.43 | 7.8 | 0.086 | 0.1134 | 0.1 |
| 115 | 8.46 | 7.8 | 0.042 | 0.2500 | 0.0 |
| 116 | 8.48 | 7.8 | 0.058 | 0.1687 | 0.0 |
| 117 | 8.52 | 7.8 | 0.134 | 0.0761 | 0.3 |
| 118 | 11.49 | 6.9 | 0.148 | 0.0862 | 0.1 |
| 119 | 11.52 | 6.9 | 0.157 | 0.0948 | 0.1 |
| 120 | 11.55 | 6.9 | 0.092 | 0.1317 | 0.0 |
| 121 | 11.57 | 6.9 | 0.092 | 0.1413 | 0.1 |
| 122 | 11.59 | 6.9 | 0.117 | 0.0889 | 0.2 |
| 123 | 11.62 | 6.8 | 0.119 | 0.1044 | 0.1 |
| 124 | 11.65 | 6.8 | 0.147 | 0.0815 | 0.2 |
| 125 | 11.68 | 6.8 | 0.130 | 0.0899 | 0.1 |
| 126 | 11.70 | 6.8 | 0.118 | 0.1936 | 0.1 |
| 127 | 11.74 | 6.8 | 0.136 | 0.0805 | 0.2 |
| 128 | 11.78 | 6.8 | 0.140 | 0.0683 | 0.2 |
| 129 | 11.82 | 6.8 | 0.183 | 0.0585 | 0.4 |
| 130 | 11.88 | 6.8 | 0.192 | 0.0593 | 0.4 |
| 131 | 11.93 | 6.7 | 0.148 | 0.1039 | 0.3 |
| 132 | 11.96 | 6.7 | 0.160 | 0.0933 | 0.4 |
| 133 | 12.01 | 6.7 | 0.172 | 0.0808 | 0.3 |
| 134 | 12.04 | 6.7 | 0.175 | 0.0801 | 0.3 |
| 135 | 12.12 | 6.7 | 0.356 | 0.0449 | 2.1 |

The heat capacity comes to 1.16 MJ/(m³ K), and the last column to 0.101 W/(m K). The mean mode moves at 0.14 km/s and has a width of 0.15 THz, against a mean spacing between branches of 12.20/135 = 0.090 THz. Weighted by the particle conductivity, the median speed is 0.99 km/s, the median lifetime 5.3 ps and the median mean free path 5.4 nm.

#### The conductivity

Conductivities are in W/(m K). x, y and z are the Cartesian axes in which the conventional cell's unit vectors are a = (−1.000, 0.001, −0.001), b = (−0.423, −0.906, 0.001), c = (−0.423, −0.007, 0.906).

| T (K) | xx | yy | zz | yz | xz | xy | Mean as particles | Mean between branches | Mean in total | Width ÷ frequency, capped at 100%, mean by heat capacity |
| --- | --- | --- | --- | --- | --- | --- | --- | --- | --- | --- |
| 50 | 0.715 | 0.693 | 0.666 | 0.026 | −0.004 | −0.002 | 0.608 | 0.083 | 0.691 | 0.9% |
| 100 | 0.410 | 0.405 | 0.396 | 0.010 | −0.002 | −0.001 | 0.290 | 0.114 | 0.403 | 1.7% |
| 150 | 0.321 | 0.321 | 0.315 | 0.007 | −0.002 | 0.000 | 0.194 | 0.125 | 0.319 | 2.4% |
| 200 | 0.278 | 0.280 | 0.276 | 0.006 | −0.002 | 0.000 | 0.147 | 0.131 | 0.278 | 3.0% |
| 300 | 0.234 | 0.237 | 0.234 | 0.005 | −0.002 | 0.000 | 0.101 | 0.134 | 0.235 | 4.3% |
| 400 | 0.211 | 0.214 | 0.212 | 0.005 | −0.002 | 0.000 | 0.078 | 0.135 | 0.212 | 5.6% |
| 500 | 0.196 | 0.200 | 0.197 | 0.004 | −0.002 | 0.000 | 0.063 | 0.134 | 0.198 | 7.0% |
| 600 | 0.187 | 0.190 | 0.187 | 0.004 | −0.002 | 0.000 | 0.054 | 0.134 | 0.188 | 8.3% |
| 750 | 0.177 | 0.179 | 0.178 | 0.004 | −0.002 | 0.000 | 0.044 | 0.134 | 0.178 | 10.4% |
| 900 | 0.171 | 0.173 | 0.171 | 0.004 | −0.001 | 0.000 | 0.038 | 0.134 | 0.172 | 12.4% |

At 300 K the principal values are 0.230, 0.234 and 0.241, and the terms between branches give 57% of the mean. From 300 to 600 K the mean goes as T to the power −0.32, where particles with a classical heat capacity would give −1. The value at 50 K hangs on few modes, and is the least sure.

With the heat capacity C, the mean conductivity gives the diffusivity κ/C, which sets how fast a change of temperature spreads, and the effusivity √(κC), which sets how much heat a surface takes up.

| T (K) | κ (W/(m K)) | C (MJ/(m³ K)) | Diffusivity (mm²/s) | Effusivity (W √s/(m² K)) |
| --- | --- | --- | --- | --- |
| 100 | 0.403 | 0.921 | 0.438 | 610 |
| 300 | 0.235 | 1.16 | 0.203 | 520 |
| 600 | 0.188 | 1.21 | 0.156 | 480 |

#### Which phonons carry it

| Frequency (THz) | Particle conductivity at 300 K (mW/(m K)) |
| --- | --- |
| 0.00 to 0.61 | 57.4 |
| 0.61 to 1.22 | 34.4 |
| 1.22 to 1.83 | 1.6 |
| 1.83 to 2.44 | 0.8 |
| 2.44 to 3.05 | 0.5 |
| 3.05 to 3.66 | 0.0 |
| 3.66 to 4.27 | 0.0 |
| 4.27 to 4.88 | 0.0 |
| 4.88 to 5.49 | 0.0 |
| 5.49 to 6.10 | 0.0 |
| 6.10 to 6.71 | 0.0 |
| 6.71 to 7.32 | 0.1 |
| 7.32 to 7.93 | 0.0 |
| 7.93 to 8.54 | 0.4 |
| 8.54 to 9.15 | 0.2 |
| 9.15 to 9.76 | 0.0 |
| 9.76 to 10.37 | 0.0 |
| 10.37 to 10.98 | 0.0 |
| 10.98 to 11.59 | 0.4 |
| 11.59 to 12.20 | 5.0 |

| Mean free path up to (nm) | Share of the particle conductivity |
| --- | --- |
| 0.12 | 0.6% |
| 0.24 | 2.1% |
| 0.48 | 5.0% |
| 0.96 | 9.4% |
| 1.9 | 19.5% |
| 3.9 | 37.1% |
| 7.7 | 63.0% |
| 15 | 87.8% |

Walls a distance L apart add a rate of about v/L to each mode. This is the mean conductivity with them, taking the terms between branches as unchanged, beside that of an isotopically pure crystal.

| T (K) | Large crystal | L = 10 nm | L = 30 nm | L = 100 nm | L = 1,000 nm | No isotopes |
| --- | --- | --- | --- | --- | --- | --- |
| 100 | 0.403 | 0.230 | 0.295 | 0.353 | 0.397 | unbounded in this theory |
| 300 | 0.235 | 0.199 | 0.217 | 0.228 | 0.234 | unbounded in this theory |
| 600 | 0.188 | 0.175 | 0.182 | 0.186 | 0.188 | unbounded in this theory |

#### Convergence

At 300 K, as means over directions in W/(m K):

| Run | Wave vectors | Range of the constants (Å) | As particles | Between branches | Total |
| --- | --- | --- | --- | --- | --- |
| Main | 96 | 7.04 | 0.101 | 0.134 | 0.235 |
| Coarser mesh | 36 | 7.04 | 0.098 | 0.128 | 0.227 |
| Coarser mesh and shorter range | 36 | 5.79 | 0.109 | 0.128 | 0.238 |

The potential was tested against r²SCAN+rVV10 in a cell of 45 atoms of ordering F1-24, at rest and with every atom moved at random by about 0.06 Å along each axis, one way and then the opposite way. The part of the forces that changes sign is harmonic, and the part that keeps its sign is anharmonic.

| Part | DFT's rms force (eV/Å) | The potential's over DFT's, by least squares | Rms miss |
| --- | --- | --- | --- |
| Harmonic | 0.5789 | 1.00 | 2% |
| Anharmonic | 0.0876 | 1.00 | 3% |

The runs' differences give an error bar on the mean at 300 K. Where the finer mesh gives more, what a mesh misses is taken to go as its spacing. The particle part goes as the harmonic constants to the power 3.5, over the square of the cubic ones, and the coherence roughly as the root of the harmonic ones. Scaling each set to match DFT's forces gives the last two rows.

| Source | Arithmetic | Change (W/(m K)) |
| --- | --- | --- |
| Mesh, carried on to an endless one | (0.235 − 0.227)/(∛(96/36) − 1) | 0.021 |
| Range of the constants | 0.238 − 0.227 | 0.011 |
| The potential against DFT, in the particle part | 0.101 × (1.00²/1.00^3.5 − 1) | 0.000 |
| The potential against DFT, in the coherence | 0.134 × (1/√1.00 − 1) | 0.000 |

The root of the sum of their squares is 0.024 W/(m K).

A finite mesh misses the longest sound waves, and relaxation times treat collisions that keep the crystal momentum as if they resisted the flow. Both tend to make the value too low, and leaving out four-phonon scattering and defects makes it too high.

### The polymorph's values

| T (K) | Mean over directions (W/(m K)) | Share from coherence between branches | Spread among orderings |
| --- | --- | --- | --- |
| 100 | 0.398 | 27% | 0.0075 |
| 200 | 0.271 | 45% | 0.0054 |
| 300 | 0.228 | 55% | 0.0047 |
| 600 | 0.181 | 69% | 0.0038 |
| 900 | 0.165 | 76% | 0.0034 |

At 300 K the mean is 0.23 ± 0.03 W/(m K). That bar is the mean's alone, and covers the mesh and the range of the third-order constants, and the potential's difference from DFT. It doesn't cover the harmonic supercell's size, four-phonon scattering, the shift of frequencies with temperature or defects, which may matter more.

At 300 K ordering F1-10 conducts 0.232, 0.228 and 0.237 W/(m K) along its conventional axes a, b and c. Half of its particle part comes from mean free paths under 5.8 nm, and grains of 30 nm would bring the average over the orderings down to 0.209 W/(m K).

The error bar is the weighted mean of the orderings' own, which are 0.019 for ordering F1-10, 0.051 for ordering F1-1, 0.021 for ordering F1-18 and 0.024 for ordering F1-24. The formula for the coherence counts beating within one layer, chain or molecular unit as flow, even where no force joins that unit to the next. So it can overstate the conductivity across weak bonds, and with it the mean, which the bar doesn't cover. The value of ordering F1-10 at 300 K is finite only because the isotopes' width, which is overstated in its flat branches, stops modes that have almost no three-phonon decay. In a real crystal four-phonon scattering would limit them too. The value of ordering F1-1 at 300 K is finite only because the isotopes' width, which is overstated in its flat branches, stops modes that have almost no three-phonon decay. In a real crystal four-phonon scattering would limit them too. The value of ordering F1-18 at 300 K is finite only because the isotopes' width, which is overstated in its flat branches, stops modes that have almost no three-phonon decay. In a real crystal four-phonon scattering would limit them too. The value of ordering F1-24 at 300 K is finite only because the isotopes' width, which is overstated in its flat branches, stops modes that have almost no three-phonon decay. In a real crystal four-phonon scattering would limit them too. With the force constants interpolated between the supercell's own wave vectors, ordering F1-1 has imaginary modes down to 0.01i THz, which are left out of any sum that meets them. They may be artefacts of that interpolation. In ordering F1-10 50% of the rms force at 600 K isn't harmonic, so its values at that temperature and above are rough. For Br in ordering F1-10 41% of the rms force isn't harmonic at 300 K, so that element's motion is rough from there. In ordering F1-1 50% of the rms force at 600 K isn't harmonic, so its values at that temperature and above are rough. For Br in ordering F1-1 40% of the rms force isn't harmonic at 300 K, so that element's motion is rough from there. In ordering F1-18 50% of the rms force at 600 K isn't harmonic, so its values at that temperature and above are rough. For Br in ordering F1-18 42% of the rms force isn't harmonic at 300 K, so that element's motion is rough from there. In ordering F1-24 50% of the rms force at 600 K isn't harmonic, so its values at that temperature and above are rough. No separate long-range electric term is added to the phonons, so the splitting of longitudinal from transverse optical modes is missing at Γ and rough near it. The values are for a perfect crystal, and assume that the phase survives at each temperature.



## Powder patterns and thermal motion of polymorph F1

DFT here is VASP in r²SCAN+rVV10.

The phonons here are calculated in the learned interatomic potential that was used for the structure search.

A powder pattern is how a laboratory would recognise the phase. The lines' places follow from the cell by Bragg's law, λ = 2d sin θ, and their strengths from the structure factor F = Σ f·exp(−2π² g·U·g)·exp(2πi g·r), summed over the atoms. Here g is the reciprocal vector of length 1/d, r an atom's place, U its tensor of mean square displacements, and f its scattering strength. For X-rays f starts at the atomic number and falls with sin θ/λ, and for neutrons it's a fixed length, which doesn't grow with the atomic number. Both come from standard tables for neutral, natural atoms. The wavelength is set to λ = 1.5406 Å (copper Kα₁) throughout.

Polymorph F1 is an ensemble of orderings. Patterns were simulated for ordering F1-10 (P1, 45 atoms), ordering F1-1 (I222, 45 atoms), ordering F1-18 (P1, 45 atoms) and ordering F1-24 (P1, 45 atoms), which stand for 51%, 25%, 13% and 11% of its weight at 300 K, each for itself and for any uncalculated orderings that are assigned to it. The drawn pattern is their sum with those weights. Each is a periodic ordering, so disorder within a crystal isn't included.

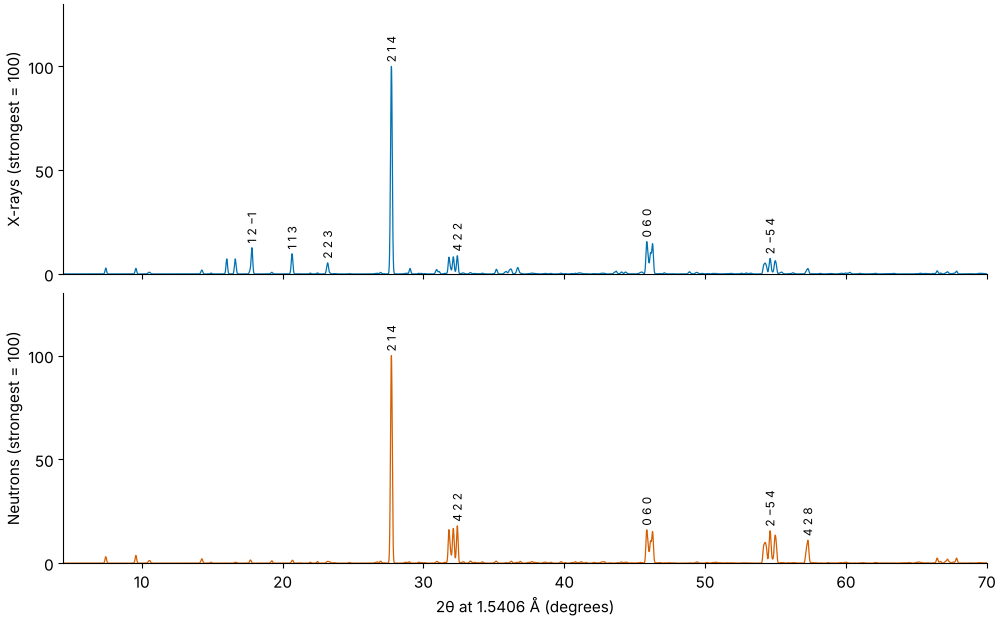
The calculated powder pattern of ordering F1-10, ordering F1-1, ordering F1-18 and ordering F1-24, added by their weights as separate crystallites, for X-rays (top) and neutrons (bottom). Lines are given a full width of 0.12°, and some strong peaks are labelled, in the conventional cell of ordering F1-10, by the reflection that adds the most at their top.

### Ordering F1-10

DFT's static cell, in P1, has a = 11.040, b = 13.076 and c = 13.078 Å, with α = 79.4°, β = 65.2° and γ = 65.2°. No thermal expansion could be calculated for it, so that cell is used, and a warm sample's lines would shift.

#### Thermal motion

An atom of mass m has U = Σ E·e·e*/(m·ω²), averaged over the mesh's wave vectors and summed over the branches, where E is a mode's energy with its zero-point part and e the atom's part of its eigenvector. These come from the learned potential's harmonic phonons, on a mesh of 8×6×6. A finite mesh misses a little of the longest waves' motion. At 300 K the distinct sites have the following, in Å², with B = 8π²U for the mean.

| Element and Wyckoff letter | x | y | z | Least U | Middle | Greatest | Mean U | B |
| --- | --- | --- | --- | --- | --- | --- | --- | --- |
| Ti a | 0.6679 | 0.0001 | 0.6658 | 0.0259 | 0.0291 | 0.0305 | 0.0285 | 2.25 |
| Ti a | 0.8329 | 0.1663 | 0.1674 | 0.0282 | 0.0291 | 0.0312 | 0.0295 | 2.33 |
| Ti a | 0.9987 | 0.6683 | 0.3329 | 0.0261 | 0.0283 | 0.0311 | 0.0285 | 2.25 |
| Ti a | 0.1667 | 0.8331 | 0.8332 | 0.0281 | 0.0292 | 0.0312 | 0.0295 | 2.33 |
| Ti a | 0.3337 | 0.9997 | 0.3342 | 0.0263 | 0.0290 | 0.0314 | 0.0289 | 2.28 |
| Ti a | 0.3334 | 0.3327 | 0.9998 | 0.0260 | 0.0283 | 0.0300 | 0.0281 | 2.22 |
| Br a | 0.2114 | 0.1668 | 0.6719 | 0.0277 | 0.0444 | 0.0521 | 0.0414 | 3.27 |
| Br a | 0.4523 | 0.6607 | 0.1640 | 0.0269 | 0.0491 | 0.0515 | 0.0425 | 3.36 |
| Br a | 0.2092 | 0.8328 | 0.9928 | 0.0309 | 0.0472 | 0.0601 | 0.0461 | 3.64 |
| Br a | 0.2873 | 0.3350 | 0.8417 | 0.0280 | 0.0524 | 0.0534 | 0.0446 | 3.52 |
| Br a | 0.1984 | 0.5072 | 0.3327 | 0.0326 | 0.0453 | 0.0494 | 0.0424 | 3.35 |
| Br a | 0.6204 | 0.0024 | 0.5082 | 0.0290 | 0.0480 | 0.0531 | 0.0434 | 3.43 |
| Br a | 0.3739 | 0.1603 | 0.3348 | 0.0309 | 0.0472 | 0.0518 | 0.0433 | 3.42 |
| Br a | 0.4522 | 0.3249 | 0.5007 | 0.0300 | 0.0446 | 0.0569 | 0.0438 | 3.46 |
| Br a | 0.3673 | 0.8352 | 0.6741 | 0.0300 | 0.0467 | 0.0552 | 0.0440 | 3.47 |
| Br a | 0.6326 | 0.3257 | 0.1653 | 0.0311 | 0.0469 | 0.0558 | 0.0446 | 3.52 |
| Br a | 0.3781 | 0.4916 | 0.9975 | 0.0283 | 0.0477 | 0.0546 | 0.0435 | 3.44 |
| Br a | 0.6261 | 0.6652 | 0.8288 | 0.0297 | 0.0442 | 0.0471 | 0.0403 | 3.18 |
| Br a | 0.5347 | 0.8417 | 0.3373 | 0.0288 | 0.0511 | 0.0543 | 0.0447 | 3.53 |
| Br a | 0.7878 | 0.3296 | 0.8334 | 0.0269 | 0.0447 | 0.0513 | 0.0410 | 3.24 |
| Br a | 0.5480 | 0.4970 | 0.6748 | 0.0299 | 0.0448 | 0.0558 | 0.0435 | 3.43 |
| Br a | 0.4677 | 0.0014 | 0.8269 | 0.0318 | 0.0462 | 0.0500 | 0.0427 | 3.37 |
| Br a | 0.5348 | 0.1727 | 0.9984 | 0.0315 | 0.0469 | 0.0497 | 0.0427 | 3.37 |
| Br a | 0.7970 | 0.6701 | 0.4926 | 0.0310 | 0.0451 | 0.0520 | 0.0427 | 3.37 |
| Br a | 0.7074 | 0.8351 | 0.0035 | 0.0304 | 0.0446 | 0.0477 | 0.0409 | 3.23 |
| Br a | 0.7902 | 0.0068 | 0.1677 | 0.0301 | 0.0480 | 0.0583 | 0.0455 | 3.59 |
| Br a | 0.7203 | 0.5022 | 0.3235 | 0.0297 | 0.0439 | 0.0541 | 0.0425 | 3.36 |
| Br a | 0.9653 | 0.9922 | 0.8327 | 0.0308 | 0.0464 | 0.0578 | 0.0450 | 3.55 |
| Br a | 0.7147 | 0.1581 | 0.6624 | 0.0279 | 0.0532 | 0.0547 | 0.0453 | 3.57 |
| Br a | 0.9592 | 0.3312 | 0.4964 | 0.0303 | 0.0440 | 0.0475 | 0.0406 | 3.20 |
| Br a | 0.8814 | 0.5001 | 0.0034 | 0.0280 | 0.0443 | 0.0501 | 0.0408 | 3.22 |
| Br a | 0.1325 | 0.9966 | 0.4921 | 0.0286 | 0.0479 | 0.0544 | 0.0436 | 3.44 |
| Br a | 0.8757 | 0.1650 | 0.3271 | 0.0303 | 0.0479 | 0.0572 | 0.0451 | 3.56 |
| Br a | 0.9548 | 0.6708 | 0.1735 | 0.0280 | 0.0486 | 0.0559 | 0.0442 | 3.49 |
| Br a | 0.8691 | 0.8398 | 0.6641 | 0.0306 | 0.0460 | 0.0513 | 0.0427 | 3.37 |
| Br a | 0.1333 | 0.3330 | 0.1606 | 0.0298 | 0.0473 | 0.0501 | 0.0424 | 3.35 |
| Br a | 0.0427 | 0.5037 | 0.6675 | 0.0298 | 0.0430 | 0.0480 | 0.0403 | 3.18 |
| Br a | 0.1249 | 0.6731 | 0.8338 | 0.0300 | 0.0473 | 0.0591 | 0.0455 | 3.59 |
| Br a | 0.0343 | 0.1668 | 0.0085 | 0.0307 | 0.0473 | 0.0570 | 0.0450 | 3.55 |
| Br a | 0.2804 | 0.6761 | 0.4982 | 0.0305 | 0.0439 | 0.0507 | 0.0417 | 3.30 |
| Br a | 0.0452 | 0.8265 | 0.3304 | 0.0282 | 0.0490 | 0.0526 | 0.0433 | 3.42 |
| Br a | 0.2940 | 0.9977 | 0.1739 | 0.0324 | 0.0475 | 0.0510 | 0.0436 | 3.45 |
| Sn a | 0.6669 | 0.6651 | 0.9997 | 0.0257 | 0.0292 | 0.0305 | 0.0285 | 2.25 |
| Sn a | 0.9999 | 0.3342 | 0.6664 | 0.0266 | 0.0277 | 0.0307 | 0.0283 | 2.24 |
| Pb a | 0.5005 | 0.4999 | 0.4990 | 0.0291 | 0.0302 | 0.0309 | 0.0301 | 2.37 |

| T (K) | Mean U of Ti | Mean U of Br | Mean U of Sn | Mean U of Pb |
| --- | --- | --- | --- | --- |
| 0 | 0.0027 | 0.0038 | 0.0021 | 0.0018 |
| 100 | 0.0102 | 0.0148 | 0.0097 | 0.0102 |
| 200 | 0.0194 | 0.0289 | 0.0190 | 0.0201 |
| 300 | 0.0289 | 0.0432 | 0.0284 | 0.0301 |
| 400 | 0.0383 | 0.0575 | 0.0378 | 0.0400 |
| 600 | 0.0573 | 0.0862 | 0.0566 | 0.0600 |
| 900 | 0.0858 | 0.1292 | 0.0849 | 0.0900 |

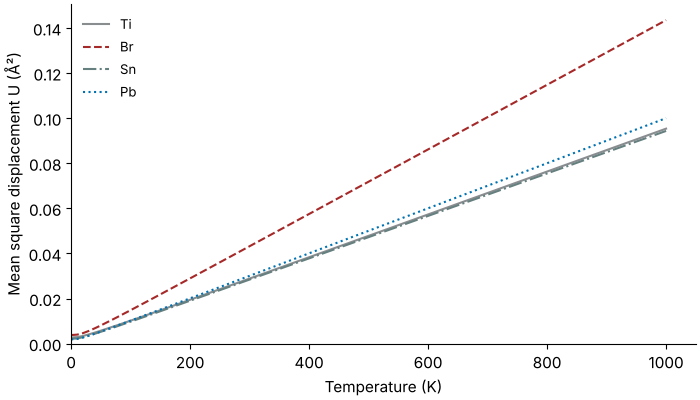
The harmonic mean square displacement along one direction in ordering F1-10, averaged over directions and over each element's atoms. What remains at 0 K is zero-point motion.

#### The strongest X-ray line, worked through

For 2 1 −2, d = 3.2204 Å, so 2θ = 27.68° and sin θ/λ = 0.1553 per Å. Each element's sum is over its atoms in the calculated cell of 45, and holds their phases and thermal factors.

| Element | f (electrons) | Sum, real part | Imaginary part |
| --- | --- | --- | --- |
| Ti | 17.46 | 1.895 | 0.029 |
| Br | 29.84 | −0.090 | 32.978 |
| Sn | 42.98 | 1.901 | 0.004 |
| Pb | 73.20 | −0.945 | −0.016 |

Adding f times each sum gives |F| = 984.4 electrons. The line's strength is |F|² times the number of equivalent reflections, 2, times the Lorentz and polarisation factor (1 + cos²2θ)/(sin²θ·cos θ) = 32.1. Neutrons have the same form without the factor 1 + cos²2θ.

#### Lines

From 2θ = 3.1° to 70°, 121 distinct reflections reach 1% of the strongest for X-rays or for neutrons. Reflections that overlap are listed apart.

| h k l | d (Å) | 2θ (°) | Equivalents | X-ray F (electrons) | X-ray strength (strongest = 100) | Neutron F (fm) | Neutron strength (strongest = 100) |
| --- | --- | --- | --- | --- | --- | --- | --- |
| 0 0 1 | 11.8707 | 7.44 | 2 | 46.3 | 3.3 | 10.4 | 2.9 |
| 0 1 0 | 11.8663 | 7.44 | 2 | 76.7 | 8.9 | 20.4 | 11.0 |
| 1 0 0 | 9.2532 | 9.55 | 2 | 43.0 | 1.7 | 9.9 | 1.6 |
| 1 1 1 | 9.2213 | 9.58 | 2 | 43.0 | 1.7 | 9.9 | 1.6 |
| 1 1 0 | 9.2116 | 9.59 | 2 | 46.4 | 2.0 | 14.8 | 3.5 |
| 1 0 1 | 9.2092 | 9.60 | 2 | 47.1 | 2.0 | 14.9 | 3.5 |
| 0 1 1 | 8.4330 | 10.48 | 2 | 59.4 | 2.7 | 16.1 | 3.5 |
| 0 1 −1 | 8.3522 | 10.58 | 2 | 41.8 | 1.3 | 14.3 | 2.7 |
| 1 −1 0 | 6.2285 | 14.21 | 2 | 55.5 | 1.3 | 15.0 | 1.6 |
| 1 2 1 | 6.2097 | 14.25 | 2 | 65.3 | 1.7 | 17.3 | 2.2 |
| 1 1 −1 | 6.2014 | 14.27 | 2 | 68.6 | 1.9 | 18.8 | 2.5 |
| 1 2 0 | 6.1905 | 14.30 | 2 | 50.4 | 1.0 | 11.7 | 1.0 |
| 1 0 2 | 6.1903 | 14.30 | 2 | 69.0 | 1.9 | 18.8 | 2.5 |
| 0 0 2 | 5.9353 | 14.91 | 2 | 61.5 | 1.4 | 16.5 | 1.8 |
| 2 1 1 | 5.5202 | 16.04 | 2 | 285.2 | 26.1 | 1.1 | 0.0 |
| 0 1 2 | 5.3289 | 16.62 | 2 | 214.8 | 13.8 | 14.4 | 1.1 |
| 0 2 1 | 5.3277 | 16.63 | 2 | 215.3 | 13.8 | 14.7 | 1.2 |
| −1 1 1 | 5.0175 | 17.66 | 2 | 68.6 | 1.2 | 0.5 | 0.0 |
| 2 0 1 | 5.0098 | 17.69 | 2 | 60.7 | 1.0 | 17.4 | 1.4 |
| 1 2 2 | 5.0022 | 17.72 | 2 | 70.6 | 1.3 | 0.3 | 0.0 |
| 2 2 1 | 5.0004 | 17.72 | 2 | 61.2 | 1.0 | 17.4 | 1.4 |
| 1 2 −1 | 4.9722 | 17.82 | 2 | 295.6 | 22.6 | 4.4 | 0.1 |
| 1 −1 2 | 4.9710 | 17.83 | 2 | 296.8 | 22.7 | 4.8 | 0.1 |
| 2 0 0 | 4.6266 | 19.17 | 2 | 60.8 | 0.8 | 16.7 | 1.1 |
| 2 2 2 | 4.6107 | 19.23 | 2 | 59.8 | 0.8 | 16.2 | 1.1 |
| 1 0 −2 | 4.3019 | 20.63 | 2 | 204.4 | 8.0 | 14.9 | 0.8 |
| 1 −2 0 | 4.3002 | 20.64 | 2 | 204.2 | 8.0 | 14.6 | 0.8 |
| 1 1 3 | 4.2918 | 20.68 | 2 | 227.0 | 9.8 | 17.5 | 1.1 |
| 1 3 1 | 4.2910 | 20.68 | 2 | 227.6 | 9.8 | 17.5 | 1.1 |
| 1 −2 1 | 4.2849 | 20.71 | 2 | 68.5 | 0.9 | 18.4 | 1.2 |
| 1 0 3 | 4.2798 | 20.74 | 2 | 72.5 | 1.0 | 19.3 | 1.3 |
| 2 1 −1 | 4.0479 | 21.94 | 2 | 73.5 | 0.9 | 19.2 | 1.2 |
| 2 0 −1 | 3.8410 | 23.14 | 2 | 196.4 | 5.8 | 16.9 | 0.8 |
| 2 −1 0 | 3.8402 | 23.14 | 2 | 195.9 | 5.8 | 17.7 | 0.9 |
| 2 2 3 | 3.8269 | 23.22 | 2 | 184.7 | 5.1 | 15.0 | 0.6 |
| 2 3 2 | 3.8268 | 23.22 | 2 | 181.8 | 4.9 | 14.8 | 0.6 |
| 2 3 3 | 3.3447 | 26.63 | 2 | 83.7 | 0.8 | 21.8 | 1.0 |
| 3 2 0 | 3.3051 | 26.95 | 2 | 83.2 | 0.8 | 22.7 | 1.1 |
| 2 1 −2 | 3.2204 | 27.68 | 2 | 984.4 | 100.0 | 223.9 | 100.0 |
| 2 −2 1 | 3.2190 | 27.69 | 2 | 983.9 | 99.8 | 223.7 | 99.8 |
| 2 1 4 | 3.2117 | 27.75 | 2 | 982.7 | 99.1 | 223.7 | 99.3 |
| 2 4 1 | 3.2115 | 27.76 | 2 | 982.5 | 99.0 | 223.9 | 99.5 |
| 1 1 −3 | 3.2105 | 27.76 | 2 | 158.7 | 2.6 | 18.4 | 0.7 |
| 1 −3 1 | 3.2091 | 27.78 | 2 | 159.8 | 2.6 | 18.7 | 0.7 |
| 1 0 4 | 3.2061 | 27.80 | 2 | 157.0 | 2.5 | 16.0 | 0.5 |
| 1 4 0 | 3.2055 | 27.81 | 2 | 158.7 | 2.6 | 16.5 | 0.5 |
| 3 3 0 | 3.0705 | 29.06 | 2 | 224.9 | 4.7 | 3.7 | 0.0 |
| 3 0 3 | 3.0697 | 29.07 | 2 | 220.7 | 4.5 | 4.6 | 0.0 |
| 3 1 −1 | 2.8938 | 30.87 | 2 | 170.1 | 2.4 | 21.0 | 0.7 |
| 3 −1 1 | 2.8930 | 30.88 | 2 | 172.4 | 2.4 | 20.9 | 0.7 |
| 3 4 2 | 2.8847 | 30.98 | 2 | 139.9 | 1.6 | 14.9 | 0.4 |
| 3 2 4 | 2.8846 | 30.98 | 2 | 136.8 | 1.5 | 15.2 | 0.4 |
| 0 1 −4 | 2.8725 | 31.11 | 2 | 164.1 | 2.2 | 18.8 | 0.6 |
| 0 4 −1 | 2.8716 | 31.12 | 2 | 160.4 | 2.1 | 18.2 | 0.5 |
| 2 3 4 | 2.8320 | 31.57 | 2 | 93.5 | 0.7 | 25.6 | 1.0 |
| 2 −1 4 | 2.8169 | 31.74 | 2 | 97.1 | 0.7 | 26.1 | 1.1 |
| 0 3 3 | 2.8110 | 31.81 | 2 | 681.7 | 35.6 | 215.9 | 71.5 |
| 0 3 −3 | 2.7841 | 32.12 | 2 | 680.9 | 34.8 | 216.2 | 70.4 |
| 4 2 2 | 2.7601 | 32.41 | 2 | 679.6 | 34.0 | 216.3 | 69.3 |
| 3 −1 3 | 2.7255 | 32.83 | 2 | 99.3 | 0.7 | 27.3 | 1.1 |
| 3 4 0 | 2.7238 | 32.86 | 2 | 103.3 | 0.8 | 28.2 | 1.1 |
| 1 3 4 | 2.6863 | 33.33 | 2 | 91.7 | 0.6 | 27.4 | 1.1 |
| 1 4 3 | 2.6861 | 33.33 | 2 | 91.0 | 0.6 | 27.4 | 1.1 |
| 2 2 −3 | 2.5504 | 35.16 | 2 | 190.4 | 2.2 | 21.1 | 0.6 |
| 2 −3 2 | 2.5492 | 35.18 | 2 | 190.2 | 2.2 | 21.4 | 0.6 |
| 2 0 5 | 2.5459 | 35.22 | 2 | 143.3 | 1.3 | 11.9 | 0.2 |
| 2 5 0 | 2.5457 | 35.23 | 2 | 142.1 | 1.2 | 11.2 | 0.2 |
| −2 2 2 | 2.5087 | 35.76 | 2 | 212.7 | 2.7 | 1.9 | 0.0 |
| 2 4 4 | 2.5011 | 35.88 | 2 | 234.3 | 3.2 | 3.5 | 0.0 |
| 2 4 −2 | 2.4861 | 36.10 | 2 | 221.9 | 2.9 | 0.5 | 0.0 |
| 2 −2 4 | 2.4855 | 36.11 | 2 | 225.4 | 3.0 | 1.5 | 0.0 |
| 3 2 −2 | 2.4816 | 36.17 | 2 | 159.6 | 1.5 | 11.7 | 0.2 |
| 3 −2 2 | 2.4805 | 36.18 | 2 | 160.3 | 1.5 | 12.0 | 0.2 |
| 3 5 1 | 2.4755 | 36.26 | 2 | 209.3 | 2.5 | 21.5 | 0.6 |
| 3 1 5 | 2.4755 | 36.26 | 2 | 207.9 | 2.5 | 21.0 | 0.5 |
| 4 1 0 | 2.4545 | 36.58 | 2 | 144.8 | 1.2 | 22.6 | 0.6 |
| 4 0 1 | 2.4542 | 36.58 | 2 | 144.6 | 1.2 | 22.7 | 0.6 |
| −1 1 4 | 2.4491 | 36.66 | 2 | 211.4 | 2.5 | 8.9 | 0.1 |
| −1 4 1 | 2.4483 | 36.68 | 2 | 211.6 | 2.5 | 7.8 | 0.1 |
| 4 4 3 | 2.4472 | 36.69 | 2 | 167.4 | 1.6 | 14.1 | 0.2 |
| 4 3 4 | 2.4472 | 36.69 | 2 | 167.4 | 1.6 | 13.8 | 0.2 |
| 1 2 5 | 2.4454 | 36.72 | 2 | 209.8 | 2.5 | 7.9 | 0.1 |
| 1 5 2 | 2.4449 | 36.73 | 2 | 212.4 | 2.5 | 8.3 | 0.1 |
| 3 0 −3 | 2.0768 | 43.54 | 2 | 221.5 | 1.9 | 7.3 | 0.0 |
| 3 −3 0 | 2.0762 | 43.56 | 2 | 221.5 | 1.9 | 7.1 | 0.0 |
| 3 3 6 | 2.0701 | 43.69 | 2 | 223.9 | 1.9 | 8.0 | 0.1 |
| 3 6 3 | 2.0699 | 43.70 | 2 | 218.5 | 1.8 | 7.1 | 0.0 |
| 5 4 1 | 2.0528 | 44.08 | 2 | 199.4 | 1.5 | 1.7 | 0.0 |
| 5 1 4 | 2.0524 | 44.09 | 2 | 195.5 | 1.4 | 1.7 | 0.0 |
| 2 −1 6 | 2.0400 | 44.37 | 2 | 175.2 | 1.1 | 21.1 | 0.4 |
| 2 6 −1 | 2.0399 | 44.37 | 2 | 177.9 | 1.2 | 21.9 | 0.4 |
| 0 0 6 | 1.9784 | 45.83 | 2 | 921.1 | 29.0 | 194.0 | 29.9 |
| 0 6 0 | 1.9777 | 45.85 | 2 | 919.5 | 28.9 | 193.6 | 29.7 |
| −4 1 1 | 1.9731 | 45.96 | 2 | 922.5 | 28.9 | 194.6 | 29.9 |
| 4 5 5 | 1.9657 | 46.14 | 2 | 916.3 | 28.3 | 193.2 | 29.3 |
| 4 5 −1 | 1.9604 | 46.27 | 2 | 920.8 | 28.4 | 194.6 | 29.6 |
| 4 −1 5 | 1.9598 | 46.29 | 2 | 917.2 | 28.1 | 193.9 | 29.3 |
| 2 1 −5 | 1.8641 | 48.81 | 2 | 200.1 | 1.2 | 4.4 | 0.0 |
| 2 −5 1 | 1.8633 | 48.84 | 2 | 196.1 | 1.1 | 3.6 | 0.0 |
| 6 3 3 | 1.8401 | 49.50 | 2 | 187.2 | 1.0 | 1.2 | 0.0 |
| −2 2 5 | 1.6927 | 54.14 | 2 | 626.2 | 9.2 | 176.9 | 18.8 |
| −2 5 2 | 1.6923 | 54.15 | 2 | 623.2 | 9.1 | 176.4 | 18.7 |
| 2 4 7 | 1.6891 | 54.26 | 2 | 620.1 | 9.0 | 175.6 | 18.5 |
| 2 7 4 | 1.6889 | 54.27 | 2 | 621.8 | 9.0 | 175.6 | 18.5 |
| 2 4 −5 | 1.6798 | 54.59 | 2 | 625.6 | 9.0 | 177.6 | 18.7 |
| 2 −5 4 | 1.6792 | 54.61 | 2 | 622.5 | 8.9 | 176.8 | 18.5 |
| 2 −2 7 | 1.6784 | 54.64 | 2 | 621.0 | 8.8 | 176.0 | 18.3 |
| 2 7 −2 | 1.6784 | 54.64 | 2 | 622.8 | 8.9 | 176.3 | 18.4 |
| 6 3 0 | 1.6703 | 54.93 | 2 | 625.1 | 8.8 | 177.8 | 18.6 |
| 6 0 3 | 1.6699 | 54.94 | 2 | 622.5 | 8.8 | 176.9 | 18.4 |
| 6 6 3 | 1.6668 | 55.05 | 2 | 621.4 | 8.7 | 176.5 | 18.2 |
| 6 3 6 | 1.6667 | 55.06 | 2 | 619.3 | 8.6 | 176.3 | 18.2 |
| 3 6 −3 | 1.6574 | 55.39 | 2 | 213.9 | 1.0 | 13.3 | 0.1 |
| 3 −3 6 | 1.6570 | 55.40 | 2 | 214.8 | 1.0 | 13.7 | 0.1 |
| 4 2 −4 | 1.6102 | 57.16 | 2 | 429.8 | 3.8 | 171.2 | 16.2 |
| 4 −4 2 | 1.6095 | 57.19 | 2 | 427.9 | 3.8 | 170.4 | 16.0 |
| 4 2 8 | 1.6058 | 57.33 | 2 | 425.2 | 3.7 | 169.9 | 15.8 |
| 4 8 2 | 1.6058 | 57.33 | 2 | 426.6 | 3.7 | 170.4 | 15.9 |
| 0 6 6 | 1.4055 | 66.47 | 2 | 635.8 | 6.0 | 152.2 | 10.2 |
| 0 6 −6 | 1.3920 | 67.20 | 2 | 636.4 | 5.9 | 153.3 | 10.2 |
| 8 4 4 | 1.3800 | 67.86 | 2 | 634.9 | 5.7 | 153.5 | 10.1 |

### Ordering F1-1

DFT's static cell, in I222, has a = 11.045, b = 16.733 and c = 16.809 Å, with α = 90.0°, β = 90.0° and γ = 90.0°. No thermal expansion could be calculated for it, so that cell is used, and a warm sample's lines would shift.

#### Thermal motion

An atom of mass m has U = Σ E·e·e*/(m·ω²), averaged over the mesh's wave vectors and summed over the branches, where E is a mode's energy with its zero-point part and e the atom's part of its eigenvector. These come from the learned potential's harmonic phonons, on a mesh of 8×6×6. A finite mesh misses a little of the longest waves' motion. At 300 K the distinct sites have the following, in Å², with B = 8π²U for the mean.

| Element and Wyckoff letter | x | y | z | Least U | Middle | Greatest | Mean U | B |
| --- | --- | --- | --- | --- | --- | --- | --- | --- |
| Ti k | 0.9998 | 0.6674 | 0.3334 | 0.0256 | 0.0288 | 0.0294 | 0.0279 | 2.21 |
| Ti g | 0.5000 | 0.1674 | 0.5000 | 0.0257 | 0.0283 | 0.0297 | 0.0279 | 2.21 |
| Br k | 0.3758 | 0.2481 | 0.4226 | 0.0278 | 0.0464 | 0.0533 | 0.0425 | 3.35 |
| Br k | 0.1245 | 0.7478 | 0.4107 | 0.0278 | 0.0486 | 0.0524 | 0.0429 | 3.39 |
| Br k | 0.3707 | 0.5850 | 0.4163 | 0.0291 | 0.0447 | 0.0549 | 0.0429 | 3.39 |
| Br k | 0.3807 | 0.9123 | 0.4185 | 0.0309 | 0.0454 | 0.0525 | 0.0429 | 3.39 |
| Br k | 0.1247 | 0.2523 | 0.2559 | 0.0279 | 0.0470 | 0.0522 | 0.0424 | 3.34 |
| Br k | 0.3811 | 0.0875 | 0.2482 | 0.0307 | 0.0455 | 0.0523 | 0.0428 | 3.38 |
| Br k | 0.1347 | 0.0887 | 0.4138 | 0.0297 | 0.0450 | 0.0557 | 0.0435 | 3.43 |
| Br k | 0.8704 | 0.9149 | 0.7495 | 0.0288 | 0.0449 | 0.0552 | 0.0430 | 3.39 |
| Br k | 0.1194 | 0.4124 | 0.4150 | 0.0308 | 0.0455 | 0.0524 | 0.0429 | 3.39 |
| Sn i | 0.0000 | 0.0000 | 0.1673 | 0.0271 | 0.0279 | 0.0332 | 0.0294 | 2.32 |
| Pb c | 0.0000 | 0.0000 | 0.5000 | 0.0280 | 0.0286 | 0.0342 | 0.0302 | 2.39 |

| T (K) | Mean U of Ti | Mean U of Br | Mean U of Sn | Mean U of Pb |
| --- | --- | --- | --- | --- |
| 0 | 0.0027 | 0.0038 | 0.0022 | 0.0019 |
| 100 | 0.0099 | 0.0147 | 0.0101 | 0.0102 |
| 200 | 0.0188 | 0.0287 | 0.0197 | 0.0202 |
| 300 | 0.0279 | 0.0429 | 0.0294 | 0.0302 |
| 400 | 0.0371 | 0.0571 | 0.0391 | 0.0403 |
| 600 | 0.0555 | 0.0855 | 0.0586 | 0.0604 |
| 900 | 0.0831 | 0.1281 | 0.0878 | 0.0906 |

#### The strongest X-ray line, worked through

For 2 3 3, d = 3.2144 Å, so 2θ = 27.73° and sin θ/λ = 0.1556 per Å. Each element's sum is over its atoms in the calculated cell of 45, and holds their phases and thermal factors.

| Element | f (electrons) | Sum, real part | Imaginary part |
| --- | --- | --- | --- |
| Ti | 17.45 | 5.688 | 0.000 |
| Br | 29.83 | −0.039 | −32.954 |
| Sn | 42.97 | −1.891 | 0.000 |
| Pb | 73.17 | −0.944 | 0.000 |

Adding f times each sum gives |F| = 984.2 electrons. The line's strength is |F|² times the number of equivalent reflections, 8, times the Lorentz and polarisation factor (1 + cos²2θ)/(sin²θ·cos θ) = 32.0. Neutrons have the same form without the factor 1 + cos²2θ.

#### Lines

From 2θ = 3.1° to 70°, 46 distinct reflections reach 1% of the strongest for X-rays or for neutrons. Reflections that overlap are listed apart.

| h k l | d (Å) | 2θ (°) | Equivalents | X-ray F (electrons) | X-ray strength (strongest = 100) | Neutron F (fm) | Neutron strength (strongest = 100) |
| --- | --- | --- | --- | --- | --- | --- | --- |
| 1 1 0 | 9.2182 | 9.59 | 4 | 93.4 | 4.0 | 27.7 | 5.9 |
| 0 2 0 | 8.3667 | 10.57 | 2 | 80.6 | 1.2 | 25.6 | 2.1 |
| 2 0 0 | 5.5227 | 16.04 | 2 | 286.3 | 6.6 | 1.3 | 0.0 |
| 0 1 3 | 5.3130 | 16.67 | 4 | 228.9 | 7.8 | 12.2 | 0.4 |
| 1 0 3 | 4.9968 | 17.74 | 4 | 10.5 | 0.0 | 32.8 | 2.5 |
| 1 3 0 | 4.9790 | 17.80 | 4 | 295.4 | 11.4 | 4.4 | 0.0 |
| 2 2 0 | 4.6091 | 19.24 | 4 | 104.0 | 1.2 | 30.7 | 1.8 |
| 1 2 3 | 4.2900 | 20.69 | 8 | 236.7 | 10.7 | 15.6 | 0.8 |
| 0 3 3 | 3.9530 | 22.47 | 4 | 51.5 | 0.2 | 40.8 | 2.4 |
| 2 1 3 | 3.8288 | 23.21 | 8 | 209.8 | 6.6 | 11.4 | 0.4 |
| 2 3 3 | 3.2144 | 27.73 | 8 | 984.2 | 100.0 | 227.6 | 100.0 |
| 1 4 3 | 3.2076 | 27.79 | 8 | 175.9 | 3.2 | 6.2 | 0.1 |
| 3 0 3 | 3.0769 | 29.00 | 4 | 93.2 | 0.4 | 49.8 | 2.2 |
| 3 3 0 | 3.0727 | 29.04 | 4 | 225.0 | 2.4 | 3.8 | 0.0 |
| 3 2 3 | 2.8878 | 30.94 | 8 | 177.5 | 2.6 | 10.9 | 0.2 |
| 0 5 3 | 2.8732 | 31.10 | 4 | 186.7 | 1.4 | 8.7 | 0.1 |
| 0 0 6 | 2.8015 | 31.92 | 2 | 681.7 | 8.9 | 216.0 | 17.3 |
| 0 6 0 | 2.7889 | 32.07 | 2 | 682.1 | 8.8 | 216.4 | 17.2 |
| 4 0 0 | 2.7613 | 32.40 | 2 | 680.4 | 8.6 | 216.6 | 16.9 |
| 1 1 6 | 2.6804 | 33.40 | 8 | 119.4 | 1.0 | 35.2 | 1.7 |
| 2 5 3 | 2.5489 | 35.18 | 8 | 194.4 | 2.3 | 17.8 | 0.4 |
| 2 0 6 | 2.4984 | 35.92 | 4 | 221.1 | 1.4 | 0.2 | 0.0 |
| 2 6 0 | 2.4895 | 36.05 | 4 | 223.9 | 1.5 | 0.9 | 0.0 |
| 3 4 3 | 2.4787 | 36.21 | 8 | 207.8 | 2.5 | 20.2 | 0.5 |
| 3 5 0 | 2.4765 | 36.24 | 4 | 144.8 | 0.6 | 42.9 | 1.1 |
| 4 1 3 | 2.4502 | 36.65 | 8 | 176.0 | 1.8 | 9.9 | 0.1 |
| 1 3 6 | 2.4415 | 36.78 | 8 | 219.8 | 2.7 | 17.2 | 0.3 |
| 1 6 3 | 2.4353 | 36.88 | 8 | 86.9 | 0.4 | 47.3 | 2.5 |
| 2 2 6 | 2.3940 | 37.54 | 8 | 93.7 | 0.5 | 30.2 | 1.0 |
| 4 3 3 | 2.2637 | 39.79 | 8 | 47.9 | 0.1 | 38.2 | 1.4 |
| 3 1 6 | 2.2099 | 40.80 | 8 | 123.5 | 0.7 | 37.6 | 1.3 |
| 3 3 6 | 2.0702 | 43.69 | 8 | 225.0 | 1.9 | 14.7 | 0.2 |
| 2 7 3 | 2.0428 | 44.31 | 8 | 174.1 | 1.1 | 20.7 | 0.4 |
| 0 6 6 | 1.9765 | 45.88 | 4 | 920.3 | 14.5 | 193.8 | 14.5 |
| 4 0 6 | 1.9666 | 46.12 | 4 | 919.3 | 14.3 | 193.9 | 14.3 |
| 4 6 0 | 1.9622 | 46.23 | 4 | 922.3 | 14.3 | 194.8 | 14.4 |
| 2 6 6 | 1.8609 | 48.91 | 8 | 189.3 | 1.1 | 1.5 | 0.0 |
| 1 0 9 | 1.8415 | 49.45 | 4 | 116.9 | 0.2 | 56.2 | 1.1 |
| 2 3 9 | 1.6864 | 54.36 | 8 | 622.6 | 9.0 | 179.3 | 18.6 |
| 2 9 3 | 1.6809 | 54.55 | 8 | 625.9 | 9.1 | 180.5 | 18.8 |
| 6 3 3 | 1.6688 | 54.98 | 8 | 624.9 | 8.9 | 180.8 | 18.6 |
| 4 6 6 | 1.6072 | 57.28 | 8 | 428.7 | 3.8 | 171.1 | 15.6 |
| 3 6 9 | 1.4300 | 65.19 | 8 | 106.9 | 0.2 | 53.4 | 1.3 |
| 0 0 12 | 1.4007 | 66.72 | 2 | 631.6 | 1.5 | 151.2 | 2.4 |
| 0 12 0 | 1.3944 | 67.06 | 2 | 640.6 | 1.5 | 154.2 | 2.5 |
| 8 0 0 | 1.3807 | 67.82 | 2 | 639.6 | 1.5 | 154.5 | 2.5 |

### Ordering F1-18

DFT's static cell, in P1, has a = 11.035, b = 13.073 and c = 13.088 Å, with α = 79.3°, β = 65.1° and γ = 65.1°. No thermal expansion could be calculated for it, so that cell is used, and a warm sample's lines would shift.

#### Thermal motion

An atom of mass m has U = Σ E·e·e*/(m·ω²), averaged over the mesh's wave vectors and summed over the branches, where E is a mode's energy with its zero-point part and e the atom's part of its eigenvector. These come from the learned potential's harmonic phonons, on a mesh of 8×6×6. A finite mesh misses a little of the longest waves' motion. At 300 K the distinct sites have the following, in Å², with B = 8π²U for the mean.

| Element and Wyckoff letter | x | y | z | Least U | Middle | Greatest | Mean U | B |
| --- | --- | --- | --- | --- | --- | --- | --- | --- |
| Ti a | 0.6663 | 0.0015 | 0.6659 | 0.0267 | 0.0295 | 0.0316 | 0.0292 | 2.31 |
| Ti a | 0.8327 | 0.1670 | 0.1672 | 0.0283 | 0.0290 | 0.0312 | 0.0295 | 2.33 |
| Ti a | 0.0002 | 0.3332 | 0.6678 | 0.0262 | 0.0295 | 0.0320 | 0.0292 | 2.31 |
| Ti a | 0.3348 | 0.3333 | 0.9993 | 0.0266 | 0.0276 | 0.0313 | 0.0285 | 2.25 |
| Ti a | 0.3329 | 0.0005 | 0.3338 | 0.0263 | 0.0290 | 0.0312 | 0.0288 | 2.28 |
| Ti a | 0.5004 | 0.4992 | 0.5006 | 0.0286 | 0.0290 | 0.0308 | 0.0295 | 2.33 |
| Br a | 0.9488 | 0.6705 | 0.1668 | 0.0268 | 0.0493 | 0.0527 | 0.0430 | 3.39 |
| Br a | 0.7136 | 0.1595 | 0.6628 | 0.0288 | 0.0506 | 0.0552 | 0.0448 | 3.54 |
| Br a | 0.9552 | 0.0031 | 0.8312 | 0.0287 | 0.0433 | 0.0531 | 0.0417 | 3.29 |
| Br a | 0.5339 | 0.8423 | 0.3371 | 0.0280 | 0.0501 | 0.0558 | 0.0446 | 3.52 |
| Br a | 0.9611 | 0.3309 | 0.5073 | 0.0331 | 0.0468 | 0.0511 | 0.0437 | 3.45 |
| Br a | 0.8873 | 0.4941 | 0.0032 | 0.0280 | 0.0474 | 0.0511 | 0.0422 | 3.33 |
| Br a | 0.1342 | 0.3339 | 0.1601 | 0.0327 | 0.0467 | 0.0487 | 0.0427 | 3.37 |
| Br a | 0.7009 | 0.5001 | 0.3407 | 0.0311 | 0.0463 | 0.0606 | 0.0460 | 3.63 |
| Br a | 0.1221 | 0.6645 | 0.8341 | 0.0291 | 0.0445 | 0.0535 | 0.0424 | 3.35 |
| Br a | 0.8756 | 0.1664 | 0.3265 | 0.0309 | 0.0476 | 0.0570 | 0.0452 | 3.57 |
| Br a | 0.1311 | 0.9978 | 0.4915 | 0.0291 | 0.0520 | 0.0535 | 0.0448 | 3.54 |
| Br a | 0.8669 | 0.8404 | 0.6646 | 0.0321 | 0.0454 | 0.0528 | 0.0434 | 3.43 |
| Br a | 0.2890 | 0.3352 | 0.8411 | 0.0290 | 0.0485 | 0.0532 | 0.0436 | 3.44 |
| Br a | 0.0491 | 0.8332 | 0.3322 | 0.0279 | 0.0463 | 0.0494 | 0.0412 | 3.25 |
| Br a | 0.2992 | 0.6589 | 0.5000 | 0.0308 | 0.0462 | 0.0568 | 0.0446 | 3.52 |
| Br a | 0.7103 | 0.8440 | 0.0009 | 0.0313 | 0.0445 | 0.0462 | 0.0407 | 3.21 |
| Br a | 0.2938 | 0.9996 | 0.1729 | 0.0314 | 0.0473 | 0.0504 | 0.0430 | 3.40 |
| Br a | 0.0392 | 0.4943 | 0.6687 | 0.0316 | 0.0469 | 0.0518 | 0.0434 | 3.43 |
| Br a | 0.4654 | 0.0032 | 0.8267 | 0.0331 | 0.0455 | 0.0518 | 0.0435 | 3.43 |
| Br a | 0.0342 | 0.1679 | 0.0081 | 0.0317 | 0.0469 | 0.0543 | 0.0443 | 3.50 |
| Br a | 0.4575 | 0.3397 | 0.5012 | 0.0303 | 0.0470 | 0.0578 | 0.0450 | 3.55 |
| Br a | 0.2115 | 0.8333 | 0.0023 | 0.0291 | 0.0443 | 0.0554 | 0.0429 | 3.39 |
| Br a | 0.4454 | 0.6627 | 0.1729 | 0.0281 | 0.0473 | 0.0538 | 0.0431 | 3.40 |
| Br a | 0.2116 | 0.4968 | 0.3328 | 0.0305 | 0.0448 | 0.0455 | 0.0402 | 3.18 |
| Br a | 0.6194 | 0.0051 | 0.5078 | 0.0289 | 0.0507 | 0.0538 | 0.0445 | 3.51 |
| Br a | 0.3807 | 0.4916 | 0.9965 | 0.0281 | 0.0518 | 0.0548 | 0.0449 | 3.55 |
| Br a | 0.6317 | 0.3266 | 0.1660 | 0.0298 | 0.0472 | 0.0597 | 0.0456 | 3.60 |
| Br a | 0.2022 | 0.1755 | 0.6706 | 0.0283 | 0.0519 | 0.0564 | 0.0455 | 3.60 |
| Br a | 0.6208 | 0.6654 | 0.8235 | 0.0304 | 0.0437 | 0.0489 | 0.0410 | 3.24 |
| Br a | 0.3721 | 0.1612 | 0.3357 | 0.0319 | 0.0478 | 0.0516 | 0.0438 | 3.46 |
| Br a | 0.7854 | 0.6682 | 0.5027 | 0.0290 | 0.0441 | 0.0478 | 0.0403 | 3.18 |
| Br a | 0.3784 | 0.8357 | 0.6637 | 0.0293 | 0.0433 | 0.0515 | 0.0413 | 3.26 |
| Br a | 0.7894 | 0.0074 | 0.1687 | 0.0302 | 0.0475 | 0.0576 | 0.0451 | 3.56 |
| Br a | 0.5438 | 0.4976 | 0.6600 | 0.0298 | 0.0472 | 0.0552 | 0.0441 | 3.48 |
| Br a | 0.7990 | 0.3296 | 0.8257 | 0.0293 | 0.0493 | 0.0551 | 0.0445 | 3.52 |
| Br a | 0.5360 | 0.1728 | 0.9982 | 0.0295 | 0.0471 | 0.0524 | 0.0430 | 3.39 |
| Sn a | 0.9988 | 0.6667 | 0.3335 | 0.0260 | 0.0284 | 0.0302 | 0.0282 | 2.23 |
| Sn a | 0.1669 | 0.8336 | 0.8335 | 0.0281 | 0.0293 | 0.0298 | 0.0291 | 2.29 |
| Pb a | 0.6657 | 0.6677 | 0.9991 | 0.0273 | 0.0289 | 0.0315 | 0.0292 | 2.31 |

| T (K) | Mean U of Ti | Mean U of Br | Mean U of Sn | Mean U of Pb |
| --- | --- | --- | --- | --- |
| 0 | 0.0027 | 0.0038 | 0.0021 | 0.0018 |
| 100 | 0.0103 | 0.0149 | 0.0098 | 0.0099 |
| 200 | 0.0196 | 0.0291 | 0.0192 | 0.0195 |
| 300 | 0.0291 | 0.0434 | 0.0286 | 0.0292 |
| 400 | 0.0387 | 0.0578 | 0.0381 | 0.0389 |
| 600 | 0.0579 | 0.0866 | 0.0571 | 0.0584 |
| 900 | 0.0867 | 0.1299 | 0.0856 | 0.0875 |

#### The strongest X-ray line, worked through

For 2 −2 1, d = 3.2149 Å, so 2θ = 27.73° and sin θ/λ = 0.1555 per Å. Each element's sum is over its atoms in the calculated cell of 45, and holds their phases and thermal factors.

| Element | f (electrons) | Sum, real part | Imaginary part |
| --- | --- | --- | --- |
| Ti | 17.45 | 1.899 | −0.021 |
| Br | 29.83 | −0.126 | −32.955 |
| Sn | 42.97 | −0.002 | −0.014 |
| Pb | 73.17 | 0.948 | −0.030 |

Adding f times each sum gives |F| = 991.0 electrons. The line's strength is |F|² times the number of equivalent reflections, 2, times the Lorentz and polarisation factor (1 + cos²2θ)/(sin²θ·cos θ) = 32.0. Neutrons have the same form without the factor 1 + cos²2θ.

#### Lines

From 2θ = 3.1° to 70°, 139 distinct reflections reach 1% of the strongest for X-rays or for neutrons. Reflections that overlap are listed apart.

| h k l | d (Å) | 2θ (°) | Equivalents | X-ray F (electrons) | X-ray strength (strongest = 100) | Neutron F (fm) | Neutron strength (strongest = 100) |
| --- | --- | --- | --- | --- | --- | --- | --- |
| 0 0 1 | 11.8726 | 7.44 | 2 | 52.0 | 4.1 | 11.3 | 3.4 |
| 0 1 0 | 11.8578 | 7.45 | 2 | 89.1 | 11.9 | 25.7 | 17.4 |
| 0 1 1 | 8.4328 | 10.48 | 2 | 61.0 | 2.8 | 16.3 | 3.5 |
| 1 0 −1 | 6.2240 | 14.22 | 2 | 54.8 | 1.2 | 14.5 | 1.5 |
| 1 −1 0 | 6.2201 | 14.23 | 2 | 39.5 | 0.6 | 12.8 | 1.2 |
| 1 1 2 | 6.2169 | 14.23 | 2 | 70.3 | 2.0 | 18.7 | 2.5 |
| 1 2 1 | 6.2122 | 14.25 | 2 | 52.0 | 1.1 | 16.3 | 1.9 |
| 1 1 −1 | 6.1960 | 14.28 | 2 | 76.2 | 2.3 | 22.8 | 3.8 |
| 1 0 2 | 6.1932 | 14.29 | 2 | 88.0 | 3.1 | 25.4 | 4.7 |
| 1 2 0 | 6.1881 | 14.30 | 2 | 56.1 | 1.3 | 12.1 | 1.1 |
| 0 0 2 | 5.9363 | 14.91 | 2 | 45.6 | 0.8 | 14.5 | 1.4 |
| 0 2 0 | 5.9289 | 14.93 | 2 | 62.2 | 1.4 | 16.5 | 1.8 |
| 2 1 1 | 5.5175 | 16.05 | 2 | 284.1 | 25.6 | 0.9 | 0.0 |
| 0 1 2 | 5.3300 | 16.62 | 2 | 201.2 | 12.0 | 4.2 | 0.1 |
| 0 2 1 | 5.3259 | 16.63 | 2 | 201.1 | 11.9 | 3.9 | 0.1 |
| −1 1 1 | 5.0122 | 17.68 | 2 | 120.8 | 3.8 | 3.9 | 0.1 |
| 1 2 2 | 5.0063 | 17.70 | 2 | 120.7 | 3.8 | 3.9 | 0.1 |
| 2 0 1 | 5.0047 | 17.71 | 2 | 74.2 | 1.4 | 23.0 | 2.5 |
| 2 2 1 | 5.0003 | 17.72 | 2 | 66.3 | 1.1 | 21.0 | 2.1 |
| 1 −1 2 | 4.9694 | 17.83 | 2 | 296.4 | 22.4 | 4.6 | 0.1 |
| 1 2 −1 | 4.9687 | 17.84 | 2 | 296.0 | 22.4 | 4.6 | 0.1 |
| 2 0 0 | 4.6201 | 19.20 | 2 | 61.1 | 0.8 | 16.5 | 1.1 |
| 2 2 2 | 4.6140 | 19.22 | 2 | 61.3 | 0.8 | 16.6 | 1.1 |
| 1 0 −2 | 4.2991 | 20.64 | 2 | 195.5 | 7.2 | 4.9 | 0.1 |
| 1 1 3 | 4.2957 | 20.66 | 2 | 200.8 | 7.6 | 5.5 | 0.1 |
| 1 −2 0 | 4.2952 | 20.66 | 2 | 194.8 | 7.2 | 4.9 | 0.1 |
| 1 3 1 | 4.2912 | 20.68 | 2 | 201.4 | 7.6 | 5.7 | 0.1 |
| 1 1 −2 | 4.2842 | 20.72 | 2 | 67.3 | 0.8 | 18.1 | 1.1 |
| 1 3 0 | 4.2776 | 20.75 | 2 | 70.0 | 0.9 | 18.2 | 1.1 |
| 2 1 −1 | 4.0432 | 21.97 | 2 | 60.4 | 0.6 | 18.3 | 1.0 |
| 2 −1 1 | 4.0414 | 21.98 | 2 | 80.9 | 1.1 | 21.0 | 1.4 |
| 0 0 3 | 3.9575 | 22.45 | 2 | 108.5 | 1.9 | 2.5 | 0.0 |
| 0 3 0 | 3.9526 | 22.48 | 2 | 108.4 | 1.9 | 2.5 | 0.0 |
| 2 0 −1 | 3.8360 | 23.17 | 2 | 173.0 | 4.4 | 3.5 | 0.0 |
| 2 −1 0 | 3.8347 | 23.18 | 2 | 174.4 | 4.5 | 3.0 | 0.0 |
| 2 2 3 | 3.8309 | 23.20 | 2 | 169.6 | 4.3 | 1.9 | 0.0 |
| 2 3 2 | 3.8292 | 23.21 | 2 | 171.6 | 4.4 | 2.5 | 0.0 |
| 1 −2 2 | 3.8030 | 23.37 | 2 | 80.7 | 1.0 | 24.8 | 1.7 |
| 1 3 −1 | 3.8018 | 23.38 | 2 | 75.4 | 0.8 | 23.4 | 1.5 |
| 3 2 0 | 3.3019 | 26.98 | 2 | 94.7 | 1.0 | 27.9 | 1.6 |
| 3 1 3 | 3.3006 | 26.99 | 2 | 88.1 | 0.8 | 25.9 | 1.4 |
| 2 1 −2 | 3.2172 | 27.71 | 2 | 987.6 | 99.5 | 223.5 | 99.5 |
| 2 −2 1 | 3.2149 | 27.73 | 2 | 991.0 | 100.0 | 224.2 | 100.0 |
| 2 1 4 | 3.2145 | 27.73 | 2 | 984.1 | 98.6 | 223.3 | 99.2 |
| 2 4 1 | 3.2115 | 27.76 | 2 | 986.5 | 98.9 | 223.9 | 99.5 |
| 1 1 −3 | 3.2090 | 27.78 | 2 | 140.5 | 2.0 | 7.0 | 0.1 |
| 1 0 4 | 3.2077 | 27.79 | 2 | 143.9 | 2.1 | 4.0 | 0.0 |
| 1 −3 1 | 3.2058 | 27.81 | 2 | 138.0 | 1.9 | 7.4 | 0.1 |
| 1 4 0 | 3.2040 | 27.82 | 2 | 141.7 | 2.0 | 4.8 | 0.0 |
| 3 0 3 | 3.0689 | 29.07 | 2 | 222.3 | 4.5 | 4.3 | 0.0 |
| 3 3 0 | 3.0684 | 29.08 | 2 | 222.7 | 4.6 | 4.1 | 0.0 |
| −1 3 1 | 3.0089 | 29.67 | 2 | 102.0 | 0.9 | 29.4 | 1.5 |
| 1 4 2 | 3.0066 | 29.69 | 2 | 90.1 | 0.7 | 26.5 | 1.2 |
| 3 1 −1 | 2.8902 | 30.92 | 2 | 141.8 | 1.6 | 6.0 | 0.1 |
| 3 −1 1 | 2.8892 | 30.93 | 2 | 138.1 | 1.5 | 6.2 | 0.1 |
| 3 2 4 | 2.8871 | 30.95 | 2 | 130.9 | 1.4 | 6.4 | 0.1 |
| 3 4 2 | 2.8855 | 30.97 | 2 | 129.5 | 1.3 | 6.6 | 0.1 |
| 0 1 −4 | 2.8725 | 31.11 | 2 | 136.9 | 1.5 | 6.2 | 0.1 |
| 0 4 −1 | 2.8693 | 31.15 | 2 | 139.8 | 1.6 | 5.8 | 0.1 |
| −2 1 2 | 2.8383 | 31.49 | 2 | 108.0 | 0.9 | 30.9 | 1.5 |
| 2 3 4 | 2.8349 | 31.53 | 2 | 120.2 | 1.1 | 34.2 | 1.8 |
| 2 3 −2 | 2.8172 | 31.74 | 2 | 121.1 | 1.1 | 34.3 | 1.8 |
| 2 −1 4 | 2.8169 | 31.74 | 2 | 107.7 | 0.9 | 30.7 | 1.5 |
| 0 3 3 | 2.8109 | 31.81 | 2 | 681.5 | 35.2 | 215.8 | 71.5 |
| 0 3 −3 | 2.7826 | 32.14 | 2 | 680.8 | 34.4 | 216.1 | 70.3 |
| 4 2 2 | 2.7588 | 32.43 | 2 | 678.7 | 33.5 | 216.1 | 69.2 |
| 3 −1 3 | 2.7238 | 32.86 | 2 | 115.0 | 0.9 | 33.6 | 1.6 |
| 3 4 0 | 2.7224 | 32.87 | 2 | 125.6 | 1.1 | 36.0 | 1.9 |
| 4 1 2 | 2.6877 | 33.31 | 2 | 94.8 | 0.6 | 28.5 | 1.1 |
| 4 3 2 | 2.6863 | 33.33 | 2 | 106.2 | 0.8 | 31.3 | 1.4 |
| 1 0 −4 | 2.5544 | 35.10 | 2 | 101.7 | 0.6 | 30.0 | 1.2 |
| 1 1 5 | 2.5533 | 35.12 | 2 | 118.9 | 0.9 | 34.6 | 1.5 |
| 2 2 −3 | 2.5485 | 35.19 | 2 | 156.0 | 1.5 | 3.7 | 0.0 |
| 2 0 5 | 2.5473 | 35.20 | 2 | 138.6 | 1.2 | 2.9 | 0.0 |
| 2 −3 2 | 2.5466 | 35.21 | 2 | 156.3 | 1.5 | 3.6 | 0.0 |
| 2 5 0 | 2.5447 | 35.24 | 2 | 140.9 | 1.2 | 2.7 | 0.0 |
| −2 2 2 | 2.5061 | 35.80 | 2 | 220.9 | 2.9 | 0.2 | 0.0 |
| 2 4 4 | 2.5032 | 35.84 | 2 | 228.5 | 3.1 | 2.1 | 0.0 |
| 4 4 2 | 2.5002 | 35.89 | 2 | 105.2 | 0.6 | 29.2 | 1.0 |
| 2 −2 4 | 2.4847 | 36.12 | 2 | 224.6 | 2.9 | 1.3 | 0.0 |
| 2 4 −2 | 2.4843 | 36.13 | 2 | 224.1 | 2.9 | 1.2 | 0.0 |
| 3 2 −2 | 2.4790 | 36.21 | 2 | 162.0 | 1.5 | 5.3 | 0.0 |
| 3 −2 2 | 2.4777 | 36.23 | 2 | 164.0 | 1.5 | 5.1 | 0.0 |
| 3 1 5 | 2.4772 | 36.23 | 2 | 178.2 | 1.8 | 8.5 | 0.1 |
| 3 5 1 | 2.4752 | 36.26 | 2 | 179.4 | 1.8 | 8.8 | 0.1 |
| 4 0 1 | 2.4511 | 36.63 | 2 | 133.9 | 1.0 | 10.8 | 0.1 |
| 4 3 4 | 2.4487 | 36.67 | 2 | 142.0 | 1.1 | 3.5 | 0.0 |
| −1 1 4 | 2.4484 | 36.67 | 2 | 208.7 | 2.4 | 4.3 | 0.0 |
| 4 4 3 | 2.4482 | 36.68 | 2 | 141.6 | 1.1 | 2.8 | 0.0 |
| 1 2 5 | 2.4471 | 36.69 | 2 | 207.7 | 2.4 | 3.9 | 0.0 |
| −1 4 1 | 2.4462 | 36.71 | 2 | 210.8 | 2.5 | 4.3 | 0.0 |
| 1 5 2 | 2.4447 | 36.73 | 2 | 210.8 | 2.5 | 3.9 | 0.0 |
| 0 4 3 | 2.3843 | 37.70 | 2 | 116.5 | 0.7 | 34.7 | 1.3 |
| 3 −2 0 | 2.3837 | 37.71 | 2 | 108.1 | 0.6 | 31.9 | 1.1 |
| 0 5 0 | 2.3716 | 37.91 | 2 | 132.7 | 0.9 | 37.9 | 1.6 |
| 0 4 −3 | 2.3612 | 38.08 | 2 | 120.5 | 0.7 | 35.9 | 1.4 |
| −1 2 4 | 2.2669 | 39.73 | 2 | 120.8 | 0.7 | 36.0 | 1.3 |
| 2 5 4 | 2.1875 | 41.24 | 2 | 111.4 | 0.5 | 34.0 | 1.1 |
| 2 5 −2 | 2.1705 | 41.57 | 2 | 110.5 | 0.5 | 33.9 | 1.1 |
| 5 3 1 | 2.1172 | 42.67 | 2 | 118.6 | 0.6 | 35.9 | 1.2 |
| 3 0 −3 | 2.0747 | 43.59 | 2 | 221.5 | 1.9 | 6.3 | 0.0 |
| 3 −3 0 | 2.0734 | 43.62 | 2 | 221.2 | 1.9 | 6.2 | 0.0 |
| 3 3 6 | 2.0723 | 43.64 | 2 | 221.4 | 1.9 | 6.3 | 0.0 |
| 3 6 3 | 2.0707 | 43.68 | 2 | 220.0 | 1.8 | 6.0 | 0.0 |
| 5 1 4 | 2.0517 | 44.10 | 2 | 196.9 | 1.4 | 0.8 | 0.0 |
| 5 4 1 | 2.0515 | 44.11 | 2 | 197.6 | 1.4 | 0.6 | 0.0 |
| 1 4 −4 | 2.0359 | 44.46 | 2 | 118.6 | 0.5 | 35.5 | 1.1 |
| 0 0 6 | 1.9788 | 45.82 | 2 | 919.7 | 28.6 | 193.7 | 29.8 |
| 0 6 0 | 1.9763 | 45.88 | 2 | 921.0 | 28.6 | 194.0 | 29.8 |
| −4 1 1 | 1.9704 | 46.03 | 2 | 920.1 | 28.4 | 194.1 | 29.7 |
| 4 5 5 | 1.9675 | 46.10 | 2 | 917.2 | 28.1 | 193.5 | 29.4 |
| 4 −1 5 | 1.9593 | 46.30 | 2 | 919.2 | 27.9 | 194.3 | 29.4 |
| 4 5 −1 | 1.9589 | 46.31 | 2 | 916.8 | 27.8 | 193.8 | 29.3 |
| 2 1 −5 | 1.8631 | 48.84 | 2 | 191.1 | 1.1 | 2.2 | 0.0 |
| 2 −5 1 | 1.8612 | 48.90 | 2 | 191.5 | 1.1 | 2.1 | 0.0 |
| 6 3 3 | 1.8392 | 49.52 | 2 | 188.8 | 1.0 | 1.9 | 0.0 |
| 6 2 3 | 1.8178 | 50.14 | 2 | 122.9 | 0.4 | 38.5 | 1.0 |
| 6 4 3 | 1.8171 | 50.16 | 2 | 125.1 | 0.4 | 38.7 | 1.0 |
| −2 2 5 | 1.6918 | 54.17 | 2 | 625.9 | 9.1 | 176.1 | 18.6 |
| −2 5 2 | 1.6907 | 54.21 | 2 | 625.7 | 9.0 | 176.3 | 18.6 |
| 2 4 7 | 1.6905 | 54.22 | 2 | 627.4 | 9.1 | 176.2 | 18.6 |
| 2 7 4 | 1.6893 | 54.26 | 2 | 625.8 | 9.0 | 175.7 | 18.5 |
| 2 4 −5 | 1.6789 | 54.62 | 2 | 622.7 | 8.8 | 176.4 | 18.4 |
| 2 −2 7 | 1.6786 | 54.63 | 2 | 630.3 | 9.0 | 176.9 | 18.5 |
| 2 −5 4 | 1.6779 | 54.66 | 2 | 623.1 | 8.8 | 176.6 | 18.5 |
| 2 7 −2 | 1.6773 | 54.68 | 2 | 628.1 | 8.9 | 176.4 | 18.4 |
| 6 3 0 | 1.6684 | 54.99 | 2 | 625.6 | 8.8 | 177.1 | 18.4 |
| 6 0 3 | 1.6682 | 55.00 | 2 | 621.8 | 8.6 | 176.1 | 18.2 |
| 6 3 6 | 1.6673 | 55.03 | 2 | 627.7 | 8.8 | 177.2 | 18.4 |
| 6 6 3 | 1.6668 | 55.05 | 2 | 621.4 | 8.6 | 175.5 | 18.0 |
| 3 −3 6 | 1.6565 | 55.42 | 2 | 214.9 | 1.0 | 13.7 | 0.1 |
| 3 6 −3 | 1.6562 | 55.43 | 2 | 213.8 | 1.0 | 13.5 | 0.1 |
| 4 2 −4 | 1.6086 | 57.22 | 2 | 425.8 | 3.7 | 169.9 | 15.9 |
| 4 −4 2 | 1.6075 | 57.27 | 2 | 428.3 | 3.7 | 170.9 | 16.1 |
| 4 2 8 | 1.6072 | 57.28 | 2 | 426.0 | 3.7 | 170.0 | 15.9 |
| 4 8 2 | 1.6057 | 57.33 | 2 | 426.3 | 3.7 | 170.2 | 15.9 |
| 0 6 6 | 1.4055 | 66.47 | 2 | 636.4 | 5.9 | 152.4 | 10.3 |
| 0 6 −6 | 1.3913 | 67.24 | 2 | 635.8 | 5.8 | 153.2 | 10.2 |
| 8 4 4 | 1.3794 | 67.90 | 2 | 632.7 | 5.6 | 152.9 | 10.0 |

### Ordering F1-24

DFT's static cell, in P1, has a = 11.071, b = 13.062 and c = 13.084 Å, with α = 79.3°, β = 65.1° and γ = 65.1°. No thermal expansion could be calculated for it, so that cell is used, and a warm sample's lines would shift.

#### Thermal motion

An atom of mass m has U = Σ E·e·e*/(m·ω²), averaged over the mesh's wave vectors and summed over the branches, where E is a mode's energy with its zero-point part and e the atom's part of its eigenvector. These come from the learned potential's harmonic phonons, on a mesh of 8×6×6. A finite mesh misses a little of the longest waves' motion. At 300 K the distinct sites have the following, in Å², with B = 8π²U for the mean.

| Element and Wyckoff letter | x | y | z | Least U | Middle | Greatest | Mean U | B |
| --- | --- | --- | --- | --- | --- | --- | --- | --- |
| Sn a | 0.3320 | 0.0019 | 0.3344 | 0.0260 | 0.0300 | 0.0318 | 0.0293 | 2.31 |
| Br a | 0.7789 | 0.3291 | 0.8379 | 0.0282 | 0.0501 | 0.0540 | 0.0441 | 3.48 |
| Br a | 0.5455 | 0.8353 | 0.3378 | 0.0281 | 0.0490 | 0.0530 | 0.0434 | 3.43 |
| Br a | 0.7913 | 0.0064 | 0.1675 | 0.0300 | 0.0467 | 0.0583 | 0.0450 | 3.55 |
| Br a | 0.7116 | 0.1586 | 0.6641 | 0.0283 | 0.0518 | 0.0544 | 0.0448 | 3.54 |
| Sn a | 0.3322 | 0.3330 | 0.0007 | 0.0261 | 0.0288 | 0.0309 | 0.0286 | 2.26 |
| Br a | 0.8007 | 0.6681 | 0.4930 | 0.0330 | 0.0467 | 0.0507 | 0.0435 | 3.43 |
| Br a | 0.3836 | 0.4993 | 0.9979 | 0.0278 | 0.0477 | 0.0517 | 0.0424 | 3.35 |
| Br a | 0.6281 | 0.6653 | 0.8399 | 0.0330 | 0.0486 | 0.0503 | 0.0440 | 3.47 |
| Br a | 0.5411 | 0.5008 | 0.6593 | 0.0311 | 0.0469 | 0.0595 | 0.0459 | 3.62 |
| Ti a | 0.1664 | 0.8327 | 0.8337 | 0.0282 | 0.0291 | 0.0311 | 0.0295 | 2.33 |
| Br a | 0.6327 | 0.3264 | 0.1660 | 0.0308 | 0.0461 | 0.0546 | 0.0438 | 3.46 |
| Br a | 0.3670 | 0.8340 | 0.6745 | 0.0315 | 0.0470 | 0.0552 | 0.0446 | 3.52 |
| Br a | 0.6229 | 0.0015 | 0.5079 | 0.0289 | 0.0510 | 0.0544 | 0.0448 | 3.53 |
| Br a | 0.3749 | 0.1714 | 0.3361 | 0.0303 | 0.0442 | 0.0478 | 0.0408 | 3.22 |
| Pb a | 0.0000 | 0.3330 | 0.6651 | 0.0267 | 0.0302 | 0.0324 | 0.0298 | 2.35 |
| Br a | 0.4657 | 0.6636 | 0.1586 | 0.0294 | 0.0520 | 0.0539 | 0.0451 | 3.56 |
| Br a | 0.2219 | 0.1604 | 0.6693 | 0.0287 | 0.0496 | 0.0509 | 0.0431 | 3.40 |
| Br a | 0.4586 | 0.3405 | 0.5003 | 0.0302 | 0.0471 | 0.0578 | 0.0450 | 3.55 |
| Br a | 0.5452 | 0.1630 | 0.9992 | 0.0311 | 0.0442 | 0.0449 | 0.0401 | 3.16 |
| Ti a | 0.0013 | 0.6668 | 0.3324 | 0.0266 | 0.0299 | 0.0318 | 0.0294 | 2.32 |
| Br a | 0.4668 | 0.9995 | 0.8269 | 0.0316 | 0.0473 | 0.0489 | 0.0426 | 3.36 |
| Br a | 0.2021 | 0.5062 | 0.3314 | 0.0317 | 0.0462 | 0.0526 | 0.0435 | 3.43 |
| Br a | 0.2912 | 0.9991 | 0.1643 | 0.0317 | 0.0446 | 0.0470 | 0.0411 | 3.24 |
| Br a | 0.2093 | 0.8320 | 0.9931 | 0.0310 | 0.0482 | 0.0561 | 0.0451 | 3.56 |
| Ti a | 0.8334 | 0.1664 | 0.1665 | 0.0288 | 0.0289 | 0.0299 | 0.0292 | 2.30 |
| Br a | 0.2995 | 0.6604 | 0.4978 | 0.0303 | 0.0459 | 0.0573 | 0.0445 | 3.51 |
| Br a | 0.0338 | 0.1670 | 0.0068 | 0.0304 | 0.0458 | 0.0587 | 0.0450 | 3.55 |
| Br a | 0.2829 | 0.3364 | 0.8336 | 0.0276 | 0.0498 | 0.0525 | 0.0433 | 3.42 |
| Br a | 0.0446 | 0.5089 | 0.6682 | 0.0319 | 0.0456 | 0.0465 | 0.0413 | 3.26 |
| Ti a | 0.6669 | 0.6663 | 0.0009 | 0.0268 | 0.0289 | 0.0329 | 0.0295 | 2.33 |
| Br a | 0.1189 | 0.9969 | 0.4997 | 0.0280 | 0.0492 | 0.0520 | 0.0430 | 3.40 |
| Br a | 0.8674 | 0.5079 | 0.0043 | 0.0287 | 0.0523 | 0.0565 | 0.0458 | 3.62 |
| Br a | 0.1239 | 0.6729 | 0.8346 | 0.0300 | 0.0481 | 0.0586 | 0.0456 | 3.60 |
| Br a | 0.0472 | 0.8253 | 0.3293 | 0.0285 | 0.0542 | 0.0555 | 0.0460 | 3.64 |
| Ti a | 0.6672 | 0.9996 | 0.6667 | 0.0266 | 0.0288 | 0.0306 | 0.0287 | 2.26 |
| Br a | 0.1186 | 0.3354 | 0.1693 | 0.0292 | 0.0433 | 0.0482 | 0.0402 | 3.18 |
| Br a | 0.8684 | 0.8393 | 0.6656 | 0.0309 | 0.0477 | 0.0505 | 0.0430 | 3.40 |
| Br a | 0.9533 | 0.3319 | 0.4902 | 0.0311 | 0.0444 | 0.0481 | 0.0412 | 3.25 |
| Br a | 0.8748 | 0.1657 | 0.3266 | 0.0301 | 0.0469 | 0.0566 | 0.0445 | 3.51 |
| Ti a | 0.5002 | 0.5009 | 0.4993 | 0.0287 | 0.0291 | 0.0299 | 0.0292 | 2.31 |
| Br a | 0.9655 | 0.9924 | 0.8329 | 0.0307 | 0.0471 | 0.0568 | 0.0449 | 3.54 |
| Br a | 0.7008 | 0.5023 | 0.3398 | 0.0301 | 0.0466 | 0.0534 | 0.0434 | 3.42 |
| Br a | 0.9548 | 0.6697 | 0.1744 | 0.0298 | 0.0515 | 0.0538 | 0.0450 | 3.56 |
| Br a | 0.7069 | 0.8269 | 0.0022 | 0.0318 | 0.0483 | 0.0524 | 0.0442 | 3.49 |

| T (K) | Mean U of Sn | Mean U of Br | Mean U of Ti | Mean U of Pb |
| --- | --- | --- | --- | --- |
| 0 | 0.0021 | 0.0038 | 0.0027 | 0.0018 |
| 100 | 0.0099 | 0.0150 | 0.0103 | 0.0101 |
| 200 | 0.0194 | 0.0293 | 0.0197 | 0.0199 |
| 300 | 0.0289 | 0.0437 | 0.0293 | 0.0298 |
| 400 | 0.0385 | 0.0582 | 0.0389 | 0.0397 |
| 600 | 0.0577 | 0.0872 | 0.0581 | 0.0594 |
| 900 | 0.0865 | 0.1307 | 0.0870 | 0.0891 |

#### The strongest X-ray line, worked through

For 2 1 −2, d = 3.2219 Å, so 2θ = 27.66° and sin θ/λ = 0.1552 per Å. Each element's sum is over its atoms in the calculated cell of 45, and holds their phases and thermal factors.

| Element | f (electrons) | Sum, real part | Imaginary part |
| --- | --- | --- | --- |
| Sn | 42.99 | 1.895 | −0.041 |
| Br | 29.84 | 0.015 | 32.940 |
| Ti | 17.46 | −0.004 | 0.012 |
| Pb | 73.20 | 0.948 | 0.016 |

Adding f times each sum gives |F| = 994.2 electrons. The line's strength is |F|² times the number of equivalent reflections, 2, times the Lorentz and polarisation factor (1 + cos²2θ)/(sin²θ·cos θ) = 32.1. Neutrons have the same form without the factor 1 + cos²2θ.

#### Lines

From 2θ = 3.1° to 70°, 118 distinct reflections reach 1% of the strongest for X-rays or for neutrons. Reflections that overlap are listed apart.

| h k l | d (Å) | 2θ (°) | Equivalents | X-ray F (electrons) | X-ray strength (strongest = 100) | Neutron F (fm) | Neutron strength (strongest = 100) |
| --- | --- | --- | --- | --- | --- | --- | --- |
| 0 0 1 | 11.8672 | 7.44 | 2 | 27.9 | 1.2 | 2.5 | 0.2 |
| 0 1 0 | 11.8427 | 7.46 | 2 | 68.9 | 7.0 | 17.9 | 8.3 |
| 1 0 0 | 9.2671 | 9.54 | 2 | 48.2 | 2.1 | 14.9 | 3.6 |
| 1 1 1 | 9.2400 | 9.56 | 2 | 47.8 | 2.0 | 15.0 | 3.6 |
| 1 1 0 | 9.2233 | 9.58 | 2 | 64.4 | 3.7 | 17.1 | 4.6 |
| 1 0 1 | 9.2225 | 9.58 | 2 | 64.8 | 3.8 | 17.0 | 4.6 |
| 0 1 1 | 8.4288 | 10.49 | 2 | 42.6 | 1.4 | 14.2 | 2.7 |
| 0 1 −1 | 8.3373 | 10.60 | 2 | 62.8 | 2.9 | 16.7 | 3.6 |
| 1 0 −1 | 6.2338 | 14.20 | 2 | 62.0 | 1.5 | 16.2 | 1.9 |
| 1 1 2 | 6.2171 | 14.23 | 2 | 59.7 | 1.4 | 16.5 | 2.0 |
| 1 1 −1 | 6.2018 | 14.27 | 2 | 62.1 | 1.5 | 16.7 | 2.0 |
| 1 0 2 | 6.1933 | 14.29 | 2 | 62.7 | 1.6 | 16.3 | 1.9 |
| 0 2 0 | 5.9213 | 14.95 | 2 | 60.2 | 1.3 | 16.4 | 1.8 |
| 2 1 1 | 5.5352 | 16.00 | 2 | 285.0 | 25.6 | 1.1 | 0.0 |
| 0 1 2 | 5.3283 | 16.62 | 2 | 194.9 | 11.1 | 8.5 | 0.4 |
| 0 2 1 | 5.3216 | 16.65 | 2 | 194.8 | 11.1 | 8.4 | 0.4 |
| 2 0 1 | 5.0187 | 17.66 | 2 | 53.7 | 0.7 | 14.6 | 1.0 |
| −1 1 1 | 5.0171 | 17.66 | 2 | 159.4 | 6.5 | 19.9 | 1.9 |
| 2 2 1 | 5.0104 | 17.69 | 2 | 53.2 | 0.7 | 15.1 | 1.1 |
| 1 2 2 | 5.0042 | 17.71 | 2 | 159.6 | 6.5 | 19.9 | 1.9 |
| 1 2 −1 | 4.9675 | 17.84 | 2 | 296.8 | 22.2 | 4.7 | 0.1 |
| 1 −1 2 | 4.9671 | 17.84 | 2 | 298.2 | 22.4 | 5.0 | 0.1 |
| 1 0 −2 | 4.3024 | 20.63 | 2 | 186.1 | 6.5 | 12.4 | 0.5 |
| 1 −2 0 | 4.2952 | 20.66 | 2 | 184.4 | 6.3 | 12.2 | 0.5 |
| 1 1 3 | 4.2941 | 20.67 | 2 | 196.1 | 7.2 | 7.1 | 0.2 |
| 1 3 1 | 4.2873 | 20.70 | 2 | 197.0 | 7.2 | 7.8 | 0.2 |
| 0 0 3 | 3.9557 | 22.46 | 2 | 158.1 | 3.9 | 20.9 | 1.3 |
| 0 3 0 | 3.9476 | 22.51 | 2 | 158.3 | 3.9 | 20.9 | 1.3 |
| 2 0 −1 | 3.8446 | 23.12 | 2 | 167.4 | 4.1 | 11.3 | 0.4 |
| 2 −1 0 | 3.8420 | 23.13 | 2 | 168.6 | 4.2 | 10.3 | 0.3 |
| 2 2 3 | 3.8329 | 23.19 | 2 | 162.0 | 3.8 | 12.0 | 0.4 |
| 2 3 2 | 3.8305 | 23.20 | 2 | 161.9 | 3.8 | 12.9 | 0.5 |
| 2 3 −1 | 3.3301 | 26.75 | 2 | 95.4 | 1.0 | 24.8 | 1.3 |
| 2 −1 3 | 3.3298 | 26.75 | 2 | 94.6 | 1.0 | 24.5 | 1.3 |
| 2 1 −2 | 3.2219 | 27.66 | 2 | 994.2 | 100.0 | 224.6 | 99.8 |
| 2 −2 1 | 3.2173 | 27.71 | 2 | 995.4 | 99.9 | 225.1 | 100.0 |
| 2 1 4 | 3.2149 | 27.73 | 2 | 990.2 | 98.7 | 223.9 | 98.7 |
| 2 4 1 | 3.2107 | 27.76 | 2 | 992.9 | 99.0 | 224.7 | 99.2 |
| 1 1 −3 | 3.2093 | 27.78 | 2 | 136.5 | 1.9 | 16.8 | 0.6 |
| 1 0 4 | 3.2058 | 27.81 | 2 | 132.0 | 1.7 | 14.3 | 0.4 |
| 1 −3 1 | 3.2033 | 27.83 | 2 | 135.7 | 1.8 | 15.6 | 0.5 |
| 1 4 0 | 3.2001 | 27.86 | 2 | 133.9 | 1.8 | 14.1 | 0.4 |
| 3 0 0 | 3.0890 | 28.88 | 2 | 150.8 | 2.1 | 21.0 | 0.8 |
| 3 3 3 | 3.0800 | 28.97 | 2 | 149.4 | 2.0 | 20.8 | 0.8 |
| 3 3 0 | 3.0744 | 29.02 | 2 | 223.1 | 4.5 | 4.1 | 0.0 |
| 3 0 3 | 3.0742 | 29.02 | 2 | 219.5 | 4.4 | 4.9 | 0.0 |
| 3 1 −1 | 2.8977 | 30.83 | 2 | 139.2 | 1.6 | 12.8 | 0.3 |
| 3 −1 1 | 2.8954 | 30.86 | 2 | 139.1 | 1.5 | 11.8 | 0.2 |
| 3 2 4 | 2.8902 | 30.92 | 2 | 117.8 | 1.1 | 19.1 | 0.6 |
| 3 4 2 | 2.8882 | 30.94 | 2 | 121.0 | 1.2 | 18.4 | 0.5 |
| 0 1 −4 | 2.8705 | 31.13 | 2 | 129.6 | 1.3 | 16.3 | 0.4 |
| 0 4 −1 | 2.8653 | 31.19 | 2 | 131.3 | 1.3 | 16.2 | 0.4 |
| 0 3 3 | 2.8096 | 31.82 | 2 | 681.6 | 34.8 | 215.8 | 70.7 |
| 0 3 −3 | 2.7791 | 32.18 | 2 | 680.0 | 33.8 | 215.9 | 69.3 |
| 4 2 2 | 2.7676 | 32.32 | 2 | 678.5 | 33.4 | 215.9 | 68.8 |
| 1 3 4 | 2.6865 | 33.32 | 2 | 114.4 | 0.9 | 29.6 | 1.2 |
| 1 4 3 | 2.6848 | 33.35 | 2 | 113.1 | 0.9 | 29.1 | 1.2 |
| 2 2 −3 | 2.5500 | 35.16 | 2 | 154.1 | 1.4 | 6.2 | 0.0 |
| 2 −3 2 | 2.5462 | 35.22 | 2 | 154.9 | 1.4 | 5.8 | 0.0 |
| 2 5 0 | 2.5430 | 35.27 | 2 | 130.9 | 1.0 | 17.2 | 0.4 |
| −2 2 2 | 2.5086 | 35.77 | 2 | 215.7 | 2.7 | 1.1 | 0.0 |
| 2 4 4 | 2.5021 | 35.86 | 2 | 232.3 | 3.1 | 3.0 | 0.0 |
| 2 4 −2 | 2.4837 | 36.14 | 2 | 222.7 | 2.8 | 0.9 | 0.0 |
| 2 −2 4 | 2.4836 | 36.14 | 2 | 223.8 | 2.8 | 1.2 | 0.0 |
| 3 2 −2 | 2.4833 | 36.14 | 2 | 152.8 | 1.3 | 15.0 | 0.3 |
| 3 −2 2 | 2.4804 | 36.18 | 2 | 152.9 | 1.3 | 14.1 | 0.2 |
| 3 1 5 | 2.4785 | 36.21 | 2 | 180.0 | 1.8 | 7.7 | 0.1 |
| 3 5 1 | 2.4760 | 36.25 | 2 | 181.0 | 1.8 | 8.4 | 0.1 |
| 4 1 0 | 2.4591 | 36.51 | 2 | 136.9 | 1.0 | 25.2 | 0.7 |
| 4 0 1 | 2.4584 | 36.52 | 2 | 136.0 | 1.0 | 24.7 | 0.7 |
| 4 3 4 | 2.4530 | 36.60 | 2 | 135.5 | 1.0 | 4.6 | 0.0 |
| 4 4 3 | 2.4524 | 36.61 | 2 | 134.7 | 1.0 | 4.9 | 0.0 |
| −1 1 4 | 2.4490 | 36.67 | 2 | 206.6 | 2.3 | 3.1 | 0.0 |
| 1 2 5 | 2.4459 | 36.71 | 2 | 204.4 | 2.3 | 3.7 | 0.0 |
| −1 4 1 | 2.4450 | 36.73 | 2 | 209.2 | 2.4 | 2.3 | 0.0 |
| 1 5 2 | 2.4421 | 36.77 | 2 | 208.8 | 2.4 | 2.8 | 0.0 |
| 1 2 −4 | 2.4330 | 36.92 | 2 | 145.1 | 1.1 | 23.0 | 0.6 |
| 1 −1 5 | 2.4315 | 36.94 | 2 | 144.5 | 1.1 | 22.8 | 0.6 |
| 1 −4 2 | 2.4291 | 36.98 | 2 | 144.8 | 1.1 | 23.0 | 0.6 |
| 1 5 −1 | 2.4277 | 37.00 | 2 | 144.1 | 1.1 | 22.7 | 0.6 |
| −2 1 3 | 2.4034 | 37.39 | 2 | 117.4 | 0.7 | 31.1 | 1.1 |
| −2 3 1 | 2.4009 | 37.43 | 2 | 116.6 | 0.7 | 31.2 | 1.1 |
| 3 0 −3 | 2.0779 | 43.52 | 2 | 223.0 | 1.9 | 7.6 | 0.0 |
| 3 −3 0 | 2.0755 | 43.57 | 2 | 223.5 | 1.9 | 7.3 | 0.0 |
| 3 3 6 | 2.0724 | 43.64 | 2 | 224.3 | 1.9 | 7.9 | 0.1 |
| 3 6 3 | 2.0701 | 43.69 | 2 | 219.1 | 1.8 | 6.5 | 0.0 |
| 5 4 1 | 2.0570 | 43.98 | 2 | 199.8 | 1.5 | 1.1 | 0.0 |
| 5 1 4 | 2.0568 | 43.99 | 2 | 194.8 | 1.4 | 0.8 | 0.0 |
| 0 0 6 | 1.9779 | 45.84 | 2 | 917.6 | 28.2 | 193.3 | 29.4 |
| −4 1 1 | 1.9748 | 45.92 | 2 | 922.3 | 28.4 | 194.4 | 29.6 |
| 0 6 0 | 1.9738 | 45.94 | 2 | 918.3 | 28.1 | 193.6 | 29.3 |
| 4 5 5 | 1.9685 | 46.07 | 2 | 915.1 | 27.7 | 192.9 | 29.0 |
| 4 5 −1 | 1.9611 | 46.26 | 2 | 918.5 | 27.7 | 194.1 | 29.2 |
| 4 −1 5 | 1.9610 | 46.26 | 2 | 915.9 | 27.5 | 193.5 | 29.0 |
| 2 1 −5 | 1.8639 | 48.82 | 2 | 195.5 | 1.1 | 3.5 | 0.0 |
| 2 −5 1 | 1.8604 | 48.92 | 2 | 194.2 | 1.1 | 3.0 | 0.0 |
| 6 3 3 | 1.8451 | 49.35 | 2 | 189.0 | 1.0 | 1.9 | 0.0 |
| −2 2 5 | 1.6927 | 54.14 | 2 | 632.0 | 9.2 | 177.2 | 18.7 |
| −2 5 2 | 1.6907 | 54.21 | 2 | 631.2 | 9.1 | 176.9 | 18.6 |
| 2 4 7 | 1.6897 | 54.24 | 2 | 629.0 | 9.0 | 176.4 | 18.5 |
| 2 7 4 | 1.6878 | 54.31 | 2 | 628.4 | 9.0 | 176.4 | 18.4 |
| 2 4 −5 | 1.6783 | 54.64 | 2 | 629.3 | 8.9 | 177.0 | 18.4 |
| 2 −2 7 | 1.6773 | 54.68 | 2 | 629.1 | 8.9 | 177.0 | 18.4 |
| 2 −5 4 | 1.6764 | 54.71 | 2 | 627.4 | 8.8 | 176.4 | 18.2 |
| 2 7 −2 | 1.6755 | 54.74 | 2 | 629.8 | 8.9 | 177.2 | 18.4 |
| 6 3 0 | 1.6736 | 54.81 | 2 | 632.9 | 8.9 | 178.3 | 18.6 |
| 6 0 3 | 1.6729 | 54.83 | 2 | 628.0 | 8.8 | 176.6 | 18.2 |
| 6 3 6 | 1.6707 | 54.91 | 2 | 628.9 | 8.8 | 177.2 | 18.3 |
| 6 6 3 | 1.6701 | 54.93 | 2 | 626.5 | 8.7 | 176.4 | 18.1 |
| 3 6 −3 | 1.6558 | 55.45 | 2 | 215.8 | 1.0 | 14.1 | 0.1 |
| 3 −3 6 | 1.6557 | 55.45 | 2 | 217.0 | 1.0 | 14.5 | 0.1 |
| 4 2 −4 | 1.6109 | 57.13 | 2 | 427.6 | 3.7 | 170.4 | 15.9 |
| 4 −4 2 | 1.6086 | 57.22 | 2 | 427.4 | 3.7 | 170.4 | 15.8 |
| 4 2 8 | 1.6074 | 57.27 | 2 | 423.1 | 3.6 | 169.0 | 15.6 |
| 4 8 2 | 1.6053 | 57.35 | 2 | 425.8 | 3.6 | 170.1 | 15.7 |
| 0 6 6 | 1.4048 | 66.51 | 2 | 634.1 | 5.8 | 151.9 | 10.1 |
| 0 6 −6 | 1.3896 | 67.33 | 2 | 631.5 | 5.6 | 152.3 | 10.0 |
| 8 4 4 | 1.3838 | 67.65 | 2 | 634.4 | 5.6 | 153.0 | 10.0 |

### Limits

As a test, six supercells were drawn from the harmonic phonons' own distribution of displacements, with zero-point motion. This is the rms force that the harmonic constants miss in them, as a share of the whole, at the first of 100, 300 and 600 K where it passes 40%. The test's supercell is smaller than the phonons', and has harmonic constants of its own. A large share need not shift an element's mean frequency much.

| T (K) | All atoms of ordering F1-10 | Ti | Br | Sn | Pb |
| --- | --- | --- | --- | --- | --- |
| 300 | 36% | 29% | 41% | 25% | 26% |
| 600 | 50% | 39% | 56% | 39% | 42% |

| T (K) | All atoms of ordering F1-1 | Ti | Br | Sn | Pb |
| --- | --- | --- | --- | --- | --- |
| 300 | 35% | 27% | 40% | 31% | 27% |
| 600 | 50% | 41% | 55% | 37% | 36% |

| T (K) | All atoms of ordering F1-18 | Ti | Br | Sn | Pb |
| --- | --- | --- | --- | --- | --- |
| 300 | 37% | 29% | 42% | 28% | 26% |
| 600 | 50% | 41% | 54% | 44% | 40% |

| T (K) | All atoms of ordering F1-24 | Sn | Br | Ti | Pb |
| --- | --- | --- | --- | --- | --- |
| 600 | 50% | 42% | 55% | 41% | 45% |

Texture, absorption, anomalous scattering and diffuse scattering are left out. No thermal expansion could be calculated for ordering F1-10, so its cell is the static one, and a warm sample's lines would shift. No thermal expansion could be calculated for ordering F1-1, so its cell is the static one, and a warm sample's lines would shift. No thermal expansion could be calculated for ordering F1-18, so its cell is the static one, and a warm sample's lines would shift. No thermal expansion could be calculated for ordering F1-24, so its cell is the static one, and a warm sample's lines would shift. Each ordering is periodic, so lines that come only from its order would be weaker, broader or absent in a disordered sample. With the force constants interpolated between the supercell's own wave vectors, ordering F1-1 has imaginary modes down to 0.01i THz, which are left out of any sum that meets them. They may be artefacts of that interpolation. In ordering F1-10 50% of the rms force at 600 K isn't harmonic, so its values at that temperature and above are rough. For Br in ordering F1-10 41% of the rms force isn't harmonic at 300 K, so that element's motion is rough from there. In ordering F1-1 50% of the rms force at 600 K isn't harmonic, so its values at that temperature and above are rough. For Br in ordering F1-1 40% of the rms force isn't harmonic at 300 K, so that element's motion is rough from there. In ordering F1-18 50% of the rms force at 600 K isn't harmonic, so its values at that temperature and above are rough. For Br in ordering F1-18 42% of the rms force isn't harmonic at 300 K, so that element's motion is rough from there. In ordering F1-24 50% of the rms force at 600 K isn't harmonic, so its values at that temperature and above are rough. No separate long-range electric term is added to the phonons, so the splitting of longitudinal from transverse optical modes is missing at Γ and rough near it.

## Local structure and the atoms' vibrations of polymorph F1

The phonons here are calculated in the learned interatomic potential that was used for the structure search.

Total scattering and X-ray absorption fine structure see distances between atoms, blurred by vibration. Neighbours tend to move together, so the blur is less than their separate motions would give. For two atoms joined by the unit vector d, the mean square relative displacement is σ² = d·U₁·d + d·U₂·d − 2⟨(d·u₁)(d·u₂)⟩, where U is an atom's own mean square displacement and the last term is summed over all the phonons with their phases.

Polymorph F1 is an ensemble of orderings. This covers ordering F1-10 (P1, 45 atoms), ordering F1-1 (I222, 45 atoms), ordering F1-18 (P1, 45 atoms) and ordering F1-24 (P1, 45 atoms), which stand for 51%, 25%, 13% and 11% of its weight at 300 K, each for itself and for any uncalculated orderings that are assigned to it.

### Ordering F1-10

The phonons are the learned potential's, from a supercell of 1260 atoms and a mesh of 8×6×6 wave vectors. Distances are those of its static structure, with no thermal expansion.

#### Near contacts

Each row is a set of contacts that symmetry makes equal, in the first shell of its two elements. Two elements are listed if their shortest distance is within 1.25 times the larger of their nearest-neighbour distances. A shell ends at the widest gap in their distances that begins within 1.35 times the shortest. σ² is in Å². The last column is the share of the two atoms' separate motion at 300 K that their moving together removes.

| Pair | Length (Å) | In the primitive cell | σ² at 20 K | σ² at 100 K | σ² at 200 K | σ² at 300 K | σ² at 450 K | σ² at 600 K | Correlation |
| --- | --- | --- | --- | --- | --- | --- | --- | --- | --- |
| Ti–Br | 2.314 | 1 | 0.0015 | 0.0016 | 0.0019 | 0.0023 | 0.0031 | 0.0040 | 96% |
| Ti–Br | 2.315 | 1 | 0.0015 | 0.0016 | 0.0019 | 0.0023 | 0.0031 | 0.0040 | 96% |
| Ti–Br | 2.315 | 1 | 0.0015 | 0.0016 | 0.0019 | 0.0023 | 0.0031 | 0.0040 | 96% |
| Ti–Br | 2.315 | 1 | 0.0015 | 0.0016 | 0.0019 | 0.0023 | 0.0031 | 0.0040 | 96% |
| Ti–Br | 2.316 | 1 | 0.0015 | 0.0016 | 0.0019 | 0.0023 | 0.0031 | 0.0040 | 96% |
| Ti–Br | 2.316 | 1 | 0.0015 | 0.0016 | 0.0019 | 0.0023 | 0.0032 | 0.0040 | 96% |
| Ti–Br | 2.316 | 1 | 0.0015 | 0.0016 | 0.0019 | 0.0023 | 0.0032 | 0.0041 | 96% |
| Ti–Br | 2.316 | 1 | 0.0015 | 0.0016 | 0.0019 | 0.0024 | 0.0032 | 0.0041 | 96% |
| Ti–Br | 2.316 | 1 | 0.0015 | 0.0016 | 0.0019 | 0.0023 | 0.0031 | 0.0040 | 96% |
| Ti–Br | 2.316 | 1 | 0.0015 | 0.0016 | 0.0019 | 0.0023 | 0.0032 | 0.0041 | 96% |
| Ti–Br | 2.316 | 1 | 0.0015 | 0.0016 | 0.0019 | 0.0023 | 0.0032 | 0.0040 | 96% |
| Ti–Br | 2.316 | 1 | 0.0015 | 0.0016 | 0.0019 | 0.0023 | 0.0032 | 0.0040 | 96% |
| Ti–Br | 2.316 | 1 | 0.0015 | 0.0016 | 0.0019 | 0.0023 | 0.0032 | 0.0040 | 96% |
| Ti–Br | 2.316 | 1 | 0.0015 | 0.0016 | 0.0019 | 0.0023 | 0.0031 | 0.0040 | 96% |
| Ti–Br | 2.316 | 1 | 0.0015 | 0.0016 | 0.0019 | 0.0023 | 0.0032 | 0.0041 | 96% |
| Ti–Br | 2.317 | 1 | 0.0016 | 0.0016 | 0.0019 | 0.0023 | 0.0032 | 0.0041 | 96% |
| Ti–Br | 2.317 | 1 | 0.0016 | 0.0016 | 0.0019 | 0.0023 | 0.0032 | 0.0041 | 96% |
| Ti–Br | 2.317 | 1 | 0.0015 | 0.0016 | 0.0019 | 0.0023 | 0.0032 | 0.0040 | 96% |
| Ti–Br | 2.317 | 1 | 0.0015 | 0.0016 | 0.0019 | 0.0023 | 0.0032 | 0.0040 | 96% |
| Ti–Br | 2.317 | 1 | 0.0016 | 0.0016 | 0.0019 | 0.0024 | 0.0032 | 0.0041 | 96% |
| Ti–Br | 2.317 | 1 | 0.0016 | 0.0016 | 0.0019 | 0.0024 | 0.0032 | 0.0041 | 96% |
| Ti–Br | 2.317 | 1 | 0.0016 | 0.0016 | 0.0019 | 0.0023 | 0.0032 | 0.0041 | 96% |
| Ti–Br | 2.317 | 1 | 0.0016 | 0.0016 | 0.0019 | 0.0023 | 0.0032 | 0.0041 | 96% |
| Ti–Br | 2.317 | 1 | 0.0015 | 0.0016 | 0.0019 | 0.0023 | 0.0032 | 0.0041 | 96% |
| Sn–Br | 2.434 | 1 | 0.0013 | 0.0014 | 0.0017 | 0.0023 | 0.0032 | 0.0042 | 96% |
| Sn–Br | 2.435 | 1 | 0.0013 | 0.0014 | 0.0018 | 0.0023 | 0.0032 | 0.0042 | 96% |
| Sn–Br | 2.435 | 1 | 0.0013 | 0.0014 | 0.0018 | 0.0023 | 0.0032 | 0.0042 | 96% |
| Sn–Br | 2.435 | 1 | 0.0013 | 0.0014 | 0.0018 | 0.0023 | 0.0032 | 0.0042 | 96% |
| Sn–Br | 2.435 | 1 | 0.0013 | 0.0014 | 0.0018 | 0.0023 | 0.0033 | 0.0042 | 96% |
| Sn–Br | 2.436 | 1 | 0.0013 | 0.0014 | 0.0018 | 0.0023 | 0.0033 | 0.0042 | 96% |
| Sn–Br | 2.436 | 1 | 0.0013 | 0.0014 | 0.0018 | 0.0023 | 0.0033 | 0.0042 | 96% |
| Sn–Br | 2.436 | 1 | 0.0013 | 0.0014 | 0.0018 | 0.0023 | 0.0033 | 0.0042 | 96% |
| Pb–Br | 2.518 | 1 | 0.0013 | 0.0014 | 0.0019 | 0.0026 | 0.0038 | 0.0049 | 96% |
| Pb–Br | 2.519 | 1 | 0.0013 | 0.0014 | 0.0020 | 0.0027 | 0.0038 | 0.0050 | 96% |
| Pb–Br | 2.519 | 1 | 0.0013 | 0.0014 | 0.0020 | 0.0027 | 0.0038 | 0.0050 | 96% |
| Pb–Br | 2.519 | 1 | 0.0013 | 0.0014 | 0.0020 | 0.0027 | 0.0038 | 0.0050 | 96% |

Where a shell is narrow, a measurement sees its thermal σ² and the static variance of its lengths added together. By kind, and split at any gap of over 0.2 Å, these are:

| Pair | Contacts in the primitive cell | Mean length (Å) | Static variance (Å²) | Thermal σ² at 20 K (Å²) | At 300 K | Range of lengths (Å) | Range of σ² at 300 K |
| --- | --- | --- | --- | --- | --- | --- | --- |
| Ti–Br | 24 | 2.316 | 0.0000 | 0.0015 | 0.0023 | 2.314 to 2.317 | 0.0023 to 0.0024 |
| Sn–Br | 8 | 2.435 | 0.0000 | 0.0013 | 0.0023 | 2.434 to 2.436 | 0.0023 to 0.0023 |
| Pb–Br | 4 | 2.519 | 0.0000 | 0.0013 | 0.0027 | 2.518 to 2.519 | 0.0026 to 0.0027 |

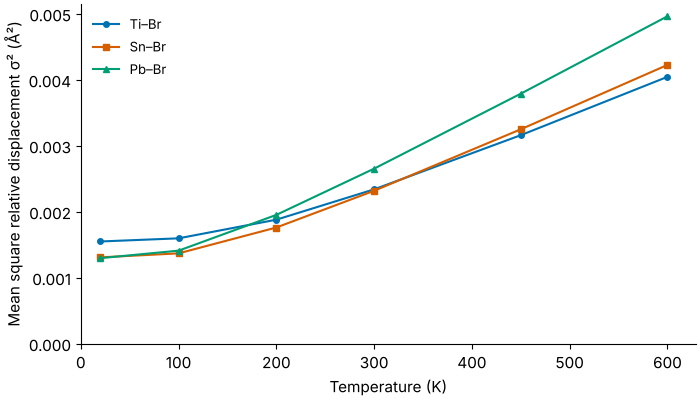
The mean σ² of each kind of near contact in ordering F1-10. A stiff bond has a small value that rises slowly.

#### Pair distribution

Every pair within 13.5 Å adds a Gaussian of variance σ² at its distance. With ρᵢⱼ(r) the pairs of two elements per Å and per atom, each counted from both of its atoms, ρ the atoms per Å³ and w an element's weight, G(r) = Σ wᵢ·wⱼ·ρᵢⱼ(r)/(⟨w⟩²·r) − 4πr·ρ. Here ρ = 1/33.826. For X-rays w is taken as the atomic number, and for neutrons it is the natural element's scattering length in pymatgen's table. That length is negative for Ti, whose pairs with the other elements give negative peaks. At 300 K, in 1/Å²:

| r (Å) | X-rays | neutrons |
| --- | --- | --- |
| 1.20 | −0.45 | −0.45 |
| 1.30 | −0.48 | −0.48 |
| 1.40 | −0.52 | −0.52 |
| 1.50 | −0.56 | −0.56 |
| 1.60 | −0.59 | −0.59 |
| 1.70 | −0.63 | −0.63 |
| 1.80 | −0.67 | −0.67 |
| 1.90 | −0.71 | −0.71 |
| 2.00 | −0.74 | −0.74 |
| 2.10 | −0.78 | −0.78 |
| 2.20 | −0.68 | −0.99 |
| 2.30 | 1.46 | −3.65 |
| 2.40 | 1.06 | −0.12 |
| 2.50 | 0.96 | 0.85 |
| 2.60 | −0.60 | −0.63 |
| 2.70 | −1.00 | −1.00 |
| 2.80 | −1.04 | −1.04 |
| 2.90 | −1.08 | −1.08 |
| 3.00 | −1.11 | −1.11 |
| 3.10 | −1.13 | −1.12 |
| 3.20 | −1.12 | −1.09 |
| 3.30 | −1.05 | −0.95 |
| 3.40 | −0.84 | −0.60 |
| 3.50 | −0.36 | 0.16 |
| 3.60 | 0.57 | 1.61 |
| 3.70 | 1.82 | 3.56 |
| 3.80 | 2.67 | 4.89 |
| 3.90 | 2.65 | 4.85 |
| 4.00 | 2.06 | 3.90 |
| 4.10 | 1.29 | 2.56 |
| 4.20 | 0.60 | 1.15 |
| 4.30 | 0.20 | −0.04 |
| 4.40 | 0.13 | −0.85 |
| 4.50 | 0.20 | −1.32 |
| 4.60 | 0.18 | −1.54 |
| 4.70 | −0.08 | −1.62 |
| 4.80 | −0.52 | −1.63 |
| 4.90 | −0.95 | −1.58 |
| 5.00 | −1.23 | −1.46 |
| 5.10 | −1.29 | −1.24 |
| 5.20 | −1.17 | −0.92 |
| 5.30 | −0.93 | −0.56 |
| 5.40 | −0.68 | −0.27 |
| 5.50 | −0.50 | −0.17 |
| 5.60 | −0.41 | −0.29 |
| 5.70 | −0.38 | −0.60 |
| 5.80 | −0.34 | −0.99 |
| 5.90 | −0.29 | −1.35 |
| 6.00 | −0.26 | −1.57 |
| 6.10 | −0.31 | −1.59 |
| 6.20 | −0.40 | −1.34 |
| 6.30 | −0.37 | −0.72 |
| 6.40 | −0.06 | 0.30 |
| 6.50 | 0.56 | 1.61 |
| 6.60 | 1.33 | 2.88 |
| 6.70 | 1.94 | 3.70 |
| 6.80 | 2.18 | 3.77 |
| 6.90 | 1.97 | 3.05 |
| 7.00 | 1.45 | 1.82 |
| 7.10 | 0.77 | 0.48 |
| 7.20 | 0.08 | −0.60 |
| 7.30 | −0.53 | −1.22 |
| 7.40 | −0.94 | −1.36 |
| 7.50 | −1.10 | −1.13 |
| 7.60 | −1.01 | −0.71 |
| 7.70 | −0.76 | −0.33 |
| 7.80 | −0.43 | −0.17 |
| 7.90 | −0.11 | −0.29 |
| 8.00 | 0.15 | −0.62 |

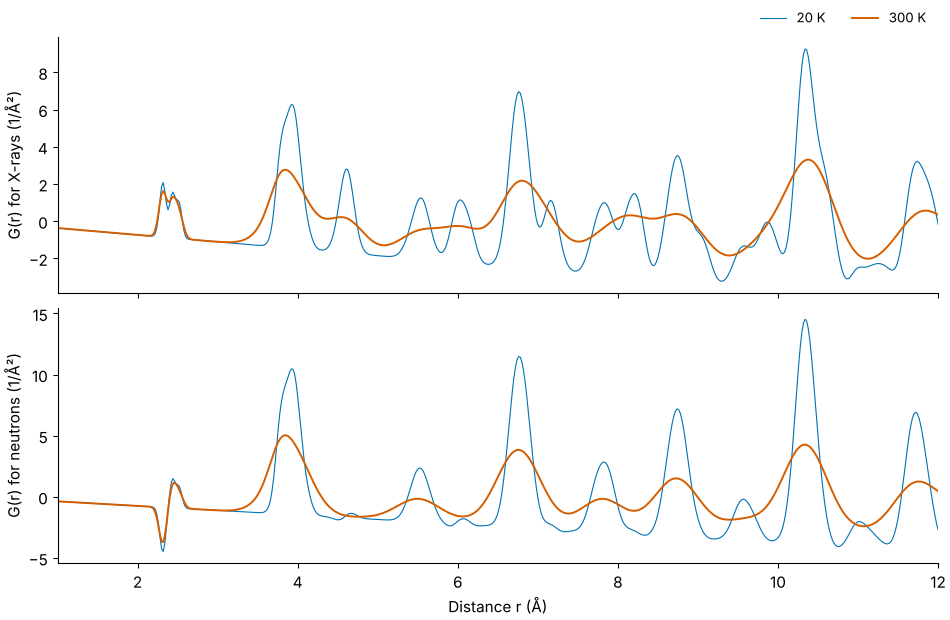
The reduced pair distribution function of ordering F1-10 at 20 and 300 K, weighted for X-rays and for neutrons. The peaks' widths come from harmonic vibration alone, with no instrument's blur.

#### Kinetic energies and isotopes

An atom's kinetic energy K is half of its share of every mode's energy, and its mean force constant is its mass times its mean square angular frequency. K exceeds the classical 3kT/2 by an amount that, when hot, goes as the force constant over the mass, so among one element's sites the stiffest draws the heavy isotopes most. Modes too soft to count elsewhere are given their classical energy here. For a nominal isotope one unit heavier than the element's mean mass m, whether or not it has one, ln β = (K/kT − 3/2)/(m + 1), to first order in the mass. For the first site below at 300 K that is (46.812/25.852 − 1.5)/(47.87 + 1) = 6.36×10⁻³. Between two phases at equilibrium the difference of their 1000 ln β is the vibrational part of the fractionation, per thousand. In the heaviest elements the nucleus's size matters more.

| Element | Atoms | Nearest neighbour (Å) | K at 20 K (meV) | K at 300 K | K at 600 K | Force constant (N/m) | 1000 ln β at 300 K | At 600 K |
| --- | --- | --- | --- | --- | --- | --- | --- | --- |
| Ti | 1 | 2.314 | 28.388 | 46.812 | 81.741 | 322 | 6.36 | 1.66 |
| Ti | 1 | 2.316 | 28.375 | 46.806 | 81.738 | 322 | 6.35 | 1.66 |
| Ti | 1 | 2.315 | 28.380 | 46.809 | 81.739 | 322 | 6.36 | 1.66 |
| Ti | 1 | 2.316 | 28.379 | 46.808 | 81.739 | 322 | 6.36 | 1.66 |
| Ti | 1 | 2.316 | 28.378 | 46.807 | 81.739 | 322 | 6.36 | 1.66 |
| Ti | 1 | 2.315 | 28.408 | 46.821 | 81.746 | 323 | 6.37 | 1.66 |
| Br | 1 | 2.435 | 9.687 | 40.066 | 78.211 | 83 | 0.62 | 0.16 |
| Br | 1 | 2.434 | 9.654 | 40.066 | 78.211 | 83 | 0.62 | 0.16 |
| Br | 1 | 2.316 | 9.151 | 40.084 | 78.227 | 86 | 0.62 | 0.16 |
| Br | 1 | 2.315 | 9.170 | 40.095 | 78.233 | 87 | 0.63 | 0.16 |
| Br | 1 | 2.317 | 9.228 | 40.083 | 78.226 | 86 | 0.62 | 0.16 |
| Br | 1 | 2.316 | 9.207 | 40.091 | 78.231 | 86 | 0.63 | 0.16 |
| Br | 1 | 2.317 | 9.202 | 40.082 | 78.226 | 86 | 0.62 | 0.16 |
| Br | 1 | 2.518 | 9.244 | 39.876 | 78.112 | 71 | 0.52 | 0.13 |
| Br | 1 | 2.317 | 9.169 | 40.078 | 78.224 | 85 | 0.62 | 0.16 |
| Br | 1 | 2.316 | 9.157 | 40.080 | 78.225 | 86 | 0.62 | 0.16 |
| Br | 1 | 2.315 | 9.209 | 40.097 | 78.234 | 87 | 0.63 | 0.16 |
| Br | 1 | 2.436 | 9.741 | 40.061 | 78.208 | 83 | 0.61 | 0.16 |
| Br | 1 | 2.316 | 9.154 | 40.087 | 78.229 | 86 | 0.63 | 0.16 |
| Br | 1 | 2.435 | 9.695 | 40.066 | 78.211 | 83 | 0.62 | 0.16 |
| Br | 1 | 2.519 | 9.252 | 39.876 | 78.112 | 71 | 0.52 | 0.13 |
| Br | 1 | 2.317 | 9.224 | 40.084 | 78.227 | 86 | 0.62 | 0.16 |
| Br | 1 | 2.317 | 9.217 | 40.086 | 78.228 | 86 | 0.63 | 0.16 |
| Br | 1 | 2.316 | 9.208 | 40.082 | 78.226 | 86 | 0.62 | 0.16 |
| Br | 1 | 2.436 | 9.721 | 40.059 | 78.207 | 83 | 0.61 | 0.16 |
| Br | 1 | 2.317 | 9.149 | 40.081 | 78.226 | 86 | 0.62 | 0.16 |
| Br | 1 | 2.519 | 9.271 | 39.876 | 78.112 | 71 | 0.53 | 0.13 |
| Br | 1 | 2.316 | 9.154 | 40.081 | 78.226 | 86 | 0.62 | 0.16 |
| Br | 1 | 2.314 | 9.151 | 40.093 | 78.232 | 86 | 0.63 | 0.16 |
| Br | 1 | 2.436 | 9.734 | 40.059 | 78.207 | 83 | 0.61 | 0.16 |
| Br | 1 | 2.435 | 9.704 | 40.068 | 78.212 | 84 | 0.62 | 0.16 |
| Br | 1 | 2.316 | 9.184 | 40.087 | 78.229 | 86 | 0.63 | 0.16 |
| Br | 1 | 2.317 | 9.147 | 40.080 | 78.225 | 86 | 0.62 | 0.16 |
| Br | 1 | 2.315 | 9.188 | 40.095 | 78.233 | 87 | 0.63 | 0.16 |
| Br | 1 | 2.317 | 9.212 | 40.084 | 78.227 | 86 | 0.62 | 0.16 |
| Br | 1 | 2.317 | 9.227 | 40.086 | 78.228 | 86 | 0.63 | 0.16 |
| Br | 1 | 2.435 | 9.741 | 40.061 | 78.208 | 83 | 0.61 | 0.16 |
| Br | 1 | 2.316 | 9.150 | 40.081 | 78.225 | 86 | 0.62 | 0.16 |
| Br | 1 | 2.316 | 9.161 | 40.083 | 78.226 | 86 | 0.62 | 0.16 |
| Br | 1 | 2.519 | 9.298 | 39.878 | 78.113 | 71 | 0.53 | 0.13 |
| Br | 1 | 2.316 | 9.203 | 40.091 | 78.230 | 86 | 0.63 | 0.16 |
| Br | 1 | 2.316 | 9.191 | 40.082 | 78.226 | 86 | 0.62 | 0.16 |
| Sn | 1 | 2.434 | 15.213 | 41.620 | 79.007 | 275 | 0.92 | 0.23 |
| Sn | 1 | 2.435 | 15.215 | 41.620 | 79.007 | 275 | 0.92 | 0.23 |
| Pb | 1 | 2.518 | 10.022 | 40.177 | 78.266 | 234 | 0.26 | 0.07 |

### Ordering F1-1

The phonons are the learned potential's, from a supercell of 1260 atoms and a mesh of 8×6×6 wave vectors. Distances are those of its static structure, with no thermal expansion.

#### Near contacts

Each row is a set of contacts that symmetry makes equal, in the first shell of its two elements. Two elements are listed if their shortest distance is within 1.25 times the larger of their nearest-neighbour distances. A shell ends at the widest gap in their distances that begins within 1.35 times the shortest. σ² is in Å². The last column is the share of the two atoms' separate motion at 300 K that their moving together removes.

| Pair | Length (Å) | In the primitive cell | σ² at 20 K | σ² at 100 K | σ² at 200 K | σ² at 300 K | σ² at 450 K | σ² at 600 K | Correlation |
| --- | --- | --- | --- | --- | --- | --- | --- | --- | --- |
| Ti–Br | 2.316 | 4 | 0.0015 | 0.0016 | 0.0019 | 0.0023 | 0.0032 | 0.0041 | 96% |
| Ti–Br | 2.316 | 4 | 0.0015 | 0.0016 | 0.0019 | 0.0023 | 0.0032 | 0.0040 | 96% |
| Ti–Br | 2.316 | 4 | 0.0015 | 0.0016 | 0.0019 | 0.0023 | 0.0032 | 0.0040 | 96% |
| Ti–Br | 2.316 | 4 | 0.0015 | 0.0016 | 0.0019 | 0.0023 | 0.0032 | 0.0041 | 96% |
| Ti–Br | 2.316 | 4 | 0.0015 | 0.0016 | 0.0019 | 0.0023 | 0.0032 | 0.0040 | 96% |
| Ti–Br | 2.316 | 4 | 0.0015 | 0.0016 | 0.0019 | 0.0023 | 0.0032 | 0.0041 | 96% |
| Sn–Br | 2.435 | 4 | 0.0013 | 0.0014 | 0.0018 | 0.0023 | 0.0033 | 0.0042 | 96% |
| Sn–Br | 2.435 | 4 | 0.0013 | 0.0014 | 0.0018 | 0.0023 | 0.0032 | 0.0042 | 96% |
| Pb–Br | 2.519 | 4 | 0.0013 | 0.0014 | 0.0019 | 0.0026 | 0.0037 | 0.0049 | 96% |

Where a shell is narrow, a measurement sees its thermal σ² and the static variance of its lengths added together. By kind, and split at any gap of over 0.2 Å, these are:

| Pair | Contacts in the primitive cell | Mean length (Å) | Static variance (Å²) | Thermal σ² at 20 K (Å²) | At 300 K | Range of lengths (Å) | Range of σ² at 300 K |
| --- | --- | --- | --- | --- | --- | --- | --- |
| Ti–Br | 24 | 2.316 | 0.0000 | 0.0015 | 0.0023 | 2.316 to 2.316 | 0.0023 to 0.0023 |
| Sn–Br | 8 | 2.435 | 0.0000 | 0.0013 | 0.0023 | 2.435 to 2.435 | 0.0023 to 0.0023 |
| Pb–Br | 4 | 2.519 | 0.0000 | 0.0013 | 0.0026 | 2.519 to 2.519 | 0.0026 to 0.0026 |

#### Pair distribution

Every pair within 13.5 Å adds a Gaussian of variance σ² at its distance. With ρᵢⱼ(r) the pairs of two elements per Å and per atom, each counted from both of its atoms, ρ the atoms per Å³ and w an element's weight, G(r) = Σ wᵢ·wⱼ·ρᵢⱼ(r)/(⟨w⟩²·r) − 4πr·ρ. Here ρ = 1/33.804. For X-rays w is taken as the atomic number, and for neutrons it is the natural element's scattering length in pymatgen's table. That length is negative for Ti, whose pairs with the other elements give negative peaks. At 300 K, in 1/Å²:

| r (Å) | X-rays | neutrons |
| --- | --- | --- |
| 1.20 | −0.45 | −0.45 |
| 1.30 | −0.48 | −0.48 |
| 1.40 | −0.52 | −0.52 |
| 1.50 | −0.56 | −0.56 |
| 1.60 | −0.59 | −0.59 |
| 1.70 | −0.63 | −0.63 |
| 1.80 | −0.67 | −0.67 |
| 1.90 | −0.71 | −0.71 |
| 2.00 | −0.74 | −0.74 |
| 2.10 | −0.78 | −0.78 |
| 2.20 | −0.68 | −0.99 |
| 2.30 | 1.46 | −3.65 |
| 2.40 | 1.05 | −0.12 |
| 2.50 | 0.97 | 0.86 |
| 2.60 | −0.61 | −0.64 |
| 2.70 | −1.00 | −1.00 |
| 2.80 | −1.04 | −1.04 |
| 2.90 | −1.08 | −1.08 |
| 3.00 | −1.11 | −1.11 |
| 3.10 | −1.13 | −1.12 |
| 3.20 | −1.12 | −1.09 |
| 3.30 | −1.05 | −0.95 |
| 3.40 | −0.83 | −0.59 |
| 3.50 | −0.35 | 0.17 |
| 3.60 | 0.58 | 1.62 |
| 3.70 | 1.83 | 3.57 |
| 3.80 | 2.68 | 4.90 |
| 3.90 | 2.64 | 4.85 |
| 4.00 | 2.05 | 3.88 |
| 4.10 | 1.28 | 2.52 |
| 4.20 | 0.58 | 1.08 |
| 4.30 | 0.17 | −0.12 |
| 4.40 | 0.10 | −0.93 |
| 4.50 | 0.18 | −1.37 |
| 4.60 | 0.17 | −1.53 |
| 4.70 | −0.06 | −1.56 |
| 4.80 | −0.49 | −1.55 |
| 4.90 | −0.92 | −1.51 |
| 5.00 | −1.21 | −1.41 |
| 5.10 | −1.28 | −1.20 |
| 5.20 | −1.16 | −0.87 |
| 5.30 | −0.92 | −0.48 |
| 5.40 | −0.67 | −0.15 |
| 5.50 | −0.48 | −0.01 |
| 5.60 | −0.39 | −0.13 |
| 5.70 | −0.36 | −0.49 |
| 5.80 | −0.33 | −0.97 |
| 5.90 | −0.28 | −1.44 |
| 6.00 | −0.25 | −1.79 |
| 6.10 | −0.30 | −1.88 |
| 6.20 | −0.38 | −1.62 |
| 6.30 | −0.35 | −0.91 |
| 6.40 | −0.05 | 0.23 |
| 6.50 | 0.55 | 1.63 |
| 6.60 | 1.28 | 2.95 |
| 6.70 | 1.86 | 3.78 |
| 6.80 | 2.09 | 3.83 |
| 6.90 | 1.91 | 3.08 |
| 7.00 | 1.42 | 1.81 |
| 7.10 | 0.76 | 0.46 |
| 7.20 | 0.07 | −0.62 |
| 7.30 | −0.53 | −1.22 |
| 7.40 | −0.94 | −1.33 |
| 7.50 | −1.09 | −1.07 |
| 7.60 | −1.01 | −0.63 |
| 7.70 | −0.75 | −0.23 |
| 7.80 | −0.42 | −0.05 |
| 7.90 | −0.09 | −0.17 |
| 8.00 | 0.17 | −0.57 |

#### Kinetic energies and isotopes

An atom's kinetic energy K is half of its share of every mode's energy, and its mean force constant is its mass times its mean square angular frequency. K exceeds the classical 3kT/2 by an amount that, when hot, goes as the force constant over the mass, so among one element's sites the stiffest draws the heavy isotopes most. Modes too soft to count elsewhere are given their classical energy here. For a nominal isotope one unit heavier than the element's mean mass m, whether or not it has one, ln β = (K/kT − 3/2)/(m + 1), to first order in the mass. For the first site below at 300 K that is (46.807/25.852 − 1.5)/(47.87 + 1) = 6.36×10⁻³. Between two phases at equilibrium the difference of their 1000 ln β is the vibrational part of the fractionation, per thousand. In the heaviest elements the nucleus's size matters more.

| Element | Atoms | Nearest neighbour (Å) | K at 20 K (meV) | K at 300 K | K at 600 K | Force constant (N/m) | 1000 ln β at 300 K | At 600 K |
| --- | --- | --- | --- | --- | --- | --- | --- | --- |
| Ti | 4 | 2.316 | 28.381 | 46.807 | 81.738 | 322 | 6.36 | 1.66 |
| Ti | 2 | 2.316 | 28.373 | 46.803 | 81.736 | 322 | 6.35 | 1.65 |
| Br | 4 | 2.316 | 9.195 | 40.088 | 78.229 | 86 | 0.63 | 0.16 |
| Br | 4 | 2.316 | 9.175 | 40.085 | 78.228 | 86 | 0.63 | 0.16 |
| Br | 4 | 2.435 | 9.658 | 40.057 | 78.206 | 83 | 0.61 | 0.16 |
| Br | 4 | 2.316 | 9.207 | 40.084 | 78.227 | 86 | 0.62 | 0.16 |
| Br | 4 | 2.316 | 9.201 | 40.089 | 78.229 | 86 | 0.63 | 0.16 |
| Br | 4 | 2.316 | 9.219 | 40.086 | 78.228 | 86 | 0.63 | 0.16 |
| Br | 4 | 2.519 | 9.274 | 39.884 | 78.116 | 71 | 0.53 | 0.13 |
| Br | 4 | 2.435 | 9.658 | 40.058 | 78.207 | 83 | 0.61 | 0.16 |
| Br | 4 | 2.316 | 9.208 | 40.085 | 78.227 | 86 | 0.62 | 0.16 |
| Sn | 2 | 2.435 | 15.204 | 41.617 | 79.006 | 275 | 0.92 | 0.23 |
| Pb | 1 | 2.519 | 10.014 | 40.176 | 78.265 | 234 | 0.26 | 0.07 |

### Ordering F1-18

The phonons are the learned potential's, from a supercell of 1260 atoms and a mesh of 8×6×6 wave vectors. Distances are those of its static structure, with no thermal expansion.

#### Near contacts

Each row is a set of contacts that symmetry makes equal, in the first shell of its two elements. Two elements are listed if their shortest distance is within 1.25 times the larger of their nearest-neighbour distances. A shell ends at the widest gap in their distances that begins within 1.35 times the shortest. σ² is in Å². The last column is the share of the two atoms' separate motion at 300 K that their moving together removes.

| Pair | Length (Å) | In the primitive cell | σ² at 20 K | σ² at 100 K | σ² at 200 K | σ² at 300 K | σ² at 450 K | σ² at 600 K | Correlation |
| --- | --- | --- | --- | --- | --- | --- | --- | --- | --- |
| Ti–Br | 2.314 | 1 | 0.0015 | 0.0016 | 0.0019 | 0.0023 | 0.0031 | 0.0040 | 96% |
| Ti–Br | 2.315 | 1 | 0.0015 | 0.0016 | 0.0019 | 0.0023 | 0.0031 | 0.0040 | 96% |
| Ti–Br | 2.315 | 1 | 0.0015 | 0.0016 | 0.0019 | 0.0023 | 0.0031 | 0.0040 | 96% |
| Ti–Br | 2.316 | 1 | 0.0015 | 0.0016 | 0.0019 | 0.0023 | 0.0031 | 0.0040 | 96% |
| Ti–Br | 2.316 | 1 | 0.0015 | 0.0016 | 0.0019 | 0.0023 | 0.0031 | 0.0040 | 96% |
| Ti–Br | 2.316 | 1 | 0.0016 | 0.0016 | 0.0019 | 0.0024 | 0.0032 | 0.0041 | 96% |
| Ti–Br | 2.316 | 1 | 0.0015 | 0.0016 | 0.0019 | 0.0023 | 0.0032 | 0.0041 | 96% |
| Ti–Br | 2.316 | 1 | 0.0015 | 0.0016 | 0.0019 | 0.0023 | 0.0032 | 0.0041 | 96% |
| Ti–Br | 2.316 | 1 | 0.0015 | 0.0016 | 0.0019 | 0.0023 | 0.0032 | 0.0040 | 96% |
| Ti–Br | 2.316 | 1 | 0.0015 | 0.0016 | 0.0019 | 0.0023 | 0.0032 | 0.0040 | 96% |
| Ti–Br | 2.316 | 1 | 0.0015 | 0.0016 | 0.0019 | 0.0023 | 0.0031 | 0.0040 | 96% |
| Ti–Br | 2.316 | 1 | 0.0015 | 0.0016 | 0.0019 | 0.0023 | 0.0032 | 0.0041 | 96% |
| Ti–Br | 2.316 | 1 | 0.0015 | 0.0016 | 0.0019 | 0.0023 | 0.0032 | 0.0040 | 96% |
| Ti–Br | 2.316 | 1 | 0.0015 | 0.0016 | 0.0019 | 0.0023 | 0.0031 | 0.0040 | 96% |
| Ti–Br | 2.316 | 1 | 0.0015 | 0.0016 | 0.0019 | 0.0023 | 0.0032 | 0.0041 | 96% |
| Ti–Br | 2.316 | 1 | 0.0015 | 0.0016 | 0.0019 | 0.0023 | 0.0032 | 0.0040 | 96% |
| Ti–Br | 2.316 | 1 | 0.0015 | 0.0016 | 0.0019 | 0.0023 | 0.0032 | 0.0041 | 96% |
| Ti–Br | 2.317 | 1 | 0.0016 | 0.0016 | 0.0019 | 0.0024 | 0.0032 | 0.0041 | 96% |
| Ti–Br | 2.317 | 1 | 0.0016 | 0.0016 | 0.0019 | 0.0024 | 0.0032 | 0.0041 | 96% |
| Ti–Br | 2.317 | 1 | 0.0016 | 0.0016 | 0.0019 | 0.0023 | 0.0032 | 0.0041 | 96% |
| Ti–Br | 2.317 | 1 | 0.0016 | 0.0016 | 0.0019 | 0.0024 | 0.0032 | 0.0041 | 96% |
| Ti–Br | 2.317 | 1 | 0.0016 | 0.0016 | 0.0019 | 0.0024 | 0.0032 | 0.0041 | 96% |
| Ti–Br | 2.317 | 1 | 0.0015 | 0.0016 | 0.0019 | 0.0023 | 0.0032 | 0.0040 | 96% |
| Ti–Br | 2.317 | 1 | 0.0016 | 0.0016 | 0.0019 | 0.0023 | 0.0032 | 0.0041 | 96% |
| Sn–Br | 2.433 | 1 | 0.0013 | 0.0014 | 0.0017 | 0.0023 | 0.0032 | 0.0042 | 96% |
| Sn–Br | 2.435 | 1 | 0.0013 | 0.0014 | 0.0018 | 0.0023 | 0.0032 | 0.0042 | 96% |
| Sn–Br | 2.435 | 1 | 0.0013 | 0.0014 | 0.0018 | 0.0023 | 0.0033 | 0.0042 | 96% |
| Sn–Br | 2.435 | 1 | 0.0013 | 0.0014 | 0.0018 | 0.0023 | 0.0032 | 0.0042 | 96% |
| Sn–Br | 2.436 | 1 | 0.0013 | 0.0014 | 0.0018 | 0.0023 | 0.0033 | 0.0042 | 96% |
| Sn–Br | 2.436 | 1 | 0.0013 | 0.0014 | 0.0018 | 0.0023 | 0.0033 | 0.0042 | 96% |
| Sn–Br | 2.436 | 1 | 0.0013 | 0.0014 | 0.0018 | 0.0023 | 0.0033 | 0.0042 | 96% |
| Sn–Br | 2.437 | 1 | 0.0013 | 0.0014 | 0.0018 | 0.0023 | 0.0033 | 0.0042 | 96% |
| Pb–Br | 2.516 | 1 | 0.0013 | 0.0014 | 0.0019 | 0.0026 | 0.0037 | 0.0048 | 95% |
| Pb–Br | 2.518 | 1 | 0.0013 | 0.0014 | 0.0019 | 0.0026 | 0.0037 | 0.0049 | 95% |
| Pb–Br | 2.518 | 1 | 0.0013 | 0.0014 | 0.0019 | 0.0026 | 0.0038 | 0.0049 | 96% |
| Pb–Br | 2.519 | 1 | 0.0013 | 0.0014 | 0.0019 | 0.0026 | 0.0038 | 0.0049 | 96% |

Where a shell is narrow, a measurement sees its thermal σ² and the static variance of its lengths added together. By kind, and split at any gap of over 0.2 Å, these are:

| Pair | Contacts in the primitive cell | Mean length (Å) | Static variance (Å²) | Thermal σ² at 20 K (Å²) | At 300 K | Range of lengths (Å) | Range of σ² at 300 K |
| --- | --- | --- | --- | --- | --- | --- | --- |
| Ti–Br | 24 | 2.316 | 0.0000 | 0.0015 | 0.0023 | 2.314 to 2.317 | 0.0023 to 0.0024 |
| Sn–Br | 8 | 2.435 | 0.0000 | 0.0013 | 0.0023 | 2.433 to 2.437 | 0.0023 to 0.0023 |
| Pb–Br | 4 | 2.518 | 0.0000 | 0.0013 | 0.0026 | 2.516 to 2.519 | 0.0026 to 0.0026 |

#### Pair distribution

Every pair within 13.5 Å adds a Gaussian of variance σ² at its distance. With ρᵢⱼ(r) the pairs of two elements per Å and per atom, each counted from both of its atoms, ρ the atoms per Å³ and w an element's weight, G(r) = Σ wᵢ·wⱼ·ρᵢⱼ(r)/(⟨w⟩²·r) − 4πr·ρ. Here ρ = 1/33.852. For X-rays w is taken as the atomic number, and for neutrons it is the natural element's scattering length in pymatgen's table. That length is negative for Ti, whose pairs with the other elements give negative peaks. At 300 K, in 1/Å²:

| r (Å) | X-rays | neutrons |
| --- | --- | --- |
| 1.20 | −0.45 | −0.45 |
| 1.30 | −0.48 | −0.48 |
| 1.40 | −0.52 | −0.52 |
| 1.50 | −0.56 | −0.56 |
| 1.60 | −0.59 | −0.59 |
| 1.70 | −0.63 | −0.63 |
| 1.80 | −0.67 | −0.67 |
| 1.90 | −0.71 | −0.71 |
| 2.00 | −0.74 | −0.74 |
| 2.10 | −0.78 | −0.78 |
| 2.20 | −0.68 | −0.99 |
| 2.30 | 1.46 | −3.65 |
| 2.40 | 1.06 | −0.11 |
| 2.50 | 0.98 | 0.86 |
| 2.60 | −0.62 | −0.65 |
| 2.70 | −1.00 | −1.00 |
| 2.80 | −1.04 | −1.04 |
| 2.90 | −1.08 | −1.07 |
| 3.00 | −1.11 | −1.10 |
| 3.10 | −1.13 | −1.12 |
| 3.20 | −1.12 | −1.09 |
| 3.30 | −1.05 | −0.95 |
| 3.40 | −0.84 | −0.60 |
| 3.50 | −0.36 | 0.15 |
| 3.60 | 0.57 | 1.60 |
| 3.70 | 1.82 | 3.55 |
| 3.80 | 2.66 | 4.88 |
| 3.90 | 2.64 | 4.84 |
| 4.00 | 2.06 | 3.90 |
| 4.10 | 1.30 | 2.57 |
| 4.20 | 0.62 | 1.17 |
| 4.30 | 0.23 | 0.00 |
| 4.40 | 0.15 | −0.81 |
| 4.50 | 0.21 | −1.30 |
| 4.60 | 0.17 | −1.55 |
| 4.70 | −0.10 | −1.65 |
| 4.80 | −0.53 | −1.65 |
| 4.90 | −0.95 | −1.60 |
| 5.00 | −1.23 | −1.47 |
| 5.10 | −1.29 | −1.24 |
| 5.20 | −1.17 | −0.93 |
| 5.30 | −0.93 | −0.58 |
| 5.40 | −0.68 | −0.31 |
| 5.50 | −0.50 | −0.22 |
| 5.60 | −0.41 | −0.34 |
| 5.70 | −0.38 | −0.64 |
| 5.80 | −0.35 | −1.01 |
| 5.90 | −0.30 | −1.34 |
| 6.00 | −0.28 | −1.55 |
| 6.10 | −0.35 | −1.58 |
| 6.20 | −0.44 | −1.34 |
| 6.30 | −0.41 | −0.73 |
| 6.40 | −0.08 | 0.29 |
| 6.50 | 0.56 | 1.62 |
| 6.60 | 1.36 | 2.92 |
| 6.70 | 2.00 | 3.77 |
| 6.80 | 2.24 | 3.85 |
| 6.90 | 2.03 | 3.13 |
| 7.00 | 1.49 | 1.88 |
| 7.10 | 0.79 | 0.53 |
| 7.20 | 0.09 | −0.56 |
| 7.30 | −0.51 | −1.20 |
| 7.40 | −0.92 | −1.36 |
| 7.50 | −1.08 | −1.13 |
| 7.60 | −1.00 | −0.72 |
| 7.70 | −0.75 | −0.34 |
| 7.80 | −0.43 | −0.18 |
| 7.90 | −0.11 | −0.30 |
| 8.00 | 0.13 | −0.63 |

#### Kinetic energies and isotopes

An atom's kinetic energy K is half of its share of every mode's energy, and its mean force constant is its mass times its mean square angular frequency. K exceeds the classical 3kT/2 by an amount that, when hot, goes as the force constant over the mass, so among one element's sites the stiffest draws the heavy isotopes most. Modes too soft to count elsewhere are given their classical energy here. For a nominal isotope one unit heavier than the element's mean mass m, whether or not it has one, ln β = (K/kT − 3/2)/(m + 1), to first order in the mass. For the first site below at 300 K that is (46.808/25.852 − 1.5)/(47.87 + 1) = 6.36×10⁻³. Between two phases at equilibrium the difference of their 1000 ln β is the vibrational part of the fractionation, per thousand. In the heaviest elements the nucleus's size matters more.

| Element | Atoms | Nearest neighbour (Å) | K at 20 K (meV) | K at 300 K | K at 600 K | Force constant (N/m) | 1000 ln β at 300 K | At 600 K |
| --- | --- | --- | --- | --- | --- | --- | --- | --- |
| Ti | 1 | 2.316 | 28.374 | 46.808 | 81.739 | 322 | 6.36 | 1.66 |
| Ti | 1 | 2.316 | 28.366 | 46.801 | 81.735 | 322 | 6.35 | 1.65 |
| Ti | 1 | 2.315 | 28.379 | 46.809 | 81.740 | 322 | 6.36 | 1.66 |
| Ti | 1 | 2.314 | 28.391 | 46.813 | 81.742 | 322 | 6.36 | 1.66 |
| Ti | 1 | 2.315 | 28.397 | 46.817 | 81.744 | 322 | 6.36 | 1.66 |
| Ti | 1 | 2.316 | 28.374 | 46.805 | 81.737 | 322 | 6.35 | 1.65 |
| Br | 1 | 2.433 | 9.631 | 40.070 | 78.213 | 84 | 0.62 | 0.16 |
| Br | 1 | 2.316 | 9.162 | 40.088 | 78.229 | 86 | 0.63 | 0.16 |
| Br | 1 | 2.436 | 9.704 | 40.061 | 78.208 | 83 | 0.61 | 0.16 |
| Br | 1 | 2.315 | 9.163 | 40.091 | 78.231 | 86 | 0.63 | 0.16 |
| Br | 1 | 2.317 | 9.205 | 40.082 | 78.226 | 86 | 0.62 | 0.16 |
| Br | 1 | 2.518 | 9.285 | 39.894 | 78.121 | 72 | 0.53 | 0.13 |
| Br | 1 | 2.317 | 9.232 | 40.085 | 78.227 | 86 | 0.62 | 0.16 |
| Br | 1 | 2.316 | 9.146 | 40.082 | 78.226 | 86 | 0.62 | 0.16 |
| Br | 1 | 2.436 | 9.682 | 40.059 | 78.207 | 83 | 0.61 | 0.16 |
| Br | 1 | 2.316 | 9.153 | 40.081 | 78.226 | 86 | 0.62 | 0.16 |
| Br | 1 | 2.316 | 9.169 | 40.091 | 78.231 | 86 | 0.63 | 0.16 |
| Br | 1 | 2.316 | 9.192 | 40.080 | 78.225 | 86 | 0.62 | 0.16 |
| Br | 1 | 2.316 | 9.204 | 40.091 | 78.231 | 86 | 0.63 | 0.16 |
| Br | 1 | 2.435 | 9.700 | 40.069 | 78.213 | 84 | 0.62 | 0.16 |
| Br | 1 | 2.316 | 9.173 | 40.082 | 78.226 | 86 | 0.62 | 0.16 |
| Br | 1 | 2.519 | 9.366 | 39.888 | 78.118 | 71 | 0.53 | 0.13 |
| Br | 1 | 2.317 | 9.210 | 40.082 | 78.226 | 86 | 0.62 | 0.16 |
| Br | 1 | 2.317 | 9.184 | 40.078 | 78.224 | 85 | 0.62 | 0.16 |
| Br | 1 | 2.317 | 9.205 | 40.081 | 78.225 | 86 | 0.62 | 0.16 |
| Br | 1 | 2.316 | 9.173 | 40.081 | 78.225 | 86 | 0.62 | 0.16 |
| Br | 1 | 2.317 | 9.150 | 40.081 | 78.225 | 86 | 0.62 | 0.16 |
| Br | 1 | 2.435 | 9.671 | 40.059 | 78.207 | 83 | 0.61 | 0.16 |
| Br | 1 | 2.516 | 9.255 | 39.895 | 78.122 | 72 | 0.53 | 0.14 |
| Br | 1 | 2.436 | 9.750 | 40.062 | 78.208 | 83 | 0.61 | 0.16 |
| Br | 1 | 2.316 | 9.161 | 40.087 | 78.228 | 86 | 0.63 | 0.16 |
| Br | 1 | 2.314 | 9.152 | 40.093 | 78.232 | 86 | 0.63 | 0.16 |
| Br | 1 | 2.316 | 9.139 | 40.080 | 78.225 | 86 | 0.62 | 0.16 |
| Br | 1 | 2.315 | 9.151 | 40.090 | 78.230 | 86 | 0.63 | 0.16 |
| Br | 1 | 2.518 | 9.346 | 39.889 | 78.118 | 72 | 0.53 | 0.13 |
| Br | 1 | 2.316 | 9.191 | 40.083 | 78.226 | 86 | 0.62 | 0.16 |
| Br | 1 | 2.435 | 9.729 | 40.064 | 78.210 | 83 | 0.62 | 0.16 |
| Br | 1 | 2.437 | 9.711 | 40.060 | 78.208 | 83 | 0.61 | 0.16 |
| Br | 1 | 2.316 | 9.145 | 40.079 | 78.224 | 85 | 0.62 | 0.16 |
| Br | 1 | 2.317 | 9.169 | 40.079 | 78.224 | 85 | 0.62 | 0.16 |
| Br | 1 | 2.316 | 9.162 | 40.086 | 78.228 | 86 | 0.63 | 0.16 |
| Br | 1 | 2.316 | 9.206 | 40.085 | 78.227 | 86 | 0.62 | 0.16 |
| Sn | 1 | 2.433 | 15.227 | 41.626 | 79.010 | 276 | 0.92 | 0.23 |
| Sn | 1 | 2.435 | 15.205 | 41.616 | 79.005 | 275 | 0.92 | 0.23 |
| Pb | 1 | 2.516 | 10.034 | 40.182 | 78.268 | 235 | 0.26 | 0.07 |

### Ordering F1-24

The phonons are the learned potential's, from a supercell of 1260 atoms and a mesh of 8×6×6 wave vectors. Distances are those of its static structure, with no thermal expansion.

#### Near contacts

Each row is a set of contacts that symmetry makes equal, in the first shell of its two elements. Two elements are listed if their shortest distance is within 1.25 times the larger of their nearest-neighbour distances. A shell ends at the widest gap in their distances that begins within 1.35 times the shortest. σ² is in Å². The last column is the share of the two atoms' separate motion at 300 K that their moving together removes.

| Pair | Length (Å) | In the primitive cell | σ² at 20 K | σ² at 100 K | σ² at 200 K | σ² at 300 K | σ² at 450 K | σ² at 600 K | Correlation |
| --- | --- | --- | --- | --- | --- | --- | --- | --- | --- |
| Ti–Br | 2.314 | 1 | 0.0015 | 0.0016 | 0.0019 | 0.0023 | 0.0031 | 0.0040 | 96% |
| Ti–Br | 2.314 | 1 | 0.0015 | 0.0016 | 0.0019 | 0.0023 | 0.0031 | 0.0040 | 96% |
| Ti–Br | 2.314 | 1 | 0.0015 | 0.0016 | 0.0019 | 0.0023 | 0.0031 | 0.0040 | 96% |
| Ti–Br | 2.315 | 1 | 0.0015 | 0.0016 | 0.0019 | 0.0023 | 0.0031 | 0.0040 | 96% |
| Ti–Br | 2.316 | 1 | 0.0015 | 0.0016 | 0.0019 | 0.0023 | 0.0032 | 0.0040 | 96% |
| Ti–Br | 2.316 | 1 | 0.0015 | 0.0016 | 0.0019 | 0.0023 | 0.0032 | 0.0040 | 96% |
| Ti–Br | 2.316 | 1 | 0.0015 | 0.0016 | 0.0019 | 0.0023 | 0.0032 | 0.0040 | 96% |
| Ti–Br | 2.316 | 1 | 0.0015 | 0.0016 | 0.0019 | 0.0023 | 0.0032 | 0.0040 | 96% |
| Ti–Br | 2.316 | 1 | 0.0015 | 0.0016 | 0.0019 | 0.0023 | 0.0032 | 0.0041 | 96% |
| Ti–Br | 2.316 | 1 | 0.0015 | 0.0016 | 0.0019 | 0.0023 | 0.0031 | 0.0040 | 96% |
| Ti–Br | 2.316 | 1 | 0.0015 | 0.0016 | 0.0019 | 0.0023 | 0.0031 | 0.0040 | 96% |
| Ti–Br | 2.316 | 1 | 0.0015 | 0.0016 | 0.0019 | 0.0023 | 0.0032 | 0.0041 | 96% |
| Ti–Br | 2.316 | 1 | 0.0015 | 0.0016 | 0.0019 | 0.0023 | 0.0032 | 0.0041 | 96% |
| Ti–Br | 2.317 | 1 | 0.0016 | 0.0016 | 0.0019 | 0.0024 | 0.0032 | 0.0041 | 96% |
| Ti–Br | 2.317 | 1 | 0.0016 | 0.0016 | 0.0019 | 0.0024 | 0.0032 | 0.0041 | 96% |
| Ti–Br | 2.317 | 1 | 0.0016 | 0.0016 | 0.0019 | 0.0023 | 0.0032 | 0.0041 | 96% |
| Ti–Br | 2.317 | 1 | 0.0015 | 0.0016 | 0.0019 | 0.0023 | 0.0032 | 0.0041 | 96% |
| Ti–Br | 2.317 | 1 | 0.0016 | 0.0016 | 0.0019 | 0.0023 | 0.0032 | 0.0041 | 96% |
| Ti–Br | 2.317 | 1 | 0.0016 | 0.0016 | 0.0019 | 0.0024 | 0.0032 | 0.0041 | 96% |
| Ti–Br | 2.317 | 1 | 0.0016 | 0.0016 | 0.0019 | 0.0024 | 0.0032 | 0.0041 | 96% |
| Ti–Br | 2.317 | 1 | 0.0016 | 0.0016 | 0.0019 | 0.0023 | 0.0032 | 0.0041 | 96% |
| Ti–Br | 2.317 | 1 | 0.0015 | 0.0016 | 0.0019 | 0.0023 | 0.0032 | 0.0041 | 96% |
| Ti–Br | 2.317 | 1 | 0.0016 | 0.0016 | 0.0019 | 0.0023 | 0.0032 | 0.0041 | 96% |
| Ti–Br | 2.318 | 1 | 0.0016 | 0.0016 | 0.0019 | 0.0024 | 0.0032 | 0.0041 | 96% |
| Sn–Br | 2.433 | 1 | 0.0013 | 0.0014 | 0.0017 | 0.0023 | 0.0032 | 0.0042 | 96% |
| Sn–Br | 2.435 | 1 | 0.0013 | 0.0014 | 0.0017 | 0.0023 | 0.0032 | 0.0042 | 96% |
| Sn–Br | 2.435 | 1 | 0.0013 | 0.0014 | 0.0018 | 0.0023 | 0.0032 | 0.0042 | 96% |
| Sn–Br | 2.435 | 1 | 0.0013 | 0.0014 | 0.0018 | 0.0023 | 0.0033 | 0.0042 | 96% |
| Sn–Br | 2.435 | 1 | 0.0013 | 0.0014 | 0.0018 | 0.0023 | 0.0032 | 0.0042 | 96% |
| Sn–Br | 2.436 | 1 | 0.0013 | 0.0014 | 0.0018 | 0.0023 | 0.0033 | 0.0042 | 96% |
| Sn–Br | 2.436 | 1 | 0.0013 | 0.0014 | 0.0018 | 0.0023 | 0.0033 | 0.0042 | 96% |
| Sn–Br | 2.436 | 1 | 0.0013 | 0.0014 | 0.0018 | 0.0023 | 0.0033 | 0.0043 | 96% |
| Pb–Br | 2.516 | 1 | 0.0013 | 0.0014 | 0.0019 | 0.0026 | 0.0037 | 0.0049 | 95% |
| Pb–Br | 2.517 | 1 | 0.0013 | 0.0014 | 0.0019 | 0.0026 | 0.0037 | 0.0049 | 95% |
| Pb–Br | 2.518 | 1 | 0.0013 | 0.0014 | 0.0019 | 0.0026 | 0.0038 | 0.0049 | 96% |
| Pb–Br | 2.520 | 1 | 0.0013 | 0.0014 | 0.0020 | 0.0027 | 0.0038 | 0.0050 | 96% |

Where a shell is narrow, a measurement sees its thermal σ² and the static variance of its lengths added together. By kind, and split at any gap of over 0.2 Å, these are:

| Pair | Contacts in the primitive cell | Mean length (Å) | Static variance (Å²) | Thermal σ² at 20 K (Å²) | At 300 K | Range of lengths (Å) | Range of σ² at 300 K |
| --- | --- | --- | --- | --- | --- | --- | --- |
| Ti–Br | 24 | 2.316 | 0.0000 | 0.0015 | 0.0023 | 2.314 to 2.318 | 0.0023 to 0.0024 |
| Sn–Br | 8 | 2.435 | 0.0000 | 0.0013 | 0.0023 | 2.433 to 2.436 | 0.0023 to 0.0023 |
| Pb–Br | 4 | 2.518 | 0.0000 | 0.0013 | 0.0026 | 2.516 to 2.520 | 0.0026 to 0.0027 |

#### Pair distribution

Every pair within 13.5 Å adds a Gaussian of variance σ² at its distance. With ρᵢⱼ(r) the pairs of two elements per Å and per atom, each counted from both of its atoms, ρ the atoms per Å³ and w an element's weight, G(r) = Σ wᵢ·wⱼ·ρᵢⱼ(r)/(⟨w⟩²·r) − 4πr·ρ. Here ρ = 1/33.857. For X-rays w is taken as the atomic number, and for neutrons it is the natural element's scattering length in pymatgen's table. That length is negative for Ti, whose pairs with the other elements give negative peaks. At 300 K, in 1/Å²:

| r (Å) | X-rays | neutrons |
| --- | --- | --- |
| 1.20 | −0.45 | −0.45 |
| 1.30 | −0.48 | −0.48 |
| 1.40 | −0.52 | −0.52 |
| 1.50 | −0.56 | −0.56 |
| 1.60 | −0.59 | −0.59 |
| 1.70 | −0.63 | −0.63 |
| 1.80 | −0.67 | −0.67 |
| 1.90 | −0.71 | −0.71 |
| 2.00 | −0.74 | −0.74 |
| 2.10 | −0.78 | −0.78 |
| 2.20 | −0.68 | −0.99 |
| 2.30 | 1.46 | −3.65 |
| 2.40 | 1.07 | −0.11 |
| 2.50 | 0.97 | 0.85 |
| 2.60 | −0.61 | −0.64 |
| 2.70 | −1.00 | −1.00 |
| 2.80 | −1.04 | −1.04 |
| 2.90 | −1.07 | −1.07 |
| 3.00 | −1.11 | −1.10 |
| 3.10 | −1.13 | −1.12 |
| 3.20 | −1.12 | −1.09 |
| 3.30 | −1.05 | −0.95 |
| 3.40 | −0.84 | −0.61 |
| 3.50 | −0.36 | 0.15 |
| 3.60 | 0.56 | 1.59 |
| 3.70 | 1.81 | 3.54 |
| 3.80 | 2.67 | 4.88 |
| 3.90 | 2.65 | 4.85 |
| 4.00 | 2.06 | 3.91 |
| 4.10 | 1.30 | 2.57 |
| 4.20 | 0.61 | 1.17 |
| 4.30 | 0.22 | −0.01 |
| 4.40 | 0.14 | −0.82 |
| 4.50 | 0.21 | −1.29 |
| 4.60 | 0.18 | −1.52 |
| 4.70 | −0.08 | −1.62 |
| 4.80 | −0.52 | −1.65 |
| 4.90 | −0.95 | −1.61 |
| 5.00 | −1.23 | −1.48 |
| 5.10 | −1.29 | −1.25 |
| 5.20 | −1.16 | −0.91 |
| 5.30 | −0.91 | −0.54 |
| 5.40 | −0.64 | −0.23 |
| 5.50 | −0.46 | −0.12 |
| 5.60 | −0.38 | −0.24 |
| 5.70 | −0.37 | −0.57 |
| 5.80 | −0.36 | −1.00 |
| 5.90 | −0.35 | −1.39 |
| 6.00 | −0.35 | −1.65 |
| 6.10 | −0.42 | −1.69 |
| 6.20 | −0.50 | −1.43 |
| 6.30 | −0.45 | −0.79 |
| 6.40 | −0.11 | 0.25 |
| 6.50 | 0.55 | 1.58 |
| 6.60 | 1.36 | 2.87 |
| 6.70 | 2.01 | 3.71 |
| 6.80 | 2.26 | 3.79 |
| 6.90 | 2.05 | 3.08 |
| 7.00 | 1.51 | 1.85 |
| 7.10 | 0.81 | 0.51 |
| 7.20 | 0.10 | −0.58 |
| 7.30 | −0.50 | −1.21 |
| 7.40 | −0.92 | −1.35 |
| 7.50 | −1.07 | −1.12 |
| 7.60 | −0.98 | −0.70 |
| 7.70 | −0.72 | −0.30 |
| 7.80 | −0.39 | −0.12 |
| 7.90 | −0.08 | −0.24 |
| 8.00 | 0.16 | −0.58 |

#### Kinetic energies and isotopes

An atom's kinetic energy K is half of its share of every mode's energy, and its mean force constant is its mass times its mean square angular frequency. K exceeds the classical 3kT/2 by an amount that, when hot, goes as the force constant over the mass, so among one element's sites the stiffest draws the heavy isotopes most. Modes too soft to count elsewhere are given their classical energy here. For a nominal isotope one unit heavier than the element's mean mass m, whether or not it has one, ln β = (K/kT − 3/2)/(m + 1), to first order in the mass. For the first site below at 300 K that is (46.802/25.852 − 1.5)/(47.87 + 1) = 6.35×10⁻³. Between two phases at equilibrium the difference of their 1000 ln β is the vibrational part of the fractionation, per thousand. In the heaviest elements the nucleus's size matters more.

| Element | Atoms | Nearest neighbour (Å) | K at 20 K (meV) | K at 300 K | K at 600 K | Force constant (N/m) | 1000 ln β at 300 K | At 600 K |
| --- | --- | --- | --- | --- | --- | --- | --- | --- |
| Ti | 1 | 2.316 | 28.370 | 46.802 | 81.736 | 322 | 6.35 | 1.65 |
| Ti | 1 | 2.314 | 28.383 | 46.812 | 81.741 | 322 | 6.36 | 1.66 |
| Ti | 1 | 2.316 | 28.383 | 46.808 | 81.739 | 322 | 6.36 | 1.66 |
| Ti | 1 | 2.314 | 28.387 | 46.814 | 81.742 | 322 | 6.36 | 1.66 |
| Ti | 1 | 2.314 | 28.399 | 46.818 | 81.745 | 322 | 6.36 | 1.66 |
| Ti | 1 | 2.316 | 28.369 | 46.801 | 81.735 | 322 | 6.35 | 1.65 |
| Br | 1 | 2.516 | 9.212 | 39.887 | 78.118 | 71 | 0.53 | 0.13 |
| Br | 1 | 2.435 | 9.634 | 40.063 | 78.209 | 83 | 0.61 | 0.16 |
| Br | 1 | 2.316 | 9.155 | 40.083 | 78.226 | 86 | 0.62 | 0.16 |
| Br | 1 | 2.314 | 9.173 | 40.095 | 78.233 | 87 | 0.63 | 0.16 |
| Br | 1 | 2.317 | 9.213 | 40.081 | 78.225 | 86 | 0.62 | 0.16 |
| Br | 1 | 2.435 | 9.671 | 40.068 | 78.212 | 84 | 0.62 | 0.16 |
| Br | 1 | 2.317 | 9.193 | 40.080 | 78.225 | 86 | 0.62 | 0.16 |
| Br | 1 | 2.316 | 9.138 | 40.081 | 78.226 | 86 | 0.62 | 0.16 |
| Br | 1 | 2.316 | 9.190 | 40.083 | 78.226 | 86 | 0.62 | 0.16 |
| Br | 1 | 2.316 | 9.170 | 40.083 | 78.226 | 86 | 0.62 | 0.16 |
| Br | 1 | 2.315 | 9.197 | 40.098 | 78.234 | 87 | 0.63 | 0.16 |
| Br | 1 | 2.436 | 9.728 | 40.058 | 78.206 | 83 | 0.61 | 0.16 |
| Br | 1 | 2.316 | 9.161 | 40.087 | 78.229 | 86 | 0.63 | 0.16 |
| Br | 1 | 2.517 | 9.242 | 39.885 | 78.116 | 71 | 0.53 | 0.13 |
| Br | 1 | 2.317 | 9.153 | 40.079 | 78.224 | 85 | 0.62 | 0.16 |
| Br | 1 | 2.436 | 9.764 | 40.061 | 78.208 | 83 | 0.61 | 0.16 |
| Br | 1 | 2.317 | 9.229 | 40.084 | 78.227 | 86 | 0.62 | 0.16 |
| Br | 1 | 2.317 | 9.191 | 40.080 | 78.225 | 86 | 0.62 | 0.16 |
| Br | 1 | 2.436 | 9.732 | 40.058 | 78.206 | 83 | 0.61 | 0.16 |
| Br | 1 | 2.317 | 9.146 | 40.079 | 78.224 | 85 | 0.62 | 0.16 |
| Br | 1 | 2.316 | 9.161 | 40.081 | 78.225 | 86 | 0.62 | 0.16 |
| Br | 1 | 2.316 | 9.155 | 40.081 | 78.225 | 86 | 0.62 | 0.16 |
| Br | 1 | 2.433 | 9.628 | 40.069 | 78.213 | 84 | 0.62 | 0.16 |
| Br | 1 | 2.520 | 9.328 | 39.879 | 78.113 | 71 | 0.53 | 0.13 |
| Br | 1 | 2.435 | 9.649 | 40.065 | 78.210 | 83 | 0.62 | 0.16 |
| Br | 1 | 2.314 | 9.154 | 40.093 | 78.232 | 86 | 0.63 | 0.16 |
| Br | 1 | 2.316 | 9.138 | 40.080 | 78.225 | 86 | 0.62 | 0.16 |
| Br | 1 | 2.314 | 9.155 | 40.095 | 78.233 | 87 | 0.63 | 0.16 |
| Br | 1 | 2.435 | 9.747 | 40.065 | 78.210 | 83 | 0.62 | 0.16 |
| Br | 1 | 2.317 | 9.218 | 40.085 | 78.227 | 86 | 0.62 | 0.16 |
| Br | 1 | 2.518 | 9.320 | 39.881 | 78.114 | 71 | 0.53 | 0.13 |
| Br | 1 | 2.317 | 9.172 | 40.082 | 78.226 | 86 | 0.62 | 0.16 |
| Br | 1 | 2.317 | 9.151 | 40.078 | 78.224 | 85 | 0.62 | 0.16 |
| Br | 1 | 2.318 | 9.186 | 40.079 | 78.224 | 85 | 0.62 | 0.16 |
| Br | 1 | 2.316 | 9.167 | 40.089 | 78.229 | 86 | 0.63 | 0.16 |
| Br | 1 | 2.317 | 9.179 | 40.081 | 78.225 | 86 | 0.62 | 0.16 |
| Sn | 1 | 2.435 | 15.210 | 41.620 | 79.007 | 275 | 0.92 | 0.23 |
| Sn | 1 | 2.433 | 15.221 | 41.625 | 79.010 | 276 | 0.92 | 0.23 |
| Pb | 1 | 2.516 | 10.028 | 40.182 | 78.268 | 235 | 0.26 | 0.07 |

### Limits

As a test, six supercells were drawn from the harmonic phonons' own distribution of displacements, with zero-point motion. This is the rms force that the harmonic constants miss in them, as a share of the whole, at the first of 100, 300 and 600 K where it passes 40%. The test's supercell is smaller than the phonons', and has harmonic constants of its own. A large share need not shift an element's mean frequency much.

| T (K) | All atoms of ordering F1-10 | Ti | Br | Sn | Pb |
| --- | --- | --- | --- | --- | --- |
| 300 | 36% | 29% | 41% | 25% | 26% |
| 600 | 50% | 39% | 56% | 39% | 42% |

| T (K) | All atoms of ordering F1-1 | Ti | Br | Sn | Pb |
| --- | --- | --- | --- | --- | --- |
| 300 | 35% | 27% | 40% | 31% | 27% |
| 600 | 50% | 41% | 55% | 37% | 36% |

| T (K) | All atoms of ordering F1-18 | Ti | Br | Sn | Pb |
| --- | --- | --- | --- | --- | --- |
| 300 | 37% | 29% | 42% | 28% | 26% |
| 600 | 50% | 41% | 54% | 44% | 40% |

| T (K) | All atoms of ordering F1-24 | Sn | Br | Ti | Pb |
| --- | --- | --- | --- | --- | --- |
| 600 | 50% | 42% | 55% | 41% | 45% |

The motion is harmonic, so the peaks are symmetric. These values have no error bar of their own. With the force constants interpolated between the supercell's own wave vectors, ordering F1-1 has imaginary modes down to 0.01i THz, which are left out of any sum that meets them. They may be artefacts of that interpolation. In ordering F1-10 50% of the rms force at 600 K isn't harmonic, so its values at that temperature and above are rough. For Br in ordering F1-10 41% of the rms force isn't harmonic at 300 K, so that element's motion is rough from there. In ordering F1-1 50% of the rms force at 600 K isn't harmonic, so its values at that temperature and above are rough. For Br in ordering F1-1 40% of the rms force isn't harmonic at 300 K, so that element's motion is rough from there. In ordering F1-18 50% of the rms force at 600 K isn't harmonic, so its values at that temperature and above are rough. For Br in ordering F1-18 42% of the rms force isn't harmonic at 300 K, so that element's motion is rough from there. In ordering F1-24 50% of the rms force at 600 K isn't harmonic, so its values at that temperature and above are rough. No separate long-range electric term is added to the phonons, so the splitting of longitudinal from transverse optical modes is missing at Γ and rough near it.

## Optical properties of Ti6Sn2PbBr36 in polymorph F1

Values are weighted means over 3 orderings of this polymorph, ordering F1-10 (P1) (51%), ordering F1-1 (I222) (25%) and ordering F1-18 (P1) (13%), which together stand for 89% of its weight at 300 K. Each one's share includes the orderings that it stands for, which have no DFT of their own.

### Ordering F1-10 (P1)

#### Set-up

The cell has 45 atoms, and these vectors in Å, which fix the axes x, y and z and all fractional coordinates: a₁ = (11.0404, -0.0040, -0.0087); a₂ = (5.4904, 11.8692, 0.0134); a₃ = (5.5001, 0.0945, 11.8621). The ground state is that of r²SCAN+rVV10 in VASP, at 600 eV on a 2×2×2 mesh, with 368 valence electrons.

```
       N       E                     dE             d eps       ncg     rms          rms(c)
DAV:   1    -0.716051922965E+03   -0.71605E+03   -0.78448E+00  6744   0.262E+01    0.800E+00
DAV:   2    -0.715341976720E+03    0.70995E+00   -0.43101E+00  7072   0.257E+01    0.815E+00
DAV:   3    -0.714023709183E+03    0.13183E+01   -0.89788E-01  6952   0.170E+01    0.126E+00
DAV:   4    -0.714070568474E+03   -0.46859E-01   -0.25710E-01  7224   0.287E+00    0.652E-01
DAV:   5    -0.714070382904E+03    0.18557E-03   -0.47675E-02  7248   0.148E+00    0.405E-01
DAV:   6    -0.714069905041E+03    0.47786E-03   -0.93693E-03  7192   0.766E-01    0.217E-01
DAV:   7    -0.714069672336E+03    0.23270E-03   -0.30348E-03  7048   0.541E-01    0.144E-01
DAV:   8    -0.714069251590E+03    0.42075E-03   -0.74798E-04  6968   0.338E-01    0.283E-02
DAV:   9    -0.714069235273E+03    0.16318E-04   -0.25110E-04  6520   0.682E-02    0.148E-02
DAV:  10    -0.714069222060E+03    0.13213E-04   -0.81052E-06  2880   0.423E-02
   1 F= -.71406922E+03 E0= -.71406922E+03  d E =-.139441E-38
```

Its density was then held while many empty bands were found on other meshes. ε₂ is the sum of the squared dipoles of all the vertical transitions at each energy, integrated by tetrahedra, and ε₁ follows from it by the Kramers–Kronig relation. This treats electrons and holes as independent, so it has no excitons, no local fields and no transitions that need a phonon. These are the optical run's main settings.

```
ENCUT = 600
NBANDS = 608
ISMEAR = -5
SIGMA = 0.03
METAGGA = R2SCAN
LUSE_VDW = True
BPARAM = 11.95
CPARAM = 0.0093
ICHARG = 11
LOPTICS = True
OMEGAMAX = 120
NEDOS = 12001
CSHIFT = 1e-06
```

#### Convergence

On the 2×2×2 mesh VASP's real part begins with the static tensor:

```
  frequency dependent      REAL DIELECTRIC FUNCTION (independent particle, no local field effects) density-density
     E(ev)        X           Y           Z          XY          YZ          ZX
    0.000000    4.327989    4.296154    4.289118    0.006321   -0.036140    0.008924
```

On the 3×2×2 mesh VASP's real part begins with the static tensor:

```
  frequency dependent      REAL DIELECTRIC FUNCTION (independent particle, no local field effects) density-density
     E(ev)        X           Y           Z          XY          YZ          ZX
    0.000000    4.388449    4.364856    4.343354    0.008489   -0.035423    0.009550
```

| Mesh | Distinct points | Bands | Complete to (eV) | Least direct gap (eV) | ε₁(0) along x | Along y | Along z | Mean |
| --- | --- | --- | --- | --- | --- | --- | --- | --- |
| 2×2×2 | 8 | 608 | 24.9 | 1.952 | 4.328 | 4.296 | 4.289 | 4.304 |
| 3×2×2 | 8 | 608 | 24.81 | 1.952 | 4.388 | 4.365 | 4.343 | 4.366 |

A run is complete up to its top band's lowest level, measured from the valence top. VASP rounds the number of bands up to suit its processors, so two meshes can have unlike numbers. The finer mesh is the one used from here on. As a check, the static limit was also summed directly from the dipoles at the mesh's points, as ε = 1 + (8π e²/V) Σ w r²/ΔE, where r² is the squared dipole as a mean over x, y and z, with e² = 14.400 eV Å, V = 1555.23 Å³ and w each point's weight with its spins. That gives 4.292, against 4.366 from VASP. Up to 22 eV, where both runs are complete, this sum is 4.251 on the coarser mesh and 4.251 on the finer. The table shows how this sum and the oscillator strengths build up with the transitions' energy.

| Up to (eV) | ε₁(0) so far | Electrons' worth of strength |
| --- | --- | --- |
| 2 | 1.006 | 0.02 |
| 3 | 1.142 | 0.92 |
| 4 | 1.858 | 10.95 |
| 5 | 2.279 | 20.19 |
| 6 | 2.552 | 29.59 |
| 7 | 2.883 | 44.84 |
| 8 | 2.976 | 50.76 |
| 9 | 3.139 | 64.39 |
| 10 | 3.363 | 87.06 |
| 12 | 3.748 | 139.07 |
| 14 | 4.006 | 187.45 |
| 16 | 4.115 | 214.77 |
| 18 | 4.182 | 236.44 |
| 20 | 4.225 | 254.08 |
| 22 | 4.251 | 266.49 |
| 24 | 4.265 | 274.93 |
| 26 | 4.272 | 279.94 |
| 28 | 4.274 | 281.99 |
| 30 | 4.275 | 282.44 |
| all | 4.292 | 310.46 |

A complete set of bands would give about the cell's 368 electrons, so 58 are missing, all in transitions above 24.81 eV. One electron's strength at the energy ΔE adds (4π e² ħ²/mV)/ΔE² = 0.89 eV²/ΔE² to the static permittivity. So the permittivity here is too low, by at most 58 × 0.89/24.81² = 0.08, and by less as far as those transitions lie higher.

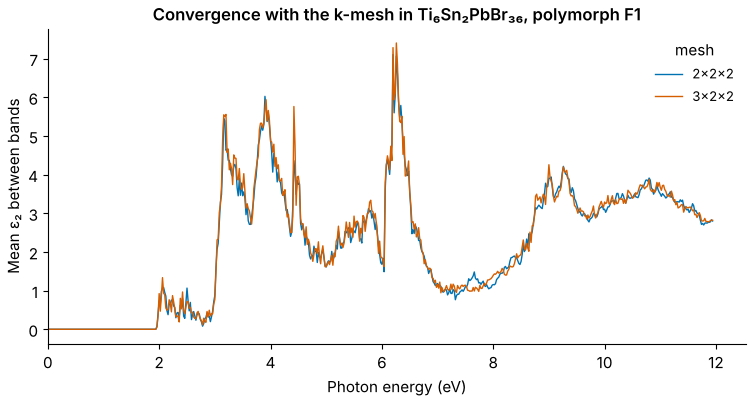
Ordering F1-10 (P1). The mean ε₂ of transitions between bands on each k-mesh, as calculated, with no shift and no further smoothing.

#### The gap

The band edges were sought on the finer mesh and in a further run at the held density, at Γ and at the band edges' own points. These are VASP's levels in eV round the gap, where the edges and the least direct gap lie.

```
 k-point     1 :       0.0000    0.0000    0.5000
  band No.  band energies     occupation
    183      -1.2406      2.00000
    184      -1.2118      2.00000
    185       0.7397      0.00000
    186       1.7019      0.00000
```

So r²SCAN+rVV10 has the valence top at (0, 0, 0.5) and the conduction bottom at (0, 0, 0.5), and its gap is 0.7397 − (-1.2118) = 1.952 eV. The least direct gap is 1.952 eV, at (0, 0, 0.5).

A semilocal functional tends to make gaps too narrow, so the levels were calculated again in the hybrid HSE06. A gap needs fewer k-points than a spectrum does. It was run at 500 eV on a 2×2×2 mesh, with the band edges' own points added at no weight where the mesh lacks them. r²SCAN was run first with the same settings and no rVV10, to give the starting orbitals and a gap to compare with.

```
 k-point     5 :       0.0000    0.0000    0.5000
  band No.  band energies     occupation
    183      -1.2375      2.00000
    184      -1.2094      2.00000
    185       0.7473      0.00000
    186       1.7104      0.00000
```

Its gap is 0.7473 − (-1.2094) = 1.957 eV, and its least direct gap among these few points 1.957 eV. The hybrid then took these settings and cycles.

```
ENCUT = 500
NBANDS = 224
GGA = PE
LHFCALC = True
HFSCREEN = 0.20787
PRECFOCK = Fast
```

```
       N       E                     dE             d eps       ncg     rms          rms(c)
DAV:   1    -0.215112715670E+03   -0.21511E+03   -0.83545E+00  6064   0.237E+01    0.335E+00
DAV:   2    -0.214872370520E+03    0.24035E+00   -0.90871E-01  6864   0.646E+00    0.157E+00
DAV:   3    -0.214893758452E+03   -0.21388E-01   -0.24393E-01  6544   0.328E+00    0.119E+00
DAV:   4    -0.214878251771E+03    0.15507E-01   -0.46987E-02  6592   0.146E+00    0.789E-01
DAV:   5    -0.214871032891E+03    0.72189E-02   -0.17385E-02  5264   0.945E-01    0.501E-01
DAV:   6    -0.214872011586E+03   -0.97870E-03   -0.15919E-02  5024   0.472E-01    0.376E-01
DAV:   7    -0.214871032988E+03    0.97860E-03   -0.10732E-03  3072   0.457E-01    0.267E-01
DAV:   8    -0.214871066750E+03   -0.33762E-04   -0.90180E-04  2176   0.252E-01
   1 F= -.21487107E+03 E0= -.21487107E+03  d E =-.146279E-29
```

These are its levels at every point that was run.

```
 k-point     1 :       0.0000    0.0000    0.0000
  band No.  band energies     occupation
    183      -1.6713      2.00000
    184      -1.6593      2.00000
    185       1.0754      0.00000
    186       2.1731      0.00000
 k-point     2 :       0.5000    0.0000    0.0000
  band No.  band energies     occupation
    183      -1.6918      2.00000
    184      -1.6862      2.00000
    185       1.0906      0.00000
    186       2.2039      0.00000
 k-point     3 :       0.0000    0.5000    0.0000
  band No.  band energies     occupation
    183      -1.6948      2.00000
    184      -1.6353      2.00000
    185       1.0816      0.00000
    186       2.1587      0.00000
 k-point     4 :       0.5000    0.5000    0.0000
  band No.  band energies     occupation
    183      -1.6949      2.00000
    184      -1.6760      2.00000
    185       1.1002      0.00000
    186       2.1899      0.00000
 k-point     5 :       0.0000    0.0000    0.5000
  band No.  band energies     occupation
    183      -1.6860      2.00000
    184      -1.6343      2.00000
    185       1.0712      0.00000
    186       2.1442      0.00000
 k-point     6 :       0.5000    0.0000    0.5000
  band No.  band energies     occupation
    183      -1.6993      2.00000
    184      -1.6809      2.00000
    185       1.0903      0.00000
    186       2.1912      0.00000
 k-point     7 :       0.0000    0.5000    0.5000
  band No.  band energies     occupation
    183      -1.7391      2.00000
    184      -1.7050      2.00000
    185       1.0744      0.00000
    186       2.0973      0.00000
 k-point     8 :       0.5000    0.5000    0.5000
  band No.  band energies     occupation
    183      -1.7012      2.00000
    184      -1.6677      2.00000
    185       1.0997      0.00000
    186       2.1855      0.00000
```

The valence top lies at (0, 0, 0.5) and the conduction bottom at (0, 0, 0.5), so the gap is 1.0712 − (-1.6343) = 2.705 eV. Among these points the least direct gap is 2.705 eV, at (0, 0, 0.5). At the same settings the hybrid thus changes the gap by +0.749 eV. Those settings, with no rVV10, a lower cutoff and fewer points, take the gap from r²SCAN+rVV10's 1.952 to 1.957 eV, which no error bar here covers. Against the gap of the spectrum's own bands, HSE06's lies 2.7055 − 1.9515 = 0.7540 eV higher. Moving all their empty levels up by that puts their least direct gap at 1.952 + 0.754 = 2.71 eV.

For an error bar both were run again on a 2×1×1 mesh. First r²SCAN, then HSE06:

```
 k-point     3 :       0.0000    0.0000    0.5000
  band No.  band energies     occupation
    183      -1.2376      2.00000
    184      -1.2093      2.00000
    185       0.7471      0.00000
    186       1.7124      0.00000
```

```
 k-point     3 :       0.0000    0.0000    0.5000
  band No.  band energies     occupation
    183      -1.6862      2.00000
    184      -1.6344      2.00000
    185       1.0713      0.00000
    186       2.1455      0.00000
```

Here the gaps are 0.7471 − (-1.2093) = 1.956 eV and 1.0713 − (-1.6344) = 2.706 eV, so the hybrid's change is +0.749 eV. HSE06's gaps on the two meshes differ by |2.7055 − 2.7057| = 0.0002 eV.

Heavy atoms' orbitals make up part of the band edges, so r²SCAN was also run with spinors and spin–orbit coupling, self-consistently on a 2×1×1 mesh with the band edges' own points added. Without the coupling it gave edges that are already printed above. These are the edges with it, where each level holds one electron.

```
 k-point     3 :       0.0000    0.0000    0.5000
  band No.  band energies     occupation
    365      -1.1674      1.00000
    366      -1.1674      1.00000
    367      -1.1453      1.00000
    368      -1.1453      1.00000
    369       0.7839      0.00000
    370       0.7840      0.00000
    371       1.7191      0.00000
    372       1.7192      0.00000
```

The gap goes from 0.7471 − (-1.2093) = 1.956 eV to 0.7839 − (-1.1453) = 1.929 eV, a change of -0.027 eV. Added to HSE06's gap, that gives 2.68 eV. The spectrum below leaves the coupling out.

#### Which transitions are allowed

A transition's oscillator strength along an axis is f = ΔE |r|² / (ħ²/2m), with r the dipole between its two states, read from VASP's file WAVEDER. It is added up over degenerate levels, for one spin. ħ²/2m is 3.810 eV Å². Here and below, physical constants are CODATA's. V1 is the highest filled band and C1 the lowest empty one. Here a transition counts as allowed if f reaches 0.05 along some axis, as forbidden if it stays under 0.001, and as weak in between. These are the lowest at the points of the further run, among those from at most the 11 highest filled bands to at most the 7 lowest empty ones, with r²SCAN+rVV10's own energies.

At (0, 0, 0.5):

| ΔE (eV) | From | To | r² along x, y, z (Å²) | f along x | f along y | f along z | Kind |
| --- | --- | --- | --- | --- | --- | --- | --- |
| 1.952 | V1 (Br p 99%) | C1 (Br p 63% and Pb s 31%) | 0.0036, 0.0086, 0.0013 | 0.0019 | 0.0044 | 0.0007 | weak |
| 1.980 | V2 (Br p 98%) | C1 (Br p 63% and Pb s 31%) | 0.0109, 0.1095, 0.0010 | 0.0056 | 0.0569 | 0.0005 | allowed |
| 2.013 | V3 (Br p 99%) | C1 (Br p 63% and Pb s 31%) | 0.0006, 0.0620, 0.0653 | 0.0003 | 0.0327 | 0.0345 | weak |
| 2.023 | V4 (Br p 98%) | C1 (Br p 63% and Pb s 31%) | 0.0450, 0.0923, 0.0095 | 0.0239 | 0.0490 | 0.0050 | weak |
| 2.044 | V5 (Br p 98%) | C1 (Br p 63% and Pb s 31%) | 0.0712, 0.0214, 0.0150 | 0.0382 | 0.0115 | 0.0081 | weak |
| 2.048 | V6 (Br p 98%) | C1 (Br p 63% and Pb s 31%) | 0.1303, 0.0226, 0.0021 | 0.0700 | 0.0121 | 0.0011 | allowed |
| 2.059 | V7 (Br p 99%) | C1 (Br p 63% and Pb s 31%) | 0.1093, 0.0066, 0.0041 | 0.0590 | 0.0036 | 0.0022 | allowed |
| 2.107 | V8 (Br p 97%) | C1 (Br p 63% and Pb s 31%) | 0.0581, 0.0242, 0.0037 | 0.0321 | 0.0134 | 0.0021 | weak |
| 2.140 | V9 (Br p 98%) | C1 (Br p 63% and Pb s 31%) | 0.0058, 0.0000, 0.0038 | 0.0033 | 0.0000 | 0.0022 | weak |
| 2.158 | V10 (Br p 98%) | C1 (Br p 63% and Pb s 31%) | 0.0009, 0.0078, 0.0082 | 0.0005 | 0.0044 | 0.0046 | weak |
| 2.173 | V11 (Br p 96%) | C1 (Br p 63% and Pb s 31%) | 0.0039, 0.0182, 0.0818 | 0.0022 | 0.0104 | 0.0466 | weak |
| 2.914 | V1 (Br p 99%) | C2 (Ti d 79% and Br p 15%) | 0.0003, 0.0167, 0.0110 | 0.0002 | 0.0128 | 0.0084 | weak |

At Γ:

| ΔE (eV) | From | To | r² along x, y, z (Å²) | f along x | f along y | f along z | Kind |
| --- | --- | --- | --- | --- | --- | --- | --- |
| 1.976 | V1 (Br p 98%) | C1 (Br p 64% and Pb s 31%) | 0.0000, 0.2150, 0.0079 | 0.0000 | 0.1115 | 0.0041 | allowed |
| 1.990 | V2 (Br p 99%) | C1 (Br p 64% and Pb s 31%) | 0.0086, 0.0153, 0.0004 | 0.0045 | 0.0080 | 0.0002 | weak |
| 1.994 | V3 (Br p 99%) | C1 (Br p 64% and Pb s 31%) | 0.0005, 0.0156, 0.0001 | 0.0003 | 0.0081 | 0.0000 | weak |
| 2.044 | V4 (Br p 98%) | C1 (Br p 64% and Pb s 31%) | 0.0891, 0.0012, 0.0574 | 0.0478 | 0.0006 | 0.0308 | weak |
| 2.050 | V5 (Br p 98%) | C1 (Br p 64% and Pb s 31%) | 0.0026, 0.0014, 0.0639 | 0.0014 | 0.0008 | 0.0343 | weak |
| 2.067 | V6 (Br p 98%) | C1 (Br p 64% and Pb s 31%) | 0.0008, 0.0299, 0.0031 | 0.0004 | 0.0162 | 0.0017 | weak |
| 2.074 | V7 (Br p 98%) | C1 (Br p 64% and Pb s 31%) | 0.2037, 0.0049, 0.0053 | 0.1109 | 0.0026 | 0.0029 | allowed |
| 2.093 | V8 (Br p 98%) | C1 (Br p 64% and Pb s 31%) | 0.0163, 0.0062, 0.0105 | 0.0090 | 0.0034 | 0.0058 | weak |
| 2.104 | V9 (Br p 97%) | C1 (Br p 64% and Pb s 31%) | 0.0006, 0.0055, 0.0095 | 0.0003 | 0.0031 | 0.0052 | weak |
| 2.146 | V10 (Br p 97%) | C1 (Br p 64% and Pb s 31%) | 0.1020, 0.0006, 0.0002 | 0.0575 | 0.0004 | 0.0001 | allowed |
| 2.172 | V11 (Br p 98%) | C1 (Br p 64% and Pb s 31%) | 0.0009, 0.0001, 0.0215 | 0.0005 | 0.0001 | 0.0123 | weak |
| 2.947 | V1 (Br p 98%) | C2 (Ti d 86% and Br p 12%) | 0.0077, 0.0005, 0.0077 | 0.0059 | 0.0004 | 0.0060 | weak |

The lowest transition, at (0, 0, 0.5), goes from Br p 99% to Br p 63% and Pb s 31%. It is weak, with f = 0.004 along y. The lowest allowed one at the points listed lies 0.024 eV higher, at Γ.

#### The spectrum

These are rows of VASP's imaginary part, every 0.1 eV and then every 0.5, on the 3×2×2 mesh, from just under the gap, before any shift.

```
  frequency dependent IMAGINARY DIELECTRIC FUNCTION (independent particle, no local field effects) density-density
     E(ev)      X         Y         Z        XY        YZ        ZX
    1.700000    0.000000    0.000000    0.000000    0.000000    0.000000    0.000000
    1.800000    0.000000    0.000000    0.000000    0.000000    0.000000    0.000000
    1.900000    0.000000    0.000000    0.000000    0.000000    0.000000    0.000000
    2.000000    1.154033    2.447134    0.395872    0.011082   -0.694062    0.032776
    2.100000    0.802324    1.087365    0.909612    0.012141    0.357544   -0.048653
    2.200000    0.580380    0.640746    0.952353   -0.168354   -0.122204    0.521740
    2.300000    0.205550    0.139812    0.185161    0.028437   -0.031176    0.021787
    2.400000    0.220651    0.384898    0.404036    0.042416   -0.055458   -0.005046
    2.500000    0.495598    0.758378    0.919895    0.054509   -0.440258   -0.002342
    2.600000    0.437071    0.514851    0.463730   -0.131282   -0.369662   -0.052322
    2.700000    0.254538    0.921092    0.540364    0.022852   -0.236567    0.078936
    2.800000    0.269319    0.492078    0.397499    0.152515   -0.259339   -0.129963
    2.900000    0.591621    0.480027    0.266041    0.038499    0.165971   -0.050732
    3.000000    0.439075    0.787256    1.039361    0.006892   -0.062136   -0.070788
    3.100000    2.583577    3.892249    3.389900   -0.019466    0.381755   -0.072787
    3.200000    6.249028    4.239299    4.004338    0.130241    0.122912   -0.376489
    3.300000    4.350821    4.792322    3.725085   -0.265339   -0.302827   -0.088990
    3.400000    3.505548    4.065145    3.784054   -0.201130   -0.610520    0.651926
    3.500000    2.708767    3.322116    3.498920    0.091420   -0.430873    0.031065
    3.600000    2.728830    2.961159    3.037508    0.073642   -0.439434    0.176011
    3.700000    4.809772    3.503889    4.015794   -0.198482    0.229967   -0.089665
    3.800000    4.748247    5.673342    5.098136   -0.310060    0.136348    0.097118
    3.900000    5.349795    5.058960    5.453735    0.047108    0.324507    0.242802
    4.000000    4.541429    4.681608    4.668090    0.018816   -0.661445   -0.124547
    4.100000    5.145551    4.521899    4.913730   -0.047807   -0.651624   -0.023527
    4.200000    4.887848    3.323350    3.657123    0.427903   -0.113299   -0.643649
    4.300000    2.732811    2.713969    2.672894    0.158746   -0.232952    0.228479
    4.400000    2.624995    3.053376    2.379727    0.099099   -0.290124   -0.175195
    4.500000    3.572187    4.286988    4.234884   -0.058281    0.204033   -0.719611
    4.600000    3.254849    2.094397    2.095320    0.213017   -0.231899    0.078993
    4.700000    2.630028    1.642882    1.781217   -0.077700   -0.044517    0.038977
    4.800000    2.548872    1.948554    2.171970   -0.116450   -0.005132    0.095959
    4.900000    1.501396    1.556203    1.724782   -0.021041   -0.020087    0.039081
    5.000000    1.219877    1.798083    1.832478   -0.015487   -0.008624    0.023433
    5.100000    1.841739    1.999420    2.094901    0.024559    0.140893   -0.115382
    5.200000    2.195523    2.236590    2.062090   -0.160236    0.357250   -0.056379
    5.300000    2.063660    1.795764    2.035671   -0.304105   -0.085013    0.152212
    5.400000    2.067676    2.607694    2.176203   -0.163460    0.070894   -0.298071
    5.500000    3.296567    3.553761    2.907041   -0.172493    0.818687   -0.110226
    5.600000    2.351486    2.190483    2.155279   -0.122688    0.331822   -0.144974
    5.700000    3.054434    2.509766    2.160936   -0.284405    0.212723    0.415603
    5.800000    2.683494    2.797013    2.956512    0.151806   -0.151890    0.679971
    5.900000    3.003218    2.506441    3.161681    0.222844    0.082979    0.682517
    6.000000    1.972587    2.216353    2.130297    0.229998   -0.525539   -0.010782
    6.100000    3.839328    2.916727    3.140485   -0.019700    0.333707   -0.404213
    6.200000    9.896938    6.217414    8.183710   -1.051859    1.723251   -1.053883
    6.300000    5.836301    5.122832    5.375196    0.423034   -1.168972    0.337204
    6.400000    5.441312    5.897551    4.801793   -0.576369   -0.420385   -0.050371
    6.500000    3.356836    4.309468    3.362097    0.273957    0.246957   -0.096768
    6.600000    2.396087    2.931967    2.810483   -0.169126    0.442696   -0.211779
    6.700000    2.128396    2.336156    2.835300   -0.088231    0.074917   -0.088030
    6.800000    1.551309    1.736386    1.713084    0.005524    0.009106   -0.110203
    6.900000    1.233638    1.460831    1.303580   -0.156888   -0.035455   -0.209399
    7.000000    1.021962    1.239929    1.372514   -0.043746   -0.033054   -0.103342
    7.100000    1.126468    0.778790    0.805675    0.089983    0.081005   -0.064552
    7.200000    1.083461    0.954067    0.895371   -0.175135    0.123397    0.038832
    7.300000    1.173299    1.125225    1.048926   -0.113166   -0.013096   -0.003853
    7.400000    0.988649    0.867317    1.080846   -0.110492    0.014414   -0.006241
    7.500000    1.212159    1.017975    1.117198   -0.000939   -0.147918   -0.126631
    7.600000    1.167420    1.021747    0.927821   -0.054288   -0.024201    0.034245
    7.700000    1.164331    0.945473    1.031101    0.101689   -0.080812   -0.022019
    7.800000    1.099846    1.022561    1.039871    0.085143   -0.039840    0.147266
    7.900000    1.279198    1.238004    1.196531    0.131057   -0.009413    0.032225
    8.000000    1.537549    1.355340    1.391452    0.064702    0.114066    0.041643
    8.100000    1.457692    1.576380    1.462177    0.024680   -0.013268    0.093272
    8.200000    1.320162    1.353774    1.477985   -0.008419    0.110191    0.100037
    8.300000    1.802838    1.606628    1.544922   -0.129624    0.028998   -0.020283
    8.400000    2.026793    1.694121    1.589290    0.030063   -0.044175    0.062925
    8.500000    1.930800    1.863724    1.808513   -0.040405    0.055794   -0.135469
    8.600000    2.208139    2.353106    2.299178    0.159220   -0.188926    0.180155
    8.700000    2.911751    2.901095    3.008107    0.176825    0.089043    0.190156
    8.800000    3.141400    3.098350    3.341124    0.251667    0.200744    0.273355
    8.900000    3.302110    3.975368    3.341014   -0.438305    0.251860   -0.112556
    9.000000    3.817643    4.083247    5.211625   -0.485319   -0.519087    0.268308
    9.100000    2.900500    3.749396    3.165001   -0.015126    0.075394   -0.050921
    9.200000    3.771348    3.121302    3.638903   -0.063349   -0.013979   -0.030939
    9.300000    3.961429    3.989148    4.362002    0.009690   -0.046207   -0.081131
    9.400000    3.627669    3.575218    3.478172    0.060370    0.190937   -0.106041
    9.500000    3.102692    3.219486    2.758233   -0.103277   -0.078435    0.034954
    9.600000    3.239225    2.999363    3.103481   -0.115451   -0.124092   -0.085567
    9.700000    2.804574    2.926740    3.058894   -0.099713   -0.019169   -0.146512
    9.800000    2.863283    3.336813    3.316617   -0.045352    0.173405   -0.138716
    9.900000    2.738142    3.430050    3.267847   -0.153521    0.022842   -0.075534
   10.000000    3.301884    3.326182    3.501919    0.207275    0.076858    0.025074
   10.100000    3.233259    3.059833    3.126904   -0.026780   -0.109682    0.011495
   10.200000    3.343476    3.666347    3.398662   -0.035575    0.309150   -0.071295
   10.300000    3.364665    3.278983    3.496766    0.003363    0.194279    0.103345
   10.400000    3.551456    3.265942    3.111838    0.085962    0.071753   -0.021499
   10.500000    3.614728    3.176740    3.444555    0.105778    0.030637    0.046610
   10.600000    3.847952    3.335524    3.361268   -0.139607    0.001869   -0.123472
   10.700000    3.739898    3.816573    3.741674   -0.232722    0.184056    0.063286
   10.800000    3.858320    3.983318    3.948803    0.053616    0.079443    0.080359
   10.900000    3.561865    3.547486    3.416618   -0.017770   -0.054594    0.023664
   11.000000    3.202178    3.743314    3.458722    0.045476   -0.018115    0.009596
   11.100000    3.743734    3.712382    3.556743    0.077617   -0.089128    0.168662
   11.200000    3.673081    3.717725    3.573431    0.057252   -0.137113    0.186978
   11.300000    3.239187    3.245743    3.427290    0.048008    0.239019    0.114583
   11.400000    3.184197    3.324165    3.429194   -0.001188    0.069748    0.027022
   11.500000    3.204177    3.331367    3.034472    0.129980    0.112794    0.122877
   11.600000    3.006104    3.062968    3.562838    0.048995    0.036016   -0.025750
   11.700000    3.061648    2.943882    3.100698   -0.033216    0.197368    0.053895
   11.800000    2.859486    3.006002    2.995696   -0.065465   -0.077457   -0.013041
   11.900000    2.826175    2.982076    2.720952    0.070914    0.026717    0.041369
   12.000000    2.891022    2.780805    2.817593   -0.162783   -0.077239   -0.069234
   12.500000    3.168022    3.314765    3.288991    0.040753    0.078066   -0.003335
   13.000000    2.575463    2.644207    2.790772   -0.014319   -0.004641    0.001525
   13.500000    2.248466    2.349946    2.164360   -0.013742   -0.053315    0.049204
   14.000000    1.803695    1.780164    1.762225   -0.012980    0.009845   -0.017854
   14.500000    1.447761    1.437152    1.319744   -0.067554    0.046672   -0.023575
   15.000000    1.161360    1.185388    1.180134    0.026612    0.063637    0.060496
   15.500000    1.077230    1.113538    1.072496    0.033202    0.028729    0.044701
   16.000000    0.903711    0.955833    0.935847   -0.007197   -0.015041   -0.009465
   16.500000    1.244425    1.354741    1.318563    0.012314   -0.020233    0.030529
   17.000000    0.851104    0.814154    0.800613   -0.037021    0.019637   -0.001715
   17.500000    0.937261    0.973875    0.946605    0.007772   -0.029883   -0.030217
   18.000000    0.740678    0.799911    0.767616   -0.000806    0.007276    0.006169
   18.500000    0.700296    0.722001    0.710428   -0.002100   -0.013615   -0.011237
   19.000000    0.653971    0.675326    0.670962   -0.005559   -0.003494   -0.008123
   19.500000    0.578351    0.593035    0.576400    0.014197    0.004541   -0.002999
   20.000000    0.555706    0.564642    0.531832   -0.015305   -0.003339   -0.008153
   20.500000    0.482287    0.466366    0.458725    0.008037    0.012905    0.013497
   21.000000    0.416782    0.404000    0.391098    0.015519    0.005798    0.017639
   21.500000    0.369239    0.347814    0.356622    0.000186   -0.007633   -0.011055
   22.000000    0.300986    0.296752    0.292305    0.004522   -0.007896    0.005388
   22.500000    0.262471    0.247400    0.242129    0.003813   -0.000255   -0.003055
   23.000000    0.266930    0.258550    0.275211   -0.001831   -0.002009    0.002133
   23.500000    0.210397    0.231189    0.222375    0.000550   -0.000073    0.006117
   24.000000    0.193723    0.186146    0.196313   -0.004700    0.002237   -0.003820
```

Every transition under 30 eV was moved up by the 0.754 eV that brings the gap to HSE06's, with its dipole kept, and ε₁ was found again. That takes the mean static permittivity from 4.37 to 3.98, with principal values from 3.94 to 4.00.

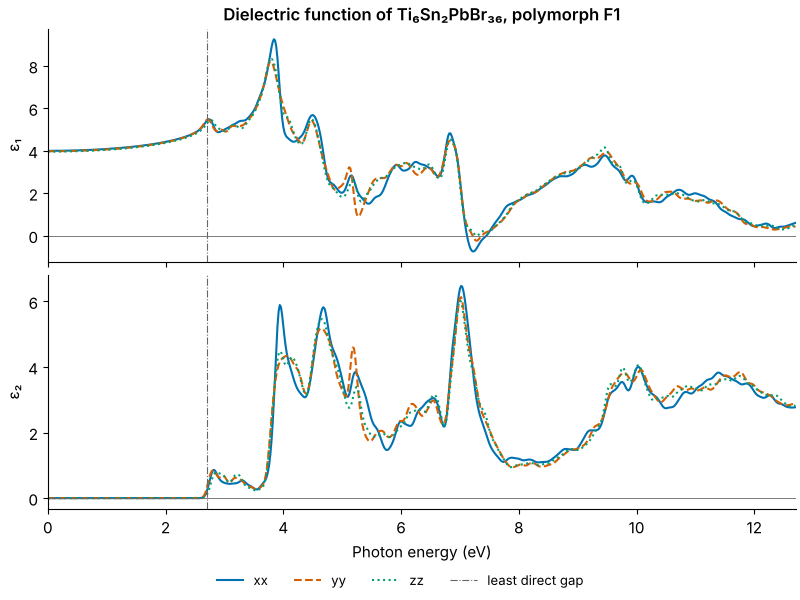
Ordering F1-10 (P1). The real (top) and imaginary (bottom) diagonal parts of the dielectric tensor from independent transitions in r²SCAN+rVV10, moved up by 0.75 eV to HSE06's gap, smoothed by 0.05 eV.

The table gives the tensor that results, in the axes above, each value as a mean over 0.02 eV. The complex index is n + ik = √ε, the absorption coefficient is α = 4πk/λ, and the reflectance face on is |(√ε − 1)/(√ε + 1)|². In the table n, k and α are those of the mean of the tensor's diagonal, and R is the mean over its three principal polarisations.

| Energy (eV) | ε₁ xx | ε₁ yy | ε₁ zz | ε₁ xy | ε₁ xz | ε₁ yz | ε₂ xx | ε₂ yy | ε₂ zz | ε₂ xy | ε₂ xz | ε₂ yz | n | k | α (1/µm) | R (%) |
| --- | --- | --- | --- | --- | --- | --- | --- | --- | --- | --- | --- | --- | --- | --- | --- | --- |
| 0.0 | 3.99 | 3.97 | 3.96 | 0.01 | 0.01 | -0.03 | 0.00 | 0.00 | 0.00 | 0.00 | 0.00 | 0.00 | 1.994 | 0.000 | 0.00 | 11.0 |
| 0.5 | 4.02 | 3.99 | 3.98 | 0.01 | 0.01 | -0.03 | 0.00 | 0.00 | 0.00 | 0.00 | 0.00 | 0.00 | 1.999 | 0.000 | 0.00 | 11.1 |
| 1.0 | 4.08 | 4.06 | 4.04 | 0.01 | 0.01 | -0.03 | 0.00 | 0.00 | 0.00 | 0.00 | 0.00 | 0.00 | 2.015 | 0.000 | 0.00 | 11.3 |
| 1.5 | 4.20 | 4.18 | 4.16 | 0.01 | 0.01 | -0.03 | 0.00 | 0.00 | 0.00 | 0.00 | 0.00 | 0.00 | 2.045 | 0.000 | 0.00 | 11.8 |
| 1.8 | 4.32 | 4.30 | 4.27 | 0.01 | 0.01 | -0.04 | 0.00 | 0.00 | 0.00 | 0.00 | 0.00 | 0.00 | 2.073 | 0.000 | 0.00 | 12.2 |
| 1.9 | 4.36 | 4.34 | 4.32 | 0.01 | 0.01 | -0.04 | 0.00 | 0.00 | 0.00 | 0.00 | 0.00 | 0.00 | 2.084 | 0.000 | 0.00 | 12.3 |
| 2.0 | 4.42 | 4.40 | 4.37 | 0.01 | 0.01 | -0.04 | 0.00 | 0.00 | 0.00 | 0.00 | 0.00 | 0.00 | 2.096 | 0.000 | 0.00 | 12.5 |
| 2.1 | 4.48 | 4.46 | 4.43 | 0.01 | 0.01 | -0.05 | 0.00 | 0.00 | 0.00 | 0.00 | 0.00 | 0.00 | 2.110 | 0.000 | 0.00 | 12.7 |
| 2.2 | 4.54 | 4.53 | 4.49 | 0.01 | 0.01 | -0.05 | 0.00 | 0.00 | 0.00 | 0.00 | 0.00 | 0.00 | 2.126 | 0.000 | 0.00 | 13.0 |
| 2.3 | 4.62 | 4.61 | 4.57 | 0.02 | 0.01 | -0.06 | 0.00 | 0.00 | 0.00 | 0.00 | 0.00 | 0.00 | 2.145 | 0.000 | 0.00 | 13.3 |
| 2.4 | 4.72 | 4.71 | 4.66 | 0.02 | 0.01 | -0.07 | 0.00 | 0.00 | 0.00 | 0.00 | 0.00 | 0.00 | 2.167 | 0.000 | 0.00 | 13.6 |
| 2.5 | 4.84 | 4.84 | 4.78 | 0.02 | 0.01 | -0.08 | 0.00 | 0.00 | 0.00 | 0.00 | 0.00 | 0.00 | 2.196 | 0.000 | 0.00 | 14.0 |
| 2.6 | 5.02 | 5.03 | 4.94 | 0.03 | 0.01 | -0.10 | 0.00 | 0.00 | 0.00 | 0.00 | 0.00 | 0.00 | 2.236 | 0.000 | 0.00 | 14.6 |
| 2.7 | 5.45 | 5.60 | 5.25 | 0.04 | 0.00 | -0.20 | 0.00 | 0.00 | 0.00 | 0.00 | 0.00 | 0.00 | 2.330 | 0.000 | 0.00 | 15.9 |
| 2.8 | 5.56 | 5.25 | 5.67 | 0.12 | -0.02 | -0.01 | 1.08 | 1.00 | 0.91 | 0.18 | -0.29 | -0.17 | 2.353 | 0.212 | 6.03 | 16.7 |
| 2.9 | 4.95 | 4.91 | 5.07 | -0.15 | 0.29 | -0.18 | 0.43 | 0.35 | 0.72 | 0.12 | 0.09 | 0.09 | 2.234 | 0.112 | 3.30 | 14.6 |
| 3.0 | 5.06 | 4.88 | 4.98 | 0.04 | -0.03 | -0.16 | 0.45 | 1.17 | 0.85 | 0.03 | -0.05 | -0.39 | 2.237 | 0.184 | 5.60 | 15.0 |
| 3.1 | 5.12 | 5.19 | 5.22 | 0.03 | -0.03 | -0.10 | 0.27 | 0.25 | 0.33 | -0.10 | 0.09 | -0.03 | 2.276 | 0.062 | 1.95 | 15.2 |
| 3.2 | 5.25 | 4.88 | 5.02 | 0.02 | -0.07 | -0.11 | 0.31 | 0.38 | 0.69 | -0.02 | 0.02 | -0.19 | 2.250 | 0.102 | 3.32 | 14.9 |
| 3.3 | 5.55 | 5.08 | 4.82 | 0.07 | -0.10 | 0.22 | 0.54 | 0.55 | 0.56 | 0.11 | 0.06 | -0.32 | 2.273 | 0.121 | 4.04 | 15.3 |
| 3.4 | 5.59 | 5.40 | 5.44 | 0.01 | -0.02 | 0.16 | 0.33 | 0.29 | 0.23 | 0.09 | -0.06 | -0.01 | 2.341 | 0.060 | 2.06 | 16.1 |
| 3.5 | 5.78 | 5.73 | 5.67 | 0.05 | -0.11 | 0.13 | 0.32 | 0.19 | 0.24 | -0.06 | 0.07 | 0.02 | 2.394 | 0.053 | 1.87 | 16.9 |
| 3.6 | 6.62 | 6.43 | 6.48 | 0.02 | -0.07 | 0.24 | 0.30 | 0.24 | 0.26 | 0.03 | -0.06 | 0.00 | 2.552 | 0.052 | 1.89 | 19.1 |
| 3.7 | 7.20 | 7.40 | 7.32 | -0.04 | -0.01 | -0.02 | 0.51 | 0.39 | 0.29 | 0.03 | -0.09 | 0.07 | 2.704 | 0.074 | 2.78 | 21.2 |
| 3.8 | 8.85 | 8.57 | 8.54 | 0.01 | -0.05 | 0.25 | 1.47 | 2.84 | 2.64 | -0.10 | -0.11 | -0.08 | 2.968 | 0.391 | 15.05 | 25.4 |
| 3.9 | 9.73 | 7.24 | 7.67 | 0.13 | 0.24 | 0.05 | 6.46 | 4.36 | 4.47 | -0.09 | 0.31 | 0.01 | 2.989 | 0.852 | 33.70 | 27.9 |
| 4.0 | 4.68 | 6.15 | 5.24 | -0.10 | -0.04 | 0.02 | 4.78 | 4.53 | 4.20 | -0.01 | -0.36 | 0.51 | 2.486 | 0.905 | 36.70 | 23.4 |
| 4.1 | 4.77 | 5.34 | 5.89 | 0.18 | 0.14 | 0.04 | 4.30 | 4.63 | 4.53 | 0.01 | -0.37 | 0.35 | 2.480 | 0.904 | 37.58 | 23.3 |
| 4.2 | 4.38 | 4.68 | 4.54 | 0.04 | 0.23 | -0.18 | 3.73 | 4.08 | 4.27 | 0.01 | -0.04 | -0.07 | 2.302 | 0.874 | 37.22 | 21.1 |
| 4.3 | 4.62 | 3.85 | 3.97 | -0.16 | 0.02 | 0.43 | 3.25 | 3.77 | 3.37 | 0.03 | 0.21 | -0.44 | 2.185 | 0.792 | 34.51 | 19.1 |
| 4.4 | 5.11 | 4.87 | 4.66 | -0.09 | -0.03 | 0.30 | 3.09 | 2.81 | 2.60 | 0.10 | 0.14 | 0.11 | 2.294 | 0.617 | 27.54 | 18.3 |
| 4.5 | 5.75 | 5.48 | 5.61 | 0.08 | -0.22 | 0.49 | 3.90 | 4.39 | 4.28 | -0.08 | -0.23 | 0.20 | 2.512 | 0.834 | 38.05 | 22.9 |
| 4.6 | 4.96 | 4.31 | 4.50 | -0.20 | -0.10 | -0.23 | 5.31 | 5.08 | 5.50 | -0.04 | -0.12 | 0.23 | 2.408 | 1.100 | 51.27 | 24.9 |
| 4.7 | 3.30 | 3.22 | 3.26 | 0.01 | -0.18 | -0.74 | 6.15 | 4.97 | 5.29 | -0.14 | 0.14 | 0.13 | 2.194 | 1.246 | 59.37 | 25.5 |
| 4.8 | 2.37 | 2.65 | 2.37 | -0.13 | 0.25 | -0.41 | 4.61 | 4.77 | 4.55 | 0.06 | -0.18 | -0.63 | 1.965 | 1.182 | 57.48 | 22.8 |
| 4.9 | 2.11 | 2.05 | 2.14 | 0.01 | -0.03 | 0.15 | 4.36 | 3.69 | 4.33 | -0.01 | -0.10 | -0.42 | 1.834 | 1.126 | 55.92 | 21.1 |
| 5.0 | 2.08 | 2.34 | 1.87 | 0.23 | 0.17 | 0.12 | 3.62 | 3.50 | 3.52 | -0.17 | 0.15 | -0.28 | 1.763 | 1.006 | 51.00 | 18.5 |
| 5.1 | 2.40 | 2.83 | 2.05 | 0.03 | -0.09 | 0.03 | 2.76 | 2.59 | 2.65 | 0.10 | 0.21 | 0.10 | 1.737 | 0.767 | 39.64 | 14.1 |
| 5.2 | 2.30 | -0.44 | 2.92 | -0.28 | 0.44 | 1.07 | 4.04 | 5.87 | 2.98 | 0.36 | 0.51 | -0.40 | 1.758 | 1.222 | 64.40 | 24.1 |
| 5.3 | 1.73 | 0.68 | 1.20 | -0.16 | -0.07 | -0.07 | 3.24 | 2.31 | 2.89 | -0.02 | -0.26 | 0.20 | 1.460 | 0.963 | 51.75 | 16.5 |
| 5.4 | 1.43 | 1.71 | 2.04 | -0.14 | 0.07 | -0.03 | 3.39 | 1.92 | 2.23 | 0.12 | 0.25 | -0.09 | 1.545 | 0.813 | 44.50 | 13.4 |
| 5.5 | 1.41 | 2.56 | 2.23 | -0.06 | 0.03 | 0.00 | 2.21 | 1.59 | 1.77 | 0.11 | 0.10 | -0.10 | 1.556 | 0.597 | 33.26 | 10.2 |
| 5.6 | 1.91 | 2.79 | 2.56 | -0.07 | -0.18 | 0.03 | 2.20 | 2.13 | 1.83 | -0.08 | -0.03 | -0.09 | 1.673 | 0.614 | 34.86 | 11.2 |
| 5.7 | 2.01 | 2.65 | 2.65 | -0.02 | -0.07 | 0.14 | 1.58 | 2.55 | 2.08 | 0.22 | -0.16 | -0.41 | 1.679 | 0.617 | 35.64 | 11.2 |
| 5.8 | 2.91 | 3.00 | 2.85 | -0.07 | 0.01 | 0.18 | 1.46 | 1.79 | 1.94 | 0.07 | -0.01 | -0.04 | 1.777 | 0.487 | 28.62 | 10.6 |
| 5.9 | 3.47 | 3.45 | 3.25 | -0.13 | 0.03 | 0.06 | 1.84 | 2.11 | 1.87 | -0.19 | -0.13 | 0.02 | 1.910 | 0.508 | 30.38 | 12.4 |
| 6.0 | 2.87 | 2.97 | 3.22 | 0.02 | -0.03 | -0.17 | 2.36 | 2.31 | 2.21 | 0.05 | 0.02 | 0.00 | 1.845 | 0.621 | 37.77 | 13.0 |
| 6.1 | 3.16 | 3.71 | 3.61 | 0.04 | -0.28 | 0.08 | 2.39 | 2.61 | 2.62 | -0.22 | -0.14 | 0.23 | 1.976 | 0.643 | 39.73 | 14.7 |
| 6.2 | 3.37 | 3.02 | 3.11 | 0.04 | 0.08 | 0.16 | 1.98 | 2.96 | 2.65 | 0.07 | -0.31 | 0.13 | 1.900 | 0.666 | 41.87 | 14.3 |
| 6.3 | 3.38 | 2.86 | 3.18 | 0.03 | -0.05 | 0.16 | 2.62 | 2.91 | 2.84 | -0.25 | -0.12 | 0.48 | 1.915 | 0.728 | 46.48 | 15.1 |
| 6.4 | 3.54 | 3.42 | 3.15 | 0.09 | 0.35 | -0.22 | 2.81 | 2.57 | 2.49 | -0.30 | -0.13 | 0.24 | 1.954 | 0.671 | 43.54 | 15.0 |
| 6.5 | 3.25 | 3.40 | 3.42 | 0.42 | 0.37 | -0.13 | 3.01 | 2.81 | 3.18 | 0.12 | 0.33 | 0.15 | 1.982 | 0.758 | 49.90 | 16.3 |
| 6.6 | 2.83 | 2.61 | 2.83 | 0.26 | 0.00 | -0.16 | 3.07 | 2.87 | 3.03 | 0.23 | 0.31 | -0.06 | 1.847 | 0.809 | 54.12 | 15.6 |
| 6.7 | 2.90 | 3.27 | 2.61 | -0.29 | -0.51 | -0.37 | 2.12 | 2.10 | 1.94 | 0.11 | 0.28 | -0.16 | 1.803 | 0.570 | 38.69 | 12.2 |
| 6.8 | 5.46 | 5.48 | 5.25 | -0.55 | -0.82 | -0.10 | 2.11 | 2.51 | 2.20 | -0.21 | -0.65 | -0.31 | 2.372 | 0.479 | 33.04 | 18.1 |
| 6.9 | 3.70 | 4.55 | 4.52 | 0.02 | 0.32 | -0.49 | 4.53 | 4.18 | 4.22 | 0.16 | 0.58 | 0.65 | 2.270 | 0.949 | 66.36 | 21.8 |
| 7.0 | 3.45 | 3.15 | 2.38 | 0.57 | 0.20 | -1.15 | 6.27 | 6.97 | 6.27 | 0.14 | 1.32 | -2.60 | 2.253 | 1.443 | 102.38 | 28.0 |
| 7.1 | 0.29 | 0.64 | 0.56 | -0.55 | -0.61 | 1.12 | 5.92 | 5.11 | 5.16 | -0.07 | 0.06 | -0.37 | 1.720 | 1.568 | 112.84 | 30.8 |
| 7.2 | -0.81 | 0.42 | 0.72 | -0.27 | -0.08 | 0.69 | 4.20 | 4.15 | 3.69 | -0.29 | -0.06 | 0.15 | 1.436 | 1.396 | 101.91 | 27.9 |
| 7.3 | -0.48 | -0.33 | -0.13 | -0.03 | -0.08 | 0.02 | 2.65 | 2.77 | 2.89 | -0.05 | -0.15 | 0.06 | 1.112 | 1.244 | 92.06 | 26.1 |
| 7.4 | -0.05 | 0.13 | 0.51 | 0.04 | 0.01 | -0.01 | 2.24 | 2.46 | 2.79 | -0.01 | 0.05 | 0.24 | 1.162 | 1.074 | 80.55 | 20.5 |
| 7.5 | 0.18 | 0.13 | 0.04 | -0.08 | -0.04 | 0.12 | 1.53 | 2.18 | 1.97 | 0.08 | -0.01 | 0.16 | 1.003 | 0.943 | 71.70 | 18.2 |
| 7.6 | 0.66 | 0.46 | 0.53 | -0.04 | -0.01 | 0.04 | 1.28 | 1.65 | 1.74 | -0.09 | 0.03 | 0.01 | 1.048 | 0.741 | 57.11 | 11.6 |
| 7.7 | 0.95 | 0.63 | 0.78 | 0.06 | 0.05 | 0.09 | 1.12 | 1.29 | 1.28 | -0.01 | 0.00 | 0.00 | 1.059 | 0.581 | 45.34 | 7.6 |
| 7.8 | 1.44 | 0.93 | 0.95 | 0.07 | -0.05 | 0.15 | 1.30 | 1.09 | 1.02 | -0.08 | 0.05 | 0.04 | 1.161 | 0.490 | 38.73 | 5.7 |
| 7.9 | 1.52 | 1.44 | 1.59 | -0.22 | -0.01 | 0.08 | 1.29 | 0.94 | 0.99 | 0.01 | -0.08 | 0.07 | 1.299 | 0.414 | 33.13 | 4.8 |
| 8.0 | 1.62 | 1.70 | 1.74 | -0.01 | -0.02 | -0.05 | 1.33 | 1.02 | 1.02 | -0.15 | -0.14 | 0.14 | 1.363 | 0.413 | 33.46 | 5.3 |
| 8.1 | 1.96 | 1.78 | 1.95 | 0.05 | 0.05 | -0.08 | 1.14 | 0.89 | 0.99 | -0.03 | -0.12 | 0.03 | 1.421 | 0.354 | 29.05 | 5.1 |
| 8.2 | 1.95 | 2.02 | 2.01 | 0.09 | 0.08 | -0.09 | 1.22 | 1.14 | 1.04 | -0.16 | -0.08 | -0.01 | 1.464 | 0.387 | 32.14 | 5.9 |
| 8.3 | 2.07 | 2.00 | 2.09 | 0.10 | 0.10 | 0.07 | 0.95 | 1.00 | 1.07 | -0.02 | 0.02 | -0.07 | 1.473 | 0.342 | 28.75 | 5.5 |
| 8.4 | 2.25 | 2.30 | 2.40 | 0.19 | 0.09 | 0.07 | 1.10 | 0.94 | 1.11 | -0.06 | -0.02 | -0.12 | 1.560 | 0.337 | 28.72 | 6.5 |
| 8.5 | 2.49 | 2.56 | 2.54 | 0.12 | 0.14 | 0.06 | 1.04 | 1.00 | 1.04 | 0.04 | -0.02 | -0.13 | 1.622 | 0.316 | 27.25 | 7.0 |
| 8.6 | 2.66 | 2.73 | 2.73 | 0.04 | 0.02 | 0.11 | 1.29 | 0.99 | 1.24 | 0.13 | 0.18 | -0.06 | 1.681 | 0.349 | 30.44 | 8.1 |
| 8.7 | 2.84 | 2.84 | 2.85 | -0.06 | 0.04 | 0.17 | 1.39 | 1.21 | 1.29 | 0.10 | 0.05 | 0.02 | 1.727 | 0.375 | 33.10 | 8.8 |
| 8.8 | 2.76 | 2.99 | 3.00 | -0.05 | 0.04 | 0.05 | 1.55 | 1.33 | 1.41 | 0.10 | 0.11 | 0.04 | 1.756 | 0.407 | 36.34 | 9.5 |
| 8.9 | 2.94 | 3.05 | 2.99 | -0.13 | -0.08 | 0.15 | 1.56 | 1.52 | 1.48 | -0.02 | 0.10 | 0.05 | 1.782 | 0.426 | 38.47 | 10.0 |
| 9.0 | 3.24 | 3.22 | 3.08 | -0.05 | -0.08 | 0.05 | 1.39 | 1.51 | 1.40 | -0.01 | 0.03 | 0.02 | 1.826 | 0.392 | 35.80 | 10.3 |
| 9.1 | 3.34 | 3.34 | 3.31 | 0.08 | -0.03 | 0.06 | 1.74 | 1.54 | 1.56 | 0.00 | -0.01 | 0.04 | 1.875 | 0.430 | 39.70 | 11.3 |
| 9.2 | 3.18 | 3.57 | 3.56 | -0.01 | -0.06 | 0.20 | 2.08 | 1.79 | 1.70 | 0.06 | -0.04 | 0.05 | 1.916 | 0.485 | 45.21 | 12.3 |
| 9.3 | 3.31 | 3.28 | 3.88 | -0.01 | 0.20 | -0.04 | 2.22 | 2.44 | 2.07 | 0.01 | -0.13 | 0.17 | 1.954 | 0.574 | 54.14 | 13.8 |
| 9.4 | 3.78 | 3.81 | 4.07 | -0.01 | -0.02 | 0.16 | 2.10 | 2.28 | 2.12 | 0.11 | 0.13 | 0.14 | 2.042 | 0.530 | 50.53 | 14.3 |
| 9.5 | 3.87 | 4.19 | 4.38 | -0.03 | 0.01 | 0.22 | 3.16 | 2.75 | 3.36 | 0.03 | -0.14 | 0.14 | 2.158 | 0.715 | 68.86 | 17.7 |
| 9.6 | 3.16 | 3.44 | 3.40 | -0.12 | 0.05 | -0.03 | 3.26 | 3.49 | 3.39 | -0.05 | 0.05 | 0.32 | 2.009 | 0.841 | 81.79 | 17.7 |
| 9.7 | 3.21 | 3.20 | 3.66 | -0.11 | -0.11 | -0.03 | 3.32 | 3.55 | 3.20 | 0.30 | 0.07 | 0.30 | 2.013 | 0.834 | 82.00 | 17.7 |
| 9.8 | 2.36 | 2.87 | 2.17 | 0.11 | -0.11 | 0.08 | 3.55 | 3.99 | 3.87 | -0.02 | -0.17 | -0.03 | 1.871 | 1.017 | 101.03 | 19.4 |
| 9.9 | 2.97 | 2.38 | 2.60 | -0.13 | -0.13 | -0.07 | 3.23 | 3.56 | 3.51 | 0.02 | -0.23 | 0.02 | 1.870 | 0.918 | 92.15 | 17.7 |
| 10.0 | 2.61 | 2.58 | 2.72 | 0.08 | -0.12 | -0.22 | 4.20 | 3.79 | 4.18 | -0.34 | 0.33 | -0.20 | 1.933 | 1.048 | 106.24 | 20.3 |
| 10.1 | 1.66 | 1.74 | 1.50 | 0.05 | -0.08 | 0.14 | 3.80 | 4.11 | 3.78 | 0.08 | -0.27 | -0.09 | 1.712 | 1.138 | 116.54 | 20.8 |
| 10.2 | 1.56 | 1.49 | 1.48 | -0.18 | 0.05 | -0.11 | 3.29 | 3.44 | 3.30 | 0.02 | -0.18 | 0.05 | 1.610 | 1.039 | 107.40 | 18.4 |
| 10.3 | 1.66 | 1.66 | 1.98 | 0.01 | -0.03 | -0.05 | 3.16 | 3.13 | 2.98 | -0.21 | -0.12 | 0.01 | 1.632 | 0.947 | 98.85 | 16.6 |
| 10.4 | 1.50 | 1.81 | 1.90 | 0.10 | 0.09 | 0.08 | 2.89 | 2.82 | 3.08 | 0.01 | -0.10 | -0.04 | 1.603 | 0.914 | 96.38 | 15.8 |
| 10.5 | 1.89 | 2.03 | 2.08 | 0.03 | 0.09 | 0.06 | 2.63 | 3.12 | 3.08 | -0.02 | -0.02 | 0.12 | 1.667 | 0.883 | 93.98 | 15.5 |
| 10.6 | 1.91 | 2.11 | 1.96 | 0.06 | -0.01 | -0.09 | 2.67 | 3.12 | 2.91 | -0.04 | 0.02 | -0.03 | 1.660 | 0.875 | 93.98 | 15.3 |
| 10.7 | 2.16 | 1.81 | 1.91 | 0.19 | 0.18 | 0.01 | 2.99 | 3.64 | 3.21 | -0.01 | -0.25 | -0.01 | 1.700 | 0.965 | 104.62 | 17.4 |
| 10.8 | 2.12 | 1.74 | 1.97 | 0.05 | 0.14 | 0.04 | 3.27 | 3.34 | 3.38 | 0.04 | 0.05 | 0.17 | 1.703 | 0.978 | 107.09 | 17.6 |
| 10.9 | 1.83 | 1.80 | 1.56 | 0.05 | 0.02 | 0.20 | 3.19 | 3.41 | 3.59 | 0.27 | 0.11 | 0.07 | 1.665 | 1.020 | 112.74 | 18.2 |
| 11.0 | 2.12 | 1.60 | 1.68 | 0.01 | 0.05 | 0.04 | 3.30 | 3.20 | 3.37 | 0.08 | 0.10 | 0.02 | 1.665 | 0.987 | 109.99 | 17.6 |
| 11.1 | 1.86 | 1.70 | 1.55 | 0.02 | -0.10 | -0.12 | 3.31 | 3.36 | 3.19 | 0.08 | -0.06 | 0.22 | 1.644 | 1.000 | 112.47 | 17.7 |
| 11.2 | 1.75 | 1.40 | 1.68 | -0.06 | 0.00 | -0.13 | 3.62 | 3.43 | 3.58 | 0.20 | -0.01 | 0.02 | 1.658 | 1.068 | 121.26 | 19.2 |
| 11.3 | 1.71 | 1.69 | 1.50 | -0.10 | 0.03 | -0.02 | 3.59 | 3.40 | 3.42 | 0.03 | -0.03 | 0.04 | 1.654 | 1.050 | 120.24 | 18.8 |
| 11.4 | 1.30 | 1.63 | 1.56 | -0.07 | 0.07 | -0.06 | 3.97 | 3.59 | 3.62 | -0.05 | 0.03 | 0.05 | 1.660 | 1.123 | 129.77 | 20.4 |
| 11.5 | 1.23 | 1.32 | 1.37 | 0.01 | 0.15 | -0.10 | 3.70 | 3.79 | 3.56 | 0.04 | 0.09 | -0.04 | 1.615 | 1.140 | 132.85 | 20.6 |
| 11.6 | 0.93 | 1.21 | 1.02 | 0.04 | -0.04 | -0.02 | 3.58 | 3.65 | 3.49 | -0.10 | 0.06 | -0.06 | 1.546 | 1.155 | 135.82 | 20.9 |
| 11.7 | 0.82 | 1.15 | 1.09 | 0.08 | 0.08 | -0.02 | 3.57 | 3.84 | 3.89 | -0.02 | -0.06 | -0.08 | 1.569 | 1.200 | 142.34 | 22.0 |
| 11.8 | 0.86 | 0.66 | 0.83 | 0.02 | 0.09 | -0.12 | 3.43 | 3.95 | 3.78 | 0.08 | 0.04 | 0.05 | 1.513 | 1.229 | 146.99 | 22.6 |
| 11.9 | 0.57 | 0.57 | 0.67 | 0.05 | -0.04 | 0.04 | 3.50 | 3.43 | 3.41 | -0.01 | 0.22 | -0.06 | 1.433 | 1.203 | 145.11 | 22.2 |
| 12.0 | 0.36 | 0.38 | 0.51 | 0.03 | -0.05 | 0.18 | 3.16 | 3.49 | 3.35 | 0.14 | 0.13 | 0.05 | 1.374 | 1.213 | 147.52 | 22.7 |
| 12.1 | 0.53 | 0.48 | 0.50 | -0.06 | -0.10 | -0.07 | 3.04 | 3.24 | 3.21 | 0.04 | -0.03 | 0.07 | 1.361 | 1.162 | 142.45 | 21.4 |
| 12.2 | 0.70 | 0.39 | 0.47 | 0.04 | 0.00 | 0.02 | 3.04 | 3.17 | 3.18 | 0.09 | 0.06 | 0.08 | 1.359 | 1.151 | 142.36 | 21.1 |
| 12.3 | 0.34 | 0.30 | 0.51 | -0.07 | -0.13 | -0.02 | 3.17 | 3.11 | 3.17 | 0.08 | 0.05 | 0.04 | 1.333 | 1.181 | 147.26 | 22.0 |
| 12.4 | 0.40 | 0.32 | 0.28 | -0.05 | -0.01 | -0.07 | 2.84 | 2.89 | 3.11 | 0.02 | 0.02 | 0.07 | 1.285 | 1.147 | 144.11 | 21.3 |
| 12.5 | 0.31 | 0.32 | 0.32 | -0.07 | -0.09 | -0.21 | 2.79 | 2.74 | 2.88 | -0.06 | -0.03 | 0.10 | 1.253 | 1.119 | 141.80 | 20.8 |
| 12.6 | 0.47 | 0.44 | 0.39 | 0.02 | -0.07 | -0.03 | 2.82 | 2.78 | 2.74 | 0.01 | 0.02 | -0.05 | 1.275 | 1.092 | 139.43 | 19.9 |
| 12.7 | 0.63 | 0.40 | 0.49 | -0.11 | -0.11 | -0.10 | 2.79 | 2.88 | 2.86 | -0.07 | -0.06 | 0.01 | 1.303 | 1.091 | 140.40 | 19.8 |
| 13.0 | 0.59 | 0.45 | 0.37 | -0.04 | -0.06 | -0.03 | 3.05 | 3.10 | 2.94 | 0.01 | -0.09 | -0.16 | 1.330 | 1.139 | 150.11 | 20.9 |
| 13.5 | -0.30 | -0.21 | -0.13 | -0.02 | -0.01 | 0.06 | 2.96 | 2.86 | 2.93 | 0.06 | 0.07 | 0.00 | 1.165 | 1.252 | 171.33 | 25.5 |
| 14.0 | -0.56 | -0.47 | -0.59 | -0.01 | 0.02 | -0.05 | 2.37 | 2.43 | 2.43 | -0.05 | -0.09 | 0.01 | 0.982 | 1.226 | 174.01 | 27.7 |
| 14.5 | -0.78 | -0.75 | -0.67 | -0.01 | -0.02 | 0.09 | 2.08 | 1.93 | 2.09 | 0.08 | 0.01 | -0.04 | 0.846 | 1.203 | 176.73 | 30.3 |
| 15.0 | -0.67 | -0.60 | -0.56 | -0.02 | -0.01 | -0.04 | 1.72 | 1.60 | 1.58 | -0.05 | -0.01 | 0.00 | 0.752 | 1.085 | 164.98 | 29.2 |
| 15.5 | -0.51 | -0.49 | -0.46 | 0.06 | 0.05 | 0.03 | 1.34 | 1.27 | 1.35 | -0.03 | 0.00 | -0.01 | 0.677 | 0.972 | 152.75 | 27.9 |
| 16.0 | -0.21 | -0.10 | -0.14 | 0.02 | -0.02 | -0.03 | 1.34 | 1.27 | 1.37 | 0.07 | 0.04 | 0.07 | 0.770 | 0.863 | 139.92 | 20.6 |
| 16.5 | -0.25 | -0.31 | -0.23 | 0.02 | 0.02 | 0.04 | 0.94 | 1.01 | 1.02 | -0.01 | 0.00 | -0.06 | 0.617 | 0.802 | 134.20 | 24.2 |
| 17.0 | -0.02 | -0.05 | -0.04 | -0.03 | 0.01 | -0.04 | 0.80 | 0.86 | 0.87 | 0.00 | 0.02 | 0.01 | 0.635 | 0.665 | 114.50 | 18.4 |
| 17.5 | -0.20 | -0.19 | -0.21 | -0.01 | -0.01 | 0.00 | 0.86 | 0.85 | 0.81 | -0.01 | -0.01 | 0.02 | 0.577 | 0.730 | 129.53 | 23.6 |
| 18.0 | -0.06 | 0.05 | 0.01 | -0.02 | 0.01 | -0.01 | 0.89 | 0.86 | 0.86 | 0.00 | 0.00 | -0.02 | 0.659 | 0.660 | 120.35 | 17.3 |
| 18.5 | -0.07 | -0.09 | -0.10 | 0.00 | 0.00 | 0.02 | 0.71 | 0.78 | 0.77 | -0.02 | -0.01 | 0.01 | 0.580 | 0.650 | 121.95 | 20.5 |
| 19.0 | 0.02 | -0.01 | -0.01 | 0.01 | -0.01 | 0.01 | 0.74 | 0.74 | 0.74 | 0.00 | 0.01 | 0.01 | 0.609 | 0.607 | 116.90 | 17.6 |
| 19.5 | 0.00 | 0.00 | 0.00 | 0.01 | 0.01 | 0.00 | 0.68 | 0.66 | 0.67 | 0.01 | 0.00 | 0.00 | 0.578 | 0.580 | 114.70 | 18.2 |
| 20.0 | 0.02 | 0.02 | 0.01 | 0.00 | 0.00 | 0.01 | 0.62 | 0.62 | 0.64 | -0.01 | 0.00 | 0.00 | 0.565 | 0.552 | 111.91 | 17.9 |
| 20.5 | 0.05 | 0.06 | 0.05 | 0.02 | 0.01 | 0.00 | 0.52 | 0.59 | 0.57 | -0.03 | -0.02 | 0.02 | 0.555 | 0.505 | 104.87 | 17.0 |
| 21.0 | 0.06 | 0.05 | 0.08 | 0.01 | 0.01 | 0.00 | 0.48 | 0.51 | 0.51 | 0.02 | 0.00 | 0.01 | 0.532 | 0.470 | 100.01 | 17.1 |
| 21.5 | 0.09 | 0.08 | 0.08 | 0.01 | 0.00 | -0.01 | 0.46 | 0.43 | 0.42 | 0.01 | -0.01 | 0.01 | 0.515 | 0.424 | 92.45 | 16.8 |
| 22.0 | 0.14 | 0.12 | 0.13 | 0.00 | -0.01 | 0.00 | 0.39 | 0.40 | 0.39 | 0.00 | -0.01 | -0.01 | 0.521 | 0.378 | 84.29 | 15.2 |
| 22.5 | 0.16 | 0.16 | 0.15 | 0.00 | 0.00 | 0.00 | 0.33 | 0.32 | 0.32 | 0.00 | 0.00 | -0.02 | 0.506 | 0.320 | 72.87 | 14.6 |
| 23.0 | 0.24 | 0.25 | 0.25 | 0.00 | 0.00 | 0.01 | 0.29 | 0.28 | 0.29 | 0.00 | 0.00 | 0.01 | 0.558 | 0.255 | 59.52 | 10.5 |
| 23.5 | 0.22 | 0.23 | 0.23 | -0.01 | 0.01 | 0.00 | 0.30 | 0.32 | 0.37 | 0.01 | 0.02 | 0.02 | 0.559 | 0.295 | 70.26 | 11.2 |
| 24.0 | 0.26 | 0.25 | 0.25 | 0.00 | 0.01 | 0.00 | 0.21 | 0.22 | 0.23 | 0.00 | 0.01 | 0.00 | 0.542 | 0.202 | 49.06 | 10.3 |
| 24.5 | 0.29 | 0.29 | 0.29 | -0.01 | 0.00 | 0.00 | 0.21 | 0.20 | 0.20 | 0.00 | -0.01 | 0.00 | 0.567 | 0.181 | 44.85 | 8.8 |
| 25.0 | 0.31 | 0.32 | 0.32 | 0.00 | 0.01 | 0.00 | 0.18 | 0.18 | 0.19 | 0.00 | 0.00 | 0.00 | 0.582 | 0.157 | 39.86 | 7.9 |

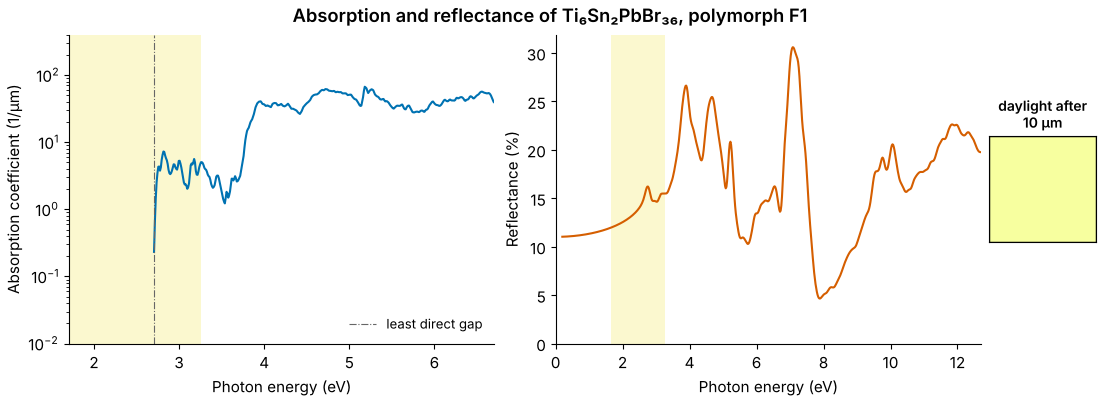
Ordering F1-10 (P1). The absorption coefficient of the mean permittivity (left), and the reflectance face on as a mean over polarisations, smoothed by 0.05 eV (middle), moved up by 0.75 eV to HSE06's gap. Yellow marks the visible range. The square is the colour of daylight after 10 µm of the crystal, with no loss to reflection.

Daylight that has passed 10 µm of the crystal has the CIELAB coordinates L* 100, a* -21, b* 48, which is yellow-green. With no shift it has L* 20, a* 63, b* 34, which is dark red. Daylight and the eye are the CIE's standards, D65 and the observer of 1931.

These are the most prominent peaks of the mean ε₂ between bands below 13 eV, after smoothing by 0.1 eV. The shares are those of the transitions within 0.25 eV of each, by the shells on which they start and end.

| Energy (eV) | ε₂ | Largest shares |
| --- | --- | --- |
| 2.88 | 0.66 | Br p → Br p 62% and Br p → Pb s 30% |
| 4.02 | 4.37 | Br p → Ti d 72% and Br p → Br p 20% |
| 4.68 | 5.13 | Br p → Ti d 65% and Br p → Br p 22% |
| 7.02 | 5.49 | Br p → Ti d 38% and Br p → Br p 23% |
| 10.02 | 3.77 | Br p → Br p 23%, Br p → Br d 23% and Br p → Br s 17% |
| 11.54 | 3.67 | Br p → Br d 35%, Br p → Br p 24% and Br p → Ti d 9% |

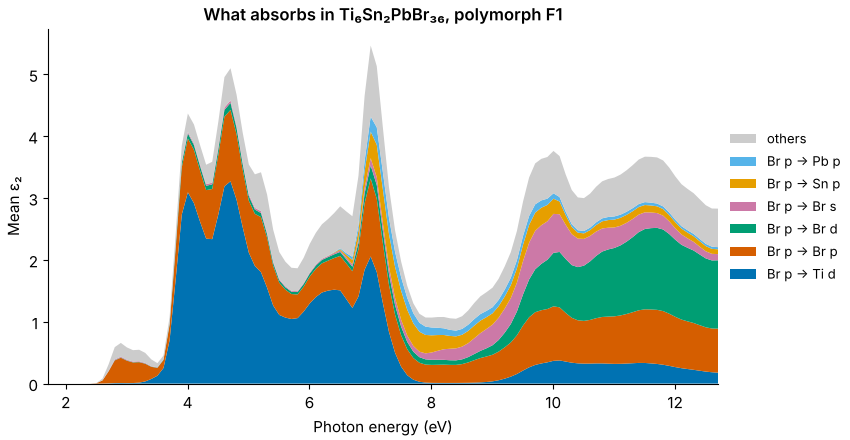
Ordering F1-10 (P1). The mean ε₂, moved up by 0.75 eV to HSE06's gap, smoothed by 0.1 eV and split by the shells on which its transitions start and end. The shares are those at the coarser mesh's points, by the states' weights in the atoms' spheres.

#### Energy loss and films

A fast electron loses energy in proportion to −Im(1/ε), which peaks at a plasmon, where ε₁ passes through zero. A peak at which ε₁ stays far from zero comes from transitions between bands, and the main plasmon can lie above the range shown. Local fields, which are left out, move such peaks, and transitions above 30 eV count here only by their static part.

A free-standing film of thickness d passes the share |(1 − r²) e^(iδ) / (1 − r² e^(2iδ))|² of the light, with r = (√ε − 1)/(√ε + 1) and δ = 2π √ε d/λ. The table gives it in %, for the mean permittivity.

| Wavelength (nm) | 50 nm | 200 nm | 1000 nm |
| --- | --- | --- | --- |
| 193 | 7.4 | 0.0 | 0.0 |
| 248 | 7.1 | 0.0 | 0.0 |
| 355 | 54.2 | 42.2 | 8.4 |
| 405 | 52.0 | 48.0 | 7.3 |
| 486 | 56.8 | 82.1 | 91.7 |
| 589 | 64.7 | 60.9 | 85.4 |
| 656 | 68.8 | 73.5 | 66.3 |
| 1064 | 84.4 | 78.6 | 83.6 |
| 1550 | 91.8 | 63.8 | 65.6 |
| 2500 | 96.6 | 71.4 | 66.3 |

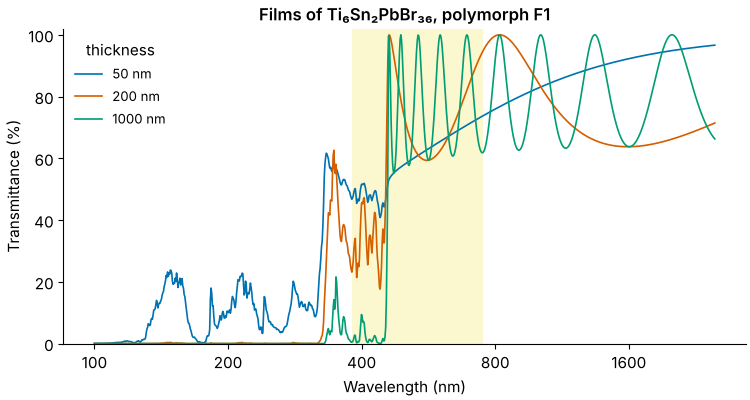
Ordering F1-10 (P1). The transmittance of free-standing films of fine grains, with their interference fringes, moved up by 0.75 eV to HSE06's gap. Yellow marks the visible range.

#### Refractive index

Under the gap the principal indices are the roots of the tensor's eigenvalues, and the birefringence is the greatest less the least. The lattice's part, which lowers the index in the infrared, is left out.

| Wavelength (nm) | Least | Middle | Greatest | Mean | Birefringence |
| --- | --- | --- | --- | --- | --- |
| 486 | 2.189 | 2.219 | 2.234 | 2.214 | 0.045 |
| 589 | 2.096 | 2.117 | 2.121 | 2.111 | 0.025 |
| 656 | 2.069 | 2.088 | 2.090 | 2.083 | 0.022 |
| 1064 | 2.012 | 2.029 | 2.029 | 2.023 | 0.017 |
| 1550 | 1.997 | 2.012 | 2.013 | 2.007 | 0.016 |
| 2500 | 1.989 | 2.004 | 2.004 | 1.999 | 0.016 |
| 5000 | 1.985 | 2.000 | 2.000 | 1.995 | 0.015 |

The Abbe number is (n₅₈₉ − 1)/(n₄₈₆ − n₆₅₆) = 1.1110/0.13136 = 8. Infrared phonons and excitons, which are missing, would both lower it.

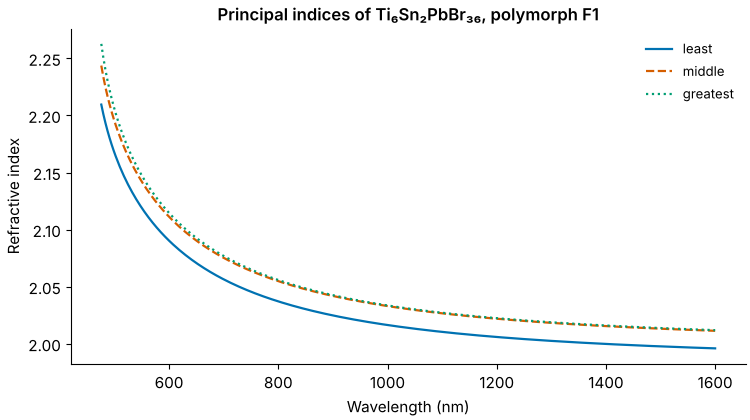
Ordering F1-10 (P1). The three principal refractive indices where the crystal doesn't absorb by direct transitions, moved up by 0.75 eV to HSE06's gap. The lattice's part is left out.

Up to 2.03 eV the mean permittivity fits Sellmeier's form n² = 2.5767 + 1.3988 λ²/(λ² − 0.08842), with λ in µm, and misses by 3.0e-04 as a root mean square. From it come the group index, n − λ dn/dλ, and the dispersion of the group velocity, λ³/(2πc²) d²n/dλ². The lattice's part, which turns the dispersion negative in the infrared, is left out.

| Wavelength (nm) | Index | Group index | Dispersion (fs²/mm) |
| --- | --- | --- | --- |
| 656 | 2.083 | 2.301 | 998 |
| 1064 | 2.023 | 2.087 | 396 |
| 1550 | 2.007 | 2.035 | 238 |
| 2500 | 1.999 | 2.009 | 138 |

#### Excitons

The band structure's run gave the edges' curvatures along x, y and z, as inverse masses in units of the free electron's: 0.514, 0.357, 0.031 for holes and 0.168, 0.031, 0.052 for electrons. Their means are 0.301 and 0.084, so the reduced mass is μ = 1/(0.301 + 0.084) = 2.602. With the electronic permittivity ε = 3.98, the hydrogen model binds an exciton by 13.606 eV × μ/ε² = 2240 meV, at a radius of 0.529 Å × ε/μ = 0.8 Å. That radius is under 8 Å, the least at which the model is trusted here, so the number only says that the exciton is tightly bound.

#### As a solar absorber

A film of thickness d with a mirror behind it absorbs the share 1 − exp(−2αd) of each energy in the standard spectrum AM1.5G (ASTM G173, 1000 W/m²), which gives its short-circuit current J. Its dark current is taken as the emission of a perfect absorber with its gap of 2.7055 eV, without spin–orbit coupling, at 300 K: J₀ = 2πq (kT)³ (x² + 2x + 2) exp(−x)/(h³c²) = 1.08e-39 mA/cm², with q the electron's charge and x the gap over kT. So a weak edge lowers the current, and isn't allowed to raise the open-circuit voltage, V = kT ln(J/J₀ + 1)/q. The efficiency is the greatest power on the diode's curve, J × V × the fill factor, over the sunlight's. All the sunlight above the gap would give 3.9 mA/cm² and 8.7%, which is Shockley and Queisser's limit. Defects, reflection and transport are left out.

| Thickness (nm) | J (mA/cm²) | Share of the light above the gap (%) | V (V) | Fill factor | Efficiency (%) |
| --- | --- | --- | --- | --- | --- |
| 50 | 1.27 | 32 | 2.326 | 0.939 | 2.8 |
| 100 | 2.06 | 52 | 2.338 | 0.940 | 4.5 |
| 200 | 2.93 | 74 | 2.347 | 0.940 | 6.5 |
| 500 | 3.69 | 94 | 2.353 | 0.940 | 8.2 |
| 1000 | 3.87 | 98 | 2.354 | 0.940 | 8.6 |
| 2000 | 3.92 | 99 | 2.355 | 0.940 | 8.7 |
| 5000 | 3.94 | 100 | 2.355 | 0.940 | 8.7 |

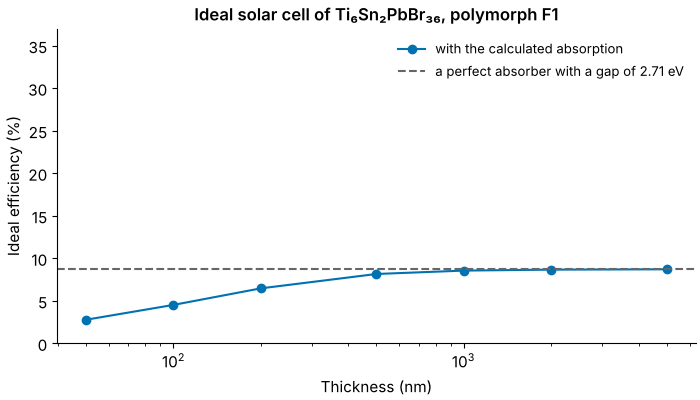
Ordering F1-10 (P1). An ideal solar cell's efficiency against the film's thickness, with two passes of the light and a perfect absorber's dark current.

#### Error bars

Each value was found again from the coarser mesh's spectrum, and with the gap raised by its own error bar. Its error bar is the root of the sum of the two changes' squares. That covers the sampling of the Brillouin zone alone, and not along a₂ and a₃, where both meshes have the same count. The last column has each value with r²SCAN+rVV10's own gap, and so shows how much it hangs on the functional. Neither covers excitons, local fields or the lattice's motion.

|  | Finer mesh | Coarser mesh | Gap raised by its error bar | ± | With no shift |
| --- | --- | --- | --- | --- | --- |
| Mean electronic permittivity after the shift | 3.975 | 3.924 | 3.975 | 0.051 | 4.366 |
| Least principal permittivity | 3.935 | 3.885 | 3.935 | 0.050 | 4.315 |
| Greatest principal permittivity | 3.996 | 3.946 | 3.996 | 0.051 | 4.392 |
| Mean index at 589 nm | 2.1110 | 2.0964 | 2.1110 | 0.0146 | – |
| Birefringence at 589 nm without local fields | 0.0250 | 0.0246 | 0.0250 | 0.0004 | – |
| Abbe number | 8.5 | 8.4 | 8.5 | 0.1 | – |
| Energy at which absorption first reaches 1 per µm (eV) | 2.722 | 2.720 | 2.722 | 0.001 | 1.973 |
| Absorption 0.5 eV above the least direct gap (1/µm) | 3.30 | 2.45 | 3.30 | 0.85 | 2.37 |
| Absorption 1 eV above the least direct gap (1/µm) | 2.90 | 2.85 | 2.90 | 0.05 | 2.17 |
| Ideal solar efficiency of a 500 nm film (%) | 8.16 | 8.18 | 8.16 | 0.02 | 21.40 |
| Ideal solar efficiency of a 2 µm film (%) | 8.67 | 8.68 | 8.67 | 0.01 | 23.64 |
| Solar limit of a perfect absorber with the same gap (%) | 8.73 | 8.73 | 8.72 | 0.00 | 23.87 |
| Reflectance at 589 nm (%) | 12.75 | 12.54 | 12.75 | 0.22 | 14.79 |

The error bar of HSE06's gaps is the 0.0002 eV between its two meshes, and covers the mesh alone.

### Ordering F1-1 (I222)

#### Set-up

The cell has 45 atoms, and these vectors in Å, which fix the axes x, y and z and all fractional coordinates: a₁ = (11.0453, 0.0000, 0.0000); a₂ = (-5.5227, 8.3667, 8.4044); a₃ = (5.5227, -8.3667, 8.4044). The ground state is that of r²SCAN+rVV10 in VASP, at 600 eV on a 2×2×2 mesh, with 368 valence electrons.

```
       N       E                     dE             d eps       ncg     rms          rms(c)
DAV:   1    -0.716048340252E+03   -0.71605E+03   -0.78491E+00  4240   0.259E+01    0.799E+00
DAV:   2    -0.715360839261E+03    0.68750E+00   -0.43085E+00  4320   0.254E+01    0.818E+00
DAV:   3    -0.714033377753E+03    0.13275E+01   -0.92583E-01  4392   0.171E+01    0.122E+00
DAV:   4    -0.714081958173E+03   -0.48580E-01   -0.24451E-01  4520   0.264E+00    0.656E-01
DAV:   5    -0.714080670146E+03    0.12880E-02   -0.44072E-02  4504   0.144E+00    0.321E-01
DAV:   6    -0.714081058653E+03   -0.38851E-03   -0.83953E-03  4536   0.706E-01    0.148E-01
DAV:   7    -0.714080902779E+03    0.15587E-03   -0.16679E-03  4420   0.336E-01    0.118E-01
DAV:   8    -0.714080614719E+03    0.28806E-03   -0.47943E-04  4096   0.261E-01    0.299E-02
DAV:   9    -0.714080592454E+03    0.22265E-04   -0.32562E-04  4184   0.650E-02    0.202E-02
DAV:  10    -0.714080596562E+03   -0.41082E-05   -0.91068E-06  1800   0.338E-02
   1 F= -.71408060E+03 E0= -.71408060E+03  d E =-.259734E-48
```

Its density was then held while many empty bands were found on other meshes. ε₂ is the sum of the squared dipoles of all the vertical transitions at each energy, integrated by tetrahedra, and ε₁ follows from it by the Kramers–Kronig relation. This treats electrons and holes as independent, so it has no excitons, no local fields and no transitions that need a phonon. These are the optical run's main settings.

```
ENCUT = 600
NBANDS = 608
ISMEAR = -5
SIGMA = 0.03
METAGGA = R2SCAN
LUSE_VDW = True
BPARAM = 11.95
CPARAM = 0.0093
ICHARG = 11
LOPTICS = True
OMEGAMAX = 120
NEDOS = 12001
CSHIFT = 1e-06
```

#### Convergence

On the 2×2×2 mesh VASP's real part begins with the static tensor:

```
  frequency dependent      REAL DIELECTRIC FUNCTION (independent particle, no local field effects) density-density
     E(ev)        X           Y           Z          XY          YZ          ZX
    0.000000    4.334913    4.330811    4.247193   -0.000000    0.000000   -0.000000
```

On the 3×3×3 mesh VASP's real part begins with the static tensor:

```
  frequency dependent      REAL DIELECTRIC FUNCTION (independent particle, no local field effects) density-density
     E(ev)        X           Y           Z          XY          YZ          ZX
    0.000000    4.406383    4.401764    4.321596   -0.000000    0.000000   -0.000000
```

| Mesh | Distinct points | Bands | Complete to (eV) | Least direct gap (eV) | ε₁(0) along x | Along y | Along z | Mean |
| --- | --- | --- | --- | --- | --- | --- | --- | --- |
| 2×2×2 | 5 | 608 | 25 | 1.965 | 4.335 | 4.331 | 4.247 | 4.304 |
| 3×3×3 | 8 | 608 | 24.99 | 1.964 | 4.406 | 4.402 | 4.322 | 4.377 |

A run is complete up to its top band's lowest level, measured from the valence top. VASP rounds the number of bands up to suit its processors, so two meshes can have unlike numbers. The finer mesh is the one used from here on. As a check, the static limit was also summed directly from the dipoles at the mesh's points, as ε = 1 + (8π e²/V) Σ w r²/ΔE, where r² is the squared dipole as a mean over x, y and z, with e² = 14.400 eV Å, V = 1553.36 Å³ and w each point's weight with its spins. That gives 4.293, against 4.377 from VASP. Up to 22 eV, where both runs are complete, this sum is 4.253 on the coarser mesh and 4.252 on the finer. The table shows how this sum and the oscillator strengths build up with the transitions' energy.

| Up to (eV) | ε₁(0) so far | Electrons' worth of strength |
| --- | --- | --- |
| 2 | 1.001 | 0.00 |
| 3 | 1.134 | 0.89 |
| 4 | 1.855 | 10.95 |
| 5 | 2.278 | 20.21 |
| 6 | 2.551 | 29.55 |
| 7 | 2.881 | 44.83 |
| 8 | 2.975 | 50.74 |
| 9 | 3.138 | 64.35 |
| 10 | 3.366 | 87.33 |
| 12 | 3.747 | 138.91 |
| 14 | 4.006 | 187.38 |
| 16 | 4.115 | 214.67 |
| 18 | 4.183 | 236.55 |
| 20 | 4.227 | 254.14 |
| 22 | 4.252 | 266.46 |
| 24 | 4.266 | 274.87 |
| 26 | 4.273 | 279.89 |
| 28 | 4.276 | 282.02 |
| 30 | 4.276 | 282.46 |
| all | 4.293 | 310.50 |

A complete set of bands would give about the cell's 368 electrons, so 58 are missing, all in transitions above 24.99 eV. One electron's strength at the energy ΔE adds (4π e² ħ²/mV)/ΔE² = 0.89 eV²/ΔE² to the static permittivity. So the permittivity here is too low, by at most 58 × 0.89/24.99² = 0.08, and by less as far as those transitions lie higher.

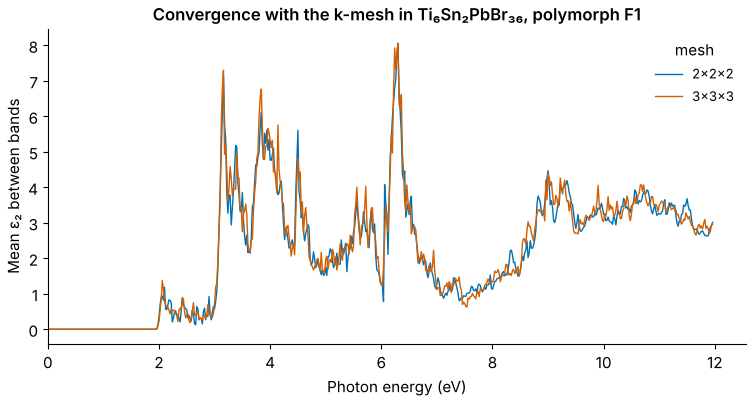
Ordering F1-1 (I222). The mean ε₂ of transitions between bands on each k-mesh, as calculated, with no shift and no further smoothing.

#### The gap

The band edges were sought on the finer mesh and in a further run at the held density, at Γ and at the band edges' own points. These are VASP's levels in eV round the gap, where the edges and the least direct gap lie.

```
 k-point     2 :       0.0000    0.5000    0.0000
  band No.  band energies     occupation
    183      -1.2248      2.00000
    184      -1.2156      2.00000
    185       0.7496      0.00000
    186       1.6694      0.00000
 k-point     3 :       0.0000    0.5000    0.5000
  band No.  band energies     occupation
    183      -1.3006      2.00000
    184      -1.2934      2.00000
    185       0.7421      0.00000
    186       1.6272      0.00000
 k-point     1 :       0.0000    0.3333    0.3333
  band No.  band energies     occupation
    183      -1.2533      2.00000
    184      -1.2187      2.00000
    185       0.7457      0.00000
    186       1.6454      0.00000
```

So r²SCAN+rVV10 has the valence top at (0, 0.5, 0) and the conduction bottom at (0, 0.5, 0.5), and its gap is 0.7421 − (-1.2156) = 1.958 eV. The least direct gap is 1.964 eV, at (0, 0.333, 0.333).

A semilocal functional tends to make gaps too narrow, so the levels were calculated again in the hybrid HSE06. A gap needs fewer k-points than a spectrum does. It was run at 500 eV on a 2×2×2 mesh, with the band edges' own points added at no weight where the mesh lacks them. r²SCAN was run first with the same settings and no rVV10, to give the starting orbitals and a gap to compare with.

```
 k-point     3 :       0.0000    0.5000    0.0000
  band No.  band energies     occupation
    183      -1.2220      2.00000
    184      -1.2131      2.00000
    185       0.7570      0.00000
    186       1.6789      0.00000
 k-point     5 :       0.0000    0.5000    0.5000
  band No.  band energies     occupation
    183      -1.2965      2.00000
    184      -1.2898      2.00000
    185       0.7495      0.00000
    186       1.6370      0.00000
```

Its gap is 0.7495 − (-1.2131) = 1.963 eV, and its least direct gap among these few points 1.970 eV. The hybrid then took these settings and cycles.

```
ENCUT = 500
NBANDS = 224
GGA = PE
LHFCALC = True
HFSCREEN = 0.20787
PRECFOCK = Fast
```

```
       N       E                     dE             d eps       ncg     rms          rms(c)
DAV:   1    -0.215107930524E+03   -0.21511E+03   -0.83347E+00  3792   0.235E+01    0.335E+00
DAV:   2    -0.214868990468E+03    0.23894E+00   -0.93798E-01  4336   0.648E+00    0.157E+00
DAV:   3    -0.214891017339E+03   -0.22027E-01   -0.24420E-01  4144   0.323E+00    0.120E+00
DAV:   4    -0.214874823758E+03    0.16194E-01   -0.44477E-02  4128   0.136E+00    0.790E-01
DAV:   5    -0.214868004192E+03    0.68196E-02   -0.20487E-02  3744   0.925E-01    0.496E-01
DAV:   6    -0.214868711637E+03   -0.70745E-03   -0.10242E-02  3424   0.410E-01    0.375E-01
DAV:   7    -0.214867685489E+03    0.10261E-02   -0.88161E-04  1920   0.428E-01    0.266E-01
DAV:   8    -0.214867714125E+03   -0.28637E-04   -0.83353E-04  1392   0.245E-01
   1 F= -.21486771E+03 E0= -.21486771E+03  d E =-.773203E-29
```

These are its levels at every point that was run.

```
 k-point     1 :       0.0000    0.0000    0.0000
  band No.  band energies     occupation
    183      -1.6947      2.00000
    184      -1.6743      2.00000
    185       1.0862      0.00000
    186       2.1107      0.00000
 k-point     2 :       0.5000    0.0000    0.0000
  band No.  band energies     occupation
    183      -1.6933      2.00000
    184      -1.6877      2.00000
    185       1.1122      0.00000
    186       2.1622      0.00000
 k-point     3 :       0.0000    0.5000    0.0000
  band No.  band energies     occupation
    183      -1.6516      2.00000
    184      -1.6383      2.00000
    185       1.0837      0.00000
    186       2.0974      0.00000
 k-point     4 :       0.5000    0.5000    0.0000
  band No.  band energies     occupation
    183      -1.7320      2.00000
    184      -1.6718      2.00000
    185       1.1127      0.00000
    186       2.1903      0.00000
 k-point     5 :       0.0000    0.5000    0.5000
  band No.  band energies     occupation
    183      -1.7253      2.00000
    184      -1.7185      2.00000
    185       1.0769      0.00000
    186       2.0507      0.00000
```

The valence top lies at (0, 0.5, 0) and the conduction bottom at (0, 0.5, 0.5), so the gap is 1.0769 − (-1.6383) = 2.715 eV. Among these points the least direct gap is 2.722 eV, at (0, 0.5, 0). At the same settings the hybrid thus changes the gap by +0.753 eV. Those settings, with no rVV10, a lower cutoff and fewer points, take the gap from r²SCAN+rVV10's 1.958 to 1.963 eV, which no error bar here covers. Against the gap of the spectrum's own bands, HSE06's lies 2.7152 − 1.9577 = 0.7575 eV higher. Moving all their empty levels up by that puts their least direct gap at 1.964 + 0.757 = 2.72 eV.

For an error bar both were run again on a 2×1×1 mesh. First r²SCAN, then HSE06:

```
 k-point     3 :       0.0000    0.5000    0.0000
  band No.  band energies     occupation
    183      -1.2222      2.00000
    184      -1.2130      2.00000
    185       0.7558      0.00000
    186       1.6806      0.00000
 k-point     4 :       0.0000    0.5000    0.5000
  band No.  band energies     occupation
    183      -1.2966      2.00000
    184      -1.2898      2.00000
    185       0.7483      0.00000
    186       1.6384      0.00000
```

```
 k-point     3 :       0.0000    0.5000    0.0000
  band No.  band energies     occupation
    183      -1.6515      2.00000
    184      -1.6387      2.00000
    185       1.0832      0.00000
    186       2.0985      0.00000
 k-point     4 :       0.0000    0.5000    0.5000
  band No.  band energies     occupation
    183      -1.7248      2.00000
    184      -1.7180      2.00000
    185       1.0752      0.00000
    186       2.0513      0.00000
```

Here the gaps are 0.7483 − (-1.2130) = 1.961 eV and 1.0752 − (-1.6387) = 2.714 eV, so the hybrid's change is +0.753 eV. HSE06's gaps on the two meshes differ by |2.7152 − 2.7139| = 0.0013 eV.

Heavy atoms' orbitals make up part of the band edges, so r²SCAN was also run with spinors and spin–orbit coupling, self-consistently on a 2×1×1 mesh with the band edges' own points added. Without the coupling it gave edges that are already printed above. These are the edges with it, where each level holds one electron.

```
 k-point     3 :       0.0000    0.5000    0.0000
  band No.  band energies     occupation
    365      -1.1772      1.00000
    366      -1.1772      1.00000
    367      -1.1291      1.00000
    368      -1.1291      1.00000
    369       0.7939      0.00000
    370       0.7939      0.00000
    371       1.6867      0.00000
    372       1.6867      0.00000
 k-point     4 :       0.0000    0.5000    0.5000
  band No.  band energies     occupation
    365      -1.1906      1.00000
    366      -1.1906      1.00000
    367      -1.1847      1.00000
    368      -1.1847      1.00000
    369       0.7863      0.00000
    370       0.7863      0.00000
    371       1.6455      0.00000
    372       1.6456      0.00000
```

The gap goes from 0.7483 − (-1.2130) = 1.961 eV to 0.7863 − (-1.1291) = 1.915 eV, a change of -0.046 eV. Added to HSE06's gap, that gives 2.67 eV. The spectrum below leaves the coupling out.

#### Which transitions are allowed

A transition's oscillator strength along an axis is f = ΔE |r|² / (ħ²/2m), with r the dipole between its two states, read from VASP's file WAVEDER. It is added up over degenerate levels, for one spin. ħ²/2m is 3.810 eV Å². Here and below, physical constants are CODATA's. V1 is the highest filled band and C1 the lowest empty one. Here a transition counts as allowed if f reaches 0.05 along some axis, as forbidden if it stays under 0.001, and as weak in between. These are the lowest at the points of the further run, among those from at most the 11 highest filled bands to at most the 7 lowest empty ones, with r²SCAN+rVV10's own energies.

At (0, 0.333, 0.333):

| ΔE (eV) | From | To | r² along x, y, z (Å²) | f along x | f along y | f along z | Kind |
| --- | --- | --- | --- | --- | --- | --- | --- |
| 1.964 | V1 (Br p 99%) | C1 (Br p 62% and Pb s 30%) | 0.0331, 0.0075, 0.0000 | 0.0171 | 0.0039 | 0.0000 | weak |
| 1.999 | V2 (Br p 99%) | C1 (Br p 62% and Pb s 30%) | 0.0000, 0.0000, 0.0091 | 0.0000 | 0.0000 | 0.0048 | weak |
| 2.043 | V3+4 (Br p 99%) | C1 (Br p 62% and Pb s 30%) | 0.2299, 0.0261, 0.0000 | 0.1233 | 0.0140 | 0.0000 | allowed |
| 2.050 | V5 (Br p 99%) | C1 (Br p 62% and Pb s 30%) | 0.0000, 0.0000, 0.0803 | 0.0000 | 0.0000 | 0.0432 | weak |
| 2.071 | V6 (Br p 97%) | C1 (Br p 62% and Pb s 30%) | 0.0000, 0.0000, 0.0597 | 0.0000 | 0.0000 | 0.0325 | weak |
| 2.096 | V7 (Br p 98%) | C1 (Br p 62% and Pb s 30%) | 0.0135, 0.0068, 0.0000 | 0.0074 | 0.0037 | 0.0000 | weak |
| 2.101 | V8 (Br p 99%) | C1 (Br p 62% and Pb s 30%) | 0.0000, 0.0000, 0.0014 | 0.0000 | 0.0000 | 0.0008 | forbidden |
| 2.144 | V9 (Br p 97%) | C1 (Br p 62% and Pb s 30%) | 0.0730, 0.0647, 0.0000 | 0.0411 | 0.0364 | 0.0000 | weak |
| 2.154 | V10 (Br p 98%) | C1 (Br p 62% and Pb s 30%) | 0.0029, 0.0058, 0.0000 | 0.0016 | 0.0033 | 0.0000 | weak |
| 2.167 | V11 (Br p 99%) | C1 (Br p 62% and Pb s 30%) | 0.0000, 0.0000, 0.0004 | 0.0000 | 0.0000 | 0.0002 | forbidden |
| 2.864 | V1 (Br p 99%) | C2 (Ti d 74% and Br p 18%) | 0.0017, 0.0001, 0.0000 | 0.0013 | 0.0001 | 0.0000 | weak |
| 2.899 | V2 (Br p 99%) | C2 (Ti d 74% and Br p 18%) | 0.0000, 0.0000, 0.0003 | 0.0000 | 0.0000 | 0.0002 | forbidden |

At (0, 0.5, 0):

| ΔE (eV) | From | To | r² along x, y, z (Å²) | f along x | f along y | f along z | Kind |
| --- | --- | --- | --- | --- | --- | --- | --- |
| 1.965 | V1 (Br p 99%) | C1 (Br p 62% and Pb s 30%) | 0.0489, 0.0000, 0.0000 | 0.0252 | 0.0000 | 0.0000 | weak |
| 1.974 | V2 (Br p 99%) | C1 (Br p 62% and Pb s 30%) | 0.0000, 0.0070, 0.0024 | 0.0000 | 0.0036 | 0.0012 | weak |
| 2.010 | V3 (Br p 100%) | C1 (Br p 62% and Pb s 30%) | 0.0000, 0.0870, 0.0143 | 0.0000 | 0.0459 | 0.0075 | weak |
| 2.041 | V4 (Br p 99%) | C1 (Br p 62% and Pb s 30%) | 0.0801, 0.0000, 0.0000 | 0.0429 | 0.0000 | 0.0000 | weak |
| 2.048 | V5 (Br p 99%) | C1 (Br p 62% and Pb s 30%) | 0.0790, 0.0000, 0.0000 | 0.0425 | 0.0000 | 0.0000 | weak |
| 2.062 | V6 (Br p 99%) | C1 (Br p 62% and Pb s 30%) | 0.0000, 0.0002, 0.0073 | 0.0000 | 0.0001 | 0.0040 | weak |
| 2.097 | V7+8 (Br p 96%) | C1 (Br p 62% and Pb s 30%) | 0.1743, 0.0299, 0.1422 | 0.0959 | 0.0164 | 0.0783 | allowed |
| 2.141 | V9 (Br p 96%) | C1 (Br p 62% and Pb s 30%) | 0.0004, 0.0000, 0.0000 | 0.0002 | 0.0000 | 0.0000 | forbidden |
| 2.149 | V10 (Br p 97%) | C1 (Br p 62% and Pb s 30%) | 0.0000, 0.0199, 0.0003 | 0.0000 | 0.0112 | 0.0002 | weak |
| 2.164 | V11 (Br p 96%) | C1 (Br p 62% and Pb s 30%) | 0.0347, 0.0000, 0.0000 | 0.0197 | 0.0000 | 0.0000 | weak |
| 2.885 | V1 (Br p 99%) | C2 (Ti d 75% and Br p 17%) | 0.0000, 0.0008, 0.0000 | 0.0000 | 0.0006 | 0.0000 | forbidden |
| 2.894 | V2 (Br p 99%) | C2 (Ti d 75% and Br p 17%) | 0.0001, 0.0000, 0.0000 | 0.0001 | 0.0000 | 0.0000 | forbidden |

At (0, 0.5, 0.5):

| ΔE (eV) | From | To | r² along x, y, z (Å²) | f along x | f along y | f along z | Kind |
| --- | --- | --- | --- | --- | --- | --- | --- |
| 2.035 | V1 (Br p 99%) | C1 (Br p 61% and Pb s 30%) | 0.2271, 0.0000, 0.0000 | 0.1213 | 0.0000 | 0.0000 | allowed |
| 2.043 | V2 (Br p 99%) | C1 (Br p 61% and Pb s 30%) | 0.0000, 0.0063, 0.0000 | 0.0000 | 0.0034 | 0.0000 | weak |
| 2.051 | V3 (Br p 98%) | C1 (Br p 61% and Pb s 30%) | 0.0000, 0.0000, 0.0000 | 0.0000 | 0.0000 | 0.0000 | forbidden |
| 2.053 | V4 (Br p 98%) | C1 (Br p 61% and Pb s 30%) | 0.0000, 0.0000, 0.2416 | 0.0000 | 0.0000 | 0.1302 | allowed |
| 2.065 | V5 (Br p 98%) | C1 (Br p 61% and Pb s 30%) | 0.0000, 0.0000, 0.0000 | 0.0000 | 0.0000 | 0.0000 | forbidden |
| 2.073 | V6 (Br p 99%) | C1 (Br p 61% and Pb s 30%) | 0.0000, 0.0000, 0.0000 | 0.0000 | 0.0000 | 0.0000 | forbidden |
| 2.076 | V7 (Br p 99%) | C1 (Br p 61% and Pb s 30%) | 0.0000, 0.0000, 0.0254 | 0.0000 | 0.0000 | 0.0138 | weak |
| 2.084 | V8 (Br p 98%) | C1 (Br p 61% and Pb s 30%) | 0.0000, 0.0150, 0.0000 | 0.0000 | 0.0082 | 0.0000 | weak |
| 2.090 | V9 (Br p 98%) | C1 (Br p 61% and Pb s 30%) | 0.0185, 0.0000, 0.0000 | 0.0102 | 0.0000 | 0.0000 | weak |
| 2.096 | V10 (Br p 98%) | C1 (Br p 61% and Pb s 30%) | 0.0000, 0.0000, 0.0075 | 0.0000 | 0.0000 | 0.0041 | weak |
| 2.119 | V11 (Br p 98%) | C1 (Br p 61% and Pb s 30%) | 0.1172, 0.0000, 0.0000 | 0.0652 | 0.0000 | 0.0000 | allowed |
| 2.921 | V1 (Br p 99%) | C2 (Ti d 73% and Br p 18%) | 0.0098, 0.0000, 0.0000 | 0.0075 | 0.0000 | 0.0000 | weak |

At Γ:

| ΔE (eV) | From | To | r² along x, y, z (Å²) | f along x | f along y | f along z | Kind |
| --- | --- | --- | --- | --- | --- | --- | --- |
| 2.009 | V1 (Br p 99%) | C1 (Br p 63% and Pb s 31%) | 0.2510, 0.0000, 0.0000 | 0.1323 | 0.0000 | 0.0000 | allowed |
| 2.016 | V2 (Br p 99%) | C1 (Br p 63% and Pb s 31%) | 0.0000, 0.0207, 0.0000 | 0.0000 | 0.0110 | 0.0000 | weak |
| 2.024 | V3+4 (Br p 99%) | C1 (Br p 63% and Pb s 31%) | 0.0260, 0.0000, 0.0000 | 0.0138 | 0.0000 | 0.0000 | weak |
| 2.039 | V5 (Br p 98%) | C1 (Br p 63% and Pb s 31%) | 0.0000, 0.0000, 0.0364 | 0.0000 | 0.0000 | 0.0195 | weak |
| 2.082 | V6 (Br p 97%) | C1 (Br p 63% and Pb s 31%) | 0.0000, 0.0788, 0.0000 | 0.0000 | 0.0431 | 0.0000 | weak |
| 2.089 | V7 (Br p 99%) | C1 (Br p 63% and Pb s 31%) | 0.0000, 0.0000, 0.0051 | 0.0000 | 0.0000 | 0.0028 | weak |
| 2.092 | V8 (Br p 98%) | C1 (Br p 63% and Pb s 31%) | 0.0050, 0.0000, 0.0000 | 0.0027 | 0.0000 | 0.0000 | weak |
| 2.096 | V9 (Br p 97%) | C1 (Br p 63% and Pb s 31%) | 0.0000, 0.0000, 0.0000 | 0.0000 | 0.0000 | 0.0000 | forbidden |
| 2.108 | V10 (Br p 97%) | C1 (Br p 63% and Pb s 31%) | 0.0000, 0.0000, 0.1502 | 0.0000 | 0.0000 | 0.0831 | allowed |
| 2.173 | V11 (Br p 95%) | C1 (Br p 63% and Pb s 31%) | 0.0000, 0.0000, 0.0455 | 0.0000 | 0.0000 | 0.0260 | weak |
| 2.930 | V1 (Br p 99%) | C2 (Ti d 80% and Br p 15%) | 0.0696, 0.0000, 0.0000 | 0.0536 | 0.0000 | 0.0000 | allowed |
| 2.937 | V2 (Br p 99%) | C2 (Ti d 80% and Br p 15%) | 0.0000, 0.0039, 0.0000 | 0.0000 | 0.0030 | 0.0000 | weak |

The lowest transition, at (0, 0.333, 0.333), goes from Br p 99% to Br p 62% and Pb s 30%. It is weak, with f = 0.017 along x. The lowest allowed one at the points listed lies 0.045 eV higher, at Γ.

#### The spectrum

These are rows of VASP's imaginary part, every 0.1 eV and then every 0.5, on the 3×3×3 mesh, from just under the gap, before any shift.

```
  frequency dependent IMAGINARY DIELECTRIC FUNCTION (independent particle, no local field effects) density-density
     E(ev)      X         Y         Z        XY        YZ        ZX
    1.700000    0.000000    0.000000    0.000000    0.000000    0.000000    0.000000
    1.800000    0.000000    0.000000    0.000000    0.000000    0.000000    0.000000
    1.900000    0.000000    0.000000    0.000000    0.000000    0.000000    0.000000
    2.000000    0.370580    0.145718    0.095229   -0.000000    0.000000   -0.000000
    2.100000    0.790009    0.454376    0.678304   -0.000000    0.000000   -0.000000
    2.200000    0.372821    0.668055    0.144021   -0.000000    0.000000   -0.000000
    2.300000    0.202820    0.455202    0.246353   -0.000000    0.000000   -0.000000
    2.400000    0.699667    0.516248    0.329521   -0.000000    0.000000   -0.000000
    2.500000    0.345461    0.309440    0.215265   -0.000000    0.000000    0.000000
    2.600000    0.422673    1.085459    0.276362   -0.000000    0.000000   -0.000000
    2.700000    0.250230    0.476850    0.138893   -0.000000    0.000000   -0.000000
    2.800000    0.489610    0.373106    0.497713   -0.000000    0.000000   -0.000000
    2.900000    0.801822    0.280459    0.719165   -0.000000    0.000000   -0.000000
    3.000000    0.537257    0.323286    1.140899   -0.000000    0.000000   -0.000000
    3.100000    2.764919    4.593618    2.349951   -0.000000    0.000000   -0.000000
    3.200000    8.677439    4.170407    4.813405   -0.000000    0.000000   -0.000000
    3.300000    4.795776    4.595364    3.743176   -0.000000    0.000000   -0.000000
    3.400000    3.674251    6.915744    5.207679   -0.000000    0.000000   -0.000000
    3.500000    2.261614    2.597942    2.233353   -0.000000    0.000000   -0.000000
    3.600000    1.978972    3.241281    2.042644   -0.000000    0.000000   -0.000000
    3.700000    3.283656    3.373607    4.195691   -0.000000    0.000000   -0.000000
    3.800000    4.762914    6.494702    6.618673   -0.000000    0.000000   -0.000000
    3.900000    4.840696    5.044120    4.918323   -0.000000    0.000000   -0.000000
    4.000000    5.165322    7.155158    4.427234   -0.000000    0.000000   -0.000000
    4.100000    3.878856    4.660700    5.008978   -0.000000    0.000000   -0.000000
    4.200000    3.323276    3.398508    4.618818   -0.000000    0.000000   -0.000000
    4.300000    2.744404    2.142987    3.264581   -0.000000    0.000000   -0.000000
    4.400000    3.366212    2.192189    2.026319   -0.000000    0.000000   -0.000000
    4.500000    5.919819    5.258086    3.733110   -0.000000    0.000000   -0.000000
    4.600000    2.847145    2.443559    1.970138   -0.000000    0.000000   -0.000000
    4.700000    2.180583    1.741676    1.802021   -0.000000    0.000000   -0.000000
    4.800000    1.855293    1.917461    1.756152   -0.000000    0.000000   -0.000000
    4.900000    2.004791    1.037634    2.237640   -0.000000    0.000000   -0.000000
    5.000000    2.014825    1.416378    2.179963   -0.000000    0.000000   -0.000000
    5.100000    1.538578    1.777188    2.045818   -0.000000    0.000000   -0.000000
    5.200000    1.566207    1.377462    1.658014   -0.000000    0.000000   -0.000000
    5.300000    2.853870    1.656760    1.732053   -0.000000    0.000000   -0.000000
    5.400000    1.432535    2.776632    3.061449   -0.000000    0.000000   -0.000000
    5.500000    1.245041    3.137567    2.895021   -0.000000    0.000000   -0.000000
    5.600000    3.304500    3.422943    2.824744   -0.000000    0.000000   -0.000000
    5.700000    3.573789    1.975009    2.623941   -0.000000    0.000000   -0.000000
    5.800000    3.423532    1.642151    3.698994   -0.000000    0.000000   -0.000000
    5.900000    3.355743    1.841311    2.362980   -0.000000    0.000000   -0.000000
    6.000000    0.814252    1.796654    1.048682   -0.000000    0.000000   -0.000000
    6.100000    1.718529    3.884853    3.328203   -0.000000    0.000000   -0.000000
    6.200000    4.957378    5.002524    4.473415   -0.000000    0.000000   -0.000000
    6.300000   10.703574    6.971397    6.805095   -0.000000    0.000000   -0.000000
    6.400000    2.715076    7.098253    3.955266   -0.000000    0.000000   -0.000000
    6.500000    3.395598    2.859130    4.064248   -0.000000    0.000000   -0.000000
    6.600000    3.701315    2.426470    2.737534   -0.000000    0.000000   -0.000000
    6.700000    1.573257    2.089118    1.760168   -0.000000    0.000000   -0.000000
    6.800000    1.456886    1.440042    1.953520   -0.000000    0.000000   -0.000000
    6.900000    1.320537    1.997101    1.649493   -0.000000    0.000000   -0.000000
    7.000000    0.879349    1.021563    1.402426   -0.000000    0.000000   -0.000000
    7.100000    0.810767    0.821773    1.195579   -0.000000    0.000000   -0.000000
    7.200000    1.185661    0.598175    1.414054   -0.000000    0.000000   -0.000000
    7.300000    1.580959    1.130495    0.898320   -0.000000    0.000000   -0.000000
    7.400000    1.540203    1.147451    1.519908   -0.000000    0.000000   -0.000000
    7.500000    0.660780    1.087632    0.468609   -0.000000    0.000000   -0.000000
    7.600000    0.846337    0.965949    0.999954   -0.000000    0.000000   -0.000000
    7.700000    0.786238    0.857736    0.711243   -0.000000    0.000000   -0.000000
    7.800000    1.091824    1.473900    0.915929   -0.000000    0.000000   -0.000000
    7.900000    1.448965    1.103600    1.233532   -0.000000    0.000000   -0.000000
    8.000000    1.411106    1.403273    1.103502   -0.000000    0.000000   -0.000000
    8.100000    1.550301    1.537710    1.504546   -0.000000    0.000000   -0.000000
    8.200000    1.613473    1.207099    1.704473   -0.000000    0.000000   -0.000000
    8.300000    1.745403    1.287118    1.474087   -0.000000    0.000000   -0.000000
    8.400000    1.696062    1.013590    1.706506   -0.000000    0.000000   -0.000000
    8.500000    1.872834    1.400988    1.562258   -0.000000    0.000000   -0.000000
    8.600000    1.636324    2.557212    3.137521   -0.000000    0.000000   -0.000000
    8.700000    2.810131    2.610837    2.650402   -0.000000    0.000000   -0.000000
    8.800000    2.957926    3.092479    3.543386   -0.000000    0.000000   -0.000000
    8.900000    3.371912    3.496712    3.527700   -0.000000    0.000000   -0.000000
    9.000000    4.118402    4.250216    4.706248   -0.000000    0.000000   -0.000000
    9.100000    2.926531    3.752267    3.610664   -0.000000    0.000000   -0.000000
    9.200000    3.486072    3.420939    3.499704   -0.000000    0.000000   -0.000000
    9.300000    4.794706    3.622395    3.428202   -0.000000    0.000000   -0.000000
    9.400000    3.493546    3.170678    4.409750   -0.000000    0.000000   -0.000000
    9.500000    2.592458    2.708466    2.710742   -0.000000    0.000000   -0.000000
    9.600000    2.923893    3.044324    2.644339   -0.000000    0.000000   -0.000000
    9.700000    3.192017    3.304505    3.047787   -0.000000    0.000000   -0.000000
    9.800000    3.597023    3.187642    2.978237   -0.000000    0.000000   -0.000000
    9.900000    4.389027    4.738663    4.061784   -0.000000    0.000000   -0.000000
   10.000000    3.115429    3.055620    2.908585   -0.000000    0.000000   -0.000000
   10.100000    3.317409    3.132978    3.586011   -0.000000    0.000000   -0.000000
   10.200000    3.132993    3.253726    3.041525   -0.000000    0.000000   -0.000000
   10.300000    3.190752    2.956399    3.031013   -0.000000    0.000000   -0.000000
   10.400000    3.354139    3.349041    3.754169   -0.000000    0.000000   -0.000000
   10.500000    3.129482    3.304479    3.184551   -0.000000    0.000000   -0.000000
   10.600000    3.581192    3.464709    3.682707   -0.000000    0.000000   -0.000000
   10.700000    3.990785    4.140726    3.515124   -0.000000    0.000000   -0.000000
   10.800000    3.315335    3.629378    3.399322   -0.000000    0.000000   -0.000000
   10.900000    3.270609    3.390385    3.554593   -0.000000    0.000000   -0.000000
   11.000000    3.600347    3.362899    3.603343   -0.000000    0.000000   -0.000000
   11.100000    3.284990    3.956435    3.551158   -0.000000    0.000000   -0.000000
   11.200000    3.087391    3.738375    3.580822   -0.000000    0.000000   -0.000000
   11.300000    3.369779    3.621089    3.237523   -0.000000    0.000000   -0.000000
   11.400000    2.656043    2.842778    3.133777   -0.000000    0.000000   -0.000000
   11.500000    2.899598    3.361641    3.127378   -0.000000    0.000000   -0.000000
   11.600000    3.157424    2.723848    2.932727   -0.000000    0.000000   -0.000000
   11.700000    3.037413    2.641144    2.818109   -0.000000    0.000000   -0.000000
   11.800000    2.864028    3.103590    2.936823   -0.000000    0.000000   -0.000000
   11.900000    3.050741    2.398514    2.417546   -0.000000    0.000000   -0.000000
   12.000000    3.168542    2.664005    2.783106   -0.000000    0.000000   -0.000000
   12.500000    3.105782    3.303923    3.291259   -0.000000    0.000000   -0.000000
   13.000000    2.897104    2.757210    3.063182   -0.000000    0.000000   -0.000000
   13.500000    2.081963    2.205288    1.906759   -0.000000    0.000000   -0.000000
   14.000000    1.675218    1.803322    1.900518   -0.000000    0.000000   -0.000000
   14.500000    1.589461    1.483325    1.335301   -0.000000    0.000000   -0.000000
   15.000000    1.198850    1.282300    1.236229   -0.000000    0.000000   -0.000000
   15.500000    1.164604    1.070494    1.098589   -0.000000    0.000000   -0.000000
   16.000000    0.960355    0.929929    1.030421   -0.000000    0.000000   -0.000000
   16.500000    1.212357    1.360811    1.235590   -0.000000    0.000000   -0.000000
   17.000000    0.714622    0.737564    0.760145   -0.000000    0.000000   -0.000000
   17.500000    0.907750    1.048024    1.143040   -0.000000    0.000000   -0.000000
   18.000000    0.795450    0.784389    0.807194   -0.000000    0.000000   -0.000000
   18.500000    0.633868    0.739160    0.716128   -0.000000    0.000000   -0.000000
   19.000000    0.676169    0.664356    0.620255   -0.000000    0.000000   -0.000000
   19.500000    0.627645    0.595758    0.645205   -0.000000    0.000000   -0.000000
   20.000000    0.496053    0.593036    0.554394   -0.000000    0.000000   -0.000000
   20.500000    0.494682    0.460055    0.517675   -0.000000    0.000000   -0.000000
   21.000000    0.437584    0.434863    0.418135   -0.000000    0.000000   -0.000000
   21.500000    0.361679    0.329113    0.326243   -0.000000    0.000000   -0.000000
   22.000000    0.287503    0.256666    0.266303   -0.000000    0.000000   -0.000000
   22.500000    0.262156    0.288666    0.301526   -0.000000    0.000000   -0.000000
   23.000000    0.251520    0.241289    0.237857   -0.000000    0.000000   -0.000000
   23.500000    0.191449    0.226111    0.213434   -0.000000    0.000000   -0.000000
   24.000000    0.189859    0.202756    0.200124   -0.000000    0.000000   -0.000000
```

Every transition under 30 eV was moved up by the 0.757 eV that brings the gap to HSE06's, with its dipole kept, and ε₁ was found again. That takes the mean static permittivity from 4.38 to 3.98, with principal values from 3.94 to 4.01.

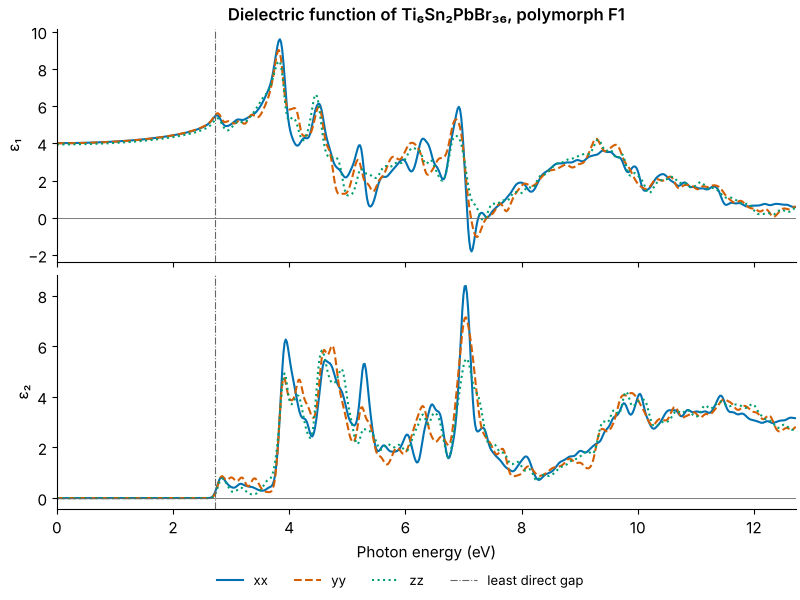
Ordering F1-1 (I222). The real (top) and imaginary (bottom) diagonal parts of the dielectric tensor from independent transitions in r²SCAN+rVV10, moved up by 0.76 eV to HSE06's gap, smoothed by 0.05 eV.

The table gives the tensor that results, in the axes above, each value as a mean over 0.02 eV. The complex index is n + ik = √ε, the absorption coefficient is α = 4πk/λ, and the reflectance face on is |(√ε − 1)/(√ε + 1)|². In the table n, k and α are those of the mean of the tensor's diagonal, and R is the mean over its three principal polarisations.

| Energy (eV) | ε₁ xx | ε₁ yy | ε₁ zz | ε₂ xx | ε₂ yy | ε₂ zz | n | k | α (1/µm) | R (%) |
| --- | --- | --- | --- | --- | --- | --- | --- | --- | --- | --- |
| 0.0 | 4.01 | 4.00 | 3.94 | 0.00 | 0.00 | 0.00 | 1.996 | 0.000 | 0.00 | 11.1 |
| 0.5 | 4.03 | 4.02 | 3.96 | 0.00 | 0.00 | 0.00 | 2.001 | 0.000 | 0.00 | 11.1 |
| 1.0 | 4.10 | 4.09 | 4.02 | 0.00 | 0.00 | 0.00 | 2.017 | 0.000 | 0.00 | 11.4 |
| 1.5 | 4.22 | 4.22 | 4.14 | 0.00 | 0.00 | 0.00 | 2.047 | 0.000 | 0.00 | 11.8 |
| 1.8 | 4.33 | 4.33 | 4.24 | 0.00 | 0.00 | 0.00 | 2.074 | 0.000 | 0.00 | 12.2 |
| 1.9 | 4.38 | 4.38 | 4.29 | 0.00 | 0.00 | 0.00 | 2.085 | 0.000 | 0.00 | 12.4 |
| 2.0 | 4.43 | 4.43 | 4.33 | 0.00 | 0.00 | 0.00 | 2.097 | 0.000 | 0.00 | 12.5 |
| 2.1 | 4.49 | 4.49 | 4.39 | 0.00 | 0.00 | 0.00 | 2.111 | 0.000 | 0.00 | 12.8 |
| 2.2 | 4.56 | 4.56 | 4.45 | 0.00 | 0.00 | 0.00 | 2.127 | 0.000 | 0.00 | 13.0 |
| 2.3 | 4.63 | 4.64 | 4.52 | 0.00 | 0.00 | 0.00 | 2.145 | 0.000 | 0.00 | 13.2 |
| 2.4 | 4.73 | 4.74 | 4.61 | 0.00 | 0.00 | 0.00 | 2.166 | 0.000 | 0.00 | 13.6 |
| 2.5 | 4.84 | 4.86 | 4.71 | 0.00 | 0.00 | 0.00 | 2.192 | 0.000 | 0.00 | 13.9 |
| 2.6 | 5.01 | 5.03 | 4.85 | 0.00 | 0.00 | 0.00 | 2.228 | 0.000 | 0.00 | 14.5 |
| 2.7 | 5.34 | 5.35 | 5.11 | 0.00 | 0.00 | 0.00 | 2.294 | 0.000 | 0.00 | 15.4 |
| 2.8 | 5.63 | 5.96 | 5.63 | 1.18 | 0.68 | 0.82 | 2.403 | 0.187 | 5.29 | 17.3 |
| 2.9 | 4.84 | 5.11 | 4.75 | 0.57 | 0.53 | 0.84 | 2.218 | 0.145 | 4.27 | 14.5 |
| 3.0 | 5.01 | 5.14 | 4.88 | 0.35 | 1.05 | 0.16 | 2.241 | 0.117 | 3.55 | 14.8 |
| 3.1 | 5.50 | 5.12 | 5.16 | 0.29 | 0.35 | 0.14 | 2.294 | 0.056 | 1.76 | 15.5 |
| 3.2 | 5.14 | 4.83 | 4.99 | 0.66 | 1.42 | 0.34 | 2.240 | 0.180 | 5.83 | 15.0 |
| 3.3 | 5.25 | 5.32 | 5.24 | 0.50 | 0.15 | 0.07 | 2.296 | 0.052 | 1.73 | 15.5 |
| 3.4 | 5.44 | 5.24 | 5.71 | 0.32 | 0.80 | 0.12 | 2.339 | 0.088 | 3.02 | 16.2 |
| 3.5 | 5.95 | 5.43 | 6.25 | 0.41 | 0.36 | 0.21 | 2.424 | 0.067 | 2.38 | 17.3 |
| 3.6 | 6.59 | 6.11 | 6.65 | 0.22 | 0.16 | 0.54 | 2.540 | 0.061 | 2.21 | 19.0 |
| 3.7 | 7.11 | 7.00 | 7.22 | 0.29 | 0.16 | 0.62 | 2.668 | 0.067 | 2.52 | 20.7 |
| 3.8 | 9.44 | 9.40 | 8.14 | 1.23 | 1.13 | 1.80 | 3.008 | 0.230 | 8.88 | 25.4 |
| 3.9 | 9.58 | 6.63 | 7.59 | 7.25 | 5.84 | 7.38 | 3.033 | 1.125 | 44.46 | 30.7 |
| 4.0 | 4.30 | 6.07 | 5.23 | 4.61 | 3.41 | 2.91 | 2.403 | 0.758 | 30.73 | 21.2 |
| 4.1 | 4.16 | 6.00 | 5.29 | 4.78 | 3.04 | 4.09 | 2.414 | 0.823 | 34.20 | 22.1 |
| 4.2 | 4.29 | 3.78 | 3.69 | 3.08 | 4.97 | 4.40 | 2.194 | 0.945 | 40.23 | 21.0 |
| 4.3 | 4.51 | 4.62 | 4.63 | 3.62 | 3.94 | 2.53 | 2.267 | 0.742 | 32.34 | 19.3 |
| 4.4 | 5.21 | 4.71 | 6.03 | 2.13 | 2.76 | 1.77 | 2.354 | 0.471 | 21.02 | 18.1 |
| 4.5 | 6.15 | 6.49 | 6.68 | 3.49 | 3.20 | 6.03 | 2.660 | 0.797 | 36.35 | 24.2 |
| 4.6 | 4.43 | 3.89 | 3.43 | 7.03 | 6.92 | 5.94 | 2.410 | 1.376 | 64.14 | 28.7 |
| 4.7 | 3.95 | 4.66 | 2.80 | 5.78 | 5.33 | 4.59 | 2.267 | 1.154 | 55.00 | 24.5 |
| 4.8 | 2.88 | 0.83 | 3.07 | 4.87 | 6.11 | 4.67 | 1.993 | 1.309 | 63.67 | 25.8 |
| 4.9 | 2.64 | 1.32 | 3.04 | 6.04 | 4.10 | 6.67 | 2.049 | 1.366 | 67.85 | 26.5 |
| 5.0 | 1.84 | 0.97 | 1.24 | 3.64 | 2.97 | 3.74 | 1.589 | 1.085 | 54.97 | 19.5 |
| 5.1 | 2.61 | 2.18 | 1.07 | 3.11 | 1.87 | 2.78 | 1.611 | 0.803 | 41.50 | 14.2 |
| 5.2 | 4.24 | 3.94 | 2.78 | 2.55 | 2.70 | 1.45 | 1.992 | 0.560 | 29.53 | 13.8 |
| 5.3 | 1.58 | 1.62 | 1.80 | 7.56 | 2.72 | 2.62 | 1.772 | 1.213 | 65.14 | 20.8 |
| 5.4 | 0.75 | 1.49 | 2.30 | 3.63 | 3.44 | 3.05 | 1.614 | 1.045 | 57.18 | 19.1 |
| 5.5 | 1.62 | 1.66 | 1.92 | 1.46 | 1.37 | 2.58 | 1.455 | 0.619 | 34.50 | 9.1 |
| 5.6 | 2.55 | 2.00 | 2.75 | 2.24 | 1.69 | 1.94 | 1.666 | 0.587 | 33.34 | 10.6 |
| 5.7 | 2.22 | 2.86 | 2.24 | 1.74 | 1.25 | 1.97 | 1.641 | 0.504 | 29.11 | 9.5 |
| 5.8 | 2.68 | 3.40 | 2.55 | 1.79 | 1.78 | 1.59 | 1.764 | 0.487 | 28.65 | 10.5 |
| 5.9 | 3.03 | 2.83 | 2.70 | 2.05 | 2.08 | 2.24 | 1.791 | 0.593 | 35.47 | 12.0 |
| 6.0 | 3.51 | 3.69 | 3.18 | 2.60 | 1.67 | 2.06 | 1.938 | 0.545 | 33.13 | 13.3 |
| 6.1 | 2.28 | 4.02 | 4.00 | 2.21 | 2.70 | 1.93 | 1.944 | 0.586 | 36.24 | 14.0 |
| 6.2 | 3.00 | 3.73 | 3.91 | 1.17 | 3.76 | 2.92 | 1.994 | 0.656 | 41.24 | 15.0 |
| 6.3 | 5.01 | 3.19 | 3.14 | 2.51 | 4.05 | 4.19 | 2.120 | 0.845 | 53.94 | 19.6 |
| 6.4 | 4.41 | 2.34 | 3.20 | 3.20 | 2.71 | 2.75 | 1.964 | 0.735 | 47.68 | 15.9 |
| 6.5 | 2.00 | 2.38 | 2.00 | 2.99 | 2.30 | 3.58 | 1.698 | 0.871 | 57.38 | 15.6 |
| 6.6 | 1.96 | 3.32 | 1.78 | 3.73 | 3.07 | 3.26 | 1.796 | 0.934 | 62.48 | 17.8 |
| 6.7 | 2.00 | 3.37 | 2.18 | 1.59 | 2.86 | 1.54 | 1.693 | 0.591 | 40.10 | 10.7 |
| 6.8 | 5.22 | 5.14 | 4.58 | 2.71 | 1.87 | 1.11 | 2.270 | 0.417 | 28.76 | 16.5 |
| 6.9 | 6.44 | 5.77 | 4.80 | 3.50 | 4.85 | 2.99 | 2.499 | 0.756 | 52.90 | 22.0 |
| 7.0 | 3.44 | 4.25 | 4.02 | 10.92 | 7.23 | 5.40 | 2.517 | 1.560 | 110.66 | 31.4 |
| 7.1 | -2.49 | 1.29 | 1.78 | 7.27 | 6.29 | 5.24 | 1.797 | 1.743 | 125.41 | 34.3 |
| 7.2 | -0.60 | -0.49 | 1.07 | 2.04 | 3.94 | 4.22 | 1.303 | 1.305 | 95.25 | 27.6 |
| 7.3 | 0.32 | -0.32 | -0.69 | 2.31 | 2.52 | 3.30 | 1.115 | 1.215 | 89.86 | 24.8 |
| 7.4 | -0.60 | -0.04 | -0.12 | 2.63 | 2.36 | 1.78 | 1.004 | 1.123 | 84.26 | 23.8 |
| 7.5 | 0.35 | 0.08 | 1.06 | 1.96 | 1.94 | 1.95 | 1.120 | 0.871 | 66.22 | 15.4 |
| 7.6 | 0.79 | 0.97 | 0.66 | 1.58 | 1.60 | 1.73 | 1.147 | 0.713 | 54.93 | 10.4 |
| 7.7 | 0.87 | 0.23 | 1.06 | 1.46 | 2.86 | 2.15 | 1.223 | 0.882 | 68.80 | 14.4 |
| 7.8 | 1.10 | 0.74 | 1.02 | 1.35 | 0.80 | 1.28 | 1.105 | 0.519 | 41.00 | 6.1 |
| 7.9 | 1.92 | 1.38 | 1.40 | 1.17 | 0.88 | 1.61 | 1.333 | 0.458 | 36.64 | 5.9 |
| 8.0 | 1.86 | 1.72 | 1.07 | 1.42 | 1.01 | 1.30 | 1.329 | 0.468 | 37.96 | 6.2 |
| 8.1 | 1.52 | 1.78 | 1.78 | 1.86 | 1.38 | 0.99 | 1.396 | 0.505 | 41.45 | 7.1 |
| 8.2 | 1.35 | 1.60 | 1.20 | 1.14 | 1.31 | 0.71 | 1.249 | 0.422 | 35.05 | 4.6 |
| 8.3 | 2.05 | 2.04 | 2.47 | 0.59 | 0.80 | 0.58 | 1.495 | 0.219 | 18.43 | 4.7 |
| 8.4 | 2.45 | 2.38 | 2.22 | 1.03 | 0.94 | 1.03 | 1.566 | 0.319 | 27.18 | 6.3 |
| 8.5 | 2.59 | 2.52 | 2.59 | 1.06 | 1.17 | 0.89 | 1.634 | 0.319 | 27.46 | 7.2 |
| 8.6 | 2.96 | 2.61 | 2.94 | 1.21 | 1.15 | 1.05 | 1.717 | 0.331 | 28.83 | 8.3 |
| 8.7 | 2.83 | 2.70 | 2.89 | 1.35 | 1.26 | 1.43 | 1.720 | 0.391 | 34.49 | 8.9 |
| 8.8 | 3.04 | 2.85 | 3.26 | 1.72 | 1.70 | 1.48 | 1.804 | 0.452 | 40.35 | 10.6 |
| 8.9 | 3.01 | 2.60 | 3.15 | 1.50 | 1.26 | 1.30 | 1.752 | 0.386 | 34.85 | 9.3 |
| 9.0 | 3.20 | 3.01 | 3.31 | 2.18 | 1.62 | 1.68 | 1.849 | 0.494 | 45.05 | 11.6 |
| 9.1 | 3.13 | 3.07 | 3.57 | 1.61 | 1.11 | 1.87 | 1.852 | 0.413 | 38.13 | 10.8 |
| 9.2 | 3.44 | 3.74 | 3.37 | 2.06 | 1.23 | 1.73 | 1.925 | 0.435 | 40.54 | 12.1 |
| 9.3 | 3.42 | 4.64 | 4.43 | 2.58 | 2.66 | 2.12 | 2.122 | 0.579 | 54.59 | 15.9 |
| 9.4 | 3.90 | 3.55 | 3.64 | 2.67 | 3.13 | 3.26 | 2.058 | 0.733 | 69.88 | 16.8 |
| 9.5 | 3.56 | 3.71 | 3.79 | 2.50 | 2.38 | 2.71 | 2.020 | 0.625 | 60.22 | 15.1 |
| 9.6 | 3.21 | 3.89 | 3.21 | 3.31 | 2.94 | 3.87 | 2.031 | 0.830 | 80.73 | 17.9 |
| 9.7 | 3.82 | 3.71 | 3.60 | 3.08 | 3.82 | 2.70 | 2.075 | 0.771 | 75.77 | 17.4 |
| 9.8 | 2.17 | 3.02 | 2.66 | 3.58 | 3.92 | 4.68 | 1.930 | 1.053 | 104.55 | 20.4 |
| 9.9 | 2.96 | 2.25 | 2.27 | 3.03 | 4.91 | 3.35 | 1.871 | 1.005 | 100.88 | 19.2 |
| 10.0 | 2.92 | 1.31 | 2.13 | 3.79 | 3.85 | 4.17 | 1.815 | 1.084 | 109.90 | 20.6 |
| 10.1 | 0.96 | 1.56 | 2.19 | 3.07 | 3.58 | 4.15 | 1.658 | 1.086 | 111.17 | 19.7 |
| 10.2 | 1.29 | 1.49 | 1.07 | 2.95 | 2.93 | 3.17 | 1.510 | 0.999 | 103.30 | 17.3 |
| 10.3 | 2.22 | 2.22 | 1.89 | 2.62 | 2.76 | 2.77 | 1.666 | 0.816 | 85.17 | 14.3 |
| 10.4 | 2.42 | 1.93 | 2.14 | 2.87 | 3.09 | 2.91 | 1.706 | 0.866 | 91.23 | 15.5 |
| 10.5 | 2.27 | 2.09 | 1.99 | 3.49 | 2.84 | 2.89 | 1.711 | 0.899 | 95.68 | 16.1 |
| 10.6 | 1.85 | 2.24 | 2.10 | 3.19 | 3.40 | 3.23 | 1.723 | 0.950 | 102.11 | 17.2 |
| 10.7 | 1.41 | 1.41 | 1.73 | 3.30 | 3.15 | 3.60 | 1.612 | 1.039 | 112.69 | 18.4 |
| 10.8 | 2.09 | 1.86 | 2.00 | 3.13 | 3.06 | 3.46 | 1.697 | 0.947 | 103.71 | 16.9 |
| 10.9 | 1.45 | 1.84 | 1.60 | 3.39 | 3.25 | 3.54 | 1.643 | 1.034 | 114.19 | 18.4 |
| 11.0 | 1.68 | 1.54 | 1.69 | 3.69 | 3.73 | 3.31 | 1.669 | 1.071 | 119.44 | 19.3 |
| 11.1 | 1.63 | 1.93 | 2.04 | 3.33 | 3.07 | 3.58 | 1.686 | 0.987 | 111.09 | 17.7 |
| 11.2 | 1.16 | 1.45 | 1.26 | 3.59 | 3.38 | 3.76 | 1.596 | 1.121 | 127.22 | 20.2 |
| 11.3 | 1.74 | 1.82 | 1.71 | 3.51 | 3.37 | 3.77 | 1.690 | 1.050 | 120.31 | 18.9 |
| 11.4 | 1.74 | 1.68 | 1.45 | 4.21 | 3.60 | 3.79 | 1.705 | 1.134 | 131.00 | 20.7 |
| 11.5 | 0.52 | 1.15 | 0.88 | 3.84 | 3.90 | 3.72 | 1.544 | 1.238 | 144.30 | 22.9 |
| 11.6 | 0.96 | 1.03 | 1.19 | 3.21 | 3.86 | 3.67 | 1.548 | 1.156 | 135.88 | 20.9 |
| 11.7 | 0.63 | 0.83 | 0.97 | 3.21 | 3.56 | 3.77 | 1.486 | 1.182 | 140.13 | 21.6 |
| 11.8 | 0.72 | 0.99 | 0.75 | 3.42 | 3.69 | 3.73 | 1.504 | 1.201 | 143.62 | 22.0 |
| 11.9 | 0.59 | 0.66 | 0.90 | 3.13 | 3.47 | 3.55 | 1.445 | 1.171 | 141.25 | 21.4 |
| 12.0 | 0.61 | 0.57 | 0.49 | 3.03 | 3.25 | 3.92 | 1.415 | 1.202 | 146.16 | 22.1 |
| 12.1 | 0.73 | 0.10 | 0.23 | 2.95 | 3.38 | 3.33 | 1.341 | 1.202 | 147.39 | 22.6 |
| 12.2 | 0.90 | 0.61 | 0.16 | 3.12 | 3.17 | 3.00 | 1.361 | 1.138 | 140.69 | 20.9 |
| 12.3 | 0.59 | 0.08 | 0.26 | 2.94 | 3.40 | 3.13 | 1.320 | 1.197 | 149.19 | 22.5 |
| 12.4 | 0.67 | 0.20 | 0.24 | 2.99 | 2.49 | 2.61 | 1.244 | 1.084 | 136.24 | 20.1 |
| 12.5 | 0.60 | 0.52 | 0.42 | 3.04 | 2.59 | 2.95 | 1.307 | 1.094 | 138.54 | 19.8 |
| 12.6 | 0.71 | 0.30 | 0.18 | 3.16 | 2.72 | 2.66 | 1.279 | 1.113 | 142.12 | 20.6 |
| 12.7 | 0.57 | 0.72 | 0.61 | 3.21 | 2.80 | 2.77 | 1.347 | 1.086 | 139.76 | 19.4 |
| 13.0 | 0.21 | 0.49 | 0.42 | 3.77 | 3.16 | 3.12 | 1.368 | 1.225 | 161.36 | 22.9 |
| 13.5 | -0.27 | -0.22 | -0.05 | 2.89 | 3.06 | 2.80 | 1.171 | 1.244 | 170.26 | 25.2 |
| 14.0 | -0.73 | -0.88 | -0.89 | 2.55 | 2.34 | 2.56 | 0.945 | 1.315 | 186.60 | 31.5 |
| 14.5 | -0.58 | -0.75 | -0.80 | 2.08 | 2.04 | 2.06 | 0.857 | 1.203 | 176.82 | 30.0 |
| 15.0 | -0.48 | -0.54 | -0.53 | 1.57 | 1.56 | 1.59 | 0.754 | 1.042 | 158.42 | 27.5 |
| 15.5 | -0.61 | -0.55 | -0.39 | 1.18 | 1.26 | 1.29 | 0.645 | 0.965 | 151.57 | 29.2 |
| 16.0 | -0.16 | -0.27 | -0.13 | 1.34 | 1.34 | 1.55 | 0.786 | 0.896 | 145.28 | 21.4 |
| 16.5 | -0.29 | -0.23 | -0.26 | 0.96 | 1.09 | 0.94 | 0.620 | 0.803 | 134.22 | 24.2 |
| 17.0 | -0.10 | 0.00 | 0.02 | 0.88 | 0.90 | 0.95 | 0.664 | 0.684 | 117.78 | 18.0 |
| 17.5 | -0.25 | -0.26 | -0.27 | 0.79 | 0.85 | 0.86 | 0.551 | 0.754 | 133.65 | 25.9 |
| 18.0 | -0.05 | 0.03 | -0.02 | 0.88 | 0.83 | 0.85 | 0.648 | 0.657 | 119.84 | 17.7 |
| 18.5 | -0.10 | -0.10 | -0.03 | 0.76 | 0.75 | 0.73 | 0.581 | 0.642 | 120.41 | 20.2 |
| 19.0 | -0.01 | -0.03 | -0.01 | 0.70 | 0.76 | 0.73 | 0.597 | 0.610 | 117.41 | 18.3 |
| 19.5 | 0.03 | -0.05 | -0.03 | 0.67 | 0.71 | 0.67 | 0.577 | 0.591 | 116.89 | 18.6 |
| 20.0 | 0.00 | -0.02 | 0.04 | 0.57 | 0.62 | 0.63 | 0.553 | 0.548 | 111.02 | 18.5 |
| 20.5 | 0.02 | 0.07 | 0.00 | 0.56 | 0.55 | 0.60 | 0.549 | 0.518 | 107.62 | 17.7 |
| 21.0 | 0.13 | 0.03 | 0.08 | 0.44 | 0.51 | 0.51 | 0.535 | 0.455 | 96.74 | 16.5 |
| 21.5 | 0.11 | 0.07 | 0.04 | 0.44 | 0.43 | 0.43 | 0.505 | 0.428 | 93.24 | 17.5 |
| 22.0 | 0.11 | 0.12 | 0.09 | 0.44 | 0.34 | 0.38 | 0.503 | 0.386 | 86.01 | 16.5 |
| 22.5 | 0.14 | 0.19 | 0.15 | 0.34 | 0.35 | 0.31 | 0.516 | 0.324 | 74.00 | 14.2 |
| 23.0 | 0.21 | 0.22 | 0.24 | 0.26 | 0.27 | 0.29 | 0.533 | 0.253 | 59.02 | 11.7 |
| 23.5 | 0.26 | 0.21 | 0.21 | 0.33 | 0.31 | 0.30 | 0.554 | 0.283 | 67.45 | 11.3 |
| 24.0 | 0.24 | 0.24 | 0.24 | 0.22 | 0.22 | 0.21 | 0.531 | 0.204 | 49.56 | 11.0 |
| 24.5 | 0.29 | 0.28 | 0.27 | 0.21 | 0.19 | 0.22 | 0.560 | 0.183 | 45.44 | 9.2 |
| 25.0 | 0.31 | 0.30 | 0.30 | 0.16 | 0.18 | 0.19 | 0.572 | 0.154 | 39.09 | 8.3 |

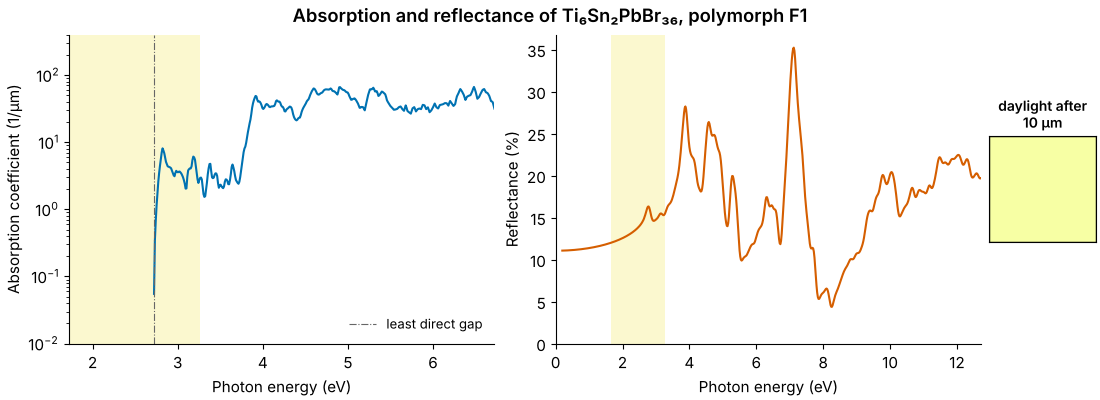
Ordering F1-1 (I222). The absorption coefficient of the mean permittivity (left), and the reflectance face on as a mean over polarisations, smoothed by 0.05 eV (middle), moved up by 0.76 eV to HSE06's gap. Yellow marks the visible range. The square is the colour of daylight after 10 µm of the crystal, with no loss to reflection.

Daylight that has passed 10 µm of the crystal has the CIELAB coordinates L* 100, a* -20, b* 45, which is yellow-green. With no shift it has L* 23, a* 67, b* 40, which is dark red. Daylight and the eye are the CIE's standards, D65 and the observer of 1931.

These are the most prominent peaks of the mean ε₂ between bands below 13 eV, after smoothing by 0.1 eV. The shares are those of the transitions within 0.25 eV of each, by the shells on which they start and end.

| Energy (eV) | ε₂ | Largest shares |
| --- | --- | --- |
| 3.98 | 4.45 | Br p → Ti d 72% and Br p → Br p 19% |
| 4.66 | 5.25 | Br p → Ti d 62% and Br p → Br p 24% |
| 6.42 | 3.05 | Br p → Ti d 57%, Br p → Br p 17% and Ti d → Ti d 10% |
| 7.04 | 5.89 | Br p → Ti d 38% and Br p → Br p 23% |
| 9.86 | 3.81 | Br p → Br p 24%, Br p → Br d 21% and Br p → Br s 17% |
| 11.46 | 3.76 | Br p → Br d 36%, Br p → Br p 23% and Br p → Ti d 9% |

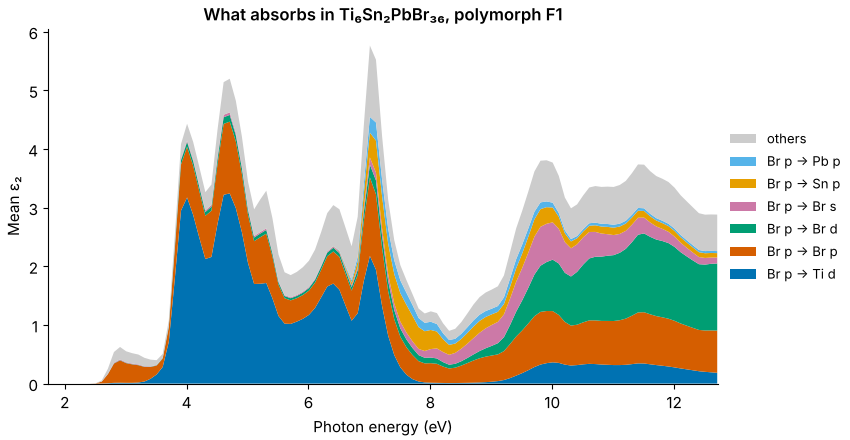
Ordering F1-1 (I222). The mean ε₂, moved up by 0.76 eV to HSE06's gap, smoothed by 0.1 eV and split by the shells on which its transitions start and end. The shares are those at the coarser mesh's points, by the states' weights in the atoms' spheres.

#### Energy loss and films

A fast electron loses energy in proportion to −Im(1/ε), which peaks at a plasmon, where ε₁ passes through zero. A peak at which ε₁ stays far from zero comes from transitions between bands, and the main plasmon can lie above the range shown. Local fields, which are left out, move such peaks, and transitions above 30 eV count here only by their static part.

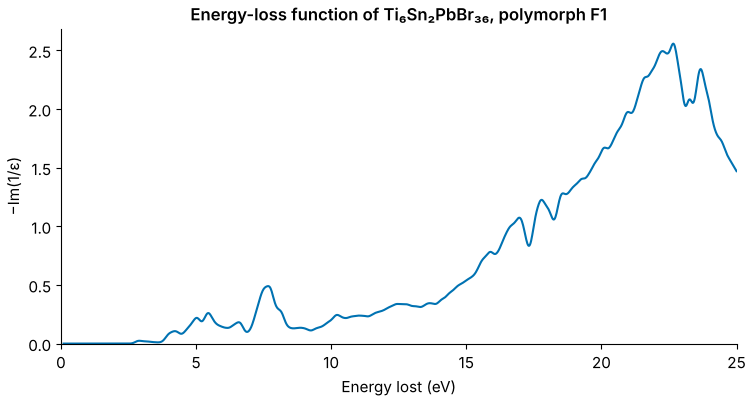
Ordering F1-1 (I222). The loss function of the mean permittivity, as fast electrons would see it at small angles, moved up by 0.76 eV to HSE06's gap, smoothed by 0.1 eV.

| Peak (eV) | −Im(1/ε) | ε₁ there | ε₂ there |
| --- | --- | --- | --- |
| 7.66 | 0.49 | 0.97 | 1.65 |
| 22.66 | 2.56 | 0.14 | 0.31 |
| 23.68 | 2.34 | 0.19 | 0.27 |

A free-standing film of thickness d passes the share |(1 − r²) e^(iδ) / (1 − r² e^(2iδ))|² of the light, with r = (√ε − 1)/(√ε + 1) and δ = 2π √ε d/λ. The table gives it in %, for the mean permittivity.

| Wavelength (nm) | 50 nm | 200 nm | 1000 nm |
| --- | --- | --- | --- |
| 193 | 6.9 | 0.0 | 0.0 |
| 248 | 6.2 | 0.0 | 0.0 |
| 355 | 53.8 | 42.0 | 7.1 |
| 405 | 50.2 | 40.3 | 3.5 |
| 486 | 57.0 | 81.6 | 94.2 |
| 589 | 64.6 | 60.9 | 85.1 |
| 656 | 68.8 | 73.4 | 66.0 |
| 1064 | 84.3 | 78.6 | 84.1 |
| 1550 | 91.8 | 63.7 | 65.6 |
| 2500 | 96.6 | 71.3 | 66.3 |

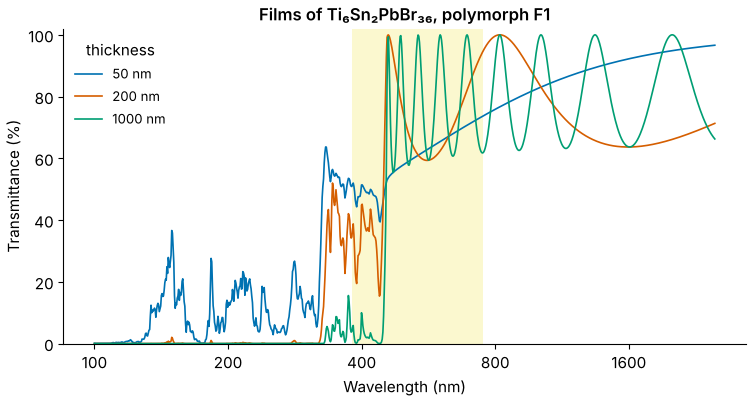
Ordering F1-1 (I222). The transmittance of free-standing films of fine grains, with their interference fringes, moved up by 0.76 eV to HSE06's gap. Yellow marks the visible range.

#### Refractive index

Under the gap the principal indices are the roots of the tensor's eigenvalues, and the birefringence is the greatest less the least. The lattice's part, which lowers the index in the infrared, is left out.

| Wavelength (nm) | Least | Middle | Greatest | Mean | Birefringence |
| --- | --- | --- | --- | --- | --- |
| 486 | 2.186 | 2.218 | 2.223 | 2.209 | 0.038 |
| 589 | 2.096 | 2.119 | 2.120 | 2.112 | 0.025 |
| 656 | 2.069 | 2.091 | 2.091 | 2.084 | 0.022 |
| 1064 | 2.014 | 2.031 | 2.032 | 2.026 | 0.019 |
| 1550 | 1.998 | 2.015 | 2.016 | 2.010 | 0.018 |
| 2500 | 1.990 | 2.006 | 2.008 | 2.001 | 0.017 |
| 5000 | 1.986 | 2.002 | 2.004 | 1.997 | 0.017 |

The Abbe number is (n₅₈₉ − 1)/(n₄₈₆ − n₆₅₆) = 1.1117/0.12518 = 9. Infrared phonons and excitons, which are missing, would both lower it.

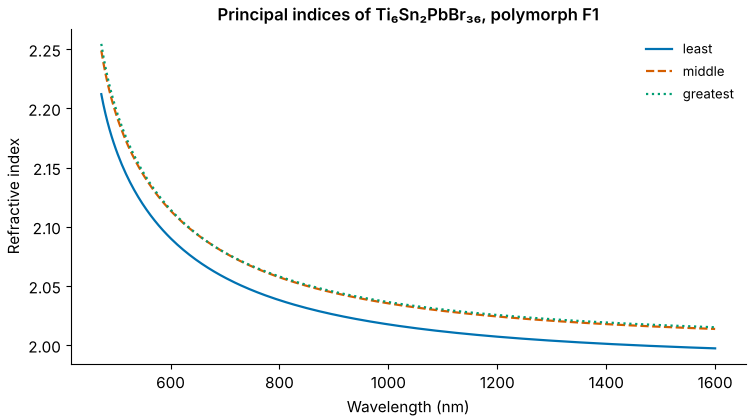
Ordering F1-1 (I222). The three principal refractive indices where the crystal doesn't absorb by direct transitions, moved up by 0.76 eV to HSE06's gap. The lattice's part is left out.

Up to 2.04 eV the mean permittivity fits Sellmeier's form n² = 2.5642 + 1.4208 λ²/(λ² − 0.08654), with λ in µm, and misses by 2.9e-04 as a root mean square. From it come the group index, n − λ dn/dλ, and the dispersion of the group velocity, λ³/(2πc²) d²n/dλ². The lattice's part, which turns the dispersion negative in the infrared, is left out.

| Wavelength (nm) | Index | Group index | Dispersion (fs²/mm) |
| --- | --- | --- | --- |
| 656 | 2.084 | 2.299 | 974 |
| 1064 | 2.025 | 2.088 | 391 |
| 1550 | 2.010 | 2.037 | 236 |
| 2500 | 2.001 | 2.011 | 137 |

#### Excitons

The gap is indirect, so this is the exciton between the two band edges, and not the one that light makes directly. The band structure's run gave the edges' curvatures along x, y and z, as inverse masses in units of the free electron's: 0.766, -0.420, 0.504 for holes and 0.294, 0.073, 0.073 for electrons. Their means are 0.283 and 0.147, so the reduced mass is μ = 1/(0.283 + 0.147) = 2.326. With the electronic permittivity ε = 3.98, the hydrogen model binds an exciton by 13.606 eV × μ/ε² = 1993 meV, at a radius of 0.529 Å × ε/μ = 0.9 Å. That radius is under 8 Å, the least at which the model is trusted here, so the number only says that the exciton is tightly bound.

#### As a solar absorber

A film of thickness d with a mirror behind it absorbs the share 1 − exp(−2αd) of each energy in the standard spectrum AM1.5G (ASTM G173, 1000 W/m²), which gives its short-circuit current J. Its dark current is taken as the emission of a perfect absorber with its gap of 2.7152 eV, without spin–orbit coupling, at 300 K: J₀ = 2πq (kT)³ (x² + 2x + 2) exp(−x)/(h³c²) = 7.49e-40 mA/cm², with q the electron's charge and x the gap over kT. So a weak edge lowers the current, and isn't allowed to raise the open-circuit voltage, V = kT ln(J/J₀ + 1)/q. The efficiency is the greatest power on the diode's curve, J × V × the fill factor, over the sunlight's. All the sunlight above the gap would give 3.8 mA/cm² and 8.6%, which is Shockley and Queisser's limit. Defects, reflection and transport are left out.

| Thickness (nm) | J (mA/cm²) | Share of the light above the gap (%) | V (V) | Fill factor | Efficiency (%) |
| --- | --- | --- | --- | --- | --- |
| 50 | 1.16 | 30 | 2.333 | 0.940 | 2.5 |
| 100 | 1.88 | 49 | 2.345 | 0.940 | 4.1 |
| 200 | 2.70 | 70 | 2.355 | 0.940 | 6.0 |
| 500 | 3.45 | 90 | 2.361 | 0.940 | 7.7 |
| 1000 | 3.65 | 95 | 2.362 | 0.940 | 8.1 |
| 2000 | 3.72 | 97 | 2.363 | 0.940 | 8.3 |
| 5000 | 3.77 | 98 | 2.363 | 0.940 | 8.4 |

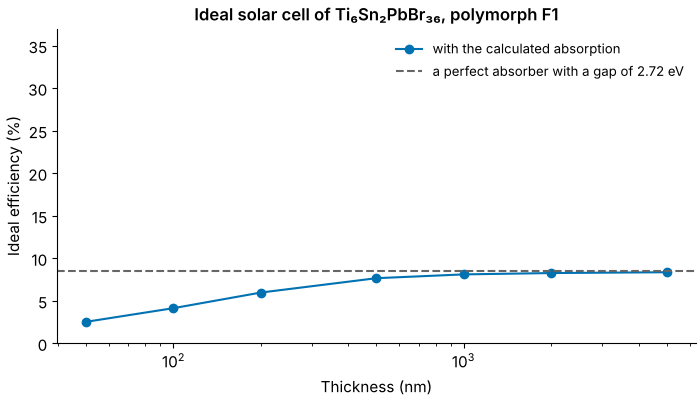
Ordering F1-1 (I222). An ideal solar cell's efficiency against the film's thickness, with two passes of the light and a perfect absorber's dark current.

#### Error bars

Each value was found again from the coarser mesh's spectrum, and with the gap raised by its own error bar. Its error bar is the root of the sum of the two changes' squares. That covers the sampling of the Brillouin zone alone. The last column has each value with r²SCAN+rVV10's own gap, and so shows how much it hangs on the functional. Neither covers excitons, local fields or the lattice's motion.

|  | Finer mesh | Coarser mesh | Gap raised by its error bar | ± | With no shift |
| --- | --- | --- | --- | --- | --- |
| Mean electronic permittivity after the shift | 3.985 | 3.922 | 3.984 | 0.062 | 4.377 |
| Least principal permittivity | 3.941 | 3.877 | 3.940 | 0.064 | 4.322 |
| Greatest principal permittivity | 4.010 | 3.948 | 4.009 | 0.062 | 4.406 |
| Mean index at 589 nm | 2.1117 | 2.0942 | 2.1114 | 0.0175 | – |
| Birefringence at 589 nm without local fields | 0.0247 | 0.0262 | 0.0247 | 0.0015 | – |
| Abbe number | 8.9 | 8.8 | 8.9 | 0.1 | – |
| Energy at which absorption first reaches 1 per µm (eV) | 2.749 | 2.742 | 2.751 | 0.007 | 2.001 |
| Absorption 0.5 eV above the least direct gap (1/µm) | 3.47 | 4.44 | 3.47 | 0.97 | 2.59 |
| Absorption 1 eV above the least direct gap (1/µm) | 2.45 | 3.52 | 2.45 | 1.07 | 1.92 |
| Ideal solar efficiency of a 500 nm film (%) | 7.66 | 7.73 | 7.64 | 0.07 | 20.81 |
| Ideal solar efficiency of a 2 µm film (%) | 8.27 | 8.32 | 8.25 | 0.05 | 23.16 |
| Solar limit of a perfect absorber with the same gap (%) | 8.55 | 8.55 | 8.53 | 0.02 | 23.74 |
| Reflectance at 589 nm (%) | 12.76 | 12.51 | 12.76 | 0.26 | 14.91 |

The error bar of HSE06's gaps is the 0.0013 eV between its two meshes, and covers the mesh alone.

### Ordering F1-18 (P1)

#### Set-up

The cell has 45 atoms, and these vectors in Å, which fix the axes x, y and z and all fractional coordinates: a₁ = (11.0351, -0.0042, -0.0024); a₂ = (5.5084, 11.8563, 0.0042); a₃ = (5.5093, 0.1129, 11.8715). The ground state is that of r²SCAN+rVV10 in VASP, at 600 eV on a 2×2×2 mesh, with 368 valence electrons.

```
       N       E                     dE             d eps       ncg     rms          rms(c)
DAV:   1    -0.714990696351E+03   -0.71499E+03   -0.75295E+00  6568   0.192E+01    0.591E+00
DAV:   2    -0.714785382281E+03    0.20531E+00   -0.26678E+00  6848   0.200E+01    0.604E+00
DAV:   3    -0.714030506902E+03    0.75488E+00   -0.61106E-01  7280   0.127E+01    0.102E+00
DAV:   4    -0.714062020763E+03   -0.31514E-01   -0.13225E-01  7232   0.202E+00    0.514E-01
DAV:   5    -0.714061613758E+03    0.40700E-03   -0.29820E-02  7200   0.130E+00    0.347E-01
DAV:   6    -0.714060945299E+03    0.66846E-03   -0.52861E-03  7192   0.640E-01    0.186E-01
DAV:   7    -0.714060628609E+03    0.31669E-03   -0.16431E-03  7056   0.343E-01    0.101E-01
DAV:   8    -0.714060586715E+03    0.41894E-04   -0.34634E-04  6864   0.206E-01    0.212E-02
DAV:   9    -0.714060569394E+03    0.17321E-04   -0.42921E-05  3440   0.494E-02    0.858E-03
DAV:  10    -0.714060556978E+03    0.12416E-04   -0.20099E-05  2880   0.578E-02
   1 F= -.71406056E+03 E0= -.71406056E+03  d E =-.185005E-24
```

Its density was then held while many empty bands were found on other meshes. ε₂ is the sum of the squared dipoles of all the vertical transitions at each energy, integrated by tetrahedra, and ε₁ follows from it by the Kramers–Kronig relation. This treats electrons and holes as independent, so it has no excitons, no local fields and no transitions that need a phonon. These are the optical run's main settings.

```
ENCUT = 600
NBANDS = 608
ISMEAR = -5
SIGMA = 0.03
METAGGA = R2SCAN
LUSE_VDW = True
BPARAM = 11.95
CPARAM = 0.0093
ICHARG = 11
LOPTICS = True
OMEGAMAX = 120
NEDOS = 12001
CSHIFT = 1e-06
```

#### Convergence

On the 2×2×2 mesh VASP's real part begins with the static tensor:

```
  frequency dependent      REAL DIELECTRIC FUNCTION (independent particle, no local field effects) density-density
     E(ev)        X           Y           Z          XY          YZ          ZX
    0.000000    4.338190    4.289788    4.299694    0.001592   -0.027003   -0.004836
```

On the 3×2×2 mesh VASP's real part begins with the static tensor:

```
  frequency dependent      REAL DIELECTRIC FUNCTION (independent particle, no local field effects) density-density
     E(ev)        X           Y           Z          XY          YZ          ZX
    0.000000    4.393410    4.346655    4.355402    0.002332   -0.030049   -0.009052
```

| Mesh | Distinct points | Bands | Complete to (eV) | Least direct gap (eV) | ε₁(0) along x | Along y | Along z | Mean |
| --- | --- | --- | --- | --- | --- | --- | --- | --- |
| 2×2×2 | 8 | 608 | 25 | 1.933 | 4.338 | 4.290 | 4.300 | 4.309 |
| 3×2×2 | 8 | 608 | 24.95 | 1.933 | 4.393 | 4.347 | 4.355 | 4.365 |

A run is complete up to its top band's lowest level, measured from the valence top. VASP rounds the number of bands up to suit its processors, so two meshes can have unlike numbers. The finer mesh is the one used from here on. As a check, the static limit was also summed directly from the dipoles at the mesh's points, as ε = 1 + (8π e²/V) Σ w r²/ΔE, where r² is the squared dipole as a mean over x, y and z, with e² = 14.400 eV Å, V = 1553.64 Å³ and w each point's weight with its spins. That gives 4.300, against 4.365 from VASP. Up to 22 eV, where both runs are complete, this sum is 4.259 on the coarser mesh and 4.258 on the finer. The table shows how this sum and the oscillator strengths build up with the transitions' energy.

| Up to (eV) | ε₁(0) so far | Electrons' worth of strength |
| --- | --- | --- |
| 2 | 1.013 | 0.06 |
| 3 | 1.139 | 0.87 |
| 4 | 1.867 | 11.04 |
| 5 | 2.280 | 20.10 |
| 6 | 2.565 | 29.90 |
| 7 | 2.892 | 44.99 |
| 8 | 2.982 | 50.72 |
| 9 | 3.145 | 64.31 |
| 10 | 3.371 | 87.09 |
| 12 | 3.755 | 139.07 |
| 14 | 4.013 | 187.38 |
| 16 | 4.123 | 214.83 |
| 18 | 4.190 | 236.49 |
| 20 | 4.233 | 254.05 |
| 22 | 4.258 | 266.50 |
| 24 | 4.273 | 274.91 |
| 26 | 4.280 | 279.94 |
| 28 | 4.282 | 282.02 |
| 30 | 4.283 | 282.47 |
| all | 4.300 | 310.52 |

A complete set of bands would give about the cell's 368 electrons, so 57 are missing, all in transitions above 24.95 eV. One electron's strength at the energy ΔE adds (4π e² ħ²/mV)/ΔE² = 0.89 eV²/ΔE² to the static permittivity. So the permittivity here is too low, by at most 57 × 0.89/24.95² = 0.08, and by less as far as those transitions lie higher.

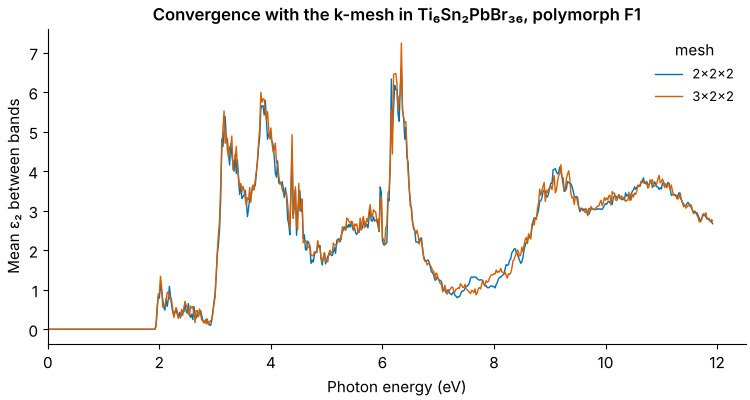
Ordering F1-18 (P1). The mean ε₂ of transitions between bands on each k-mesh, as calculated, with no shift and no further smoothing.

#### The gap

The band edges were sought on the finer mesh and in a further run at the held density, at Γ and at the band edges' own points. These are VASP's levels in eV round the gap, where the edges and the least direct gap lie.

```
 k-point     2 :       0.0000    0.0000    0.5000
  band No.  band energies     occupation
    183      -1.2470      2.00000
    184      -1.2012      2.00000
    185       0.7399      0.00000
    186       1.7117      0.00000
 k-point     1 :       0.0000    0.5000    0.0000
  band No.  band energies     occupation
    183      -1.2469      2.00000
    184      -1.2074      2.00000
    185       0.7256      0.00000
    186       1.7120      0.00000
```

So r²SCAN+rVV10 has the valence top at (0, 0, 0.5) and the conduction bottom at (0, 0.5, 0), and its gap is 0.7256 − (-1.2012) = 1.927 eV. The least direct gap is 1.933 eV, at (0, 0.5, 0).

A semilocal functional tends to make gaps too narrow, so the levels were calculated again in the hybrid HSE06. A gap needs fewer k-points than a spectrum does. It was run at 500 eV on a 2×2×2 mesh, with the band edges' own points added at no weight where the mesh lacks them. r²SCAN was run first with the same settings and no rVV10, to give the starting orbitals and a gap to compare with.

```
 k-point     5 :       0.0000    0.0000    0.5000
  band No.  band energies     occupation
    183      -1.2442      2.00000
    184      -1.1987      2.00000
    185       0.7475      0.00000
    186       1.7192      0.00000
 k-point     3 :       0.0000    0.5000    0.0000
  band No.  band energies     occupation
    183      -1.2439      2.00000
    184      -1.2049      2.00000
    185       0.7336      0.00000
    186       1.7207      0.00000
```

Its gap is 0.7336 − (-1.1987) = 1.932 eV, and its least direct gap among these few points 1.938 eV. The hybrid then took these settings and cycles.

```
ENCUT = 500
NBANDS = 224
GGA = PE
LHFCALC = True
HFSCREEN = 0.20787
PRECFOCK = Fast
```

```
       N       E                     dE             d eps       ncg     rms          rms(c)
DAV:   1    -0.215091388745E+03   -0.21509E+03   -0.83964E+00  6048   0.237E+01    0.336E+00
DAV:   2    -0.214846845845E+03    0.24454E+00   -0.87713E-01  6848   0.620E+00    0.157E+00
DAV:   3    -0.214868437179E+03   -0.21591E-01   -0.24164E-01  6368   0.327E+00    0.118E+00
DAV:   4    -0.214853015832E+03    0.15421E-01   -0.48975E-02  6688   0.152E+00    0.786E-01
DAV:   5    -0.214845835709E+03    0.71801E-02   -0.17698E-02  5168   0.936E-01    0.501E-01
DAV:   6    -0.214846780679E+03   -0.94497E-03   -0.15329E-02  5152   0.471E-01    0.376E-01
DAV:   7    -0.214845773461E+03    0.10072E-02   -0.10346E-03  3056   0.460E-01    0.266E-01
DAV:   8    -0.214845803311E+03   -0.29849E-04   -0.87945E-04  2176   0.268E-01
   1 F= -.21484580E+03 E0= -.21484580E+03  d E =-.983442E-31
```

These are its levels at every point that was run.

```
 k-point     1 :       0.0000    0.0000    0.0000
  band No.  band energies     occupation
    183      -1.6726      2.00000
    184      -1.6397      2.00000
    185       1.0646      0.00000
    186       2.1612      0.00000
 k-point     2 :       0.5000    0.0000    0.0000
  band No.  band energies     occupation
    183      -1.6792      2.00000
    184      -1.6705      2.00000
    185       1.0755      0.00000
    186       2.2173      0.00000
 k-point     3 :       0.0000    0.5000    0.0000
  band No.  band energies     occupation
    183      -1.6786      2.00000
    184      -1.6313      2.00000
    185       1.0573      0.00000
    186       2.1395      0.00000
 k-point     4 :       0.5000    0.5000    0.0000
  band No.  band energies     occupation
    183      -1.6851      2.00000
    184      -1.6723      2.00000
    185       1.0790      0.00000
    186       2.2109      0.00000
 k-point     5 :       0.0000    0.0000    0.5000
  band No.  band energies     occupation
    183      -1.6740      2.00000
    184      -1.6258      2.00000
    185       1.0706      0.00000
    186       2.1580      0.00000
 k-point     6 :       0.5000    0.0000    0.5000
  band No.  band energies     occupation
    183      -1.6854      2.00000
    184      -1.6684      2.00000
    185       1.0666      0.00000
    186       2.2178      0.00000
 k-point     7 :       0.0000    0.5000    0.5000
  band No.  band energies     occupation
    183      -1.7248      2.00000
    184      -1.6958      2.00000
    185       1.0595      0.00000
    186       2.1423      0.00000
 k-point     8 :       0.5000    0.5000    0.5000
  band No.  band energies     occupation
    183      -1.6821      2.00000
    184      -1.6658      2.00000
    185       1.0705      0.00000
    186       2.1852      0.00000
```

The valence top lies at (0, 0, 0.5) and the conduction bottom at (0, 0.5, 0), so the gap is 1.0573 − (-1.6258) = 2.683 eV. Among these points the least direct gap is 2.689 eV, at (0, 0.5, 0). At the same settings the hybrid thus changes the gap by +0.751 eV. Those settings, with no rVV10, a lower cutoff and fewer points, take the gap from r²SCAN+rVV10's 1.927 to 1.932 eV, which no error bar here covers. Against the gap of the spectrum's own bands, HSE06's lies 2.6831 − 1.9268 = 0.7563 eV higher. Moving all their empty levels up by that puts their least direct gap at 1.933 + 0.756 = 2.69 eV.

For an error bar both were run again on a 2×1×1 mesh. First r²SCAN, then HSE06:

```
 k-point     3 :       0.0000    0.0000    0.5000
  band No.  band energies     occupation
    183      -1.2440      2.00000
    184      -1.1986      2.00000
    185       0.7479      0.00000
    186       1.7203      0.00000
 k-point     4 :       0.0000    0.5000    0.0000
  band No.  band energies     occupation
    183      -1.2435      2.00000
    184      -1.2047      2.00000
    185       0.7341      0.00000
    186       1.7217      0.00000
```

```
 k-point     3 :       0.0000    0.0000    0.5000
  band No.  band energies     occupation
    183      -1.6742      2.00000
    184      -1.6259      2.00000
    185       1.0711      0.00000
    186       2.1590      0.00000
 k-point     4 :       0.0000    0.5000    0.0000
  band No.  band energies     occupation
    183      -1.6788      2.00000
    184      -1.6315      2.00000
    185       1.0580      0.00000
    186       2.1402      0.00000
```

Here the gaps are 0.7341 − (-1.1986) = 1.933 eV and 1.0580 − (-1.6259) = 2.684 eV, so the hybrid's change is +0.751 eV. HSE06's gaps on the two meshes differ by |2.6831 − 2.6839| = 0.0008 eV.

Heavy atoms' orbitals make up part of the band edges, so r²SCAN was also run with spinors and spin–orbit coupling, self-consistently on a 2×1×1 mesh with the band edges' own points added. These are the edges without the coupling, and then with it, where each level holds one electron.

```
 k-point     3 :       0.0000    0.0000    0.5000
  band No.  band energies     occupation
    183      -1.2440      2.00000
    184      -1.1986      2.00000
    185       0.7479      0.00000
    186       1.7203      0.00000
 k-point     4 :       0.0000    0.5000    0.0000
  band No.  band energies     occupation
    183      -1.2435      2.00000
    184      -1.2047      2.00000
    185       0.7340      0.00000
    186       1.7217      0.00000
```

```
 k-point     1 :       0.0000    0.0000    0.0000
  band No.  band energies     occupation
    365      -1.1882      1.00000
    366      -1.1882      1.00000
    367      -1.1399      1.00000
    368      -1.1399      1.00000
    369       0.7804      0.00000
    370       0.7804      0.00000
    371       1.7315      0.00000
    372       1.7315      0.00000
 k-point     4 :       0.0000    0.5000    0.0000
  band No.  band energies     occupation
    365      -1.1486      1.00000
    366      -1.1486      1.00000
    367      -1.1404      1.00000
    368      -1.1404      1.00000
    369       0.7717      0.00000
    370       0.7717      0.00000
    371       1.7283      0.00000
    372       1.7283      0.00000
```

The gap goes from 0.7340 − (-1.1986) = 1.933 eV to 0.7717 − (-1.1399) = 1.912 eV, a change of -0.021 eV. Added to HSE06's gap, that gives 2.66 eV. The spectrum below leaves the coupling out.

#### Which transitions are allowed

A transition's oscillator strength along an axis is f = ΔE |r|² / (ħ²/2m), with r the dipole between its two states, read from VASP's file WAVEDER. It is added up over degenerate levels, for one spin. ħ²/2m is 3.810 eV Å². Here and below, physical constants are CODATA's. V1 is the highest filled band and C1 the lowest empty one. Here a transition counts as allowed if f reaches 0.05 along some axis, as forbidden if it stays under 0.001, and as weak in between. These are the lowest at the points of the further run, among those from at most the 11 highest filled bands to at most the 7 lowest empty ones, with r²SCAN+rVV10's own energies.

At (0, 0.5, 0):

| ΔE (eV) | From | To | r² along x, y, z (Å²) | f along x | f along y | f along z | Kind |
| --- | --- | --- | --- | --- | --- | --- | --- |
| 1.933 | V1 (Br p 99%) | C1 (Br p 63% and Pb s 31%) | 0.0214, 0.0047, 0.0212 | 0.0108 | 0.0024 | 0.0107 | weak |
| 1.972 | V2 (Br p 99%) | C1 (Br p 63% and Pb s 31%) | 0.0172, 0.0030, 0.0411 | 0.0089 | 0.0016 | 0.0213 | weak |
| 1.987 | V3 (Br p 99%) | C1 (Br p 63% and Pb s 31%) | 0.0221, 0.0033, 0.0486 | 0.0115 | 0.0018 | 0.0253 | weak |
| 2.005 | V4 (Br p 97%) | C1 (Br p 63% and Pb s 31%) | 0.0678, 0.0083, 0.1843 | 0.0357 | 0.0044 | 0.0970 | allowed |
| 2.018 | V5 (Br p 98%) | C1 (Br p 63% and Pb s 31%) | 0.1960, 0.0051, 0.0149 | 0.1038 | 0.0027 | 0.0079 | allowed |
| 2.030 | V6 (Br p 99%) | C1 (Br p 63% and Pb s 31%) | 0.0007, 0.0004, 0.0203 | 0.0004 | 0.0002 | 0.0108 | weak |
| 2.045 | V7 (Br p 98%) | C1 (Br p 63% and Pb s 31%) | 0.0190, 0.0242, 0.0202 | 0.0102 | 0.0130 | 0.0108 | weak |
| 2.082 | V8 (Br p 98%) | C1 (Br p 63% and Pb s 31%) | 0.0146, 0.0002, 0.0114 | 0.0080 | 0.0001 | 0.0062 | weak |
| 2.089 | V9 (Br p 97%) | C1 (Br p 63% and Pb s 31%) | 0.0218, 0.0066, 0.0210 | 0.0119 | 0.0036 | 0.0115 | weak |
| 2.112 | V10 (Br p 97%) | C1 (Br p 63% and Pb s 31%) | 0.0028, 0.0482, 0.0224 | 0.0015 | 0.0267 | 0.0124 | weak |
| 2.166 | V11 (Br p 97%) | C1 (Br p 63% and Pb s 31%) | 0.0036, 0.0067, 0.0089 | 0.0021 | 0.0038 | 0.0050 | weak |
| 2.919 | V1 (Br p 99%) | C2 (Ti d 75% and Br p 17%) | 0.0038, 0.0006, 0.0044 | 0.0029 | 0.0005 | 0.0034 | weak |

At (0, 0, 0.5):

| ΔE (eV) | From | To | r² along x, y, z (Å²) | f along x | f along y | f along z | Kind |
| --- | --- | --- | --- | --- | --- | --- | --- |
| 1.941 | V1 (Br p 99%) | C1 (Br p 64% and Pb s 31%) | 0.0003, 0.0307, 0.0009 | 0.0002 | 0.0156 | 0.0005 | weak |
| 1.987 | V2 (Br p 99%) | C1 (Br p 64% and Pb s 31%) | 0.0460, 0.0401, 0.0003 | 0.0240 | 0.0209 | 0.0002 | weak |
| 2.006 | V3 (Br p 99%) | C1 (Br p 64% and Pb s 31%) | 0.0199, 0.0002, 0.0113 | 0.0105 | 0.0001 | 0.0059 | weak |
| 2.017 | V4 (Br p 99%) | C1 (Br p 64% and Pb s 31%) | 0.0838, 0.0007, 0.0034 | 0.0444 | 0.0003 | 0.0018 | weak |
| 2.038 | V5 (Br p 99%) | C1 (Br p 64% and Pb s 31%) | 0.0419, 0.0193, 0.0134 | 0.0224 | 0.0103 | 0.0072 | weak |
| 2.057 | V6 (Br p 98%) | C1 (Br p 64% and Pb s 31%) | 0.0126, 0.0121, 0.0010 | 0.0068 | 0.0066 | 0.0005 | weak |
| 2.062 | V7 (Br p 97%) | C1 (Br p 64% and Pb s 31%) | 0.0264, 0.0815, 0.0005 | 0.0143 | 0.0441 | 0.0003 | weak |
| 2.102 | V8 (Br p 98%) | C1 (Br p 64% and Pb s 31%) | 0.0018, 0.0001, 0.0212 | 0.0010 | 0.0001 | 0.0117 | weak |
| 2.135 | V9 (Br p 97%) | C1 (Br p 64% and Pb s 31%) | 0.0169, 0.0080, 0.0209 | 0.0095 | 0.0045 | 0.0117 | weak |
| 2.156 | V10 (Br p 97%) | C1 (Br p 64% and Pb s 31%) | 0.0034, 0.0088, 0.0118 | 0.0019 | 0.0050 | 0.0067 | weak |
| 2.176 | V11 (Br p 97%) | C1 (Br p 64% and Pb s 31%) | 0.0181, 0.0216, 0.0024 | 0.0103 | 0.0123 | 0.0014 | weak |
| 2.913 | V1 (Br p 99%) | C2 (Ti d 83% and Br p 13%) | 0.0000, 0.0007, 0.0046 | 0.0000 | 0.0005 | 0.0035 | weak |

At Γ:

| ΔE (eV) | From | To | r² along x, y, z (Å²) | f along x | f along y | f along z | Kind |
| --- | --- | --- | --- | --- | --- | --- | --- |
| 1.957 | V1 (Br p 98%) | C1 (Br p 64% and Pb s 31%) | 0.0255, 0.0098, 0.1007 | 0.0131 | 0.0050 | 0.0517 | allowed |
| 1.970 | V2 (Br p 99%) | C1 (Br p 64% and Pb s 31%) | 0.0042, 0.0012, 0.0000 | 0.0022 | 0.0006 | 0.0000 | weak |
| 1.993 | V3 (Br p 98%) | C1 (Br p 64% and Pb s 31%) | 0.0036, 0.0131, 0.1613 | 0.0019 | 0.0068 | 0.0844 | allowed |
| 2.018 | V4 (Br p 97%) | C1 (Br p 64% and Pb s 31%) | 0.0295, 0.0738, 0.0008 | 0.0156 | 0.0391 | 0.0004 | weak |
| 2.038 | V5 (Br p 98%) | C1 (Br p 64% and Pb s 31%) | 0.0175, 0.0049, 0.0016 | 0.0093 | 0.0026 | 0.0008 | weak |
| 2.054 | V6 (Br p 98%) | C1 (Br p 64% and Pb s 31%) | 0.0026, 0.0039, 0.0189 | 0.0014 | 0.0021 | 0.0102 | weak |
| 2.063 | V7 (Br p 99%) | C1 (Br p 64% and Pb s 31%) | 0.0135, 0.0000, 0.0131 | 0.0073 | 0.0000 | 0.0071 | weak |
| 2.069 | V8 (Br p 98%) | C1 (Br p 64% and Pb s 31%) | 0.0157, 0.0044, 0.0008 | 0.0085 | 0.0024 | 0.0005 | weak |
| 2.095 | V9 (Br p 97%) | C1 (Br p 64% and Pb s 31%) | 0.0484, 0.0408, 0.0174 | 0.0266 | 0.0224 | 0.0096 | weak |
| 2.111 | V10 (Br p 96%) | C1 (Br p 64% and Pb s 31%) | 0.2256, 0.0066, 0.0000 | 0.1250 | 0.0037 | 0.0000 | allowed |
| 2.136 | V11 (Br p 97%) | C1 (Br p 64% and Pb s 31%) | 0.0101, 0.0037, 0.0284 | 0.0057 | 0.0021 | 0.0159 | weak |
| 2.939 | V1 (Br p 98%) | C2 (Ti d 82% and Br p 13%) | 0.0426, 0.0035, 0.0014 | 0.0329 | 0.0027 | 0.0011 | weak |

The lowest transition, at (0, 0.5, 0), goes from Br p 99% to Br p 63% and Pb s 31%. It is weak, with f = 0.011 along x. The lowest allowed one at the points listed lies 0.024 eV higher, at Γ.

#### The spectrum

These are rows of VASP's imaginary part, every 0.1 eV and then every 0.5, on the 3×2×2 mesh, from just under the gap, before any shift.

```
  frequency dependent IMAGINARY DIELECTRIC FUNCTION (independent particle, no local field effects) density-density
     E(ev)      X         Y         Z        XY        YZ        ZX
    1.700000    0.000000    0.000000    0.000000    0.000000    0.000000    0.000000
    1.800000    0.000000    0.000000    0.000000    0.000000    0.000000    0.000000
    1.900000    0.000000    0.000000    0.000000    0.000000    0.000000    0.000000
    2.000000    0.573641    0.347679    1.141168   -0.185830   -0.207528   -0.441951
    2.100000    0.505773    0.606647    0.647026    0.185542   -0.089139   -0.008949
    2.200000    0.327976    1.132455    0.672523    0.050907   -0.266059    0.115932
    2.300000    0.512845    0.308635    0.346506    0.170511    0.088402    0.104749
    2.400000    0.641119    0.520359    0.419281   -0.235576   -0.023614    0.123324
    2.500000    0.582926    0.284301    0.726011    0.101959    0.127955    0.253400
    2.600000    0.873635    0.752753    0.950453   -0.312550   -0.420259   -0.225692
    2.700000    0.289079    0.081803    0.353619   -0.032776   -0.013010   -0.161238
    2.800000    0.234340    0.091473    0.172106   -0.044921    0.056059   -0.151931
    2.900000    0.158017    0.228925    0.169996   -0.047271   -0.034449    0.016444
    3.000000    0.615024    0.875438    0.974662   -0.125035   -0.169520   -0.032623
    3.100000    3.646580    3.886834    4.295569    0.290050   -0.282458    0.083493
    3.200000    6.754052    5.793637    4.495703   -0.141865    0.012007   -0.557346
    3.300000    5.078655    4.451841    5.110070    0.633869   -0.374396   -0.116885
    3.400000    3.882042    3.520643    3.960790   -0.483327    0.178637   -0.155146
    3.500000    2.245643    3.653345    3.408956    0.045612    0.115902   -0.099898
    3.600000    3.048342    3.253612    3.660836   -0.135964   -0.459200   -0.136684
    3.700000    3.417899    3.324374    3.205375    0.303945   -0.170920    0.088579
    3.800000    4.962332    5.349631    5.366842    0.028691    0.669114    0.011728
    3.900000    5.785456    6.455269    5.302754    0.796950    0.865005   -0.252754
    4.000000    5.482438    5.059067    4.657726    0.098946   -0.806531   -0.264688
    4.100000    4.445686    4.301714    3.651482    0.334867   -0.466877    0.125264
    4.200000    3.736245    3.141032    3.510014    0.398643   -0.433212    0.048898
    4.300000    3.871363    2.944525    2.655210    0.330017    0.151111    0.318212
    4.400000    2.962491    2.754747    2.854519    0.238583   -0.156633    0.557767
    4.500000    4.644329    3.252852    2.895786   -0.307899    0.634111   -1.205728
    4.600000    2.460913    2.130383    1.964072    0.287913   -0.289949   -0.001818
    4.700000    2.484468    2.201900    1.727384    0.127992    0.191625   -0.108640
    4.800000    1.877358    2.025636    1.861848   -0.023980   -0.014771   -0.078903
    4.900000    1.869361    1.630752    1.709409   -0.159026   -0.003408   -0.074777
    5.000000    1.482579    1.763001    1.859453    0.179798    0.153585   -0.080933
    5.100000    1.714294    1.977767    2.152891   -0.101868    0.087079    0.063156
    5.200000    2.176836    2.483796    2.295523   -0.225562   -0.306260    0.037410
    5.300000    3.148229    2.359669    2.940733   -0.156847   -0.051560    0.013159
    5.400000    2.473811    2.105050    3.194882   -0.051048    0.406134    0.224433
    5.500000    2.654496    2.619160    2.494800   -0.018318    0.421489   -0.328277
    5.600000    3.147815    2.643724    3.434636   -0.151511    0.648050   -0.112105
    5.700000    2.555091    2.561787    2.226357    0.443276   -0.195284    0.128460
    5.800000    2.480331    2.732359    2.371603   -0.001180   -0.115545   -0.042797
    5.900000    2.627072    3.098680    2.616598   -0.455948   -0.547630   -0.145774
    6.000000    1.911333    2.098087    2.657758    0.227453    0.046407    0.012706
    6.100000    2.617809    7.313268    3.329232   -0.921811    0.474536    0.099091
    6.200000    6.848876    5.791584    6.701350   -0.322502   -0.272935   -0.531981
    6.300000    7.720657    4.915235    6.877555   -0.837278   -0.899129   -0.065151
    6.400000    4.553814    6.131969    5.372610    1.500054   -0.467137    0.328490
    6.500000    3.010544    2.987354    3.938543   -0.141875    0.185299   -0.201132
    6.600000    2.294837    2.499152    2.483467   -0.014525   -0.074897   -0.187204
    6.700000    2.076250    2.274262    2.544679    0.103029    0.195027    0.098304
    6.800000    1.560641    1.903982    1.656048   -0.069815   -0.101167    0.050405
    6.900000    1.292338    1.422155    1.812238   -0.005180    0.093134   -0.029041
    7.000000    1.194449    1.330773    1.259209   -0.136966    0.194645    0.067654
    7.100000    1.091514    0.911050    0.844020   -0.072678    0.063564    0.078989
    7.200000    1.164566    0.982374    0.861006    0.022717    0.205843    0.031203
    7.300000    1.069718    0.854401    0.797010   -0.025945    0.046714   -0.052771
    7.400000    1.272163    1.200304    1.181822   -0.062602   -0.033584   -0.042349
    7.500000    0.990374    1.100314    0.955005   -0.039804   -0.092057   -0.011830
    7.600000    1.291609    0.912787    0.918388    0.083201   -0.023907    0.009272
    7.700000    0.925811    0.857880    0.920176   -0.007547   -0.088188   -0.026647
    7.800000    1.292236    1.496073    1.227121   -0.265137   -0.146098   -0.088428
    7.900000    1.248787    1.109983    1.190351    0.027616   -0.057868   -0.045586
    8.000000    1.524741    1.432392    1.427330    0.004876    0.027339    0.102593
    8.100000    1.456200    1.639087    1.369976    0.184014    0.032863    0.110408
    8.200000    1.569917    1.521205    1.459837    0.107457   -0.005143    0.233697
    8.300000    1.487634    1.446600    1.455909   -0.153823    0.038752    0.011196
    8.400000    2.094441    1.574326    1.967765   -0.037629   -0.062048    0.215036
    8.500000    2.076783    1.958737    2.350502    0.013734   -0.032957   -0.203276
    8.600000    2.017684    2.145273    1.941663    0.116756   -0.024942   -0.117645
    8.700000    2.521433    2.856227    2.622871    0.119609    0.213370   -0.452205
    8.800000    2.688165    3.341444    3.143240   -0.204714    0.165044    0.095707
    8.900000    3.754580    3.805752    4.352650   -0.066380    0.527258    0.139201
    9.000000    3.162405    3.735734    3.716999    0.291536    0.169634    0.121391
    9.100000    3.149606    3.795822    3.443256    0.148084   -0.062168    0.057264
    9.200000    4.046375    4.798613    4.493212   -0.412139    0.503024   -0.216028
    9.300000    4.234277    3.610063    3.906067   -0.124098    0.129017   -0.204503
    9.400000    3.219017    3.305246    3.466706   -0.066334   -0.202202   -0.167907
    9.500000    3.005396    3.049016    3.396222    0.002342   -0.100921   -0.429850
    9.600000    2.901154    2.939679    2.980057   -0.169034   -0.071110   -0.077471
    9.700000    2.840156    3.041277    3.427736   -0.086359    0.035305   -0.099880
    9.800000    2.790556    3.047611    3.184002    0.131662    0.025209   -0.051702
    9.900000    2.999275    3.309788    3.326837   -0.074327    0.035914    0.025062
   10.000000    3.181536    3.281535    3.146077    0.192979   -0.039272   -0.029438
   10.100000    2.933748    3.197760    2.975743    0.029100    0.106154    0.047474
   10.200000    3.058689    3.295258    3.250531    0.070648    0.081602   -0.020801
   10.300000    3.519786    3.254167    3.186257    0.068523    0.161223   -0.097168
   10.400000    3.276984    3.186363    3.181164   -0.004582   -0.053712    0.032895
   10.500000    3.256439    3.223718    3.340101   -0.060324    0.199130   -0.022921
   10.600000    3.579109    3.689687    3.619971   -0.062199    0.055636    0.066234
   10.700000    3.877869    3.716592    3.817604   -0.051731    0.133698    0.227250
   10.800000    3.991590    3.772653    3.984994    0.254595    0.045821   -0.090298
   10.900000    3.458046    3.607745    3.787891    0.232160   -0.043593   -0.054693
   11.000000    3.744802    3.622433    3.779823   -0.134335   -0.088178    0.048217
   11.100000    3.530889    3.684014    3.678877    0.119866    0.010926    0.182634
   11.200000    3.507853    3.341123    3.528237   -0.108590   -0.054367    0.058542
   11.300000    3.203278    3.296979    3.329677    0.044623   -0.028510    0.138158
   11.400000    3.008308    3.061953    2.982646    0.041498    0.151937    0.006906
   11.500000    3.078186    3.046575    3.404939    0.012032    0.105397    0.030145
   11.600000    2.860402    3.041106    2.993291    0.093525   -0.021740   -0.051780
   11.700000    2.628122    2.688050    2.850687    0.078151    0.020545    0.078095
   11.800000    2.931941    2.979257    2.820571   -0.002194   -0.262796    0.062854
   11.900000    2.751198    2.844163    2.676297    0.072044   -0.100485   -0.029263
   12.000000    2.914537    2.818109    2.817706    0.045777   -0.205040   -0.001015
   12.500000    3.249532    3.410849    3.346952   -0.023374    0.076898    0.071526
   13.000000    2.598474    2.672006    2.611741   -0.031762    0.123976    0.026275
   13.500000    2.250911    2.317570    2.278596   -0.054745   -0.013071   -0.043918
   14.000000    1.934005    1.837178    1.853624   -0.048919    0.047190    0.020623
   14.500000    1.352030    1.487862    1.465519   -0.040901    0.018586   -0.049069
   15.000000    1.176714    1.217742    1.247659    0.009946    0.005493   -0.016577
   15.500000    1.094485    1.088870    1.116443   -0.022670    0.040657    0.010137
   16.000000    0.855890    0.895479    0.952310   -0.019849   -0.033217   -0.002339
   16.500000    1.429768    1.236791    1.187664   -0.028380    0.010517   -0.046967
   17.000000    0.824666    0.834243    0.825453   -0.024467    0.011355    0.004501
   17.500000    0.848231    0.937943    0.941306    0.002589   -0.032974   -0.011409
   18.000000    0.726425    0.751844    0.712758    0.014326    0.025676    0.000423
   18.500000    0.703445    0.682001    0.725383    0.007016   -0.011015    0.001791
   19.000000    0.633879    0.636163    0.651151    0.003912   -0.008734   -0.009375
   19.500000    0.579731    0.613630    0.597406   -0.020581    0.005603   -0.016428
   20.000000    0.515741    0.537352    0.548372   -0.009063    0.016620    0.004563
   20.500000    0.469422    0.450457    0.468426    0.004845    0.004172   -0.001893
   21.000000    0.422010    0.421933    0.405157   -0.008252   -0.003489   -0.000768
   21.500000    0.378025    0.344771    0.355726    0.001898   -0.014057   -0.006088
   22.000000    0.292416    0.300001    0.311867    0.011029    0.002181    0.011805
   22.500000    0.252757    0.251399    0.243624    0.003009   -0.013643   -0.007332
   23.000000    0.248902    0.270505    0.250225    0.009955    0.000260   -0.006889
   23.500000    0.200162    0.213182    0.206442    0.002197   -0.003024   -0.004610
   24.000000    0.189392    0.198223    0.187603   -0.001205    0.006451   -0.002719
```

Every transition under 30 eV was moved up by the 0.756 eV that brings the gap to HSE06's, with its dipole kept, and ε₁ was found again. That takes the mean static permittivity from 4.37 to 3.97, with principal values from 3.94 to 4.00.

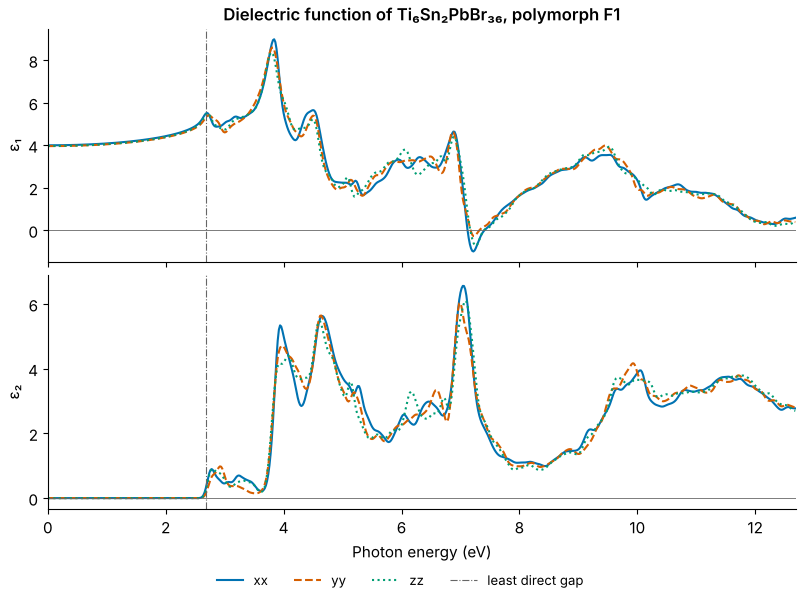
Ordering F1-18 (P1). The real (top) and imaginary (bottom) diagonal parts of the dielectric tensor from independent transitions in r²SCAN+rVV10, moved up by 0.76 eV to HSE06's gap, smoothed by 0.05 eV.

The table gives the tensor that results, in the axes above, each value as a mean over 0.02 eV. The complex index is n + ik = √ε, the absorption coefficient is α = 4πk/λ, and the reflectance face on is |(√ε − 1)/(√ε + 1)|². In the table n, k and α are those of the mean of the tensor's diagonal, and R is the mean over its three principal polarisations.

| Energy (eV) | ε₁ xx | ε₁ yy | ε₁ zz | ε₁ xy | ε₁ xz | ε₁ yz | ε₂ xx | ε₂ yy | ε₂ zz | ε₂ xy | ε₂ xz | ε₂ yz | n | k | α (1/µm) | R (%) |
| --- | --- | --- | --- | --- | --- | --- | --- | --- | --- | --- | --- | --- | --- | --- | --- | --- |
| 0.0 | 4.00 | 3.96 | 3.96 | 0.00 | -0.01 | -0.02 | 0.00 | 0.00 | 0.00 | 0.00 | 0.00 | 0.00 | 1.993 | 0.000 | 0.00 | 11.0 |
| 0.5 | 4.02 | 3.98 | 3.99 | 0.00 | -0.01 | -0.02 | 0.00 | 0.00 | 0.00 | 0.00 | 0.00 | 0.00 | 1.998 | 0.000 | 0.00 | 11.1 |
| 1.0 | 4.08 | 4.04 | 4.05 | 0.00 | -0.01 | -0.03 | 0.00 | 0.00 | 0.00 | 0.00 | 0.00 | 0.00 | 2.015 | 0.000 | 0.00 | 11.3 |
| 1.5 | 4.21 | 4.16 | 4.17 | 0.00 | -0.01 | -0.03 | 0.00 | 0.00 | 0.00 | 0.00 | 0.00 | 0.00 | 2.045 | 0.000 | 0.00 | 11.8 |
| 1.7 | 4.28 | 4.23 | 4.24 | 0.00 | -0.01 | -0.03 | 0.00 | 0.00 | 0.00 | 0.00 | 0.00 | 0.00 | 2.062 | 0.000 | 0.00 | 12.0 |
| 1.8 | 4.32 | 4.28 | 4.29 | 0.00 | -0.01 | -0.03 | 0.00 | 0.00 | 0.00 | 0.00 | 0.00 | 0.00 | 2.073 | 0.000 | 0.00 | 12.2 |
| 1.9 | 4.37 | 4.32 | 4.33 | 0.00 | -0.01 | -0.04 | 0.00 | 0.00 | 0.00 | 0.00 | 0.00 | 0.00 | 2.084 | 0.000 | 0.00 | 12.4 |
| 2.0 | 4.43 | 4.37 | 4.39 | 0.00 | -0.01 | -0.04 | 0.00 | 0.00 | 0.00 | 0.00 | 0.00 | 0.00 | 2.097 | 0.000 | 0.00 | 12.5 |
| 2.1 | 4.49 | 4.43 | 4.45 | 0.00 | -0.02 | -0.04 | 0.00 | 0.00 | 0.00 | 0.00 | 0.00 | 0.00 | 2.111 | 0.000 | 0.00 | 12.8 |
| 2.2 | 4.56 | 4.50 | 4.52 | 0.00 | -0.02 | -0.05 | 0.00 | 0.00 | 0.00 | 0.00 | 0.00 | 0.00 | 2.127 | 0.000 | 0.00 | 13.0 |
| 2.3 | 4.64 | 4.58 | 4.60 | 0.00 | -0.02 | -0.05 | 0.00 | 0.00 | 0.00 | 0.00 | 0.00 | 0.00 | 2.147 | 0.000 | 0.00 | 13.3 |
| 2.4 | 4.75 | 4.68 | 4.70 | -0.01 | -0.03 | -0.06 | 0.00 | 0.00 | 0.00 | 0.00 | 0.00 | 0.00 | 2.170 | 0.000 | 0.00 | 13.6 |
| 2.5 | 4.89 | 4.80 | 4.84 | -0.01 | -0.04 | -0.07 | 0.00 | 0.00 | 0.00 | 0.00 | 0.00 | 0.00 | 2.201 | 0.000 | 0.00 | 14.1 |
| 2.6 | 5.11 | 4.98 | 5.05 | -0.03 | -0.08 | -0.09 | 0.00 | 0.00 | 0.00 | 0.00 | 0.00 | 0.00 | 2.246 | 0.000 | 0.00 | 14.7 |
| 2.7 | 5.90 | 5.46 | 5.70 | -0.22 | -0.35 | -0.11 | 0.19 | 0.07 | 0.12 | -0.07 | -0.11 | 0.06 | 2.384 | 0.027 | 0.75 | 16.7 |
| 2.8 | 4.57 | 5.06 | 4.61 | 0.32 | 0.33 | 0.24 | 1.35 | 0.76 | 0.89 | -0.11 | -0.20 | -0.17 | 2.190 | 0.228 | 6.47 | 14.4 |
| 2.9 | 4.85 | 5.35 | 4.87 | 0.26 | 0.13 | -0.12 | 0.75 | 1.21 | 0.83 | 0.29 | 0.12 | -0.26 | 2.251 | 0.206 | 6.06 | 15.2 |
| 3.0 | 5.05 | 4.27 | 4.60 | 0.02 | 0.07 | 0.30 | 0.25 | 0.57 | 0.58 | 0.13 | 0.04 | -0.09 | 2.157 | 0.109 | 3.31 | 13.5 |
| 3.1 | 5.00 | 4.90 | 5.01 | -0.22 | -0.07 | -0.12 | 0.26 | 0.37 | 0.22 | 0.06 | 0.04 | 0.04 | 2.230 | 0.064 | 2.00 | 14.5 |
| 3.2 | 5.57 | 5.16 | 5.29 | 0.06 | -0.08 | -0.08 | 0.75 | 0.39 | 0.55 | -0.05 | 0.12 | -0.18 | 2.314 | 0.122 | 3.96 | 15.8 |
| 3.3 | 5.28 | 5.31 | 5.50 | -0.19 | -0.12 | 0.01 | 0.56 | 0.26 | 0.37 | -0.11 | -0.09 | 0.02 | 2.317 | 0.086 | 2.86 | 15.8 |
| 3.4 | 5.43 | 5.49 | 5.56 | -0.05 | -0.20 | 0.17 | 0.29 | 0.11 | 0.26 | -0.01 | -0.05 | -0.02 | 2.345 | 0.047 | 1.63 | 16.2 |
| 3.5 | 5.49 | 5.87 | 5.52 | 0.02 | 0.13 | 0.01 | 0.47 | 0.15 | 0.43 | 0.07 | -0.15 | 0.01 | 2.373 | 0.073 | 2.60 | 16.6 |
| 3.6 | 6.23 | 6.51 | 6.22 | -0.04 | 0.22 | -0.08 | 0.19 | 0.16 | 0.13 | -0.06 | -0.01 | 0.01 | 2.513 | 0.032 | 1.15 | 18.6 |
| 3.7 | 7.28 | 7.50 | 7.45 | -0.06 | 0.04 | -0.12 | 0.24 | 0.36 | 0.19 | -0.15 | -0.06 | 0.01 | 2.723 | 0.049 | 1.83 | 21.4 |
| 3.8 | 8.83 | 8.96 | 8.71 | 0.23 | 0.00 | 0.06 | 1.67 | 2.14 | 2.38 | -0.10 | 0.11 | -0.19 | 2.991 | 0.345 | 13.28 | 25.5 |
| 3.9 | 8.80 | 7.36 | 7.11 | 0.08 | 0.15 | 0.07 | 5.87 | 4.92 | 4.63 | -0.33 | 0.04 | -0.08 | 2.921 | 0.880 | 34.78 | 27.6 |
| 4.0 | 5.41 | 6.00 | 6.27 | -0.21 | 0.10 | 0.18 | 4.32 | 4.58 | 4.32 | -0.18 | -0.19 | -0.07 | 2.574 | 0.856 | 34.69 | 23.8 |
| 4.1 | 4.49 | 5.73 | 5.23 | 0.03 | 0.36 | 0.01 | 4.07 | 4.13 | 4.63 | 0.03 | 0.10 | 0.34 | 2.434 | 0.879 | 36.51 | 22.5 |
| 4.2 | 3.92 | 4.80 | 4.73 | 0.23 | 0.07 | -0.26 | 3.38 | 3.70 | 3.77 | 0.08 | 0.14 | -0.37 | 2.263 | 0.799 | 34.01 | 19.7 |
| 4.3 | 4.78 | 4.13 | 4.72 | 0.16 | 0.24 | -0.21 | 2.64 | 3.60 | 3.56 | 0.01 | 0.01 | 0.00 | 2.252 | 0.725 | 31.62 | 19.0 |
| 4.4 | 5.74 | 4.72 | 4.68 | 0.02 | 0.25 | 0.06 | 3.19 | 2.96 | 3.67 | 0.04 | 0.29 | -0.10 | 2.352 | 0.696 | 31.05 | 19.7 |
| 4.5 | 5.83 | 5.44 | 5.54 | -0.10 | 0.08 | 0.54 | 3.75 | 4.03 | 4.34 | -0.11 | 0.19 | 0.44 | 2.501 | 0.807 | 36.83 | 22.5 |
| 4.6 | 4.87 | 4.48 | 3.88 | 0.33 | -0.27 | -0.10 | 5.83 | 5.72 | 5.74 | -0.02 | 0.07 | 0.35 | 2.415 | 1.193 | 55.62 | 26.2 |
| 4.7 | 3.23 | 2.97 | 2.71 | 0.04 | -0.19 | -0.73 | 5.98 | 5.11 | 5.19 | 0.37 | -0.01 | -0.21 | 2.139 | 1.268 | 60.40 | 25.4 |
| 4.8 | 2.33 | 2.20 | 2.82 | 0.03 | 0.09 | -0.20 | 4.69 | 4.50 | 4.28 | 0.00 | -0.05 | -0.61 | 1.945 | 1.154 | 56.15 | 22.2 |
| 4.9 | 2.36 | 1.62 | 1.91 | -0.26 | 0.35 | 0.14 | 4.01 | 3.80 | 3.76 | 0.07 | 0.09 | -0.34 | 1.774 | 1.088 | 54.01 | 20.2 |
| 5.0 | 2.24 | 2.19 | 2.13 | 0.18 | 0.15 | 0.28 | 3.85 | 3.28 | 3.29 | 0.08 | 0.17 | -0.53 | 1.774 | 0.979 | 49.61 | 18.0 |
| 5.1 | 2.60 | 2.37 | 3.69 | 0.11 | 0.65 | 0.26 | 3.04 | 2.55 | 2.62 | 0.20 | 0.28 | -0.01 | 1.853 | 0.739 | 38.17 | 14.9 |
| 5.2 | 2.38 | 1.78 | 1.25 | -0.79 | -0.96 | 0.50 | 2.78 | 4.38 | 3.11 | 1.06 | -0.14 | -0.52 | 1.685 | 1.017 | 53.58 | 19.8 |
| 5.3 | 1.39 | 2.01 | 1.92 | -0.07 | 0.22 | 0.07 | 3.65 | 3.19 | 2.51 | -1.10 | -0.54 | 0.26 | 1.637 | 0.952 | 51.13 | 16.3 |
| 5.4 | 1.83 | 1.86 | 2.03 | -0.01 | -0.09 | 0.15 | 2.75 | 1.82 | 1.98 | 0.14 | 0.09 | -0.18 | 1.550 | 0.704 | 38.55 | 11.5 |
| 5.5 | 1.97 | 2.38 | 2.61 | -0.13 | -0.01 | -0.04 | 2.14 | 1.59 | 1.84 | -0.15 | -0.11 | 0.00 | 1.627 | 0.571 | 31.84 | 10.1 |
| 5.6 | 2.29 | 2.69 | 2.75 | 0.06 | -0.02 | 0.02 | 2.29 | 2.21 | 2.14 | -0.08 | -0.31 | -0.23 | 1.729 | 0.640 | 36.33 | 12.0 |
| 5.7 | 2.60 | 2.81 | 2.97 | 0.01 | 0.12 | 0.13 | 1.94 | 1.71 | 1.77 | -0.04 | 0.04 | 0.02 | 1.749 | 0.517 | 29.87 | 10.6 |
| 5.8 | 3.02 | 3.13 | 3.39 | -0.08 | -0.01 | 0.13 | 1.75 | 2.03 | 2.06 | -0.02 | -0.17 | 0.08 | 1.858 | 0.524 | 30.78 | 12.0 |
| 5.9 | 3.33 | 3.13 | 3.21 | -0.13 | 0.08 | -0.03 | 2.10 | 2.24 | 2.05 | -0.13 | -0.11 | -0.09 | 1.882 | 0.566 | 33.83 | 12.7 |
| 6.0 | 3.39 | 3.18 | 3.64 | 0.06 | 0.14 | 0.18 | 2.44 | 2.21 | 2.23 | -0.17 | 0.24 | -0.34 | 1.937 | 0.592 | 35.98 | 13.7 |
| 6.1 | 2.82 | 3.35 | 4.02 | -0.02 | -0.17 | 0.37 | 2.31 | 2.49 | 2.88 | 0.05 | -0.08 | 0.05 | 1.956 | 0.655 | 40.48 | 14.6 |
| 6.2 | 2.94 | 3.47 | 2.79 | -0.04 | -0.19 | 0.48 | 2.22 | 2.54 | 3.24 | 0.05 | -0.11 | -0.07 | 1.889 | 0.706 | 44.36 | 14.7 |
| 6.3 | 3.49 | 3.22 | 2.35 | 0.03 | 0.05 | -0.04 | 2.56 | 2.51 | 2.82 | -0.01 | 0.11 | 0.46 | 1.873 | 0.702 | 44.80 | 14.5 |
| 6.4 | 3.38 | 3.37 | 2.97 | 0.13 | 0.05 | -0.30 | 3.11 | 2.84 | 2.37 | 0.11 | 0.01 | 0.29 | 1.937 | 0.716 | 46.48 | 15.3 |
| 6.5 | 2.93 | 3.51 | 3.52 | -0.08 | 0.13 | -0.06 | 2.91 | 2.83 | 2.56 | -0.03 | 0.01 | 0.16 | 1.954 | 0.708 | 46.63 | 15.4 |
| 6.6 | 3.04 | 2.97 | 3.32 | 0.04 | 0.02 | -0.27 | 2.90 | 3.63 | 2.51 | -0.05 | -0.14 | -0.03 | 1.929 | 0.781 | 52.26 | 16.1 |
| 6.7 | 3.47 | 2.54 | 4.04 | 0.16 | -0.01 | 0.20 | 2.18 | 2.83 | 2.78 | 0.00 | -0.24 | -0.26 | 1.948 | 0.666 | 45.24 | 15.0 |
| 6.8 | 4.35 | 3.95 | 3.29 | 0.00 | 0.35 | -0.03 | 2.81 | 1.80 | 2.06 | 0.45 | 0.01 | 0.02 | 2.039 | 0.545 | 37.57 | 14.5 |
| 6.9 | 5.55 | 4.59 | 5.12 | 0.25 | 0.39 | -0.79 | 4.57 | 4.17 | 4.45 | 0.08 | 1.16 | 0.27 | 2.430 | 0.905 | 63.30 | 22.8 |
| 7.0 | 2.87 | 1.53 | 3.19 | 0.60 | -0.58 | -0.34 | 6.67 | 7.10 | 5.49 | -0.76 | 0.79 | -0.42 | 2.171 | 1.478 | 104.89 | 29.2 |
| 7.1 | -0.03 | 1.06 | 1.05 | 0.49 | 0.15 | 0.30 | 7.20 | 5.58 | 8.01 | 0.80 | -1.19 | -0.78 | 1.956 | 1.770 | 127.40 | 33.7 |
| 7.2 | -1.53 | -0.66 | -0.58 | -0.67 | -0.02 | 0.59 | 4.30 | 4.03 | 5.04 | 0.23 | 0.24 | -0.78 | 1.347 | 1.654 | 120.72 | 34.4 |
| 7.3 | -0.49 | -0.02 | -0.78 | 0.02 | 0.02 | 0.18 | 2.70 | 2.70 | 2.62 | -0.24 | -0.22 | -0.05 | 1.067 | 1.252 | 92.63 | 27.0 |
| 7.4 | 0.01 | 0.14 | -0.05 | 0.13 | 0.17 | 0.27 | 2.15 | 2.37 | 2.49 | -0.03 | 0.01 | 0.07 | 1.089 | 1.073 | 80.45 | 21.2 |
| 7.5 | 0.20 | 0.32 | 0.03 | -0.01 | 0.08 | 0.05 | 1.72 | 1.69 | 1.95 | 0.04 | 0.06 | 0.13 | 0.995 | 0.898 | 68.27 | 16.8 |
| 7.6 | 0.55 | 0.70 | 0.56 | -0.02 | 0.14 | 0.05 | 1.37 | 1.90 | 1.65 | 0.03 | 0.05 | -0.03 | 1.085 | 0.757 | 58.30 | 11.9 |
| 7.7 | 1.02 | 0.92 | 0.54 | -0.06 | 0.07 | 0.13 | 1.14 | 1.47 | 1.28 | -0.03 | 0.06 | -0.04 | 1.087 | 0.596 | 46.53 | 8.0 |
| 7.8 | 1.24 | 0.93 | 0.78 | -0.02 | 0.00 | 0.04 | 1.18 | 1.11 | 1.15 | 0.00 | 0.07 | 0.16 | 1.117 | 0.512 | 40.50 | 6.0 |
| 7.9 | 1.37 | 1.24 | 1.26 | 0.00 | -0.12 | 0.03 | 1.09 | 1.01 | 0.81 | 0.00 | 0.04 | -0.03 | 1.205 | 0.402 | 32.20 | 4.1 |
| 8.0 | 1.67 | 1.62 | 1.62 | -0.01 | -0.09 | -0.05 | 1.10 | 1.03 | 1.07 | -0.04 | -0.05 | 0.11 | 1.341 | 0.397 | 32.18 | 4.9 |
| 8.1 | 1.80 | 1.90 | 1.90 | -0.05 | 0.01 | -0.10 | 1.07 | 1.05 | 0.96 | 0.00 | -0.12 | 0.00 | 1.414 | 0.363 | 29.80 | 5.1 |
| 8.2 | 1.92 | 2.01 | 1.89 | 0.06 | 0.05 | -0.02 | 1.13 | 1.07 | 0.98 | -0.01 | 0.03 | -0.08 | 1.441 | 0.367 | 30.54 | 5.4 |
| 8.3 | 2.08 | 2.01 | 2.06 | 0.10 | 0.00 | 0.02 | 1.05 | 0.99 | 0.85 | 0.02 | 0.01 | 0.00 | 1.469 | 0.327 | 27.52 | 5.3 |
| 8.4 | 2.20 | 2.37 | 2.40 | -0.05 | 0.05 | -0.01 | 0.95 | 1.03 | 0.85 | 0.13 | -0.04 | -0.11 | 1.555 | 0.303 | 25.81 | 6.1 |
| 8.5 | 2.53 | 2.55 | 2.68 | -0.05 | 0.02 | 0.04 | 0.98 | 1.13 | 1.03 | -0.01 | 0.03 | -0.05 | 1.641 | 0.320 | 27.54 | 7.3 |
| 8.6 | 2.72 | 2.72 | 2.77 | 0.06 | 0.05 | 0.10 | 1.16 | 1.14 | 1.14 | 0.04 | 0.00 | -0.05 | 1.688 | 0.339 | 29.52 | 8.0 |
| 8.7 | 2.87 | 2.92 | 2.82 | -0.02 | 0.07 | 0.16 | 1.30 | 1.43 | 1.35 | 0.11 | 0.04 | -0.01 | 1.739 | 0.391 | 34.51 | 9.1 |
| 8.8 | 2.84 | 2.90 | 2.94 | 0.02 | -0.01 | 0.08 | 1.49 | 1.55 | 1.42 | -0.03 | 0.05 | 0.10 | 1.752 | 0.424 | 37.86 | 9.6 |
| 8.9 | 2.95 | 2.77 | 2.93 | -0.07 | 0.05 | 0.06 | 1.46 | 1.47 | 1.43 | 0.05 | -0.01 | 0.08 | 1.748 | 0.416 | 37.52 | 9.5 |
| 9.0 | 3.20 | 3.05 | 3.21 | -0.21 | -0.05 | 0.03 | 1.41 | 1.27 | 1.27 | 0.05 | 0.07 | 0.03 | 1.813 | 0.363 | 33.11 | 9.9 |
| 9.1 | 3.52 | 3.42 | 3.67 | 0.05 | 0.03 | 0.02 | 1.89 | 1.53 | 1.78 | -0.17 | 0.04 | 0.02 | 1.934 | 0.448 | 41.35 | 12.2 |
| 9.2 | 3.19 | 3.56 | 3.39 | 0.02 | -0.26 | 0.10 | 2.25 | 1.70 | 1.85 | 0.09 | 0.11 | 0.03 | 1.907 | 0.507 | 47.24 | 12.5 |
| 9.3 | 3.45 | 3.95 | 3.72 | 0.10 | 0.01 | 0.19 | 2.14 | 2.20 | 2.13 | 0.03 | 0.03 | 0.17 | 1.999 | 0.540 | 50.90 | 13.9 |
| 9.4 | 3.53 | 3.79 | 3.68 | -0.24 | -0.29 | -0.06 | 2.48 | 2.23 | 2.31 | -0.12 | -0.14 | 0.26 | 2.002 | 0.584 | 55.67 | 14.4 |
| 9.5 | 3.47 | 3.92 | 3.99 | -0.11 | 0.35 | 0.03 | 2.87 | 3.02 | 2.55 | -0.03 | -0.13 | 0.04 | 2.064 | 0.681 | 65.57 | 16.3 |
| 9.6 | 3.50 | 3.38 | 3.61 | 0.02 | 0.03 | -0.04 | 3.33 | 3.35 | 3.56 | -0.34 | -0.07 | 0.12 | 2.047 | 0.833 | 81.10 | 17.9 |
| 9.7 | 2.94 | 3.53 | 2.96 | 0.12 | -0.14 | 0.00 | 3.37 | 3.37 | 3.77 | -0.12 | 0.20 | -0.01 | 1.981 | 0.884 | 86.92 | 18.1 |
| 9.8 | 3.01 | 3.23 | 2.54 | -0.09 | -0.08 | -0.04 | 3.57 | 3.77 | 3.37 | 0.27 | 0.06 | 0.19 | 1.943 | 0.919 | 91.26 | 18.2 |
| 9.9 | 2.82 | 2.90 | 2.72 | -0.44 | -0.15 | 0.01 | 3.68 | 4.10 | 3.52 | -0.43 | -0.08 | -0.21 | 1.938 | 0.972 | 97.50 | 19.0 |
| 10.0 | 2.31 | 1.57 | 2.27 | 0.18 | -0.07 | -0.01 | 3.88 | 3.76 | 3.70 | -0.22 | 0.30 | 0.15 | 1.781 | 1.060 | 107.49 | 19.7 |
| 10.1 | 1.25 | 2.01 | 2.06 | 0.26 | -0.14 | -0.31 | 4.16 | 4.06 | 3.70 | 0.02 | 0.22 | -0.08 | 1.750 | 1.135 | 116.19 | 21.1 |
| 10.2 | 1.56 | 1.55 | 2.16 | 0.07 | -0.31 | -0.01 | 2.88 | 3.09 | 3.61 | 0.08 | -0.18 | -0.15 | 1.643 | 0.971 | 100.43 | 17.2 |
| 10.3 | 1.72 | 1.79 | 1.70 | -0.06 | 0.16 | 0.06 | 2.77 | 3.26 | 3.10 | -0.02 | -0.20 | -0.18 | 1.619 | 0.940 | 98.12 | 16.4 |
| 10.4 | 1.83 | 1.84 | 1.95 | 0.11 | 0.07 | 0.10 | 2.77 | 3.01 | 3.12 | -0.02 | -0.08 | -0.01 | 1.640 | 0.904 | 95.31 | 15.8 |
| 10.5 | 2.02 | 1.94 | 1.86 | 0.19 | 0.05 | 0.00 | 3.00 | 3.03 | 3.25 | -0.07 | -0.11 | 0.05 | 1.672 | 0.925 | 98.47 | 16.4 |
| 10.6 | 2.06 | 2.12 | 1.86 | -0.04 | 0.07 | -0.03 | 2.99 | 3.20 | 3.11 | -0.05 | -0.11 | 0.04 | 1.689 | 0.917 | 98.54 | 16.3 |
| 10.7 | 2.23 | 1.90 | 1.77 | 0.16 | 0.10 | -0.07 | 3.03 | 3.21 | 3.19 | 0.04 | 0.03 | -0.11 | 1.684 | 0.933 | 101.18 | 16.6 |
| 10.8 | 1.93 | 1.98 | 1.81 | -0.06 | 0.03 | 0.11 | 3.41 | 3.27 | 3.19 | 0.04 | 0.03 | -0.18 | 1.690 | 0.974 | 106.60 | 17.4 |
| 10.9 | 1.80 | 1.74 | 1.70 | 0.11 | -0.05 | 0.01 | 3.37 | 3.62 | 3.30 | 0.17 | -0.10 | -0.04 | 1.673 | 1.026 | 113.32 | 18.3 |
| 11.0 | 1.81 | 1.63 | 1.66 | -0.11 | 0.02 | 0.13 | 3.39 | 3.36 | 3.33 | -0.04 | -0.12 | -0.01 | 1.653 | 1.017 | 113.37 | 18.1 |
| 11.1 | 1.67 | 1.43 | 1.72 | -0.07 | 0.14 | 0.04 | 3.29 | 3.29 | 3.25 | -0.01 | -0.02 | 0.16 | 1.621 | 1.010 | 113.65 | 17.8 |
| 11.2 | 1.64 | 1.51 | 1.72 | -0.05 | 0.04 | 0.15 | 3.43 | 3.24 | 3.13 | -0.26 | 0.06 | 0.08 | 1.623 | 1.005 | 114.08 | 17.7 |
| 11.3 | 1.75 | 1.77 | 1.65 | 0.02 | 0.15 | -0.12 | 3.56 | 3.28 | 3.43 | 0.10 | 0.05 | 0.01 | 1.667 | 1.028 | 117.72 | 18.4 |
| 11.4 | 1.57 | 1.37 | 1.64 | 0.03 | 0.14 | 0.02 | 3.74 | 3.83 | 3.67 | -0.04 | 0.07 | 0.23 | 1.669 | 1.122 | 129.64 | 20.4 |
| 11.5 | 1.28 | 1.22 | 1.24 | 0.20 | -0.10 | -0.11 | 3.70 | 3.58 | 3.67 | 0.02 | 0.00 | 0.20 | 1.597 | 1.143 | 133.18 | 20.7 |
| 11.6 | 0.99 | 1.11 | 1.21 | -0.04 | 0.00 | -0.22 | 3.80 | 3.64 | 3.83 | 0.06 | -0.02 | 0.20 | 1.584 | 1.186 | 139.40 | 21.6 |
| 11.7 | 1.06 | 1.15 | 1.04 | -0.07 | 0.00 | -0.16 | 3.65 | 4.06 | 3.76 | 0.00 | -0.03 | -0.19 | 1.590 | 1.203 | 142.62 | 22.0 |
| 11.8 | 0.60 | 0.72 | 0.76 | 0.09 | 0.09 | 0.03 | 3.64 | 3.63 | 3.86 | 0.13 | 0.17 | -0.11 | 1.495 | 1.241 | 148.43 | 23.0 |
| 11.9 | 0.60 | 0.55 | 0.58 | -0.11 | -0.13 | 0.00 | 3.42 | 3.69 | 3.75 | 0.13 | 0.12 | 0.04 | 1.456 | 1.242 | 149.83 | 23.1 |
| 12.0 | 0.48 | 0.44 | 0.41 | -0.01 | 0.00 | -0.02 | 3.45 | 3.33 | 3.46 | -0.13 | 0.00 | 0.04 | 1.393 | 1.224 | 148.83 | 22.9 |
| 12.1 | 0.46 | 0.31 | 0.24 | 0.02 | -0.08 | 0.13 | 3.34 | 3.52 | 3.38 | -0.02 | -0.02 | 0.05 | 1.372 | 1.244 | 152.51 | 23.5 |
| 12.2 | 0.38 | 0.32 | 0.42 | -0.05 | 0.03 | -0.09 | 3.04 | 2.94 | 3.24 | -0.03 | -0.05 | 0.06 | 1.316 | 1.167 | 144.25 | 21.7 |
| 12.3 | 0.24 | 0.49 | 0.05 | 0.03 | -0.09 | -0.09 | 3.01 | 3.11 | 3.22 | -0.08 | 0.05 | -0.08 | 1.301 | 1.197 | 149.20 | 22.7 |
| 12.4 | 0.31 | 0.27 | 0.22 | 0.01 | 0.04 | -0.07 | 2.74 | 2.90 | 2.97 | -0.05 | 0.03 | 0.08 | 1.255 | 1.144 | 143.79 | 21.5 |
| 12.5 | 0.62 | 0.56 | 0.40 | -0.03 | -0.05 | -0.14 | 2.81 | 2.99 | 2.89 | -0.02 | 0.00 | -0.01 | 1.317 | 1.100 | 139.40 | 20.0 |
| 12.6 | 0.51 | 0.43 | 0.25 | -0.01 | -0.05 | -0.02 | 2.73 | 2.81 | 2.82 | 0.00 | -0.02 | -0.07 | 1.267 | 1.099 | 140.31 | 20.2 |
| 13.0 | 0.68 | 0.44 | 0.31 | -0.04 | 0.01 | 0.01 | 2.97 | 3.02 | 2.92 | -0.15 | 0.01 | -0.07 | 1.321 | 1.125 | 148.23 | 20.6 |
| 13.5 | -0.26 | -0.13 | -0.30 | 0.03 | 0.05 | -0.01 | 3.05 | 2.96 | 3.05 | 0.16 | -0.07 | -0.18 | 1.183 | 1.277 | 174.70 | 26.0 |
| 14.0 | -0.47 | -0.53 | -0.56 | -0.04 | -0.03 | -0.02 | 2.40 | 2.31 | 2.31 | 0.00 | -0.05 | -0.03 | 0.969 | 1.208 | 171.39 | 27.4 |
| 14.5 | -0.72 | -0.74 | -0.63 | -0.01 | 0.02 | 0.03 | 2.04 | 2.04 | 1.98 | 0.03 | 0.05 | -0.05 | 0.849 | 1.191 | 174.96 | 29.8 |
| 15.0 | -0.69 | -0.56 | -0.57 | 0.01 | 0.00 | 0.00 | 1.72 | 1.60 | 1.71 | 0.04 | -0.03 | -0.05 | 0.767 | 1.093 | 166.24 | 28.9 |
| 15.5 | -0.52 | -0.46 | -0.45 | 0.04 | 0.01 | -0.01 | 1.31 | 1.36 | 1.27 | -0.03 | -0.01 | 0.02 | 0.679 | 0.967 | 151.98 | 27.7 |
| 16.0 | -0.14 | -0.27 | -0.23 | 0.09 | 0.05 | -0.03 | 1.39 | 1.69 | 1.80 | -0.09 | -0.01 | -0.11 | 0.844 | 0.963 | 156.15 | 22.0 |
| 16.5 | -0.28 | -0.24 | -0.27 | 0.02 | 0.00 | 0.03 | 0.96 | 1.02 | 1.07 | -0.01 | -0.01 | -0.08 | 0.627 | 0.811 | 135.60 | 24.2 |
| 17.0 | -0.03 | -0.05 | -0.08 | -0.02 | 0.00 | 0.03 | 0.82 | 0.88 | 0.87 | 0.00 | 0.00 | 0.04 | 0.635 | 0.674 | 116.21 | 18.8 |
| 17.5 | -0.25 | -0.21 | -0.21 | 0.00 | -0.01 | 0.01 | 0.89 | 0.86 | 0.89 | -0.01 | 0.02 | 0.05 | 0.584 | 0.751 | 133.21 | 24.0 |
| 18.0 | -0.03 | 0.02 | 0.05 | 0.02 | 0.01 | 0.01 | 0.85 | 0.86 | 0.86 | 0.01 | 0.00 | -0.04 | 0.660 | 0.650 | 118.57 | 17.0 |
| 18.5 | -0.07 | -0.11 | -0.10 | 0.02 | 0.02 | -0.02 | 0.72 | 0.77 | 0.80 | 0.01 | -0.01 | -0.01 | 0.582 | 0.656 | 123.04 | 20.6 |
| 19.0 | 0.03 | -0.01 | -0.01 | -0.01 | -0.01 | 0.00 | 0.73 | 0.73 | 0.73 | -0.01 | 0.00 | 0.02 | 0.605 | 0.604 | 116.29 | 17.7 |
| 19.5 | 0.00 | 0.00 | -0.03 | 0.01 | 0.00 | 0.01 | 0.70 | 0.68 | 0.66 | -0.01 | -0.02 | 0.01 | 0.578 | 0.587 | 115.93 | 18.4 |
| 20.0 | 0.03 | 0.01 | 0.00 | -0.02 | 0.00 | 0.00 | 0.60 | 0.62 | 0.61 | -0.01 | 0.01 | 0.01 | 0.559 | 0.548 | 111.01 | 18.1 |
| 20.5 | 0.07 | 0.05 | 0.06 | 0.01 | 0.00 | 0.00 | 0.55 | 0.58 | 0.57 | 0.00 | -0.01 | 0.00 | 0.561 | 0.504 | 104.82 | 16.6 |
| 21.0 | 0.08 | 0.03 | 0.06 | 0.01 | 0.00 | -0.01 | 0.51 | 0.50 | 0.53 | 0.00 | -0.01 | -0.02 | 0.539 | 0.480 | 102.23 | 17.1 |
| 21.5 | 0.09 | 0.08 | 0.08 | -0.01 | 0.00 | -0.02 | 0.47 | 0.42 | 0.43 | 0.00 | 0.00 | 0.00 | 0.514 | 0.427 | 93.14 | 16.9 |
| 22.0 | 0.13 | 0.13 | 0.11 | 0.01 | 0.00 | -0.01 | 0.40 | 0.40 | 0.39 | 0.01 | 0.00 | -0.01 | 0.517 | 0.382 | 85.29 | 15.5 |
| 22.5 | 0.15 | 0.16 | 0.16 | 0.00 | 0.01 | 0.00 | 0.34 | 0.32 | 0.31 | 0.01 | 0.00 | 0.00 | 0.507 | 0.320 | 73.00 | 14.5 |
| 23.0 | 0.24 | 0.26 | 0.24 | 0.00 | 0.00 | 0.01 | 0.29 | 0.28 | 0.29 | 0.01 | 0.00 | 0.00 | 0.559 | 0.254 | 59.18 | 10.4 |
| 23.5 | 0.22 | 0.24 | 0.24 | 0.03 | -0.01 | 0.02 | 0.29 | 0.31 | 0.28 | 0.01 | 0.01 | 0.02 | 0.550 | 0.266 | 63.26 | 11.2 |
| 24.0 | 0.24 | 0.25 | 0.24 | 0.00 | 0.00 | 0.00 | 0.22 | 0.23 | 0.23 | 0.00 | 0.00 | 0.00 | 0.539 | 0.208 | 50.65 | 10.6 |
| 24.5 | 0.29 | 0.29 | 0.29 | -0.01 | 0.00 | 0.00 | 0.21 | 0.21 | 0.21 | 0.00 | -0.01 | 0.00 | 0.569 | 0.186 | 46.28 | 8.8 |
| 25.0 | 0.30 | 0.30 | 0.31 | 0.01 | 0.00 | 0.00 | 0.18 | 0.18 | 0.18 | 0.00 | 0.00 | 0.01 | 0.576 | 0.159 | 40.24 | 8.2 |

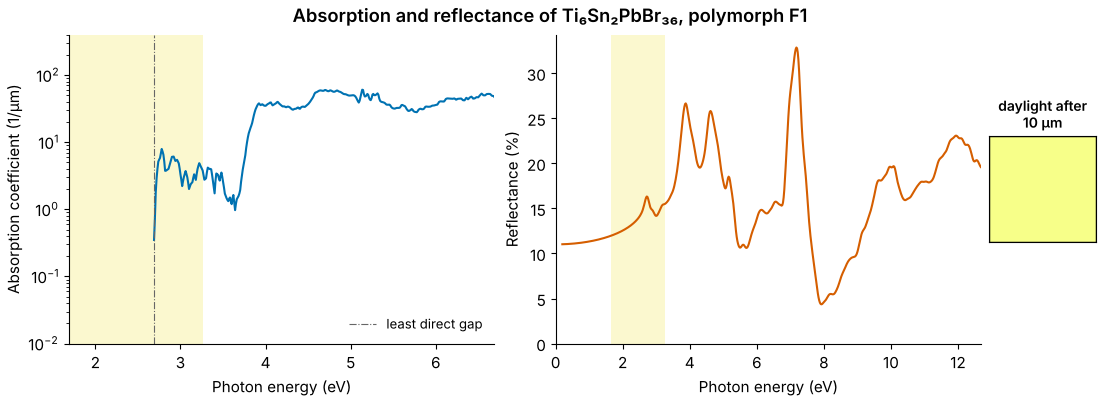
Ordering F1-18 (P1). The absorption coefficient of the mean permittivity (left), and the reflectance face on as a mean over polarisations, smoothed by 0.05 eV (middle), moved up by 0.76 eV to HSE06's gap. Yellow marks the visible range. The square is the colour of daylight after 10 µm of the crystal, with no loss to reflection.

Daylight that has passed 10 µm of the crystal has the CIELAB coordinates L* 100, a* -23, b* 58, which is yellow-green. With no shift it has L* 16, a* 57, b* 28, which is dark red. Daylight and the eye are the CIE's standards, D65 and the observer of 1931.

These are the most prominent peaks of the mean ε₂ between bands below 13 eV, after smoothing by 0.1 eV. The shares are those of the transitions within 0.25 eV of each, by the shells on which they start and end.

| Energy (eV) | ε₂ | Largest shares |
| --- | --- | --- |
| 2.86 | 0.72 | Br p → Br p 62% and Br p → Pb s 30% |
| 4.02 | 4.41 | Br p → Ti d 71% and Br p → Br p 20% |
| 4.66 | 5.15 | Br p → Ti d 64% and Br p → Br p 23% |
| 7.04 | 5.54 | Br p → Ti d 38% and Br p → Br p 23% |
| 9.96 | 3.76 | Br p → Br p 23%, Br p → Br d 22% and Br p → Br s 17% |
| 11.68 | 3.71 | Br p → Br d 36%, Br p → Br p 24% and Br p → Ti d 9% |

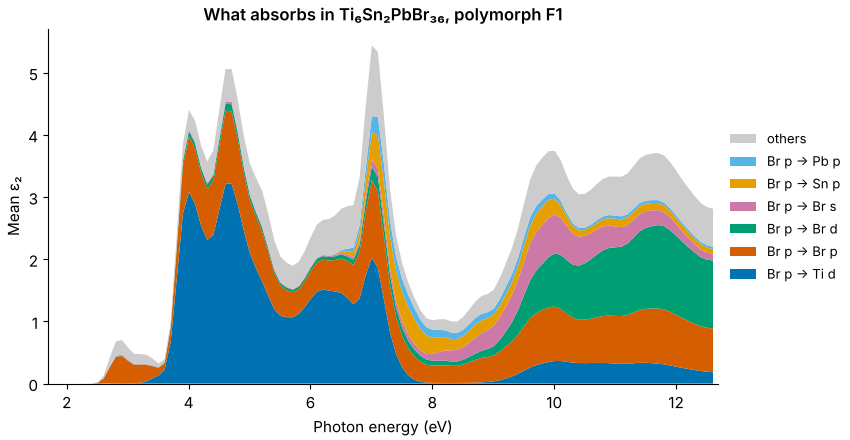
Ordering F1-18 (P1). The mean ε₂, moved up by 0.76 eV to HSE06's gap, smoothed by 0.1 eV and split by the shells on which its transitions start and end. The shares are those at the coarser mesh's points, by the states' weights in the atoms' spheres.

#### Energy loss and films

A fast electron loses energy in proportion to −Im(1/ε), which peaks at a plasmon, where ε₁ passes through zero. A peak at which ε₁ stays far from zero comes from transitions between bands, and the main plasmon can lie above the range shown. Local fields, which are left out, move such peaks, and transitions above 30 eV count here only by their static part.

A free-standing film of thickness d passes the share |(1 − r²) e^(iδ) / (1 − r² e^(2iδ))|² of the light, with r = (√ε − 1)/(√ε + 1) and δ = 2π √ε d/λ. The table gives it in %, for the mean permittivity.

| Wavelength (nm) | 50 nm | 200 nm | 1000 nm |
| --- | --- | --- | --- |
| 193 | 8.0 | 0.0 | 0.0 |
| 248 | 7.5 | 0.0 | 0.0 |
| 355 | 52.5 | 35.6 | 3.5 |
| 405 | 49.4 | 36.2 | 1.9 |
| 486 | 56.5 | 82.8 | 87.6 |
| 589 | 64.6 | 60.9 | 85.1 |
| 656 | 68.8 | 73.5 | 66.3 |
| 1064 | 84.4 | 78.6 | 83.5 |
| 1550 | 91.8 | 63.8 | 65.6 |
| 2500 | 96.7 | 71.5 | 66.3 |

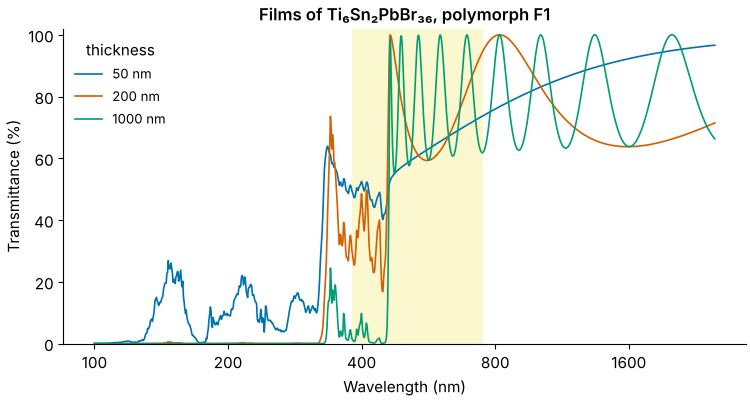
Ordering F1-18 (P1). The transmittance of free-standing films of fine grains, with their interference fringes, moved up by 0.76 eV to HSE06's gap. Yellow marks the visible range.

#### Refractive index

Under the gap the principal indices are the roots of the tensor's eigenvalues, and the birefringence is the greatest less the least. The lattice's part, which lowers the index in the infrared, is left out.

| Wavelength (nm) | Least | Middle | Greatest | Mean | Birefringence |
| --- | --- | --- | --- | --- | --- |
| 486 | 2.193 | 2.228 | 2.242 | 2.221 | 0.049 |
| 589 | 2.097 | 2.116 | 2.122 | 2.112 | 0.025 |
| 656 | 2.070 | 2.086 | 2.092 | 2.083 | 0.021 |
| 1064 | 2.013 | 2.026 | 2.030 | 2.023 | 0.017 |
| 1550 | 1.998 | 2.009 | 2.014 | 2.007 | 0.016 |
| 2500 | 1.989 | 2.001 | 2.005 | 1.998 | 0.016 |
| 5000 | 1.986 | 1.997 | 2.001 | 1.994 | 0.015 |

The Abbe number is (n₅₈₉ − 1)/(n₄₈₆ − n₆₅₆) = 1.1117/0.13823 = 8. Infrared phonons and excitons, which are missing, would both lower it.

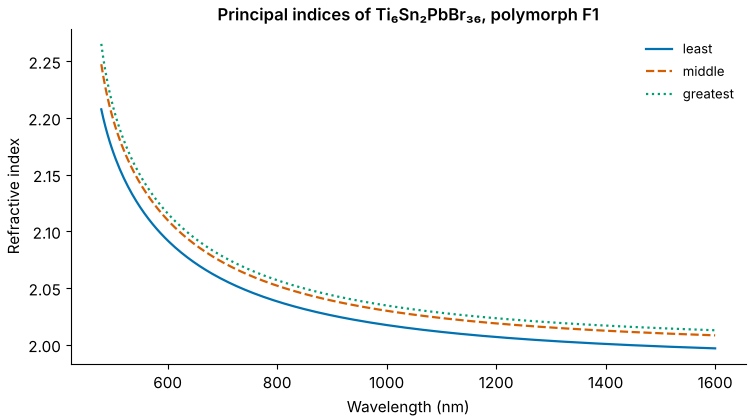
Ordering F1-18 (P1). The three principal refractive indices where the crystal doesn't absorb by direct transitions, moved up by 0.76 eV to HSE06's gap. The lattice's part is left out.

Up to 2.02 eV the mean permittivity fits Sellmeier's form n² = 2.5992 + 1.3741 λ²/(λ² − 0.09021), with λ in µm, and misses by 3.2e-04 as a root mean square. From it come the group index, n − λ dn/dλ, and the dispersion of the group velocity, λ³/(2πc²) d²n/dλ². The lattice's part, which turns the dispersion negative in the infrared, is left out.

| Wavelength (nm) | Index | Group index | Dispersion (fs²/mm) |
| --- | --- | --- | --- |
| 656 | 2.083 | 2.304 | 1017 |
| 1064 | 2.023 | 2.087 | 399 |
| 1550 | 2.007 | 2.034 | 239 |
| 2500 | 1.998 | 2.009 | 138 |

#### Excitons

The gap is indirect, so this is the exciton between the two band edges, and not the one that light makes directly. The band structure's run gave the edges' curvatures along x, y and z, as inverse masses in units of the free electron's: 0.514, 0.346, 0.021 for holes and 0.094, 0.073, 0.031 for electrons. Their means are 0.294 and 0.066, so the reduced mass is μ = 1/(0.294 + 0.066) = 2.780. With the electronic permittivity ε = 3.97, the hydrogen model binds an exciton by 13.606 eV × μ/ε² = 2397 meV, at a radius of 0.529 Å × ε/μ = 0.8 Å. That radius is under 8 Å, the least at which the model is trusted here, so the number only says that the exciton is tightly bound.

#### As a solar absorber

A film of thickness d with a mirror behind it absorbs the share 1 − exp(−2αd) of each energy in the standard spectrum AM1.5G (ASTM G173, 1000 W/m²), which gives its short-circuit current J. Its dark current is taken as the emission of a perfect absorber with its gap of 2.6831 eV, without spin–orbit coupling, at 300 K: J₀ = 2πq (kT)³ (x² + 2x + 2) exp(−x)/(h³c²) = 2.53e-39 mA/cm², with q the electron's charge and x the gap over kT. So a weak edge lowers the current, and isn't allowed to raise the open-circuit voltage, V = kT ln(J/J₀ + 1)/q. The efficiency is the greatest power on the diode's curve, J × V × the fill factor, over the sunlight's. All the sunlight above the gap would give 4.2 mA/cm² and 9.1%, which is Shockley and Queisser's limit. Defects, reflection and transport are left out.

| Thickness (nm) | J (mA/cm²) | Share of the light above the gap (%) | V (V) | Fill factor | Efficiency (%) |
| --- | --- | --- | --- | --- | --- |
| 50 | 1.35 | 32 | 2.305 | 0.939 | 2.9 |
| 100 | 2.18 | 52 | 2.318 | 0.939 | 4.7 |
| 200 | 3.08 | 74 | 2.327 | 0.939 | 6.7 |
| 500 | 3.85 | 92 | 2.332 | 0.940 | 8.4 |
| 1000 | 4.03 | 97 | 2.334 | 0.940 | 8.8 |
| 2000 | 4.08 | 98 | 2.334 | 0.940 | 8.9 |
| 5000 | 4.10 | 98 | 2.334 | 0.940 | 9.0 |

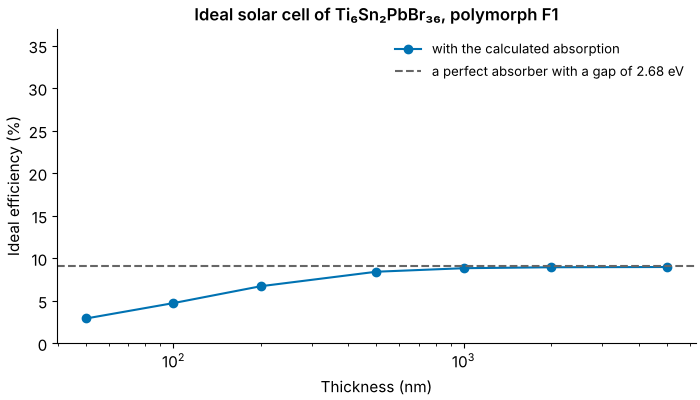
Ordering F1-18 (P1). An ideal solar cell's efficiency against the film's thickness, with two passes of the light and a perfect absorber's dark current.

#### Error bars

Each value was found again from the coarser mesh's spectrum, and with the gap raised by its own error bar. Its error bar is the root of the sum of the two changes' squares. That covers the sampling of the Brillouin zone alone, and not along a₂ and a₃, where both meshes have the same count. The last column has each value with r²SCAN+rVV10's own gap, and so shows how much it hangs on the functional. Neither covers excitons, local fields or the lattice's motion.

|  | Finer mesh | Coarser mesh | Gap raised by its error bar | ± | With no shift |
| --- | --- | --- | --- | --- | --- |
| Mean electronic permittivity after the shift | 3.973 | 3.927 | 3.973 | 0.046 | 4.365 |
| Least principal permittivity | 3.938 | 3.894 | 3.938 | 0.044 | 4.320 |
| Greatest principal permittivity | 3.999 | 3.951 | 3.999 | 0.048 | 4.398 |
| Mean index at 589 nm | 2.1117 | 2.0975 | 2.1115 | 0.0142 | – |
| Birefringence at 589 nm without local fields | 0.0246 | 0.0230 | 0.0245 | 0.0016 | – |
| Abbe number | 8.0 | 8.2 | 8.1 | 0.1 | – |
| Energy at which absorption first reaches 1 per µm (eV) | 2.702 | 2.699 | 2.703 | 0.003 | 1.950 |
| Absorption 0.5 eV above the least direct gap (1/µm) | 3.29 | 3.36 | 3.29 | 0.07 | 2.47 |
| Absorption 1 eV above the least direct gap (1/µm) | 1.68 | 1.36 | 1.67 | 0.32 | 1.25 |
| Ideal solar efficiency of a 500 nm film (%) | 8.42 | 8.46 | 8.41 | 0.03 | 21.65 |
| Ideal solar efficiency of a 2 µm film (%) | 8.95 | 8.96 | 8.95 | 0.01 | 23.98 |
| Solar limit of a perfect absorber with the same gap (%) | 9.13 | 9.13 | 9.12 | 0.01 | 24.43 |
| Reflectance at 589 nm (%) | 12.76 | 12.55 | 12.76 | 0.21 | 15.64 |

The error bar of HSE06's gaps is the 0.0008 eV between its two meshes, and covers the mesh alone.

### Means over the orderings

The weights are scaled to add to one: 0.578, 0.275 and 0.147. The spread is the weighted standard deviation, and the error bar is the weighted mean of the orderings' own.

|  | F1-10 (P1) | F1-1 (I222) | F1-18 (P1) | Weighted mean | Spread |
| --- | --- | --- | --- | --- | --- |
| Gap in r²SCAN+rVV10 (eV) | 1.95 | 1.96 | 1.93 | 1.95 | 0.01 |
| Least direct gap in r²SCAN+rVV10 (eV) | 1.95 | 1.96 | 1.93 | 1.95 | 0.01 |
| Gap in HSE06 (eV) | 2.71 | 2.72 | 2.68 | 2.70 ± 0.01 | 0.01 |
| Least direct gap after the shift (eV) | 2.71 | 2.72 | 2.69 | 2.71 ± 0.01 | 0.01 |
| Change of the gap by spin–orbit coupling (eV) | -0.03 | -0.05 | -0.02 | -0.03 | 0.01 |
| Gap in HSE06 with r²SCAN's spin–orbit change (eV) | 2.68 | 2.67 | 2.66 | 2.67 ± 0.01 | 0.01 |
| Mean electronic permittivity after the shift | 3.98 | 3.98 | 3.97 | 3.98 ± 0.05 | 0.00 |
| Most that the missing bands could add to it, by the sum rule | 0.08 | 0.08 | 0.08 | 0.08 | 0.00 |
| Least principal permittivity | 3.94 | 3.94 | 3.94 | 3.94 ± 0.05 | 0.00 |
| Greatest principal permittivity | 4.00 | 4.01 | 4.00 | 4.00 ± 0.05 | 0.01 |
| Mean permittivity with no shift | 4.37 | 4.38 | 4.37 | 4.37 | 0.00 |
| Mean index at 589 nm | 2.111 | 2.112 | 2.112 | 2.111 ± 0.015 | 0.000 |
| Birefringence at 589 nm without local fields | 0.025 | 0.025 | 0.025 | 0.025 ± 0.001 | 0.000 |
| Abbe number | 8 | 9 | 8 | 9 ± 1 | 0 |
| Energy at which absorption first reaches 1 per µm (eV) | 2.72 | 2.75 | 2.70 | 2.73 ± 0.01 | 0.02 |
| Absorption 0.5 eV above the least direct gap (1/µm) | 3.3 | 3.5 | 3.3 | 3.3 ± 0.8 | 0.1 |
| Absorption 1 eV above the least direct gap (1/µm) | 2.9 | 2.5 | 1.7 | 2.6 ± 0.4 | 0.4 |
| Exciton's radius in the hydrogen model (Å) | 0.8 | 0.9 | 0.8 | 0.8 | 0.1 |
| Ideal solar efficiency of a 500 nm film (%) | 8.2 | 7.7 | 8.4 | 8.1 ± 0.1 | 0.3 |
| Ideal solar efficiency of a 2 µm film (%) | 8.7 | 8.3 | 8.9 | 8.6 ± 0.1 | 0.2 |
| Solar limit of a perfect absorber with the same gap (%) | 8.7 | 8.6 | 9.1 | 8.7 ± 0.1 | 0.2 |
| Reflectance at 589 nm (%) | 12.8 | 12.8 | 12.8 | 12.8 ± 0.2 | 0.0 |

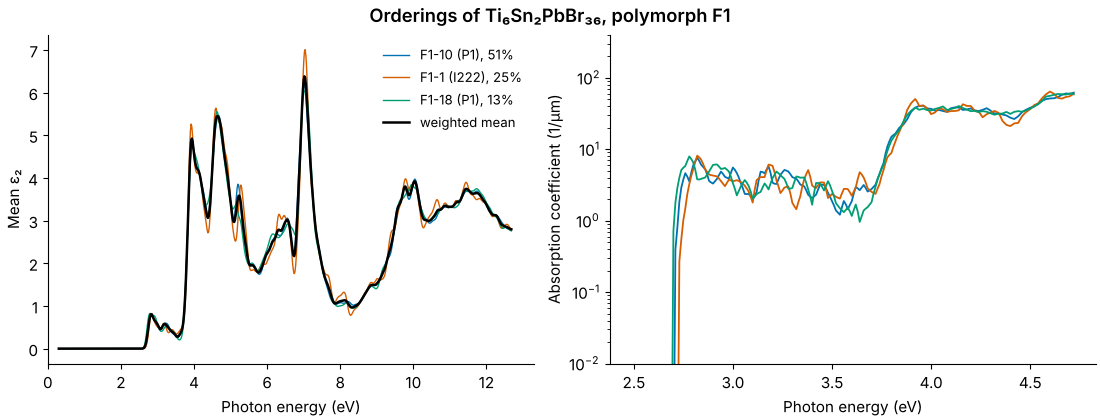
The mean ε₂ of each ordering, with the weight that it stands for at 300 K, and their weighted mean, smoothed by 0.05 eV (left), and each one's absorption near its edge (right). Any shift is each ordering's own.

### Limits

The shift rests on HSE06. Another hybrid can give another gap, which the error bars don't cover.

The exciton's radius is too small for the hydrogen model, so its binding is only a rough size.

Local fields differ between the axes, so they can change the birefringence by far more than its error bar here. A self-consistent response to a field includes them, and this spectrum doesn't.



Further known sources of error: the limited number of empty bands.

## Carrier masses and polarons

The bands are VASP's, in r²SCAN, with a Hubbard U where the polymorph has one.

### Carrier masses and polarons of Ti6Sn2PbBr36 (F1)

The values are means over the orderings F1-1 (25%) and F1-10 (51%), by the shares that they stand for at 300 K. The other 24% of the polymorph is left out, and may differ. Each is treated as a perfect crystal, so the scattering by disorder among them is left out.

### Ordering F1-1

#### The bands

The cell, in Å, is the one relaxed in r²SCAN+rVV10, with 45 atoms. Tensors below are in its Cartesian frame, directions in square brackets are the nearest short multiples of its vectors, within 8°, and k-points are fractions of its reciprocal vectors.

```
   11.0453     0.0000     0.0000
   -5.5227     8.3667     8.4044
    5.5227    -8.3667     8.4044
```

The density was found in r²SCAN without spin–orbit coupling, in VASP, with plane waves to 500 eV on a 3×3×3 mesh. rVV10, which serves the forces, is left out.

VASP printed these iterations, with the energy, its change and the residuals:

```
       N       E                     dE             d eps       ncg     rms          rms(c)
DAV:   1    -0.729679675395E+03   -0.72968E+03   -0.99316E+00  6420   0.322E+01    0.110E+01
DAV:   2    -0.727346322040E+03    0.23334E+01   -0.79052E+00  6860   0.316E+01    0.107E+01
DAV:   3    -0.725286499725E+03    0.20598E+01   -0.17578E+00  6670   0.225E+01    0.186E+00
DAV:   4    -0.725314960273E+03   -0.28461E-01   -0.60480E-01  7130   0.346E+00    0.644E-01
DAV:   5    -0.725333046503E+03   -0.18086E-01   -0.71103E-02  7000   0.194E+00    0.804E-01
DAV:   6    -0.725322466669E+03    0.10580E-01   -0.16594E-02  6840   0.116E+00    0.372E-01
DAV:   7    -0.725321686613E+03    0.78006E-03   -0.16962E-02  6850   0.948E-01    0.291E-01
DAV:   8    -0.725320400043E+03    0.12866E-02   -0.58071E-03  6370   0.784E-01    0.104E-01
DAV:   9    -0.725320277641E+03    0.12240E-03   -0.20543E-03  6420   0.193E-01    0.508E-02
DAV:  10    -0.725320139492E+03    0.13815E-03   -0.54691E-04  4360   0.107E-01    0.167E-02
DAV:  11    -0.725320141359E+03   -0.18672E-05   -0.96434E-05  2890   0.105E-01    0.866E-03
DAV:  12    -0.725320142216E+03   -0.85744E-06   -0.50669E-05  2880   0.901E-02
   1 F= -.72532014E+03 E0= -.72532014E+03  d E =-.327107E-33
```

Transport needs the bands' slopes within a few kT of each edge, which a uniform mesh smooths over where a valley is narrow. So the levels were found on a 6×6×6 mesh. No band bends sharply enough near an edge to need a finer spacing there. The mesh has 46 distinct k-points. 51 valence and 13 conduction bands come within 1.2 eV of the edges, and BoltzTraP2 fitted each by a Fourier series that reaches 131 Å in real space.

These are the levels in eV that VASP returned at those k-points, beginning with the nearest to either edge. V1 is the highest valence level and C1 the lowest conduction level.

| k | V3 | V2 | V1 | C1 | C2 | C3 |
| --- | --- | --- | --- | --- | --- | --- |
| (0, 0.5, 0.5) | −1.3044 | −1.2964 | −1.2894 | 0.7496 | 1.6368 | 1.7070 |
| (0, 0.333, 0.5) | −1.2983 | −1.2723 | −1.2485 | 0.7516 | 1.6443 | 1.7131 |
| (0, 0.167, 0.333) | −1.2786 | −1.2359 | −1.2027 | 0.7564 | 1.6742 | 1.7454 |
| (0, 0.333, 0.333) | −1.2934 | −1.2500 | −1.2158 | 0.7532 | 1.6547 | 1.7291 |
| (0, 0.333, −0.333) | −1.2925 | −1.2754 | −1.2666 | 0.7534 | 1.6475 | 1.7079 |
| (0, 0.167, 0.5) | −1.2714 | −1.2374 | −1.2198 | 0.7553 | 1.6636 | 1.7281 |
| (0, 0.167, 0.167) | −1.2646 | −1.2431 | −1.2068 | 0.7585 | 1.6858 | 1.7241 |
| (0, 0.167, −0.333) | −1.2804 | −1.2520 | −1.2388 | 0.7566 | 1.6624 | 1.7118 |
| (0, 0, 0.5) | −1.2569 | −1.2217 | −1.2129 | 0.7571 | 1.6788 | 1.7383 |
| (0, 0, 0.333) | −1.2761 | −1.2331 | −1.2132 | 0.7580 | 1.6799 | 1.7245 |
| (0, 0.167, −0.167) | −1.2739 | −1.2656 | −1.2532 | 0.7588 | 1.6699 | 1.7039 |
| (0.167, 0.333, 0.5) | −1.2980 | −1.2911 | −1.2401 | 0.7595 | 1.6582 | 1.7147 |
| (0.167, 0.333, −0.333) | −1.3007 | −1.2741 | −1.2605 | 0.7595 | 1.6565 | 1.7095 |
| (0, 0, 0.167) | −1.2599 | −1.2529 | −1.2310 | 0.7596 | 1.6816 | 1.7070 |
| (0, 0, 0) | −1.2675 | −1.2596 | −1.2529 | 0.7602 | 1.6822 | 1.7000 |
| (0.167, 0.167, 0.5) | −1.2809 | −1.2765 | −1.2236 | 0.7620 | 1.6723 | 1.7309 |
| (0.167, 0.167, −0.333) | −1.2924 | −1.2774 | −1.2381 | 0.7620 | 1.6676 | 1.7155 |
| (0.167, 0.167, 0.333) | −1.2796 | −1.2639 | −1.2132 | 0.7638 | 1.6863 | 1.7488 |
| (0.167, 0.167, −0.167) | −1.2758 | −1.2650 | −1.2532 | 0.7638 | 1.6734 | 1.7099 |
| (0.167, 0, 0.5) | −1.2656 | −1.2498 | −1.2230 | 0.7642 | 1.6909 | 1.7469 |
| (0.167, 0, −0.333) | −1.2740 | −1.2514 | −1.2274 | 0.7643 | 1.6862 | 1.7300 |
| (0.167, 0, 0.333) | −1.2778 | −1.2569 | −1.2159 | 0.7654 | 1.6957 | 1.7329 |
| (0.167, 0, −0.167) | −1.2806 | −1.2577 | −1.2328 | 0.7654 | 1.6860 | 1.7148 |
| (0.167, 0, 0) | −1.2677 | −1.2512 | −1.2499 | 0.7663 | 1.6886 | 1.7097 |
| (0.167, 0, 0.167) | −1.2711 | −1.2644 | −1.2263 | 0.7663 | 1.6931 | 1.7170 |
| (0.333, 0.333, −0.333) | −1.2763 | −1.2641 | −1.2532 | 0.7763 | 1.6965 | 1.7142 |
| (0.333, 0.167, −0.333) | −1.2783 | −1.2739 | −1.2502 | 0.7771 | 1.7019 | 1.7200 |
| (0.333, 0.167, −0.167) | −1.2821 | −1.2585 | −1.2498 | 0.7776 | 1.7032 | 1.7173 |
| (0.333, 0.167, 0.5) | −1.2859 | −1.2695 | −1.2578 | 0.7778 | 1.7091 | 1.7347 |
| (0.333, 0, 0.167) | −1.2826 | −1.2565 | −1.2293 | 0.7794 | 1.7106 | 1.7408 |
| (0.333, 0, −0.333) | −1.2979 | −1.2792 | −1.2458 | 0.7784 | 1.7162 | 1.7358 |
| (0.333, 0, −0.167) | −1.2773 | −1.2714 | −1.2386 | 0.7786 | 1.7109 | 1.7262 |
| (0.333, 0, 0.5) | −1.2939 | −1.2853 | −1.2439 | 0.7788 | 1.7224 | 1.7552 |
| (0.333, 0.333, 0.167) | −1.2950 | −1.2882 | −1.2432 | 0.7790 | 1.7288 | 1.7555 |
| (0.333, 0, 0) | −1.2745 | −1.2465 | −1.2440 | 0.7791 | 1.7074 | 1.7294 |
| (0.333, 0, 0.333) | −1.2898 | −1.2741 | −1.2302 | 0.7793 | 1.7207 | 1.7502 |
| (0.333, 0.167, 0.167) | −1.2872 | −1.2792 | −1.2345 | 0.7792 | 1.7221 | 1.7447 |
| (0.333, −0.167, 0.167) | −1.2897 | −1.2385 | −1.2335 | 0.7793 | 1.7062 | 1.7390 |
| (0.5, 0.167, −0.167) | −1.2809 | −1.2478 | −1.2417 | 0.7855 | 1.7138 | 1.7531 |
| (0.5, 0.167, −0.333) | −1.2907 | −1.2560 | −1.2397 | 0.7856 | 1.7186 | 1.7522 |
| (0.5, 0, 0) | −1.2695 | −1.2534 | −1.2494 | 0.7859 | 1.7155 | 1.7620 |
| (0.5, 0, 0.167) | −1.2797 | −1.2635 | −1.2418 | 0.7859 | 1.7201 | 1.7596 |
| (0.5, 0, 0.333) | −1.2983 | −1.2773 | −1.2464 | 0.7861 | 1.7343 | 1.7569 |
| (0.5, 0, 0.5) | −1.2982 | −1.2925 | −1.2559 | 0.7862 | 1.7544 | 1.7573 |
| (0.5, 0.167, 0.167) | −1.2889 | −1.2864 | −1.2410 | 0.7862 | 1.7354 | 1.7719 |
| (0.5, 0.167, 0.333) | −1.3011 | −1.2945 | −1.2455 | 0.7863 | 1.7560 | 1.7592 |

BoltzTraP2 returned −1.2006 eV for the valence band's top and 0.7496 eV for the conduction band's bottom. Their difference is a gap of 1.950 eV, against 1.958 eV in the run that relaxed the cell, which had rVV10 and other settings. A semilocal gap is too narrow, and a hybrid functional widens it by mixing in exact exchange. In separate runs in our DFT code, the dielectric-dependent hybrid of r²SCAN made this state's gap 1.898 eV wider than r²SCAN did, so for transport the two sides were moved that much further apart. That matters only for carriers that heat excites across it, and leaves the masses as they are.

A series can swing between its points, so 40 further k-points beside the edges were calculated and kept out of the fit:

| k | V1 calculated | V1 fitted | C1 calculated | C1 fitted |
| --- | --- | --- | --- | --- |
| (−0.005, 0.012, 0.345) | −1.2115 | −1.2120 | 0.7579 | 0.7579 |
| (0.026, −0.045, 0.342) | −1.2180 | −1.2173 | 0.7582 | 0.7582 |
| (0.016, 0.031, 0.301) | −1.2107 | −1.2104 | 0.7584 | 0.7584 |
| (0.068, −0.106, 0.274) | −1.2335 | −1.2328 | 0.7600 | 0.7600 |
| (−0.005, 0.012, −0.488) | −1.2130 | −1.2130 | 0.7571 | 0.7571 |
| (0.026, −0.045, −0.491) | −1.2138 | −1.2138 | 0.7572 | 0.7572 |
| (0.016, 0.031, 0.468) | −1.2112 | −1.2124 | 0.7571 | 0.7571 |
| (0.068, −0.106, 0.441) | −1.2205 | −1.2199 | 0.7584 | 0.7584 |
| (−0.005, 0.179, 0.178) | −1.2048 | −1.2049 | 0.7583 | 0.7582 |
| (0.026, 0.122, 0.175) | −1.2106 | −1.2105 | 0.7591 | 0.7591 |
| (0.016, 0.198, 0.135) | −1.2073 | −1.2070 | 0.7586 | 0.7586 |
| (0.068, 0.061, 0.108) | −1.2284 | −1.2296 | 0.7610 | 0.7610 |
| (−0.005, 0.179, 0.345) | −1.2036 | −1.2036 | 0.7561 | 0.7561 |
| (0.026, 0.122, 0.342) | −1.2032 | −1.2036 | 0.7572 | 0.7572 |
| (0.016, 0.198, 0.301) | −1.2017 | −1.2014 | 0.7564 | 0.7563 |
| (0.068, 0.061, 0.274) | −1.2092 | −1.2087 | 0.7597 | 0.7597 |
| (−0.005, 0.179, −0.488) | −1.2228 | −1.2223 | 0.7552 | 0.7551 |
| (0.026, 0.122, −0.491) | −1.2166 | −1.2173 | 0.7561 | 0.7561 |
| (0.016, 0.198, 0.468) | −1.2181 | −1.2177 | 0.7547 | 0.7546 |
| (0.068, 0.061, 0.441) | −1.2095 | −1.2114 | 0.7582 | 0.7581 |
| (−0.005, 0.345, 0.345) | −1.2195 | −1.2197 | 0.7528 | 0.7528 |
| (0.026, 0.288, 0.342) | −1.2110 | −1.2107 | 0.7541 | 0.7541 |
| (0.016, 0.364, 0.301) | −1.2159 | −1.2154 | 0.7535 | 0.7535 |
| (0.068, 0.227, 0.274) | −1.2032 | −1.2027 | 0.7575 | 0.7575 |
| (−0.005, 0.345, −0.488) | −1.2538 | −1.2543 | 0.7514 | 0.7514 |
| (0.026, 0.288, −0.491) | −1.2397 | −1.2387 | 0.7525 | 0.7525 |
| (0.016, 0.364, 0.468) | −1.2487 | −1.2517 | 0.7510 | 0.7510 |
| (0.068, 0.227, 0.441) | −1.2171 | −1.2163 | 0.7551 | 0.7552 |
| (−0.005, 0.345, −0.322) | −1.2651 | −1.2657 | 0.7535 | 0.7535 |
| (0.026, 0.288, −0.325) | −1.2617 | −1.2633 | 0.7542 | 0.7542 |
| (0.016, 0.364, −0.365) | −1.2746 | −1.2707 | 0.7521 | 0.7521 |
| (0.068, 0.227, −0.392) | −1.2422 | −1.2428 | 0.7551 | 0.7551 |
| (−0.005, −0.488, −0.488) | −1.2862 | −1.2883 | 0.7497 | 0.7496 |
| (0.026, 0.455, −0.491) | −1.2813 | −1.2852 | 0.7500 | 0.7499 |
| (0.016, −0.469, 0.468) | −1.2870 | −1.2851 | 0.7500 | 0.7500 |
| (0.068, 0.394, 0.441) | −1.2455 | −1.2501 | 0.7523 | 0.7523 |
| (0.162, 0.179, 0.345) | −1.2133 | −1.2133 | 0.7631 | 0.7631 |
| (0.193, 0.122, 0.342) | −1.2163 | −1.2167 | 0.7664 | 0.7664 |
| (0.183, 0.198, 0.301) | −1.2162 | −1.2170 | 0.7652 | 0.7652 |
| (0.235, 0.061, 0.274) | −1.2199 | −1.2189 | 0.7710 | 0.7711 |

Over all the bands, weighted by how near each level is to its edge, the root mean square miss is 2.1 meV. The series overshoots the calculated edges by 2 meV at most.

#### Valleys and band edges

A valley is a minimum of a band's distance from the gap. Minima with a barrier of under 15 meV between them count as one valley, which is placed at a point of symmetry if it holds one, and its depth is that of its lowest point. These lie within 0.3 eV of their edge. Copies are those that symmetry makes, less any that are joined in that way, and more copies or bands hold more carriers at the same energy.

| Carriers | k | Depth (eV) | Copies | Bands |
| --- | --- | --- | --- | --- |
| holes | (0, 0, 0.5) | 0.000 | 1 | 1 |
| holes | (0, 0.5, 0) | 0.021 | 2 | 1 |
| holes | (0, 0.5, 0) | 0.056 | 2 | 1 |
| holes | (0, 0, 0) | 0.057 | 1 | 3 |
| holes | (0, 0.5, 0) | 0.101 | 1 | 1 |
| holes | (0, 0.5, 0.5) | 0.116 | 1 | 1 |
| holes | (0, 0, 0) | 0.132 | 1 | 2 |
| holes | (0, 0.5, 0.5) | 0.143 | 1 | 1 |
| holes | (0.5, 0, 0.5) | 0.168 | 2 | 1 |
| holes | (0, 0.5, 0.5) | 0.171 | 1 | 1 |
| electrons | (0, 0.5, 0.5) | 0.000 | 1 | 1 |

The highest valence band is 0.09 eV wide among the calculated points, and the lowest conduction band 0.04 eV.

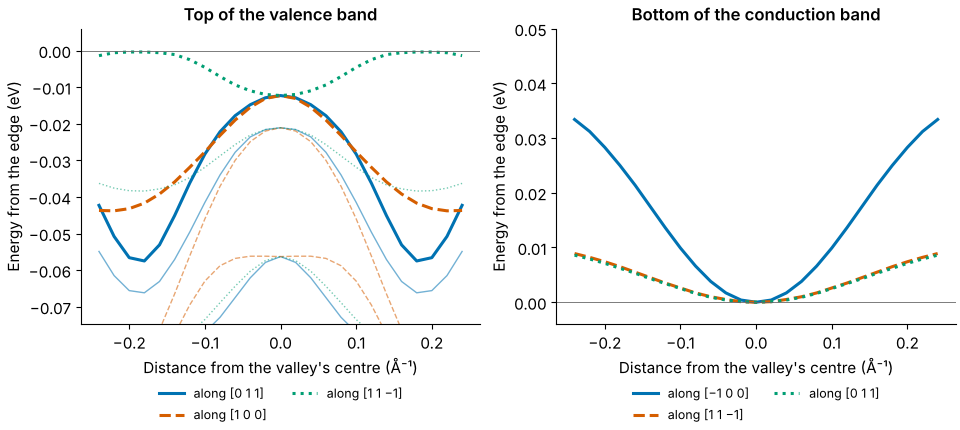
The interpolated bands of ordering F1-1 of Ti6Sn2PbBr36 (F1) near each edge, in r²SCAN, along the three principal axes of that side's conductivity. Thick lines are the band at the edge, and thin ones any of the next three that come into view. The two panels have their own scales.

The band at the holes' edge, in eV from that edge, through k = (0, 0, 0.5):

| Distance (Å⁻¹) | Along [0 1 1] | Along [1 0 0] | Along [1 1 −1] |
| --- | --- | --- | --- |
| −0.24 | −0.0423 | −0.0437 | −0.0014 |
| −0.22 | −0.0508 | −0.0438 | −0.0006 |
| −0.20 | −0.0566 | −0.0432 | −0.0004 |
| −0.18 | −0.0575 | −0.0417 | −0.0004 |
| −0.16 | −0.0531 | −0.0392 | −0.0006 |
| −0.14 | −0.0451 | −0.0359 | −0.0011 |
| −0.12 | −0.0362 | −0.0319 | −0.0025 |
| −0.10 | −0.0283 | −0.0277 | −0.0046 |
| −0.08 | −0.0222 | −0.0232 | −0.0071 |
| −0.06 | −0.0178 | −0.0190 | −0.0094 |
| −0.04 | −0.0148 | −0.0155 | −0.0110 |
| −0.02 | −0.0129 | −0.0131 | −0.0120 |
| 0.00 | −0.0123 | −0.0123 | −0.0123 |
| 0.02 | −0.0129 | −0.0131 | −0.0120 |
| 0.04 | −0.0148 | −0.0155 | −0.0110 |
| 0.06 | −0.0178 | −0.0190 | −0.0094 |
| 0.08 | −0.0222 | −0.0232 | −0.0071 |
| 0.10 | −0.0283 | −0.0277 | −0.0046 |
| 0.12 | −0.0362 | −0.0319 | −0.0025 |
| 0.14 | −0.0451 | −0.0359 | −0.0011 |
| 0.16 | −0.0531 | −0.0392 | −0.0006 |
| 0.18 | −0.0575 | −0.0417 | −0.0004 |
| 0.20 | −0.0566 | −0.0432 | −0.0004 |
| 0.22 | −0.0508 | −0.0438 | −0.0006 |
| 0.24 | −0.0423 | −0.0437 | −0.0014 |

Its rise is its mean move away from the gap at ±0.04 Å⁻¹, and a parabola has m/mₑ = 3.81 eV Å² × k² over that rise. These masses are the fitted series' at this one point, and the next section's average over all the warm carriers.

| Along | Rise (meV) | Mass (mₑ) |
| --- | --- | --- |
| [0 1 1] | 2.50 | 2.4 |
| [1 0 0] | 3.20 | 1.9 |
| [1 1 −1] | −1.30 | bends towards the gap |

The band at the electrons' edge, in eV from that edge, through k = (0, 0.5, 0.5):

| Distance (Å⁻¹) | Along [−1 0 0] | Along [1 1 −1] | Along [0 1 1] |
| --- | --- | --- | --- |
| −0.24 | 0.0334 | 0.0089 | 0.0086 |
| −0.22 | 0.0312 | 0.0082 | 0.0079 |
| −0.20 | 0.0283 | 0.0074 | 0.0071 |
| −0.18 | 0.0250 | 0.0065 | 0.0062 |
| −0.16 | 0.0214 | 0.0055 | 0.0053 |
| −0.14 | 0.0175 | 0.0045 | 0.0043 |
| −0.12 | 0.0136 | 0.0035 | 0.0034 |
| −0.10 | 0.0099 | 0.0026 | 0.0025 |
| −0.08 | 0.0066 | 0.0017 | 0.0016 |
| −0.06 | 0.0038 | 0.0010 | 0.0009 |
| −0.04 | 0.0017 | 0.0005 | 0.0004 |
| −0.02 | 0.0004 | 0.0001 | 0.0001 |
| 0.00 | 0.0000 | 0.0000 | 0.0000 |
| 0.02 | 0.0004 | 0.0001 | 0.0001 |
| 0.04 | 0.0017 | 0.0005 | 0.0004 |
| 0.06 | 0.0038 | 0.0010 | 0.0009 |
| 0.08 | 0.0066 | 0.0017 | 0.0016 |
| 0.10 | 0.0099 | 0.0026 | 0.0025 |
| 0.12 | 0.0136 | 0.0035 | 0.0034 |
| 0.14 | 0.0175 | 0.0045 | 0.0043 |
| 0.16 | 0.0214 | 0.0055 | 0.0053 |
| 0.18 | 0.0250 | 0.0065 | 0.0062 |
| 0.20 | 0.0283 | 0.0074 | 0.0071 |
| 0.22 | 0.0312 | 0.0082 | 0.0079 |
| 0.24 | 0.0334 | 0.0089 | 0.0086 |

Its rises and masses are found in the same way. A rise that is smaller than the fit's miss gives only a rough mass.

| Along | Rise (meV) | Mass (mₑ) |
| --- | --- | --- |
| [−1 0 0] | 1.70 | 3.6 |
| [1 1 −1] | 0.50 | 12 |
| [0 1 1] | 0.40 | 15 |

#### Effective masses

The mass that counts for conduction averages over every valley and band that the carriers occupy. With one time τ between collisions, σ = ne²τ/m, so the calculated σ/τ and n give the tensor 1/m without any knowledge of τ.

For holes at 300 K, BoltzTraP2 returned these densities and conductivities, with σ/τ in 10¹⁶ S/(m s):

| Fermi level into the band (eV) | Holes per cm³ | xx | xy | xz | yy | yz | zz |
| --- | --- | --- | --- | --- | --- | --- | --- |
| −0.280 | 1.27×10¹⁶ | 0.0036 | 0.0000 | 0.0000 | 0.0011 | 0.0000 | 0.0063 |
| −0.260 | 2.74×10¹⁶ | 0.0079 | 0.0000 | 0.0000 | 0.0024 | 0.0000 | 0.0137 |
| −0.240 | 5.95×10¹⁶ | 0.0171 | 0.0000 | 0.0000 | 0.0052 | 0.0000 | 0.0297 |
| −0.220 | 1.29×10¹⁷ | 0.0370 | 0.0000 | 0.0000 | 0.0113 | 0.0000 | 0.0643 |
| −0.200 | 2.80×10¹⁷ | 0.0803 | 0.0000 | 0.0000 | 0.0245 | 0.0000 | 0.1394 |
| −0.180 | 6.06×10¹⁷ | 0.1739 | 0.0000 | 0.0000 | 0.0532 | 0.0000 | 0.3020 |
| −0.160 | 1.31×10¹⁸ | 0.3768 | 0.0000 | 0.0000 | 0.1152 | 0.0000 | 0.6542 |
| −0.140 | 2.84×10¹⁸ | 0.8158 | 0.0000 | 0.0000 | 0.2494 | 0.0000 | 1.4164 |
| −0.120 | 6.16×10¹⁸ | 1.7638 | 0.0000 | 0.0000 | 0.5393 | 0.0000 | 3.0619 |
| −0.100 | 1.33×10¹⁹ | 3.8018 | 0.0000 | 0.0000 | 1.1635 | 0.0000 | 6.5988 |
| −0.080 | 2.87×10¹⁹ | 8.1423 | 0.0000 | 0.0000 | 2.4960 | 0.0000 | 14.1272 |
| −0.060 | 6.13×10¹⁹ | 17.2055 | −0.0001 | 0.0000 | 5.2943 | 0.0000 | 29.8283 |

Between those rows, the 1.0×10¹⁷ holes per cm³ of a net doping of 10¹⁷ have this σ/τ, in the same unit:

```
    0.028718     0.000000     0.000000
    0.000000     0.008776     0.000000
    0.000000     0.000000     0.049861
```

Dividing by ne²/mₑ = 0.2818, also in that unit, gives 1/m in 1/mₑ:

```
    0.10191     0.00000     0.00000
    0.00000     0.03114     0.00000
    0.00000     0.00000     0.17694
```

Its principal masses are 5.7 along [0 1 1], 9.8 along [1 0 0] and over 30 along [1 1 −1]. The conductivity mass of grains side by side is their harmonic mean, 9.68 mₑ. The Fermi level lies 0.227 eV from the edge, inside the gap, where one parabolic band of free electrons would hold 3.92×10¹⁵ per cm³. The density-of-states mass is therefore (1.00×10¹⁷/3.92×10¹⁵)^(2/3) = 8.67 mₑ.

With four different tenths of the k-points left out of the fit, though never the two at the edges, the conductivity mass is 9.905, 9.800, 9.754 and 9.876. Its largest change, 0.23 mₑ, is taken as the error from the sampling.

For electrons at 300 K, BoltzTraP2 returned these densities and conductivities, with σ/τ in 10¹⁶ S/(m s):

| Fermi level into the band (eV) | Electrons per cm³ | xx | xy | xz | yy | yz | zz |
| --- | --- | --- | --- | --- | --- | --- | --- |
| −0.280 | 1.21×10¹⁶ | 0.0023 | 0.0000 | 0.0000 | 0.0001 | 0.0000 | 0.0001 |
| −0.260 | 2.62×10¹⁶ | 0.0050 | 0.0000 | 0.0000 | 0.0001 | 0.0000 | 0.0001 |
| −0.240 | 5.68×10¹⁶ | 0.0108 | 0.0000 | 0.0000 | 0.0002 | 0.0000 | 0.0002 |
| −0.220 | 1.23×10¹⁷ | 0.0233 | 0.0000 | 0.0000 | 0.0005 | 0.0000 | 0.0005 |
| −0.200 | 2.67×10¹⁷ | 0.0505 | 0.0000 | 0.0000 | 0.0011 | 0.0000 | 0.0011 |
| −0.180 | 5.78×10¹⁷ | 0.1094 | 0.0000 | 0.0000 | 0.0024 | 0.0000 | 0.0024 |
| −0.160 | 1.25×10¹⁸ | 0.2370 | 0.0000 | 0.0000 | 0.0053 | 0.0000 | 0.0053 |
| −0.140 | 2.71×10¹⁸ | 0.5124 | 0.0000 | 0.0000 | 0.0114 | 0.0000 | 0.0114 |
| −0.120 | 5.86×10¹⁸ | 1.1049 | 0.0000 | 0.0000 | 0.0246 | 0.0000 | 0.0245 |
| −0.100 | 1.26×10¹⁹ | 2.3683 | 0.0000 | 0.0000 | 0.0525 | 0.0000 | 0.0523 |
| −0.080 | 2.70×10¹⁹ | 5.0114 | 0.0000 | 0.0000 | 0.1101 | 0.0000 | 0.1097 |
| −0.060 | 5.69×10¹⁹ | 10.3228 | 0.0000 | 0.0000 | 0.2223 | 0.0000 | 0.2217 |

Between those rows, the 1.0×10¹⁷ electrons per cm³ of a net doping of 10¹⁷ have this σ/τ, in the same unit:

```
    0.018945     0.000000     0.000000
    0.000000     0.000424     0.000000
    0.000000     0.000000     0.000422
```

Dividing by ne²/mₑ = 0.2818, also in that unit, gives 1/m in 1/mₑ:

```
    0.06723     0.00000     0.00000
    0.00000     0.00150     0.00000
    0.00000     0.00000     0.00150
```

Its principal masses are 15 along [1 0 0], over 30 along [1 1 −1] and over 30 along [0 1 1]. The conductivity mass of grains side by side is their harmonic mean, 42.7 mₑ, which says only that the band is flat and its carriers are localised. The Fermi level lies 0.225 eV from the edge, inside the gap, where one parabolic band of free electrons would hold 4.11×10¹⁵ per cm³. The density-of-states mass is therefore (1.00×10¹⁷/4.11×10¹⁵)^(2/3) = 8.40 mₑ.

With four different tenths of the k-points left out of the fit, though never the two at the edges, the conductivity mass is 42.73, 42.69, 42.74 and 42.74. Its largest change, 0.028 mₑ, is taken as the error from the sampling. BoltzTraP2's four fits and sums, for both carriers, took 20 s on 4 CPUs (AMD EPYC).

Hotter carriers reach further from the edge, where a band is no longer a parabola and other valleys begin:

| Carriers | T (K) | Lightest | Middle | Heaviest | Conductivity mass | Density-of-states mass |
| --- | --- | --- | --- | --- | --- | --- |
| holes | 300 | 5.65 | 9.81 | over 30 | 9.68 | 8.67 |
| holes | 600 | 13.6 | 21.7 | over 30 | 21.7 | 9.76 |
| holes | 900 | 21.8 | over 30 | over 30 | over 30 | 9.69 |
| electrons | 300 | 14.9 | over 30 | over 30 | over 30 | 8.40 |
| electrons | 600 | 29.0 | over 30 | over 30 | over 30 | 5.31 |
| electrons | 900 | over 30 | over 30 | over 30 | over 30 | 3.85 |

#### Polarons

A carrier in a polar crystal polarises the ions round it, and drags that cloud along. The coupling comes from the gap between the electronic permittivity ε∞ and the static one ε₀, which were calculated with the infrared response:

```
    3.542     0.000     0.000
    0.000     3.532     0.000
    0.000     0.000     3.412
```

```
    4.134     0.000     0.000
    0.000     4.230     0.000
    0.000     0.000     4.023
```

For long waves along x, y and z the longitudinal modes are the zeros of ε(ω), and each contributes a part of 1/ε∞ − 1/ε₀, here divided by three for the mean over the directions. The strongest are:

| Wave along | Energy (meV) | Frequency (THz) | Part of 1/ε∞ − 1/ε₀ |
| --- | --- | --- | --- |
| x | 49.5 | 11.96 | 0.0068 |
| y | 49.0 | 11.84 | 0.0067 |
| z | 48.6 | 11.74 | 0.0051 |
| z | 9.0 | 2.17 | 0.0023 |
| y | 34.0 | 8.21 | 0.0023 |
| z | 48.5 | 11.72 | 0.0020 |
| x | 34.0 | 8.22 | 0.0019 |
| z | 33.3 | 8.06 | 0.0015 |
| y | 8.9 | 2.15 | 0.0013 |
| y | 11.0 | 2.66 | 0.0013 |
| x | 10.5 | 2.55 | 0.0010 |
| y | 10.6 | 2.55 | 0.0010 |
| y | 27.6 | 6.68 | 0.0008 |
| z | 27.4 | 6.62 | 0.0008 |
| z | 10.5 | 2.54 | 0.0008 |
| x | 27.7 | 6.69 | 0.0007 |
| x | 8.9 | 2.15 | 0.0007 |
| y | 4.5 | 1.10 | 0.0006 |
| z | 7.6 | 1.85 | 0.0004 |
| y | 9.6 | 2.31 | 0.0004 |
| x | 5.6 | 1.35 | 0.0004 |
| y | 7.0 | 1.69 | 0.0003 |
| x | 47.0 | 11.37 | 0.0003 |
| z | 4.5 | 1.10 | 0.0003 |
| z | 8.7 | 2.11 | 0.0003 |
| z | 48.7 | 11.78 | 0.0003 |
| x | 3.8 | 0.93 | 0.0003 |
| x | 9.2 | 2.23 | 0.0003 |
| y | 10.6 | 2.56 | 0.0003 |
| z | 3.6 | 0.87 | 0.0003 |

All of them add up to 0.0439. They are replaced by the one phonon that a slow carrier would absorb as often, which is 21.1 meV at 300 K.

The electrons have a mass over 30, so they are localised already, and the models of a polaron and a hydrogen-like dopant don't apply to them.

For holes, with their conductivity mass at 300 K, Fröhlich's coupling is α = (1/ε∞ − 1/ε₀) √(m Ry/ħω) = 0.0439 × √(9.68 × 13.606/0.0211) = 3.47. Feynman's model ties the carrier by a spring to a second particle that stands for the cloud, and chooses its two frequencies v and w, in units of ω, to make the energy least. At 0 K they are 3.52 and 2.47, which binds the polaron by 77.0 meV. At 300 K the free energy is least for 10.13 and 7.02. The length √(ħ/mω) is 6.1 Å, so the radius is 6.1 × √(3v/(2(v² − w²))) = 3.3 Å. That is under 5 Å, no more than a few bonds, so the continuum fails: its binding isn't to be believed, and its mass and mobility aren't given. Such a carrier is likely to trap itself on one site and move by hopping.

| Carriers | T (K) | Phonon (meV) | α | v | w | Radius (Å) |
| --- | --- | --- | --- | --- | --- | --- |
| holes | 300 | 21.1 | 3.47 | 10.13 | 7.02 | 3.3 |
| holes | 600 | 21.3 | 3.45 | 18.33 | 14.23 | 2.8 |
| holes | 900 | 21.2 | 3.46 | 26.74 | 21.82 | 2.5 |

The model takes one round, parabolic band, with its mass at 300 K in every row, and one phonon, and leaves out the short-range pull of the lattice, which can trap a carrier even where the radius is large.

#### The undoped crystal, and its dopants

A band holds carriers as N = 2(m kT/2πħ²)^(3/2) levels at its edge would, with m the density-of-states mass above. Heat then excites nᵢ = √(N_c N_v) exp(−E_g/2kT) of each kind. The gap is 1.950 + 1.898 = 3.848 eV, with the correction from the dielectric-dependent hybrid of r²SCAN, and is kept at its value for atoms at rest. Hybrids differ in how much exact exchange they mix in, and so in the gap. In the calculation of this polymorph's optics, HSE06 widens it by 2.705 − 1.950 = 0.755 eV. That would multiply nᵢ at 300 K by exp((1.898 − 0.755) eV/2kT), which is about 4.0×10⁹, and shows how uncertain nᵢ is.

| T (K) | N_c (per cm³) | N_v (per cm³) | E_g/2kT | nᵢ (per cm³) | Fermi level above the valence top (eV) |
| --- | --- | --- | --- | --- | --- |
| 300 | 6.11×10²⁰ | 6.40×10²⁰ | 74.43 | 2.97×10⁻¹² | 1.925 |
| 600 | 8.68×10²⁰ | 2.16×10²¹ | 37.21 | 94400 | 1.948 |
| 900 | 9.86×10²⁰ | 3.93×10²¹ | 24.81 | 3.31×10¹⁰ | 1.978 |

A singly charged acceptor that kept the band's shape would hold one of its holes as a hydrogen atom does. With the mean static permittivity of 4.129, it is bound by 13.606 eV × 9.68/4.129² = 7720 meV, at a radius of 0.529 Å × 4.129/9.68 = 0.23 Å. That is under 5 Å, too small for this picture, so the real level depends on the dopant and is likely to be deep.

### Ordering F1-10

#### The bands

The cell, in Å, is the one relaxed in r²SCAN+rVV10, with 45 atoms. Tensors below are in its Cartesian frame, directions in square brackets are the nearest short multiples of its vectors, within 8°, and k-points are fractions of its reciprocal vectors.

```
   11.0404    -0.0040    -0.0087
    5.4904    11.8692     0.0134
    5.5001     0.0945    11.8621
```

The density was found in r²SCAN without spin–orbit coupling, in VASP, with plane waves to 500 eV on a 3×3×3 mesh. rVV10, which serves the forces, is left out.

VASP printed these iterations, with the energy, its change and the residuals:

```
       N       E                     dE             d eps       ncg     rms          rms(c)
DAV:   1    -0.728056946979E+03   -0.72806E+03   -0.82417E+00 11040   0.259E+01    0.905E+00
DAV:   2    -0.726950201402E+03    0.11067E+01   -0.59095E+00 11715   0.271E+01    0.944E+00
DAV:   3    -0.725256502962E+03    0.16937E+01   -0.12710E+00 11415   0.192E+01    0.136E+00
DAV:   4    -0.725313564129E+03   -0.57061E-01   -0.43019E-01 11700   0.263E+00    0.596E-01
DAV:   5    -0.725319687284E+03   -0.61232E-02   -0.53502E-02 12525   0.147E+00    0.526E-01
DAV:   6    -0.725316421825E+03    0.32655E-02   -0.82903E-03 11160   0.863E-01    0.173E-01
DAV:   7    -0.725316758613E+03   -0.33679E-03   -0.50685E-03 12015   0.490E-01    0.194E-01
DAV:   8    -0.725315997442E+03    0.76117E-03   -0.13400E-03  9660   0.422E-01    0.453E-02
DAV:   9    -0.725316012322E+03   -0.14880E-04   -0.94064E-04  8955   0.103E-01    0.350E-02
DAV:  10    -0.725315972549E+03    0.39773E-04   -0.80230E-05  4980   0.859E-02    0.171E-02
DAV:  11    -0.725315968977E+03    0.35718E-05   -0.59759E-05  4545   0.737E-02
   1 F= -.72531597E+03 E0= -.72531597E+03  d E =-.410786-103
```

Transport needs the bands' slopes within a few kT of each edge, which a uniform mesh smooths over where a valley is narrow. So the levels were found on a 6×4×4 mesh. No band bends sharply enough near an edge to need a finer spacing there. The mesh has 52 distinct k-points. 50 valence and 13 conduction bands come within 1.2 eV of the edges, and BoltzTraP2 fitted each by a Fourier series that reaches 102 Å in real space.

These are the levels in eV that VASP returned at those k-points, beginning with the nearest to either edge. V1 is the highest valence level and C1 the lowest conduction level.

| k | V3 | V2 | V1 | C1 | C2 | C3 |
| --- | --- | --- | --- | --- | --- | --- |
| (0, 0, 0.5) | −1.2702 | −1.2374 | −1.2089 | 0.7473 | 1.7106 | 1.7472 |
| (0, 0.25, 0.5) | −1.2882 | −1.2655 | −1.2317 | 0.7486 | 1.6888 | 1.7439 |
| (0, 0.25, 0.25) | −1.2744 | −1.2635 | −1.2024 | 0.7520 | 1.7097 | 1.7401 |
| (0, 0.5, 0.5) | −1.3095 | −1.2983 | −1.2733 | 0.7496 | 1.6713 | 1.7401 |
| (0, 0, 0.25) | −1.2769 | −1.2349 | −1.2136 | 0.7499 | 1.7211 | 1.7434 |
| (0, 0.25, −0.25) | −1.2722 | −1.2640 | −1.2509 | 0.7519 | 1.7019 | 1.7408 |
| (0.167, 0, 0.5) | −1.2712 | −1.2506 | −1.2286 | 0.7520 | 1.7202 | 1.7507 |
| (0, 0, 0) | −1.2468 | −1.2423 | −1.2281 | 0.7522 | 1.7236 | 1.7445 |
| (0.167, 0, −0.25) | −1.2792 | −1.2436 | −1.2162 | 0.7527 | 1.7236 | 1.7537 |
| (0.167, −0.25, 0.5) | −1.2887 | −1.2779 | −1.2506 | 0.7529 | 1.6916 | 1.7466 |
| (0, 0.5, 0.25) | −1.2839 | −1.2750 | −1.2316 | 0.7537 | 1.6909 | 1.7396 |
| (0.167, −0.25, −0.25) | −1.2880 | −1.2768 | −1.2262 | 0.7540 | 1.7006 | 1.7492 |
| (0, 0.25, 0) | −1.2713 | −1.2535 | −1.2135 | 0.7550 | 1.7226 | 1.7440 |
| (0.167, 0, 0.25) | −1.2697 | −1.2563 | −1.2205 | 0.7551 | 1.7294 | 1.7490 |
| (0.167, 0.25, 0.5) | −1.2791 | −1.2488 | −1.2278 | 0.7556 | 1.7095 | 1.7491 |
| (0.167, 0, 0) | −1.2890 | −1.2328 | −1.2187 | 0.7557 | 1.7334 | 1.7481 |
| (0, 0.5, 0) | −1.2712 | −1.2515 | −1.2091 | 0.7574 | 1.7200 | 1.7357 |
| (0.167, 0.25, −0.25) | −1.2822 | −1.2521 | −1.2317 | 0.7564 | 1.7094 | 1.7485 |
| (0.167, 0.5, 0.5) | −1.2986 | −1.2718 | −1.2434 | 0.7564 | 1.6847 | 1.7444 |
| (0.167, −0.25, 0.25) | −1.2876 | −1.2646 | −1.2329 | 0.7569 | 1.7129 | 1.7479 |
| (0.167, 0.5, −0.25) | −1.2801 | −1.2757 | −1.2563 | 0.7576 | 1.6911 | 1.7438 |
| (0.167, −0.25, 0) | −1.2819 | −1.2582 | −1.2161 | 0.7579 | 1.7326 | 1.7413 |
| (0.333, 0.25, 0.25) | −1.2743 | −1.2605 | −1.2124 | 0.7685 | 1.7429 | 1.7597 |
| (0.167, 0.25, 0.25) | −1.2722 | −1.2449 | −1.2174 | 0.7594 | 1.7321 | 1.7430 |
| (0.167, 0.25, 0) | −1.2676 | −1.2581 | −1.2246 | 0.7600 | 1.7264 | 1.7494 |
| (0.167, 0.5, 0.25) | −1.2759 | −1.2647 | −1.2271 | 0.7609 | 1.7111 | 1.7456 |
| (0.333, 0, −0.25) | −1.2792 | −1.2599 | −1.2515 | 0.7609 | 1.7368 | 1.7646 |
| (0.333, 0, 0.5) | −1.2912 | −1.2581 | −1.2400 | 0.7614 | 1.7376 | 1.7582 |
| (0.167, 0.5, 0) | −1.2714 | −1.2632 | −1.2319 | 0.7620 | 1.7237 | 1.7424 |
| (0.333, 0, 0) | −1.2886 | −1.2453 | −1.2370 | 0.7629 | 1.7502 | 1.7615 |
| (0.333, 0, 0.25) | −1.2899 | −1.2583 | −1.2256 | 0.7632 | 1.7428 | 1.7576 |
| (0.333, −0.25, −0.25) | −1.2789 | −1.2621 | −1.2454 | 0.7637 | 1.7111 | 1.7567 |
| (0.333, −0.25, 0.5) | −1.2880 | −1.2594 | −1.2432 | 0.7641 | 1.7138 | 1.7545 |
| (0.333, 0.25, −0.25) | −1.2784 | −1.2504 | −1.2429 | 0.7658 | 1.7344 | 1.7666 |
| (0.333, −0.25, 0) | −1.2820 | −1.2622 | −1.2532 | 0.7660 | 1.7378 | 1.7593 |
| (0.5, 0, 0.5) | −1.2924 | −1.2564 | −1.2444 | 0.7661 | 1.7459 | 1.7595 |
| (0.5, 0, 0.25) | −1.2754 | −1.2595 | −1.2471 | 0.7662 | 1.7485 | 1.7633 |
| (0.333, −0.25, 0.25) | −1.2898 | −1.2695 | −1.2465 | 0.7663 | 1.7358 | 1.7647 |
| (0.333, 0.25, 0.5) | −1.2857 | −1.2582 | −1.2330 | 0.7664 | 1.7439 | 1.7591 |
| (0.5, 0, 0) | −1.2784 | −1.2651 | −1.2467 | 0.7666 | 1.7562 | 1.7741 |
| (0.333, 0.25, 0) | −1.2729 | −1.2530 | −1.2207 | 0.7680 | 1.7403 | 1.7568 |
| (0.333, 0.5, −0.25) | −1.2892 | −1.2512 | −1.2408 | 0.7687 | 1.7131 | 1.7530 |
| (0.333, 0.5, 0.5) | −1.2841 | −1.2556 | −1.2421 | 0.7692 | 1.7179 | 1.7584 |
| (0.5, 0.25, 0.25) | −1.2724 | −1.2589 | −1.2227 | 0.7708 | 1.7333 | 1.7569 |
| (0.5, 0.25, 0.5) | −1.2942 | −1.2608 | −1.2334 | 0.7706 | 1.7410 | 1.7659 |
| (0.5, 0.25, −0.25) | −1.2872 | −1.2609 | −1.2528 | 0.7706 | 1.7548 | 1.7718 |
| (0.5, 0.25, 0) | −1.2701 | −1.2578 | −1.2385 | 0.7711 | 1.7459 | 1.7640 |
| (0.333, 0.5, 0) | −1.2800 | −1.2601 | −1.2396 | 0.7713 | 1.7351 | 1.7549 |
| (0.333, 0.5, 0.25) | −1.2848 | −1.2633 | −1.2402 | 0.7717 | 1.7391 | 1.7610 |
| (0.5, 0.5, 0.5) | −1.2916 | −1.2739 | −1.2311 | 0.7753 | 1.7442 | 1.7724 |
| (0.5, 0.5, 0.25) | −1.2873 | −1.2539 | −1.2331 | 0.7755 | 1.7416 | 1.7651 |
| (0.5, 0.5, 0) | −1.2719 | −1.2514 | −1.2377 | 0.7759 | 1.7437 | 1.7578 |

BoltzTraP2 returned −1.2007 eV for the valence band's top and 0.7473 eV for the conduction band's bottom. Their difference is a gap of 1.948 eV, against 1.951 eV in the run that relaxed the cell, which had rVV10 and other settings. A semilocal gap is too narrow, and a hybrid functional widens it by mixing in exact exchange. In separate runs in our DFT code, the dielectric-dependent hybrid of r²SCAN made this state's gap 1.895 eV wider than r²SCAN did, so for transport the two sides were moved that much further apart. That matters only for carriers that heat excites across it, and leaves the masses as they are.

A series can swing between its points, so 32 further k-points beside the edges were calculated and kept out of the fit:

| k | V1 calculated | V1 fitted | C1 calculated | C1 fitted |
| --- | --- | --- | --- | --- |
| (0.007, 0.018, −0.007) | −1.2282 | −1.2280 | 0.7522 | 0.7522 |
| (−0.019, 0.013, 0.039) | −1.2272 | −1.2259 | 0.7522 | 0.7522 |
| (0.047, −0.048, 0.024) | −1.2258 | −1.2247 | 0.7526 | 0.7526 |
| (−0.038, −0.088, 0.102) | −1.2309 | −1.2264 | 0.7523 | 0.7523 |
| (0.007, 0.018, 0.243) | −1.2125 | −1.2128 | 0.7501 | 0.7501 |
| (−0.019, 0.013, 0.289) | −1.2087 | −1.2091 | 0.7492 | 0.7492 |
| (0.047, −0.048, 0.274) | −1.2244 | −1.2236 | 0.7503 | 0.7503 |
| (−0.038, −0.088, 0.352) | −1.2172 | −1.2174 | 0.7487 | 0.7488 |
| (0.007, 0.018, 0.493) | −1.2090 | −1.2090 | 0.7473 | 0.7473 |
| (−0.019, 0.013, −0.461) | −1.2102 | −1.2105 | 0.7475 | 0.7475 |
| (0.047, −0.048, −0.476) | −1.2116 | −1.2123 | 0.7476 | 0.7476 |
| (−0.038, −0.088, −0.398) | −1.2078 | −1.2085 | 0.7488 | 0.7488 |
| (0.007, 0.268, 0.243) | −1.2028 | −1.2028 | 0.7525 | 0.7525 |
| (−0.019, 0.263, 0.289) | −1.2070 | −1.2066 | 0.7510 | 0.7510 |
| (0.047, 0.202, 0.274) | −1.2037 | −1.2054 | 0.7523 | 0.7523 |
| (−0.038, 0.162, 0.352) | −1.2070 | −1.2073 | 0.7489 | 0.7489 |
| (0.007, 0.268, 0.493) | −1.2328 | −1.2327 | 0.7489 | 0.7488 |
| (−0.019, 0.263, −0.461) | −1.2432 | −1.2428 | 0.7488 | 0.7487 |
| (0.047, 0.202, −0.476) | −1.2223 | −1.2225 | 0.7491 | 0.7491 |
| (−0.038, 0.162, −0.398) | −1.2341 | −1.2361 | 0.7488 | 0.7488 |
| (0.007, −0.482, −0.007) | −1.2090 | −1.2090 | 0.7574 | 0.7574 |
| (−0.019, −0.487, 0.039) | −1.2109 | −1.2114 | 0.7573 | 0.7573 |
| (0.047, 0.452, 0.024) | −1.2112 | −1.2118 | 0.7579 | 0.7579 |
| (−0.038, 0.412, 0.102) | −1.2088 | −1.2090 | 0.7562 | 0.7562 |
| (0.007, −0.482, 0.493) | −1.2732 | −1.2730 | 0.7496 | 0.7496 |
| (−0.019, −0.487, −0.461) | −1.2672 | −1.2678 | 0.7499 | 0.7499 |
| (0.047, 0.452, −0.476) | −1.2658 | −1.2652 | 0.7503 | 0.7503 |
| (−0.038, 0.412, −0.398) | −1.2648 | −1.2610 | 0.7507 | 0.7508 |
| (0.341, 0.268, 0.243) | −1.2130 | −1.2129 | 0.7693 | 0.7693 |
| (0.315, 0.263, 0.289) | −1.2154 | −1.2157 | 0.7678 | 0.7678 |
| (0.381, 0.202, 0.274) | −1.2133 | −1.2131 | 0.7686 | 0.7687 |
| (0.295, 0.162, 0.352) | −1.2172 | −1.2182 | 0.7636 | 0.7636 |

Over all the bands, weighted by how near each level is to its edge, the root mean square miss is 2.4 meV. The series overshoots the calculated edges by 2 meV at most.

#### Valleys and band edges

A valley is a minimum of a band's distance from the gap. Minima with a barrier of under 15 meV between them count as one valley, which is placed at a point of symmetry if it holds one, and its depth is that of its lowest point. These lie within 0.3 eV of their edge. Copies are those that symmetry makes, less any that are joined in that way, and more copies or bands hold more carriers at the same energy.

| Carriers | k | Depth (eV) | Copies | Bands |
| --- | --- | --- | --- | --- |
| holes | (0, 0, 0.5) | 0.000 | 1 | 1 |
| holes | (0, 0, 0.5) | 0.031 | 1 | 1 |
| holes | (0, 0, 0) | 0.046 | 1 | 1 |
| holes | (0, 0.5, 0) | 0.074 | 1 | 1 |
| holes | (0, 0.5, 0) | 0.095 | 1 | 1 |
| holes | (0, 0, 0.5) | 0.103 | 1 | 2 |
| holes | (0, 0, 0) | 0.141 | 1 | 2 |
| holes | (0, 0.5, 0.5) | 0.178 | 1 | 2 |
| holes | (0, 0.5, 0.5) | 0.211 | 1 | 3 |
| holes | (0, 0.5, 0.5) | 0.252 | 1 | 1 |
| electrons | (0, 0, 0.5) | 0.000 | 1 | 1 |

The highest valence band is 0.07 eV wide among the calculated points, and the lowest conduction band 0.03 eV.

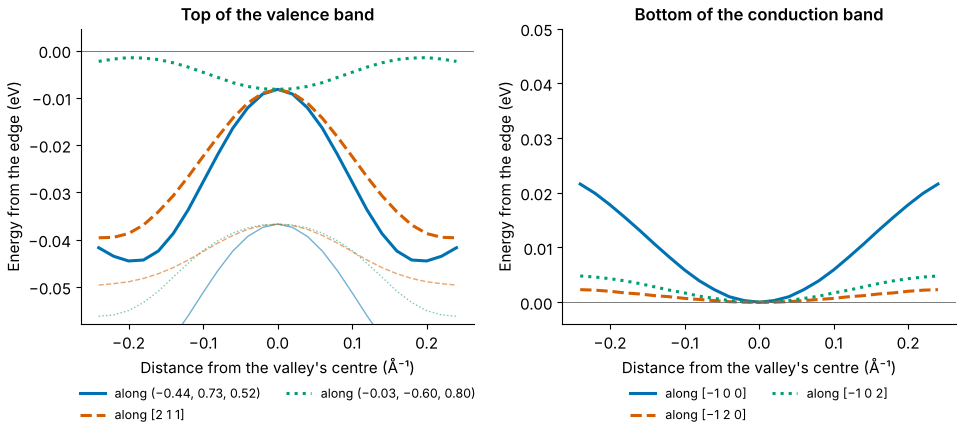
The interpolated bands of ordering F1-10 of Ti6Sn2PbBr36 (F1) near each edge, in r²SCAN, along the three principal axes of that side's conductivity. Thick lines are the band at the edge, and thin ones any of the next three that come into view. The two panels have their own scales.

The band at the holes' edge, in eV from that edge, through k = (0, 0, 0.5):

| Distance (Å⁻¹) | Along (−0.44, 0.73, 0.52) | Along [2 1 1] | Along (−0.03, −0.60, 0.80) |
| --- | --- | --- | --- |
| −0.24 | −0.0417 | −0.0396 | −0.0023 |
| −0.22 | −0.0435 | −0.0395 | −0.0018 |
| −0.20 | −0.0445 | −0.0387 | −0.0015 |
| −0.18 | −0.0443 | −0.0369 | −0.0016 |
| −0.16 | −0.0424 | −0.0341 | −0.0019 |
| −0.14 | −0.0387 | −0.0307 | −0.0026 |
| −0.12 | −0.0337 | −0.0267 | −0.0035 |
| −0.10 | −0.0278 | −0.0224 | −0.0046 |
| −0.08 | −0.0219 | −0.0182 | −0.0057 |
| −0.06 | −0.0164 | −0.0143 | −0.0068 |
| −0.04 | −0.0121 | −0.0111 | −0.0076 |
| −0.02 | −0.0092 | −0.0090 | −0.0081 |
| 0.00 | −0.0082 | −0.0082 | −0.0082 |
| 0.02 | −0.0092 | −0.0090 | −0.0081 |
| 0.04 | −0.0121 | −0.0111 | −0.0076 |
| 0.06 | −0.0164 | −0.0143 | −0.0068 |
| 0.08 | −0.0219 | −0.0182 | −0.0057 |
| 0.10 | −0.0278 | −0.0224 | −0.0046 |
| 0.12 | −0.0337 | −0.0267 | −0.0035 |
| 0.14 | −0.0387 | −0.0307 | −0.0026 |
| 0.16 | −0.0424 | −0.0341 | −0.0019 |
| 0.18 | −0.0443 | −0.0369 | −0.0016 |
| 0.20 | −0.0445 | −0.0387 | −0.0015 |
| 0.22 | −0.0435 | −0.0395 | −0.0018 |
| 0.24 | −0.0417 | −0.0396 | −0.0023 |

Its rise is its mean move away from the gap at ±0.04 Å⁻¹, and a parabola has m/mₑ = 3.81 eV Å² × k² over that rise. These masses are the fitted series' at this one point, and the next section's average over all the warm carriers.

| Along | Rise (meV) | Mass (mₑ) |
| --- | --- | --- |
| (−0.44, 0.73, 0.52) | 3.90 | 1.6 |
| [2 1 1] | 2.90 | 2.1 |
| (−0.03, −0.60, 0.80) | −0.60 | bends towards the gap |

The band at the electrons' edge, in eV from that edge, through k = (0, 0, 0.5):

| Distance (Å⁻¹) | Along [−1 0 0] | Along [−1 2 0] | Along [−1 0 2] |
| --- | --- | --- | --- |
| −0.24 | 0.0216 | 0.0023 | 0.0048 |
| −0.22 | 0.0199 | 0.0022 | 0.0046 |
| −0.20 | 0.0178 | 0.0020 | 0.0043 |
| −0.18 | 0.0155 | 0.0017 | 0.0039 |
| −0.16 | 0.0131 | 0.0015 | 0.0034 |
| −0.14 | 0.0106 | 0.0012 | 0.0028 |
| −0.12 | 0.0082 | 0.0010 | 0.0022 |
| −0.10 | 0.0059 | 0.0007 | 0.0017 |
| −0.08 | 0.0039 | 0.0005 | 0.0011 |
| −0.06 | 0.0023 | 0.0003 | 0.0007 |
| −0.04 | 0.0010 | 0.0001 | 0.0003 |
| −0.02 | 0.0003 | 0.0000 | 0.0001 |
| 0.00 | 0.0000 | 0.0000 | 0.0000 |
| 0.02 | 0.0003 | 0.0000 | 0.0001 |
| 0.04 | 0.0010 | 0.0001 | 0.0003 |
| 0.06 | 0.0023 | 0.0003 | 0.0007 |
| 0.08 | 0.0039 | 0.0005 | 0.0011 |
| 0.10 | 0.0059 | 0.0007 | 0.0017 |
| 0.12 | 0.0082 | 0.0010 | 0.0022 |
| 0.14 | 0.0106 | 0.0012 | 0.0028 |
| 0.16 | 0.0131 | 0.0015 | 0.0034 |
| 0.18 | 0.0155 | 0.0017 | 0.0039 |
| 0.20 | 0.0178 | 0.0020 | 0.0043 |
| 0.22 | 0.0199 | 0.0022 | 0.0046 |
| 0.24 | 0.0216 | 0.0023 | 0.0048 |

Its rises and masses are found in the same way. A rise that is smaller than the fit's miss gives only a rough mass.

| Along | Rise (meV) | Mass (mₑ) |
| --- | --- | --- |
| [−1 0 0] | 1.00 | 6.1 |
| [−1 2 0] | 0.10 | flat |
| [−1 0 2] | 0.30 | 20 |

#### Effective masses

The mass that counts for conduction averages over every valley and band that the carriers occupy. With one time τ between collisions, σ = ne²τ/m, so the calculated σ/τ and n give the tensor 1/m without any knowledge of τ.

For holes at 300 K, BoltzTraP2 returned these densities and conductivities, with σ/τ in 10¹⁶ S/(m s):

| Fermi level into the band (eV) | Holes per cm³ | xx | xy | xz | yy | yz | zz |
| --- | --- | --- | --- | --- | --- | --- | --- |
| −0.280 | 1.37×10¹⁶ | 0.0027 | −0.0004 | −0.0003 | 0.0028 | 0.0010 | 0.0021 |
| −0.260 | 2.96×10¹⁶ | 0.0058 | −0.0009 | −0.0006 | 0.0060 | 0.0021 | 0.0046 |
| −0.240 | 6.43×10¹⁶ | 0.0127 | −0.0020 | −0.0013 | 0.0129 | 0.0046 | 0.0100 |
| −0.220 | 1.39×10¹⁷ | 0.0275 | −0.0044 | −0.0027 | 0.0280 | 0.0099 | 0.0218 |
| −0.200 | 3.02×10¹⁷ | 0.0595 | −0.0095 | −0.0059 | 0.0607 | 0.0216 | 0.0472 |
| −0.180 | 6.54×10¹⁷ | 0.1290 | −0.0207 | −0.0128 | 0.1316 | 0.0467 | 0.1022 |
| −0.160 | 1.42×10¹⁸ | 0.2793 | −0.0447 | −0.0277 | 0.2851 | 0.1012 | 0.2214 |
| −0.140 | 3.07×10¹⁸ | 0.6046 | −0.0969 | −0.0601 | 0.6172 | 0.2189 | 0.4791 |
| −0.120 | 6.65×10¹⁸ | 1.3059 | −0.2094 | −0.1298 | 1.3337 | 0.4726 | 1.0352 |
| −0.100 | 1.44×10¹⁹ | 2.8097 | −0.4511 | −0.2797 | 2.8720 | 1.0157 | 2.2283 |
| −0.080 | 3.09×10¹⁹ | 5.9940 | −0.9652 | −0.5986 | 6.1380 | 2.1616 | 4.7580 |
| −0.060 | 6.61×10¹⁹ | 12.5624 | −2.0350 | −1.2624 | 12.9127 | 4.5070 | 9.9913 |

Between those rows, the 1.0×10¹⁷ holes per cm³ of a net doping of 10¹⁷ have this σ/τ, in the same unit:

```
    0.019718    -0.003157    -0.001958
   -0.003157     0.020122     0.007143
   -0.001958     0.007143     0.015624
```

Dividing by ne²/mₑ = 0.2818, also in that unit, gives 1/m in 1/mₑ:

```
    0.06997    -0.01120    -0.00695
   -0.01120     0.07141     0.02535
   -0.00695     0.02535     0.05545
```

Its principal masses are 10 along (−0.44, 0.73, 0.52), 16 along [2 1 1] and 27 along (−0.03, −0.60, 0.80). The conductivity mass of grains side by side is their harmonic mean, 15.2 mₑ. The Fermi level lies 0.229 eV from the edge, inside the gap, where one parabolic band of free electrons would hold 3.63×10¹⁵ per cm³. The density-of-states mass is therefore (1.00×10¹⁷/3.63×10¹⁵)^(2/3) = 9.12 mₑ.

With four different tenths of the k-points left out of the fit, though never the two at the edges, the conductivity mass is 15.78, 15.73, 15.61 and 15.63. Its largest change, 0.53 mₑ, is taken as the error from the sampling.

For electrons at 300 K, BoltzTraP2 returned these densities and conductivities, with σ/τ in 10¹⁶ S/(m s):

| Fermi level into the band (eV) | Electrons per cm³ | xx | xy | xz | yy | yz | zz |
| --- | --- | --- | --- | --- | --- | --- | --- |
| −0.290 | 1.04×10¹⁶ | 0.0008 | 0.0000 | 0.0000 | 0.0001 | 0.0000 | 0.0001 |
| −0.270 | 2.26×10¹⁶ | 0.0018 | 0.0001 | 0.0000 | 0.0003 | 0.0000 | 0.0001 |
| −0.250 | 4.91×10¹⁶ | 0.0040 | 0.0002 | 0.0000 | 0.0006 | 0.0000 | 0.0003 |
| −0.230 | 1.06×10¹⁷ | 0.0087 | 0.0004 | 0.0000 | 0.0012 | 0.0000 | 0.0006 |
| −0.210 | 2.31×10¹⁷ | 0.0187 | 0.0010 | 0.0000 | 0.0026 | 0.0000 | 0.0014 |
| −0.190 | 5.00×10¹⁷ | 0.0406 | 0.0021 | 0.0000 | 0.0057 | 0.0000 | 0.0030 |
| −0.170 | 1.08×10¹⁸ | 0.0880 | 0.0045 | 0.0000 | 0.0123 | 0.0001 | 0.0065 |
| −0.150 | 2.34×10¹⁸ | 0.1903 | 0.0097 | 0.0001 | 0.0265 | 0.0002 | 0.0141 |
| −0.130 | 5.07×10¹⁸ | 0.4107 | 0.0210 | 0.0002 | 0.0573 | 0.0004 | 0.0305 |
| −0.110 | 1.09×10¹⁹ | 0.8819 | 0.0452 | 0.0005 | 0.1231 | 0.0009 | 0.0654 |
| −0.090 | 2.35×10¹⁹ | 1.8734 | 0.0959 | 0.0011 | 0.2620 | 0.0019 | 0.1385 |
| −0.070 | 4.97×10¹⁹ | 3.8894 | 0.1990 | 0.0025 | 0.5463 | 0.0039 | 0.2853 |

Between those rows, the 1.0×10¹⁷ electrons per cm³ of a net doping of 10¹⁷ have this σ/τ, in the same unit:

```
    0.008131     0.000416     0.000005
    0.000416     0.001133     0.000008
    0.000005     0.000008     0.000605
```

Dividing by ne²/mₑ = 0.2818, also in that unit, gives 1/m in 1/mₑ:

```
    0.02886     0.00148     0.00002
    0.00148     0.00402     0.00003
    0.00002     0.00003     0.00215
```

Its principal masses are over 30 along [1 0 0], over 30 along [−1 2 0] and over 30 along [−1 0 2]. The conductivity mass of grains side by side is their harmonic mean, 85.7 mₑ, which says only that the band is flat and its carriers are localised. The Fermi level lies 0.232 eV from the edge, inside the gap, where one parabolic band of free electrons would hold 3.23×10¹⁵ per cm³. The density-of-states mass is therefore (1.00×10¹⁷/3.23×10¹⁵)^(2/3) = 9.87 mₑ.

With four different tenths of the k-points left out of the fit, though never the two at the edges, the conductivity mass is 85.92, 85.91, 85.64 and 85.83. Its largest change, 0.26 mₑ, is taken as the error from the sampling. BoltzTraP2's four fits and sums, for both carriers, took 32 s on 4 CPUs (AMD EPYC).

Hotter carriers reach further from the edge, where a band is no longer a parabola and other valleys begin:

| Carriers | T (K) | Lightest | Middle | Heaviest | Conductivity mass | Density-of-states mass |
| --- | --- | --- | --- | --- | --- | --- |
| holes | 300 | 10.4 | 15.7 | 27.2 | 15.2 | 9.12 |
| holes | 600 | 27.1 | over 30 | over 30 | over 30 | 9.65 |
| holes | 900 | over 30 | over 30 | over 30 | over 30 | 9.45 |
| electrons | 300 | over 30 | over 30 | over 30 | over 30 | 9.87 |
| electrons | 600 | over 30 | over 30 | over 30 | over 30 | 5.79 |
| electrons | 900 | over 30 | over 30 | over 30 | over 30 | 4.09 |

#### Polarons

A carrier in a polar crystal polarises the ions round it, and drags that cloud along. The coupling comes from the gap between the electronic permittivity ε∞ and the static one ε₀, which were calculated with the infrared response:

```
    3.546     0.003     0.006
    0.003     3.474    -0.055
    0.006    -0.055     3.470
```

```
    4.153     0.019     0.015
    0.019     4.149    -0.099
    0.015    -0.099     4.132
```

For long waves along x, y and z the longitudinal modes are the zeros of ε(ω), and each contributes a part of 1/ε∞ − 1/ε₀, here divided by three for the mean over the directions. The strongest are:

| Wave along | Energy (meV) | Frequency (THz) | Part of 1/ε∞ − 1/ε₀ |
| --- | --- | --- | --- |
| x | 49.4 | 11.93 | 0.0063 |
| z | 49.2 | 11.90 | 0.0054 |
| y | 49.0 | 11.86 | 0.0050 |
| x | 34.0 | 8.23 | 0.0017 |
| y | 33.7 | 8.15 | 0.0013 |
| z | 33.8 | 8.17 | 0.0011 |
| z | 10.2 | 2.47 | 0.0008 |
| x | 27.6 | 6.66 | 0.0007 |
| y | 27.5 | 6.66 | 0.0007 |
| y | 10.2 | 2.47 | 0.0007 |
| z | 27.6 | 6.66 | 0.0006 |
| z | 33.7 | 8.14 | 0.0006 |
| y | 48.2 | 11.65 | 0.0006 |
| y | 10.5 | 2.55 | 0.0006 |
| z | 10.5 | 2.54 | 0.0006 |
| z | 8.8 | 2.12 | 0.0005 |
| y | 8.9 | 2.15 | 0.0005 |
| x | 10.6 | 2.55 | 0.0005 |
| x | 10.6 | 2.56 | 0.0005 |
| z | 48.5 | 11.74 | 0.0005 |
| y | 48.6 | 11.76 | 0.0005 |
| y | 33.7 | 8.15 | 0.0005 |
| y | 9.1 | 2.21 | 0.0004 |
| z | 48.0 | 11.60 | 0.0004 |
| y | 10.6 | 2.56 | 0.0004 |
| z | 10.6 | 2.56 | 0.0004 |
| z | 10.7 | 2.59 | 0.0004 |
| z | 33.1 | 8.01 | 0.0003 |
| y | 8.4 | 2.04 | 0.0003 |
| y | 10.8 | 2.62 | 0.0002 |

All of them add up to 0.0447. They are replaced by the one phonon that a slow carrier would absorb as often, which is 20.7 meV at 300 K.

The electrons have a mass over 30, so they are localised already, and the models of a polaron and a hydrogen-like dopant don't apply to them.

For holes, with their conductivity mass at 300 K, Fröhlich's coupling is α = (1/ε∞ − 1/ε₀) √(m Ry/ħω) = 0.0447 × √(15.2 × 13.606/0.0207) = 4.47. Feynman's model ties the carrier by a spring to a second particle that stands for the cloud, and chooses its two frequencies v and w, in units of ω, to make the energy least. At 0 K they are 3.82 and 2.26, which binds the polaron by 99.7 meV. At 300 K the free energy is least for 11.05 and 6.73. The length √(ħ/mω) is 4.9 Å, so the radius is 4.9 × √(3v/(2(v² − w²))) = 2.3 Å. That is under 5 Å, no more than a few bonds, so the continuum fails: its binding isn't to be believed, and its mass and mobility aren't given. Such a carrier is likely to trap itself on one site and move by hopping.

| Carriers | T (K) | Phonon (meV) | α | v | w | Radius (Å) |
| --- | --- | --- | --- | --- | --- | --- |
| holes | 300 | 20.7 | 4.47 | 11.05 | 6.73 | 2.3 |
| holes | 600 | 21.0 | 4.45 | 19.53 | 13.96 | 1.9 |
| holes | 900 | 20.9 | 4.46 | 28.21 | 21.59 | 1.8 |

The model takes one round, parabolic band, with its mass at 300 K in every row, and one phonon, and leaves out the short-range pull of the lattice, which can trap a carrier even where the radius is large.

#### The undoped crystal, and its dopants

A band holds carriers as N = 2(m kT/2πħ²)^(3/2) levels at its edge would, with m the density-of-states mass above. Heat then excites nᵢ = √(N_c N_v) exp(−E_g/2kT) of each kind. The gap is 1.948 + 1.895 = 3.843 eV, with the correction from the dielectric-dependent hybrid of r²SCAN, and is kept at its value for atoms at rest. Hybrids differ in how much exact exchange they mix in, and so in the gap. In the calculation of this polymorph's optics, HSE06 widens it by 2.705 − 1.950 = 0.755 eV. That would multiply nᵢ at 300 K by exp((1.895 − 0.755) eV/2kT), which is about 3.8×10⁹, and shows how uncertain nᵢ is.

| T (K) | N_c (per cm³) | N_v (per cm³) | E_g/2kT | nᵢ (per cm³) | Fermi level above the valence top (eV) |
| --- | --- | --- | --- | --- | --- |
| 300 | 7.78×10²⁰ | 6.91×10²⁰ | 74.33 | 3.85×10⁻¹² | 1.920 |
| 600 | 9.90×10²⁰ | 2.13×10²¹ | 37.16 | 1.05×10⁵ | 1.941 |
| 900 | 1.08×10²¹ | 3.79×10²¹ | 24.78 | 3.51×10¹⁰ | 1.970 |

A singly charged acceptor that kept the band's shape would hold one of its holes as a hydrogen atom does. With the mean static permittivity of 4.145, it is bound by 13.606 eV × 15.2/4.145² = 12100 meV, at a radius of 0.529 Å × 4.145/15.2 = 0.14 Å. That is under 5 Å, too small for this picture, so the real level depends on the dopant and is likely to be deep.

### The polymorph's means

Each ordering counts by the share that it stands for at 300 K, among those that have the value.

| Ordering | Share | Holes' mass | Electrons' mass |
| --- | --- | --- | --- |
| F1-1 | 0.245 | 9.68 | 42.7 |
| F1-10 | 0.515 | 15.2 | 85.7 |
| Mean | 0.760 | 13.4 | none |

#### Limits

A mass's error bar is its largest change when a tenth of the k-points is left out of the fit. That covers the sampling alone, and not the functional or the model. Two of the holes' bands meet within 0.1 eV of the edge. The series rounds such a crossing, which can move the mass by more than its error bar. Spin–orbit coupling is left out of F1-1 and F1-10, though heavy elements make up much of a band edge in the run that relaxed the cell, so that side's mass is uncertain. No Boltzmann mobility of F1-1 is given for holes. The holes' conductivity mass is over 3 electron masses, so they would go only about an atomic spacing between collisions, and band transport doesn't describe them. No Boltzmann mobility of F1-1 is given for electrons. The electrons' conductivity mass is over 3 electron masses, so they would go only about an atomic spacing between collisions, and band transport doesn't describe them. Whether the crystal can be doped is a question for its defects.

## The gap against temperature of Ti6Sn2PbBr36 in polymorph F1

Structure: F1-10 (P1), 45 atoms, which stands for 51% of the polymorph's weight at 300 K; these results are for that ordering alone

Atoms move even at 0 K, and that moves the band edges. The shift is found here by freezing the motion. In a supercell every phonon is given its root mean square amplitude at a temperature, with a random sign, and DFT gives the levels of that one arrangement. Each pattern of signs is calculated forward and reversed, which cancels every term that is odd in the displacements, and several patterns show how much is left of the cross terms between modes. The same signs serve at every temperature. Freezing the atoms is sound between levels that lie far more than a phonon's energy apart, and is rough for closer ones.

The levels are from VASP with r²SCAN+rVV10 at a cutoff of 500 eV. The density is summed at the one wave vector (¼, ¼, ¼) of the supercell, which can split degenerate levels a little, and the wave vectors of the band edges are added with no weight. The weighted point alone sets the Fermi level, so the occupations that VASP prints at the others mean nothing, and the edges are found by counting bands. Only differences from the same supercell at rest are used. A single edge's shift is measured from the cell's mean electrostatic potential, and only the gap's is free of that reference.

### The supercells and their phonons

A displaced supercell samples only the phonons whose waves fit it, so it should be wide in every direction. Among the multiples of the cell of its size, the roundest was taken. There is no smaller one to check it against.

| Supercell | Atoms | Rows, in the cell's vectors | Lengths (Å) | Volume (Å³) |
| --- | --- | --- | --- | --- |
| Main | 45 | −1 0 0; 0 0 −1; 0 −1 0 | 11.04, 13.08, 13.08 | 1555 |

The phonons come from PET-MAD, a potential learned from r²SCAN, which is the one meant here unless another is named, by displacements of 0.02 Å at DFT's lattice. Its atoms were first relaxed, and moved by at most 0.035 Å. The modes are then laid on DFT's own positions. The main supercell has 132 modes besides the translations, all real. Their frequencies in THz are:

```
0.79 0.79 0.80 0.88 0.88 0.89 0.93 0.94 0.95 0.97 0.97 0.99 1.00 1.05 1.06 1.07
1.08 1.10 1.12 1.16 1.16 1.17 1.21 1.22 1.24 1.25 1.26 1.27 1.27 1.31 1.32 1.33
1.35 1.37 1.38 1.38 1.40 1.43 1.44 1.46 1.47 1.47 1.50 1.52 1.53 1.56 1.57 1.62
1.64 1.68 1.68 1.83 1.90 1.98 2.00 2.04 2.07 2.10 2.15 2.18 2.20 2.22 2.23 2.25
2.29 2.30 2.32 2.34 2.36 2.38 2.39 2.45 2.49 2.50 2.52 2.54 2.56 2.58 2.59 2.61
2.61 2.63 2.63 2.64 2.64 2.65 2.65 2.66 2.67 2.68 2.69 2.71 2.72 2.75 2.75 2.77
5.16 6.31 6.33 6.48 6.49 6.52 6.69 6.70 6.71 6.71 6.72 6.72 7.93 8.00 8.01 8.06
8.06 8.11 11.13 11.15 11.19 11.23 11.25 11.25 11.29 11.32 11.36 11.38 11.43 11.43 11.48 11.50
11.52 11.55 11.56 11.60
```

A mode of angular frequency ω has the mean square amplitude σ² = (ħ/2ω) coth(ħω/2kT), in coordinates weighted by the square root of the mass. Summed over the modes, that gives each element's root mean square displacement along one axis, in pm:

| T (K) | Ti | Br | Sn | Pb |
| --- | --- | --- | --- | --- |
| 0 | 4.9 | 5.8 | 4.2 | 3.8 |
| 75 | 7.0 | 9.0 | 6.6 | 6.5 |
| 150 | 9.4 | 12.4 | 9.0 | 9.0 |
| 300 | 13.0 | 17.4 | 12.7 | 12.7 |
| 600 | 18.3 | 24.6 | 17.8 | 17.9 |

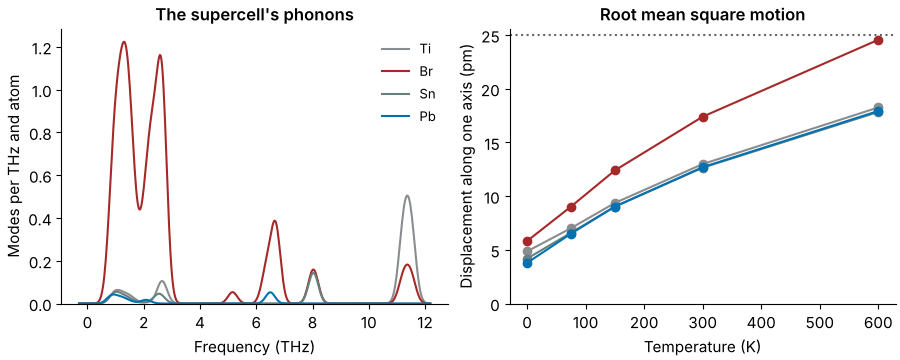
The phonons from which the supercell of 45 atoms is displaced, divided among the elements by their shares of each mode's kinetic energy (left), and each element's harmonic motion (right). Temperatures at which any element passes the dotted line aren't used.

Harmonic motion is taken as a guide only up to 25 pm, and the supercells are displaced as at 0, 300 and 600 K.

### The main supercell, of 45 atoms

At rest its 368 electrons fill 184 bands. VASP's settings, its cycles and its levels round the gap were:

```
ENCUT = 500
EDIFF = 1.35e-05
NBANDS = 225
ISMEAR = 0
SIGMA = 0.02
METAGGA = R2SCAN
LUSE_VDW = True
BPARAM = 11.95
CPARAM = 0.0093
ISYM = -1
```

```
       N       E                     dE             d eps       ncg     rms          rms(c)
DAV:   1    -0.715617860711E+03   -0.71562E+03   -0.69196E+00  1575   0.206E+01    0.730E+00
DAV:   2    -0.715116015761E+03    0.50184E+00   -0.39784E+00  1665   0.228E+01    0.767E+00
DAV:   3    -0.713933905875E+03    0.11821E+01   -0.80588E-01  1665   0.146E+01    0.108E+00
DAV:   4    -0.713980753531E+03   -0.46848E-01   -0.24186E-01  1710   0.227E+00    0.557E-01
DAV:   5    -0.713980723339E+03    0.30192E-04   -0.39881E-02  1725   0.118E+00    0.361E-01
DAV:   6    -0.713980313755E+03    0.40958E-03   -0.51679E-03  1665   0.545E-01    0.188E-01
DAV:   7    -0.713980181014E+03    0.13274E-03   -0.18601E-03  1695   0.372E-01    0.124E-01
DAV:   8    -0.713979847212E+03    0.33380E-03   -0.40296E-04  1575   0.255E-01    0.275E-02
DAV:   9    -0.713979829608E+03    0.17603E-04   -0.21055E-04  1485   0.584E-02    0.135E-02
DAV:  10    -0.713979818513E+03    0.11095E-04   -0.69600E-06   720   0.303E-02    0.112E-02
DAV:  11    -0.713979823773E+03   -0.52591E-05   -0.78855E-06   720   0.280E-02    0.698E-03
DAV:  12    -0.713979830531E+03   -0.67585E-05   -0.72927E-06   720   0.299E-02
   1 F= -.71397983E+03 E0= -.71397983E+03  d E =0.000000E+00
```

```
 k-point     2 :       0.0000   -0.5000    0.0000
  band No.  band energies     occupation
    179      -1.3073      2.00000
    180      -1.3038      2.00000
    181      -1.2824      2.00000
    182      -1.2737      2.00000
    183      -1.2397      2.00000
    184      -1.2116      2.00000
    185       0.7416      0.00000
    186       1.7035      0.00000
    187       1.7416      0.00000
    188       1.7639      0.00000
    189       1.7802      0.00000
    190       1.7926      0.00000
```
The first 7 valence levels, from the gap outwards: −1.2116 −1.2397 −1.2737 −1.2824 −1.3038 −1.3073 −1.3188

In the supercell's zone the valence edge lies at (0, −0.5, 0), and the conduction edge at (0, −0.5, 0). The gap at rest is 0.7416 − (−1.2116) = 1.9532 eV, the energy is −713.9798 eV, and the root mean square force 0.007 eV/Å.

Vibrations mix levels that are closer than a phonon's energy, which here reaches 48 meV. So each edge is followed as the mean of a group of levels, cut off at the widest spacing that starts within 48 meV of the edge and ends beyond 35 meV. That is the mean of 2 levels within 0.028 eV for the valence edge, at −1.2256 eV, and one level for the conduction edge, at 0.7416 eV. Their separation at rest is 1.9672 eV, and its change is taken as the gap's shift.

#### Main supercell at 0 K

Pattern 1, forward: 12 cycles, energy −713.4512 eV, root mean square force 0.374 eV/Å.

```
 k-point     2 :       0.0000   -0.5000    0.0000
  band No.  band energies     occupation
    179      -1.2903      2.00000
    180      -1.2849      2.00000
    181      -1.2423      2.00000
    182      -1.2148      2.00000
    183      -1.1983      2.00000
    184      -1.1589      2.00000
    185       0.6391      0.00000
    186       1.6412      0.00000
    187       1.6841      0.00000
    188       1.7252      0.00000
    189       1.7287      0.00000
    190       1.8125      0.00000
```
The first 7 valence levels, from the gap outwards: −1.1589 −1.1983 −1.2148 −1.2423 −1.2849 −1.2903 −1.3057

Pattern 1, reversed: 12 cycles, energy −713.4472 eV, root mean square force 0.386 eV/Å.

```
 k-point     2 :       0.0000   -0.5000    0.0000
  band No.  band energies     occupation
    179      -1.2748      2.00000
    180      -1.2674      2.00000
    181      -1.2436      2.00000
    182      -1.2245      2.00000
    183      -1.2114      2.00000
    184      -1.1593      2.00000
    185       0.8016      0.00000
    186       1.6685      0.00000
    187       1.7021      0.00000
    188       1.7145      0.00000
    189       1.7323      0.00000
    190       1.7781      0.00000
```
The first 7 valence levels, from the gap outwards: −1.1593 −1.2114 −1.2245 −1.2436 −1.2674 −1.2748 −1.2909

Pattern 2, forward: 12 cycles, energy −713.4491 eV, root mean square force 0.386 eV/Å.

```
 k-point     2 :       0.0000   -0.5000    0.0000
  band No.  band energies     occupation
    179      -1.2948      2.00000
    180      -1.2713      2.00000
    181      -1.2607      2.00000
    182      -1.2214      2.00000
    183      -1.1965      2.00000
    184      -1.1591      2.00000
    185       0.8048      0.00000
    186       1.6564      0.00000
    187       1.6621      0.00000
    188       1.6737      0.00000
    189       1.6967      0.00000
    190       1.7520      0.00000
```
The first 7 valence levels, from the gap outwards: −1.1591 −1.1965 −1.2214 −1.2607 −1.2713 −1.2948 −1.3060

Pattern 2, reversed: 12 cycles, energy −713.4372 eV, root mean square force 0.381 eV/Å.

```
 k-point     2 :       0.0000   -0.5000    0.0000
  band No.  band energies     occupation
    179      -1.2835      2.00000
    180      -1.2631      2.00000
    181      -1.2450      2.00000
    182      -1.2264      2.00000
    183      -1.2123      2.00000
    184      -1.1595      2.00000
    185       0.6634      0.00000
    186       1.6695      0.00000
    187       1.6901      0.00000
    188       1.7275      0.00000
    189       1.7668      0.00000
    190       1.8013      0.00000
```
The first 7 valence levels, from the gap outwards: −1.1595 −1.2123 −1.2264 −1.2450 −1.2631 −1.2835 −1.3054

Pattern 3, forward: 12 cycles, energy −713.4582 eV, root mean square force 0.376 eV/Å.

```
 k-point     2 :       0.0000   -0.5000    0.0000
  band No.  band energies     occupation
    179      -1.2874      2.00000
    180      -1.2600      2.00000
    181      -1.2496      2.00000
    182      -1.2040      2.00000
    183      -1.1885      2.00000
    184      -1.1533      2.00000
    185       0.6656      0.00000
    186       1.6436      0.00000
    187       1.6640      0.00000
    188       1.7484      0.00000
    189       1.7693      0.00000
    190       1.7899      0.00000
```
The first 7 valence levels, from the gap outwards: −1.1533 −1.1885 −1.2040 −1.2496 −1.2600 −1.2874 −1.3056

Pattern 3, reversed: 12 cycles, energy −713.4431 eV, root mean square force 0.385 eV/Å.

```
 k-point     2 :       0.0000   -0.5000    0.0000
  band No.  band energies     occupation
    179      -1.2739      2.00000
    180      -1.2550      2.00000
    181      -1.2454      2.00000
    182      -1.2168      2.00000
    183      -1.1874      2.00000
    184      -1.1618      2.00000
    185       0.8098      0.00000
    186       1.6435      0.00000
    187       1.6818      0.00000
    188       1.6993      0.00000
    189       1.7361      0.00000
    190       1.7456      0.00000
```
The first 7 valence levels, from the gap outwards: −1.1618 −1.1874 −1.2168 −1.2454 −1.2550 −1.2739 −1.2963

| Pattern | Separation, forward (eV) | Reversed (eV) | Their mean (eV) | Less that at rest (meV) | Valence edge's shift (meV) | Conduction edge's shift (meV) |
| --- | --- | --- | --- | --- | --- | --- |
| 1 | 1.8177 | 1.9870 | 1.9023 | −64.9 | +43.7 | −21.2 |
| 2 | 1.9826 | 1.8493 | 1.9160 | −51.3 | +43.8 | −7.5 |
| 3 | 1.8365 | 1.9844 | 1.9104 | −56.8 | +52.9 | −3.9 |

The mean shift of the gap is −57.7 meV, with a standard error of 4.0 meV over the 3 patterns.

#### Main supercell at 300 K

Pattern 1, forward: 12 cycles, energy −712.0213 eV, root mean square force 0.491 eV/Å.

```
 k-point     2 :       0.0000   -0.5000    0.0000
  band No.  band energies     occupation
    179      -1.2007      2.00000
    180      -1.1989      2.00000
    181      -1.1456      2.00000
    182      -1.1098      2.00000
    183      -1.0011      2.00000
    184      -0.9734      2.00000
    185       0.4724      0.00000
    186       1.5746      0.00000
    187       1.6287      0.00000
    188       1.6633      0.00000
    189       1.6771      0.00000
    190       1.7901      0.00000
```
The first 7 valence levels, from the gap outwards: −0.9734 −1.0011 −1.1098 −1.1456 −1.1989 −1.2007 −1.2306

Pattern 1, reversed: 12 cycles, energy −712.1168 eV, root mean square force 0.488 eV/Å.

```
 k-point     2 :       0.0000   -0.5000    0.0000
  band No.  band energies     occupation
    179      -1.1962      2.00000
    180      -1.1655      2.00000
    181      -1.1253      2.00000
    182      -1.1151      2.00000
    183      -1.0915      2.00000
    184      -0.9911      2.00000
    185       0.6822      0.00000
    186       1.6120      0.00000
    187       1.6233      0.00000
    188       1.6612      0.00000
    189       1.6683      0.00000
    190       1.7208      0.00000
```
The first 7 valence levels, from the gap outwards: −0.9911 −1.0915 −1.1151 −1.1253 −1.1655 −1.1962 −1.2152

Pattern 2, forward: 12 cycles, energy −712.1408 eV, root mean square force 0.451 eV/Å.

```
 k-point     2 :       0.0000   -0.5000    0.0000
  band No.  band energies     occupation
    179      -1.2076      2.00000
    180      -1.1912      2.00000
    181      -1.1565      2.00000
    182      -1.1178      2.00000
    183      -1.1023      2.00000
    184      -1.0650      2.00000
    185       0.6565      0.00000
    186       1.5633      0.00000
    187       1.5805      0.00000
    188       1.5893      0.00000
    189       1.6215      0.00000
    190       1.6866      0.00000
```
The first 7 valence levels, from the gap outwards: −1.0650 −1.1023 −1.1178 −1.1565 −1.1912 −1.2076 −1.2270

Pattern 2, reversed: 12 cycles, energy −711.8103 eV, root mean square force 0.520 eV/Å.

```
 k-point     2 :       0.0000   -0.5000    0.0000
  band No.  band energies     occupation
    179      -1.1662      2.00000
    180      -1.1369      2.00000
    181      -1.1109      2.00000
    182      -1.0751      2.00000
    183      -0.9991      2.00000
    184      -0.9809      2.00000
    185       0.6602      0.00000
    186       1.5707      0.00000
    187       1.5830      0.00000
    188       1.6162      0.00000
    189       1.7009      0.00000
    190       1.7076      0.00000
```
The first 7 valence levels, from the gap outwards: −0.9809 −0.9991 −1.0751 −1.1109 −1.1369 −1.1662 −1.2030

Pattern 3, forward: 12 cycles, energy −712.1720 eV, root mean square force 0.475 eV/Å.

```
 k-point     2 :       0.0000   -0.5000    0.0000
  band No.  band energies     occupation
    179      -1.1850      2.00000
    180      -1.1749      2.00000
    181      -1.1506      2.00000
    182      -1.1043      2.00000
    183      -1.0553      2.00000
    184      -0.9838      2.00000
    185       0.6191      0.00000
    186       1.5985      0.00000
    187       1.6050      0.00000
    188       1.6898      0.00000
    189       1.6994      0.00000
    190       1.7502      0.00000
```
The first 7 valence levels, from the gap outwards: −0.9838 −1.0553 −1.1043 −1.1506 −1.1749 −1.1850 −1.2116

Pattern 3, reversed: 12 cycles, energy −711.9498 eV, root mean square force 0.519 eV/Å.

```
 k-point     2 :       0.0000   -0.5000    0.0000
  band No.  band energies     occupation
    179      -1.1747      2.00000
    180      -1.1587      2.00000
    181      -1.1091      2.00000
    182      -1.0989      2.00000
    183      -1.0551      2.00000
    184      -1.0450      2.00000
    185       0.7524      0.00000
    186       1.4996      0.00000
    187       1.5735      0.00000
    188       1.5961      0.00000
    189       1.6546      0.00000
    190       1.6619      0.00000
```
The first 7 valence levels, from the gap outwards: −1.0450 −1.0551 −1.0989 −1.1091 −1.1587 −1.1747 −1.1923

| Pattern | Separation, forward (eV) | Reversed (eV) | Their mean (eV) | Less that at rest (meV) | Valence edge's shift (meV) | Conduction edge's shift (meV) |
| --- | --- | --- | --- | --- | --- | --- |
| 1 | 1.4597 | 1.7235 | 1.5916 | −375.7 | +211.4 | −164.3 |
| 2 | 1.7401 | 1.6502 | 1.6952 | −272.1 | +188.8 | −83.3 |
| 3 | 1.6386 | 1.8024 | 1.7205 | −246.7 | +190.8 | −55.9 |

The mean shift of the gap is −298.1 meV, with a standard error of 39.4 meV over the 3 patterns.

#### Main supercell at 600 K

Pattern 1, forward: 12 cycles, energy −709.9171 eV, root mean square force 0.675 eV/Å.

```
 k-point     2 :       0.0000   -0.5000    0.0000
  band No.  band energies     occupation
    179      -1.0980      2.00000
    180      -1.0715      2.00000
    181      -1.0479      2.00000
    182      -0.9950      2.00000
    183      -0.7085      2.00000
    184      -0.6294      2.00000
    185       0.3171      0.00000
    186       1.5004      0.00000
    187       1.5614      0.00000
    188       1.5866      0.00000
    189       1.6143      0.00000
    190       1.7565      0.00000
```
The first 7 valence levels, from the gap outwards: −0.6294 −0.7085 −0.9950 −1.0479 −1.0715 −1.0980 −1.1133

Pattern 1, reversed: 12 cycles, energy −710.2181 eV, root mean square force 0.662 eV/Å.

```
 k-point     2 :       0.0000   -0.5000    0.0000
  band No.  band energies     occupation
    179      -1.0614      2.00000
    180      -1.0451      2.00000
    181      -1.0018      2.00000
    182      -0.9937      2.00000
    183      -0.9031      2.00000
    184      -0.7495      2.00000
    185       0.5609      0.00000
    186       1.5154      0.00000
    187       1.5333      0.00000
    188       1.5770      0.00000
    189       1.6035      0.00000
    190       1.6376      0.00000
```
The first 7 valence levels, from the gap outwards: −0.7495 −0.9031 −0.9937 −1.0018 −1.0451 −1.0614 −1.1011

Pattern 2, forward: 12 cycles, energy −710.2042 eV, root mean square force 0.605 eV/Å.

```
 k-point     2 :       0.0000   -0.5000    0.0000
  band No.  band energies     occupation
    179      -1.1244      2.00000
    180      -1.0943      2.00000
    181      -1.0538      2.00000
    182      -0.9912      2.00000
    183      -0.9515      2.00000
    184      -0.7864      2.00000
    185       0.5211      0.00000
    186       1.4584      0.00000
    187       1.4877      0.00000
    188       1.5041      0.00000
    189       1.5336      0.00000
    190       1.5900      0.00000
```
The first 7 valence levels, from the gap outwards: −0.7864 −0.9515 −0.9912 −1.0538 −1.0943 −1.1244 −1.1274

Pattern 2, reversed: 12 cycles, energy −709.3008 eV, root mean square force 0.726 eV/Å.

```
 k-point     2 :       0.0000   -0.5000    0.0000
  band No.  band energies     occupation
    179      -1.0347      2.00000
    180      -0.9522      2.00000
    181      -0.9252      2.00000
    182      -0.8860      2.00000
    183      -0.7308      2.00000
    184      -0.5952      2.00000
    185       0.6903      0.00000
    186       1.4445      0.00000
    187       1.4706      0.00000
    188       1.5241      0.00000
    189       1.5898      0.00000
    190       1.6380      0.00000
```
The first 7 valence levels, from the gap outwards: −0.5952 −0.7308 −0.8860 −0.9252 −0.9522 −1.0347 −1.0994

Pattern 3, forward: 12 cycles, energy −710.3758 eV, root mean square force 0.629 eV/Å.

```
 k-point     2 :       0.0000   -0.5000    0.0000
  band No.  band energies     occupation
    179      -1.0700      2.00000
    180      -1.0119      2.00000
    181      -1.0048      2.00000
    182      -0.9443      2.00000
    183      -0.9224      2.00000
    184      -0.7182      2.00000
    185       0.6003      0.00000
    186       1.5198      0.00000
    187       1.5465      0.00000
    188       1.5932      0.00000
    189       1.6338      0.00000
    190       1.6725      0.00000
```
The first 7 valence levels, from the gap outwards: −0.7182 −0.9224 −0.9443 −1.0048 −1.0119 −1.0700 −1.0913

Pattern 3, reversed: 12 cycles, energy −709.7298 eV, root mean square force 0.716 eV/Å.

```
 k-point     2 :       0.0000   -0.5000    0.0000
  band No.  band energies     occupation
    179      -1.0584      2.00000
    180      -1.0090      2.00000
    181      -0.9719      2.00000
    182      -0.9542      2.00000
    183      -0.8871      2.00000
    184      -0.8636      2.00000
    185       0.6934      0.00000
    186       1.3425      0.00000
    187       1.4417      0.00000
    188       1.4858      0.00000
    189       1.5579      0.00000
    190       1.5596      0.00000
```
The first 7 valence levels, from the gap outwards: −0.8636 −0.8871 −0.9542 −0.9719 −1.0090 −1.0584 −1.0661

| Pattern | Separation, forward (eV) | Reversed (eV) | Their mean (eV) | Less that at rest (meV) | Valence edge's shift (meV) | Conduction edge's shift (meV) |
| --- | --- | --- | --- | --- | --- | --- |
| 1 | 0.9860 | 1.3872 | 1.1866 | −780.6 | +478.0 | −302.6 |
| 2 | 1.3901 | 1.3533 | 1.3717 | −595.6 | +459.7 | −135.9 |
| 3 | 1.4206 | 1.5688 | 1.4947 | −472.6 | +377.8 | −94.8 |

The mean shift of the gap is −616.3 meV, with a standard error of 89.5 meV over the 3 patterns.

### Wider groups of levels

Displacements also make the edge's levels repel those a little further out. That narrows the gap in the real crystal too, but a supercell holds only a few of those levels, and one that happens to lie close can push far too hard. In a flat band the outermost level is also just that of the site which the displacements favour most. The mean of a wider group, cut off at the widest spacing between 0.15 and 0.35 eV from the edge, has none of these effects among its own levels, real or not, though it keeps those with deeper ones, and may take in other bands that move differently. Its difference from the edge's own shift is counted as an error. In the main supercell the wide groups have 7 and 1 of the valence and conduction levels, whose means lie 2.0184 eV apart at rest.

| Supercell | T (K) | Pattern | Separation, forward (eV) | Reversed (eV) | Their mean less that at rest (meV) |
| --- | --- | --- | --- | --- | --- |
| Main | 0 | 1 | 1.8813 | 2.0404 | −57.5 |
| Main | 0 | 2 | 2.0491 | 1.9056 | −41.0 |
| Main | 0 | 3 | 1.9011 | 2.0436 | −46.0 |
| Main | 300 | 1 | 1.5953 | 1.8108 | −315.3 |
| Main | 300 | 2 | 1.8090 | 1.7562 | −235.8 |
| Main | 300 | 3 | 1.7427 | 1.8715 | −211.2 |
| Main | 600 | 1 | 1.2690 | 1.5403 | −613.7 |
| Main | 600 | 2 | 1.5395 | 1.5794 | −458.9 |
| Main | 600 | 3 | 1.5664 | 1.6663 | −402.0 |

### The amplitudes against DFT's forces

The displaced supercells also test the amplitudes. DFT's forces F do the work W = −F·u against the displacements u, which for harmonic motion is twice the energy E above rest. So 2E − W/2 is the quadratic part of DFT's energy, which should equal the potential's harmonic energy, and W/2 − E is the quartic part.

| T (K) | Pattern | Potential's harmonic energy (eV) | E, mean of the pair (eV) | W, mean of the pair (eV) | Quadratic part (eV) | Quartic part (eV) |
| --- | --- | --- | --- | --- | --- | --- |
| 0 | 1 | 0.519 | 0.531 | 1.061 | 0.531 | 0.000 |
| 0 | 2 | 0.519 | 0.537 | 1.072 | 0.537 | −0.001 |
| 0 | 3 | 0.519 | 0.529 | 1.059 | 0.529 | 0.000 |
| 300 | 1 | 1.801 | 1.911 | 4.051 | 1.796 | 0.115 |
| 300 | 2 | 1.801 | 2.004 | 4.344 | 1.837 | 0.168 |
| 300 | 3 | 1.801 | 1.919 | 4.079 | 1.798 | 0.121 |
| 600 | 1 | 3.461 | 3.912 | 8.766 | 3.441 | 0.471 |
| 600 | 2 | 3.461 | 4.227 | 9.890 | 3.510 | 0.718 |
| 600 | 3 | 3.461 | 3.927 | 8.704 | 3.502 | 0.425 |

The mean work over twice the potential's mean harmonic energy is r = 1.024 at 0 K, r = 1.155 at 300 K and r = 1.318 at 600 K. A ratio above 1, from either part, means that DFT's own amplitudes would be smaller. Their squares, and with them the shift, go as 1/√r at 0 K and nearer to 1/r when warm.

### Polar waves longer than the supercell

A periodic supercell holds no wave longer than itself, and so misses the long-range field of those longitudinal optical phonons, which binds a free electron and a free hole. That part is added by Fröhlich's model, to lowest order, over a sphere of wave vectors with the volume of the supercell's zone. Its radius is q = (6π²/1555)^(1/3) = 0.3364 Å⁻¹. A phonon of energy ħω and strength s moves an edge of mass m into the gap by s (e²k/π) [(n + 1) arctan(q/k) + (n/2) ln|(q − k)/(q + k)|], where k = √(2mω/ħ), n is its Bose occupation and e² = 14.400 eV Å. The second term, for absorption, works against the first, so this part need not grow on warming. Its singularity at q = k is rounded off over a tenth of k.

The phonons and strengths are the poles of the inverse of the direction-averaged permittivity, from this structure's Born charges, modes at Γ and electronic permittivity, ε∞ = 3.497. Those three are taken from the calculation of the permittivity and Born charges, by perturbation theory and finite displacements. The strengths add up to 0.0417, which is 1/ε∞ less the inverse of the static permittivity. The bands' curvatures are second differences of VASP's r²SCAN levels in the relaxed structure, at each edge and 0.05 Å⁻¹ to either side of it:

| Inverse mass (1/mₑ) | Along x | Along y | Along z |
| --- | --- | --- | --- |
| Holes | 0.514 | 0.357 | 0.031 |
| Electrons | 0.168 | 0.031 | 0.052 |

The masses are the inverses of these, and are capped at 50 electron masses. An inverse mass under 0.1 means that the level moves by under 1 meV over that step, or the wrong way, so it shows little more than that the band is flat there. The formula is averaged over 400 directions d, along each of which the inverse mass is the sum of d²/m over x, y and z.

| Phonon (meV) | Strength s | Hole at 0 K (meV) | Electron at 0 K (meV) | Hole at 300 K (meV) | Electron at 300 K (meV) | Hole at 600 K (meV) | Electron at 600 K (meV) |
| --- | --- | --- | --- | --- | --- | --- | --- |
| 3.24 | 0.0001 | 0.1 | 0.1 | 0.4 | 0.6 | 0.8 | 1.1 |
| 3.35 | 0.0004 | 0.1 | 0.2 | 1.0 | 1.4 | 1.8 | 2.6 |
| 3.49 | 0.0001 | 0.0 | 0.1 | 0.3 | 0.4 | 0.5 | 0.7 |
| 3.53 | 0.0002 | 0.1 | 0.1 | 0.4 | 0.6 | 0.8 | 1.1 |
| 3.58 | 0.0001 | 0.1 | 0.1 | 0.3 | 0.5 | 0.7 | 0.9 |
| 3.99 | 0.0001 | 0.0 | 0.1 | 0.3 | 0.4 | 0.6 | 0.8 |
| 4.31 | 0.0001 | 0.0 | 0.1 | 0.3 | 0.4 | 0.5 | 0.7 |
| 4.35 | 0.0002 | 0.1 | 0.1 | 0.4 | 0.5 | 0.7 | 0.9 |
| 5.00 | 0.0001 | 0.1 | 0.1 | 0.2 | 0.3 | 0.4 | 0.6 |
| 5.02 | 0.0002 | 0.1 | 0.2 | 0.5 | 0.6 | 0.9 | 1.2 |
| 5.38 | 0.0001 | 0.1 | 0.1 | 0.3 | 0.3 | 0.5 | 0.6 |
| 5.58 | 0.0001 | 0.1 | 0.1 | 0.3 | 0.3 | 0.5 | 0.6 |
| 5.65 | 0.0001 | 0.1 | 0.1 | 0.2 | 0.3 | 0.5 | 0.6 |
| 8.30 | 0.0001 | 0.1 | 0.1 | 0.2 | 0.3 | 0.4 | 0.4 |
| 8.43 | 0.0003 | 0.2 | 0.3 | 0.6 | 0.6 | 1.0 | 1.0 |
| 8.76 | 0.0006 | 0.4 | 0.6 | 1.0 | 1.1 | 1.8 | 1.8 |
| 8.89 | 0.0011 | 0.6 | 1.0 | 1.7 | 1.9 | 3.0 | 2.9 |
| 9.12 | 0.0006 | 0.4 | 0.6 | 1.0 | 1.1 | 1.7 | 1.7 |
| 9.19 | 0.0003 | 0.2 | 0.2 | 0.4 | 0.5 | 0.7 | 0.7 |
| 9.41 | 0.0001 | 0.1 | 0.1 | 0.2 | 0.2 | 0.3 | 0.3 |
| 9.47 | 0.0002 | 0.1 | 0.1 | 0.2 | 0.2 | 0.4 | 0.4 |
| 10.18 | 0.0008 | 0.5 | 0.8 | 1.2 | 1.2 | 2.1 | 1.8 |
| 10.21 | 0.0009 | 0.5 | 0.8 | 1.3 | 1.4 | 2.3 | 2.0 |
| 10.54 | 0.0016 | 1.0 | 1.5 | 2.3 | 2.4 | 4.0 | 3.4 |
| 10.58 | 0.0012 | 0.8 | 1.1 | 1.8 | 1.8 | 3.0 | 2.6 |
| 10.63 | 0.0003 | 0.2 | 0.3 | 0.5 | 0.5 | 0.8 | 0.7 |
| 10.70 | 0.0005 | 0.3 | 0.5 | 0.8 | 0.8 | 1.3 | 1.1 |
| 10.80 | 0.0003 | 0.2 | 0.3 | 0.4 | 0.4 | 0.6 | 0.5 |
| 10.82 | 0.0002 | 0.1 | 0.2 | 0.3 | 0.3 | 0.5 | 0.5 |
| 10.88 | 0.0002 | 0.1 | 0.2 | 0.2 | 0.2 | 0.4 | 0.3 |
| 10.92 | 0.0003 | 0.2 | 0.3 | 0.5 | 0.5 | 0.8 | 0.6 |
| 11.00 | 0.0001 | 0.1 | 0.1 | 0.2 | 0.1 | 0.3 | 0.2 |
| 11.12 | 0.0001 | 0.1 | 0.1 | 0.2 | 0.2 | 0.3 | 0.3 |
| 11.18 | 0.0001 | 0.1 | 0.1 | 0.2 | 0.2 | 0.3 | 0.3 |
| 11.21 | 0.0004 | 0.2 | 0.3 | 0.5 | 0.5 | 0.8 | 0.7 |
| 11.54 | 0.0001 | 0.1 | 0.1 | 0.2 | 0.2 | 0.3 | 0.2 |
| 27.33 | 0.0001 | 0.1 | 0.1 | 0.1 | 0.1 | 0.2 | 0.1 |
| 27.41 | 0.0003 | 0.2 | 0.3 | 0.3 | 0.2 | 0.3 | 0.1 |
| 27.55 | 0.0020 | 1.7 | 2.4 | 2.0 | 1.8 | 2.6 | 0.9 |
| 33.08 | 0.0006 | 0.5 | 0.7 | 0.6 | 0.6 | 0.7 | 0.3 |
| 33.44 | 0.0001 | 0.1 | 0.2 | 0.1 | 0.1 | 0.2 | 0.1 |
| 33.53 | 0.0002 | 0.2 | 0.3 | 0.2 | 0.2 | 0.3 | 0.1 |
| 33.59 | 0.0007 | 0.7 | 0.9 | 0.7 | 0.7 | 0.9 | 0.4 |
| 33.89 | 0.0043 | 3.9 | 5.2 | 4.3 | 4.3 | 5.0 | 2.5 |
| 47.03 | 0.0001 | 0.1 | 0.2 | 0.1 | 0.2 | 0.1 | 0.1 |
| 47.38 | 0.0002 | 0.2 | 0.2 | 0.2 | 0.2 | 0.2 | 0.1 |
| 47.54 | 0.0001 | 0.1 | 0.2 | 0.2 | 0.2 | 0.2 | 0.1 |
| 47.83 | 0.0003 | 0.3 | 0.4 | 0.3 | 0.3 | 0.3 | 0.2 |
| 48.01 | 0.0006 | 0.6 | 0.7 | 0.6 | 0.7 | 0.6 | 0.5 |
| 48.07 | 0.0001 | 0.1 | 0.1 | 0.1 | 0.1 | 0.1 | 0.1 |
| 48.26 | 0.0006 | 0.6 | 0.8 | 0.7 | 0.8 | 0.7 | 0.6 |
| 48.59 | 0.0012 | 1.2 | 1.5 | 1.2 | 1.4 | 1.3 | 1.0 |
| 48.73 | 0.0001 | 0.1 | 0.2 | 0.1 | 0.1 | 0.1 | 0.1 |
| 48.86 | 0.0001 | 0.1 | 0.1 | 0.1 | 0.1 | 0.1 | 0.1 |
| 49.21 | 0.0170 | 17.0 | 21.9 | 17.3 | 20.0 | 18.1 | 14.9 |
| Sum | 0.0417 | 35.1 | 47.5 | 49.7 | 55.0 | 68.2 | 58.9 |

Both edges move into the gap, so its shift is minus their sum. A band isn't parabolic over the whole sphere, so the sum is repeated with every mass halved and doubled, and the larger change is its error bar.

| T (K) | Shift of the gap (meV) | With the masses halved | Doubled | Error bar |
| --- | --- | --- | --- | --- |
| 0 | −82.6 | −69.0 | −95.2 | 13.6 |
| 300 | −104.7 | −96.1 | −101.2 | 8.6 |
| 600 | −127.0 | −128.2 | −102.2 | 24.9 |

Fröhlich's coupling constant, the sum of s e²k/2ħω averaged over directions, is 2.11 for holes and 3.84 for electrons with these masses. The carriers' calculation uses its own bands' thermally averaged masses and one effective phonon, so its constants differ.

### Thermal expansion

The expansion hasn't been calculated up to these temperatures, so the shifts are at a fixed lattice.

### Error bars and the sum

The sampling error is the standard error over the patterns. The error from the choice of levels is the difference from the wide groups' mean shifts, of −48.2 meV at 0 K, −254.1 meV at 300 K and −491.5 meV at 600 K. The error from the amplitudes is the shift times |1/√r − 1| at 0 K, and times |1/r − 1| above.

| T (K) | Sampling (meV) | Choice of levels (meV) | Supercell's size, by the wider groups (meV) | Amplitudes (meV) | In quadrature (meV) | DFT's restoring work over the harmonic one |
| --- | --- | --- | --- | --- | --- | --- |
| 0 | 4.0 | 9.5 | not tested | 0.7 | 10.3 | 1.02 |
| 300 | 39.4 | 44.0 | not tested | 39.9 | 71.3 | 1.15 |
| 600 | 89.5 | 124.7 | not tested | 148.5 | 213.6 | 1.32 |

The parts add up as follows, and their bars in quadrature.

| T (K) | In the supercell (meV) | By longer polar waves (meV) | In all (meV) |
| --- | --- | --- | --- |
| 0 | −58 ± 10 | −83 ± 14 | −141 ± 17 |
| 300 | −298 ± 71 | −105 ± 9 | −403 ± 72 |
| 600 | −616 ± 214 | −127 ± 25 | −743 ± 215 |

Between 300 and 600 K the slope is (−743 − (−403))/300 = −1.133 meV/K. The patterns' own slopes in the supercell are −1.350, −1.078 and −0.753 meV/K, with a standard error of 0.173. The errors from the levels, the size and the amplitudes change between those temperatures by 0.269, 0.000 and 0.362 meV/K, and all four in quadrature give ±0.483 meV/K.

If one phonon of energy E did it all, the supercell's shift would be A coth(E/2kT). A least-squares fit to the three temperatures gives A = −56.7 meV and E = 9.6 meV, and misses by at most 10.1 meV. Fitted one at a time, the patterns give 8.5, 8.8 and 12.6 meV, a standard error of 1.3. Fitted in the same way, the wider groups of levels give 10.2. The supercell's mean phonon has 15.7 meV.

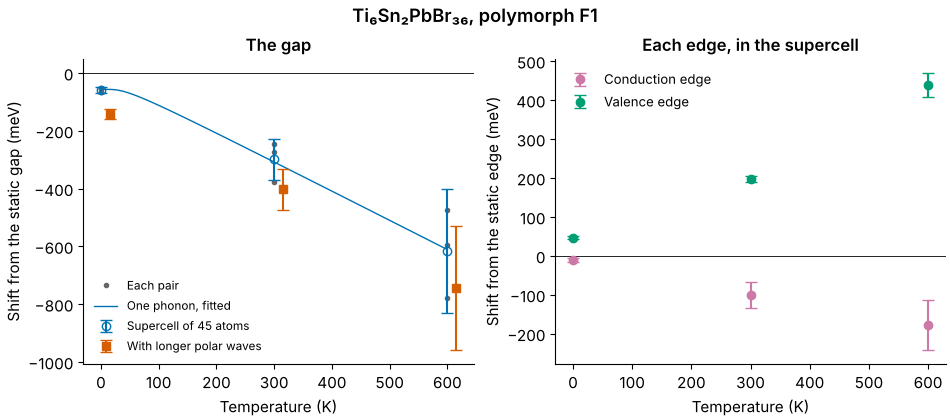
The gap's shift from its value with the atoms at rest, with its error bars (left), and each edge's shift in the main supercell, with its standard error (right). Points of one temperature are set a little apart.

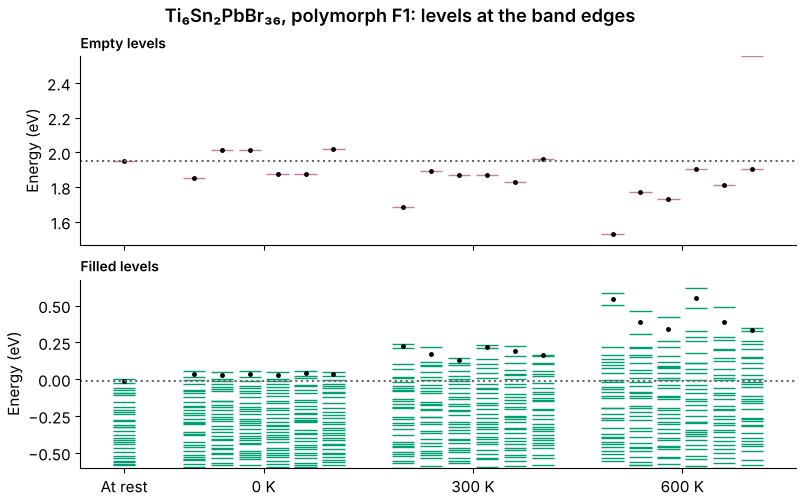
The levels at each band edge's wave vector in the main supercell, at rest and in each displaced arrangement that is used, measured from the highest filled level at rest. Black dots are the means that stand for the edges, and the dotted lines are those at rest.

### Limits

No bar covers the functional's error in the coupling. Self-trapping and spin–orbit coupling are left out. Each edge is followed at one wave vector, and another may pass it.

At 600 K DFT's restoring work is over 1.25 times the harmonic one. The amplitudes' error is then one-sided, towards a smaller shift.

Fröhlich's coupling constant is 3.8 for electrons, from the masses at the very edges and summed over all polar phonons (thermally averaged masses and one effective phonon, as used for mobility, give other values). The longer polar waves are taken only to lowest order, which no bar covers.

The longer polar waves' part is for a free electron and a free hole, and would be smaller for a bound pair. Its bar is from halving and doubling the masses.

Thermal expansion is left out.

### Wall time and hardware

Phonons by finite displacements in PET-MAD, supercells of 45 atoms: 65 s of wall time on 16 virtual x86-64 CPUs (Intel(R) Xeon(R) Processor), loading included
